# Simulated properties of Ta3Al5Te12N2, polymorph S1 (part 1 of 2)

The nominal charges in Ta3Al5Te12N2 are Ta +5, Al +3, Te -2 and N -3. A structure search gave the polymorphs and their orderings their names. “The learned potential” is the interatomic potential of that search. PET-MAD and PET-OMat are open learned potentials, and are named wherever they're used. Our DFT code, like VASP, is a plane-wave DFT code. These logs supplement a report on the compound, whose other calculations supply the inputs that aren't derived here.

S1, an ordered state, as relaxed in r²SCAN+rVV10 with no U, in fractional coordinates:
P1; a 7.886, b 10.677, c 15.805, α 97.1, β 93.9, γ 94.2
Ta 0.766 0.443 0.780
Ta 0.090 0.537 0.896
Ta 0.045 0.409 0.649
Ta 0.269 0.353 0.790
Ta 0.494 0.541 0.896
Ta 0.465 0.417 0.647
Al 0.783 0.792 0.726
Al 0.702 0.244 0.391
Al 0.372 0.777 0.167
Al 0.900 0.089 0.185
Al 0.410 0.921 0.330
Al 0.294 0.793 0.723
Al 0.196 0.227 0.379
Al 0.849 0.825 0.118
Al 0.430 0.082 0.172
Al 0.871 0.894 0.323
Te 0.086 0.670 0.087
Te 0.982 0.377 0.448
Te 0.164 0.122 0.839
Te 0.046 0.935 0.691
Te 0.806 0.698 0.871
Te 0.739 0.254 0.632
Te 0.675 0.014 0.434
Te 0.835 0.018 0.017
Te 0.770 0.576 0.624
Te 0.287 0.375 0.972
Te 0.416 0.672 0.320
Te 0.685 0.259 0.226
Te 0.588 0.658 0.080
Te 0.461 0.375 0.448
Te 0.696 0.209 0.828
Te 0.550 0.934 0.690
Te 0.305 0.747 0.881
Te 0.243 0.210 0.625
Te 0.158 0.990 0.421
Te 0.488 0.053 0.009
Te 0.260 0.604 0.599
Te 0.784 0.411 0.960
Te 0.769 0.659 0.342
Te 0.186 0.238 0.211
N 0.050 0.458 0.776
N 0.401 0.938 0.219
N 0.489 0.476 0.772
N 0.876 0.933 0.217
Ta has 5 to 7 Te/N at 1.98–3.05 Å (uncounted ones from 3.13); Al has 4 Te/N at 1.78–2.81 Å; Te–Te contacts of 2.79–2.94 Å.
By those neighbours, the Ta polyhedra share corners, edges and faces with one another and form chains; the Al polyhedra share corners and edges with one another and form chains. All the bonds between cations and anions together form chains.

S2, an ordered state of polymorph S1, as relaxed in r²SCAN+rVV10 with no U, in fractional coordinates:
P1; a 7.885, b 10.676, c 15.804, α 97.1, β 93.9, γ 94.2
Ta 0.765 0.438 0.777
Ta 0.090 0.533 0.894
Ta 0.045 0.405 0.647
Ta 0.269 0.349 0.787
Ta 0.493 0.537 0.894
Ta 0.464 0.413 0.645
Al 0.783 0.788 0.724
Al 0.702 0.240 0.389
Al 0.371 0.773 0.164
Al 0.900 0.084 0.182
Al 0.409 0.917 0.328
Al 0.294 0.788 0.720
Al 0.196 0.223 0.377
Al 0.849 0.821 0.116
Al 0.430 0.077 0.170
Al 0.870 0.890 0.321
Te 0.086 0.665 0.084
Te 0.982 0.373 0.445
Te 0.164 0.117 0.837
Te 0.046 0.930 0.688
Te 0.805 0.693 0.869
Te 0.739 0.249 0.630
Te 0.675 0.010 0.432
Te 0.835 0.013 0.014
Te 0.770 0.571 0.622
Te 0.287 0.371 0.970
Te 0.416 0.667 0.318
Te 0.684 0.254 0.223
Te 0.588 0.653 0.078
Te 0.461 0.370 0.445
Te 0.695 0.205 0.826
Te 0.550 0.930 0.687
Te 0.305 0.743 0.878
Te 0.243 0.205 0.623
Te 0.157 0.986 0.419
Te 0.488 0.048 0.006
Te 0.260 0.600 0.597
Te 0.784 0.406 0.958
Te 0.769 0.655 0.339
Te 0.186 0.234 0.208
N 0.050 0.453 0.773
N 0.401 0.934 0.216
N 0.489 0.471 0.770
N 0.876 0.929 0.214
Ta has 5 to 7 Te/N at 1.98–3.05 Å (uncounted ones from 3.13); Al has 4 Te/N at 1.78–2.81 Å; Te–Te contacts of 2.79–2.94 Å.
By those neighbours, the Ta polyhedra share corners, edges and faces with one another and form chains; the Al polyhedra share corners and edges with one another and form chains. All the bonds between cations and anions together form chains.

A calculation below may use another cell or other axes, or relax the structure again.

## Elastic constants of Ta3Al5Te12N2, polymorph S1

The elastic tensor says how hard the crystal is to deform in each way, and so whether it is mechanically stable, how stiff a polycrystal or a film of it would be, and how fast sound travels in it. It is found here by straining the cell a little, relaxing the atoms and reading the stress.

The values are for this polymorph's structure S2.

### The set-up

The calculations are in VASP, with the projector augmented-wave method, plane waves up to 600 eV and r²SCAN+rVV10. The cell has 44 atoms, and its k-mesh is 3×2×2, centred on Γ. There is no spin polarisation or spin–orbit coupling. Every distorted cell keeps that mesh and the same Fourier grids, of which the finer is 160×216×320, so that the errors of the grids cancel between cells. VASP calculates one fixed geometry at a time, which is called a point, and a quasi-Newton optimiser outside it moves the atoms between points, with a first guess at the curvatures that it corrects as it goes. The first point of a run starts from rough orbitals in PBE.

These settings move the minimum a little, so the cell was relaxed again, from where an earlier relaxation had ended, and then the atoms alone. The points' volumes were 1313.01, 1286.88, 1310.69, 1311.84, 1311.84, 1311.84, 1311.84, 1311.84, 1311.84 and 1311.84 Å³. The second is a deliberate change, which tests the stress against the energy. A soft crystal's stress depends strongly on where its atoms sit, so the limit on forces is 3 meV/Å, or 6 after eight points. VASP's input for the last of these points was:

```
ENCUT = 600
PREC = Normal
LASPH = True
GGA_COMPAT = False
LMAXMIX = 6
LREAL = False
ISIF = 2
ALGO = Normal
EDIFF = 2.2e-06
NELM = 100
NELMIN = 14
NBANDS = 176
ISMEAR = 0
SIGMA = 0.03
NGXF = 160
NGYF = 216
NGZF = 320
NGX = 50
NGY = 72
NGZ = 100
AMIX = 0.4
AMIX_MAG = 0.6
BMIX_MAG = 0.3
AMIN = 0.1
METAGGA = R2SCAN
LUSE_VDW = True
IVDW_NL = 2
BPARAM = 11.95
CPARAM = 0.0093
```

At the first point the electrons settled in these cycles, whose columns are the step, the energy in eV, its change, the change of the band energy, the number of evaluations, and the residuals of the orbitals and of the density:

```
DAV:   1    -0.103626600447E+04   -0.10363E+04   -0.11570E+01  3112   0.113E+01    0.793E+01
DAV:   2    -0.103623353345E+04    0.32471E-01   -0.73393E-01  4256   0.365E+00    0.510E+01
DAV:   3    -0.103632261187E+04   -0.89078E-01   -0.51327E-01  3552   0.237E+00    0.288E+00
DAV:   4    -0.103622542347E+04    0.97188E-01   -0.13804E-01  3560   0.185E+00    0.939E-01
DAV:   5    -0.103622751739E+04   -0.20939E-02   -0.41200E-02  3272   0.735E-01    0.939E-01
DAV:   6    -0.103622800049E+04   -0.48310E-03   -0.14103E-02  4040   0.294E-01    0.723E-01
DAV:   7    -0.103622818937E+04   -0.18888E-03   -0.27209E-03  4576   0.181E-01    0.371E-01
DAV:   8    -0.103622832544E+04   -0.13606E-03   -0.68573E-04  3544   0.905E-02    0.176E-01
DAV:   9    -0.103622825242E+04    0.73015E-04   -0.33116E-04  4368   0.827E-02    0.701E-02
DAV:  10    -0.103622826465E+04   -0.12223E-04   -0.18485E-04  3520   0.286E-02    0.422E-02
DAV:  11    -0.103622826182E+04    0.28267E-05   -0.17870E-05  3712   0.184E-02    0.316E-02
DAV:  12    -0.103622826628E+04   -0.44595E-05   -0.37768E-05  3952   0.165E-02    0.104E-02
DAV:  13    -0.103622826540E+04    0.87474E-06   -0.48685E-06  2752   0.119E-02
```

For each point the next listing has VASP's last cycle, its energy in eV and its stress, and then the largest force. The stress is in kbar, in the order xx, yy, zz, xy, yz, zx, and is positive in compression. Below, stresses are multiplied by −0.1, to be in GPa and positive in tension, and are put in the order xx, yy, zz, yz, xz, xy.

```
point 1
DAV:  13    -0.103622826540E+04    0.87474E-06   -0.48685E-06  2752   0.119E-02
   1 F= -.10362283E+04 E0= -.10362283E+04  d E =-.587872E-09
  in kB      -0.77924    -0.31138    -0.41793     0.01476     0.04258     0.03064
  largest force 32.1 meV/Å
point 2
DAV:  13    -0.103619517248E+04    0.46268E-06   -0.32988E-06  2256   0.726E-03
   1 F= -.10361952E+04 E0= -.10361952E+04  d E =-.287340E-09
  in kB       3.07974     3.64977     3.37902     0.22355     0.18045     0.08072
  largest force 72.4 meV/Å
point 3
DAV:  16    -0.103622682576E+04    0.72411E-06   -0.18188E-06  1792   0.428E-03
   1 F= -.10362268E+04 E0= -.10362268E+04  d E =-.792054E-08
  in kB       0.16668    -0.27230    -0.13025    -0.07088    -0.07787    -0.04061
  largest force 58.3 meV/Å
point 4
DAV:   8    -0.103622887783E+04   -0.34699E-06   -0.25847E-06  2176   0.780E-03
   1 F= -.10362289E+04 E0= -.10362289E+04  d E =-.131967E-08
  in kB      -0.19883    -0.31417    -0.29748     0.00221    -0.01170    -0.00046
  largest force 12.8 meV/Å
point 5
DAV:   5    -0.103622886827E+04   -0.26995E-06   -0.15601E-05  2888   0.969E-03
   1 F= -.10362289E+04 E0= -.10362289E+04  d E =-.130541E-08
  in kB      -0.26022    -0.36104    -0.35806     0.02157    -0.00590    -0.00230
  largest force 11.7 meV/Å
point 6
DAV:   7    -0.103622880094E+04   -0.22277E-06   -0.55712E-06  2408   0.737E-03
   1 F= -.10362288E+04 E0= -.10362288E+04  d E =-.239011E-08
  in kB      -0.18647    -0.31676    -0.32661     0.00672     0.00386    -0.01534
  largest force 19.1 meV/Å
point 7
DAV:   5    -0.103622893014E+04    0.20426E-05   -0.18279E-05  3360   0.128E-02
   1 F= -.10362289E+04 E0= -.10362289E+04  d E =-.125065E-08
  in kB      -0.17483    -0.31473    -0.34148    -0.01472    -0.00285     0.00526
  largest force 7.1 meV/Å
point 8
DAV:   7    -0.103622892585E+04   -0.76812E-07   -0.12975E-06  1864   0.404E-03
   1 F= -.10362289E+04 E0= -.10362289E+04  d E =-.164369E-08
  in kB      -0.24946    -0.33101    -0.33646     0.01912     0.00429    -0.00400
  largest force 8.9 meV/Å
point 9
DAV:  14    -0.103622894759E+04    0.12369E-09   -0.15406E-08  1600   0.560E-04
   1 F= -.10362289E+04 E0= -.10362289E+04  d E =-.150528E-08
  in kB      -0.18875    -0.31790    -0.34386     0.00293    -0.00153    -0.00209
  largest force 2.6 meV/Å
point 10
DAV:  14    -0.103622894759E+04   -0.13824E-09   -0.27530E-10  1600   0.685E-05
   1 F= -.10362289E+04 E0= -.10362289E+04  d E =-.150513E-08
  in kB      -0.18864    -0.31790    -0.34383     0.00293    -0.00153    -0.00208
  largest force 2.7 meV/Å
```

The last point's cell, and its atoms' positions in Å and forces in eV/Å, follow. The atoms are in the order 4 N, 10 Al, 24 Te and 6 Ta.

```
  volume of cell :     1311.84
      direct lattice vectors                 reciprocal lattice vectors
     7.880524276  0.002192593  0.000549792     0.126891837  0.009276588  0.009922382
    -0.778952236 10.651446728  0.003385590    -0.000026968  0.093878123  0.012158384
    -1.074011657 -2.024257405 15.627448511    -0.000004458 -0.000020664  0.063986989

 POSITION                                       TOTAL-FORCE (eV/Angst)
 -----------------------------------------------------------------------------------
     -0.79520      3.30508     12.12641        -0.000415     -0.001162     -0.000180
      2.19509      9.55331      3.41877        -0.001178      0.000109      0.000088
      2.65352      3.50516     12.07146        -0.000741     -0.000450      0.000587
      5.94607      9.50417      3.39275        -0.001079      0.000035     -0.000287
      4.76926      6.96585     11.35034        -0.000266     -0.000286      0.000040
      4.91944      1.80856      6.10774         0.000080      0.000103      0.000055
      2.14408      7.94416      2.60846        -0.000002     -0.000008      0.000018
      6.82854      0.57326      2.88509         0.000030     -0.000092      0.000120
      2.15650      9.14565      5.16658        -0.000259     -0.000068      0.000021
      0.91919      6.98113     11.29500         0.000146     -0.000188     -0.000062
      0.95968      1.65235      5.92883        -0.000057      0.000024      0.000092
      5.92002      8.55252      1.85528        -0.000080     -0.000005      0.000064
      3.14265      0.52038      2.68749         0.000006      0.000019     -0.000023
      5.81696      8.87709      5.05798        -0.000065      0.000106     -0.000074
      0.06427      6.95295      1.36142         0.000012     -0.000122      0.000180
      6.96586      3.11129      6.99944        -0.000105      0.000126     -0.000232
      0.29170     -0.40028     13.11789         0.001348     -0.000116     -0.000234
     -1.11673      8.55603     10.79413         0.000948      0.001128      0.000118
      4.86805      5.67041     13.62311        -0.000463     -0.000319      0.000166
      4.94486      1.42307      9.88326         0.000036      0.000010     -0.000074
      4.84362     -0.72314      6.78779         0.000015      0.000003     -0.000002
      6.55026      0.15516      0.26046         0.000117     -0.000016     -0.000024
      4.95102      4.86733      9.75709        -0.000274      0.000238      0.000290
      0.92545      2.03011     15.19380        -0.000289     -0.000147      0.000145
      2.41262      6.50909      5.01290        -0.000080     -0.000002      0.000098
      4.94982      2.29984      3.52615         0.000158      0.000016     -0.000022
      4.03754      6.84449      1.26150        -0.000285      0.000152     -0.000266
      2.86262      3.08572      6.99490         0.000085     -0.000121      0.000087
      4.44808      0.55876     12.93355        -0.001362     -0.000279      0.000697
      2.85907      8.55528     10.77581         0.000127      0.000264      0.000781
      0.87438      6.17665     13.76380        -0.000339      0.000107      0.000191
      1.08487      0.96677      9.77939         0.000001      0.000305     -0.000146
      0.01886      9.69461      6.58809         0.000037      0.000084     -0.000155
      3.79390      0.54616      0.12952        -0.000026      0.000164     -0.000076
      0.93119      5.22612      9.36601         0.000204      0.000151     -0.000169
      4.82776      2.43044     15.00402         0.000604     -0.000212     -0.000330
      5.18152      6.33528      5.33846        -0.000111      0.000021     -0.000008
      1.05262      2.11071      3.29205         0.000076      0.000011     -0.000051
      4.85026      3.13910     12.18457         0.001212      0.002028     -0.001217
     -0.67152      3.90760     14.01257        -0.000233      0.000857     -0.000174
     -0.65982      3.04338     10.14760         0.000768      0.000127     -0.000105
      0.99643      2.16662     12.34400        -0.000095     -0.001659     -0.000075
      2.50538      3.95152     14.00554         0.001456     -0.000610     -0.000212
      2.63865      3.13494     10.11662         0.000338     -0.000331      0.000361
 -----------------------------------------------------------------------------------
    total drift:                                0.002463      0.000060     -0.000233
```

This is the unstrained structure of polymorph S1. Reduced by its symmetry, with the conventional cell in Å and degrees and one atom of each site, it is:

```
P1; a 7.881, b 10.680, c 15.795, α 97.0, β 93.9, γ 94.2
Ta 0.765 0.443 0.780
Ta 0.090 0.537 0.897
Ta 0.045 0.409 0.649
Ta 0.269 0.353 0.790
Ta 0.494 0.541 0.896
Ta 0.464 0.417 0.647
Al 0.782 0.792 0.726
Al 0.702 0.244 0.391
Al 0.372 0.777 0.167
Al 0.900 0.089 0.185
Al 0.410 0.921 0.330
Al 0.293 0.793 0.723
Al 0.196 0.227 0.379
Al 0.849 0.825 0.119
Al 0.430 0.081 0.172
Al 0.871 0.895 0.323
Te 0.086 0.669 0.087
Te 0.982 0.377 0.448
Te 0.163 0.122 0.839
Te 0.045 0.934 0.691
Te 0.805 0.698 0.872
Te 0.739 0.254 0.632
Te 0.675 0.015 0.434
Te 0.835 0.018 0.017
Te 0.770 0.575 0.624
Te 0.287 0.375 0.972
Te 0.416 0.672 0.321
Te 0.684 0.259 0.226
Te 0.588 0.658 0.081
Te 0.461 0.375 0.448
Te 0.698 0.210 0.828
Te 0.549 0.934 0.689
Te 0.305 0.747 0.881
Te 0.244 0.210 0.626
Te 0.158 0.990 0.421
Te 0.488 0.053 0.008
Te 0.260 0.604 0.599
Te 0.784 0.410 0.960
Te 0.769 0.660 0.341
Te 0.186 0.238 0.211
N 0.050 0.458 0.776
N 0.401 0.938 0.219
N 0.489 0.476 0.772
N 0.876 0.933 0.217
Ta has 5 to 7 Te/N at 1.98–3.05 Å; Al has 4 Te/N at 1.78–2.81 Å; Te–Te contacts of 2.79–2.95 Å.
```

Tensors and directions refer to the frame that has x along a and y in the plane of a and b. In it the conventional cell's vectors, in Å, are:

```
a = 7.8805 0.0022 0.0005
b = -0.7790 10.6514 0.0034
c = -1.0740 -2.0243 15.6274
```

### The strained cells

Hooke's law in Voigt's notation is σ = C ε, where the indices 1 to 6 stand for xx, yy, zz, yz, xz and xy, and a shear is the engineering strain, twice the tensor's entry. The symmetry of this cell leaves 21 independent constants. Each strain gives six stresses, and 6 strains fix them all. Each is taken with both signs, and half the difference of the two stresses is used, which cancels the stress at rest and the term of second order. In each run the first point has the atoms carried along by the strain, and the later ones relax them at a fixed cell. The last geometry is calculated again, from its own orbitals, since the stress settles later than the energy. The forces' change between such repeats is their noise, and can take them a little over the limit.

Strain 1 is ε₁ = 1%.

```
point 1
DAV:  13    -0.103617670023E+04   -0.28243E-06   -0.31250E-06  2160   0.933E-03
   1 F= -.10361767E+04 E0= -.10361767E+04  d E =-.418843E-09
  in kB     -13.02909    -4.17179    -2.79196     0.05000    -0.32697    -0.16533
  largest force 185.5 meV/Å
point 2
DAV:  13    -0.103618513345E+04    0.21961E-05   -0.84443E-06  2632   0.855E-03
   1 F= -.10361851E+04 E0= -.10361851E+04  d E =-.119928E-10
  in kB      -7.07623    -1.17585    -1.56568    -0.68434    -0.58803     0.16031
  largest force 245.1 meV/Å
point 3
DAV:  12    -0.103618274333E+04    0.28100E-07   -0.31378E-06  1944   0.556E-03
   1 F= -.10361827E+04 E0= -.10361827E+04  d E =-.262546E-08
  in kB      -6.85862     0.12575    -0.33368    -0.28158    -0.34236    -0.00713
  largest force 126.9 meV/Å
point 4
DAV:  10    -0.103619463640E+04    0.20959E-05   -0.20525E-05  3528   0.130E-02
   1 F= -.10361946E+04 E0= -.10361946E+04  d E =-.151961E-09
  in kB      -8.72522    -1.50680    -1.47269    -0.28171    -0.40389     0.07469
  largest force 52.9 meV/Å
point 5
DAV:  14    -0.103619572729E+04   -0.19649E-07   -0.10385E-07  1640   0.194E-03
   1 F= -.10361957E+04 E0= -.10361957E+04  d E =-.177267E-09
  in kB      -8.43127    -1.31369    -1.35245    -0.32352    -0.42942     0.03271
  largest force 32.5 meV/Å
point 6
DAV:  14    -0.103619603767E+04    0.69886E-08   -0.44806E-08  1600   0.123E-03
   1 F= -.10361960E+04 E0= -.10361960E+04  d E =-.259885E-09
  in kB      -8.40622    -1.32045    -1.37244    -0.32153    -0.43708     0.06469
  largest force 6.6 meV/Å
point 7
DAV:  14    -0.103619605262E+04   -0.44274E-08   -0.13759E-08  1600   0.529E-04
   1 F= -.10361961E+04 E0= -.10361961E+04  d E =-.183484E-09
  in kB      -8.49605    -1.37970    -1.38841    -0.32542    -0.43127     0.06128
  largest force 4.9 meV/Å
point 8
DAV:  14    -0.103619606439E+04    0.21828E-08   -0.80528E-09  1600   0.455E-04
   1 F= -.10361961E+04 E0= -.10361961E+04  d E =-.211980E-09
  in kB      -8.48455    -1.36911    -1.38199    -0.31913    -0.43400     0.05672
  largest force 1.3 meV/Å
point 9
DAV:  14    -0.103619606439E+04    0.84037E-09   -0.18812E-10  1576   0.580E-05
   1 F= -.10361961E+04 E0= -.10361961E+04  d E =-.211982E-09
  in kB      -8.48443    -1.36900    -1.38191    -0.31911    -0.43397     0.05675
  largest force 1.2 meV/Å
```

The last point's cell, positions and forces are:

```
  volume of cell :     1324.96
      direct lattice vectors                 reciprocal lattice vectors
     7.959329500  0.002192600  0.000549800     0.125635483  0.009276588  0.009922382
    -0.786741700 10.651446700  0.003385600    -0.000026701  0.093878124  0.012158384
    -1.084751800 -2.024257400 15.627448500    -0.000004414 -0.000020665  0.063986989

 POSITION                                       TOTAL-FORCE (eV/Angst)
 -----------------------------------------------------------------------------------
     -0.81791      3.31328     12.12541        -0.000865     -0.000381      0.000049
      2.22249      9.55579      3.41760        -0.000185      0.000035      0.000034
      2.67914      3.48261     12.07807         0.000885      0.000019      0.000113
      6.00052      9.50697      3.39279        -0.000158     -0.000028      0.000023
      4.82059      6.96717     11.34678         0.000054      0.000312     -0.000109
      4.96511      1.81011      6.11201         0.000006      0.000236      0.000227
      2.16940      7.94821      2.60305         0.000120     -0.000156     -0.000257
      6.89216      0.57732      2.88739         0.000058      0.000194      0.000022
      2.18182      9.14687      5.16582         0.000035      0.000101      0.000191
      0.93630      6.97716     11.29241         0.000026      0.000498     -0.000051
      0.96567      1.64523      5.92983         0.000034      0.000156      0.000083
      5.97687      8.55606      1.85445         0.000004     -0.000150     -0.000193
      3.17715      0.52289      2.68519         0.000072      0.000171     -0.000002
      5.87186      8.87741      5.05739        -0.000053      0.000089      0.000094
      0.06826      6.97827      1.35872        -0.000093      0.000103      0.000093
      7.03319      3.09622      6.99800         0.000050     -0.000243     -0.000103
      0.32950     -0.38391     13.12911         0.000624     -0.000323      0.000243
     -1.11701      8.54540     10.81393        -0.000096     -0.000073      0.000008
      4.90964      5.66911     13.62079         0.000091     -0.000360     -0.000064
      4.98566      1.42205      9.88688        -0.000082      0.000701     -0.000029
      4.89257     -0.72598      6.78014        -0.000063     -0.000102     -0.000188
      6.60371      0.16188      0.26312        -0.000445      0.000144     -0.000038
      4.99093      4.85926      9.75862         0.000155     -0.000246      0.000191
      0.92831      2.04800     15.19479         0.000254      0.000153     -0.000178
      2.45149      6.51040      5.00717         0.000580     -0.000045      0.000072
      4.99698      2.29486      3.52864        -0.000002     -0.000174     -0.000019
      4.07766      6.85748      1.25712        -0.000034      0.000196      0.000175
      2.88543      3.06814      6.99581         0.000004     -0.000128     -0.000088
      4.56096      0.56342     12.92907        -0.000299      0.000109      0.000090
      2.89102      8.53967     10.77813        -0.000022     -0.000200      0.000145
      0.88337      6.16724     13.76192         0.000010     -0.000368     -0.000132
      1.08146      0.97330      9.78440         0.000253     -0.000065     -0.000053
      0.02184      9.68318      6.57625         0.000062     -0.000051     -0.000182
      3.84601      0.55491      0.12767         0.000578      0.000031      0.000007
      0.93537      5.20869      9.37192        -0.000118      0.000169      0.000160
      4.87792      2.44224     15.00356        -0.000571      0.000178      0.000158
      5.22191      6.33586      5.32741        -0.000573      0.000057     -0.000063
      1.06085      2.09757      3.29047         0.000015     -0.000157     -0.000055
      4.89530      3.14344     12.18436        -0.000295     -0.000508     -0.000457
     -0.68869      3.91307     14.01183         0.000931      0.000073      0.000069
     -0.68018      3.04096     10.14931         0.001206      0.000008     -0.000018
      0.98167      2.18565     12.34360        -0.000622      0.000208     -0.000268
      2.53030      3.95037     14.00500        -0.000636     -0.000010      0.000221
      2.66031      3.12683     10.12173        -0.000895     -0.000172      0.000077
 -----------------------------------------------------------------------------------
    total drift:                                0.000164      0.000456     -0.001197
```

Strain 1 reversed is ε₁ = −1%.

```
point 1
DAV:  13    -0.103617200894E+04    0.21937E-05   -0.59960E-06  2856   0.136E-02
   1 F= -.10361720E+04 E0= -.10361720E+04  d E =-.644661E-08
  in kB      13.63939     3.82833     2.21544    -0.05838     0.34166     0.17327
  largest force 201.7 meV/Å
point 2
DAV:  11    -0.103618782256E+04   -0.60535E-06   -0.13709E-05  3464   0.115E-02
   1 F= -.10361878E+04 E0= -.10361878E+04  d E =-.113942E-06
  in kB       7.28457     0.33045     0.79061     0.72316     0.51354    -0.18268
  largest force 124.6 meV/Å
point 3
DAV:  12    -0.103618850319E+04   -0.26744E-06   -0.17386E-06  1872   0.436E-03
   1 F= -.10361885E+04 E0= -.10361885E+04  d E =-.213821E-08
  in kB       7.41506    -0.12569     0.08954     0.31398     0.38524    -0.17682
  largest force 111.7 meV/Å
point 4
DAV:  10    -0.103619312135E+04   -0.16133E-06   -0.94302E-06  3184   0.910E-03
   1 F= -.10361931E+04 E0= -.10361931E+04  d E =-.137549E-07
  in kB       8.45855     0.82612     0.73814     0.41099     0.37376    -0.17366
  largest force 34.5 meV/Å
point 5
DAV:  14    -0.103619332637E+04    0.26193E-08   -0.38632E-08  1600   0.114E-03
   1 F= -.10361933E+04 E0= -.10361933E+04  d E =-.137706E-07
  in kB       8.19127     0.67166     0.75637     0.44710     0.41897    -0.17501
  largest force 17.8 meV/Å
point 6
DAV:  14    -0.103619338654E+04   -0.77162E-08   -0.13473E-08  1600   0.673E-04
   1 F= -.10361934E+04 E0= -.10361934E+04  d E =-.124177E-07
  in kB       8.19250     0.64306     0.70397     0.42816     0.41331    -0.17566
  largest force 1.7 meV/Å
point 7
DAV:  14    -0.103619338654E+04   -0.35652E-09   -0.26438E-10  1600   0.834E-05
   1 F= -.10361934E+04 E0= -.10361934E+04  d E =-.124184E-07
  in kB       8.19250     0.64294     0.70389     0.42817     0.41330    -0.17564
  largest force 1.7 meV/Å
```

The last point's cell, positions and forces are:

```
  volume of cell :     1298.72
      direct lattice vectors                 reciprocal lattice vectors
     7.801719100  0.002192600  0.000549800     0.128173572  0.009276588  0.009922382
    -0.771162700 10.651446700  0.003385600    -0.000027240  0.093878124  0.012158384
    -1.063271600 -2.024257400 15.627448500    -0.000004503 -0.000020665  0.063986989

 POSITION                                       TOTAL-FORCE (eV/Angst)
 -----------------------------------------------------------------------------------
     -0.76554      3.29171     12.12769        -0.001206      0.000235      0.000564
      2.16457      9.55083      3.42032        -0.000191     -0.000075      0.000199
      2.63247      3.53037     12.06393         0.000507      0.000005      0.000239
      5.88944      9.50104      3.39264        -0.000276     -0.000073     -0.000090
      4.72003      6.96620     11.35390         0.000320      0.000448     -0.000117
      4.87508      1.80714      6.10362         0.000009      0.000375      0.000377
      2.11632      7.94036      2.61371         0.000200     -0.000316     -0.000369
      6.76234      0.56867      2.88208         0.000091      0.000327      0.000047
      2.12952      9.14423      5.16761         0.000073      0.000013      0.000419
      0.90292      6.98579     11.29764        -0.000116      0.000906     -0.000345
      0.95415      1.66027      5.92760         0.000143      0.000273      0.000014
      5.86053      8.54833      1.85625         0.000191     -0.000297     -0.000057
      3.10501      0.51809      2.69085         0.000026      0.000352      0.000046
      5.76056      8.87668      5.05864         0.000099      0.000068      0.000122
      0.05838      6.92809      1.36235        -0.000073      0.000183      0.000017
      6.89969      3.12783      7.00052         0.000258     -0.000366     -0.000001
      0.23911     -0.41582     13.10617        -0.000672      0.000273      0.000572
     -1.11499      8.56801     10.77188        -0.000153     -0.000490     -0.000153
      4.83102      5.67134     13.62425         0.000213     -0.000230     -0.000234
      4.90949      1.42485      9.87924         0.000059      0.000853     -0.000055
      4.79336     -0.72000      6.79563        -0.000025     -0.000150     -0.000253
      6.49093      0.14712      0.25719        -0.000337      0.000324      0.000109
      4.91599      4.87671      9.75615         0.000361     -0.000598     -0.000088
      0.92512      2.01250     15.19437        -0.000165      0.000482     -0.000305
      2.37141      6.50783      5.01862         0.000428     -0.000005     -0.000079
      4.90072      2.30462      3.52369         0.000012     -0.000276      0.000052
      3.99501      6.83161      1.26591        -0.000210      0.000524      0.000128
      2.84140      3.10354      6.99377         0.000009     -0.000070     -0.000215
      4.30593      0.55656     12.94089         0.001029      0.000664     -0.000869
      2.82793      8.57373     10.77637         0.000132     -0.000522     -0.000017
      0.86963      6.18488     13.76474        -0.000151     -0.000630     -0.000419
      1.09321      0.96055      9.77382         0.000082     -0.000371      0.000005
      0.01462      9.70695      6.59979         0.000043     -0.000151     -0.000304
      3.73567      0.53595      0.13229         0.000245     -0.000348      0.000387
      0.93186      5.24444      9.36005        -0.000234     -0.000057      0.000600
      4.78085      2.41715     15.00444        -0.000720      0.000057     -0.000015
      5.13913      6.33466      5.34961        -0.000310      0.000149      0.000086
      1.04147      2.12433      3.29322         0.000051     -0.000305     -0.000159
      4.80976      3.13361     12.18413        -0.000942     -0.001309     -0.000399
     -0.65034      3.90111     14.01123         0.001029     -0.000606     -0.000401
     -0.63454      3.04575     10.14657         0.001191     -0.000689      0.000390
      1.02296      2.14156     12.34636         0.000337      0.001189     -0.000029
      2.48532      3.95156     14.00607        -0.000061      0.000198      0.000129
      2.62226      3.14392     10.11184        -0.001300      0.000035      0.000472
 -----------------------------------------------------------------------------------
    total drift:                                0.000420      0.000347     -0.001375
```

Strain 2 is ε₂ = 1%.

```
point 1
DAV:  13    -0.103617631709E+04    0.18388E-05   -0.35391E-06  2344   0.106E-02
   1 F= -.10361763E+04 E0= -.10361763E+04  d E =-.130792E-07
  in kB      -4.07764   -13.00199    -4.07336    -0.44888    -0.11725    -0.01817
  largest force 259.6 meV/Å
point 2
DAV:  12    -0.103621062825E+04    0.61266E-06   -0.83752E-07  1848   0.430E-03
   1 F= -.10362106E+04 E0= -.10362106E+04  d E =-.949367E-08
  in kB      -0.27921    -1.69597    -2.54390    -0.36038    -0.52350     0.13313
  largest force 88.8 meV/Å
point 3
DAV:  11    -0.103620613403E+04    0.14211E-05   -0.12322E-05  3264   0.129E-02
   1 F= -.10362061E+04 E0= -.10362061E+04  d E =-.281996E-06
  in kB      -1.96565    -2.07696    -1.66287    -0.05199    -0.73810    -0.17622
  largest force 134.6 meV/Å
point 4
DAV:  11    -0.103621613229E+04   -0.44872E-06   -0.54698E-06  2368   0.835E-03
   1 F= -.10362161E+04 E0= -.10362161E+04  d E =-.135405E-07
  in kB      -1.17553    -3.63384    -2.28881    -0.38482    -0.60378     0.03813
  largest force 23.4 meV/Å
point 5
DAV:  14    -0.103621637379E+04   -0.85747E-08   -0.63680E-08  1624   0.138E-03
   1 F= -.10362164E+04 E0= -.10362164E+04  d E =-.375005E-07
  in kB      -1.29502    -3.38902    -2.29668    -0.28812    -0.61656     0.02051
  largest force 17.6 meV/Å
point 6
DAV:  14    -0.103621652742E+04   -0.47912E-08   -0.27367E-08  1600   0.908E-04
   1 F= -.10362165E+04 E0= -.10362165E+04  d E =-.228016E-07
  in kB      -1.19904    -3.28896    -2.20634    -0.32259    -0.64608     0.03415
  largest force 6.5 meV/Å
point 7
DAV:  14    -0.103621647355E+04   -0.40418E-08   -0.37648E-08  1600   0.120E-03
   1 F= -.10362165E+04 E0= -.10362165E+04  d E =-.213737E-07
  in kB      -1.10422    -3.35569    -2.21132    -0.36215    -0.65876     0.03324
  largest force 14.3 meV/Å
point 8
DAV:  14    -0.103621657164E+04   -0.66575E-08   -0.26771E-08  1600   0.100E-03
   1 F= -.10362166E+04 E0= -.10362166E+04  d E =-.244832E-07
  in kB      -1.21608    -3.38878    -2.24018    -0.32284    -0.62524     0.02722
  largest force 2.5 meV/Å
point 9
DAV:  14    -0.103621657165E+04    0.10914E-10   -0.40393E-10  1600   0.878E-05
   1 F= -.10362166E+04 E0= -.10362166E+04  d E =-.244817E-07
  in kB      -1.21604    -3.38865    -2.24003    -0.32277    -0.62526     0.02720
  largest force 2.3 meV/Å
```

The last point's cell, positions and forces are:

```
  volume of cell :     1324.96
      direct lattice vectors                 reciprocal lattice vectors
     7.880524300  0.002214500  0.000549800     0.126891837  0.009184741  0.009922382
    -0.778952200 10.757961200  0.003385600    -0.000026968  0.092948637  0.012158384
    -1.074011700 -2.044500000 15.627448500    -0.000004458 -0.000020460  0.063986989

 POSITION                                       TOTAL-FORCE (eV/Angst)
 -----------------------------------------------------------------------------------
     -0.79838      3.33796     12.12979        -0.001108     -0.000771     -0.000465
      2.19606      9.64324      3.41116         0.000361     -0.000123     -0.000244
      2.64736      3.53696     12.07371         0.001659     -0.001546     -0.000411
      5.94347      9.59568      3.38676         0.000273      0.000583     -0.000119
      4.78832      7.02201     11.34890         0.000236      0.000078     -0.000357
      4.91267      1.81952      6.10402        -0.000096     -0.000402     -0.000051
      2.14598      8.02869      2.60996        -0.000133      0.000645     -0.000125
      6.82617      0.55792      2.87538         0.000021     -0.000611      0.000134
      2.15689      9.24968      5.16317        -0.000292     -0.000172     -0.000114
      0.93107      7.04021     11.29057        -0.000039      0.000185      0.000017
      0.95589      1.66677      5.92494        -0.000047     -0.000207      0.000143
      5.91874      8.63712      1.85279         0.000062      0.000226     -0.000081
      3.14032      0.50355      2.67594        -0.000089     -0.000573      0.000298
      5.81737      8.98240      5.05824        -0.000101      0.000099      0.000073
      0.06523      7.03481      1.36389        -0.000211      0.000029     -0.000115
      6.95843      3.12626      6.99511         0.000240     -0.000452      0.000023
      0.30787     -0.37566     13.12774         0.000878      0.000196      0.000180
     -1.09905      8.63613     10.81885        -0.000259     -0.000319      0.000158
      4.86844      5.71139     13.61989         0.000076     -0.000914      0.000191
      4.93238      1.45002      9.89127        -0.000295      0.000428      0.000333
      4.84173     -0.71421      6.78371        -0.000067     -0.000117     -0.000170
      6.54685      0.13268      0.25045         0.000381     -0.000098      0.000107
      4.94727      4.90314      9.76405        -0.000149      0.000054      0.000908
      0.92426      2.06887     15.19724         0.000057      0.000179      0.000003
      2.41991      6.60982      5.02873        -0.000202      0.000365     -0.000202
      4.94694      2.28656      3.51636         0.000127     -0.000106      0.000348
      4.03792      6.92236      1.26269         0.000400      0.000212      0.000187
      2.85804      3.10909      6.98627        -0.000108     -0.000065     -0.000067
      4.46934      0.60076     12.92644        -0.000589      0.001469      0.000416
      2.87530      8.61212     10.79210         0.000243     -0.000361      0.000187
      0.87381      6.21630     13.75688         0.000143     -0.000409      0.000127
      1.07522      0.99309      9.78573         0.000090      0.000632     -0.000054
      0.02010      9.81299      6.58338        -0.000038      0.000153     -0.000115
      3.79087      0.53421      0.11437        -0.000258      0.000357     -0.000007
      0.92156      5.26292      9.37268         0.000097     -0.000754      0.000256
      4.82622      2.47252     15.00740        -0.000237      0.000155      0.000300
      5.18893      6.43871      5.35235        -0.000021      0.000938     -0.001307
      1.05019      2.09720      3.28152         0.000064     -0.000043      0.000154
      4.84723      3.18126     12.18604        -0.000527     -0.000733      0.001105
     -0.67369      3.94801     14.01481         0.001652      0.000243      0.000221
     -0.66536      3.07525     10.15028        -0.000800      0.000109     -0.000932
      0.99082      2.19888     12.34721        -0.000970      0.002040     -0.000019
      2.50243      3.99158     14.00592        -0.001178     -0.000199     -0.000013
      2.62723      3.16804     10.11894         0.000753     -0.000399     -0.000899
 -----------------------------------------------------------------------------------
    total drift:                                0.001714      0.000502     -0.000379
```

Strain 2 reversed is ε₂ = −1%.

```
point 1
DAV:  13    -0.103617440324E+04    0.15663E-05   -0.10129E-05  3120   0.158E-02
   1 F= -.10361744E+04 E0= -.10361744E+04  d E =-.137643E-09
  in kB       3.93946    13.18025     3.60698     0.51301     0.06660     0.01106
  largest force 283.8 meV/Å
point 2
DAV:  11    -0.103621352040E+04   -0.36188E-06   -0.20193E-06  2000   0.595E-03
   1 F= -.10362135E+04 E0= -.10362135E+04  d E =-.305843E-09
  in kB       0.24688     2.54913     1.53248     0.46219     0.69687    -0.11082
  largest force 45.5 meV/Å
point 3
DAV:  11    -0.103620853620E+04    0.38255E-06   -0.28642E-06  2024   0.964E-03
   1 F= -.10362085E+04 E0= -.10362085E+04  d E =-.107754E-10
  in kB       1.53350     2.25489     1.54642     0.08340     0.45300     0.22596
  largest force 77.2 meV/Å
point 4
DAV:   8    -0.103621525031E+04    0.10438E-05   -0.18674E-05  3632   0.142E-02
   1 F= -.10362153E+04 E0= -.10362153E+04  d E =-.207843E-09
  in kB       0.83075     2.99001     1.59763     0.36295     0.62869    -0.08163
  largest force 17.9 meV/Å
point 5
DAV:  14    -0.103621507667E+04   -0.16764E-07   -0.54835E-08  1600   0.126E-03
   1 F= -.10362151E+04 E0= -.10362151E+04  d E =-.418661E-10
  in kB       0.85188     3.03136     1.68621     0.31272     0.61698    -0.02168
  largest force 29.1 meV/Å
point 6
DAV:  14    -0.103621545973E+04   -0.21100E-08   -0.35280E-08  1600   0.105E-03
   1 F= -.10362155E+04 E0= -.10362155E+04  d E =-.153317E-09
  in kB       0.77890     2.95868     1.65830     0.36158     0.62096    -0.06327
  largest force 9.3 meV/Å
point 7
DAV:  14    -0.103621544856E+04   -0.29213E-08   -0.37189E-08  1600   0.121E-03
   1 F= -.10362154E+04 E0= -.10362154E+04  d E =-.759799E-10
  in kB       0.84207     2.93869     1.67131     0.31101     0.62695    -0.04207
  largest force 9.2 meV/Å
point 8
DAV:  14    -0.103621550356E+04   -0.38926E-09   -0.14569E-08  1600   0.558E-04
   1 F= -.10362155E+04 E0= -.10362155E+04  d E =-.111389E-09
  in kB       0.82753     2.95476     1.68094     0.33930     0.61360    -0.04099
  largest force 2.0 meV/Å
point 9
DAV:  14    -0.103621550356E+04    0.77125E-09   -0.37383E-10  1584   0.127E-04
   1 F= -.10362155E+04 E0= -.10362155E+04  d E =-.111371E-09
  in kB       0.82757     2.95485     1.68101     0.33932     0.61357    -0.04101
  largest force 2.0 meV/Å
```

The last point's cell, positions and forces are:

```
  volume of cell :     1298.72
      direct lattice vectors                 reciprocal lattice vectors
     7.880524300  0.002170700  0.000549800     0.126891837  0.009370291  0.009922382
    -0.778952200 10.544932200  0.003385600    -0.000026968  0.094826388  0.012158384
    -1.074011700 -2.004014800 15.627448500    -0.000004458 -0.000020873  0.063986989

 POSITION                                       TOTAL-FORCE (eV/Angst)
 -----------------------------------------------------------------------------------
     -0.78982      3.27172     12.12242        -0.000804      0.001783      0.000213
      2.19088      9.46335      3.42689         0.000329      0.000203      0.000076
      2.66168      3.47437     12.06877         0.000055     -0.000204      0.000196
      5.94643      9.41214      3.39936         0.000534      0.000213      0.000024
      4.75124      6.90921     11.35213         0.000228      0.000090      0.000117
      4.92722      1.79833      6.11070         0.000091     -0.000139      0.000039
      2.14050      7.85956      2.60750        -0.000040     -0.000012     -0.000048
      6.82957      0.58772      2.89447        -0.000173      0.000149     -0.000094
      2.15459      9.04189      5.17042         0.000344     -0.000006      0.000052
      0.90659      6.92241     11.30090         0.000047     -0.000041     -0.000049
      0.96381      1.63793      5.93195         0.000106      0.000027      0.000044
      5.91971      8.46645      1.85900        -0.000064      0.000103      0.000004
      3.14322      0.53688      2.69945        -0.000079     -0.000077     -0.000038
      5.81547      8.77252      5.05869         0.000132     -0.000011     -0.000247
      0.06211      6.87024      1.35962         0.000007      0.000150     -0.000061
      6.97455      3.09745      7.00281        -0.000154      0.000351      0.000070
      0.27379     -0.42319     13.10838        -0.000621      0.000363      0.000431
     -1.13431      8.47539     10.76873         0.000083      0.000085      0.000151
      4.86897      5.62912     13.62629        -0.000195     -0.000112      0.000067
      4.96062      1.39674      9.87406         0.000368     -0.000069     -0.000010
      4.84436     -0.73110      6.79197         0.000048     -0.000100     -0.000047
      6.55266      0.17549      0.27059        -0.000231      0.000027     -0.000063
      4.95667      4.83221      9.74932         0.000132     -0.000505     -0.001509
      0.92706      1.99156     15.19023        -0.000194      0.000015      0.000100
      2.40412      6.40927      4.99779         0.000198     -0.000061     -0.000219
      4.95157      2.31245      3.53507         0.000060     -0.000059     -0.000182
      4.03538      6.76600      1.26117        -0.000058     -0.000119     -0.000276
      2.86790      3.06153      7.00340         0.000288      0.000113      0.000265
      4.41927      0.51567     12.93887         0.001030     -0.000163     -0.000163
      2.84333      8.49789     10.76040        -0.000094      0.000090     -0.000102
      0.87636      6.13630     13.77158         0.000036      0.000059      0.000095
      1.09672      0.94113      9.77245        -0.000259     -0.000247      0.000192
      0.01650      9.57651      6.59345         0.000257     -0.000038     -0.000003
      3.79610      0.55787      0.14553        -0.000108     -0.000222     -0.000154
      0.94378      5.19059      9.35970        -0.000167     -0.000073     -0.000216
      4.83066      2.38839     14.99884         0.000131      0.000032      0.000032
      5.17281      6.23357      5.32759         0.000070     -0.000347      0.001266
      1.05349      2.12413      3.30187        -0.000004      0.000070     -0.000004
      4.85554      3.09646     12.18175        -0.000812     -0.001152     -0.000201
     -0.66858      3.86699     14.00946         0.000671     -0.000139     -0.000187
     -0.65160      3.01255     10.14437         0.000279     -0.000238      0.000004
      1.00492      2.13366     12.34057        -0.000605      0.000664      0.000015
      2.51032      3.91080     14.00497        -0.000000     -0.000064      0.000193
      2.65219      3.10243     10.11414        -0.000862     -0.000386      0.000227
 -----------------------------------------------------------------------------------
    total drift:                                0.001055     -0.001325      0.000079
```

Strain 3 is ε₃ = 1%.

```
point 1
DAV:  14    -0.103616671754E+04   -0.22317E-06   -0.12179E-06  1968   0.399E-03
   1 F= -.10361667E+04 E0= -.10361667E+04  d E =-.216275E-08
  in kB      -2.63638    -4.03064   -15.25344    -0.20384    -0.92313     0.10204
  largest force 389.6 meV/Å
point 2
DAV:  11    -0.103621175668E+04   -0.16804E-05   -0.13937E-05  3024   0.139E-02
   1 F= -.10362118E+04 E0= -.10362118E+04  d E =-.108091E-08
  in kB      -1.48111    -2.20589    -2.53382    -0.21464    -1.30577    -0.26658
  largest force 70.8 meV/Å
point 3
DAV:  11    -0.103620703499E+04   -0.44932E-06   -0.10866E-05  3296   0.103E-02
   1 F= -.10362070E+04 E0= -.10362070E+04  d E =-.436772E-10
  in kB      -0.08727    -1.82179    -3.46565    -0.53028    -1.58534    -0.08721
  largest force 150.0 meV/Å
point 4
DAV:   9    -0.103621351734E+04    0.19635E-06   -0.17945E-05  3640   0.156E-02
   1 F= -.10362135E+04 E0= -.10362135E+04  d E =-.119725E-08
  in kB      -1.36435    -2.16009    -4.55938    -0.20615    -1.45756    -0.18483
  largest force 32.2 meV/Å
point 5
DAV:  14    -0.103621419494E+04   -0.52532E-08   -0.46954E-08  1600   0.137E-03
   1 F= -.10362142E+04 E0= -.10362142E+04  d E =-.494285E-09
  in kB      -1.21743    -2.20183    -4.06553    -0.26485    -1.46195    -0.15295
  largest force 11.0 meV/Å
point 6
DAV:  14    -0.103621428255E+04    0.51405E-08   -0.18884E-08  1600   0.811E-04
   1 F= -.10362143E+04 E0= -.10362143E+04  d E =-.648937E-09
  in kB      -1.17680    -2.16277    -3.81013    -0.26420    -1.46254    -0.17478
  largest force 4.3 meV/Å
point 7
DAV:  14    -0.103621428289E+04   -0.27831E-08   -0.18417E-08  1600   0.600E-04
   1 F= -.10362143E+04 E0= -.10362143E+04  d E =-.524496E-09
  in kB      -1.21181    -2.16991    -3.86879    -0.26130    -1.46895    -0.16459
  largest force 6.0 meV/Å
point 8
DAV:  14    -0.103621430078E+04   -0.16917E-08   -0.12173E-08  1576   0.546E-04
   1 F= -.10362143E+04 E0= -.10362143E+04  d E =-.642549E-09
  in kB      -1.20159    -2.16493    -3.93063    -0.25193    -1.47726    -0.15734
  largest force 2.4 meV/Å
point 9
DAV:  14    -0.103621430078E+04    0.21464E-09   -0.32932E-10  1576   0.746E-05
   1 F= -.10362143E+04 E0= -.10362143E+04  d E =-.642687E-09
  in kB      -1.20163    -2.16497    -3.93078    -0.25193    -1.47720    -0.15733
  largest force 2.4 meV/Å
```

The last point's cell, positions and forces are:

```
  volume of cell :     1324.96
      direct lattice vectors                 reciprocal lattice vectors
     7.880524300  0.002192600  0.000555300     0.126891837  0.009276588  0.009824141
    -0.778952200 10.651446700  0.003419500    -0.000026968  0.093878124  0.012038004
    -1.074011700 -2.024257400 15.783723000    -0.000004458 -0.000020665  0.063353455

 POSITION                                       TOTAL-FORCE (eV/Angst)
 -----------------------------------------------------------------------------------
     -0.79474      3.31442     12.24223        -0.000495      0.001541     -0.000222
      2.19329      9.54234      3.45428        -0.000240     -0.000326      0.000472
      2.65453      3.50999     12.18874         0.001083      0.000023     -0.001239
      5.94574      9.49263      3.42419         0.000075     -0.000320     -0.000098
      4.77419      6.96914     11.46671        -0.000020     -0.000408      0.000264
      4.91490      1.79298      6.18897         0.000035      0.000366      0.000293
      2.14862      7.94458      2.61883         0.000309     -0.000148     -0.000234
      6.82507      0.56823      2.93477         0.000069      0.000305      0.000317
      2.15322      9.12432      5.20057         0.000078      0.000150     -0.000237
      0.92815      6.97978     11.40859         0.000162     -0.000525      0.000345
      0.95792      1.64512      6.00816         0.000008      0.000173      0.000406
      5.91850      8.55521      1.87629        -0.000385      0.000048      0.000221
      3.13794      0.51960      2.74363         0.000120      0.000445     -0.000233
      5.81772      8.86628      5.09149        -0.000142      0.000026     -0.000382
      0.07218      6.98190      1.33724         0.000290      0.000140     -0.000291
      6.96082      3.09121      7.09594        -0.000034     -0.000204     -0.000340
      0.29924     -0.39895     13.23402         0.000451     -0.000133     -0.000967
     -1.10846      8.55721     10.91259         0.000341      0.000631      0.000681
      4.86905      5.68191     13.74520        -0.000337     -0.000651     -0.000813
      4.94450      1.42605      9.99676         0.000039      0.000236      0.000847
      4.83956     -0.74966      6.83297         0.000015     -0.000273     -0.000327
      6.53542      0.17649      0.30203        -0.000420      0.000031      0.000389
      4.95091      4.86928      9.87115        -0.000342      0.000404      0.002327
      0.92412      2.04313     15.31164        -0.000391     -0.000694      0.000300
      2.41847      6.48796      5.01223        -0.000019     -0.000084     -0.000073
      4.94703      2.28730      3.60426         0.000137      0.000246      0.000254
      4.03606      6.85875      1.24383        -0.000235     -0.000097     -0.000357
      2.86155      3.07120      7.08936        -0.000032     -0.000262     -0.000045
      4.44939      0.56377     13.06425        -0.000947     -0.000283      0.000038
      2.86543      8.55982     10.89091         0.000088      0.000410      0.000384
      0.88093      6.19113     13.88526         0.000106      0.000074     -0.000577
      1.08334      0.97174      9.88830        -0.000155      0.001254      0.000029
      0.01940      9.67743      6.63376        -0.000002     -0.000103     -0.000247
      3.77895      0.56511      0.18202         0.000726     -0.000053      0.000983
      0.93218      5.22583      9.47365        -0.000030     -0.000525      0.000192
      4.82819      2.44649     15.12530         0.000745      0.000596     -0.000589
      5.18580      6.32121      5.35508         0.000026      0.000280     -0.000834
      1.04772      2.10511      3.36607        -0.000141     -0.000087     -0.000110
      4.85080      3.14214     12.30296        -0.001004     -0.001389      0.000830
     -0.66995      3.92012     14.12708         0.000703      0.000007     -0.000898
     -0.66023      3.04651     10.26383        -0.001060      0.000208      0.001113
      0.99549      2.17188     12.45969        -0.000229     -0.000124     -0.001059
      2.50643      3.96081     14.12210         0.000140     -0.000930     -0.001042
      2.63898      3.13714     10.23378         0.000912      0.000024      0.000531
 -----------------------------------------------------------------------------------
    total drift:                                0.001893     -0.000538     -0.000717
```

Strain 3 reversed is ε₃ = −1%.

```
point 1
DAV:  11    -0.103616367195E+04    0.55571E-06   -0.93434E-06  3096   0.130E-02
   1 F= -.10361637E+04 E0= -.10361637E+04  d E =-.131236E-08
  in kB       2.38634     3.65138    15.92282     0.22764     1.01401    -0.13469
  largest force 424.8 meV/Å
point 2
DAV:  11    -0.103621070550E+04   -0.32325E-06   -0.32816E-06  2056   0.762E-03
   1 F= -.10362107E+04 E0= -.10362107E+04  d E =-.559349E-08
  in kB       0.78103     1.61066     3.09296     0.36082     1.61914     0.05759
  largest force 46.2 meV/Å
point 3
DAV:  11    -0.103621048265E+04    0.64545E-07   -0.98803E-07  1912   0.464E-03
   1 F= -.10362105E+04 E0= -.10362105E+04  d E =-.339237E-08
  in kB       0.79221     1.56514     3.18455     0.37935     1.32642     0.31943
  largest force 58.7 meV/Å
point 4
DAV:   8    -0.103621308901E+04   -0.63766E-07   -0.11552E-05  3288   0.100E-02
   1 F= -.10362131E+04 E0= -.10362131E+04  d E =-.506354E-08
  in kB       0.94626     1.76272     3.62488     0.30601     1.61041     0.11818
  largest force 11.1 meV/Å
point 5
DAV:  14    -0.103621314870E+04   -0.24254E-07   -0.44444E-08  1600   0.105E-03
   1 F= -.10362131E+04 E0= -.10362131E+04  d E =-.316986E-08
  in kB       0.91156     1.75245     3.54862     0.32160     1.57266     0.15417
  largest force 13.1 meV/Å
point 6
DAV:  14    -0.103621324232E+04    0.30013E-08   -0.17678E-08  1600   0.790E-04
   1 F= -.10362132E+04 E0= -.10362132E+04  d E =-.490442E-08
  in kB       0.89544     1.74364     3.51156     0.33684     1.56971     0.14763
  largest force 3.3 meV/Å
point 7
DAV:  14    -0.103621323983E+04   -0.28158E-08   -0.13230E-08  1600   0.538E-04
   1 F= -.10362132E+04 E0= -.10362132E+04  d E =-.376209E-08
  in kB       0.95678     1.75273     3.53006     0.30665     1.57053     0.14329
  largest force 3.4 meV/Å
point 8
DAV:  14    -0.103621325161E+04    0.16735E-09   -0.14629E-08  1600   0.538E-04
   1 F= -.10362133E+04 E0= -.10362133E+04  d E =-.421777E-08
  in kB       0.89451     1.74070     3.53145     0.32768     1.56880     0.13854
  largest force 2.1 meV/Å
point 9
DAV:  14    -0.103621325161E+04   -0.16371E-09   -0.25465E-10  1600   0.709E-05
   1 F= -.10362133E+04 E0= -.10362133E+04  d E =-.421789E-08
  in kB       0.89449     1.74073     3.53149     0.32776     1.56879     0.13854
  largest force 2.1 meV/Å
```

The last point's cell, positions and forces are:

```
  volume of cell :     1298.72
      direct lattice vectors                 reciprocal lattice vectors
     7.880524300  0.002192600  0.000544300     0.126891837  0.009276588  0.010022608
    -0.778952200 10.651446700  0.003351700    -0.000026968  0.093878124  0.012281196
    -1.074011700 -2.024257400 15.471174000    -0.000004458 -0.000020664  0.064633323

 POSITION                                       TOTAL-FORCE (eV/Angst)
 -----------------------------------------------------------------------------------
     -0.79428      3.29441     12.01130        -0.001134      0.001346      0.000115
      2.19431      9.56399      3.38164         0.000118     -0.000147      0.000174
      2.65362      3.50134     11.95465         0.000715     -0.000504     -0.000298
      5.94405      9.51627      3.36028        -0.000164     -0.000602      0.000432
      4.76534      6.96302     11.23405         0.000577      0.000095      0.000058
      4.92362      1.82317      6.02512        -0.000003      0.000077     -0.000034
      2.13846      7.94366      2.59705         0.000079     -0.000039     -0.000144
      6.83043      0.57872      2.83511        -0.000076      0.000079     -0.000193
      2.15837      9.16604      5.13080        -0.000018      0.000274     -0.000098
      0.91073      6.98266     11.18209        -0.000403      0.000105      0.000146
      0.96090      1.65698      5.85019         0.000031      0.000049     -0.000232
      5.92108      8.55096      1.83313        -0.000033     -0.000026      0.000006
      3.14544      0.52076      2.63038        -0.000058     -0.000017     -0.000255
      5.81487      8.88688      5.02285         0.000186      0.000063      0.000190
      0.05508      6.92455      1.38709        -0.000232     -0.000400      0.000055
      6.97084      3.12973      6.90225         0.000049      0.000030      0.000032
      0.28525     -0.40084     13.00402        -0.000424     -0.000113      0.000587
     -1.12392      8.55592     10.67734        -0.000255     -0.000180     -0.000214
      4.86812      5.65907     13.50099         0.000202      0.000635      0.000255
      4.94624      1.42102      9.77054         0.000149      0.000050     -0.000387
      4.84647     -0.69746      6.74001         0.000007      0.000010      0.000110
      6.56528      0.13526      0.21913        -0.000079     -0.000152     -0.000315
      4.95246      4.86576      9.64308         0.000335      0.000080     -0.000040
      0.92832      2.01809     15.07679         0.000187      0.000503     -0.000036
      2.40636      6.52996      5.01288        -0.000102     -0.000017      0.000103
      4.95083      2.31218      3.44689        -0.000060      0.000042      0.000064
      4.03918      6.83109      1.28008         0.000108     -0.000028      0.000376
      2.86332      3.09853      6.89963        -0.000083     -0.000008     -0.000047
      4.44527      0.55515     12.80297         0.001873      0.000374     -0.000664
      2.85324      8.55086     10.66197         0.000267     -0.000364     -0.000376
      0.86793      6.16190     13.64301         0.000197      0.000185     -0.000385
      1.08811      0.96205      9.67176        -0.000124     -0.000302      0.000152
      0.01701      9.70904      6.54092        -0.000022     -0.000070      0.000049
      3.80834      0.52769      0.07614        -0.000621     -0.000145     -0.000057
      0.93093      5.22682      9.25876         0.000216      0.000302      0.000173
      4.82838      2.41490     14.88289        -0.000812      0.000152      0.000523
      5.17653      6.34871      5.32198         0.000010      0.000142     -0.000758
      1.05617      2.11543      3.21935        -0.000018      0.000110      0.000045
      4.85137      3.13746     12.06619        -0.001212     -0.001657      0.000160
     -0.67232      3.89494     13.89843         0.001285     -0.000182     -0.000273
     -0.65790      3.04038     10.03201         0.000061     -0.000419      0.000137
      0.99951      2.16127     12.22933        -0.000437      0.000985      0.000157
      2.50569      3.94281     13.88934        -0.000350      0.000242      0.000278
      2.63931      3.13356     10.00015         0.000066     -0.000559      0.000428
 -----------------------------------------------------------------------------------
    total drift:                                0.002188     -0.000697     -0.001392
```

Strain 4 is ε₄ = 1.5%.

```
point 1
DAV:  13    -0.103619073957E+04    0.12266E-05   -0.51010E-06  2568   0.127E-02
   1 F= -.10361907E+04 E0= -.10361907E+04  d E =-.217848E-08
  in kB      -0.67527    -0.30885    -1.63805     0.01242    -6.19440    -0.17238
  largest force 293.8 meV/Å
point 2
DAV:  12    -0.103621006716E+04    0.36746E-06   -0.20715E-05  3368   0.119E-02
   1 F= -.10362101E+04 E0= -.10362101E+04  d E =-.353064E-08
  in kB      -1.26382    -1.06011    -2.56131    -0.09485    -1.66146    -0.29313
  largest force 69.4 meV/Å
point 3
DAV:  11    -0.103620757700E+04    0.29877E-06   -0.83444E-06  2832   0.130E-02
   1 F= -.10362076E+04 E0= -.10362076E+04  d E =-.329585E-09
  in kB       0.00764    -1.44389    -2.52355    -0.34176    -1.73526     0.17111
  largest force 73.2 meV/Å
point 4
DAV:  11    -0.103621369788E+04   -0.24847E-08   -0.26189E-06  1968   0.575E-03
   1 F= -.10362137E+04 E0= -.10362137E+04  d E =-.235617E-08
  in kB      -1.02997    -1.18509    -2.71449    -0.12251    -2.19319    -0.21209
  largest force 23.0 meV/Å
point 5
DAV:  14    -0.103621425294E+04   -0.25302E-07   -0.35080E-07  1608   0.307E-03
   1 F= -.10362143E+04 E0= -.10362143E+04  d E =-.415281E-08
  in kB      -0.86321    -1.30598    -2.43121    -0.11619    -2.33116    -0.04599
  largest force 22.4 meV/Å
point 6
DAV:  14    -0.103621443783E+04   -0.19932E-07   -0.10829E-07  1608   0.171E-03
   1 F= -.10362144E+04 E0= -.10362144E+04  d E =-.127572E-08
  in kB      -0.61729    -1.16343    -2.55076    -0.18364    -2.33418    -0.07404
  largest force 14.8 meV/Å
point 7
DAV:  14    -0.103621453378E+04   -0.90185E-08   -0.46397E-08  1608   0.115E-03
   1 F= -.10362145E+04 E0= -.10362145E+04  d E =-.200167E-08
  in kB      -0.87236    -1.22464    -2.53266    -0.12373    -2.28284    -0.10553
  largest force 11.8 meV/Å
point 8
DAV:  14    -0.103621458252E+04    0.64028E-09   -0.14442E-08  1600   0.703E-04
   1 F= -.10362146E+04 E0= -.10362146E+04  d E =-.269610E-08
  in kB      -0.79610    -1.21846    -2.53530    -0.13550    -2.31439    -0.09160
  largest force 7.0 meV/Å
point 9
DAV:  14    -0.103621460778E+04   -0.21319E-08   -0.11827E-08  1600   0.604E-04
   1 F= -.10362146E+04 E0= -.10362146E+04  d E =-.201587E-08
  in kB      -0.78115    -1.21917    -2.52877    -0.14449    -2.31352    -0.08586
  largest force 1.9 meV/Å
point 10
DAV:  14    -0.103621460778E+04   -0.94587E-09   -0.12135E-10  1600   0.651E-05
   1 F= -.10362146E+04 E0= -.10362146E+04  d E =-.201608E-08
  in kB      -0.78116    -1.21918    -2.52875    -0.14450    -2.31356    -0.08585
  largest force 1.8 meV/Å
```

The last point's cell, positions and forces are:

```
  volume of cell :     1311.77
      direct lattice vectors                 reciprocal lattice vectors
     7.880524300  0.002196700  0.000566200     0.126891837  0.009202688  0.009853362
    -0.778952200 10.651472100  0.083271500    -0.000026968  0.093792211  0.011454942
    -1.074011700 -1.907051500 15.612266600    -0.000004458 -0.000500595  0.063990744

 POSITION                                       TOTAL-FORCE (eV/Angst)
 -----------------------------------------------------------------------------------
     -0.79654      3.41062     12.15140         0.000831      0.000047      0.000062
      2.19249      9.56831      3.49007         0.000930     -0.000162     -0.000035
      2.65177      3.60971     12.09809        -0.000987      0.001421      0.000633
      5.94985      9.50708      3.47106         0.001249     -0.000708      0.000061
      4.76747      7.06159     11.38529        -0.000223     -0.000128      0.000229
      4.92301      1.84851      6.11095        -0.000027      0.000141      0.000211
      2.14574      7.95924      2.67556        -0.000154      0.000144      0.000082
      6.83227      0.57650      2.88183        -0.000456     -0.000033     -0.000096
      2.15415      9.17212      5.24110        -0.000497     -0.000063      0.000034
      0.91782      7.06952     11.32159         0.000113     -0.000241     -0.000029
      0.96071      1.68874      5.94103        -0.000021      0.000004      0.000046
      5.92096      8.54534      1.93764        -0.000205      0.000282      0.000195
      3.14269      0.53743      2.68405        -0.000424      0.000159     -0.000298
      5.81852      8.90006      5.14425        -0.000114     -0.000088      0.000159
      0.07022      6.95740      1.42209         0.000246      0.000082      0.000171
      6.96777      3.15660      7.00760        -0.000072     -0.000039     -0.000025
      0.29535     -0.30578     13.11681        -0.000370      0.000277     -0.000074
     -1.11678      8.66142     10.85846         0.000298      0.000582      0.000331
      4.86632      5.77381     13.66074        -0.000185      0.000340      0.000084
      4.94342      1.52263      9.91023         0.000270     -0.000535     -0.000586
      4.84192     -0.68604      6.78447        -0.000028     -0.000002      0.000010
      6.55217      0.14569      0.25927        -0.000177     -0.000215      0.000068
      4.95050      4.96869      9.77819         0.000054      0.000180     -0.000544
      0.92271      2.12906     15.21460        -0.000240      0.000188      0.000831
      2.40642      6.53750      5.08762         0.000117      0.000120      0.000145
      4.95617      2.31275      3.52188         0.000083     -0.000199     -0.000292
      4.03346      6.84333      1.32358         0.000052     -0.000300     -0.000247
      2.86602      3.12451      7.00474         0.000160     -0.000080      0.000063
      4.45936      0.67043     12.94125        -0.000666      0.000313     -0.000842
      2.85524      8.65268     10.83260         0.000208     -0.000270     -0.000360
      0.87444      6.27774     13.79587        -0.000013      0.000194      0.000007
      1.08577      1.07194      9.79822         0.000100     -0.000324     -0.000360
      0.02174      9.72897      6.67438         0.000077     -0.000066      0.000100
      3.79457      0.53241      0.12498        -0.000114     -0.000111     -0.000155
      0.92791      5.32484      9.37595        -0.000074      0.000292      0.000292
      4.82646      2.53599     15.03143         0.000601     -0.000158     -0.000573
      5.17410      6.35876      5.42258        -0.000225     -0.000084      0.000521
      1.05108      2.12461      3.29798        -0.000206     -0.000145     -0.000030
      4.84978      3.24978     12.20922         0.001101      0.000090      0.000636
     -0.67456      4.00990     14.03945        -0.000242     -0.000590     -0.000833
     -0.65958      3.14533     10.17216        -0.000331     -0.000670      0.000315
      0.99408      2.27029     12.36464        -0.000108      0.000500      0.000326
      2.50567      4.05269     14.03421         0.000009      0.000087     -0.000522
      2.63571      3.23929     10.14261        -0.000341     -0.000232      0.000289
 -----------------------------------------------------------------------------------
    total drift:                                0.000480     -0.000308     -0.001991
```

Strain 4 reversed is ε₄ = −1.5%.

```
point 1
DAV:  13    -0.103619029747E+04   -0.14138E-05   -0.86362E-06  3008   0.867E-03
   1 F= -.10361903E+04 E0= -.10361903E+04  d E =-.139683E-08
  in kB       0.35131    -0.02267     1.25826     0.01952     6.32053     0.19534
  largest force 302.0 meV/Å
point 2
DAV:  11    -0.103621025770E+04    0.79175E-06   -0.96805E-06  3120   0.135E-02
   1 F= -.10362103E+04 E0= -.10362103E+04  d E =-.260741E-08
  in kB       0.45345     0.76753     2.66200     0.18089     1.79069     0.13921
  largest force 133.8 meV/Å
point 3
DAV:  10    -0.103620703670E+04   -0.74562E-06   -0.17662E-05  3104   0.101E-02
   1 F= -.10362070E+04 E0= -.10362070E+04  d E =-.570638E-09
  in kB       0.81494     0.91098     1.46322     0.06431     1.70576     0.00062
  largest force 159.8 meV/Å
point 4
DAV:  10    -0.103621418102E+04   -0.18485E-06   -0.15106E-05  3224   0.111E-02
   1 F= -.10362142E+04 E0= -.10362142E+04  d E =-.200886E-08
  in kB       0.21884     0.50166     2.10184     0.22239     2.31034     0.10323
  largest force 22.4 meV/Å
point 5
DAV:  14    -0.103621412448E+04   -0.21530E-07   -0.12010E-07  1680   0.191E-03
   1 F= -.10362141E+04 E0= -.10362141E+04  d E =-.714127E-09
  in kB       0.71233     0.66933     1.97187     0.10172     2.41765     0.12610
  largest force 38.0 meV/Å
point 6
DAV:  14    -0.103621461972E+04   -0.12380E-07   -0.49932E-08  1624   0.128E-03
   1 F= -.10362146E+04 E0= -.10362146E+04  d E =-.139922E-08
  in kB       0.42997     0.65338     2.02012     0.19218     2.34023     0.06024
  largest force 4.9 meV/Å
point 7
DAV:  14    -0.103621464131E+04   -0.16589E-08   -0.14561E-08  1600   0.664E-04
   1 F= -.10362146E+04 E0= -.10362146E+04  d E =-.139333E-08
  in kB       0.46512     0.64445     2.03336     0.17160     2.35266     0.09017
  largest force 3.5 meV/Å
point 8
DAV:  14    -0.103621464576E+04   -0.80763E-09   -0.85576E-09  1600   0.481E-04
   1 F= -.10362146E+04 E0= -.10362146E+04  d E =-.134110E-08
  in kB       0.46337     0.64668     2.02257     0.17516     2.35398     0.08339
  largest force 0.8 meV/Å
point 9
DAV:  14    -0.103621464577E+04   -0.88403E-09   -0.22774E-10  1600   0.758E-05
   1 F= -.10362146E+04 E0= -.10362146E+04  d E =-.134107E-08
  in kB       0.46336     0.64672     2.02258     0.17514     2.35400     0.08341
  largest force 0.7 meV/Å
```

The last point's cell, positions and forces are:

```
  volume of cell :     1311.77
      direct lattice vectors                 reciprocal lattice vectors
     7.880524300  0.002188500  0.000533400     0.126891837  0.009351532  0.009992519
    -0.778952200 10.651421300 -0.076500300    -0.000026968  0.093974598  0.012863194
    -1.074011700 -2.141463300 15.642630400    -0.000004459  0.000459264  0.063990434

 POSITION                                       TOTAL-FORCE (eV/Angst)
 -----------------------------------------------------------------------------------
     -0.79364      3.19805     12.10253         0.000456     -0.000121     -0.000028
      2.19563      9.53980      3.34661         0.000026     -0.000025     -0.000026
      2.65553      3.39955     12.04590        -0.000178     -0.000089      0.000115
      5.94043      9.50413      3.31269         0.000242     -0.000164      0.000157
      4.77113      6.86983     11.31631        -0.000017     -0.000015     -0.000061
      4.91681      1.76755      6.10355        -0.000011     -0.000047      0.000036
      2.14102      7.93075      2.54010         0.000008     -0.000042      0.000002
      6.82456      0.57279      2.88706        -0.000066     -0.000052     -0.000025
      2.15875      9.11911      5.09074         0.000033      0.000033     -0.000017
      0.91992      6.89290     11.26973        -0.000056     -0.000032      0.000024
      0.95897      1.61442      5.91628         0.000011      0.000015     -0.000052
      5.91856      8.56237      1.77134        -0.000126      0.000080     -0.000037
      3.14239      0.50476      2.69048        -0.000027     -0.000070      0.000038
      5.81534      8.85461      4.96879        -0.000008      0.000040     -0.000044
      0.05656      6.94896      1.30257        -0.000033      0.000060      0.000033
      6.96469      3.06435      6.99156         0.000008     -0.000020      0.000005
      0.28902     -0.49584     13.11943        -0.000513     -0.000004      0.000042
     -1.11687      8.45000     10.72989         0.000114     -0.000127      0.000077
      4.86983      5.56639     13.58628        -0.000061      0.000179     -0.000074
      4.94671      1.32264      9.85792         0.000040     -0.000120     -0.000122
      4.84602     -0.76167      6.78893        -0.000011     -0.000059      0.000014
      6.54897      0.16708      0.26028         0.000009     -0.000062      0.000020
      4.95160      4.76517      9.73765        -0.000043     -0.000046      0.000104
      0.92837      1.93116     15.17434        -0.000068      0.000113      0.000104
      2.41937      6.48083      4.93629         0.000012      0.000015     -0.000014
      4.94285      2.28878      3.53007        -0.000005      0.000023      0.000039
      4.04102      6.84829      1.19944        -0.000013     -0.000028     -0.000008
      2.85996      3.04384      6.98571        -0.000022      0.000013     -0.000025
      4.43575      0.44636     12.92676         0.000140      0.000122     -0.000137
      2.86255      8.45699     10.72029        -0.000015     -0.000014      0.000029
      0.87421      6.07497     13.73284        -0.000076     -0.000012      0.000093
      1.08438      0.86103      9.76140        -0.000081      0.000025     -0.000059
      0.01573      9.65839      6.49997        -0.000005     -0.000030     -0.000004
      3.79352      0.56124      0.13376        -0.000157      0.000186     -0.000111
      0.93482      5.12687      9.35791         0.000126     -0.000168     -0.000012
      4.82961      2.32518     14.97783         0.000038      0.000056     -0.000087
      5.18993      6.31195      5.24802        -0.000005      0.000098      0.000135
      1.05424      2.09858      3.28631        -0.000043     -0.000008      0.000008
      4.85118      3.02804     12.16090         0.000350      0.000630      0.000148
     -0.66841      3.80484     13.98642        -0.000348     -0.000275     -0.000177
     -0.65934      2.94084     10.12425        -0.000476     -0.000157      0.000113
      0.99931      2.06176     12.32456         0.000207      0.000218     -0.000134
      2.50558      3.84972     13.97781         0.000250     -0.000118     -0.000143
      2.64179      3.02998     10.09201         0.000394     -0.000004      0.000060
 -----------------------------------------------------------------------------------
    total drift:                                0.001739      0.000681      0.000713
```

Strain 5 is ε₅ = 1.5%.

```
point 1
DAV:  13    -0.103620289327E+04   -0.18180E-05   -0.16483E-05  3432   0.104E-02
   1 F= -.10362029E+04 E0= -.10362029E+04  d E =-.189369E-08
  in kB      -0.35912    -0.27662    -0.08969    -0.44987    -0.16402    -4.23991
  largest force 139.2 meV/Å
point 2
DAV:  10    -0.103621269233E+04    0.21500E-05   -0.20729E-05  3368   0.127E-02
   1 F= -.10362127E+04 E0= -.10362127E+04  d E =-.138827E-08
  in kB       0.42341    -0.23233    -0.69262    -1.00380    -0.11436    -1.91271
  largest force 55.1 meV/Å
point 3
DAV:   9    -0.103620583322E+04   -0.16107E-05   -0.19588E-05  3848   0.171E-02
   1 F= -.10362058E+04 E0= -.10362058E+04  d E =-.209170E-07
  in kB      -1.34474    -0.55608    -0.67572    -0.67446     0.05201    -1.75237
  largest force 111.6 meV/Å
point 4
DAV:  11    -0.103621506679E+04   -0.32396E-06   -0.60561E-06  2408   0.723E-03
   1 F= -.10362151E+04 E0= -.10362151E+04  d E =-.161673E-08
  in kB      -0.03058    -0.18893    -0.57975    -0.86281    -0.07492    -2.21412
  largest force 11.2 meV/Å
point 5
DAV:  14    -0.103621512121E+04    0.11169E-08   -0.21299E-08  1600   0.899E-04
   1 F= -.10362151E+04 E0= -.10362151E+04  d E =-.272848E-08
  in kB      -0.09499    -0.23010    -0.55322    -0.82727    -0.08383    -2.26008
  largest force 8.4 meV/Å
point 6
DAV:  14    -0.103621515083E+04   -0.32960E-08   -0.12632E-08  1600   0.472E-04
   1 F= -.10362152E+04 E0= -.10362152E+04  d E =-.206383E-08
  in kB      -0.07798    -0.24312    -0.57027    -0.84257    -0.08837    -2.24806
  largest force 4.3 meV/Å
point 7
DAV:  14    -0.103621515581E+04   -0.13715E-08   -0.13751E-08  1600   0.542E-04
   1 F= -.10362152E+04 E0= -.10362152E+04  d E =-.216294E-08
  in kB      -0.08453    -0.24006    -0.56578    -0.83663    -0.08540    -2.24368
  largest force 1.5 meV/Å
point 8
DAV:  14    -0.103621515581E+04    0.80036E-10   -0.29703E-10  1600   0.813E-05
   1 F= -.10362152E+04 E0= -.10362152E+04  d E =-.216319E-08
  in kB      -0.08451    -0.24003    -0.56576    -0.83662    -0.08536    -2.24366
  largest force 1.4 meV/Å
```

The last point's cell, positions and forces are:

```
  volume of cell :     1311.77
      direct lattice vectors                 reciprocal lattice vectors
     7.880528400  0.002192600  0.059653700     0.126824553  0.009276588  0.008971198
    -0.778926800 10.651446700 -0.002456500    -0.000118162  0.093878124  0.012159270
    -0.956805800 -2.024257400 15.619393400    -0.000484388 -0.000020665  0.063990622

 POSITION                                       TOTAL-FORCE (eV/Angst)
 -----------------------------------------------------------------------------------
     -0.70665      3.30799     12.12123        -0.000313     -0.000538     -0.000300
      2.21458      9.55180      3.43518         0.000079      0.000154     -0.000012
      2.74318      3.50265     12.09168         0.000680      0.000177      0.000144
      5.96645      9.50692      3.43406        -0.000070     -0.000003     -0.000019
      4.86550      6.96536     11.39350        -0.000051     -0.000045      0.000072
      4.97772      1.81438      6.13779        -0.000015     -0.000164      0.000011
      2.14007      7.93965      2.63217        -0.000006     -0.000012      0.000027
      6.86649      0.57339      2.92809        -0.000062     -0.000025      0.000054
      2.17958      9.15120      5.18479         0.000197      0.000008      0.000036
      1.01518      6.97398     11.31142        -0.000007      0.000111      0.000039
      1.01058      1.65679      5.93309        -0.000111     -0.000032      0.000012
      5.92589      8.54786      1.90135         0.000026      0.000018     -0.000020
      3.17898      0.51713      2.70937        -0.000128     -0.000087      0.000139
      5.83801      8.87913      5.09899         0.000087     -0.000043     -0.000016
      0.06212      6.93583      1.38070         0.000048     -0.000064     -0.000116
      7.01965      3.12110      7.04934         0.000060     -0.000002     -0.000134
      0.41084     -0.40133     13.12821        -0.000539     -0.000006     -0.000174
     -1.01269      8.55373     10.80003         0.000080      0.000201      0.000063
      4.95760      5.66713     13.66453        -0.000015     -0.000391     -0.000023
      5.03218      1.42592      9.91655         0.000178      0.000114     -0.000022
      4.85940     -0.71608      6.82130         0.000151     -0.000046     -0.000028
      6.58536      0.14808      0.30298        -0.000115      0.000027     -0.000058
      5.04189      4.87009      9.79561         0.000104     -0.000024      0.000331
      1.01137      2.02580     15.19971         0.000043     -0.000331      0.000254
      2.42554      6.51426      5.04682         0.000061     -0.000058     -0.000050
      4.98701      2.29961      3.55496         0.000017      0.000014     -0.000032
      4.03480      6.84669      1.28690         0.000010      0.000037     -0.000115
      2.91729      3.08721      7.01051         0.000126     -0.000004     -0.000032
      4.57104      0.55805     12.95297        -0.000188     -0.000244      0.000314
      2.95717      8.54784     10.80226         0.000056      0.000045      0.000140
      0.96090      6.17551     13.78266         0.000063     -0.000000     -0.000027
      1.17216      0.96970      9.78432         0.000083      0.000266     -0.000428
      0.03130      9.70114      6.58723         0.000072      0.000026     -0.000012
      3.83169      0.54785      0.15430         0.000197      0.000062      0.000022
      1.02424      5.22828      9.37411         0.000058     -0.000244      0.000212
      4.91435      2.42541     15.03722         0.000249      0.000108     -0.000090
      5.19655      6.33494      5.35540         0.000157      0.000014      0.000045
      1.09071      2.11049      3.29557        -0.000027      0.000049     -0.000014
      4.93847      3.14184     12.21974         0.000084     -0.000045      0.000529
     -0.58587      3.90317     14.01204         0.000199      0.000172     -0.000191
     -0.56852      3.04750     10.14292        -0.000489      0.000188     -0.000840
      1.08124      2.17092     12.35049        -0.000920      0.001037      0.000244
      2.59413      3.94966     14.02501        -0.000546     -0.000195      0.000004
      2.72819      3.13609     10.13446         0.000436     -0.000222      0.000060
 -----------------------------------------------------------------------------------
    total drift:                                0.001935     -0.000617     -0.000666
```

Strain 5 reversed is ε₅ = −1.5%.

```
point 1
DAV:  12    -0.103620288719E+04    0.85182E-06   -0.19704E-05  3624   0.216E-02
   1 F= -.10362029E+04 E0= -.10362029E+04  d E =-.116513E-08
  in kB       0.11751    -0.24700    -0.45626     0.44711     0.20071     4.24699
  largest force 137.1 meV/Å
point 2
DAV:  10    -0.103621427381E+04   -0.34915E-06   -0.12091E-05  3272   0.103E-02
   1 F= -.10362143E+04 E0= -.10362143E+04  d E =-.144393E-08
  in kB      -0.61918    -0.47970    -0.01842     0.93528     0.09688     2.00302
  largest force 32.5 meV/Å
point 3
DAV:   8    -0.103621417741E+04   -0.42233E-06   -0.63313E-06  2808   0.823E-03
   1 F= -.10362142E+04 E0= -.10362142E+04  d E =-.576304E-09
  in kB      -0.03998    -0.24028    -0.14945     0.78935     0.02580     2.13075
  largest force 50.9 meV/Å
point 4
DAV:   8    -0.103621500778E+04   -0.20524E-06   -0.19910E-06  2128   0.472E-03
   1 F= -.10362150E+04 E0= -.10362150E+04  d E =-.126999E-08
  in kB      -0.50013    -0.33789    -0.15011     0.84320     0.10947     2.33007
  largest force 25.8 meV/Å
point 5
DAV:  14    -0.103621517358E+04   -0.13439E-07   -0.53451E-08  1600   0.121E-03
   1 F= -.10362152E+04 E0= -.10362152E+04  d E =-.865903E-09
  in kB      -0.46292    -0.40118    -0.11098     0.85643     0.08120     2.23837
  largest force 11.3 meV/Å
point 6
DAV:  14    -0.103621526017E+04    0.53587E-08   -0.16236E-08  1600   0.767E-04
   1 F= -.10362153E+04 E0= -.10362153E+04  d E =-.107374E-08
  in kB      -0.41065    -0.35930    -0.09881     0.85186     0.08596     2.21643
  largest force 3.2 meV/Å
point 7
DAV:  14    -0.103621526178E+04   -0.30341E-08   -0.10998E-08  1600   0.439E-04
   1 F= -.10362153E+04 E0= -.10362153E+04  d E =-.907177E-09
  in kB      -0.40357    -0.35206    -0.11250     0.84261     0.08434     2.23363
  largest force 2.6 meV/Å
point 8
DAV:  14    -0.103621526179E+04   -0.10659E-08   -0.15516E-10  1600   0.711E-05
   1 F= -.10362153E+04 E0= -.10362153E+04  d E =-.907083E-09
  in kB      -0.40344    -0.35202    -0.11244     0.84260     0.08431     2.23361
  largest force 2.4 meV/Å
```

The last point's cell, positions and forces are:

```
  volume of cell :     1311.77
      direct lattice vectors                 reciprocal lattice vectors
     7.880520200  0.002192600 -0.058554100     0.126973397  0.009276588  0.010874683
    -0.778977600 10.651446700  0.009227700     0.000064223  0.093878124  0.012158866
    -1.191217600 -2.024257400 15.635503600     0.000475470 -0.000020664  0.063990555

 POSITION                                       TOTAL-FORCE (eV/Angst)
 -----------------------------------------------------------------------------------
     -0.88173      3.30279     12.13096         0.001681     -0.001026      0.001078
      2.17291      9.55402      3.40317        -0.000315      0.000333      0.000222
      2.56568      3.50751     12.05129        -0.000969      0.000507      0.000013
      5.92314      9.50118      3.35207         0.000480     -0.000324     -0.000167
      4.67514      6.96761     11.30750        -0.001131      0.000129     -0.000148
      4.86128      1.80423      6.07618         0.000206     -0.000050      0.000178
      2.14663      7.94783      2.58622        -0.000147      0.000086     -0.000246
      6.78892      0.57219      2.84112        -0.000168      0.000341      0.000013
      2.13119      9.14028      5.14937         0.000812     -0.000148      0.000416
      0.82509      6.98940     11.27881        -0.000070      0.000082     -0.000670
      0.90837      1.64830      5.92337         0.000405      0.000001      0.000324
      5.91247      8.55557      1.81078        -0.000115      0.000183      0.000098
      3.10450      0.52225      2.66577         0.000016      0.000398     -0.000072
      5.79383      8.87561      5.01799         0.000212      0.000033      0.000183
      0.06513      6.96942      1.34269         0.000304      0.000490      0.000231
      6.91257      3.10344      6.94730        -0.000053     -0.000041      0.000025
      0.17371     -0.39929     13.10681        -0.001514      0.000073     -0.000442
     -1.21880      8.55929     10.78747         0.000332     -0.000414      0.000359
      4.77990      5.67324     13.58098         0.000012     -0.000278      0.000199
      4.86003      1.42100      9.84913        -0.000442     -0.000078      0.000083
      4.82607     -0.72802      6.75414        -0.000591     -0.000188     -0.000181
      6.51321      0.15830      0.21729        -0.000038      0.000316      0.000122
      4.86160      4.86569      9.71924        -0.000268      0.000003     -0.000059
      0.84082      2.03406     15.18763        -0.000963     -0.000025      0.000056
      2.39771      6.50427      4.98112         0.000012     -0.000115     -0.000280
      4.91118      2.29975      3.49524         0.000037      0.000101      0.000116
      4.03881      6.84072      1.23774         0.000394     -0.000524     -0.000422
      2.80784      3.08491      6.97780        -0.000177      0.000315     -0.000226
      4.32028      0.55930     12.91606         0.000534     -0.000205     -0.000019
      2.76293      8.56459     10.75121         0.000158      0.000138      0.000004
      0.78954      6.17743     13.74468        -0.000140     -0.000584      0.000282
      0.99901      0.96486      9.77337         0.000235     -0.000598      0.000154
      0.00459      9.68940      6.58947        -0.000466     -0.000222      0.000005
      3.75411      0.54007      0.10514        -0.000079      0.000174      0.000008
      0.84045      5.22527      9.35816        -0.000048     -0.000064      0.000098
      4.74284      2.43502     14.97075         0.000657      0.000104     -0.000435
      5.16440      6.33632      5.32317         0.000101     -0.000024      0.000197
      1.01308      2.11018      3.28694        -0.000159     -0.000041      0.000061
      4.76407      3.13548     12.14903         0.000870      0.001895     -0.001245
     -0.75522      3.91206     14.01225        -0.001377     -0.000452     -0.000170
     -0.74930      3.04039     10.15192         0.000612     -0.000516      0.001395
      0.91376      2.16149     12.33728         0.000897     -0.001054     -0.000335
      2.41824      3.95289     13.98619         0.001763      0.000489     -0.000572
      2.55102      3.13439     10.09888        -0.001497      0.000783     -0.000234
 -----------------------------------------------------------------------------------
    total drift:                                0.000993      0.000685     -0.000232
```

Strain 6 is ε₆ = 1.5%.

```
point 1
DAV:  12    -0.103618496376E+04   -0.13943E-05   -0.10243E-05  3224   0.150E-02
   1 F= -.10361850E+04 E0= -.10361850E+04  d E =-.130830E-08
  in kB       0.07845    -0.83702    -0.62005    -7.16398    -0.00251    -0.45160
  largest force 316.0 meV/Å
point 2
DAV:  11    -0.103621457939E+04    0.26737E-06   -0.42087E-06  2176   0.796E-03
   1 F= -.10362146E+04 E0= -.10362146E+04  d E =-.594783E-07
  in kB      -1.61753    -0.92297    -0.77561    -1.16281    -0.12820    -1.00057
  largest force 79.8 meV/Å
point 3
DAV:  12    -0.103621160498E+04    0.61311E-07   -0.13739E-06  2000   0.526E-03
   1 F= -.10362116E+04 E0= -.10362116E+04  d E =-.468554E-09
  in kB       0.12031    -0.40725    -0.94572    -0.63786    -0.27281    -0.81418
  largest force 142.1 meV/Å
point 4
DAV:   9    -0.103621909484E+04   -0.10703E-05   -0.16340E-05  3592   0.152E-02
   1 F= -.10362191E+04 E0= -.10362191E+04  d E =-.589430E-08
  in kB      -1.04729    -0.83201    -0.78186    -1.57511    -0.16759    -0.91840
  largest force 23.1 meV/Å
point 5
DAV:  14    -0.103621910224E+04    0.10408E-07   -0.51873E-08  1608   0.119E-03
   1 F= -.10362191E+04 E0= -.10362191E+04  d E =-.702562E-08
  in kB      -0.68947    -0.73674    -0.77223    -1.58836    -0.18842    -0.81556
  largest force 27.1 meV/Å
point 6
DAV:  14    -0.103621941118E+04    0.47658E-09   -0.42864E-08  1600   0.134E-03
   1 F= -.10362194E+04 E0= -.10362194E+04  d E =-.482246E-08
  in kB      -0.79393    -0.77139    -0.77041    -1.55970    -0.17433    -0.85184
  largest force 4.2 meV/Å
point 7
DAV:  14    -0.103621942437E+04    0.35288E-09   -0.15041E-08  1600   0.652E-04
   1 F= -.10362194E+04 E0= -.10362194E+04  d E =-.560161E-08
  in kB      -0.77199    -0.75300    -0.74354    -1.56836    -0.17153    -0.85504
  largest force 2.9 meV/Å
point 8
DAV:  14    -0.103621942437E+04   -0.48385E-09   -0.26298E-10  1600   0.886E-05
   1 F= -.10362194E+04 E0= -.10362194E+04  d E =-.560185E-08
  in kB      -0.77212    -0.75313    -0.74371    -1.56837    -0.17153    -0.85503
  largest force 2.8 meV/Å
```

The last point's cell, positions and forces are:

```
  volume of cell :     1311.77
      direct lattice vectors                 reciprocal lattice vectors
     7.880540700  0.061296500  0.000549800     0.126829397  0.008325367  0.009922382
    -0.699066300 10.645604600  0.003385600    -0.000731095  0.093883606  0.012158384
    -1.089193600 -2.032312500 15.627448500    -0.000004304 -0.000020632  0.063986989

 POSITION                                       TOTAL-FORCE (eV/Angst)
 -----------------------------------------------------------------------------------
     -0.76934      3.29463     12.13056        -0.001901     -0.002105      0.000038
      2.27105      9.57035      3.41417        -0.000350     -0.000063     -0.000230
      2.67724      3.53064     12.07034         0.000326      0.001073     -0.000171
      6.02605      9.54901      3.39382        -0.000646      0.000272     -0.000022
      4.80056      7.01084     11.34760        -0.000096      0.000189     -0.000202
      4.92577      1.83969      6.10869         0.000077     -0.000031     -0.000026
      2.21421      7.95927      2.60745         0.000006     -0.000245      0.000232
      6.83385      0.62323      2.88525         0.000076     -0.000100     -0.000145
      2.24155      9.16308      5.16256         0.000085     -0.000011      0.000044
      0.93830      6.99876     11.29024         0.000180      0.000595      0.000186
      0.96806      1.65207      5.93035        -0.000093     -0.000074     -0.000044
      5.99494      8.59511      1.85758         0.000532     -0.000016      0.000098
      3.14644      0.54218      2.68161         0.000007     -0.000037      0.000203
      5.90314      8.91806      5.05789        -0.000026     -0.000090     -0.000018
      0.13731      6.93918      1.37010        -0.000286      0.000259      0.000063
      6.96680      3.14996      7.00732        -0.000053      0.000020      0.000082
      0.28615     -0.38028     13.13098         0.002433     -0.000294     -0.000675
     -1.10065      8.57540     10.80745        -0.000582     -0.000361     -0.000439
      4.88825      5.71024     13.62022         0.000405      0.000092     -0.000346
      4.97634      1.45448      9.88805        -0.000598      0.000342     -0.000026
      4.84383     -0.69237      6.78777         0.000026     -0.000027      0.000044
      6.56649      0.19856      0.26081        -0.000004     -0.000028      0.000080
      4.96562      4.90289      9.75881         0.000170      0.000034      0.000113
      0.96984      2.04559     15.19818         0.000111     -0.000287     -0.000712
      2.50728      6.52893      5.01115        -0.000170      0.000068      0.000109
      4.94191      2.33404      3.52622        -0.000056     -0.000027     -0.000061
      4.11159      6.88661      1.25121        -0.000186     -0.000217     -0.000057
      2.86226      3.10131      6.99726        -0.000069     -0.000128      0.000095
      4.45030      0.59615     12.92516         0.000664     -0.000915      0.000446
      2.87511      8.57792     10.76972        -0.000462      0.000394      0.000432
      0.88681      6.19022     13.76080        -0.000488     -0.000427     -0.000342
      1.12149      0.96680      9.78770         0.000244      0.000103      0.000089
      0.10278      9.68891      6.58931         0.000051      0.000148     -0.000002
      3.80844      0.56561      0.12248        -0.000040      0.000465     -0.000082
      0.93574      5.23043      9.37019        -0.000467     -0.000046      0.000109
      4.86501      2.46317     14.99957        -0.001923      0.000195      0.001258
      5.27895      6.37017      5.31639         0.000075      0.000056      0.000092
      1.04673      2.11771      3.29336         0.000146     -0.000073      0.000005
      4.87622      3.18066     12.18330        -0.000173     -0.000685      0.000135
     -0.64174      3.90780     14.01319         0.000573     -0.000362      0.000788
     -0.63580      3.03273     10.15204         0.001126     -0.000295     -0.000398
      1.03504      2.17125     12.34918         0.000169     -0.001026     -0.000489
      2.53265      3.97670     14.00379         0.000845      0.002093      0.001007
      2.65989      3.15095     10.11779         0.000339      0.001571     -0.001262
 -----------------------------------------------------------------------------------
    total drift:                                0.000531      0.001436     -0.000471
```

Strain 6 reversed is ε₆ = −1.5%.

```
point 1
DAV:  12    -0.103618493752E+04   -0.48773E-06   -0.16844E-05  3576   0.214E-02
   1 F= -.10361849E+04 E0= -.10361849E+04  d E =-.153690E-08
  in kB      -0.09577     0.59566     0.02053     7.16432     0.00283     0.44313
  largest force 314.9 meV/Å
point 2
DAV:  11    -0.103621272623E+04   -0.29522E-07   -0.33894E-06  2152   0.713E-03
   1 F= -.10362127E+04 E0= -.10362127E+04  d E =-.226322E-10
  in kB       1.55811     0.50529     0.06266     0.82506     0.02110     1.02887
  largest force 139.5 meV/Å
point 3
DAV:  11    -0.103621078466E+04    0.83888E-06   -0.18008E-05  3408   0.128E-02
   1 F= -.10362108E+04 E0= -.10362108E+04  d E =-.260256E-08
  in kB      -0.58082     0.07382     0.38217     0.04231     0.32276     0.86571
  largest force 141.7 meV/Å
point 4
DAV:  11    -0.103621937855E+04   -0.65832E-06   -0.10930E-05  3176   0.900E-03
   1 F= -.10362194E+04 E0= -.10362194E+04  d E =-.115917E-09
  in kB       0.63795     0.30655     0.18379     1.35719     0.14202     0.92703
  largest force 27.4 meV/Å
point 5
DAV:  14    -0.103622017774E+04   -0.25706E-07   -0.75448E-08  1632   0.149E-03
   1 F= -.10362202E+04 E0= -.10362202E+04  d E =-.289133E-09
  in kB       0.39361     0.28645     0.09899     1.30099     0.11782     0.84175
  largest force 22.6 meV/Å
point 6
DAV:  14    -0.103622026319E+04   -0.13206E-08   -0.19304E-08  1600   0.816E-04
   1 F= -.10362203E+04 E0= -.10362203E+04  d E =-.352893E-09
  in kB       0.34006     0.25066     0.11344     1.38521     0.12987     0.85121
  largest force 7.3 meV/Å
point 7
DAV:  14    -0.103622028402E+04    0.30814E-08   -0.14214E-08  1600   0.544E-04
   1 F= -.10362203E+04 E0= -.10362203E+04  d E =-.267119E-09
  in kB       0.34028     0.23869     0.11400     1.39348     0.14089     0.84815
  largest force 3.1 meV/Å
point 8
DAV:  14    -0.103622028884E+04    0.35980E-08   -0.49259E-09  1600   0.393E-04
   1 F= -.10362203E+04 E0= -.10362203E+04  d E =-.296409E-09
  in kB       0.34925     0.24582     0.11384     1.38355     0.13451     0.84787
  largest force 1.1 meV/Å
point 9
DAV:  14    -0.103622028883E+04    0.66575E-09   -0.13981E-10  1576   0.522E-05
   1 F= -.10362203E+04 E0= -.10362203E+04  d E =-.296440E-09
  in kB       0.34928     0.24582     0.11380     1.38358     0.13454     0.84788
  largest force 1.1 meV/Å
```

The last point's cell, positions and forces are:

```
  volume of cell :     1311.77
      direct lattice vectors                 reciprocal lattice vectors
     7.880507900 -0.056911300  0.000549800     0.126968553  0.010228853  0.009922383
    -0.858838100 10.657288800  0.003385600     0.000677156  0.093883203  0.012158384
    -1.058829800 -2.016202300 15.627448500    -0.000004614 -0.000020699  0.063986989

 POSITION                                       TOTAL-FORCE (eV/Angst)
 -----------------------------------------------------------------------------------
     -0.82100      3.31716     12.12170        -0.000364      0.000162      0.000010
      2.11807      9.53644      3.42363        -0.000182     -0.000027      0.000092
      2.62927      3.47752     12.07314         0.000337      0.000667     -0.000142
      5.86436      9.46100      3.39098        -0.000260     -0.000019     -0.000000
      4.74442      6.92009     11.35416         0.000015      0.000088     -0.000150
      4.91209      1.77814      6.10622        -0.000022      0.000054      0.000024
      2.07353      7.92913      2.60979         0.000057      0.000021     -0.000046
      6.82161      0.52464      2.88341         0.000013     -0.000003     -0.000005
      2.07141      9.12839      5.17080         0.000049     -0.000008      0.000021
      0.90711      6.96144     11.30165        -0.000106      0.000013     -0.000045
      0.95017      1.65305      5.92649        -0.000085      0.000043      0.000079
      5.84357      8.51027      1.85317         0.000138     -0.000010      0.000005
      3.13726      0.49869      2.69338         0.000002      0.000060     -0.000075
      5.73053      8.83778      5.05737         0.000020      0.000014     -0.000013
     -0.00903      6.96830      1.35277        -0.000057     -0.000049      0.000020
      6.96402      3.07306      6.99101         0.000001      0.000014      0.000027
      0.29730     -0.42111     13.10423         0.000780     -0.000126      0.000044
     -1.12508      8.53418     10.78132        -0.000257     -0.000141     -0.000046
      4.84829      5.62984     13.62679         0.000154      0.000048      0.000063
      4.91150      1.39259      9.87808        -0.000012      0.000410      0.000164
      4.84337     -0.75316      6.78774         0.000002     -0.000005      0.000017
      6.53185      0.11103      0.25894         0.000021      0.000064     -0.000017
      4.93543      4.83186      9.75534         0.000017     -0.000152     -0.000013
      0.87976      2.01373     15.18941         0.000138      0.000057     -0.000170
      2.31925      6.48949      5.01509         0.000059      0.000003     -0.000027
      4.95602      2.26639      3.52545        -0.000001     -0.000019      0.000007
      3.96280      6.80139      1.27255        -0.000073      0.000143     -0.000095
      2.86165      3.06976      6.99254         0.000026      0.000061      0.000006
      4.44399      0.52133     12.94308        -0.000235     -0.000050     -0.000175
      2.85005      8.53136     10.78398        -0.000053      0.000035      0.000128
      0.86398      6.16207     13.76869         0.000079     -0.000128      0.000003
      1.04435      0.96784      9.76982         0.000171     -0.000296      0.000124
     -0.06522      9.70068      6.58622        -0.000002      0.000011     -0.000007
      3.77716      0.52660      0.13655         0.000061     -0.000226      0.000080
      0.92727      5.22199      9.36198        -0.000071      0.000349     -0.000154
      4.79148      2.39738     15.00862        -0.000304      0.000115      0.000082
      5.08538      6.30233      5.35855         0.000040     -0.000026      0.000032
      1.05720      2.10440      3.29001         0.000040     -0.000002      0.000027
      4.82452      3.09752     12.18588        -0.000150     -0.000966     -0.000194
     -0.70127      3.90725     14.01167         0.000754     -0.000014      0.000402
     -0.68525      3.05549     10.14285         0.001050      0.000018      0.000067
      0.95660      2.16113     12.33884        -0.000327     -0.000399     -0.000135
      2.47834      3.92425     14.00779        -0.000451      0.000082      0.000149
      2.61613      3.11802     10.11595        -0.001012      0.000133     -0.000165
 -----------------------------------------------------------------------------------
    total drift:                                0.000765      0.000317     -0.000464
```

### From the stresses to their changes

With a finite basis, VASP's normal stresses carry an offset, which its energies don't, and which falls as one over the volume. It can be read from any strain that changes the volume, provided that both its cells settled and stayed in the same state. Between the two signs, Simpson's rule gives the work per volume as (σ₊ + 4σ₀ + σ₋)·ε/3, and the excess of that over the rise in energy per volume, divided by the change in relative volume, is the offset.

| strain | work (MPa) | rise in energy (MPa) | change in relative volume | offset (GPa) |
| --- | --- | --- | --- | --- |
| 1 | 0.35 | -0.33 | 0.020 | 0.034 |
| 2 | 0.57 | -0.13 | 0.020 | 0.035 |
| 3 | 0.59 | -0.13 | 0.020 | 0.036 |

Their median, 0.035 GPa, times the unstrained volume over the cell's own, is taken off every normal stress from here on. The values span 0.002 GPa. That leaves the unstrained cell with a stress of -0.016 -0.003 -0.001 0.000 0.000 0.000 GPa.

Strain 1. Less the offset, the relaxed stress is 0.814 0.102 0.104 0.043 -0.006 0.032 GPa, and the opposite strain's -0.855 -0.100 -0.106 -0.041 0.018 -0.043. Half their difference is 0.834 0.101 0.105 0.042 -0.012 0.037 GPa. From the first points, with the atoms clamped, it is 1.334 0.400 0.251 0.033 0.017 -0.005 GPa. The atoms relaxed away from where the strain put them. Taking half the difference between the two signs, the root mean square and the largest shift of each element are, in mÅ: N 17.0 and 25.1; Al 6.3 and 9.0; Te 25.0 and 83.3; Ta 18.7 and 37.7.

Strain 2. Less the offset, the relaxed stress is 0.087 0.304 0.189 0.063 -0.003 0.032 GPa, and the opposite strain's -0.118 -0.331 -0.203 -0.061 0.004 -0.034. Half their difference is 0.103 0.318 0.196 0.062 -0.003 0.033 GPa. From the first points, with the atoms clamped, it is 0.401 1.309 0.384 0.009 0.001 0.048 GPa. The atoms relaxed away from where the strain put them. Taking half the difference between the two signs, the root mean square and the largest shift of each element are, in mÅ: N 8.0 and 10.0; Al 16.1 and 24.9; Te 26.7 and 45.1; Ta 9.8 and 13.4.

Strain 3. Less the offset, the relaxed stress is 0.086 0.182 0.358 0.148 0.016 0.025 GPa, and the opposite strain's -0.125 -0.209 -0.388 -0.157 -0.014 -0.033. Half their difference is 0.105 0.196 0.373 0.152 0.015 0.029 GPa. From the first points, with the atoms clamped, it is 0.251 0.384 1.559 0.097 -0.012 0.022 GPa. The atoms relaxed away from where the strain put them. Taking half the difference between the two signs, the root mean square and the largest shift of each element are, in mÅ: N 10.4 and 12.0; Al 19.9 and 30.0; Te 32.7 and 56.9; Ta 18.5 and 28.7.

Strain 4. Less the offset, the relaxed stress is 0.043 0.087 0.218 0.231 0.009 0.014 GPa, and the opposite strain's -0.081 -0.100 -0.237 -0.235 -0.008 -0.018. Half their difference is 0.062 0.093 0.228 0.233 0.008 0.016 GPa. From the first points, with the atoms clamped, it is 0.051 0.014 0.145 0.626 0.018 0.000 GPa. The atoms relaxed away from where the strain put them. Taking half the difference between the two signs, the root mean square and the largest shift of each element are, in mÅ: N 17.6 and 25.7; Al 19.2 and 29.4; Te 23.0 and 43.8; Ta 18.7 and 29.0.

Strain 5. Less the offset, the relaxed stress is -0.026 -0.011 0.022 0.009 0.224 0.084 GPa, and the opposite strain's 0.005 0.000 -0.024 -0.008 -0.223 -0.084. Half their difference is -0.016 -0.006 0.023 0.008 0.224 0.084 GPa. From the first points, with the atoms clamped, it is 0.024 0.001 -0.018 0.018 0.424 0.045 GPa. The atoms relaxed away from where the strain put them. Taking half the difference between the two signs, the root mean square and the largest shift of each element are, in mÅ: N 4.7 and 6.0; Al 15.8 and 24.2; Te 24.6 and 38.2; Ta 14.5 and 21.5.

Strain 6. Less the offset, the relaxed stress is 0.042 0.040 0.039 0.017 0.086 0.157 GPa, and the opposite strain's -0.070 -0.060 -0.046 -0.013 -0.085 -0.138. Half their difference is 0.056 0.050 0.043 0.015 0.085 0.148 GPa. From the first points, with the atoms clamped, it is -0.009 0.072 0.032 0.000 0.045 0.716 GPa. The atoms relaxed away from where the strain put them. Taking half the difference between the two signs, the root mean square and the largest shift of each element are, in mÅ: N 7.8 and 9.7; Al 18.3 and 39.0; Te 31.1 and 60.9; Ta 11.3 and 23.7.

### Checks

The energies give a second estimate of each strain's stiffness, ε·Cε/|ε|², which owes nothing to the stresses. It can be much noisier, since the number of plane waves changes in steps with the cell, and so is only a check against gross errors. The sag is the work done on a cell, by the trapezoid rule, less its rise in energy, as a mean over the two signs. It is near zero if the response is linear, and large if the atoms or electrons fell into another state.

| strain | stiffness from the stresses (GPa) | from the energies (GPa) | mean sag (meV/atom) | largest shift of an atom (mÅ) | largest stress that the fit misses (GPa) |
| --- | --- | --- | --- | --- | --- |
| 1 | 83.4 | 83.6 | -0.002 | 98.0 | 0.001 |
| 2 | 31.8 | 31.5 | 0.002 | 47.6 | 0.001 |
| 3 | 37.3 | 37.1 | 0.003 | 57.1 | 0.000 |
| 4 | 15.6 | 15.5 | 0.000 | 46.8 | 0.000 |
| 5 | 14.9 | 14.9 | 0.000 | 39.5 | 0.001 |
| 6 | 9.8 | 9.9 | -0.001 | 64.8 | 0.001 |

To test the k-mesh, strain 1's relaxed cells were calculated again on a 4×3×2 mesh, without relaxing further. Less the offset, the stress came out, in GPa, as:

```
strain 1          0.8423 0.0785 0.0989 0.0402 -0.0088 0.0284
strain 1 reversed -0.8171 -0.1269 -0.1109 -0.0437 0.0147 -0.0468
```

Divided by the strain's smallest component, 1%, the change in half their difference moves a constant by at most 0.44 GPa.

To test the strain's size, strain 6 was repeated at half of it.

For ε₆ = 0.75%, the points were:

```
point 1
DAV:  13    -0.103621794627E+04    0.13770E-06   -0.56194E-06  2528   0.118E-02
   1 F= -.10362179E+04 E0= -.10362179E+04  d E =-.141925E-08
  in kB      -0.10636    -0.62847    -0.49293    -3.57905    -0.00455    -0.22597
  largest force 157.8 meV/Å
point 2
DAV:   9    -0.103622518619E+04   -0.75845E-06   -0.10541E-05  3360   0.126E-02
   1 F= -.10362252E+04 E0= -.10362252E+04  d E =-.852465E-08
  in kB      -1.00615    -0.69713    -0.57397    -0.54626    -0.04836    -0.49910
  largest force 42.6 meV/Å
point 3
DAV:  11    -0.103622144980E+04   -0.39303E-06   -0.95841E-06  3040   0.866E-03
   1 F= -.10362214E+04 E0= -.10362214E+04  d E =-.730624E-09
  in kB       0.33256    -0.30751    -0.67805    -0.06771    -0.15295    -0.36784
  largest force 94.5 meV/Å
point 4
DAV:   8    -0.103622651840E+04   -0.17081E-05   -0.12190E-05  3360   0.106E-02
   1 F= -.10362265E+04 E0= -.10362265E+04  d E =-.242278E-08
  in kB      -0.56278    -0.59628    -0.57609    -0.81150    -0.07477    -0.43729
  largest force 9.4 meV/Å
point 5
DAV:  14    -0.103622648897E+04    0.16153E-08   -0.40262E-08  1600   0.114E-03
   1 F= -.10362265E+04 E0= -.10362265E+04  d E =-.363081E-08
  in kB      -0.51327    -0.55931    -0.57261    -0.78437    -0.09109    -0.41272
  largest force 10.8 meV/Å
point 6
DAV:  14    -0.103622657666E+04   -0.95461E-08   -0.16595E-08  1600   0.745E-04
   1 F= -.10362266E+04 E0= -.10362266E+04  d E =-.293642E-08
  in kB      -0.52606    -0.57287    -0.57161    -0.76151    -0.08488    -0.42841
  largest force 4.8 meV/Å
point 7
DAV:  14    -0.103622659045E+04   -0.14188E-08   -0.18050E-08  1600   0.770E-04
   1 F= -.10362266E+04 E0= -.10362266E+04  d E =-.294453E-08
  in kB      -0.48895    -0.55855    -0.54914    -0.76508    -0.08035    -0.42313
  largest force 1.9 meV/Å
point 8
DAV:  14    -0.103622659045E+04   -0.24738E-09   -0.18619E-10  1600   0.777E-05
   1 F= -.10362266E+04 E0= -.10362266E+04  d E =-.294424E-08
  in kB      -0.48889    -0.55855    -0.54921    -0.76513    -0.08030    -0.42313
  largest force 1.8 meV/Å
```

For ε₆ = −0.75%, the points were:

```
point 1
DAV:  13    -0.103621792157E+04    0.79567E-06   -0.63095E-06  2568   0.131E-02
   1 F= -.10362179E+04 E0= -.10362179E+04  d E =-.153730E-08
  in kB      -0.19213     0.08974    -0.17286     3.58426    -0.00094     0.22097
  largest force 157.5 meV/Å
point 2
DAV:  10    -0.103622533583E+04    0.44765E-07   -0.53622E-06  2368   0.618E-03
   1 F= -.10362253E+04 E0= -.10362253E+04  d E =-.206261E-09
  in kB       0.58334     0.04606    -0.13981     0.47629     0.02442     0.49061
  largest force 60.8 meV/Å
point 3
DAV:   9    -0.103621783259E+04    0.61820E-07   -0.15277E-05  3680   0.149E-02
   1 F= -.10362178E+04 E0= -.10362178E+04  d E =-.733358E-08
  in kB      -1.05696    -0.37591    -0.00466    -0.16234     0.26011     0.41693
  largest force 169.3 meV/Å
point 4
DAV:   8    -0.103622663961E+04   -0.19951E-05   -0.12965E-05  3448   0.114E-02
   1 F= -.10362266E+04 E0= -.10362266E+04  d E =-.887156E-09
  in kB      -0.06419    -0.10691    -0.16505     0.80083     0.04895     0.40205
  largest force 17.9 meV/Å
point 5
DAV:  14    -0.103622663869E+04   -0.19107E-07   -0.84865E-08  1600   0.187E-03
   1 F= -.10362266E+04 E0= -.10362266E+04  d E =-.576376E-09
  in kB       0.10847    -0.05844    -0.11852     0.76184     0.08773     0.41196
  largest force 12.3 meV/Å
point 6
DAV:  14    -0.103622671361E+04   -0.44492E-08   -0.20193E-08  1600   0.844E-04
   1 F= -.10362267E+04 E0= -.10362267E+04  d E =-.680272E-09
  in kB       0.12454    -0.04888    -0.10837     0.71883     0.07485     0.42805
  largest force 4.3 meV/Å
point 7
DAV:  14    -0.103622672509E+04   -0.65775E-08   -0.16671E-08  1600   0.676E-04
   1 F= -.10362267E+04 E0= -.10362267E+04  d E =-.654988E-09
  in kB       0.07532    -0.05835    -0.12249     0.71518     0.06995     0.42185
  largest force 2.4 meV/Å
point 8
DAV:  14    -0.103622672510E+04    0.72760E-10   -0.23585E-10  1600   0.712E-05
   1 F= -.10362267E+04 E0= -.10362267E+04  d E =-.654903E-09
  in kB       0.07531    -0.05830    -0.12238     0.71525     0.06992     0.42184
  largest force 2.4 meV/Å
```

Less the offset, the relaxed stress is 0.014 0.021 0.020 0.008 0.042 0.077 GPa, and the opposite strain's -0.042 -0.029 -0.023 -0.007 -0.042 -0.072. Half their difference is 0.028 0.025 0.021 0.008 0.042 0.074 GPa. Doubled, that is 0.056 0.050 0.043 0.015 0.084 0.148 GPa, against the whole strain's 0.056 0.050 0.043 0.015 0.085 0.148. The difference has a part of 0.0001 GPa that is common to the three normal stresses, and at most 0.0006 GPa besides. The first is read as noise in the pressure, which any strain would have, and over a normal strain of 1% it is 0.01 GPa in a constant. The second holds noise as well as any curvature, and over the whole strain's smallest component, 1.5%, it is 0.04 GPa.

### The tensor

A least-squares fit of a tensor with the crystal's symmetry to all these stresses has 15 to spare. It leaves at most 0.08 GPa unexplained in a constant, and a standard deviation of 0.05 GPa. With the atoms relaxed it is, in GPa:

```
    83.4     10.2     10.5      4.2     -1.1      3.7
    10.2     31.8     19.6      6.2     -0.4      3.3
    10.5     19.6     37.3     15.2      1.5      2.9
     4.2      6.2     15.2     15.6      0.6      1.0
    -1.1     -0.4      1.5      0.6     14.9      5.6
     3.7      3.3      2.9      1.0      5.6      9.8
```

With the atoms clamped it is:

```
   133.4     40.1     25.1      3.4      1.6     -0.6
    40.1    130.9     38.4      0.9      0.1      4.8
    25.1     38.4    155.9      9.7     -1.2      2.1
     3.4      0.9      9.7     41.7      1.2      0.0
     1.6      0.1     -1.2      1.2     28.3      3.0
    -0.6      4.8      2.1      0.0      3.0     47.8
```

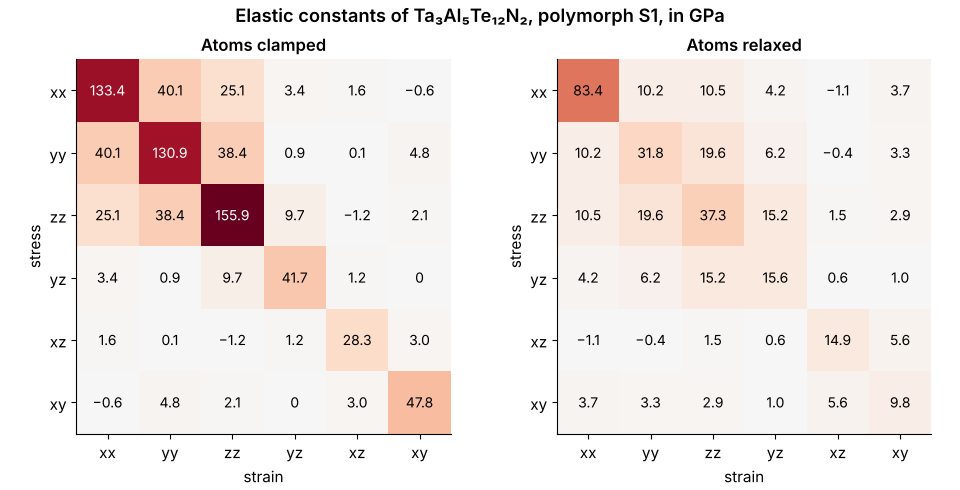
The elastic constants of polymorph S1 in GPa, with the atoms carried along by the strain (left) and after they relax (right). The atoms' own relaxation lowers the six diagonal constants by 37 to 79%.

The error bar of a constant is taken as the root of the summed squares of the fit's scatter, the change with the mesh and the change with the size of the strain, which is √(0.05² + 0.44² + 0.04²) = 0.45 GPa. A constant with an index of 1, 2 or 3 also has the noise in the pressure, which makes √(0.45² + 0.01²) = 0.45 GPa. It covers those alone, as far as the runs here test them. It leaves out the cutoff, the Fourier grids, the limit on forces, the stress left in the unstrained cell, the functional's error and the effect of temperature.

A crystal is mechanically stable if every strain costs energy, which needs all six eigenvalues to be positive in Kelvin's form, where each shear's row and column is multiplied by √2. They are 9.3, 11.7, 22.9, 36.4, 59.0 and 93.9 GPa. It is mechanically stable, since the tensor's least eigenvalue is 9.3 GPa, for a strain in the proportions ε₂ = −0.66, ε₃ = 1, ε₄ = −1.04, ε₅ = −0.42, ε₆ = 0.55. This tests uniform strains only. The atoms relax within each strained cell's own size and symmetry, so an unstable vibration need not show.

### A polycrystal's moduli

The compliance is the tensor's inverse. In 1/TPa it is:

```
   12.80    -2.20    -2.02    -0.34     3.09    -5.26
   -2.20    49.42   -28.34     9.12     8.65   -13.51
   -2.02   -28.34    62.21   -48.71    -5.43     0.46
   -0.34     9.12   -48.71   108.30     1.38    -1.00
    3.09     8.65    -5.43     1.38    87.98   -53.06
   -5.26   -13.51     0.46    -1.00   -53.06   138.56
```

Voigt's bound gives every grain the same strain. With A = C₁₁ + C₂₂ + C₃₃ = 152.5, B = C₁₂ + C₁₃ + C₂₃ = 40.3 and D = C₄₄ + C₅₅ + C₆₆ = 40.3 GPa, the bulk modulus is (A + 2B)/9 = 25.9 GPa and the shear modulus (A − B + 3D)/15 = 15.5 GPa. Reuss's bound gives every grain the same stress. The same sums of the compliance are A′ = 124.44, B′ = -32.56 and D′ = 334.83 per TPa, so the bulk modulus is 1/(A′ + 2B′) = 16.9 GPa and the shear modulus 15/(4A′ − 4B′ + 3D′) = 9.2 GPa.

Hill's means of the two bounds are K = 21.4 GPa and G = 12.4 GPa. Young's modulus is then 9KG/(3K + G) = 31.1 GPa, and Poisson's ratio (3K − 2G)/(6K + 2G) = 0.257. The universal index of anisotropy comes from the ratios of the bounds, as 5 × 15.548/9.188 + 25.894/16.858 − 6 = 4.00, where an isotropic solid has 0. The bounds are so far apart that the means are only a rough guide.

Pugh's ratio K/G is 1.73. The larger it is, the more easily the crystal shears for its resistance to compression.

### How it depends on direction

Written with four indices, C_ijkl is the entry of Voigt's matrix, and S_ijkl is that of the compliance above, halved for each of its two pairs of indices that is a shear. Along a unit vector n, Young's modulus is 1/(S_ijkl n_i n_j n_k n_l), and the linear compressibility, by which a pressure shortens that direction, is S_ijkk n_i n_j. The shear modulus and Poisson's ratio also depend on a second direction at right angles, so the table has their ranges. The squares of the three sound speeds are the eigenvalues of C_ijkl n_j n_l over the density. The directions are those of the conventional cell.

| direction | Young's modulus (GPa) | linear compressibility (1/TPa) | shear modulus (GPa) | Poisson's ratio | sound speeds (km/s) |
| --- | --- | --- | --- | --- | --- |
| [1 0 0] | 78.1 | 8.58 | 5.8 to 18.4 | 0.15 to 0.18 | 1.03, 1.81, 3.84 |
| [0 1 0] | 19.4 | 20.15 | 7.4 to 9.3 | 0.03 to 0.58 | 1.30, 1.54, 2.43 |
| [0 0 1] | 13.6 | 36.01 | 10.0 to 12.1 | 0.04 to 0.48 | 1.30, 1.57, 2.57 |
| [1 1 0] | 23.1 | 7.25 | 8.5 to 14.4 | 0.21 to 0.63 | 1.52, 1.86, 2.89 |
| [1 −1 0] | 16.1 | 23.74 | 9.8 to 15.8 | 0.08 to 0.54 | 1.40, 1.86, 2.63 |
| [1 0 1] | 16.0 | 35.43 | 9.4 to 11.1 | 0.01 to 0.42 | 1.23, 1.78, 2.72 |
| [1 0 −1] | 15.8 | 26.16 | 9.7 to 13.6 | 0.09 to 0.50 | 1.26, 1.97, 2.69 |
| [0 1 1] | 51.5 | 12.23 | 4.8 to 18.9 | 0.09 to 0.28 | 0.93, 1.83, 3.35 |
| [0 1 −1] | 14.7 | 46.00 | 5.9 to 7.6 | 0.03 to 0.30 | 1.13, 1.28, 1.91 |
| [1 1 1] | 54.8 | 10.58 | 5.2 to 20.0 | 0.18 to 0.24 | 0.99, 1.95, 3.42 |
| [1 1 −1] | 14.9 | 35.17 | 6.9 to 9.5 | 0.06 to 0.41 | 1.28, 1.60, 2.14 |
| [1 −1 1] | 14.0 | 46.99 | 5.7 to 11.3 | 0.00 to 0.34 | 1.28, 1.60, 1.87 |
| [1 −1 −1] | 44.3 | 12.56 | 4.7 to 26.2 | 0.05 to 0.40 | 0.92, 2.21, 3.15 |

Over all directions, given as Cartesian unit vectors, Young's modulus runs from 12.2 GPa along (-0.09, -0.34, 0.93) to 79.7 GPa along (1.00, 0.04, -0.01), and the linear compressibility runs from 0.06 per TPa along (0.61, 0.70, 0.38) to 47.99 per TPa along (0.20, -0.60, 0.78). The shear modulus runs from 4.7 to 29.5 GPa, and Poisson's ratio from 0.00 to 0.86.

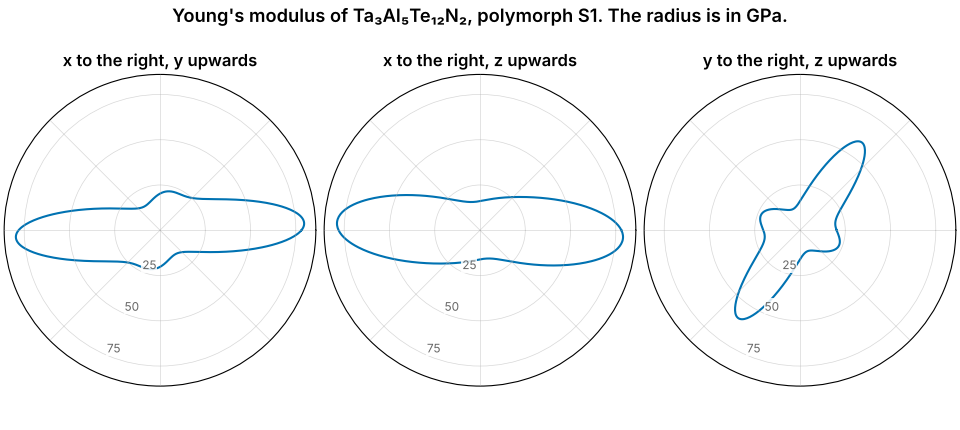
Young's modulus of polymorph S1 along each direction in the three Cartesian planes. An isotropic solid would give three equal circles. Over all directions, in these planes or not, it runs from 12.2 to 79.7 GPa.

### Sound and the Debye temperature

With the standard atomic masses, the cell's 4473.93 u in 1311.84 Å³ make a density ρ of 5.663 g/cm³. In a polycrystal the longitudinal speed is √((K + 4G/3)/ρ) = 2.586 km/s and the transverse √(G/ρ) = 1.478 km/s. With these as v_l and v_t, Debye's mean speed is v = [(2/v_t³ + 1/v_l³)/3]^(−1/3) = 1.642 km/s. Averaging the single crystal's own 1/v³ over directions gives 1.497 km/s instead. With 44 atoms in the cell, Debye's wave number is k_D = (6π² N/V)^(1/3) = 1.2570 per Å, and the Debye temperature is ħ k_D v/k_B = 158 K. It governs the lattice's heat capacity at low temperatures, and ignores the optical branches.

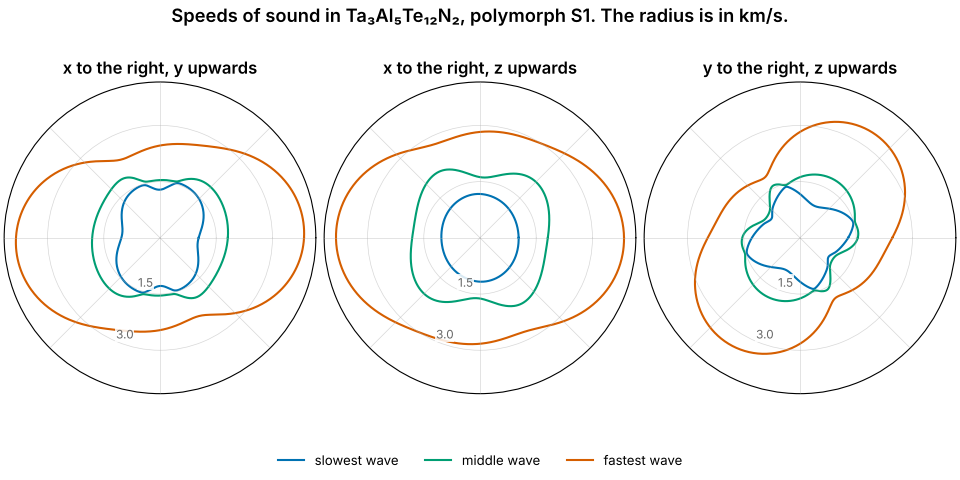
The phase speeds of the three sound waves of polymorph S1 along each direction in the three Cartesian planes. In these planes the slowest falls to 0.92 km/s, and the fastest reaches 3.85 km/s.

For error bars, the working above was repeated on 1,000 tensors. In each, every independent constant was shifted by a Gaussian draw with a standard deviation of 0.45 GPa. The noise in the pressure, 0.01 GPa, was drawn once for all the constants whose indices are both at most 3, and separately for each that has one such index. Half the range that holds the middle 68% of the results gives K = 21.4 ± 0.3 GPa, G = 12.4 ± 0.3 GPa, a Young's modulus of 31.1 ± 0.6 GPa, a Poisson's ratio of 0.257 ± 0.005, a longitudinal speed of 2.59 ± 0.02 km/s, a transverse speed of 1.48 ± 0.02 km/s and a Debye temperature of 158 ± 2 K. These leave out the uncertainty of Hill's mean itself, which the bounds put within ±4.5 GPa for K and ±3.2 GPa for G.

### Films

A film that is held to a substrate has an equal strain e in its plane and no stress on its faces. Its energy per volume is M e², where M is the plane's biaxial modulus, and its strain along the normal is proportional to e. The tensor gives these for the low-index planes:

| plane | biaxial modulus (GPa) | normal strain over e | energy at a misfit of 2% (meV/atom) |
| --- | --- | --- | --- |
| (1 0 0) | 47.3 | -0.25 | 3.5 |
| (0 1 0) | 48.4 | -0.75 | 3.6 |
| (0 0 1) | 55.2 | -0.89 | 4.1 |
| (1 1 0) | 31.3 | -0.76 | 2.3 |
| (1 0 1) | 43.1 | -0.40 | 3.2 |
| (1 0 −1) | 46.3 | -0.53 | 3.4 |
| (1 −1 0) | 46.7 | -0.82 | 3.5 |
| (0 1 1) | 49.6 | -0.55 | 3.7 |
| (0 1 −1) | 76.9 | -0.48 | 5.7 |
| (1 1 1) | 32.9 | -0.62 | 2.4 |
| (1 1 −1) | 36.3 | -0.79 | 2.7 |
| (1 −1 1) | 49.7 | -0.93 | 3.7 |
| (1 −1 −1) | 44.5 | -0.67 | 3.3 |

### How far to trust it

These are the constants of a perfect crystal at 0 K without vibrations. Warming usually softens a crystal, and pores soften a polycrystal much more. No error bar here covers the functional's own error. The cell has no centre of inversion, so a strain may polarise it. These constants are at zero electric field, and the sound speeds leave out the stiffening that such a polarisation would bring.

## Ideal strength of Ta3Al5Te12N2, polymorph S1

The ideal strength is the highest stress that a perfect crystal bears before it gives way. A real one fails at its flaws far sooner, but the ideal strength sets the limit, and shows which bonds go first and whether shear or tension is the easier way to fail.

The values are for this polymorph's structure S2.

The settings and the unstrained structure are those of the elastic constants: VASP with plane waves up to 600 eV and r²SCAN+rVV10, in a cell of 44 atoms with a 3×2×2 k-mesh. There is no spin polarisation or spin–orbit coupling. A load is applied in steps, each to the last one's relaxed cell. One strain is imposed, and the other five and the atoms relax until those stresses match the unstrained cell's, to forces under 10 meV/Å, or 20 after eight points. A relaxation starts from a guess in the open learned potential PET-OMat, where that stays near the start. That guess could break a bond too soon, so where the stress falls by over 3% straight after its highest, the step is done again without it. A load ends once its stress has fallen by about 2% from its highest, or after twelve steps, or at a step that doesn't settle. So only the first peak is found, which may be a slip or a change of structure rather than a fracture. The first pull is across the most widely spaced planes. The shear slides the most widely spaced planes along their shortest repeat, in one sense only. The cell keeps whatever symmetry the load leaves it, so a weaker way of failing that breaks that symmetry, or needs a larger cell, would be missed. The numbers of k-points and of points in the Fourier grids stay as they were, so along a stretch the k-mesh gets finer and the grids coarser.

For each point the listings have VASP's last cycle, its energy in eV and its stress, and then the largest force. The stress is in kbar, in the order xx, yy, zz, xy, yz, zx, and is positive in compression. In the tables it is multiplied by −0.1 and resolved on the load. It is the true stress, and the strain is the engineering one. Normal stresses first have the finite basis's offset taken off, which is 0.035 GPa, with tension positive, times the unstrained volume over the cell's own. The unstrained cell keeps a stress of -0.016 -0.003 -0.001 0.000 0.000 0.000 GPa, with tension positive and in the order xx, yy, zz, yz, xz, xy. Indices are the conventional cell's, and Cartesian directions refer to the frame that has x along a and y in the plane of a and b. The unstrained cell's last point was:

```
DAV:  14    -0.103622894759E+04   -0.13824E-09   -0.27530E-10  1600   0.685E-05
   1 F= -.10362289E+04 E0= -.10362289E+04  d E =-.150513E-08
  in kB      -0.18864    -0.31790    -0.34383     0.00293    -0.00153    -0.00208
```

Gaps are followed on the k-mesh alone, whose points are in the calculated cell's reciprocal vectors, so the true one may be smaller.

The levels, in eV, are:

```
on the mesh  k = 0.0000 0.5000 0.5000  highest filled 4.6124  lowest empty 4.9331
on the mesh  k = 0.0000 0.0000 0.0000  highest filled 4.5793  lowest empty 4.8410
```

The gap is 4.8410 − 4.6124 = 0.2286 eV.

### The pull across (0 0 1)

In Cartesian axes the pull is along (0.00, 0.00, 1.00). Each step adds a strain of 4% to the last cell. Step 4, where the stress falls, started without a guess.

Step 1:

```
point 1
DAV:  11    -0.103604406197E+04   -0.20735E-05   -0.17663E-05  3248   0.134E-02
   1 F= -.10360441E+04 E0= -.10360440E+04  d E =-.277234E-04
  in kB      -1.28118     1.32761    -2.00028    -0.30499     0.53752     0.10682
  largest force 336.4 meV/Å
point 2
DAV:  12    -0.103609959881E+04    0.12051E-05   -0.95001E-06  2936   0.921E-03
   1 F= -.10360996E+04 E0= -.10360996E+04  d E =-.409389E-07
  in kB       0.78031    -0.43610    -5.05311    -0.09788    -0.00809     0.33852
  largest force 225.6 meV/Å
point 3
DAV:  11    -0.103610767457E+04    0.90394E-06   -0.11597E-05  3056   0.156E-02
   1 F= -.10361077E+04 E0= -.10361077E+04  d E =-.328869E-08
  in kB      -0.01615    -0.36469    -6.37176    -0.50051    -0.00653    -0.19741
  largest force 102.3 meV/Å
point 4
DAV:  12    -0.103611300443E+04   -0.82999E-06   -0.18952E-06  1856   0.489E-03
   1 F= -.10361130E+04 E0= -.10361130E+04  d E =-.178649E-07
  in kB      -0.38215     0.11754    -5.22511    -0.16989     0.10345     0.06129
  largest force 149.3 meV/Å
point 5
DAV:  11    -0.103612055541E+04   -0.10628E-05   -0.38730E-06  2080   0.739E-03
   1 F= -.10361206E+04 E0= -.10361206E+04  d E =-.408005E-08
  in kB      -0.03642    -0.63937    -5.56447     0.00877     0.00533     0.14035
  largest force 83.7 meV/Å
point 6
DAV:  10    -0.103612250679E+04   -0.55187E-06   -0.13356E-05  3056   0.892E-03
   1 F= -.10361225E+04 E0= -.10361225E+04  d E =-.264324E-08
  in kB       0.22714    -0.50158    -5.32563    -0.25394     0.04358     0.07363
  largest force 61.9 meV/Å
point 7
DAV:   9    -0.103612627567E+04   -0.86871E-06   -0.19439E-05  3696   0.163E-02
   1 F= -.10361263E+04 E0= -.10361263E+04  d E =-.502429E-09
  in kB       0.05547    -0.06952    -5.99597    -0.11337    -0.09462    -0.06545
  largest force 82.7 meV/Å
point 8
DAV:   8    -0.103612986374E+04    0.21317E-06   -0.12736E-05  3448   0.107E-02
   1 F= -.10361299E+04 E0= -.10361299E+04  d E =-.423255E-09
  in kB       0.09951    -0.20933    -5.88308    -0.13237    -0.02844     0.05365
  largest force 34.9 meV/Å
point 9
DAV:  16    -0.103613125732E+04   -0.17649E-05   -0.67779E-06  2448   0.650E-03
   1 F= -.10361313E+04 E0= -.10361313E+04  d E =-.351128E-10
  in kB      -0.09623    -0.85847    -5.98907    -0.04342     0.01729     0.05884
  largest force 117.5 meV/Å
point 10
DAV:   8    -0.103613360017E+04   -0.99775E-06   -0.96995E-06  3040   0.105E-02
   1 F= -.10361336E+04 E0= -.10361336E+04  d E =-.124797E-09
  in kB      -0.36589    -0.51977    -5.92610     0.02961     0.02172    -0.00474
  largest force 24.0 meV/Å
point 11
DAV:  12    -0.103613335210E+04   -0.72590E-06   -0.32714E-06  2160   0.926E-03
   1 F= -.10361334E+04 E0= -.10361334E+04  d E =-.668696E-10
  in kB       0.06107    -0.09300    -6.03865    -0.07549    -0.03909    -0.00877
  largest force 26.3 meV/Å
point 12
DAV:  12    -0.103613380200E+04   -0.35045E-07   -0.29824E-06  1936   0.497E-03
   1 F= -.10361338E+04 E0= -.10361338E+04  d E =-.824399E-10
  in kB      -0.06523    -0.25086    -5.91576    -0.04542    -0.00451     0.01060
  largest force 9.7 meV/Å
```

The last point's cell, positions and forces are:

```
  volume of cell :     1339.63
      direct lattice vectors                 reciprocal lattice vectors
     7.861395205  0.047080787 -0.039473890     0.127202589  0.008863986  0.010314383
    -0.716725804 10.484744432 -0.171337890    -0.000505477  0.095559566  0.013306553
    -1.162379161 -2.274473951 16.289732547     0.000302925  0.001026590  0.061553317

 POSITION                                       TOTAL-FORCE (eV/Angst)
 -----------------------------------------------------------------------------------
     -0.81183      3.03292     12.53305        -0.000299     -0.000636     -0.000281
      2.22409      9.34655      3.39418        -0.000533     -0.000972     -0.001047
      2.63043      3.26160     12.45695         0.000173     -0.001911      0.001135
      5.97433      9.34747      3.32063        -0.000007     -0.001558      0.000296
      4.70628      6.70218     11.71581         0.001223     -0.000660      0.000572
      4.86241      1.65719      6.40550         0.000110     -0.000174     -0.000383
      2.20189      7.79412      2.47892        -0.000938      0.002342      0.001843
      6.76860      0.60656      3.07047         0.000284      0.002626     -0.001358
      2.20006      8.85134      5.11990         0.000051      0.000118     -0.001610
      0.87149      6.70144     11.69404         0.000503      0.000058     -0.000527
      0.92752      1.51133      6.22495         0.000324     -0.000894      0.000392
      5.95009      8.48410      1.73163         0.000319     -0.001940     -0.003219
      3.08691      0.51518      2.91333         0.000370     -0.003205      0.001668
      5.86385      8.66069      4.96578         0.000002     -0.001530      0.003139
      0.13319      6.93173      1.12261         0.000459      0.000558     -0.000508
      6.90438      2.92969      7.34322        -0.000382      0.001573      0.000670
      0.16719     -0.62857     13.58494         0.004941      0.000137      0.000408
     -1.17992      8.21440     11.09881         0.000515     -0.000609     -0.000667
      4.82454      5.43860     14.00271         0.002705     -0.001462      0.000807
      4.92731      1.18080     10.24293         0.001477     -0.001362      0.001760
      4.82183     -0.90576      6.95182         0.000557      0.000317      0.000323
      6.45844      0.32755      0.41701        -0.000567      0.000226     -0.000238
      4.90041      4.61133     10.13552         0.002317     -0.001735      0.000166
      0.90669      1.80386     15.61264         0.001919      0.000272     -0.002135
      2.51249      6.22541      4.79686        -0.000227     -0.000902     -0.000341
      4.87699      2.25510      3.83933        -0.000596      0.001737     -0.000559
      4.08357      6.81665      1.02774         0.001307     -0.001032     -0.000354
      2.81829      2.91041      7.35456        -0.000179      0.001651     -0.000880
      4.22815      0.27018     13.41768         0.005487      0.002484     -0.000611
      2.79729      8.28362     11.07020         0.001073      0.002049      0.000171
      0.85361      5.94550     14.17888         0.003971     -0.002422     -0.000736
      1.06429      0.69857     10.16363         0.000375     -0.001259     -0.000206
      0.07669      9.35799      6.58449        -0.000073     -0.000477      0.000513
      3.69873      0.67367      0.34824         0.000758     -0.001622      0.000628
      0.89974      4.95009      9.76779         0.001652     -0.001141      0.001067
      4.79561      2.20554     15.38753         0.004514     -0.000652     -0.001253
      5.28115      6.10690      5.13595         0.000288     -0.000678      0.000008
      1.00232      2.07963      3.59768        -0.001115      0.001623      0.000217
      4.81249      2.84643     12.57041        -0.001815      0.003370      0.001534
     -0.68536      3.65473     14.40481        -0.006863      0.001115      0.002202
     -0.68477      2.76190     10.55988        -0.001315      0.001470     -0.001145
      0.99628      1.88811     12.75658        -0.006531      0.002322     -0.000536
      2.47963      3.70706     14.39149        -0.009306      0.001851     -0.001831
      2.61682      2.86684     10.50910        -0.006930      0.000933      0.000905
 -----------------------------------------------------------------------------------
    total drift:                               -0.005553      0.002546      0.000344
```

The levels, in eV, are:

```
on the mesh  k = 0.0000 0.5000 0.5000  highest filled 4.4028  lowest empty 4.7340
on the mesh  k = 0.0000 0.0000 0.0000  highest filled 4.3905  lowest empty 4.6539
```

The gap is 4.6539 − 4.4028 = 0.2511 eV.

Step 2:

```
point 1
DAV:  14    -0.103583352710E+04   -0.11247E-05   -0.27456E-06  2056   0.886E-03
   1 F= -.10358335E+04 E0= -.10358335E+04  d E =-.740539E-06
  in kB      -0.55391     1.07978    -5.63517    -0.08786     0.12150    -0.09384
  largest force 197.7 meV/Å
point 2
DAV:  11    -0.103586647393E+04   -0.20109E-06   -0.10948E-05  3024   0.103E-02
   1 F= -.10358665E+04 E0= -.10358665E+04  d E =-.159091E-07
  in kB       0.57191    -0.79431    -9.68924    -0.11552     0.06469     0.28439
  largest force 140.7 meV/Å
point 3
DAV:  11    -0.103587552142E+04   -0.14118E-05   -0.63452E-06  2440   0.101E-02
   1 F= -.10358755E+04 E0= -.10358755E+04  d E =-.199569E-07
  in kB      -0.29761    -0.19757    -9.46432    -0.18738    -0.04441    -0.01609
  largest force 48.8 meV/Å
point 4
DAV:   8    -0.103587747319E+04   -0.13694E-05   -0.11550E-05  3240   0.102E-02
   1 F= -.10358775E+04 E0= -.10358775E+04  d E =-.285289E-07
  in kB      -0.19239    -0.33399    -9.33189    -0.05535    -0.03323    -0.01495
  largest force 19.9 meV/Å
point 5
DAV:   8    -0.103587820363E+04   -0.10412E-05   -0.70706E-06  2832   0.967E-03
   1 F= -.10358782E+04 E0= -.10358782E+04  d E =-.175229E-07
  in kB      -0.10204    -0.32734    -9.54039    -0.04514    -0.00837    -0.01210
  largest force 19.0 meV/Å
point 6
DAV:   8    -0.103587850149E+04    0.42652E-07   -0.16292E-05  3664   0.110E-02
   1 F= -.10358785E+04 E0= -.10358785E+04  d E =-.102915E-07
  in kB      -0.01982    -0.30525    -9.68805    -0.05483    -0.02292    -0.00433
  largest force 18.3 meV/Å
point 7
DAV:   8    -0.103587884930E+04    0.12948E-05   -0.13309E-05  3000   0.971E-03
   1 F= -.10358788E+04 E0= -.10358788E+04  d E =-.717711E-08
  in kB      -0.11956    -0.31234    -9.68212    -0.01645    -0.01547    -0.02801
  largest force 9.5 meV/Å
point 8
DAV:   8    -0.103587914224E+04   -0.98409E-06   -0.38085E-06  2376   0.773E-03
   1 F= -.10358791E+04 E0= -.10358791E+04  d E =-.527886E-08
  in kB      -0.20805    -0.29702    -9.60721     0.01953     0.02028    -0.05223
  largest force 8.8 meV/Å
point 9
DAV:  10    -0.103587864581E+04    0.21546E-06   -0.95661E-06  2616   0.778E-03
   1 F= -.10358786E+04 E0= -.10358786E+04  d E =-.416359E-08
  in kB      -0.22004    -0.28433    -9.45655     0.00776     0.01789    -0.03382
  largest force 11.4 meV/Å
```

The last point's cell, positions and forces are:

```
  volume of cell :     1378.56
      direct lattice vectors                 reciprocal lattice vectors
     7.844913935  0.132644146 -0.108480849     0.127493278  0.007806130  0.011146953
    -0.601809378 10.402313264 -0.401469028    -0.001427579  0.096625350  0.014910972
    -1.324357332 -2.642648081 16.997963966     0.000779943  0.002331979  0.059253892

 POSITION                                       TOTAL-FORCE (eV/Angst)
 -----------------------------------------------------------------------------------
     -0.84738      2.73039     12.95061        -0.002591     -0.005540      0.002370
      2.27437      9.19588      3.31606         0.007458      0.006358     -0.002382
      2.58262      2.99496     12.83741         0.001867     -0.003522      0.001998
      6.03474      9.29028      3.16791         0.002887      0.002891     -0.000046
      4.65043      6.44337     12.05348         0.001724      0.001146      0.001032
      4.77507      1.44543      6.71139        -0.001420      0.000454     -0.001874
      2.29945      7.72072      2.28290         0.001678      0.000010     -0.001075
      6.65466      0.65464      3.25264        -0.001133     -0.000877     -0.001069
      2.29364      8.60047      5.00902         0.000095      0.001480     -0.002400
      0.81148      6.41070     12.07039        -0.000712      0.003201      0.000680
      0.85362      1.29589      6.54400        -0.000442     -0.000006     -0.001338
      6.01075      8.53702      1.52438        -0.002579      0.002715      0.001147
      2.96729      0.48273      3.15172        -0.000454     -0.001491      0.000163
      5.96344      8.51674      4.77803        -0.001232      0.001275     -0.001993
      0.24697      7.04402      0.80807         0.001094     -0.002597      0.000106
      6.80404      2.70799      7.67994         0.000771      0.002239      0.000095
      0.03304     -0.87183     14.10060        -0.001494     -0.005435      0.002948
     -1.25370      7.87847     11.42610        -0.000101      0.001424     -0.001316
      4.76172      5.21247     14.35971         0.000052     -0.001759     -0.000597
      4.87947      0.90627     10.62379        -0.002970     -0.001059     -0.003882
      4.20717      9.25818      6.69073         0.001764      0.002511      0.000403
      6.28591      0.54619      0.58445         0.001700      0.001037      0.001341
      4.81530      4.33431     10.50125         0.000360     -0.001792      0.000434
      0.89022      1.56213     16.03917         0.004551     -0.001054      0.000003
      2.68879      6.00635      4.49685         0.000106      0.000116     -0.000001
      4.73706      2.17465      4.17671         0.001403      0.000917     -0.000491
      4.17551      6.89505      0.73192        -0.000597      0.002372      0.004003
      2.73748      2.65594      7.72720         0.000719      0.002116     -0.001113
      4.00983      0.00354     13.85620        -0.003391     -0.001222      0.001499
      2.72409      7.98590     11.34440        -0.002975      0.000808     -0.002304
      0.81141      5.68935     14.56784        -0.000206     -0.003095     -0.000605
      1.00912      0.38049     10.57699         0.001495     -0.002809     -0.000427
      0.18151      9.03491      6.51905         0.001438      0.001203     -0.000850
      3.51332      0.77298      0.58390         0.005261      0.001237     -0.002081
      0.82034      4.63365     10.16687        -0.001077     -0.001148     -0.000286
      4.76912      1.98123     15.75457        -0.005412      0.000627      0.002120
      5.46644      5.95041      4.75743        -0.000473      0.000938      0.000440
      0.89223      2.01046      3.94660         0.000505      0.001336      0.001040
      4.76074      2.57288     12.94215        -0.006306      0.001880      0.000761
     -0.71710      3.37774     14.80856         0.000130     -0.002862     -0.002314
     -0.74089      2.43546     10.98480         0.000922     -0.001042      0.003738
      0.97916      1.58391     13.18270         0.009311      0.002410      0.002465
      2.44227      3.45091     14.77122        -0.011372     -0.000388     -0.000866
      2.55138      2.56727     10.90110        -0.000353     -0.005000      0.000524
 -----------------------------------------------------------------------------------
    total drift:                               -0.004572     -0.006535      0.005771
```

The levels, in eV, are:

```
on the mesh  k = 0.0000 0.0000 0.0000  highest filled 4.1271  lowest empty 4.3501
```

The gap is 4.3501 − 4.1271 = 0.2230 eV.

Step 3:

```
point 1
DAV:  14    -0.103468863267E+04   -0.95792E-06   -0.83183E-07  1960   0.373E-03
   1 F= -.10346886E+04 E0= -.10346886E+04  d E =-.368448E-06
  in kB      -9.54580   -13.12933   -57.37853    -0.53676    -2.94612    -0.24774
  largest force 1407.0 meV/Å
point 2
DAV:  16    -0.103536661007E+04   -0.19382E-05   -0.19282E-05  2768   0.103E-02
   1 F= -.10353666E+04 E0= -.10353666E+04  d E =-.159410E-05
  in kB      -0.49396    -0.09636   -11.28430     0.46241    -0.00821     0.15678
  largest force 743.9 meV/Å
point 3
DAV:  12    -0.103546949757E+04   -0.45754E-06   -0.15177E-05  3440   0.140E-02
   1 F= -.10354695E+04 E0= -.10354695E+04  d E =-.357736E-06
  in kB       0.91215     1.29003   -16.41161     0.12744    -1.05870    -0.19149
  largest force 353.0 meV/Å
point 4
DAV:  12    -0.103551673039E+04   -0.17548E-05   -0.27101E-06  2128   0.607E-03
   1 F= -.10355167E+04 E0= -.10355167E+04  d E =-.171240E-05
  in kB      -0.24833    -0.53528   -15.78419     0.19086    -0.29541     0.16375
  largest force 147.4 meV/Å
point 5
DAV:  15    -0.103553671326E+04   -0.51551E-06   -0.58995E-07  1792   0.420E-03
   1 F= -.10355367E+04 E0= -.10355367E+04  d E =-.617870E-07
  in kB      -0.71877    -0.94206   -11.19049    -0.00012     0.42002    -0.03529
  largest force 191.7 meV/Å
point 6
DAV:  12    -0.103554631701E+04   -0.53094E-06   -0.89692E-07  1832   0.479E-03
   1 F= -.10355463E+04 E0= -.10355463E+04  d E =-.543405E-06
  in kB      -0.25278    -0.70864    -9.20885    -0.06280     0.19166     0.20145
  largest force 37.8 meV/Å
point 7
DAV:  11    -0.103554808559E+04   -0.61776E-06   -0.16401E-06  1872   0.455E-03
   1 F= -.10355481E+04 E0= -.10355481E+04  d E =-.272818E-06
  in kB      -0.14306    -0.39570   -10.11279    -0.05620     0.12663    -0.03597
  largest force 27.1 meV/Å
point 8
DAV:   8    -0.103554845794E+04   -0.34776E-06   -0.33838E-06  2224   0.594E-03
   1 F= -.10355485E+04 E0= -.10355485E+04  d E =-.333084E-06
  in kB      -0.10256    -0.24027    -9.86491    -0.02276     0.15022     0.01613
  largest force 17.0 meV/Å
point 9
DAV:   7    -0.103554862496E+04   -0.27843E-06   -0.30384E-06  2056   0.550E-03
   1 F= -.10355486E+04 E0= -.10355486E+04  d E =-.333661E-06
  in kB      -0.17938    -0.26841    -9.67187     0.00730     0.14938     0.04793
  largest force 6.9 meV/Å
```

The last point's cell, positions and forces are:

```
  volume of cell :     1424.06
      direct lattice vectors                 reciprocal lattice vectors
     7.838639416  0.204110697 -0.166069353     0.127637673  0.007065724  0.011729333
    -0.507372475 10.360521676 -0.719967988    -0.002177290  0.097608695  0.017197565
    -1.457345788 -3.162268084 17.763665278     0.001105016  0.004022173  0.057101368

 POSITION                                       TOTAL-FORCE (eV/Angst)
 -----------------------------------------------------------------------------------
     -0.87753      2.29698     13.40248        -0.000345     -0.000460     -0.002262
      2.32561      9.11043      3.12183        -0.000001     -0.000950     -0.000354
      2.54414      2.59212     13.25340         0.000872      0.003036      0.000275
      6.09451      9.28563      2.91825        -0.001258     -0.005874      0.003310
      4.61830      6.05552     12.38788         0.000437      0.000139     -0.001432
      4.71876      1.10594      7.04681        -0.000254      0.001301     -0.002227
      2.36795      7.73580      1.96175         0.002011      0.000540      0.001041
      6.56289      0.71312      3.49036        -0.000187      0.000375      0.000787
      2.37437      8.36312      4.75206        -0.000855      0.000416     -0.000837
      0.76547      5.99741     12.44731        -0.000834     -0.000101     -0.002739
      0.79364      0.96500      6.88604        -0.000075      0.000768     -0.002060
      6.06675      8.69922      1.21012        -0.000104      0.000852      0.002430
      2.87691      0.48127      3.41373        -0.000674      0.000364      0.002223
      6.04976      8.35147      4.44264        -0.000015      0.004590     -0.003938
      0.32199      7.23972      0.41967         0.000363     -0.000816     -0.000013
      6.73713      2.32868      8.07425        -0.000288     -0.000092     -0.002164
     -0.05294     -1.23981     14.67038        -0.000875     -0.000021      0.000769
     -1.30688      7.42116     11.74075        -0.000075     -0.000235      0.000216
      4.71613      4.86587     14.71796         0.000190      0.000257      0.000787
      4.84278      0.48328     11.05922        -0.000227      0.000773      0.000419
      4.31015      8.85936      6.45773         0.000415     -0.000159     -0.003317
      6.14268      0.85651      0.82539        -0.000117      0.000133      0.001418
      4.75124      3.90538     10.89293         0.000291      0.002075     -0.001879
      0.88669      1.21198     16.50776        -0.000549     -0.000022      0.002782
      2.80939      5.82942      3.99162        -0.001400      0.000127     -0.000522
      4.63328      2.07816      4.59677         0.001192      0.000047      0.001625
      4.24451      7.11269      0.32621        -0.001664      0.001447      0.005363
      2.68187      2.21956      8.16430         0.000728     -0.000287     -0.000099
      3.86834     -0.36773     14.32760         0.002455      0.001790      0.000528
      2.67043      7.54097     11.61287        -0.000227     -0.000857     -0.001560
      0.77091      5.31729     14.95667        -0.000913     -0.000135      0.001322
      0.96115     -0.08072     11.04746        -0.000119     -0.002117      0.001638
      0.26747      8.64499      6.30494         0.000479      0.000502     -0.002607
      3.36074      0.96951      0.86387         0.000311      0.001666     -0.001841
      0.75445      4.16954     10.59173         0.000860      0.002591      0.000103
      4.75553      1.64832     16.16536        -0.000374     -0.001830      0.002589
      5.59427      5.79404      4.15569        -0.000143     -0.000905     -0.001572
      0.80860      1.92974      4.36989         0.000319     -0.000638      0.001059
      4.72445      2.18366     13.35147         0.000338     -0.003589     -0.001827
     -0.74461      2.98543     15.24234         0.000486      0.001031      0.004374
     -0.78942      1.97176     11.44537         0.004373     -0.001861      0.001282
      0.96728      1.16074     13.65189        -0.000497     -0.003854     -0.003865
      2.41452      3.08298     15.18025        -0.000637      0.000597      0.002966
      2.49737      2.12296     11.33115        -0.003413     -0.000614     -0.002192
 -----------------------------------------------------------------------------------
    total drift:                                0.002140     -0.002468      0.001908
```

The levels, in eV, are:

```
on the mesh  k = 0.0000 0.0000 0.5000  highest filled 3.8312  lowest empty 4.0199
on the mesh  k = 0.0000 0.0000 0.0000  highest filled 3.8304  lowest empty 4.0167
```

The gap is 4.0167 − 3.8312 = 0.1855 eV.

Step 4:

```
point 1
DAV:  14    -0.103435024814E+04   -0.11089E-05   -0.15473E-06  2072   0.550E-03
   1 F= -.10343502E+04 E0= -.10343502E+04  d E =-.681041E-05
  in kB      -9.77595   -12.87391   -55.54006    -0.48426    -2.36414    -0.27058
  largest force 1415.9 meV/Å
point 2
DAV:  16    -0.103502679180E+04   -0.18473E-05   -0.12118E-05  2656   0.811E-03
   1 F= -.10350268E+04 E0= -.10350267E+04  d E =-.207720E-03
  in kB      -0.46896     0.17185   -12.38434     0.36019    -0.02142     0.11661
  largest force 690.4 meV/Å
point 3
DAV:  18    -0.103512669181E+04   -0.16947E-05   -0.58535E-07  1824   0.445E-03
   1 F= -.10351267E+04 E0= -.10351267E+04  d E =-.111955E-04
  in kB       0.48563     0.59052   -16.78991     0.08766    -1.05521    -0.07124
  largest force 308.0 meV/Å
point 4
DAV:  16    -0.103517836289E+04   -0.21447E-05   -0.13856E-06  1984   0.579E-03
   1 F= -.10351784E+04 E0= -.10351784E+04  d E =-.865306E-05
  in kB      -0.23437    -0.58190   -15.61128     0.02828    -0.12821     0.04989
  largest force 105.3 meV/Å
point 5
DAV:  15    -0.103521167471E+04   -0.12039E-05   -0.54077E-07  1792   0.408E-03
   1 F= -.10352117E+04 E0= -.10352117E+04  d E =-.113117E-04
  in kB      -0.36020    -0.90245   -12.22999    -0.04788     0.28721     0.06622
  largest force 65.0 meV/Å
point 6
DAV:  12    -0.103523555450E+04    0.45721E-06   -0.20540E-06  1904   0.576E-03
   1 F= -.10352356E+04 E0= -.10352355E+04  d E =-.203639E-04
  in kB      -0.31985    -0.96916   -10.40677    -0.11739     0.22837     0.07496
  largest force 56.0 meV/Å
point 7
DAV:  11    -0.103524972386E+04   -0.24296E-06   -0.19282E-05  3584   0.140E-02
   1 F= -.10352497E+04 E0= -.10352497E+04  d E =-.172363E-04
  in kB      -0.29572    -0.66689    -8.90977    -0.12649     0.24637    -0.00769
  largest force 52.9 meV/Å
point 8
DAV:  11    -0.103525761065E+04   -0.17797E-06   -0.12706E-05  3576   0.129E-02
   1 F= -.10352576E+04 E0= -.10352576E+04  d E =-.117956E-04
  in kB      -0.37037    -0.42816    -7.69290    -0.08494     0.12468     0.05568
  largest force 61.2 meV/Å
point 9
DAV:  13    -0.103526065893E+04   -0.12506E-05   -0.96888E-07  1792   0.594E-03
   1 F= -.10352607E+04 E0= -.10352607E+04  d E =-.176948E-05
  in kB      -0.17018    -0.53512    -6.84294    -0.05122     0.05237    -0.08675
  largest force 53.0 meV/Å
point 10
DAV:   8    -0.103526163921E+04   -0.50143E-06   -0.50668E-06  2592   0.635E-03
   1 F= -.10352616E+04 E0= -.10352616E+04  d E =-.141908E-05
  in kB      -0.12110    -0.04346    -6.85756    -0.04404     0.12585    -0.00599
  largest force 32.4 meV/Å
point 11
DAV:   8    -0.103526191761E+04    0.18269E-06   -0.16843E-05  3648   0.130E-02
   1 F= -.10352619E+04 E0= -.10352619E+04  d E =-.108602E-05
  in kB      -0.17389    -0.25670    -7.07801    -0.02599     0.11188     0.02245
  largest force 23.0 meV/Å
point 12
DAV:   8    -0.103526201817E+04   -0.83590E-07   -0.21767E-06  1888   0.445E-03
   1 F= -.10352620E+04 E0= -.10352620E+04  d E =-.857818E-06
  in kB      -0.14181    -0.29857    -7.04543     0.00823     0.08739    -0.02242
  largest force 11.3 meV/Å
```

The last point's cell, positions and forces are:

```
  volume of cell :     1461.64
      direct lattice vectors                 reciprocal lattice vectors
     7.857170778  0.186553186 -0.132575995     0.127267671  0.007848448  0.010771003
    -0.539671587 10.235012048 -1.081256527    -0.002033984  0.099679720  0.019718558
    -1.343090430 -3.700067624 18.565753365     0.000790347  0.005861322  0.055087923

 POSITION                                       TOTAL-FORCE (eV/Angst)
 -----------------------------------------------------------------------------------
     -0.82286      1.78769     13.91008        -0.001928     -0.001041     -0.004645
      2.35678      8.97006      2.87518        -0.000065     -0.001516     -0.001397
      2.61895      2.07871     13.77068        -0.000314      0.001556      0.003943
      6.10799      9.16795      2.70985         0.001083      0.002572     -0.003752
      4.67223      5.48046     12.77210        -0.000146     -0.000808     -0.000489
      4.81037      0.55001      7.44548         0.000089     -0.000334      0.001138
      2.33438      7.73366      1.56951        -0.006632      0.000113      0.002376
      6.64351      0.72595      3.90905         0.000442     -0.000556     -0.000983
      2.39446      7.98570      4.37563        -0.001368     -0.001523      0.001817
      0.79776      5.42749     12.79362         0.000263     -0.001493     -0.000408
      0.86711      0.45069      7.27449         0.000276     -0.000761     -0.000551
      6.07873      8.83650      0.93870         0.007290      0.007886      0.003467
      2.97009      0.51273      3.77705        -0.000575      0.000080      0.000659
      6.06557      7.97500      4.04064         0.001433     -0.001168      0.002621
      0.25208      7.38372      0.03723         0.001881     -0.000147      0.005439
      6.82979      1.61048      8.62568        -0.000598     -0.000173      0.001525
      0.01130     -1.68489     15.29087         0.000240      0.001001     -0.000241
     -1.27270      6.82246     12.03081        -0.000764      0.000049     -0.001429
      4.79629      4.40464     15.14579        -0.001095      0.000302     -0.001007
      4.92518     -0.10968     11.66177         0.000482      0.001425     -0.000029
      4.34443      8.17838      6.11363        -0.000081     -0.000843      0.002625
      6.24519      1.27394      1.30086         0.000207      0.000814      0.000500
      4.83573      3.28655     11.36036        -0.000815      0.000006     -0.000254
      0.96234      0.83048     17.06817        -0.000172     -0.000383      0.003140
      2.79286      5.56565      3.24516         0.000402     -0.001498     -0.001416
      4.72283      1.93019      5.20251         0.000534      0.001705      0.001539
      4.12222      7.66681     -0.24321        -0.004626     -0.002524     -0.006261
      2.77307      1.48747      8.70024         0.000777      0.000337      0.003162
      3.96570     -0.84780     14.97335         0.001449      0.001238     -0.000106
      2.72383      6.92831     11.93357         0.000094      0.000013     -0.000120
      0.80338      4.86219     15.31803        -0.000019     -0.000390     -0.000324
      1.03550     -0.65870     11.64495        -0.000446      0.000939     -0.002028
      0.27422      8.01192      5.92700        -0.000651     -0.000193     -0.000725
      3.46395      1.45156      1.35041        -0.001635      0.000947     -0.003937
      0.83536      3.53891     11.01151         0.000008     -0.000273      0.000416
      4.80750      1.25108     16.74009         0.001567     -0.001053      0.003195
      5.57694      5.52704      3.19753        -0.000341     -0.003087     -0.000751
      0.90102      1.79790      4.94423         0.000254     -0.000073     -0.000947
      4.79223      1.65951     13.90164         0.000669     -0.000670     -0.002718
     -0.69337      2.53649     15.72744         0.002223     -0.000191     -0.001549
     -0.71875      1.39683     11.97099         0.001025     -0.000729      0.005878
      1.02679      0.67680     14.20914        -0.002643      0.000439      0.002641
      2.48362      2.65178     15.67512         0.000960      0.001231     -0.003359
      2.58104      1.53931     11.86997         0.001264     -0.001225     -0.006657
 -----------------------------------------------------------------------------------
    total drift:                               -0.000143      0.007594      0.005244
```

The levels, in eV, are:

```
on the mesh  k = 0.0000 0.0000 0.5000  highest filled 3.6488  lowest empty 3.8264
on the mesh  k = 0.0000 0.0000 0.0000  highest filled 3.6388  lowest empty 3.8222
```

The gap is 3.8222 − 3.6488 = 0.1734 eV.

The table follows the longest of each kind of bond that the unstrained crystal has, which are the contacts within 1.2 times an atom's nearest distance and under 1 Å longer than the sum of the covalent radii, or else under 1.1 times that sum, counting only a cation's distances to anions. Together, the steps are:

| strain (%) | stress (GPa) | energy (meV/atom) | volume (Å³/atom) | space group | gap on the mesh (eV) | longest Al–N (Å) | longest Al–Te (Å) | longest Ta–N (Å) | longest Ta–Te (Å) |
| --- | --- | --- | --- | --- | --- | --- | --- | --- | --- |
| 0.00 | -0.001 | 0.00 | 29.815 | P1 | 0.229 | 1.808 | 2.813 | 2.242 | 3.165 |
| 3.99 | 0.557 | 2.16 | 30.446 | P1 | 0.251 | 1.809 | 2.816 | 2.251 | 3.191 |
| 8.17 | 0.912 | 7.96 | 31.331 | P1 | 0.223 | 1.808 | 2.827 | 2.258 | 3.213 |
| 12.63 | 0.935 | 15.46 | 32.365 | P1 | 0.185 | 1.806 | 2.819 | 2.262 | 3.224 |
| 17.36 | 0.673 | 21.98 | 33.219 | P1 | 0.173 | 1.802 | 2.793 | 2.267 | 3.228 |

In the relaxed steps the other five stresses stay within 0.015 GPa of the unstrained cell's. The first step's rise in stress over its strain is 14.0 GPa, where the elastic tensor, calculated separately, gives 16.1 for a very small one. The work of a step is the mean of stress times volume at its two ends, times its logarithmic strain, summed over the components. Up to step 3 that comes to 14.9 meV per atom, against a rise in energy of 15.5.

The highest stress is 0.94 GPa, at step 3, so the peak lies at a strain between 8.2 and 17.4%. If the curve bends downwards, no step rises by more than the one before it, so the peak is at most 2 × 0.912 − 0.557 = 1.27 GPa. The strength is then 0.94 to 1.27 GPa. At step 4 the bond that has stretched most in proportion, which need not be the longest, is Ta–Te, from 2.72 Å at rest to 2.85.

### The shear on (0 0 −1) along [1 0 0]

In Cartesian axes the plane's normal is (0.00, 0.00, -1.00), and the side that it faces slides along (1.00, 0.00, 0.00). Each step adds a strain of 5.3% to the last cell.

Step 1:

```
point 1
DAV:  11    -0.103603989807E+04   -0.58026E-06   -0.13195E-05  3256   0.124E-02
   1 F= -.10360399E+04 E0= -.10360399E+04  d E =-.150128E-04
  in kB      -1.60892     0.94445     1.32730    -0.42881     0.50882     4.24463
  largest force 320.8 meV/Å
point 2
DAV:  14    -0.103608790582E+04   -0.65122E-06   -0.45095E-06  2280   0.605E-03
   1 F= -.10360879E+04 E0= -.10360879E+04  d E =-.763196E-08
  in kB       0.78262    -0.65074    -1.18623    -0.07845    -0.02746     4.79396
  largest force 285.3 meV/Å
point 3
DAV:  12    -0.103609397076E+04    0.51034E-06   -0.21397E-05  3488   0.119E-02
   1 F= -.10360940E+04 E0= -.10360940E+04  d E =-.223079E-07
  in kB       0.16994     0.29691    -0.92379    -0.01343    -0.17968     4.82706
  largest force 230.8 meV/Å
point 4
DAV:  11    -0.103610485074E+04   -0.11026E-05   -0.16029E-06  1944   0.860E-03
   1 F= -.10361049E+04 E0= -.10361049E+04  d E =-.203925E-07
  in kB      -0.57979    -0.14775    -0.28256    -0.31931     0.14213     4.78587
  largest force 90.0 meV/Å
point 5
DAV:  11    -0.103610741371E+04   -0.41481E-06   -0.41067E-06  1952   0.794E-03
   1 F= -.10361074E+04 E0= -.10361074E+04  d E =-.954198E-08
  in kB      -0.05269    -0.44121    -0.28875    -0.05165     0.01919     5.02854
  largest force 44.2 meV/Å
point 6
DAV:   8    -0.103610866214E+04   -0.11891E-05   -0.13771E-06  2024   0.480E-03
   1 F= -.10361087E+04 E0= -.10361087E+04  d E =-.470745E-08
  in kB      -0.05690    -0.27688    -0.46971    -0.06043     0.00581     5.09371
  largest force 26.2 meV/Å
point 7
DAV:   8    -0.103610911376E+04   -0.10637E-05   -0.38259E-06  2384   0.675E-03
   1 F= -.10361091E+04 E0= -.10361091E+04  d E =-.487185E-08
  in kB      -0.16814    -0.24872    -0.34693    -0.00769    -0.03519     5.21685
  largest force 15.9 meV/Å
point 8
DAV:   7    -0.103610927835E+04   -0.85468E-06   -0.15486E-05  3512   0.116E-02
   1 F= -.10361093E+04 E0= -.10361093E+04  d E =-.404117E-08
  in kB      -0.18795    -0.29906    -0.26321     0.01448    -0.03282     5.25546
  largest force 6.9 meV/Å
```

The last point's cell, positions and forces are:

```
  volume of cell :     1308.19
      direct lattice vectors                 reciprocal lattice vectors
     7.850034778  0.128454821  0.001442433     0.127264391  0.007365983  0.016575185
    -0.607157377 10.566926016 -0.034164415    -0.001550042  0.094585893  0.012388673
    -1.931572787 -2.096149774 15.762154967    -0.000015006  0.000204341  0.063468437

 POSITION                                       TOTAL-FORCE (eV/Angst)
 -----------------------------------------------------------------------------------
     -1.32258      3.20525     12.20330        -0.000759     -0.002723     -0.000798
      2.16789      9.50212      3.42279         0.000972      0.000180      0.001332
      2.08867      3.50738     12.14357        -0.001168      0.001040     -0.000097
      5.92169      9.51754      3.39776         0.001875     -0.000020      0.000418
      4.19257      6.98394     11.40766        -0.000938     -0.002628     -0.000513
      4.54669      1.81771      6.19563        -0.000085     -0.000567     -0.000049
      2.22442      7.92034      2.56083         0.000521     -0.000561     -0.000244
      6.58038      0.68006      2.95268         0.000071      0.001069     -0.000038
      2.09705      9.04646      5.15661         0.000196     -0.000247      0.000758
      0.33757      6.96485     11.33949         0.000592     -0.000443      0.000115
      0.63601      1.59992      6.00220        -0.000240     -0.000332     -0.000435
      5.97709      8.60381      1.83838        -0.000350     -0.000346     -0.001382
      2.91150      0.56524      2.75125        -0.000166      0.000206      0.000222
      5.76253      8.87076      5.05295        -0.000191     -0.000579      0.000514
      0.18575      6.94549      1.25468        -0.000230     -0.000311     -0.000080
      6.57090      3.12238      7.09204        -0.000334     -0.000610     -0.000066
     -0.56286     -0.43055     13.20649        -0.000361      0.002861     -0.000693
     -1.71898      8.50823     10.81866         0.000368      0.001108      0.000734
      4.24190      5.67812     13.67649         0.000531     -0.001121      0.000440
      4.46499      1.42107      9.97787        -0.000651      0.000377      0.001254
      4.58215     -0.72131      6.83979        -0.000274     -0.000051      0.000269
      6.37746      0.29789      0.31648        -0.000499      0.000407     -0.001524
      4.40865      4.86778      9.84188        -0.000763     -0.000107     -0.000233
      0.32161      2.00676     15.30350         0.000165      0.000205     -0.000637
      2.42741      6.42212      4.91241         0.000144      0.000865      0.000332
      4.66513      2.36211      3.62043         0.000124     -0.000343     -0.000285
      4.15363      6.87206      1.22288        -0.000909      0.000274      0.000778
      2.47338      3.07259      7.09373         0.000630     -0.000708      0.000433
      3.39245      0.56013     13.08305         0.005837     -0.001477     -0.000520
      2.26927      8.56697     10.81436        -0.000299     -0.000011      0.000646
      0.25944      6.13284     13.79803        -0.000373     -0.001787      0.000273
      0.60715      0.89322      9.87417        -0.000243      0.001026      0.001652
     -0.03430      9.55126      6.60297        -0.000197     -0.000048      0.000081
      3.60784      0.55206      0.19773        -0.000662      0.000917     -0.000859
      0.39767      5.17190      9.44536        -0.000048     -0.000610      0.000378
      4.19788      2.41530     15.07365        -0.001630      0.000078     -0.002928
      5.18310      6.32337      5.33723         0.000051      0.001224      0.000625
      0.79507      2.12198      3.37399         0.000296     -0.000744     -0.000063
      4.28455      3.10510     12.26260         0.002743     -0.001772     -0.000021
     -1.24729      3.84375     14.06087         0.000027      0.001029     -0.002028
     -1.16559      2.94737     10.23618         0.003661     -0.000875      0.001632
      0.51611      2.04976     12.45778        -0.004727     -0.000222      0.001494
      1.89966      3.92550     14.08289        -0.002400      0.006470     -0.000816
      2.11681      3.09935     10.20874        -0.000307     -0.000092     -0.000071
 -----------------------------------------------------------------------------------
    total drift:                               -0.006799     -0.000276      0.003536
```

The levels, in eV, are:

```
on the mesh  k = 0.0000 0.5000 0.5000  highest filled 4.6619  lowest empty 4.9518
on the mesh  k = 0.0000 0.0000 0.0000  highest filled 4.6114  lowest empty 4.8835
```

The gap is 4.8835 − 4.6619 = 0.2216 eV.

Step 2:

```
point 1
DAV:  13    -0.103553250849E+04    0.83585E-06   -0.30701E-06  2112   0.968E-03
   1 F= -.10355325E+04 E0= -.10355325E+04  d E =-.593875E-07
  in kB       1.20615     0.85057    -0.67194     1.83384     0.56854    21.30521
  largest force 490.6 meV/Å
point 2
DAV:  13    -0.103573384315E+04    0.33099E-06   -0.55473E-06  2488   0.115E-02
   1 F= -.10357338E+04 E0= -.10357338E+04  d E =-.723714E-08
  in kB       0.07158    -0.18676     0.10090     0.32587     0.10927    12.64951
  largest force 94.3 meV/Å
point 3
DAV:  13    -0.103576402567E+04   -0.14090E-07   -0.54358E-06  2248   0.738E-03
   1 F= -.10357640E+04 E0= -.10357640E+04  d E =-.225207E-09
  in kB      -0.34083    -0.66083    -0.13745     0.21742    -0.25473    10.49995
  largest force 69.0 meV/Å
point 4
DAV:  11    -0.103577966513E+04    0.48126E-06   -0.85029E-06  3088   0.154E-02
   1 F= -.10357797E+04 E0= -.10357797E+04  d E =-.286655E-10
  in kB      -0.43944    -0.73569    -0.44449    -0.04669    -0.28149     8.93213
  largest force 55.6 meV/Å
point 5
DAV:  11    -0.103578606767E+04    0.21413E-05   -0.77718E-06  2800   0.119E-02
   1 F= -.10357861E+04 E0= -.10357861E+04  d E =-.237890E-10
  in kB      -0.31867    -0.47346    -0.35342    -0.13991    -0.03822     8.58849
  largest force 37.5 meV/Å
point 6
DAV:   8    -0.103578726336E+04   -0.73040E-06   -0.90213E-06  3120   0.913E-03
   1 F= -.10357873E+04 E0= -.10357873E+04  d E =-.192937E-10
  in kB      -0.14051    -0.24499    -0.21255    -0.07553     0.06402     8.73653
  largest force 18.3 meV/Å
point 7
DAV:   8    -0.103578729673E+04   -0.40771E-06   -0.23194E-06  2248   0.649E-03
   1 F= -.10357873E+04 E0= -.10357873E+04  d E =-.164430E-10
  in kB      -0.18325    -0.29334    -0.34561    -0.04630     0.09993     8.63315
  largest force 7.2 meV/Å
```

The last point's cell, positions and forces are:

```
  volume of cell :     1330.12
      direct lattice vectors                 reciprocal lattice vectors
     7.837077896  0.264857373 -0.000331356     0.127413601  0.005502048  0.022868360
    -0.419363857 10.496785648 -0.188958181    -0.003222810  0.095379035  0.013361759
    -2.803416534 -2.362515971 16.187958943    -0.000035011  0.001113449  0.061930747

 POSITION                                       TOTAL-FORCE (eV/Angst)
 -----------------------------------------------------------------------------------
     -1.85156      3.02523     12.42385        -0.001041      0.003236     -0.000300
      2.12846      9.37774      3.45765         0.000979     -0.005337      0.000316
      1.55146      3.34578     12.36751         0.001732      0.000811     -0.000813
      5.87774      9.52018      3.34268        -0.003107      0.001755      0.002692
      3.70123      6.87173     11.60051        -0.001310      0.000685      0.000247
      4.12426      1.70713      6.42540        -0.000364     -0.000695      0.001297
      2.33111      7.88604      2.46456        -0.001288      0.001002      0.003516
      6.22962      0.76740      3.11328         0.001462     -0.001537      0.000461
      2.04314      8.82585      5.15859        -0.003133      0.000080     -0.003967
     -0.15790      6.80239     11.51528         0.001722     -0.002915      0.002087
      0.24751      1.44274      6.21789        -0.002711     -0.000295      0.001728
      6.01415      8.68832      1.74266         0.001998     -0.001453     -0.005005
      2.57249      0.53745      2.99524        -0.001048      0.001624      0.003078
      5.71906      8.81916      4.97842        -0.000915      0.001429      0.000531
      0.34408      7.10463      0.98212        -0.006769      0.001726     -0.001524
      6.12168      3.02403      7.33315         0.000431     -0.001266      0.000569
     -1.14692     -0.58650     13.46982        -0.001566      0.001149      0.001705
     -2.23042      8.29559     10.95244         0.000746      0.001113     -0.002406
      3.65409      5.58973     13.88364         0.001135     -0.001357      0.000674
      3.97241      1.29213     10.22484        -0.000776      0.001613     -0.000960
      3.90467      9.65519      6.80572         0.003887      0.000491      0.000239
      5.96454      0.49650      0.45955        -0.001151     -0.000635     -0.001763
      3.86918      4.74124     10.06025         0.001106     -0.002982      0.000641
     -0.22747      1.86078     15.53784         0.001267      0.000910     -0.000133
      2.51011      6.23599      4.72512         0.005191      0.000005      0.000073
      4.27842      2.35713      3.87176        -0.001437      0.001503     -0.000035
      4.29577      6.89932      1.09054         0.001099     -0.001265      0.000330
      2.03643      2.94843      7.32603        -0.000167     -0.000749      0.000323
      2.77898      0.42279     13.35120         0.000927      0.001996     -0.003316
      1.76716      8.40796     10.94542         0.003784      0.000975      0.000265
     -0.29531      5.97314     13.97617         0.001271     -0.000081      0.000075
      0.10344      0.70052     10.10808        -0.003550      0.000815     -0.002771
     -0.10505      9.30883      6.59596        -0.000460      0.001196      0.001906
      3.18484      0.48160      0.44458         0.001733      0.001140     -0.003665
     -0.13060      4.97432      9.65816         0.000257     -0.000757      0.001043
      3.65591      2.31995     15.29546         0.002003      0.001906      0.001207
      5.25336      6.25734      5.21452        -0.000535     -0.001545      0.000391
      0.43583      2.06315      3.60843         0.000828     -0.001011      0.001523
      3.75425      2.97948     12.49170         0.000238     -0.002893      0.001891
     -1.79625      3.67751     14.27176        -0.000990      0.000839     -0.003780
     -1.68137      2.73561     10.46328        -0.004431      0.000567      0.000778
     -0.01142      1.86687     12.69578         0.001656     -0.003540      0.003785
      1.33799      3.77872     14.30185         0.001301      0.002118     -0.002935
      1.59409      2.92437     10.44091        -0.000004     -0.000369     -0.000001
 -----------------------------------------------------------------------------------
    total drift:                                0.006350      0.005978     -0.005671
```

The levels, in eV, are:

```
on the mesh  k = 0.0000 0.5000 0.5000  highest filled 4.4744  lowest empty 4.8164
on the mesh  k = 0.0000 0.0000 0.5000  highest filled 4.4435  lowest empty 4.7381
```

The gap is 4.7381 − 4.4744 = 0.2637 eV.

Step 3:

```
point 1
DAV:  13    -0.103504909327E+04   -0.18121E-05   -0.21330E-06  2096   0.547E-03
   1 F= -.10350491E+04 E0= -.10350491E+04  d E =-.666436E-09
  in kB       0.90574     1.29077    -0.24364     2.13351     0.48615    24.77496
  largest force 494.3 meV/Å
point 2
DAV:  13    -0.103526234332E+04    0.73942E-06   -0.29586E-06  2176   0.103E-02
   1 F= -.10352623E+04 E0= -.10352623E+04  d E =-.139296E-10
  in kB       0.17472    -0.28053     0.12446     0.94290     0.18259    16.78323
  largest force 96.2 meV/Å
point 3
DAV:  11    -0.103531558863E+04    0.89092E-06   -0.13487E-05  3448   0.165E-02
   1 F= -.10353156E+04 E0= -.10353156E+04  d E =-.924107E-12
  in kB      -0.34627    -0.52619    -0.37838     0.46409     0.01138    14.06271
  largest force 53.8 meV/Å
point 4
DAV:  11    -0.103533667204E+04   -0.74932E-06   -0.17601E-05  3456   0.203E-02
   1 F= -.10353367E+04 E0= -.10353367E+04  d E =-.612331E-12
  in kB      -0.13275    -0.60516    -0.66058    -0.07702     0.14266    11.61676
  largest force 69.1 meV/Å
point 5
DAV:  10    -0.103533842536E+04   -0.73874E-06   -0.10078E-05  2824   0.110E-02
   1 F= -.10353384E+04 E0= -.10353384E+04  d E =-.388530E-12
  in kB      -0.26714    -0.20187    -0.36032    -0.10647     0.07920    11.71750
  largest force 40.5 meV/Å
point 6
DAV:   7    -0.103533933817E+04   -0.10720E-06   -0.88878E-06  3080   0.104E-02
   1 F= -.10353393E+04 E0= -.10353393E+04  d E =-.182884E-11
  in kB      -0.16434    -0.26511    -0.22664    -0.00307     0.05445    11.89375
  largest force 19.3 meV/Å
point 7
DAV:   7    -0.103533943396E+04    0.15698E-05   -0.27554E-06  2136   0.724E-03
   1 F= -.10353394E+04 E0= -.10353394E+04  d E =-.900332E-12
  in kB      -0.17040    -0.32775    -0.32791     0.01104     0.08583    11.84441
  largest force 13.4 meV/Å
point 8
DAV:   6    -0.103533950674E+04   -0.11187E-05   -0.13664E-05  3104   0.899E-03
   1 F= -.10353395E+04 E0= -.10353395E+04  d E =-.169818E-11
  in kB      -0.19496    -0.35875    -0.38021    -0.03407     0.12744    11.82391
  largest force 5.7 meV/Å
```

The last point's cell, positions and forces are:

```
  volume of cell :     1335.41
      direct lattice vectors                 reciprocal lattice vectors
     7.816945685  0.395506603 -0.001281974     0.127755906  0.003481115  0.029474159
    -0.233041428 10.496684976 -0.229616201    -0.004827458  0.095455371  0.013457043
    -3.694568152 -2.485864651 16.307725016    -0.000057929  0.001344305  0.061512427

 POSITION                                       TOTAL-FORCE (eV/Angst)
 -----------------------------------------------------------------------------------
     -2.40013      2.96459     12.48313         0.001178     -0.000352      0.000621
      2.07156      9.36840      3.49392         0.000303     -0.004024      0.003964
      0.98774      3.31714     12.43040        -0.000447     -0.000074     -0.000123
      5.81182      9.61849      3.31430         0.000934     -0.001295      0.002045
      3.22144      6.89892     11.65251        -0.000313     -0.000463     -0.000373
      3.69163      1.72538      6.47835         0.000167      0.000297     -0.000432
      2.39561      7.92715      2.45444        -0.000812      0.001096      0.000437
      5.86909      0.86098      3.13625        -0.000726      0.000768      0.001037
      1.97486      8.79339      5.18439        -0.000644      0.000888     -0.002237
     -0.64386      6.75746     11.56810         0.000293      0.000291     -0.000274
     -0.15908      1.40775      6.27361         0.000015      0.000136     -0.000328
      6.02522      8.80867      1.71064         0.000003      0.000079      0.000209
      2.22312      0.53134      3.08460        -0.000366      0.001446      0.000593
      5.65361      8.91266      4.95097         0.000465      0.001926     -0.002342
      0.45223      7.19563      0.89875         0.000277      0.000462     -0.000511
      5.65392      3.07486      7.39049         0.000473      0.000379      0.000063
     -1.70421     -0.62781     13.52741         0.001953     -0.001000      0.000593
     -2.71300      8.23540     10.99103        -0.000257     -0.000523     -0.000170
      3.05159      5.61067     13.92978         0.000376      0.001081      0.000132
      3.44682      1.31089     10.29463        -0.000900      0.000075     -0.003705
      3.81765      9.68849      6.80845         0.000366      0.000035      0.000292
      5.55230      0.61607      0.48158         0.001027      0.000260      0.000211
      3.31134      4.76132     10.11912         0.000494      0.001295      0.000398
     -0.78619      1.78379     15.59357        -0.000571     -0.000409     -0.000939
      2.55196      6.23271      4.69858        -0.000071      0.000502      0.000642
      3.88804      2.39442      3.92655         0.001358     -0.000720      0.000653
      4.40640      6.93651      1.09441        -0.000772      0.000299     -0.000221
      1.58593      2.95126      7.38080         0.000427     -0.000016      0.000097
      2.23045      0.43302     13.41780        -0.000178     -0.000611     -0.000272
      1.26674      8.38122     10.99553         0.000015      0.000360      0.000463
     -0.87940      5.91430     14.02560         0.000247      0.001326     -0.000796
     -0.41835      0.65909     10.15859         0.000627      0.000047     -0.000509
     -0.19112      9.27871      6.60255        -0.000377     -0.000315     -0.000648
      2.78140      0.37108      0.53978        -0.000907     -0.000428     -0.000021
     -0.68323      4.92881      9.71073         0.000189      0.000832      0.000448
      3.09192      2.33786     15.37225        -0.000878     -0.000586      0.000500
      5.28253      6.34718      5.22848         0.000064     -0.000474     -0.001630
      0.06755      2.04246      3.66788         0.000524     -0.000338      0.000208
      3.19770      2.99994     12.55755         0.001390      0.001596      0.001124
     -2.36876      3.60242     14.33252        -0.003741     -0.003053      0.000445
     -2.21768      2.67054     10.52164        -0.003667     -0.002745      0.000565
     -0.55893      1.81540     12.75370         0.000201     -0.000466     -0.000635
      0.75424      3.73541     14.36851         0.001237      0.001436      0.000814
      1.04597      2.90154     10.50558         0.001027      0.000980     -0.000390
 -----------------------------------------------------------------------------------
    total drift:                                0.001707     -0.000952      0.002290
```

The levels, in eV, are:

```
on the mesh  k = 0.0000 0.5000 0.5000  highest filled 4.4200  lowest empty 4.7993
on the mesh  k = 0.0000 0.0000 0.0000  highest filled 4.4103  lowest empty 4.7098
```

The gap is 4.7098 − 4.4200 = 0.2898 eV.

Step 4:

```
point 1
DAV:  12    -0.103471813114E+04    0.29617E-06   -0.19349E-05  3904   0.222E-02
   1 F= -.10347181E+04 E0= -.10347181E+04  d E =-.763357E-11
  in kB      -0.28148    -1.22676    -0.00817     0.23233     0.00143    13.68216
  largest force 136.2 meV/Å
point 2
DAV:  11    -0.103474199317E+04   -0.52511E-07   -0.45909E-06  2384   0.769E-03
   1 F= -.10347420E+04 E0= -.10347420E+04  d E =-.298104E-11
  in kB      -0.45345    -0.64958    -0.28619     0.00948    -0.10086    14.76158
  largest force 92.1 meV/Å
point 3
DAV:   9    -0.103474620589E+04   -0.13620E-05   -0.14749E-05  3664   0.164E-02
   1 F= -.10347462E+04 E0= -.10347462E+04  d E =-.101136E-10
  in kB      -0.16137    -0.06762    -0.27214    -0.04078     0.01553    14.83019
  largest force 30.2 meV/Å
point 4
DAV:   8    -0.103474670680E+04   -0.11896E-06   -0.87765E-06  2864   0.757E-03
   1 F= -.10347467E+04 E0= -.10347467E+04  d E =-.311640E-12
  in kB      -0.12303    -0.35642    -0.28892    -0.03398    -0.02947    14.68631
  largest force 16.0 meV/Å
point 5
DAV:   8    -0.103474688289E+04    0.28966E-06   -0.14512E-06  1856   0.412E-03
   1 F= -.10347469E+04 E0= -.10347469E+04  d E =-.124690E-10
  in kB      -0.18183    -0.36150    -0.34322    -0.00682    -0.00292    14.67869
  largest force 9.3 meV/Å
```

The last point's cell, positions and forces are:

```
  volume of cell :     1320.35
      direct lattice vectors                 reciprocal lattice vectors
     7.798726881  0.492929170  0.002536170     0.128117067  0.001535267  0.036751468
    -0.090937892 10.543361618 -0.123428419    -0.006004872  0.094940234  0.012438731
    -4.581728406 -2.395506187 16.072156560    -0.000066332  0.000728865  0.062309130

 POSITION                                       TOTAL-FORCE (eV/Angst)
 -----------------------------------------------------------------------------------
     -2.95037      3.04850     12.34514        -0.000890     -0.003474      0.000729
      1.90247      9.53682      3.57887         0.003388     -0.005985     -0.004668
      0.42692      3.44297     12.30660         0.001532      0.000784     -0.000075
      5.64788      9.78017      3.35981        -0.000631     -0.003320     -0.001195
      2.72521      7.06751     11.56812        -0.001959     -0.000880     -0.000349
      3.24260      1.88551      6.33261        -0.000332      0.000987      0.000789
      2.40997      8.28343      2.36705        -0.001495      0.006047      0.006869
      5.49494      0.95068      3.01200         0.000914      0.001045      0.001390
      1.83945      8.90033      5.24358        -0.001256      0.001383     -0.005519
     -1.15406      6.87033     11.44230         0.000654     -0.000822      0.000906
     -0.57033      1.51546      6.16154        -0.000698      0.000123     -0.000029
      5.99822      8.88812      1.82152         0.000333      0.000017      0.004561
      1.83758      0.64362      3.05630         0.001653     -0.001308      0.003904
      5.51893      9.13634      5.02866         0.001024     -0.000449     -0.000654
      0.45226      7.08591      1.15688        -0.000588      0.003313      0.001468
      5.17917      3.25825      7.25338         0.000361      0.000618      0.000187
     -2.24750     -0.51745     13.36988         0.001180     -0.000253      0.000598
     -3.21740      8.36846     10.94736         0.000507      0.000610     -0.000220
      2.46621      5.75289     13.82599         0.001538      0.000640      0.001073
      2.91098      1.49066     10.16119         0.000090     -0.000802     -0.001254
      3.73133     -0.60856      6.96055        -0.000746     -0.000406     -0.001164
      5.20564      0.58745      0.37150         0.002379      0.001514      0.001840
      2.75770      4.94655     10.00531         0.000575      0.000057     -0.000933
     -1.36767      1.82015     15.45016        -0.001141     -0.001405      0.000627
      2.56664      6.41154      4.73748         0.001784      0.000200      0.003962
      3.51229      2.52908      3.76195        -0.000534     -0.000069     -0.000056
      4.43415      6.96098      1.23216        -0.000885     -0.000136     -0.004577
      1.12929      3.12804      7.22568        -0.000215      0.000246      0.000231
      1.69025      0.58573     13.28238         0.001614     -0.000408     -0.002848
      0.75011      8.52337     10.95947         0.000934      0.000725     -0.001340
     -1.46678      5.97577     13.87915        -0.000183     -0.002523      0.000097
     -0.93401      0.79170     10.00732         0.000019     -0.001348      0.000348
     -0.33250      9.46479      6.65164         0.000031      0.000171      0.000003
      2.38316     10.56393      0.44797        -0.001104     -0.000170     -0.000144
     -1.23644      5.06034      9.56942         0.000100      0.000613      0.000387
      2.51356      2.47559     15.27127        -0.000913     -0.001070      0.001516
      5.24885      6.59540      5.43826        -0.003266      0.002938     -0.000665
     -0.34706      2.11872      3.53670        -0.000401     -0.000663     -0.001147
      2.63376      3.16215     12.43496        -0.001342     -0.000243      0.000547
     -2.94558      3.65301     14.19194         0.006183      0.002126     -0.004160
     -2.75002      2.77955     10.37754         0.000810     -0.001111     -0.004572
     -1.09920      1.91602     12.61092        -0.002246      0.002215      0.006869
      0.16789      3.81679     14.25779        -0.004814      0.000023     -0.003472
      0.50003      3.05389     10.37713        -0.001965      0.000449      0.000139
 -----------------------------------------------------------------------------------
    total drift:                                0.004462     -0.000783     -0.001257
```

The levels, in eV, are:

```
on the mesh  k = 0.0000 0.5000 0.5000  highest filled 4.5041  lowest empty 4.8844
on the mesh  k = 0.0000 0.0000 0.0000  highest filled 4.4841  lowest empty 4.7930
```

The gap is 4.7930 − 4.5041 = 0.2889 eV.

Step 5:

```
point 1
DAV:  13    -0.103376714384E+04   -0.20126E-05   -0.71414E-06  2696   0.630E-03
   1 F= -.10337671E+04 E0= -.10337671E+04  d E =-.499778E-10
  in kB       0.75239     2.08628    -0.60708     2.19354     0.04737    29.95678
  largest force 498.6 meV/Å
point 2
DAV:  15    -0.103401903082E+04   -0.11434E-05   -0.37741E-06  1880   0.597E-03
   1 F= -.10340190E+04 E0= -.10340190E+04  d E =-.307894E-10
  in kB       0.45148     0.01110    -0.07310     0.38607     0.51186    19.49854
  largest force 107.1 meV/Å
point 3
DAV:  12    -0.103406313993E+04   -0.63006E-06   -0.92718E-06  3064   0.114E-02
   1 F= -.10340631E+04 E0= -.10340631E+04  d E =-.574590E-10
  in kB      -0.46881    -0.48527    -0.35712    -0.08806     0.10900    17.30327
  largest force 113.2 meV/Å
point 4
DAV:  12    -0.103410251103E+04    0.12528E-05   -0.58339E-06  2376   0.109E-02
   1 F= -.10341025E+04 E0= -.10341025E+04  d E =-.787409E-10
  in kB      -0.72280    -0.63256    -0.70226    -0.36191     0.05029    15.51572
  largest force 113.2 meV/Å
point 5
DAV:  13    -0.103414610720E+04    0.12766E-05   -0.20980E-06  1856   0.749E-03
   1 F= -.10341461E+04 E0= -.10341461E+04  d E =-.106837E-08
  in kB      -0.69964    -0.54639    -0.74645    -0.51759     0.02465    13.98879
  largest force 103.0 meV/Å
point 6
DAV:  13    -0.103419414746E+04    0.12743E-05   -0.25458E-06  1976   0.903E-03
   1 F= -.10341941E+04 E0= -.10341941E+04  d E =-.770711E-07
  in kB      -0.20348    -0.21643    -0.59437    -0.42194     0.04037    12.80054
  largest force 109.5 meV/Å
point 7
DAV:  11    -0.103423778071E+04   -0.76490E-06   -0.53996E-06  2464   0.733E-03
   1 F= -.10342378E+04 E0= -.10342378E+04  d E =-.244797E-05
  in kB      -0.01805    -0.12960    -0.46425    -0.47762     0.00652    11.71294
  largest force 105.1 meV/Å
point 8
DAV:  12    -0.103430166328E+04   -0.17983E-05   -0.10810E-05  2880   0.961E-03
   1 F= -.10343017E+04 E0= -.10343016E+04  d E =-.645643E-04
  in kB       0.87391     0.24076     0.25271    -0.34445     0.13766    10.55756
  largest force 153.5 meV/Å
point 9
DAV:  12    -0.103437510394E+04   -0.72001E-06   -0.96832E-06  2816   0.100E-02
   1 F= -.10343751E+04 E0= -.10343748E+04  d E =-.537241E-03
  in kB       1.21570     0.16160     0.37376    -0.39433     0.00532     9.05231
  largest force 166.3 meV/Å
point 10
DAV:  12    -0.103446704418E+04   -0.19985E-06   -0.10011E-05  3048   0.108E-02
   1 F= -.10344670E+04 E0= -.10344663E+04  d E =-.146455E-02
  in kB       0.94002    -0.30264     0.24059    -0.49101     0.00366     7.42269
  largest force 178.6 meV/Å
point 11
DAV:  12    -0.103457925574E+04   -0.21632E-05   -0.18956E-05  3376   0.136E-02
   1 F= -.10345793E+04 E0= -.10345779E+04  d E =-.270442E-02
  in kB       0.04547    -0.94590    -0.42764    -0.70199    -0.18334     5.73005
  largest force 217.0 meV/Å
point 12
DAV:  13    -0.103470452674E+04   -0.16387E-05   -0.16470E-05  3592   0.120E-02
   1 F= -.10347045E+04 E0= -.10347028E+04  d E =-.351249E-02
  in kB      -0.74539    -1.34001    -1.25750    -0.93343    -0.17748     4.15146
  largest force 284.1 meV/Å
point 13
DAV:  12    -0.103483243777E+04    0.16473E-05   -0.86823E-06  3016   0.110E-02
   1 F= -.10348324E+04 E0= -.10348304E+04  d E =-.404207E-02
  in kB      -1.66234    -1.40027    -1.84766    -1.04162    -0.50562     2.95435
  largest force 232.2 meV/Å
point 14
DAV:  12    -0.103495155077E+04    0.79156E-06   -0.38021E-06  2296   0.919E-03
   1 F= -.10349516E+04 E0= -.10349495E+04  d E =-.406747E-02
  in kB      -1.43908    -0.87259    -2.00588    -1.15027    -0.69056     2.02124
  largest force 234.0 meV/Å
point 15
DAV:  12    -0.103508743610E+04   -0.32381E-06   -0.10814E-05  3264   0.143E-02
   1 F= -.10350874E+04 E0= -.10350856E+04  d E =-.370820E-02
  in kB      -0.35928    -0.00847    -1.28766    -0.99032    -0.47597     1.28065
  largest force 236.7 meV/Å
point 16
DAV:  12    -0.103522583622E+04   -0.35443E-06   -0.70513E-06  2840   0.122E-02
   1 F= -.10352258E+04 E0= -.10352242E+04  d E =-.320660E-02
  in kB       0.51193     0.40831    -1.11250    -0.90219    -0.62739     0.60093
  largest force 344.7 meV/Å
point 17
DAV:  12    -0.103535544646E+04    0.63086E-06   -0.59832E-06  2616   0.120E-02
   1 F= -.10353554E+04 E0= -.10353542E+04  d E =-.248118E-02
  in kB       2.14814     1.02946     0.18768    -0.68122    -0.51058     0.12355
  largest force 465.8 meV/Å
point 18
DAV:  12    -0.103550931443E+04    0.19936E-07   -0.13724E-05  3280   0.123E-02
   1 F= -.10355093E+04 E0= -.10355085E+04  d E =-.159217E-02
  in kB       2.05249     0.65825     0.52350    -0.65714    -0.62610    -0.51412
  largest force 431.1 meV/Å
```

The last point's cell, positions and forces are:

```
  volume of cell :     1322.84
      direct lattice vectors                 reciprocal lattice vectors
     7.828196857  0.178470022  0.002266449     0.127578029  0.006694630  0.043804742
    -0.511261983 10.569323855 -0.126285733    -0.002161509  0.094654780  0.012211379
    -5.376768789 -2.186102654 15.993535987    -0.000035147  0.000746450  0.062615474

 POSITION                                       TOTAL-FORCE (eV/Angst)
 -----------------------------------------------------------------------------------
     -3.12931      3.13184     12.27530        -0.003669      0.048021      0.253334
      0.66419      9.53840      3.44366        -0.089832     -0.043242     -0.144917
      0.28498      3.41870     12.20076         0.019600      0.049245     -0.051880
      4.28144      9.59806      3.48713        -0.064136      0.040254     -0.020261
      2.39124      6.95290     11.49110         0.035781     -0.085460     -0.015153
      2.76919      1.80907      6.29748        -0.064674     -0.054582     -0.014625
      0.60108      8.49871      1.96370         0.093234      0.258605      0.069543
      4.73573      0.73601      3.10122        -0.046357      0.061752      0.024894
      0.77757      8.87949      5.10445        -0.129246     -0.105665     -0.159223
     -1.47327      6.90726     11.37213         0.091353     -0.035175     -0.004135
     -1.07842      1.52411      6.12417        -0.052589     -0.035735     -0.016297
      4.25317      8.60420      1.98658        -0.050217      0.014305     -0.022255
      1.10917      0.66441      3.01677        -0.043988     -0.054934     -0.023190
      4.38210      8.96301      5.14755        -0.151400     -0.136271     -0.022125
      6.34764      7.28047      1.34805        -0.268680     -0.219672     -0.255802
      4.79131      3.06641      7.19813         0.085716      0.063780      0.027519
     -2.28050     -0.50915     13.19015        -0.006178      0.035199      0.055142
     -3.51722      8.41847     10.78155         0.013838      0.031013     -0.069059
      2.44521      5.64310     13.77128         0.105005      0.057600      0.011152
      2.61737      1.36028     10.06773         0.088689     -0.022792     -0.001642
      3.01634     -0.69889      6.93930         0.003210      0.060357      0.130886
      4.38530      0.28972      0.50956        -0.098383     -0.028692     -0.035861
      2.55425      4.81891      9.93429         0.032341      0.049805     -0.014840
     -1.36599      1.92956     15.34720         0.056785      0.030871     -0.028928
      1.30059      6.33709      5.19350        -0.107372     -0.029121      0.004207
      2.86003      2.48201      3.73142        -0.015270      0.006210      0.019419
      2.43779      6.84204      1.23737         0.035870     -0.123100     -0.052795
      0.69089      3.05683      7.19982         0.064814      0.041364      0.006281
      1.72709      0.46057     13.23170         0.065316      0.015278     -0.015758
      0.46556      8.52549     10.90377         0.052774      0.054231     -0.005115
     -1.55084      6.05997     13.83420         0.107940      0.036952      0.020666
     -1.24171      0.80861      9.92494         0.039541      0.018964     -0.054514
     -1.37152      9.50168      6.57685         0.072626      0.059005      0.127354
      1.58249      0.18316      0.39737        -0.061340      0.053867     -0.011407
     -1.42969      5.10129      9.49898         0.051413      0.006811      0.025175
      2.42053      2.45105     15.16735         0.027445     -0.006961      0.089746
      4.05200      6.42847      5.52486        -0.058393     -0.039934     -0.029288
     -1.03614      2.15594      3.50340        -0.016795      0.001712      0.016180
      2.47422      3.03980     12.34875         0.141452      0.020384      0.024802
     -3.00351      3.75171     14.16840        -0.027611     -0.097432     -0.369968
     -2.97986      2.88267     10.29576        -0.022914     -0.102993      0.029683
     -1.30733      1.98965     12.48731         0.033757      0.014117      0.199227
      0.13199      3.88045     14.09316        -0.013411      0.083922      0.256748
      0.28156      3.00896     10.25374         0.073955      0.008135      0.047080
 -----------------------------------------------------------------------------------
    total drift:                               -0.017033     -0.001838     -0.002548
```

The levels, in eV, are:

```
on the mesh  k = 0.0000 0.0000 0.5000  highest filled 4.6999  lowest empty 4.7634
```

The gap is 4.7634 − 4.6999 = 0.0635 eV.

The table follows the longest of each kind of bond that the unstrained crystal has, which are the contacts within 1.2 times an atom's nearest distance and under 1 Å longer than the sum of the covalent radii, or else under 1.1 times that sum, counting only a cation's distances to anions. Together, the steps are:

| strain (%) | stress (GPa) | energy (meV/atom) | volume (Å³/atom) | space group | gap on the mesh (eV) | longest Al–N (Å) | longest Al–Te (Å) | longest Ta–N (Å) | longest Ta–Te (Å) |
| --- | --- | --- | --- | --- | --- | --- | --- | --- | --- |
| 0.00 | 0.000 | 0.00 | 29.815 | P1 | 0.229 | 1.808 | 2.813 | 2.242 | 3.165 |
| 5.31 | 0.526 | 2.72 | 29.732 | P1 | 0.222 | 1.808 | 2.796 | 2.255 | 3.162 |
| 10.67 | 0.863 | 10.04 | 30.230 | P1 | 0.264 | 1.808 | 2.804 | 2.254 | 3.158 |
| 16.17 | 1.182 | 20.21 | 30.350 | P1 | 0.290 | 1.809 | 2.817 | 2.249 | 3.201 |
| 21.69 | 1.468 | 33.68 | 30.008 | P1 | 0.289 | 1.816 | 3.024 | 2.249 | 3.421 |
| 27.26 | -0.051 | 16.37 | 30.064 | P1 | 0.064 | 1.810 | 3.949 | 2.242 | 5.125 |

At step 5 the atoms were still moving when the relaxation stopped, with a force of 431 meV/Å, so that row is no relaxed state. In the relaxed steps the other five stresses stay within 0.013 GPa of the unstrained cell's. The first step's rise in stress over its strain is 9.9 GPa, where the elastic tensor, calculated separately, gives 11.4 for a very small one. The work of a step is the mean of stress times volume at its two ends, times its logarithmic strain, summed over the components. Up to step 4 that comes to 33.1 meV per atom, against a rise in energy of 33.7.

The stress was at its highest in the last relaxed step, and the next step did not settle, so that stress, 1.47 GPa at a strain of 21.7%, is only a lower bound on this path's strength.

### All the loads

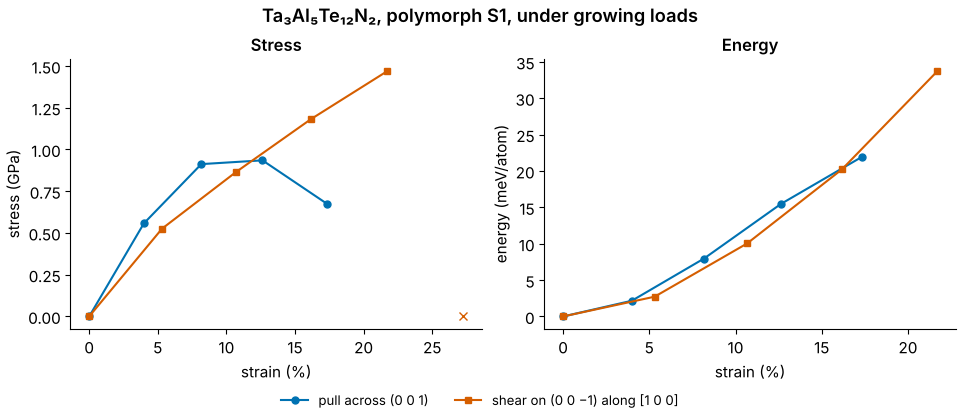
The stress (left) and the energy (right) of polymorph S1 along each load, with the other strains and the atoms relaxed at every step. A curve's peak, which lies near its highest point, is its ideal strength. A curve that ends without a peak gives only a lower bound on its strength. A cross at zero stress marks the strain of a further step, which isn't drawn since its atoms didn't settle.

In the shear on (0 0 −1) along [1 0 0], the atoms were still moving when the last step stopped, with a force of 431 meV/Å. These strengths are for a perfect crystal at 0 K, with its symmetry kept, and along these loads alone. The weakest direction may be another, and vibrations and flaws would lower them all. Their ranges come from the steps' size alone, and leave out the k-mesh and the functional's error.

## Vibrations at the zone centre, in DFT: polymorph S1 of Ta3Al5Te12N2

The state of this polymorph that was run is S2.

### The relaxed cell

Frequencies are curvatures of the energy at its minimum, and a low one moves a lot with a small error in the structure. So the cell and the atoms were relaxed again with the settings that give the forces: r²SCAN+rVV10 in our DFT code, with projector-augmented waves up to 500 eV and a mesh of 5×4×3 k-points through Γ. All the runs here are without spin polarisation or spin–orbit coupling. Our DFT code's steps follow, between which the energy can also shift slightly as the basis follows the cell. The aim was forces under 0.004 eV/Å and stresses under 0.01 GPa.

| Step | Energy above the lowest (meV/atom) | Largest force component (eV/Å) | Pressure (GPa) |
| --- | --- | --- | --- |
| 1 | 0.156 | 0.0729 | -0.157 |
| 2 | 0.142 | 0.1109 | 0.042 |
| 3 | 0.013 | 0.0301 | 0.013 |
| 4 | 0.002 | 0.0080 | 0.005 |
| 5 | 0.000 | 0.0047 | -0.001 |
| 6 | 0.000 | 0.0014 | 0.000 |

The volume went from 29.836 to 29.709 Å³ per atom. The total energy at rest is -5328.1423 eV per atom, which compares only with runs of the same build and settings. The space group is P1 and the point group 1. The gap on this mesh is 0.20 eV. The primitive cell that it returned, averaged over that symmetry, has these vectors, as rows in Å. They fix the Cartesian axes x, y and z of every tensor below:

```
 7.8728   0.0067   0.0016
-0.7738  10.6634   0.0167
-1.0685  -2.0085  15.5666
```

| Atom | Fractional coordinates in the primitive cell |
| --- | --- |
| N1 | 0.04941 0.45245 0.77393 |
| N2 | 0.40063 0.93382 0.21588 |
| N3 | 0.48914 0.47098 0.77017 |
| N4 | 0.87631 0.92888 0.21445 |
| Al1 | 0.78221 0.78716 0.72366 |
| Al2 | 0.70112 0.23957 0.38805 |
| Al3 | 0.37125 0.77288 0.16454 |
| Al4 | 0.90053 0.08391 0.18166 |
| Al5 | 0.40951 0.91756 0.32831 |
| Al6 | 0.29281 0.78802 0.72005 |
| Al7 | 0.19566 0.22270 0.37697 |
| Al8 | 0.84891 0.82062 0.11601 |
| Al9 | 0.43001 0.07645 0.16864 |
| Al10 | 0.87055 0.89067 0.32153 |
| Te1 | 0.08562 0.66359 0.08539 |
| Te2 | 0.98156 0.37236 0.44536 |
| Te3 | 0.16389 0.11769 0.83797 |
| Te4 | 0.04467 0.93105 0.68914 |
| Te5 | 0.80530 0.69296 0.86963 |
| Te6 | 0.73760 0.24874 0.63062 |
| Te7 | 0.67489 0.01084 0.43235 |
| Te8 | 0.83599 0.01223 0.01329 |
| Te9 | 0.76993 0.57100 0.62152 |
| Te10 | 0.28755 0.37089 0.97082 |
| Te11 | 0.41651 0.66867 0.31960 |
| Te12 | 0.68390 0.25353 0.22221 |
| Te13 | 0.58863 0.65290 0.07884 |
| Te14 | 0.46072 0.37051 0.44479 |
| Te15 | 0.69977 0.20607 0.82396 |
| Te16 | 0.54824 0.92851 0.68653 |
| Te17 | 0.30419 0.74226 0.87857 |
| Te18 | 0.24390 0.20583 0.62375 |
| Te19 | 0.15747 0.98644 0.41964 |
| Te20 | 0.48882 0.04752 0.00446 |
| Te21 | 0.25800 0.60060 0.59636 |
| Te22 | 0.78415 0.40531 0.95790 |
| Te23 | 0.76904 0.65594 0.34000 |
| Te24 | 0.18560 0.23321 0.20766 |
| Ta1 | 0.76581 0.43941 0.77723 |
| Ta2 | 0.09007 0.53268 0.89500 |
| Ta3 | 0.04532 0.40512 0.64671 |
| Ta4 | 0.26923 0.34931 0.78793 |
| Ta5 | 0.49348 0.53676 0.89439 |
| Ta6 | 0.46284 0.41388 0.64450 |

On the 5×4×3 k-mesh, r²SCAN+rVV10 gives this structure a gap of only 0.20 eV, and the bands may come closer or overlap between the mesh's points. The levels are filled with a Gaussian smearing of 0.05 eV, which can leave those at the gap's edges partly filled, so the frequencies can depend on that width. The response to an electric field wasn't calculated, as that is done here only for gaps above 0.3 eV.

### Displaced cells and force constants

Each atom that symmetry doesn't relate to an earlier one was moved by 0.015 Å, in as many directions as its site's symmetry needs, and in both senses unless symmetry turns one into the other. That takes 264 cells, where there would be 264 without symmetry. Our DFT code returned these energies in eV (at zero smearing) and forces along x, y and z in eV/Å, with the shifts in Å:

```
at rest; energy -234438.261166
N1 0.00100 -0.00008 -0.00077
N2 -0.00021 -0.00062 0.00057
N3 -0.00074 0.00026 -0.00131
N4 -0.00023 0.00014 0.00076
Al1 0.00018 0.00046 0.00009
Al2 -0.00018 -0.00009 0.00001
Al3 -0.00011 0.00053 0.00073
Al4 0.00004 -0.00016 0.00024
Al5 0.00003 0.00019 -0.00112
Al6 -0.00003 -0.00072 -0.00016
Al7 0.00028 -0.00015 0.00004
Al8 0.00029 0.00011 0.00035
Al9 0.00005 -0.00035 0.00059
Al10 0.00018 0.00014 -0.00117
Te1 0.00026 -0.00007 0.00026
Te2 -0.00042 -0.00040 -0.00017
Te3 -0.00105 -0.00012 -0.00008
Te4 0.00012 -0.00005 0.00008
Te5 0.00062 -0.00067 0.00011
Te6 0.00013 0.00029 -0.00104
Te7 0.00007 0.00016 -0.00003
Te8 -0.00024 -0.00021 0.00046
Te9 -0.00017 -0.00039 -0.00023
Te10 0.00020 0.00010 -0.00070
Te11 -0.00007 0.00021 -0.00003
Te12 0.00016 0.00007 0.00016
Te13 -0.00006 0.00031 -0.00044
Te14 -0.00014 0.00003 0.00002
Te15 0.00071 -0.00089 0.00012
Te16 -0.00051 0.00004 -0.00019
Te17 0.00018 -0.00027 0.00042
Te18 -0.00047 0.00013 0.00051
Te19 0.00018 0.00040 -0.00008
Te20 -0.00004 0.00001 -0.00033
Te21 -0.00002 0.00023 -0.00027
Te22 0.00013 0.00079 0.00065
Te23 -0.00034 0.00048 -0.00019
Te24 -0.00015 0.00011 -0.00009
Ta1 -0.00121 0.00109 0.00021
Ta2 -0.00004 -0.00002 -0.00049
Ta3 0.00034 0.00035 0.00144
Ta4 -0.00015 0.00024 -0.00001
Ta5 0.00059 -0.00111 0.00095
Ta6 0.00085 -0.00052 0.00015

N1 moved by 0.01500 0.00001 0.00000; energy -234438.259406
N1 -0.23632 0.06162 -0.01612
N2 -0.00021 -0.00055 0.00072
N3 0.01295 0.00440 0.00090
N4 -0.00048 0.00059 0.00103
Al1 -0.00006 0.00275 -0.00024
Al2 0.00044 0.00033 0.00032
Al3 -0.00049 0.00080 0.00026
Al4 -0.00004 -0.00038 0.00056
Al5 0.00018 0.00027 -0.00116
Al6 0.00050 -0.00132 0.00057
Al7 0.00013 0.00019 0.00045
Al8 0.00117 -0.00020 0.00124
Al9 0.00023 -0.00029 0.00064
Al10 0.00005 0.00037 -0.00135
Te1 -0.00166 0.00149 0.00000
Te2 -0.00174 0.00079 -0.00137
Te3 -0.00130 -0.00437 0.00112
Te4 0.00025 0.00005 -0.00016
Te5 0.00499 -0.00520 -0.00516
Te6 0.00271 0.00509 -0.00008
Te7 -0.00001 0.00010 0.00001
Te8 -0.00023 -0.00051 0.00022
Te9 0.00404 -0.00277 0.00765
Te10 -0.00162 -0.00127 -0.00204
Te11 -0.00014 0.00018 -0.00009
Te12 0.00004 -0.00007 -0.00004
Te13 -0.00009 0.00002 -0.00047
Te14 -0.00043 0.00018 -0.00018
Te15 0.00683 0.00536 -0.00043
Te16 -0.00014 0.00049 -0.00029
Te17 0.00171 0.00025 0.00058
Te18 -0.00282 0.00000 0.00009
Te19 0.00032 0.00046 0.00004
Te20 0.00048 0.00034 -0.00037
Te21 0.00075 0.00065 -0.00023
Te22 0.00136 0.00320 0.00155
Te23 -0.00037 0.00023 -0.00012
Te24 -0.00026 0.00016 -0.00005
Ta1 0.03959 0.00022 -0.00412
Ta2 0.02854 -0.00530 0.01347
Ta3 0.02562 -0.01176 -0.01087
Ta4 0.10127 -0.05301 0.01223
Ta5 0.00528 0.00029 0.00722
Ta6 0.00899 -0.00390 -0.00590

N1 moved by -0.01500 -0.00001 0.00000; energy -234438.259364
N1 0.23841 -0.05811 0.01400
N2 -0.00021 -0.00070 0.00042
N3 -0.01474 -0.00382 -0.00356
N4 0.00002 -0.00031 0.00049
Al1 0.00043 -0.00183 0.00040
Al2 -0.00083 -0.00052 -0.00031
Al3 0.00029 0.00027 0.00121
Al4 0.00011 0.00006 -0.00009
Al5 -0.00012 0.00011 -0.00107
Al6 -0.00059 -0.00013 -0.00093
Al7 0.00046 -0.00052 -0.00037
Al8 -0.00060 0.00044 -0.00052
Al9 -0.00012 -0.00041 0.00052
Al10 0.00031 -0.00009 -0.00099
Te1 0.00213 -0.00170 0.00044
Te2 0.00086 -0.00157 0.00113
Te3 -0.00096 0.00407 -0.00127
Te4 -0.00001 -0.00017 0.00032
Te5 -0.00376 0.00394 0.00546
Te6 -0.00254 -0.00464 -0.00197
Te7 0.00015 0.00022 -0.00007
Te8 -0.00025 0.00007 0.00069
Te9 -0.00442 0.00202 -0.00820
Te10 0.00186 0.00147 0.00066
Te11 -0.00001 0.00024 0.00002
Te12 0.00029 0.00021 0.00036
Te13 -0.00001 0.00058 -0.00043
Te14 0.00015 -0.00013 0.00022
Te15 -0.00549 -0.00745 0.00069
Te16 -0.00088 -0.00041 -0.00009
Te17 -0.00142 -0.00082 0.00028
Te18 0.00171 0.00020 0.00084
Te19 0.00005 0.00035 -0.00018
Te20 -0.00058 -0.00032 -0.00030
Te21 -0.00085 -0.00023 -0.00028
Te22 -0.00110 -0.00164 -0.00031
Te23 -0.00030 0.00073 -0.00027
Te24 -0.00005 0.00006 -0.00013
Ta1 -0.04740 0.00173 0.00468
Ta2 -0.02802 0.00605 -0.01357
Ta3 -0.02418 0.01274 0.01266
Ta4 -0.09606 0.04935 -0.01152
Ta5 -0.00428 -0.00243 -0.00534
Ta6 -0.00746 0.00305 0.00626

N1 moved by -0.00109 0.01496 0.00002; energy -234438.260315
N1 0.07658 -0.10876 -0.06546
N2 0.00031 -0.00002 0.00066
N3 -0.00495 -0.00460 0.00054
N4 -0.00066 0.00082 0.00075
Al1 -0.00041 -0.00147 0.00073
Al2 0.00036 -0.00031 0.00007
Al3 -0.00274 -0.00013 0.00097
Al4 0.00005 -0.00031 0.00063
Al5 -0.00003 -0.00007 -0.00141
Al6 0.00119 -0.00236 0.00087
Al7 -0.00053 0.00013 -0.00005
Al8 0.00229 -0.00097 0.00091
Al9 -0.00004 -0.00047 0.00092
Al10 0.00028 -0.00019 -0.00154
Te1 0.00083 0.00394 0.00648
Te2 0.00181 -0.00096 0.00122
Te3 0.00093 0.00087 -0.00183
Te4 -0.00008 0.00194 0.00053
Te5 -0.00627 0.00416 0.00229
Te6 0.00425 0.00376 -0.00005
Te7 -0.00003 0.00028 0.00011
Te8 -0.00050 -0.00017 0.00030
Te9 -0.00462 0.00183 -0.00313
Te10 0.00078 -0.00278 -0.00109
Te11 0.00018 0.00027 -0.00013
Te12 -0.00002 0.00023 0.00015
Te13 -0.00011 -0.00029 -0.00070
Te14 -0.00039 0.00013 0.00023
Te15 -0.00280 -0.00087 0.00342
Te16 -0.00041 0.00100 -0.00043
Te17 0.00375 0.00247 0.00292
Te18 0.00118 0.00034 0.00275
Te19 0.00025 0.00047 -0.00017
Te20 0.00000 -0.00011 -0.00014
Te21 0.00142 -0.00034 -0.00107
Te22 -0.00146 -0.00131 0.00116
Te23 -0.00032 0.00073 -0.00006
Te24 0.00008 -0.00001 -0.00030
Ta1 -0.00543 0.00473 0.00035
Ta2 -0.00377 0.02469 0.02160
Ta3 -0.01068 0.02188 0.03435
Ta4 -0.06540 0.04618 -0.00791
Ta5 0.00916 0.00441 0.00417
Ta6 0.00599 0.00124 -0.00359

N1 moved by 0.00109 -0.01496 -0.00002; energy -234438.260306
N1 -0.07728 0.10834 0.06280
N2 -0.00073 -0.00123 0.00049
N3 0.00367 0.00519 -0.00321
N4 0.00021 -0.00055 0.00077
Al1 0.00081 0.00242 -0.00057
Al2 -0.00077 0.00009 -0.00006
Al3 0.00255 0.00118 0.00047
Al4 0.00004 -0.00002 -0.00016
Al5 0.00009 0.00046 -0.00083
Al6 -0.00128 0.00089 -0.00120
Al7 0.00114 -0.00047 0.00011
Al8 -0.00175 0.00120 -0.00023
Al9 0.00014 -0.00024 0.00024
Al10 0.00009 0.00047 -0.00080
Te1 -0.00024 -0.00418 -0.00608
Te2 -0.00260 0.00014 -0.00138
Te3 -0.00302 -0.00119 0.00174
Te4 0.00033 -0.00210 -0.00039
Te5 0.00743 -0.00546 -0.00195
Te6 -0.00401 -0.00321 -0.00204
Te7 0.00016 0.00005 -0.00017
Te8 0.00003 -0.00024 0.00063
Te9 0.00432 -0.00270 0.00265
Te10 -0.00026 0.00290 -0.00027
Te11 -0.00032 0.00015 0.00008
Te12 0.00036 -0.00008 0.00019
Te13 -0.00001 0.00090 -0.00018
Te14 0.00011 -0.00008 -0.00017
Te15 0.00428 -0.00094 -0.00323
Te16 -0.00060 -0.00092 0.00005
Te17 -0.00329 -0.00292 -0.00192
Te18 -0.00210 -0.00016 -0.00181
Te19 0.00010 0.00034 0.00002
Te20 -0.00010 0.00014 -0.00053
Te21 -0.00137 0.00078 0.00045
Te22 0.00180 0.00294 0.00014
Te23 -0.00035 0.00023 -0.00033
Te24 -0.00039 0.00022 0.00013
Ta1 0.00421 -0.00257 0.00008
Ta2 0.00285 -0.02426 -0.02184
Ta3 0.01079 -0.02008 -0.03122
Ta4 0.06750 -0.04675 0.00803
Ta5 -0.00809 -0.00662 -0.00244
Ta6 -0.00442 -0.00204 0.00399

N1 moved by -0.00102 -0.00192 0.01484; energy -234438.258674
N1 -0.00643 -0.05651 -0.34200
N2 0.00019 0.00008 0.00114
N3 -0.00266 0.00286 -0.00447
N4 -0.00097 0.00139 0.00158
Al1 0.00009 0.00105 -0.00084
Al2 -0.00270 -0.00170 -0.00026
Al3 -0.00222 0.00005 -0.00011
Al4 0.00002 -0.00106 0.00004
Al5 -0.00013 0.00018 -0.00168
Al6 -0.00009 -0.00045 0.00210
Al7 0.00264 -0.00183 -0.00066
Al8 0.00243 -0.00154 0.00140
Al9 0.00010 -0.00126 0.00027
Al10 0.00044 0.00017 -0.00197
Te1 -0.00331 0.00575 0.01211
Te2 0.00220 0.00123 0.01525
Te3 0.00021 -0.00051 -0.00182
Te4 -0.00087 0.00012 0.00080
Te5 -0.00206 0.00333 0.00067
Te6 0.00722 0.00629 0.00324
Te7 0.00024 0.00047 0.00046
Te8 -0.00026 -0.00006 0.00044
Te9 0.00522 -0.00658 0.00440
Te10 0.00250 -0.00396 0.00829
Te11 0.00022 0.00019 0.00028
Te12 0.00093 0.00098 0.00098
Te13 -0.00004 0.00034 -0.00119
Te14 -0.00036 0.00035 -0.00053
Te15 -0.00070 -0.00135 0.00242
Te16 -0.00024 -0.00046 -0.00052
Te17 0.00237 0.00723 0.00006
Te18 -0.00112 0.00506 0.00372
Te19 -0.00008 0.00070 0.00014
Te20 0.00024 0.00086 0.00040
Te21 -0.00412 -0.00421 0.00268
Te22 -0.00431 -0.00379 0.00645
Te23 -0.00060 0.00072 -0.00007
Te24 -0.00062 0.00062 0.00056
Ta1 -0.00344 0.00182 -0.00228
Ta2 0.01247 0.04879 0.15790
Ta3 -0.01237 0.01372 0.13891
Ta4 0.01051 -0.01278 -0.01164
Ta5 0.00368 -0.00450 -0.00026
Ta6 -0.00419 -0.00181 0.00363

N1 moved by 0.00102 0.00192 -0.01484; energy -234438.258690
N1 0.00619 0.05348 0.34257
N2 -0.00059 -0.00132 0.00000
N3 0.00132 -0.00259 0.00205
N4 0.00049 -0.00109 -0.00008
Al1 0.00023 -0.00010 0.00101
Al2 0.00238 0.00154 0.00027
Al3 0.00191 0.00099 0.00157
Al4 0.00006 0.00073 0.00047
Al5 0.00018 0.00019 -0.00057
Al6 0.00011 -0.00102 -0.00240
Al7 -0.00214 0.00155 0.00074
Al8 -0.00178 0.00172 -0.00066
Al9 0.00000 0.00057 0.00092
Al10 -0.00006 0.00010 -0.00038
Te1 0.00382 -0.00580 -0.01126
Te2 -0.00302 -0.00215 -0.01588
Te3 -0.00220 0.00042 0.00167
Te4 0.00108 -0.00022 -0.00067
Te5 0.00327 -0.00465 -0.00052
Te6 -0.00716 -0.00582 -0.00538
Te7 -0.00011 -0.00015 -0.00052
Te8 -0.00024 -0.00036 0.00045
Te9 -0.00571 0.00594 -0.00488
Te10 -0.00196 0.00385 -0.00945
Te11 -0.00035 0.00023 -0.00035
Te12 -0.00063 -0.00085 -0.00067
Te13 -0.00007 0.00027 0.00026
Te14 0.00008 -0.00027 0.00060
Te15 0.00215 -0.00035 -0.00207
Te16 -0.00076 0.00059 0.00011
Te17 -0.00200 -0.00756 0.00073
Te18 0.00049 -0.00503 -0.00265
Te19 0.00045 0.00009 -0.00032
Te20 -0.00032 -0.00085 -0.00107
Te21 0.00416 0.00479 -0.00332
Te22 0.00440 0.00524 -0.00497
Te23 -0.00007 0.00025 -0.00031
Te24 0.00034 -0.00042 -0.00076
Ta1 0.00066 0.00020 0.00263
Ta2 -0.01181 -0.04363 -0.14703
Ta3 0.01350 -0.01461 -0.15021
Ta4 -0.01007 0.01287 0.01177
Ta5 -0.00234 0.00238 0.00202
Ta6 0.00615 0.00082 -0.00345

N2 moved by 0.01500 0.00001 0.00000; energy -234438.260790
N1 0.00100 0.00044 -0.00031
N2 -0.04988 -0.03122 0.01591
N3 -0.00062 0.00006 -0.00151
N4 0.00987 0.00031 0.00056
Al1 0.00011 0.00052 0.00003
Al2 -0.00045 -0.00183 -0.00179
Al3 0.01619 0.00644 0.00355
Al4 -0.00561 -0.00137 0.00036
Al5 0.01682 0.00187 -0.00565
Al6 0.00002 -0.00069 -0.00010
Al7 0.00028 0.00196 0.00213
Al8 -0.00387 0.00140 0.00151
Al9 0.01773 0.02276 -0.00944
Al10 -0.00535 0.00082 -0.00283
Te1 0.00114 0.00370 0.00426
Te2 0.00003 -0.00039 -0.00029
Te3 -0.00102 -0.00015 -0.00009
Te4 0.00002 -0.00012 0.00019
Te5 0.00058 -0.00067 0.00022
Te6 -0.00005 0.00031 -0.00097
Te7 0.00177 0.00075 0.00487
Te8 -0.00040 -0.00059 0.00100
Te9 -0.00023 -0.00040 -0.00031
Te10 0.00050 0.00001 -0.00084
Te11 -0.00453 -0.00171 0.00075
Te12 0.00192 0.00471 0.00014
Te13 -0.00010 -0.00272 -0.00347
Te14 -0.00049 -0.00020 0.00006
Te15 0.00108 -0.00102 -0.00012
Te16 -0.00058 -0.00003 -0.00015
Te17 0.00021 -0.00026 0.00049
Te18 -0.00041 0.00044 0.00070
Te19 0.00285 -0.00011 -0.00619
Te20 -0.00162 0.00189 -0.00361
Te21 -0.00004 0.00028 -0.00016
Te22 -0.00011 0.00084 0.00061
Te23 -0.00025 0.00107 -0.00068
Te24 0.00252 -0.00637 -0.00035
Ta1 -0.00094 0.00104 0.00035
Ta2 0.00008 -0.00048 -0.00284
Ta3 0.00022 0.00023 0.00163
Ta4 -0.00032 -0.00010 -0.00024
Ta5 0.00085 -0.00083 0.00268
Ta6 0.00106 -0.00058 -0.00004

N2 moved by -0.01500 -0.00001 0.00000; energy -234438.260795
N1 0.00100 -0.00060 -0.00123
N2 0.04973 0.02959 -0.01450
N3 -0.00087 0.00045 -0.00110
N4 -0.01027 -0.00002 0.00095
Al1 0.00024 0.00040 0.00014
Al2 0.00008 0.00165 0.00179
Al3 -0.01627 -0.00398 -0.00146
Al4 0.00568 0.00098 0.00015
Al5 -0.01664 -0.00105 0.00173
Al6 -0.00008 -0.00075 -0.00023
Al7 0.00028 -0.00226 -0.00205
Al8 0.00445 -0.00114 -0.00074
Al9 -0.01821 -0.02501 0.01132
Al10 0.00570 -0.00051 0.00042
Te1 -0.00063 -0.00388 -0.00378
Te2 -0.00087 -0.00040 -0.00006
Te3 -0.00107 -0.00009 -0.00006
Te4 0.00023 0.00003 -0.00003
Te5 0.00066 -0.00067 -0.00001
Te6 0.00031 0.00027 -0.00112
Te7 -0.00162 -0.00042 -0.00487
Te8 -0.00008 0.00017 -0.00008
Te9 -0.00011 -0.00038 -0.00014
Te10 -0.00009 0.00019 -0.00055
Te11 0.00440 0.00217 -0.00083
Te12 -0.00158 -0.00452 0.00019
Te13 -0.00001 0.00331 0.00257
Te14 0.00020 0.00027 -0.00002
Te15 0.00035 -0.00077 0.00036
Te16 -0.00044 0.00011 -0.00023
Te17 0.00015 -0.00027 0.00036
Te18 -0.00052 -0.00018 0.00031
Te19 -0.00251 0.00093 0.00609
Te20 0.00151 -0.00188 0.00295
Te21 0.00000 0.00019 -0.00037
Te22 0.00036 0.00074 0.00070
Te23 -0.00042 -0.00012 0.00030
Te24 -0.00282 0.00663 0.00019
Ta1 -0.00148 0.00115 0.00008
Ta2 -0.00017 0.00044 0.00186
Ta3 0.00045 0.00047 0.00125
Ta4 0.00001 0.00058 0.00021
Ta5 0.00034 -0.00139 -0.00078
Ta6 0.00064 -0.00045 0.00034

N2 moved by -0.00109 0.01496 0.00002; energy -234438.257409
N1 0.00108 0.00049 -0.00002
N2 -0.02733 -0.50452 0.07820
N3 -0.00094 0.00096 -0.00102
N4 -0.00089 -0.00747 0.00105
Al1 0.00023 0.00080 0.00003
Al2 -0.00014 0.00004 -0.00677
Al3 0.00419 0.19318 0.08027
Al4 0.00133 0.00646 0.00268
Al5 0.00040 0.04049 -0.05472
Al6 -0.00007 -0.00039 -0.00006
Al7 0.00046 0.00030 -0.00798
Al8 0.00057 0.00607 0.00150
Al9 0.02283 0.22781 -0.09375
Al10 0.00104 0.00542 -0.00090
Te1 0.00252 0.00251 0.00622
Te2 -0.00058 -0.00041 0.00251
Te3 -0.00092 0.00008 -0.00057
Te4 0.00009 0.00010 0.00015
Te5 0.00071 -0.00115 0.00067
Te6 0.00004 -0.00028 -0.00038
Te7 0.00147 -0.00287 0.00283
Te8 -0.00118 -0.00135 0.00012
Te9 -0.00015 -0.00015 0.00017
Te10 0.00023 -0.00041 -0.00046
Te11 -0.00233 0.01818 -0.01238
Te12 0.00524 0.00667 0.00112
Te13 -0.00168 0.00316 0.00505
Te14 -0.00049 0.00142 0.00182
Te15 0.00048 -0.00093 -0.00117
Te16 -0.00053 0.00005 -0.00003
Te17 0.00038 -0.00007 0.00072
Te18 -0.00052 0.00016 0.00010
Te19 -0.00107 -0.00375 0.00220
Te20 0.00247 0.00055 -0.00559
Te21 0.00000 0.00038 -0.00002
Te22 0.00041 0.00177 0.00136
Te23 0.00075 -0.00131 -0.00067
Te24 -0.00810 0.01013 0.00109
Ta1 -0.00133 0.00084 0.00065
Ta2 0.00067 -0.00067 -0.00327
Ta3 0.00036 0.00000 0.00071
Ta4 -0.00022 0.00021 0.00039
Ta5 -0.00022 -0.00180 -0.00182
Ta6 0.00077 -0.00072 -0.00004

N2 moved by 0.00109 -0.01496 -0.00002; energy -234438.257437
N1 0.00093 -0.00065 -0.00153
N2 0.02534 0.50043 -0.05795
N3 -0.00055 -0.00045 -0.00159
N4 0.00039 0.00772 0.00051
Al1 0.00012 0.00011 0.00014
Al2 -0.00023 -0.00016 0.00672
Al3 -0.00527 -0.20630 -0.08766
Al4 -0.00125 -0.00667 -0.00219
Al5 -0.00042 -0.03897 0.05148
Al6 0.00001 -0.00106 -0.00027
Al7 0.00011 -0.00054 0.00799
Al8 0.00002 -0.00587 -0.00083
Al9 -0.02029 -0.21249 0.08578
Al10 -0.00067 -0.00521 -0.00145
Te1 -0.00203 -0.00265 -0.00574
Te2 -0.00026 -0.00040 -0.00284
Te3 -0.00116 -0.00032 0.00042
Te4 0.00015 -0.00019 0.00001
Te5 0.00053 -0.00019 -0.00046
Te6 0.00022 0.00087 -0.00170
Te7 -0.00139 0.00314 -0.00299
Te8 0.00069 0.00092 0.00079
Te9 -0.00020 -0.00063 -0.00063
Te10 0.00018 0.00061 -0.00094
Te11 0.00231 -0.01816 0.01266
Te12 -0.00480 -0.00641 -0.00078
Te13 0.00158 -0.00257 -0.00598
Te14 0.00020 -0.00136 -0.00177
Te15 0.00095 -0.00087 0.00141
Te16 -0.00049 0.00004 -0.00035
Te17 -0.00002 -0.00046 0.00013
Te18 -0.00041 0.00011 0.00092
Te19 0.00151 0.00452 -0.00248
Te20 -0.00252 -0.00053 0.00484
Te21 -0.00004 0.00008 -0.00051
Te22 -0.00016 -0.00018 -0.00004
Te23 -0.00144 0.00227 0.00030
Te24 0.00763 -0.00976 -0.00125
Ta1 -0.00108 0.00134 -0.00022
Ta2 -0.00076 0.00064 0.00227
Ta3 0.00032 0.00070 0.00216
Ta4 -0.00009 0.00027 -0.00043
Ta5 0.00141 -0.00042 0.00372
Ta6 0.00092 -0.00029 0.00033

N2 moved by -0.00102 -0.00192 0.01484; energy -234438.258014
N1 0.00114 -0.00009 -0.00031
N2 0.02207 0.13588 -0.41034
N3 -0.00069 0.00007 -0.00077
N4 -0.00105 0.00149 -0.00767
Al1 0.00019 0.00048 -0.00029
Al2 -0.00084 -0.00602 0.00330
Al3 0.00078 0.05737 0.05582
Al4 0.00000 -0.00039 0.00357
Al5 -0.00542 -0.06012 0.25178
Al6 -0.00015 -0.00078 -0.00092
Al7 0.00060 -0.00649 0.00396
Al8 0.00098 0.00041 0.00370
Al9 -0.01351 -0.11872 0.07495
Al10 -0.00033 0.00073 0.00593
Te1 0.00232 0.00449 0.00116
Te2 -0.00036 0.00110 -0.00068
Te3 -0.00167 -0.00111 -0.00008
Te4 0.00071 0.00043 0.00016
Te5 0.00070 -0.00090 -0.00017
Te6 0.00001 -0.00018 -0.00105
Te7 0.00539 0.00310 0.00650
Te8 0.00097 -0.00036 -0.00099
Te9 -0.00002 -0.00028 -0.00012
Te10 0.00009 0.00065 -0.00046
Te11 0.00178 -0.01246 0.00378
Te12 -0.00020 -0.00013 -0.00301
Te13 -0.00165 0.00545 0.00190
Te14 0.00002 0.00067 0.00054
Te15 0.00077 -0.00175 -0.00186
Te16 -0.00040 0.00034 0.00010
Te17 -0.00004 -0.00106 0.00018
Te18 -0.00075 -0.00041 -0.00033
Te19 -0.00577 0.00318 0.00704
Te20 -0.00504 -0.00773 0.01072
Te21 0.00010 0.00043 -0.00023
Te22 0.00034 0.00244 0.00189
Te23 -0.00167 0.00077 -0.00093
Te24 0.00073 -0.00089 -0.00524
Ta1 -0.00114 0.00196 0.00045
Ta2 0.00019 -0.00081 -0.00164
Ta3 -0.00001 0.00000 0.00041
Ta4 -0.00002 0.00150 0.00141
Ta5 0.00034 -0.00145 -0.00069
Ta6 0.00051 -0.00083 -0.00149

N2 moved by 0.00102 0.00192 -0.01484; energy -234438.258105
N1 0.00086 -0.00005 -0.00123
N2 -0.02250 -0.13605 0.38875
N3 -0.00080 0.00045 -0.00184
N4 0.00056 -0.00121 0.00917
Al1 0.00016 0.00044 0.00046
Al2 0.00048 0.00580 -0.00326
Al3 -0.00117 -0.05717 -0.05335
Al4 0.00007 0.00008 -0.00310
Al5 0.00516 0.05519 -0.23262
Al6 0.00009 -0.00067 0.00059
Al7 -0.00004 0.00614 -0.00385
Al8 -0.00040 -0.00019 -0.00301
Al9 0.01400 0.12330 -0.07373
Al10 0.00071 -0.00044 -0.00818
Te1 -0.00181 -0.00462 -0.00056
Te2 -0.00047 -0.00188 0.00034
Te3 -0.00041 0.00086 -0.00006
Te4 -0.00046 -0.00052 -0.00001
Te5 0.00054 -0.00044 0.00038
Te6 0.00025 0.00075 -0.00105
Te7 -0.00516 -0.00272 -0.00644
Te8 -0.00147 -0.00006 0.00191
Te9 -0.00032 -0.00049 -0.00034
Te10 0.00032 -0.00045 -0.00093
Te11 -0.00186 0.01266 -0.00384
Te12 0.00051 0.00024 0.00332
Te13 0.00156 -0.00485 -0.00273
Te14 -0.00030 -0.00059 -0.00049
Te15 0.00064 -0.00006 0.00208
Te16 -0.00063 -0.00025 -0.00048
Te17 0.00040 0.00053 0.00068
Te18 -0.00019 0.00066 0.00133
Te19 0.00600 -0.00234 -0.00706
Te20 0.00504 0.00782 -0.01156
Te21 -0.00014 0.00003 -0.00030
Te22 -0.00008 -0.00084 -0.00057
Te23 0.00099 0.00017 0.00054
Te24 -0.00100 0.00104 0.00506
Ta1 -0.00128 0.00023 -0.00002
Ta2 -0.00028 0.00076 0.00062
Ta3 0.00068 0.00069 0.00247
Ta4 -0.00029 -0.00100 -0.00144
Ta5 0.00084 -0.00078 0.00257
Ta6 0.00119 -0.00020 0.00178

N3 moved by 0.01500 0.00001 0.00000; energy -234438.259406
N1 0.01507 -0.00337 -0.00230
N2 -0.00008 -0.00081 0.00062
N3 -0.23274 -0.04768 0.01638
N4 -0.00061 -0.00050 0.00088
Al1 -0.00038 -0.00134 0.00036
Al2 0.00020 -0.00043 -0.00057
Al3 -0.00078 0.00042 0.00102
Al4 0.00009 -0.00004 -0.00034
Al5 -0.00017 0.00021 -0.00109
Al6 0.00127 0.00044 -0.00083
Al7 0.00020 -0.00051 -0.00042
Al8 0.00137 0.00100 -0.00075
Al9 -0.00002 -0.00035 0.00034
Al10 0.00039 0.00008 -0.00114
Te1 0.00037 0.00022 0.00034
Te2 -0.00072 -0.00064 0.00022
Te3 0.00006 0.01184 -0.00192
Te4 0.00013 -0.00080 0.00055
Te5 0.00527 0.00540 0.00729
Te6 -0.00028 -0.00384 0.00033
Te7 0.00000 0.00027 0.00010
Te8 -0.00029 -0.00044 0.00122
Te9 0.00342 0.00023 -0.00756
Te10 -0.00099 0.00010 -0.00049
Te11 0.00000 0.00021 0.00017
Te12 -0.00001 0.00019 0.00046
Te13 -0.00226 -0.00219 0.00002
Te14 -0.00147 -0.00116 0.00091
Te15 0.00202 -0.01323 0.00189
Te16 -0.00068 -0.00015 -0.00010
Te17 0.00174 -0.00216 0.00007
Te18 -0.00231 -0.00040 0.00079
Te19 0.00015 0.00033 -0.00013
Te20 0.00027 -0.00015 0.00005
Te21 0.00103 -0.00098 0.00089
Te22 0.00017 -0.00133 -0.00099
Te23 -0.00035 0.00061 -0.00039
Te24 -0.00025 0.00004 -0.00008
Ta1 0.05646 -0.00676 0.00410
Ta2 0.00640 -0.00039 -0.00496
Ta3 0.01007 0.00563 0.00629
Ta4 0.07856 0.04200 -0.00898
Ta5 0.03167 0.00929 -0.00873
Ta6 0.02801 0.01114 -0.00349

N3 moved by -0.01500 -0.00001 0.00000; energy -234438.259452
N1 -0.01263 0.00326 0.00067
N2 -0.00033 -0.00044 0.00053
N3 0.22999 0.05246 -0.02025
N4 0.00015 0.00079 0.00065
Al1 0.00074 0.00226 -0.00019
Al2 -0.00055 0.00024 0.00057
Al3 0.00051 0.00065 0.00043
Al4 -0.00002 -0.00029 0.00082
Al5 0.00023 0.00018 -0.00115
Al6 -0.00133 -0.00186 0.00050
Al7 0.00033 0.00018 0.00050
Al8 -0.00075 -0.00077 0.00145
Al9 0.00012 -0.00035 0.00083
Al10 -0.00003 0.00019 -0.00121
Te1 0.00016 -0.00036 0.00018
Te2 -0.00012 -0.00018 -0.00056
Te3 -0.00226 -0.01226 0.00186
Te4 0.00012 0.00065 -0.00041
Te5 -0.00399 -0.00659 -0.00694
Te6 0.00053 0.00426 -0.00243
Te7 0.00013 0.00005 -0.00016
Te8 -0.00018 0.00001 -0.00030
Te9 -0.00370 -0.00099 0.00696
Te10 0.00155 0.00010 -0.00089
Te11 -0.00014 0.00021 -0.00025
Te12 0.00033 -0.00005 -0.00013
Te13 0.00220 0.00273 -0.00100
Te14 0.00122 0.00127 -0.00077
Te15 -0.00071 0.01115 -0.00162
Te16 -0.00034 0.00023 -0.00029
Te17 -0.00134 0.00157 0.00079
Te18 0.00165 0.00059 0.00018
Te19 0.00022 0.00049 -0.00001
Te20 -0.00037 0.00017 -0.00072
Te21 -0.00101 0.00137 -0.00141
Te22 0.00019 0.00289 0.00232
Te23 -0.00031 0.00035 0.00000
Te24 -0.00004 0.00018 -0.00009
Ta1 -0.05372 0.00811 -0.00340
Ta2 -0.00642 0.00042 0.00406
Ta3 -0.00931 -0.00466 -0.00336
Ta4 -0.08254 -0.04520 0.00983
Ta5 -0.03124 -0.01110 0.01133
Ta6 -0.02697 -0.01192 0.00307

N3 moved by -0.00109 0.01496 0.00002; energy -234438.260234
N1 0.00398 -0.00439 0.00171
N2 -0.00041 0.00007 0.00046
N3 -0.03258 -0.12808 -0.05753
N4 -0.00001 0.00065 0.00049
Al1 0.00047 -0.00091 0.00065
Al2 -0.00023 -0.00060 0.00049
Al3 0.00167 -0.00024 0.00057
Al4 0.00022 -0.00022 0.00085
Al5 0.00005 -0.00010 -0.00124
Al6 -0.00130 -0.00338 0.00096
Al7 0.00066 0.00000 0.00008
Al8 -0.00095 -0.00141 0.00068
Al9 -0.00015 -0.00051 0.00119
Al10 0.00011 -0.00004 -0.00110
Te1 0.00016 -0.00066 0.00053
Te2 -0.00012 -0.00046 -0.00028
Te3 -0.00168 0.00499 -0.00106
Te4 -0.00005 -0.00030 -0.00105
Te5 0.00718 0.00311 0.00299
Te6 -0.00033 0.00376 -0.00282
Te7 0.00018 0.00019 -0.00005
Te8 -0.00099 -0.00033 -0.00001
Te9 0.00352 0.00053 -0.00164
Te10 0.00019 -0.00468 -0.00121
Te11 -0.00016 0.00038 0.00044
Te12 0.00014 0.00018 0.00000
Te13 -0.00050 0.00355 0.00478
Te14 -0.00271 -0.00033 0.00309
Te15 -0.00733 0.00874 -0.00108
Te16 -0.00061 0.00131 -0.00055
Te17 -0.00389 0.00277 0.00439
Te18 -0.00239 0.00099 0.00333
Te19 0.00017 0.00046 -0.00006
Te20 0.00071 -0.00012 -0.00036
Te21 -0.00216 0.00011 -0.00311
Te22 0.00112 -0.00017 0.00377
Te23 -0.00051 0.00048 -0.00010
Te24 -0.00032 0.00009 -0.00050
Ta1 -0.02358 0.00585 -0.00211
Ta2 -0.00604 0.00780 0.00138
Ta3 -0.00676 0.00030 -0.00320
Ta4 0.05885 0.04463 -0.00983
Ta5 0.00272 0.02676 0.01243
Ta6 0.01367 0.02923 0.04361

N3 moved by 0.00109 -0.01496 -0.00002; energy -234438.260217
N1 -0.00222 0.00432 -0.00336
N2 0.00000 -0.00133 0.00069
N3 0.03348 0.12757 0.05436
N4 -0.00047 -0.00038 0.00103
Al1 -0.00016 0.00186 -0.00051
Al2 -0.00007 0.00039 -0.00049
Al3 -0.00196 0.00130 0.00087
Al4 -0.00015 -0.00011 -0.00037
Al5 0.00000 0.00049 -0.00100
Al6 0.00128 0.00191 -0.00130
Al7 -0.00017 -0.00034 -0.00001
Al8 0.00161 0.00167 0.00000
Al9 0.00026 -0.00019 -0.00005
Al10 0.00026 0.00032 -0.00125
Te1 0.00036 0.00052 -0.00001
Te2 -0.00071 -0.00035 -0.00006
Te3 -0.00037 -0.00530 0.00099
Te4 0.00029 0.00020 0.00122
Te5 -0.00590 -0.00448 -0.00262
Te6 0.00057 -0.00329 0.00076
Te7 -0.00005 0.00014 -0.00001
Te8 0.00051 -0.00009 0.00094
Te9 -0.00392 -0.00139 0.00115
Te10 0.00010 0.00485 -0.00017
Te11 0.00002 0.00004 -0.00052
Te12 0.00017 -0.00003 0.00033
Te13 0.00031 -0.00308 -0.00580
Te14 0.00244 0.00037 -0.00286
Te15 0.00900 -0.01075 0.00135
Te16 -0.00040 -0.00125 0.00016
Te17 0.00414 -0.00322 -0.00337
Te18 0.00142 -0.00085 -0.00243
Te19 0.00020 0.00035 -0.00009
Te20 -0.00081 0.00015 -0.00028
Te21 0.00204 0.00032 0.00244
Te22 -0.00092 0.00178 -0.00250
Te23 -0.00015 0.00048 -0.00030
Te24 0.00003 0.00013 0.00033
Ta1 0.02061 -0.00308 0.00248
Ta2 0.00610 -0.00795 -0.00250
Ta3 0.00766 0.00058 0.00627
Ta4 -0.06156 -0.04507 0.00996
Ta5 -0.00096 -0.02836 -0.01022
Ta6 -0.01191 -0.02885 -0.04325

N3 moved by -0.00102 -0.00192 0.01484; energy -234438.258536
N1 0.00158 0.00263 -0.00380
N2 -0.00040 -0.00043 0.00113
N3 0.04095 -0.03394 -0.35399
N4 0.00027 0.00152 0.00145
Al1 0.00020 0.00021 -0.00134
Al2 0.00215 -0.00158 0.00006
Al3 0.00094 0.00018 -0.00006
Al4 0.00006 -0.00123 0.00035
Al5 -0.00009 0.00013 -0.00142
Al6 0.00033 -0.00042 0.00049
Al7 -0.00181 -0.00147 -0.00011
Al8 -0.00147 -0.00183 0.00175
Al9 0.00032 -0.00093 -0.00032
Al10 0.00026 -0.00002 -0.00187
Te1 0.00045 -0.00011 0.00003
Te2 -0.00040 -0.00003 -0.00037
Te3 0.00066 -0.00336 -0.00284
Te4 -0.00020 0.00070 0.00211
Te5 0.00374 0.00397 0.00014
Te6 -0.00627 0.00650 0.00027
Te7 0.00000 0.00046 0.00047
Te8 -0.00018 -0.00017 0.00079
Te9 -0.00718 -0.00505 0.00476
Te10 -0.00106 -0.00267 0.00513
Te11 0.00008 0.00029 0.00003
Te12 -0.00064 0.00081 0.00092
Te13 0.00680 0.00714 0.01104
Te14 -0.00293 0.00264 0.01547
Te15 0.00433 -0.00447 0.00014
Te16 -0.00070 0.00060 0.00048
Te17 -0.00424 0.00586 0.00166
Te18 0.00001 0.00597 0.00483
Te19 0.00041 0.00062 0.00006
Te20 0.00013 0.00100 0.00035
Te21 0.00430 -0.00408 0.00577
Te22 0.00415 -0.00489 0.00391
Te23 -0.00032 0.00056 0.00039
Te24 0.00034 0.00066 0.00046
Ta1 -0.00436 0.00050 -0.00467
Ta2 -0.00632 -0.00396 -0.00216
Ta3 0.01141 0.00058 0.00220
Ta4 -0.02672 -0.02080 -0.01096
Ta5 -0.02560 0.03948 0.16949
Ta6 0.00703 0.00843 0.14780

N3 moved by 0.00102 0.00192 -0.01484; energy -234438.258576
N1 0.00008 -0.00304 0.00231
N2 -0.00002 -0.00082 -0.00002
N3 -0.03968 0.03312 0.35265
N4 -0.00073 -0.00121 0.00001
Al1 0.00017 0.00070 0.00147
Al2 -0.00256 0.00142 -0.00004
Al3 -0.00109 0.00085 0.00152
Al4 0.00002 0.00093 0.00018
Al5 0.00014 0.00025 -0.00080
Al6 -0.00044 -0.00109 -0.00079
Al7 0.00240 0.00118 0.00022
Al8 0.00201 0.00198 -0.00099
Al9 -0.00022 0.00024 0.00152
Al10 0.00012 0.00029 -0.00046
Te1 0.00005 -0.00006 0.00042
Te2 -0.00044 -0.00077 0.00005
Te3 -0.00277 0.00336 0.00262
Te4 0.00040 -0.00075 -0.00198
Te5 -0.00251 -0.00528 0.00004
Te6 0.00675 -0.00611 -0.00247
Te7 0.00013 -0.00014 -0.00055
Te8 -0.00034 -0.00026 0.00011
Te9 0.00703 0.00445 -0.00533
Te10 0.00136 0.00259 -0.00633
Te11 -0.00022 0.00013 -0.00009
Te12 0.00098 -0.00069 -0.00062
Te13 -0.00682 -0.00645 -0.01149
Te14 0.00271 -0.00272 -0.01567
Te15 -0.00308 0.00279 0.00004
Te16 -0.00033 -0.00051 -0.00087
Te17 0.00456 -0.00617 -0.00088
Te18 -0.00129 -0.00596 -0.00369
Te19 -0.00005 0.00017 -0.00025
Te20 -0.00018 -0.00096 -0.00098
Te21 -0.00439 0.00462 -0.00644
Te22 -0.00375 0.00634 -0.00236
Te23 -0.00036 0.00041 -0.00077
Te24 -0.00065 -0.00046 -0.00067
Ta1 0.00222 0.00218 0.00484
Ta2 0.00626 0.00389 0.00109
Ta3 -0.01078 0.00017 0.00069
Ta4 0.02479 0.02031 0.01092
Ta5 0.02574 -0.03717 -0.15412
Ta6 -0.00526 -0.01175 -0.16203

N4 moved by 0.01500 0.00001 0.00000; energy -234438.260785
N1 0.00076 -0.00053 -0.00158
N2 0.00983 -0.00055 0.00046
N3 -0.00112 0.00046 -0.00080
N4 -0.05061 -0.02440 0.02055
Al1 0.00025 0.00046 0.00009
Al2 -0.00025 0.00174 0.00145
Al3 -0.00444 -0.00054 -0.00020
Al4 0.01824 0.01127 -0.00330
Al5 -0.00514 0.00016 0.00029
Al6 -0.00009 -0.00072 -0.00019
Al7 0.00006 -0.00236 -0.00204
Al8 0.01718 0.00259 0.00342
Al9 -0.00567 0.00149 -0.00028
Al10 0.01707 0.00775 -0.02040
Te1 0.00093 -0.00323 -0.00480
Te2 -0.00085 -0.00035 -0.00005
Te3 -0.00100 -0.00004 -0.00006
Te4 0.00014 -0.00002 -0.00010
Te5 0.00074 -0.00072 0.00008
Te6 0.00025 0.00029 -0.00104
Te7 0.00175 -0.00081 -0.00466
Te8 -0.00464 -0.00081 0.00259
Te9 -0.00013 -0.00034 -0.00011
Te10 0.00005 0.00009 -0.00066
Te11 -0.00060 -0.00032 0.00045
Te12 0.00135 -0.00459 0.00018
Te13 0.00028 0.00252 0.00398
Te14 0.00046 0.00019 0.00013
Te15 0.00051 -0.00090 0.00026
Te16 -0.00044 0.00015 -0.00029
Te17 0.00008 -0.00024 0.00038
Te18 -0.00053 -0.00020 0.00042
Te19 0.00320 0.00162 0.00625
Te20 -0.00009 0.00039 -0.00076
Te21 -0.00002 0.00020 -0.00035
Te22 0.00044 0.00080 0.00065
Te23 -0.00186 0.00331 -0.00253
Te24 0.00213 0.00568 -0.00029
Ta1 -0.00125 0.00104 0.00014
Ta2 0.00079 0.00024 0.00206
Ta3 0.00050 0.00046 0.00139
Ta4 0.00018 0.00054 0.00024
Ta5 0.00101 -0.00122 -0.00126
Ta6 0.00056 -0.00055 0.00030

N4 moved by -0.01500 -0.00001 0.00000; energy -234438.260792
N1 0.00125 0.00038 0.00004
N2 -0.01031 -0.00070 0.00069
N3 -0.00036 0.00006 -0.00181
N4 0.04998 0.02477 -0.01924
Al1 0.00011 0.00046 0.00008
Al2 -0.00011 -0.00193 -0.00143
Al3 0.00422 0.00166 0.00168
Al4 -0.01850 -0.01314 0.00432
Al5 0.00520 0.00023 -0.00259
Al6 0.00003 -0.00072 -0.00014
Al7 0.00049 0.00205 0.00212
Al8 -0.01653 -0.00162 -0.00142
Al9 0.00579 -0.00225 0.00149
Al10 -0.01624 -0.00683 0.01635
Te1 -0.00041 0.00306 0.00530
Te2 0.00002 -0.00045 -0.00029
Te3 -0.00109 -0.00020 -0.00009
Te4 0.00011 -0.00007 0.00025
Te5 0.00049 -0.00062 0.00013
Te6 0.00000 0.00029 -0.00105
Te7 -0.00163 0.00115 0.00465
Te8 0.00415 0.00038 -0.00161
Te9 -0.00022 -0.00043 -0.00034
Te10 0.00036 0.00011 -0.00074
Te11 0.00045 0.00075 -0.00052
Te12 -0.00104 0.00478 0.00014
Te13 -0.00040 -0.00193 -0.00488
Te14 -0.00074 -0.00013 -0.00008
Te15 0.00092 -0.00089 -0.00002
Te16 -0.00059 -0.00007 -0.00009
Te17 0.00028 -0.00029 0.00047
Te18 -0.00040 0.00046 0.00059
Te19 -0.00283 -0.00079 -0.00636
Te20 0.00000 -0.00037 0.00009
Te21 -0.00002 0.00027 -0.00018
Te22 -0.00018 0.00078 0.00065
Te23 0.00121 -0.00234 0.00213
Te24 -0.00241 -0.00542 0.00011
Ta1 -0.00116 0.00114 0.00029
Ta2 -0.00088 -0.00028 -0.00305
Ta3 0.00017 0.00023 0.00148
Ta4 -0.00049 -0.00005 -0.00026
Ta5 0.00017 -0.00100 0.00316
Ta6 0.00114 -0.00048 -0.00001

N4 moved by -0.00109 0.01496 0.00002; energy -234438.258236
N1 0.00147 0.00067 0.00066
N2 -0.00075 -0.00822 0.00096
N3 -0.00136 0.00071 0.00005
N4 -0.02144 -0.39685 0.06232
Al1 0.00000 0.00075 0.00039
Al2 0.00020 0.00003 -0.00650
Al3 0.00013 0.00427 0.00216
Al4 0.01206 0.23676 -0.06550
Al5 0.00067 0.00339 -0.00076
Al6 0.00010 -0.00050 -0.00033
Al7 0.00015 0.00112 -0.00636
Al8 0.00087 0.08051 0.08993
Al9 0.00139 0.00607 0.00241
Al10 0.00552 0.05196 -0.07847
Te1 -0.00189 0.00331 0.00934
Te2 -0.00047 -0.00014 0.00190
Te3 -0.00127 -0.00017 -0.00115
Te4 0.00020 0.00038 0.00045
Te5 0.00068 -0.00074 0.00010
Te6 0.00019 0.00017 -0.00075
Te7 -0.00099 -0.00215 0.00215
Te8 -0.00156 0.00088 -0.01111
Te9 -0.00014 0.00004 -0.00010
Te10 0.00027 0.00041 0.00031
Te11 -0.00111 -0.00100 -0.00036
Te12 -0.00536 0.00829 0.00146
Te13 0.00121 0.00285 0.00683
Te14 -0.00007 -0.00007 0.00270
Te15 0.00092 -0.00085 -0.00018
Te16 -0.00058 -0.00007 -0.00001
Te17 0.00034 -0.00019 0.00067
Te18 -0.00045 0.00026 0.00014
Te19 0.00053 -0.00417 0.00094
Te20 0.00165 -0.00133 -0.00004
Te21 -0.00001 0.00041 0.00001
Te22 0.00011 0.00021 0.00029
Te23 0.00412 0.00887 -0.00904
Te24 0.00484 0.00597 0.00082
Ta1 -0.00135 0.00062 0.00058
Ta2 -0.00119 -0.00072 -0.00492
Ta3 0.00013 -0.00003 0.00079
Ta4 -0.00022 0.00015 0.00078
Ta5 0.00155 -0.00100 -0.00276
Ta6 0.00089 -0.00086 -0.00080

N4 moved by 0.00109 -0.01496 -0.00002; energy -234438.258326
N1 0.00054 -0.00083 -0.00221
N2 0.00037 0.00695 0.00019
N3 -0.00013 -0.00020 -0.00266
N4 0.01969 0.37783 -0.05021
Al1 0.00035 0.00017 -0.00022
Al2 -0.00056 -0.00018 0.00645
Al3 -0.00036 -0.00324 -0.00071
Al4 -0.01028 -0.21841 0.05930
Al5 -0.00060 -0.00303 -0.00147
Al6 -0.00017 -0.00095 0.00001
Al7 0.00040 -0.00139 0.00639
Al8 -0.00046 -0.08107 -0.09390
Al9 -0.00129 -0.00667 -0.00122
Al10 -0.00531 -0.05038 0.07717
Te1 0.00244 -0.00345 -0.00885
Te2 -0.00036 -0.00066 -0.00224
Te3 -0.00083 -0.00008 0.00101
Te4 0.00004 -0.00047 -0.00029
Te5 0.00056 -0.00060 0.00011
Te6 0.00006 0.00042 -0.00133
Te7 0.00113 0.00244 -0.00224
Te8 0.00105 -0.00136 0.01190
Te9 -0.00020 -0.00082 -0.00035
Te10 0.00013 -0.00021 -0.00170
Te11 0.00098 0.00141 0.00030
Te12 0.00555 -0.00798 -0.00111
Te13 -0.00135 -0.00224 -0.00774
Te14 -0.00021 0.00013 -0.00264
Te15 0.00051 -0.00094 0.00043
Te16 -0.00045 0.00016 -0.00037
Te17 0.00002 -0.00034 0.00018
Te18 -0.00048 0.00001 0.00087
Te19 -0.00021 0.00494 -0.00117
Te20 -0.00173 0.00134 -0.00063
Te21 -0.00003 0.00005 -0.00054
Te22 0.00014 0.00137 0.00101
Te23 -0.00487 -0.00800 0.00872
Te24 -0.00503 -0.00567 -0.00101
Ta1 -0.00106 0.00156 -0.00015
Ta2 0.00110 0.00070 0.00392
Ta3 0.00054 0.00073 0.00209
Ta4 -0.00009 0.00033 -0.00081
Ta5 -0.00037 -0.00122 0.00465
Ta6 0.00081 -0.00017 0.00109

N4 moved by -0.00102 -0.00192 0.01484; energy -234438.257247
N1 0.00123 -0.00013 -0.00004
N2 -0.00109 0.00064 -0.00789
N3 -0.00053 -0.00007 -0.00082
N4 0.02705 0.11682 -0.51458
Al1 -0.00025 0.00049 -0.00075
Al2 0.00001 -0.00634 0.00241
Al3 0.00067 0.00195 0.00793
Al4 -0.00692 -0.09344 0.05500
Al5 -0.00025 0.00199 0.00527
Al6 0.00026 -0.00086 -0.00083
Al7 -0.00008 -0.00712 0.00392
Al8 0.00051 0.07707 0.16020
Al9 -0.00034 -0.00093 0.00610
Al10 -0.02067 -0.09141 0.25257
Te1 -0.00230 0.00392 0.00212
Te2 -0.00030 0.00098 -0.00008
Te3 -0.00137 -0.00177 0.00055
Te4 0.00061 0.00049 0.00010
Te5 0.00072 -0.00075 -0.00001
Te6 -0.00007 0.00011 -0.00143
Te7 -0.00522 0.00335 0.00728
Te8 0.00398 -0.01054 0.02507
Te9 -0.00005 -0.00035 0.00000
Te10 0.00046 0.00087 0.00029
Te11 0.00088 0.00020 -0.00130
Te12 -0.00026 0.00134 -0.00412
Te13 0.00181 0.00304 0.00077
Te14 -0.00038 0.00171 -0.00033
Te15 0.00006 -0.00184 -0.00139
Te16 -0.00033 0.00001 0.00024
Te17 -0.00002 -0.00073 0.00017
Te18 -0.00063 -0.00065 -0.00014
Te19 0.00810 0.00404 0.00805
Te20 -0.00243 0.00043 -0.00295
Te21 0.00001 0.00042 -0.00018
Te22 0.00046 0.00176 0.00147
Te23 -0.00313 -0.00598 0.00324
Te24 -0.00036 -0.00014 -0.00450
Ta1 -0.00099 0.00205 0.00016
Ta2 -0.00029 -0.00047 -0.00195
Ta3 -0.00005 0.00021 -0.00004
Ta4 -0.00014 0.00193 0.00198
Ta5 0.00065 -0.00142 0.00003
Ta6 0.00094 -0.00088 -0.00161

N4 moved by 0.00102 0.00192 -0.01484; energy -234438.257296
N1 0.00078 -0.00002 -0.00149
N2 0.00071 -0.00183 0.00899
N3 -0.00097 0.00059 -0.00178
N4 -0.02548 -0.10205 0.50343
Al1 0.00060 0.00043 0.00092
Al2 -0.00038 0.00610 -0.00233
Al3 -0.00089 -0.00094 -0.00648
Al4 0.00706 0.09521 -0.05345
Al5 0.00031 -0.00160 -0.00739
Al6 -0.00032 -0.00058 0.00050
Al7 0.00064 0.00676 -0.00377
Al8 -0.00029 -0.08466 -0.16830
Al9 0.00042 0.00022 -0.00499
Al10 0.01940 0.08295 -0.23449
Te1 0.00284 -0.00408 -0.00152
Te2 -0.00053 -0.00177 -0.00028
Te3 -0.00073 0.00152 -0.00070
Te4 -0.00036 -0.00058 0.00005
Te5 0.00051 -0.00059 0.00022
Te6 0.00031 0.00047 -0.00067
Te7 0.00523 -0.00296 -0.00719
Te8 -0.00460 0.01042 -0.02468
Te9 -0.00030 -0.00042 -0.00045
Te10 -0.00006 -0.00066 -0.00168
Te11 -0.00102 0.00022 0.00122
Te12 0.00064 -0.00131 0.00441
Te13 -0.00193 -0.00242 -0.00158
Te14 0.00011 -0.00163 0.00037
Te15 0.00137 0.00004 0.00164
Te16 -0.00070 0.00008 -0.00063
Te17 0.00038 0.00020 0.00068
Te18 -0.00030 0.00089 0.00113
Te19 -0.00757 -0.00316 -0.00806
Te20 0.00236 -0.00040 0.00228
Te21 -0.00005 0.00005 -0.00035
Te22 -0.00021 -0.00019 -0.00018
Te23 0.00240 0.00680 -0.00360
Te24 -0.00001 0.00024 0.00432
Ta1 -0.00143 0.00013 0.00026
Ta2 0.00019 0.00042 0.00093
Ta3 0.00072 0.00048 0.00292
Ta4 -0.00017 -0.00143 -0.00200
Ta5 0.00054 -0.00081 0.00183
Ta6 0.00076 -0.00015 0.00191

Al1 moved by 0.01500 0.00001 0.00000; energy -234438.260167
N1 0.00077 -0.00071 -0.00094
N2 -0.00027 -0.00057 0.00059
N3 -0.00132 0.00054 -0.00130
N4 -0.00016 -0.00003 0.00031
Al1 -0.13322 0.01322 -0.00216
Al2 0.00032 -0.00057 -0.00011
Al3 -0.00075 0.00061 0.00082
Al4 -0.00010 -0.00014 0.00040
Al5 0.00041 0.00016 -0.00084
Al6 0.01863 0.00147 -0.00073
Al7 -0.00041 -0.00008 0.00007
Al8 0.00086 0.00014 0.00048
Al9 0.00019 -0.00040 0.00058
Al10 -0.00021 0.00040 -0.00099
Te1 0.00083 -0.00022 0.00115
Te2 -0.00004 -0.00083 -0.00052
Te3 0.00104 0.00768 0.00820
Te4 0.04811 0.03662 -0.01998
Te5 0.01015 -0.00202 0.00287
Te6 0.00065 0.00162 -0.00176
Te7 0.00000 0.00019 0.00001
Te8 -0.00061 -0.00020 0.00032
Te9 0.00972 -0.00390 -0.00333
Te10 -0.00029 -0.00240 -0.00078
Te11 0.00001 0.00022 -0.00023
Te12 0.00009 0.00019 0.00002
Te13 0.00016 0.00017 -0.00130
Te14 0.00016 0.00071 0.00038
Te15 -0.00257 -0.00701 -0.00116
Te16 0.05567 -0.04581 0.01810
Te17 -0.00151 -0.00091 0.00072
Te18 0.00028 -0.00013 0.00058
Te19 0.00031 0.00045 -0.00011
Te20 0.00017 -0.00009 -0.00006
Te21 -0.00087 -0.00041 -0.00026
Te22 0.00113 0.00234 0.00022
Te23 -0.00023 0.00046 -0.00020
Te24 0.00002 0.00010 -0.00005
Ta1 -0.00066 0.00088 0.00055
Ta2 -0.00285 0.00134 0.00153
Ta3 -0.00285 0.00150 -0.00104
Ta4 0.00259 -0.00171 0.00013
Ta5 -0.00191 -0.00179 -0.00213
Ta6 -0.00144 -0.00112 0.00197

Al1 moved by -0.01500 -0.00001 0.00000; energy -234438.260161
N1 0.00125 0.00055 -0.00061
N2 -0.00014 -0.00067 0.00056
N3 -0.00019 -0.00001 -0.00132
N4 -0.00031 0.00031 0.00121
Al1 0.13390 -0.01771 0.00417
Al2 -0.00069 0.00039 0.00012
Al3 0.00052 0.00045 0.00063
Al4 0.00018 -0.00019 0.00008
Al5 -0.00036 0.00021 -0.00140
Al6 -0.01875 -0.00289 0.00038
Al7 0.00097 -0.00022 0.00001
Al8 -0.00027 0.00008 0.00022
Al9 -0.00009 -0.00030 0.00060
Al10 0.00058 -0.00013 -0.00136
Te1 -0.00030 0.00007 -0.00064
Te2 -0.00079 0.00003 0.00018
Te3 -0.00306 -0.00782 -0.00831
Te4 -0.04587 -0.03461 0.01943
Te5 -0.00894 0.00094 -0.00311
Te6 -0.00042 -0.00105 -0.00032
Te7 0.00012 0.00013 -0.00006
Te8 0.00014 -0.00023 0.00060
Te9 -0.01012 0.00348 0.00315
Te10 0.00068 0.00260 -0.00061
Te11 -0.00015 0.00020 0.00016
Te12 0.00023 -0.00005 0.00030
Te13 -0.00029 0.00045 0.00042
Te14 -0.00044 -0.00065 -0.00033
Te15 0.00400 0.00522 0.00138
Te16 -0.05891 0.04853 -0.01944
Te17 0.00187 0.00040 0.00015
Te18 -0.00122 0.00040 0.00043
Te19 0.00005 0.00036 -0.00004
Te20 -0.00026 0.00011 -0.00060
Te21 0.00083 0.00088 -0.00029
Te22 -0.00087 -0.00075 0.00109
Te23 -0.00044 0.00050 -0.00018
Te24 -0.00032 0.00011 -0.00013
Ta1 -0.00175 0.00132 -0.00014
Ta2 0.00274 -0.00139 -0.00251
Ta3 0.00351 -0.00083 0.00392
Ta4 -0.00289 0.00217 -0.00014
Ta5 0.00311 -0.00047 0.00403
Ta6 0.00315 0.00008 -0.00166

Al1 moved by -0.00109 0.01496 0.00002; energy -234438.259999
N1 0.00330 -0.00180 -0.00026
N2 -0.00014 -0.00028 0.00064
N3 -0.00251 -0.00127 -0.00188
N4 -0.00024 0.00045 0.00086
Al1 0.02581 -0.15450 0.02601
Al2 -0.00026 0.00082 0.00070
Al3 -0.00007 -0.00030 0.00079
Al4 0.00024 0.00016 0.00052
Al5 -0.00006 -0.00026 -0.00143
Al6 -0.00300 -0.01625 0.00422
Al7 0.00036 0.00061 0.00014
Al8 0.00019 -0.00049 -0.00037
Al9 -0.00016 -0.00022 0.00085
Al10 0.00023 -0.00053 -0.00132
Te1 0.00105 0.00003 0.00069
Te2 -0.00005 -0.00080 -0.00054
Te3 0.00118 0.00527 0.00374
Te4 0.03438 0.03319 -0.01375
Te5 -0.00123 0.01463 -0.03499
Te6 0.00034 0.00153 -0.00096
Te7 0.00007 0.00005 -0.00027
Te8 -0.00045 -0.00046 0.00043
Te9 -0.00398 0.03953 0.04018
Te10 0.00008 -0.00166 -0.00015
Te11 -0.00006 0.00027 0.00019
Te12 0.00017 -0.00015 0.00012
Te13 -0.00093 0.00050 0.00008
Te14 -0.00044 -0.00038 -0.00035
Te15 0.00118 0.00318 0.00175
Te16 -0.05533 0.05416 -0.01979
Te17 0.00035 0.00214 -0.00052
Te18 -0.00026 0.00095 0.00067
Te19 0.00015 0.00005 -0.00043
Te20 0.00027 0.00013 0.00013
Te21 -0.00021 0.00219 -0.00026
Te22 -0.00022 0.00091 0.00104
Te23 -0.00025 0.00061 -0.00012
Te24 -0.00017 -0.00020 -0.00050
Ta1 -0.00017 0.01076 -0.00446
Ta2 -0.00365 0.00220 -0.00250
Ta3 -0.00505 0.00322 0.00082
Ta4 0.00012 -0.00039 0.00059
Ta5 0.00321 -0.00026 -0.00012
Ta6 0.00620 0.00263 -0.00016

Al1 moved by 0.00109 -0.01496 -0.00002; energy -234438.259983
N1 -0.00130 0.00166 -0.00129
N2 -0.00027 -0.00096 0.00051
N3 0.00100 0.00180 -0.00074
N4 -0.00023 -0.00016 0.00066
Al1 -0.02462 0.15603 -0.02356
Al2 -0.00010 -0.00099 -0.00068
Al3 -0.00015 0.00136 0.00067
Al4 -0.00016 -0.00049 -0.00003
Al5 0.00011 0.00064 -0.00082
Al6 0.00292 0.01474 -0.00451
Al7 0.00020 -0.00091 -0.00006
Al8 0.00040 0.00070 0.00107
Al9 0.00026 -0.00049 0.00032
Al10 0.00014 0.00080 -0.00103
Te1 -0.00052 -0.00017 -0.00016
Te2 -0.00078 -0.00001 0.00020
Te3 -0.00324 -0.00549 -0.00391
Te4 -0.03296 -0.03274 0.01358
Te5 0.00250 -0.01608 0.03609
Te6 -0.00010 -0.00098 -0.00109
Te7 0.00006 0.00028 0.00022
Te8 -0.00003 0.00003 0.00048
Te9 0.00389 -0.04241 -0.04274
Te10 0.00033 0.00187 -0.00125
Te11 -0.00008 0.00016 -0.00026
Te12 0.00015 0.00029 0.00020
Te13 0.00081 0.00013 -0.00096
Te14 0.00016 0.00044 0.00040
Te15 0.00024 -0.00500 -0.00152
Te16 0.05201 -0.05284 0.01862
Te17 0.00002 -0.00265 0.00136
Te18 -0.00068 -0.00067 0.00036
Te19 0.00021 0.00076 0.00027
Te20 -0.00037 -0.00011 -0.00079
Te21 0.00017 -0.00167 -0.00028
Te22 0.00047 0.00067 0.00024
Te23 -0.00042 0.00035 -0.00026
Te24 -0.00013 0.00041 0.00032
Ta1 -0.00222 -0.00862 0.00492
Ta2 0.00352 -0.00226 0.00155
Ta3 0.00570 -0.00260 0.00202
Ta4 -0.00042 0.00088 -0.00061
Ta5 -0.00201 -0.00199 0.00205
Ta6 -0.00449 -0.00372 0.00043

Al1 moved by -0.00102 -0.00192 0.01484; energy -234438.260211
N1 0.00040 0.00083 -0.00170
N2 -0.00026 -0.00072 0.00018
N3 -0.00020 0.00105 -0.00255
N4 -0.00023 0.00042 -0.00002
Al1 0.00384 0.04553 -0.12353
Al2 -0.00020 -0.00016 0.00027
Al3 0.00003 0.00116 0.00121
Al4 0.00023 -0.00005 0.00104
Al5 0.00016 0.00031 -0.00083
Al6 0.00016 0.00404 -0.00137
Al7 0.00031 0.00002 0.00029
Al8 0.00034 0.00014 0.00143
Al9 -0.00002 -0.00031 0.00087
Al10 0.00005 0.00001 -0.00075
Te1 -0.00039 0.00008 -0.00051
Te2 -0.00054 -0.00055 -0.00020
Te3 -0.00052 -0.00370 -0.00599
Te4 -0.02492 -0.01710 0.01591
Te5 0.00250 -0.03518 0.07771
Te6 0.00000 -0.00097 0.00025
Te7 0.00001 0.00012 -0.00003
Te8 0.00001 0.00017 0.00041
Te9 -0.00270 0.03086 0.02952
Te10 0.00030 0.00288 -0.00122
Te11 -0.00003 0.00024 -0.00033
Te12 0.00022 0.00002 -0.00027
Te13 0.00038 0.00053 -0.00087
Te14 -0.00012 -0.00016 -0.00007
Te15 -0.00001 -0.00205 -0.00176
Te16 0.02121 -0.01996 0.01155
Te17 0.00019 -0.00109 0.00098
Te18 -0.00118 -0.00121 0.00156
Te19 0.00010 0.00025 -0.00027
Te20 -0.00044 0.00015 -0.00118
Te21 -0.00001 0.00020 -0.00043
Te22 0.00057 0.00238 0.00231
Te23 -0.00041 0.00046 -0.00051
Te24 -0.00018 0.00000 -0.00047
Ta1 -0.00187 -0.00281 -0.00716
Ta2 0.00687 -0.00328 0.00078
Ta3 -0.00377 0.00041 0.00095
Ta4 0.00012 0.00097 0.00274
Ta5 -0.00523 -0.00364 0.00228
Ta6 0.00525 -0.00029 -0.00022

Al1 moved by 0.00102 0.00192 -0.01484; energy -234438.260232
N1 0.00159 -0.00096 0.00015
N2 -0.00015 -0.00051 0.00097
N3 -0.00128 -0.00049 -0.00008
N4 -0.00024 -0.00013 0.00153
Al1 -0.00407 -0.04097 0.11938
Al2 -0.00017 -0.00001 -0.00024
Al3 -0.00025 -0.00012 0.00024
Al4 -0.00015 -0.00028 -0.00054
Al5 -0.00011 0.00006 -0.00141
Al6 -0.00025 -0.00548 0.00100
Al7 0.00025 -0.00032 -0.00021
Al8 0.00025 0.00006 -0.00073
Al9 0.00011 -0.00039 0.00030
Al10 0.00033 0.00027 -0.00160
Te1 0.00093 -0.00022 0.00104
Te2 -0.00030 -0.00025 -0.00015
Te3 -0.00156 0.00352 0.00585
Te4 0.02526 0.01702 -0.01546
Te5 -0.00095 0.03130 -0.07360
Te6 0.00026 0.00158 -0.00231
Te7 0.00012 0.00021 -0.00002
Te8 -0.00049 -0.00059 0.00050
Te9 0.00242 -0.03263 -0.03030
Te10 0.00011 -0.00267 -0.00018
Te11 -0.00011 0.00018 0.00026
Te12 0.00010 0.00012 0.00058
Te13 -0.00051 0.00009 0.00000
Te14 -0.00016 0.00022 0.00011
Te15 0.00143 0.00025 0.00202
Te16 -0.02208 0.01989 -0.01154
Te17 0.00016 0.00058 -0.00014
Te18 0.00024 0.00147 -0.00054
Te19 0.00026 0.00056 0.00011
Te20 0.00035 -0.00013 0.00051
Te21 -0.00003 0.00026 -0.00010
Te22 -0.00032 -0.00083 -0.00103
Te23 -0.00026 0.00051 0.00013
Te24 -0.00012 0.00021 0.00028
Ta1 -0.00053 0.00503 0.00754
Ta2 -0.00698 0.00320 -0.00169
Ta3 0.00442 0.00027 0.00190
Ta4 -0.00041 -0.00051 -0.00276
Ta5 0.00641 0.00136 -0.00031
Ta6 -0.00352 -0.00075 0.00050

Al2 moved by 0.01500 0.00001 0.00000; energy -234438.260076
N1 0.00164 0.00054 -0.00323
N2 -0.00048 -0.00061 -0.00011
N3 -0.00037 0.00020 0.00108
N4 -0.00029 0.00051 0.00099
Al1 0.00068 0.00042 0.00010
Al2 -0.14514 -0.00409 -0.00025
Al3 0.00013 0.00081 0.00087
Al4 -0.00010 0.00129 -0.00305
Al5 0.00031 0.00344 -0.00316
Al6 -0.00104 -0.00073 -0.00022
Al7 0.01878 -0.00041 0.00012
Al8 0.00020 0.00023 0.00023
Al9 -0.00046 -0.00217 0.00346
Al10 -0.00062 -0.00225 0.00101
Te1 0.00028 -0.00005 0.00019
Te2 0.05920 0.03877 0.02290
Te3 -0.00109 -0.00024 -0.00025
Te4 0.00011 0.00020 0.00025
Te5 0.00053 -0.00072 0.00007
Te6 0.00039 0.00007 -0.00087
Te7 0.00715 0.00277 -0.00021
Te8 -0.00008 -0.00109 -0.00043
Te9 0.00004 -0.00031 -0.00025
Te10 0.00012 0.00024 -0.00078
Te11 0.00058 0.00063 0.00126
Te12 0.00731 -0.00016 -0.00082
Te13 -0.00011 0.00027 -0.00031
Te14 0.05868 -0.03792 -0.02139
Te15 0.00099 -0.00081 0.00058
Te16 -0.00064 -0.00025 -0.00043
Te17 0.00034 -0.00019 0.00039
Te18 0.00030 0.00052 0.00027
Te19 -0.00135 0.00033 -0.00014
Te20 0.00043 0.00106 0.00123
Te21 0.00052 0.00052 -0.00021
Te22 -0.00002 0.00083 0.00068
Te23 -0.00067 -0.00027 -0.00141
Te24 -0.00112 0.00020 -0.00004
Ta1 -0.00016 0.00115 0.00009
Ta2 -0.00046 -0.00095 -0.00064
Ta3 -0.00255 0.00030 0.00988
Ta4 -0.00093 0.00039 0.00021
Ta5 0.00062 -0.00076 0.00127
Ta6 -0.00166 -0.00173 -0.00896

Al2 moved by -0.01500 -0.00001 0.00000; energy -234438.260080
N1 0.00037 -0.00069 0.00166
N2 0.00005 -0.00065 0.00126
N3 -0.00111 0.00031 -0.00372
N4 -0.00016 -0.00024 0.00052
Al1 -0.00033 0.00051 0.00008
Al2 0.14488 -0.00081 -0.00314
Al3 -0.00036 0.00025 0.00057
Al4 0.00013 -0.00162 0.00355
Al5 -0.00021 -0.00305 0.00092
Al6 0.00098 -0.00073 -0.00011
Al7 -0.01823 0.00007 -0.00010
Al8 0.00039 -0.00001 0.00048
Al9 0.00060 0.00146 -0.00228
Al10 0.00095 0.00253 -0.00336
Te1 0.00025 -0.00009 0.00033
Te2 -0.05758 -0.03743 -0.02176
Te3 -0.00100 0.00000 0.00010
Te4 0.00013 -0.00030 -0.00010
Te5 0.00071 -0.00062 0.00013
Te6 -0.00013 0.00054 -0.00123
Te7 -0.00700 -0.00194 0.00006
Te8 -0.00041 0.00066 0.00134
Te9 -0.00038 -0.00049 -0.00024
Te10 0.00028 -0.00004 -0.00062
Te11 -0.00072 -0.00022 -0.00132
Te12 -0.00700 0.00023 0.00164
Te13 -0.00001 0.00035 -0.00057
Te14 -0.06155 0.04014 0.02297
Te15 0.00044 -0.00098 -0.00034
Te16 -0.00038 0.00033 0.00005
Te17 0.00002 -0.00035 0.00047
Te18 -0.00124 -0.00025 0.00074
Te19 0.00171 0.00047 -0.00001
Te20 -0.00051 -0.00105 -0.00189
Te21 -0.00056 -0.00004 -0.00030
Te22 0.00027 0.00074 0.00062
Te23 0.00002 0.00123 0.00102
Te24 0.00082 0.00003 -0.00013
Ta1 -0.00225 0.00102 0.00035
Ta2 0.00038 0.00092 -0.00035
Ta3 0.00324 0.00042 -0.00694
Ta4 0.00062 0.00009 -0.00024
Ta5 0.00056 -0.00146 0.00062
Ta6 0.00332 0.00074 0.00930

Al2 moved by -0.00109 0.01496 0.00002; energy -234438.260053
N1 0.00139 -0.00029 -0.00222
N2 -0.00192 -0.00065 -0.00542
N3 -0.00111 -0.00026 -0.00309
N4 0.00160 0.00035 -0.00534
Al1 -0.00034 0.00133 0.00009
Al2 0.00923 -0.14730 -0.00236
Al3 -0.00009 0.00161 0.00288
Al4 0.00080 -0.00438 0.00392
Al5 0.01095 0.00634 0.00848
Al6 0.00050 -0.00019 0.00007
Al7 -0.00130 -0.01119 -0.00678
Al8 0.00056 0.00039 0.00222
Al9 -0.00096 -0.00447 0.00391
Al10 -0.00937 0.00812 0.00798
Te1 0.00002 -0.00059 -0.00081
Te2 0.03724 0.02949 0.01580
Te3 -0.00112 -0.00051 -0.00009
Te4 0.00024 0.00009 -0.00012
Te5 0.00071 -0.00068 -0.00008
Te6 -0.00012 -0.00092 -0.00243
Te7 0.00133 0.07196 -0.02639
Te8 -0.00019 0.00080 0.00114
Te9 -0.00021 -0.00010 0.00011
Te10 0.00024 0.00011 -0.00064
Te11 -0.00089 -0.00143 -0.00195
Te12 -0.00047 0.01133 -0.01957
Te13 0.00016 0.00001 -0.00147
Te14 -0.04687 0.03469 0.02020
Te15 0.00064 -0.00105 0.00054
Te16 -0.00056 -0.00045 0.00002
Te17 0.00009 -0.00053 0.00050
Te18 -0.00070 -0.00121 -0.00052
Te19 0.00006 0.00222 -0.00075
Te20 -0.00002 0.00086 0.00071
Te21 0.00007 0.00114 0.00078
Te22 0.00001 0.00059 0.00051
Te23 -0.00029 -0.00146 -0.00155
Te24 -0.00030 0.00182 0.00033
Ta1 -0.00121 0.00115 0.00010
Ta2 -0.00005 0.00034 0.00037
Ta3 -0.00150 0.00153 0.00523
Ta4 -0.00005 0.00043 -0.00130
Ta5 0.00073 -0.00063 0.00167
Ta6 0.00304 0.00156 0.00534

Al2 moved by 0.00109 -0.01496 -0.00002; energy -234438.260031
N1 0.00062 0.00013 0.00068
N2 0.00151 -0.00060 0.00662
N3 -0.00038 0.00077 0.00047
N4 -0.00208 -0.00008 0.00691
Al1 0.00069 -0.00041 0.00008
Al2 -0.00875 0.15193 -0.00043
Al3 -0.00013 -0.00057 -0.00145
Al4 -0.00074 0.00412 -0.00343
Al5 -0.01094 -0.00601 -0.01076
Al6 -0.00056 -0.00126 -0.00040
Al7 0.00184 0.01092 0.00680
Al8 0.00002 -0.00018 -0.00154
Al9 0.00108 0.00382 -0.00274
Al10 0.00980 -0.00791 -0.01038
Te1 0.00051 0.00045 0.00134
Te2 -0.03735 -0.03035 -0.01574
Te3 -0.00097 0.00027 -0.00006
Te4 0.00001 -0.00018 0.00028
Te5 0.00052 -0.00067 0.00030
Te6 0.00038 0.00152 0.00032
Te7 -0.00145 -0.07638 0.02789
Te8 -0.00029 -0.00124 -0.00022
Te9 -0.00013 -0.00067 -0.00055
Te10 0.00017 0.00009 -0.00076
Te11 0.00076 0.00184 0.00188
Te12 0.00079 -0.01146 0.02015
Te13 -0.00028 0.00061 0.00060
Te14 0.04525 -0.03439 -0.01945
Te15 0.00079 -0.00073 -0.00030
Te16 -0.00047 0.00054 -0.00040
Te17 0.00027 -0.00001 0.00036
Te18 -0.00023 0.00148 0.00151
Te19 0.00031 -0.00140 0.00062
Te20 -0.00007 -0.00085 -0.00137
Te21 -0.00011 -0.00067 -0.00130
Te22 0.00024 0.00099 0.00079
Te23 -0.00040 0.00240 0.00115
Te24 0.00000 -0.00162 -0.00050
Ta1 -0.00121 0.00102 0.00034
Ta2 -0.00004 -0.00038 -0.00137
Ta3 0.00216 -0.00081 -0.00236
Ta4 -0.00026 0.00006 0.00127
Ta5 0.00045 -0.00160 0.00023
Ta6 -0.00133 -0.00255 -0.00505

Al2 moved by -0.00102 -0.00192 0.01484; energy -234438.260200
N1 0.00122 -0.00001 -0.00064
N2 -0.00173 -0.00743 0.00367
N3 -0.00130 0.00077 -0.00119
N4 0.00096 -0.00622 0.00317
Al1 0.00009 0.00103 0.00042
Al2 0.01146 0.01817 -0.12606
Al3 -0.00035 0.00231 -0.00058
Al4 -0.01100 0.01069 0.00532
Al5 -0.00321 0.00173 -0.00747
Al6 0.00008 -0.00042 0.00016
Al7 -0.00112 -0.00529 -0.00802
Al8 0.00014 0.00232 0.00068
Al9 0.01023 0.01058 0.00584
Al10 0.00334 0.00159 -0.00825
Te1 0.00045 -0.00073 -0.00002
Te2 0.01476 0.01119 0.01358
Te3 -0.00089 0.00025 -0.00013
Te4 0.00001 -0.00011 0.00000
Te5 0.00057 -0.00100 -0.00014
Te6 0.00043 -0.00158 0.00150
Te7 -0.00100 -0.03463 0.01847
Te8 0.00002 -0.00183 -0.00147
Te9 -0.00020 -0.00038 -0.00011
Te10 0.00028 -0.00019 -0.00048
Te11 0.00071 0.00133 0.00118
Te12 -0.00068 -0.02294 0.07570
Te13 -0.00017 -0.00021 -0.00057
Te14 -0.02369 0.01802 0.01625
Te15 0.00051 -0.00094 0.00291
Te16 -0.00056 -0.00012 -0.00007
Te17 0.00026 -0.00008 0.00062
Te18 -0.00052 -0.00029 0.00093
Te19 0.00054 0.00103 0.00178
Te20 -0.00003 -0.00191 -0.00324
Te21 -0.00010 0.00047 0.00062
Te22 -0.00031 -0.00069 -0.00015
Te23 -0.00065 0.00261 0.00047
Te24 0.00024 -0.00113 0.00132
Ta1 -0.00147 0.00130 -0.00038
Ta2 0.00011 0.00069 -0.00029
Ta3 0.00301 0.00200 0.00201
Ta4 -0.00010 -0.00033 -0.00086
Ta5 0.00039 -0.00069 0.00106
Ta6 -0.00076 0.00105 0.00247

Al2 moved by 0.00102 0.00192 -0.01484; energy -234438.260167
N1 0.00079 -0.00015 -0.00092
N2 0.00133 0.00623 -0.00254
N3 -0.00020 -0.00026 -0.00142
N4 -0.00144 0.00655 -0.00167
Al1 0.00026 -0.00011 -0.00025
Al2 -0.01154 -0.01906 0.13237
Al3 0.00013 -0.00128 0.00203
Al4 0.01114 -0.01106 -0.00488
Al5 0.00327 -0.00133 0.00530
Al6 -0.00015 -0.00103 -0.00049
Al7 0.00167 0.00500 0.00818
Al8 0.00044 -0.00211 0.00001
Al9 -0.01020 -0.01135 -0.00473
Al10 -0.00297 -0.00130 0.00596
Te1 0.00006 0.00059 0.00054
Te2 -0.01574 -0.01204 -0.01433
Te3 -0.00120 -0.00049 -0.00002
Te4 0.00024 0.00002 0.00016
Te5 0.00067 -0.00034 0.00035
Te6 -0.00016 0.00205 -0.00361
Te7 0.00112 0.03449 -0.01881
Te8 -0.00052 0.00140 0.00238
Te9 -0.00014 -0.00037 -0.00035
Te10 0.00013 0.00040 -0.00092
Te11 -0.00086 -0.00092 -0.00125
Te12 0.00107 0.02417 -0.08062
Te13 0.00005 0.00083 -0.00031
Te14 0.02322 -0.01778 -0.01654
Te15 0.00091 -0.00086 -0.00263
Te16 -0.00046 0.00021 -0.00032
Te17 0.00010 -0.00045 0.00023
Te18 -0.00041 0.00056 0.00008
Te19 -0.00018 -0.00023 -0.00196
Te20 -0.00006 0.00191 0.00257
Te21 0.00006 -0.00001 -0.00115
Te22 0.00056 0.00224 0.00144
Te23 -0.00001 -0.00166 -0.00086
Te24 -0.00054 0.00137 -0.00150
Ta1 -0.00095 0.00091 0.00077
Ta2 -0.00020 -0.00073 -0.00069
Ta3 -0.00228 -0.00127 0.00088
Ta4 -0.00020 0.00082 0.00084
Ta5 0.00079 -0.00153 0.00084
Ta6 0.00240 -0.00203 -0.00218

Al3 moved by 0.01500 0.00001 0.00000; energy -234438.260164
N1 0.00062 -0.00275 -0.00321
N2 0.01594 0.00456 0.00304
N3 -0.00139 0.00203 -0.00007
N4 -0.00457 0.00004 0.00123
Al1 -0.00046 0.00045 0.00018
Al2 0.00006 -0.00005 -0.00021
Al3 -0.13353 0.00422 0.00986
Al4 0.00011 -0.00027 0.00017
Al5 -0.00440 0.00113 -0.00135
Al6 0.00065 -0.00072 0.00001
Al7 0.00003 -0.00009 0.00016
Al8 0.01975 -0.00035 -0.00062
Al9 -0.00065 0.00056 0.00077
Al10 0.00136 0.00031 -0.00106
Te1 0.04661 0.01822 0.01964
Te2 -0.00033 -0.00074 -0.00028
Te3 -0.00090 -0.00008 -0.00034
Te4 0.00004 -0.00036 0.00014
Te5 0.00067 -0.00052 -0.00025
Te6 0.00073 0.00003 -0.00079
Te7 0.00027 0.00007 0.00072
Te8 -0.00140 -0.00119 0.00062
Te9 0.00027 -0.00051 -0.00024
Te10 -0.00085 0.00017 -0.00072
Te11 0.00736 0.00056 -0.00330
Te12 0.00053 0.00089 0.00017
Te13 0.05314 -0.02721 -0.03206
Te14 -0.00023 0.00033 0.00012
Te15 -0.00109 0.00003 0.00067
Te16 -0.00033 0.00018 -0.00044
Te17 -0.00021 -0.00022 0.00050
Te18 -0.00028 0.00009 0.00052
Te19 0.00069 0.00050 -0.00100
Te20 -0.00006 -0.00019 -0.00003
Te21 0.00000 0.00026 -0.00035
Te22 0.00225 0.00034 0.00038
Te23 0.00069 -0.00058 0.00284
Te24 0.00041 -0.00097 0.00009
Ta1 -0.00134 0.00111 -0.00002
Ta2 -0.00065 0.00496 0.01066
Ta3 -0.00039 0.00109 0.00108
Ta4 0.00075 0.00026 0.00067
Ta5 -0.00023 -0.00503 -0.00898
Ta6 0.00039 -0.00057 0.00110

Al3 moved by -0.01500 -0.00001 0.00000; energy -234438.260163
N1 0.00139 0.00260 0.00171
N2 -0.01653 -0.00761 -0.00284
N3 -0.00010 -0.00150 -0.00249
N4 0.00410 0.00018 0.00026
Al1 0.00081 0.00047 -0.00001
Al2 -0.00043 -0.00013 0.00023
Al3 0.13384 0.00166 -0.00336
Al4 -0.00003 0.00002 0.00030
Al5 0.00446 -0.00087 -0.00102
Al6 -0.00070 -0.00073 -0.00035
Al7 0.00053 -0.00021 -0.00007
Al8 -0.01914 0.00060 0.00125
Al9 0.00073 -0.00128 0.00037
Al10 -0.00099 -0.00004 -0.00120
Te1 -0.04833 -0.01972 -0.02088
Te2 -0.00050 -0.00005 -0.00006
Te3 -0.00119 -0.00017 0.00018
Te4 0.00021 0.00027 0.00002
Te5 0.00057 -0.00082 0.00046
Te6 -0.00047 0.00058 -0.00131
Te7 -0.00013 0.00026 -0.00077
Te8 0.00093 0.00074 0.00031
Te9 -0.00062 -0.00026 -0.00022
Te10 0.00126 0.00006 -0.00066
Te11 -0.00755 -0.00004 0.00309
Te12 -0.00020 -0.00075 0.00015
Te13 -0.05138 0.02623 0.02922
Te14 -0.00005 -0.00026 -0.00007
Te15 0.00252 -0.00184 -0.00041
Te16 -0.00070 -0.00011 0.00005
Te17 0.00057 -0.00032 0.00037
Te18 -0.00065 0.00017 0.00050
Te19 -0.00034 0.00030 0.00085
Te20 -0.00003 0.00021 -0.00064
Te21 -0.00004 0.00020 -0.00019
Te22 -0.00199 0.00123 0.00092
Te23 -0.00131 0.00154 -0.00322
Te24 -0.00073 0.00118 -0.00027
Ta1 -0.00108 0.00105 0.00046
Ta2 0.00053 -0.00501 -0.01174
Ta3 0.00106 -0.00039 0.00178
Ta4 -0.00105 0.00020 -0.00068
Ta5 0.00144 0.00281 0.01079
Ta6 0.00133 -0.00045 -0.00081

Al3 moved by -0.00109 0.01496 0.00002; energy -234438.259108
N1 0.00130 -0.00052 -0.00113
N2 0.00404 0.20619 0.08882
N3 -0.00081 -0.00065 -0.00184
N4 -0.00102 0.00383 0.00257
Al1 0.00030 -0.00037 0.00062
Al2 0.00007 0.00102 0.00200
Al3 0.01030 -0.27694 -0.13647
Al4 -0.00039 0.00002 -0.00075
Al5 0.00105 -0.00930 0.02544
Al6 -0.00012 -0.00108 -0.00017
Al7 -0.00001 0.00085 0.00240
Al8 -0.00017 -0.01161 -0.00732
Al9 0.00235 0.02736 -0.00141
Al10 0.00050 -0.00471 -0.00017
Te1 0.02141 0.01860 0.01577
Te2 -0.00044 -0.00067 -0.00130
Te3 -0.00141 -0.00046 0.00025
Te4 0.00025 -0.00005 0.00005
Te5 0.00046 -0.00007 -0.00155
Te6 -0.00009 0.00025 -0.00110
Te7 -0.00203 0.00063 -0.00366
Te8 0.00054 0.00117 0.00003
Te9 -0.00021 -0.00064 -0.00073
Te10 0.00010 0.00058 -0.00045
Te11 -0.00110 0.01553 -0.01120
Te12 -0.00122 -0.00189 -0.00046
Te13 -0.03564 0.02519 0.02634
Te14 -0.00019 0.00017 -0.00125
Te15 0.00099 -0.00142 0.00022
Te16 -0.00055 0.00038 -0.00029
Te17 0.00004 -0.00069 -0.00001
Te18 -0.00042 0.00037 0.00075
Te19 0.00246 0.00102 -0.00369
Te20 -0.00244 -0.00217 0.00337
Te21 -0.00002 0.00007 -0.00039
Te22 -0.00045 0.00223 0.00246
Te23 0.00013 0.00303 0.00034
Te24 0.00155 -0.00202 -0.00133
Ta1 -0.00130 0.00223 0.00004
Ta2 -0.00028 0.00164 0.00038
Ta3 0.00069 0.00082 0.00198
Ta4 -0.00026 0.00010 -0.00138
Ta5 0.00106 0.00179 0.00364
Ta6 0.00097 0.00018 0.00059

Al3 moved by 0.00109 -0.01496 -0.00002; energy -234438.259165
N1 0.00071 0.00036 -0.00041
N2 -0.00367 -0.19317 -0.07892
N3 -0.00067 0.00116 -0.00077
N4 0.00056 -0.00353 -0.00109
Al1 0.00005 0.00128 -0.00045
Al2 -0.00045 -0.00120 -0.00197
Al3 -0.01212 0.26364 0.12918
Al4 0.00046 -0.00033 0.00125
Al5 -0.00098 0.00964 -0.02778
Al6 0.00006 -0.00037 -0.00016
Al7 0.00057 -0.00115 -0.00231
Al8 0.00074 0.01180 0.00808
Al9 -0.00220 -0.02772 0.00279
Al10 -0.00014 0.00497 -0.00217
Te1 -0.02104 -0.01853 -0.01541
Te2 -0.00040 -0.00013 0.00094
Te3 -0.00069 0.00021 -0.00039
Te4 0.00000 -0.00004 0.00011
Te5 0.00078 -0.00128 0.00176
Te6 0.00034 0.00034 -0.00100
Te7 0.00217 -0.00032 0.00361
Te8 -0.00101 -0.00162 0.00089
Te9 -0.00013 -0.00013 0.00028
Te10 0.00031 -0.00037 -0.00095
Te11 0.00103 -0.01536 0.01179
Te12 0.00155 0.00205 0.00077
Te13 0.03639 -0.02461 -0.02796
Te14 -0.00009 -0.00011 0.00129
Te15 0.00044 -0.00039 0.00003
Te16 -0.00048 -0.00030 -0.00009
Te17 0.00031 0.00015 0.00087
Te18 -0.00052 -0.00011 0.00026
Te19 -0.00209 -0.00022 0.00352
Te20 0.00231 0.00212 -0.00398
Te21 -0.00002 0.00039 -0.00014
Te22 0.00070 -0.00067 -0.00115
Te23 -0.00078 -0.00207 -0.00070
Te24 -0.00185 0.00223 0.00112
Ta1 -0.00112 -0.00005 0.00039
Ta2 0.00019 -0.00166 -0.00135
Ta3 -0.00001 -0.00012 0.00089
Ta4 -0.00005 0.00037 0.00136
Ta5 0.00013 -0.00401 -0.00173
Ta6 0.00074 -0.00121 -0.00029

Al3 moved by -0.00102 -0.00192 0.01484; energy -234438.260160
N1 0.00053 0.00040 -0.00138
N2 0.00050 0.05689 0.05478
N3 -0.00039 0.00011 -0.00211
N4 -0.00073 0.00102 0.00780
Al1 0.00030 0.00063 0.00050
Al2 -0.00009 0.00193 -0.00125
Al3 0.01490 -0.09538 -0.14747
Al4 -0.00046 -0.00104 -0.00265
Al5 -0.00027 0.02781 0.02678
Al6 -0.00011 -0.00084 0.00123
Al7 0.00026 0.00213 -0.00128
Al8 -0.00134 -0.01027 -0.00665
Al9 0.00044 -0.00004 -0.00582
Al10 0.00136 0.00463 -0.00390
Te1 0.01874 0.01166 0.01744
Te2 -0.00051 -0.00099 -0.00090
Te3 -0.00076 0.00039 0.00044
Te4 -0.00022 -0.00022 -0.00025
Te5 0.00049 -0.00077 0.00108
Te6 0.00014 0.00102 -0.00193
Te7 -0.00059 -0.00247 0.00029
Te8 0.00004 0.00114 0.00131
Te9 -0.00038 -0.00051 -0.00027
Te10 0.00022 0.00000 -0.00090
Te11 -0.00285 -0.01515 0.02357
Te12 -0.00066 -0.00128 0.00097
Te13 -0.03260 0.02061 0.02399
Te14 -0.00033 -0.00019 -0.00083
Te15 0.00102 -0.00042 0.00232
Te16 -0.00052 -0.00016 -0.00074
Te17 0.00033 0.00031 0.00093
Te18 -0.00040 0.00019 0.00082
Te19 0.00061 -0.00224 0.00041
Te20 0.00013 0.00165 0.00100
Te21 -0.00015 0.00013 -0.00042
Te22 -0.00087 0.00042 0.00100
Te23 0.00185 -0.00167 -0.00045
Te24 0.00104 -0.00180 0.00067
Ta1 -0.00137 0.00056 0.00013
Ta2 0.00099 0.00110 0.00195
Ta3 0.00078 0.00024 0.00308
Ta4 -0.00040 -0.00009 -0.00208
Ta5 -0.00046 0.00126 0.00636
Ta6 0.00178 -0.00072 0.00239

Al3 moved by 0.00102 0.00192 -0.01484; energy -234438.260155
N1 0.00148 -0.00056 -0.00017
N2 -0.00080 -0.05764 -0.05434
N3 -0.00110 0.00040 -0.00049
N4 0.00027 -0.00075 -0.00630
Al1 0.00005 0.00029 -0.00034
Al2 -0.00029 -0.00210 0.00126
Al3 -0.01623 0.09757 0.14702
Al4 0.00054 0.00071 0.00315
Al5 0.00036 -0.02676 -0.02831
Al6 0.00005 -0.00061 -0.00157
Al7 0.00031 -0.00244 0.00135
Al8 0.00193 0.01054 0.00738
Al9 -0.00036 -0.00074 0.00707
Al10 -0.00099 -0.00434 0.00154
Te1 -0.01846 -0.01202 -0.01682
Te2 -0.00033 0.00020 0.00055
Te3 -0.00134 -0.00063 -0.00059
Te4 0.00047 0.00013 0.00040
Te5 0.00074 -0.00057 -0.00087
Te6 0.00010 -0.00043 -0.00018
Te7 0.00072 0.00276 -0.00033
Te8 -0.00052 -0.00157 -0.00039
Te9 0.00003 -0.00025 -0.00019
Te10 0.00019 0.00020 -0.00050
Te11 0.00284 0.01439 -0.02168
Te12 0.00100 0.00144 -0.00065
Te13 0.03347 -0.02076 -0.02515
Te14 0.00005 0.00027 0.00087
Te15 0.00042 -0.00139 -0.00208
Te16 -0.00051 0.00024 0.00036
Te17 0.00002 -0.00085 -0.00013
Te18 -0.00054 0.00007 0.00020
Te19 -0.00026 0.00304 -0.00055
Te20 -0.00024 -0.00171 -0.00163
Te21 0.00011 0.00034 -0.00012
Te22 0.00111 0.00114 0.00030
Te23 -0.00241 0.00262 0.00008
Te24 -0.00135 0.00202 -0.00086
Ta1 -0.00106 0.00162 0.00032
Ta2 -0.00110 -0.00116 -0.00293
Ta3 -0.00009 0.00046 -0.00021
Ta4 0.00009 0.00056 0.00205
Ta5 0.00167 -0.00349 -0.00443
Ta6 -0.00006 -0.00030 -0.00210

Al4 moved by 0.01500 0.00001 0.00000; energy -234438.260254
N1 0.00093 -0.00008 -0.00080
N2 -0.00586 0.00030 0.00026
N3 -0.00069 0.00045 -0.00126
N4 0.01831 0.01382 -0.00376
Al1 0.00004 0.00065 0.00030
Al2 -0.00030 0.00069 -0.01106
Al3 -0.00004 0.00008 0.00016
Al4 -0.12183 -0.01730 0.00284
Al5 0.00238 0.00020 -0.00058
Al6 0.00007 -0.00076 -0.00019
Al7 -0.00021 -0.00042 0.01353
Al8 -0.00360 0.00229 0.00028
Al9 0.02409 -0.00055 0.00197
Al10 -0.00204 0.00114 -0.00211
Te1 0.00074 -0.00060 -0.00048
Te2 0.00030 -0.00048 -0.00036
Te3 -0.00098 -0.00028 0.00011
Te4 0.00014 -0.00010 0.00018
Te5 0.00066 -0.00075 0.00000
Te6 0.00004 0.00038 -0.00126
Te7 -0.00025 -0.00096 0.00110
Te8 0.00586 -0.00190 0.00132
Te9 -0.00020 -0.00066 -0.00054
Te10 0.00029 0.00034 -0.00098
Te11 0.00014 0.00023 0.00000
Te12 0.03599 -0.03491 -0.00788
Te13 -0.00003 0.00055 0.00008
Te14 -0.00158 -0.00013 -0.00016
Te15 0.00080 -0.00083 0.00032
Te16 -0.00054 -0.00002 -0.00015
Te17 0.00008 -0.00036 0.00050
Te18 -0.00044 0.00016 0.00076
Te19 0.00042 0.00239 -0.00092
Te20 0.00168 0.00075 0.00185
Te21 -0.00007 0.00040 0.00003
Te22 -0.00005 0.00061 0.00063
Te23 -0.00043 0.00081 -0.00075
Te24 0.04575 0.03493 0.00463
Ta1 -0.00122 0.00098 0.00024
Ta2 -0.00026 0.00024 -0.00041
Ta3 0.00079 0.00039 0.00147
Ta4 -0.00002 0.00000 0.00005
Ta5 0.00088 -0.00107 0.00083
Ta6 0.00025 -0.00063 0.00022

Al4 moved by -0.01500 -0.00001 0.00000; energy -234438.260259
N1 0.00108 -0.00008 -0.00075
N2 0.00544 -0.00148 0.00087
N3 -0.00080 0.00007 -0.00135
N4 -0.01843 -0.01156 0.00471
Al1 0.00032 0.00026 -0.00012
Al2 -0.00007 -0.00086 0.01110
Al3 -0.00018 0.00091 0.00126
Al4 0.12063 0.01073 -0.00342
Al5 -0.00232 0.00015 -0.00161
Al6 -0.00013 -0.00068 -0.00014
Al7 0.00075 0.00011 -0.01340
Al8 0.00422 -0.00191 0.00044
Al9 -0.02408 -0.00012 -0.00084
Al10 0.00243 -0.00082 -0.00026
Te1 -0.00021 0.00045 0.00099
Te2 -0.00114 -0.00032 -0.00003
Te3 -0.00112 0.00003 -0.00025
Te4 0.00011 0.00000 -0.00002
Te5 0.00058 -0.00059 0.00021
Te6 0.00021 0.00021 -0.00082
Te7 0.00037 0.00129 -0.00115
Te8 -0.00617 0.00152 -0.00006
Te9 -0.00014 -0.00011 0.00008
Te10 0.00011 -0.00014 -0.00041
Te11 -0.00028 0.00020 -0.00007
Te12 -0.03709 0.03695 0.00893
Te13 -0.00009 0.00006 -0.00096
Te14 0.00130 0.00020 0.00022
Te15 0.00063 -0.00096 -0.00008
Te16 -0.00049 0.00010 -0.00023
Te17 0.00028 -0.00017 0.00035
Te18 -0.00049 0.00010 0.00026
Te19 -0.00004 -0.00158 0.00077
Te20 -0.00184 -0.00072 -0.00249
Te21 0.00003 0.00006 -0.00056
Te22 0.00030 0.00096 0.00066
Te23 -0.00025 0.00013 0.00037
Te24 -0.04373 -0.03258 -0.00428
Ta1 -0.00120 0.00119 0.00018
Ta2 0.00016 -0.00028 -0.00058
Ta3 -0.00012 0.00031 0.00143
Ta4 -0.00028 0.00049 -0.00008
Ta5 0.00030 -0.00116 0.00107
Ta6 0.00144 -0.00040 0.00007

Al4 moved by -0.00109 0.01496 0.00002; energy -234438.258642
N1 0.00079 -0.00024 -0.00171
N2 -0.00098 0.00582 0.00112
N3 -0.00062 0.00020 -0.00239
N4 0.00965 0.21845 -0.06054
Al1 0.00021 0.00077 0.00023
Al2 0.00128 -0.00429 0.01134
Al3 -0.00026 0.00071 -0.00010
Al4 -0.00356 -0.33463 0.03125
Al5 -0.00047 -0.00022 -0.00110
Al6 -0.00002 -0.00032 0.00012
Al7 -0.00112 -0.00434 0.00813
Al8 0.00262 0.03213 0.02121
Al9 0.00015 -0.01814 -0.00708
Al10 0.00212 0.01237 -0.02130
Te1 0.00133 -0.00239 -0.00257
Te2 -0.00057 0.00014 -0.00292
Te3 -0.00092 0.00056 -0.00017
Te4 0.00003 -0.00029 -0.00031
Te5 0.00055 0.00025 0.00038
Te6 0.00005 0.00012 -0.00114
Te7 -0.00160 0.00296 0.00166
Te8 -0.00271 0.00556 0.00728
Te9 -0.00026 -0.00068 -0.00046
Te10 0.00002 0.00005 -0.00133
Te11 0.00021 0.00059 -0.00002
Te12 -0.04149 0.04750 0.00982
Te13 -0.00099 -0.00168 -0.00331
Te14 0.00027 0.00029 -0.00498
Te15 0.00103 -0.00060 0.00038
Te16 -0.00050 -0.00015 -0.00031
Te17 0.00013 -0.00026 0.00032
Te18 -0.00053 -0.00041 0.00049
Te19 0.00286 0.00357 0.00190
Te20 0.00080 0.00124 0.00066
Te21 -0.00001 -0.00001 -0.00068
Te22 0.00008 0.00078 0.00059
Te23 -0.00131 -0.00101 0.00096
Te24 0.03316 0.03577 0.00583
Ta1 -0.00146 0.00095 -0.00016
Ta2 0.00065 0.00030 0.00156
Ta3 0.00039 0.00033 0.00292
Ta4 -0.00013 -0.00005 -0.00076
Ta5 0.00010 -0.00120 0.00269
Ta6 0.00105 -0.00051 0.00246

Al4 moved by 0.00109 -0.01496 -0.00002; energy -234438.258561
N1 0.00122 0.00008 0.00017
N2 0.00056 -0.00703 0.00003
N3 -0.00087 0.00032 -0.00022
N4 -0.01172 -0.23666 0.06849
Al1 0.00014 0.00015 -0.00006
Al2 -0.00163 0.00414 -0.01133
Al3 0.00004 0.00032 0.00157
Al4 0.00630 0.35194 -0.03831
Al5 0.00053 0.00058 -0.00113
Al6 -0.00004 -0.00112 -0.00045
Al7 0.00165 0.00404 -0.00808
Al8 -0.00213 -0.03268 -0.02074
Al9 0.00000 0.01741 0.00818
Al10 -0.00179 -0.01228 0.01901
Te1 -0.00082 0.00227 0.00311
Te2 -0.00026 -0.00094 0.00257
Te3 -0.00117 -0.00080 0.00003
Te4 0.00022 0.00020 0.00046
Te5 0.00069 -0.00159 -0.00017
Te6 0.00020 0.00046 -0.00095
Te7 0.00175 -0.00263 -0.00175
Te8 0.00224 -0.00588 -0.00595
Te9 -0.00008 -0.00010 0.00000
Te10 0.00039 0.00015 -0.00007
Te11 -0.00035 -0.00016 -0.00006
Te12 0.03982 -0.04599 -0.00878
Te13 0.00088 0.00231 0.00244
Te14 -0.00055 -0.00022 0.00504
Te15 0.00040 -0.00120 -0.00014
Te16 -0.00052 0.00024 -0.00008
Te17 0.00023 -0.00028 0.00053
Te18 -0.00041 0.00068 0.00052
Te19 -0.00252 -0.00275 -0.00210
Te20 -0.00089 -0.00124 -0.00132
Te21 -0.00003 0.00047 0.00015
Te22 0.00018 0.00080 0.00071
Te23 0.00062 0.00194 -0.00131
Te24 -0.03242 -0.03521 -0.00578
Ta1 -0.00095 0.00122 0.00058
Ta2 -0.00075 -0.00033 -0.00257
Ta3 0.00028 0.00037 -0.00004
Ta4 -0.00018 0.00053 0.00074
Ta5 0.00109 -0.00102 -0.00080
Ta6 0.00065 -0.00052 -0.00217

Al4 moved by -0.00102 -0.00192 0.01484; energy -234438.260076
N1 0.00136 0.00036 -0.00079
N2 0.00043 0.00089 0.00419
N3 -0.00134 0.00082 -0.00105
N4 -0.00678 -0.09319 0.05482
Al1 0.00034 0.00068 0.00089
Al2 -0.00364 0.00381 0.00473
Al3 -0.00016 -0.00045 -0.00216
Al4 0.01350 0.08147 -0.13497
Al5 0.00004 -0.00091 -0.00197
Al6 -0.00016 -0.00035 0.00021
Al7 0.00435 0.00472 0.00196
Al8 0.00019 0.01518 -0.01552
Al9 -0.00159 -0.00483 -0.00759
Al10 -0.00148 -0.01515 0.01082
Te1 0.00057 0.00034 0.00356
Te2 -0.00054 -0.00104 -0.00140
Te3 -0.00144 0.00037 -0.00153
Te4 -0.00002 0.00011 0.00020
Te5 0.00058 -0.00094 0.00034
Te6 0.00024 0.00020 -0.00071
Te7 0.00094 0.00004 -0.00105
Te8 0.00028 0.00561 0.05946
Te9 -0.00014 -0.00032 -0.00016
Te10 0.00012 0.00010 -0.00083
Te11 -0.00029 0.00044 0.00058
Te12 -0.00524 0.00622 0.00929
Te13 -0.00070 -0.00010 0.00267
Te14 -0.00016 -0.00046 0.00156
Te15 0.00108 -0.00101 0.00108
Te16 -0.00066 0.00003 -0.00045
Te17 0.00057 0.00016 0.00067
Te18 -0.00031 0.00036 0.00084
Te19 -0.00089 0.00006 -0.00055
Te20 0.00406 -0.00167 0.00434
Te21 -0.00002 0.00011 -0.00038
Te22 0.00002 0.00004 -0.00016
Te23 -0.00001 0.00079 -0.00001
Te24 -0.00305 -0.00167 0.00822
Ta1 -0.00104 0.00054 0.00036
Ta2 -0.00117 0.00042 -0.00205
Ta3 0.00019 0.00017 0.00296
Ta4 -0.00037 -0.00095 -0.00065
Ta5 0.00142 -0.00050 -0.00048
Ta6 0.00089 -0.00052 0.00072

Al4 moved by 0.00102 0.00192 -0.01484; energy -234438.260043
N1 0.00065 -0.00052 -0.00076
N2 -0.00084 -0.00216 -0.00302
N3 -0.00015 -0.00030 -0.00156
N4 0.00624 0.09127 -0.05424
Al1 0.00001 0.00024 -0.00071
Al2 0.00325 -0.00395 -0.00471
Al3 -0.00006 0.00152 0.00361
Al4 -0.01264 -0.07818 0.14078
Al5 0.00002 0.00128 -0.00031
Al6 0.00010 -0.00109 -0.00053
Al7 -0.00378 -0.00500 -0.00189
Al8 0.00041 -0.01489 0.01646
Al9 0.00169 0.00415 0.00878
Al10 0.00184 0.01515 -0.01317
Te1 -0.00005 -0.00049 -0.00306
Te2 -0.00030 0.00024 0.00106
Te3 -0.00065 -0.00062 0.00142
Te4 0.00027 -0.00021 -0.00005
Te5 0.00066 -0.00040 -0.00013
Te6 0.00001 0.00039 -0.00137
Te7 -0.00080 0.00029 0.00101
Te8 -0.00123 -0.00690 -0.06281
Te9 -0.00020 -0.00046 -0.00030
Te10 0.00028 0.00009 -0.00056
Te11 0.00015 -0.00002 -0.00064
Te12 0.00575 -0.00624 -0.00920
Te13 0.00058 0.00072 -0.00357
Te14 -0.00012 0.00052 -0.00151
Te15 0.00035 -0.00079 -0.00084
Te16 -0.00037 0.00005 0.00006
Te17 -0.00021 -0.00069 0.00018
Te18 -0.00062 -0.00010 0.00017
Te19 0.00124 0.00076 0.00041
Te20 -0.00423 0.00171 -0.00502
Te21 -0.00002 0.00035 -0.00015
Te22 0.00023 0.00153 0.00146
Te23 -0.00067 0.00017 -0.00036
Te24 0.00238 0.00161 -0.00856
Ta1 -0.00137 0.00163 0.00006
Ta2 0.00106 -0.00045 0.00107
Ta3 0.00048 0.00053 -0.00008
Ta4 0.00008 0.00145 0.00062
Ta5 -0.00022 -0.00172 0.00238
Ta6 0.00081 -0.00051 -0.00042

Al5 moved by 0.01500 0.00001 0.00000; energy -234438.260225
N1 0.00115 -0.00013 -0.00092
N2 0.01645 0.00081 -0.00236
N3 -0.00095 0.00027 -0.00143
N4 -0.00540 0.00040 0.00019
Al1 0.00056 0.00040 0.00024
Al2 0.00007 0.01092 -0.00183
Al3 -0.00454 0.00124 0.00032
Al4 0.00239 -0.00047 0.00036
Al5 -0.12520 -0.00133 -0.00003
Al6 -0.00041 -0.00065 -0.00032
Al7 -0.00059 -0.01340 0.00142
Al8 0.00013 0.00036 0.00042
Al9 -0.00201 0.00038 -0.00071
Al10 0.02294 -0.00144 -0.00098
Te1 0.00067 0.00050 0.00068
Te2 -0.00285 -0.00023 0.00026
Te3 -0.00107 -0.00011 0.00019
Te4 0.00037 0.00030 -0.00033
Te5 0.00052 -0.00080 0.00014
Te6 0.00029 0.00079 -0.00074
Te7 0.03931 0.01222 0.03635
Te8 -0.00022 -0.00030 0.00047
Te9 -0.00021 -0.00035 0.00011
Te10 0.00023 0.00019 -0.00049
Te11 0.00709 0.00042 0.00229
Te12 -0.00007 -0.00085 0.00176
Te13 0.00008 -0.00010 -0.00072
Te14 0.00152 0.00037 -0.00026
Te15 0.00079 -0.00096 0.00054
Te16 -0.00046 0.00015 -0.00022
Te17 0.00024 -0.00013 0.00032
Te18 -0.00086 -0.00117 -0.00056
Te19 0.04861 -0.00705 -0.03310
Te20 -0.00035 0.00044 -0.00062
Te21 -0.00001 -0.00008 -0.00061
Te22 0.00007 0.00059 0.00058
Te23 0.00103 -0.00245 -0.00080
Te24 0.00003 0.00067 -0.00206
Ta1 -0.00141 0.00081 -0.00023
Ta2 0.00020 -0.00015 -0.00053
Ta3 0.00152 0.00039 0.00125
Ta4 -0.00012 0.00119 0.00047
Ta5 0.00047 -0.00131 0.00101
Ta6 0.00000 -0.00038 0.00049

Al5 moved by -0.01500 -0.00001 0.00000; energy -234438.260219
N1 0.00086 -0.00003 -0.00062
N2 -0.01701 -0.00250 0.00561
N3 -0.00054 0.00025 -0.00118
N4 0.00494 -0.00013 0.00139
Al1 -0.00021 0.00052 -0.00007
Al2 -0.00044 -0.01108 0.00185
Al3 0.00432 -0.00015 0.00132
Al4 -0.00231 0.00020 0.00010
Al5 0.12645 -0.00004 -0.00860
Al6 0.00035 -0.00080 0.00000
Al7 0.00117 0.01315 -0.00135
Al8 0.00045 -0.00018 0.00023
Al9 0.00209 -0.00109 0.00194
Al10 -0.02248 0.00167 -0.00135
Te1 -0.00016 -0.00065 -0.00016
Te2 0.00202 -0.00055 -0.00060
Te3 -0.00102 -0.00013 -0.00034
Te4 -0.00012 -0.00039 0.00048
Te5 0.00072 -0.00054 0.00007
Te6 -0.00003 -0.00022 -0.00137
Te7 -0.03763 -0.01094 -0.03449
Te8 -0.00026 -0.00013 0.00046
Te9 -0.00014 -0.00042 -0.00056
Te10 0.00018 0.00001 -0.00091
Te11 -0.00740 0.00039 -0.00235
Te12 0.00041 0.00099 -0.00143
Te13 -0.00019 0.00071 -0.00016
Te14 -0.00180 -0.00034 0.00031
Te15 0.00063 -0.00083 -0.00029
Te16 -0.00056 -0.00006 -0.00016
Te17 0.00012 -0.00040 0.00053
Te18 -0.00009 0.00142 0.00154
Te19 -0.05085 0.00868 0.03513
Te20 0.00027 -0.00042 -0.00006
Te21 -0.00003 0.00054 0.00008
Te22 0.00018 0.00098 0.00072
Te23 -0.00163 0.00343 0.00043
Te24 -0.00034 -0.00046 0.00189
Ta1 -0.00100 0.00137 0.00066
Ta2 -0.00029 0.00011 -0.00046
Ta3 -0.00085 0.00031 0.00162
Ta4 -0.00018 -0.00070 -0.00050
Ta5 0.00071 -0.00091 0.00089
Ta6 0.00170 -0.00065 -0.00018

Al5 moved by -0.00109 0.01496 0.00002; energy -234438.260135
N1 0.00107 -0.00033 -0.00080
N2 0.00004 0.03851 -0.05116
N3 -0.00072 -0.00004 -0.00139
N4 0.00011 0.00333 0.00303
Al1 0.00012 0.00002 0.00014
Al2 0.00303 0.00553 0.00273
Al3 0.00119 -0.00882 0.02707
Al4 -0.00011 -0.00055 -0.00092
Al5 0.00836 -0.13632 0.01879
Al6 0.00007 -0.00123 -0.00026
Al7 -0.00357 0.00628 0.00342
Al8 0.00027 -0.00241 -0.00043
Al9 0.00138 0.00671 -0.01253
Al10 -0.00218 -0.01068 -0.00816
Te1 0.00015 0.00123 -0.00040
Te2 -0.00016 0.00000 -0.00070
Te3 -0.00098 0.00019 0.00001
Te4 -0.00002 -0.00031 0.00009
Te5 0.00063 -0.00047 -0.00023
Te6 0.00007 0.00069 -0.00051
Te7 0.00945 0.01038 0.00976
Te8 -0.00016 0.00014 0.00058
Te9 -0.00018 -0.00061 -0.00052
Te10 0.00017 0.00009 -0.00063
Te11 -0.00261 0.06978 -0.00001
Te12 -0.00035 -0.00029 0.00091
Te13 0.00052 0.00164 -0.00169
Te14 0.00014 -0.00133 -0.00057
Te15 0.00075 -0.00092 0.00014
Te16 -0.00048 0.00025 -0.00016
Te17 0.00020 -0.00017 0.00035
Te18 -0.00024 0.00060 0.00133
Te19 -0.01311 0.01179 0.01095
Te20 -0.00018 0.00018 -0.00021
Te21 0.00000 -0.00001 -0.00049
Te22 0.00008 0.00105 0.00086
Te23 -0.00319 0.00462 -0.00102
Te24 0.00019 0.00010 0.00063
Ta1 -0.00113 0.00122 -0.00002
Ta2 -0.00033 0.00050 -0.00012
Ta3 0.00051 0.00058 0.00107
Ta4 -0.00016 -0.00017 -0.00032
Ta5 0.00086 -0.00046 0.00142
Ta6 0.00049 -0.00027 0.00000

Al5 moved by 0.00109 -0.01496 -0.00002; energy -234438.260097
N1 0.00094 0.00018 -0.00075
N2 -0.00039 -0.04092 0.05309
N3 -0.00077 0.00056 -0.00121
N4 -0.00057 -0.00304 -0.00152
Al1 0.00023 0.00090 0.00003
Al2 -0.00339 -0.00572 -0.00270
Al3 -0.00145 0.01008 -0.02580
Al4 0.00018 0.00019 0.00141
Al5 -0.00882 0.14326 -0.02110
Al6 -0.00013 -0.00021 -0.00007
Al7 0.00410 -0.00654 -0.00332
Al8 0.00032 0.00265 0.00116
Al9 -0.00125 -0.00747 0.01353
Al10 0.00253 0.01100 0.00580
Te1 0.00037 -0.00139 0.00092
Te2 -0.00066 -0.00077 0.00036
Te3 -0.00111 -0.00043 -0.00016
Te4 0.00027 0.00022 0.00006
Te5 0.00060 -0.00088 0.00045
Te6 0.00018 -0.00010 -0.00158
Te7 -0.00942 -0.01030 -0.00987
Te8 -0.00033 -0.00057 0.00034
Te9 -0.00016 -0.00016 0.00007
Te10 0.00024 0.00011 -0.00077
Te11 0.00291 -0.07440 -0.00040
Te12 0.00067 0.00045 -0.00058
Te13 -0.00064 -0.00104 0.00082
Te14 -0.00042 0.00140 0.00063
Te15 0.00067 -0.00086 0.00011
Te16 -0.00055 -0.00017 -0.00022
Te17 0.00016 -0.00036 0.00050
Te18 -0.00070 -0.00034 -0.00033
Te19 0.01353 -0.01128 -0.01110
Te20 0.00010 -0.00015 -0.00046
Te21 -0.00004 0.00048 -0.00005
Te22 0.00017 0.00052 0.00044
Te23 0.00259 -0.00369 0.00064
Te24 -0.00048 0.00014 -0.00080
Ta1 -0.00128 0.00095 0.00045
Ta2 0.00024 -0.00054 -0.00087
Ta3 0.00015 0.00012 0.00181
Ta4 -0.00014 0.00066 0.00029
Ta5 0.00033 -0.00177 0.00047
Ta6 0.00121 -0.00077 0.00029

Al5 moved by -0.00102 -0.00192 0.01484; energy -234438.258578
N1 0.00094 -0.00033 -0.00135
N2 -0.00505 -0.05666 0.23209
N3 -0.00070 0.00018 -0.00161
N4 0.00154 0.00017 0.00701
Al1 0.00044 0.00024 0.00034
Al2 -0.00265 0.00774 -0.00549
Al3 -0.00014 0.02789 0.02802
Al4 0.00038 -0.00003 -0.00042
Al5 0.01297 0.03570 -0.33839
Al6 -0.00020 -0.00073 0.00041
Al7 0.00285 0.00804 -0.00599
Al8 0.00006 0.00022 0.00064
Al9 -0.00196 -0.02061 0.01678
Al10 -0.00330 -0.00594 -0.01623
Te1 -0.00095 -0.00283 -0.00267
Te2 -0.00058 -0.00453 0.00007
Te3 -0.00075 0.00050 0.00014
Te4 -0.00017 -0.00029 -0.00004
Te5 0.00048 -0.00040 -0.00001
Te6 0.00022 0.00092 -0.00032
Te7 0.03471 0.00916 0.03578
Te8 -0.00066 -0.00031 0.00079
Te9 -0.00024 -0.00048 -0.00046
Te10 0.00014 -0.00012 -0.00078
Te11 0.00182 -0.00747 0.00498
Te12 0.00198 0.00200 0.00230
Te13 0.00055 -0.00223 -0.00275
Te14 0.00007 -0.00256 0.00050
Te15 0.00076 -0.00041 0.00152
Te16 -0.00074 -0.00006 -0.00061
Te17 0.00026 0.00010 0.00042
Te18 -0.00028 0.00058 0.00169
Te19 -0.03973 0.00832 0.03523
Te20 0.00107 0.00055 -0.00205
Te21 -0.00011 0.00009 -0.00047
Te22 -0.00007 -0.00021 0.00012
Te23 -0.00069 0.00092 0.00168
Te24 -0.00276 0.00242 0.00288
Ta1 -0.00116 0.00071 0.00010
Ta2 -0.00019 0.00083 0.00135
Ta3 0.00027 0.00042 0.00249
Ta4 -0.00019 -0.00045 -0.00096
Ta5 0.00070 -0.00067 0.00241
Ta6 0.00107 -0.00039 0.00089

Al5 moved by 0.00102 0.00192 -0.01484; energy -234438.258505
N1 0.00107 0.00017 -0.00019
N2 0.00490 0.06057 -0.25211
N3 -0.00079 0.00034 -0.00100
N4 -0.00202 0.00013 -0.00547
Al1 -0.00008 0.00068 -0.00017
Al2 0.00226 -0.00794 0.00554
Al3 -0.00011 -0.02711 -0.02716
Al4 -0.00031 -0.00028 0.00088
Al5 -0.01284 -0.04161 0.35740
Al6 0.00013 -0.00072 -0.00073
Al7 -0.00226 -0.00837 0.00609
Al8 0.00053 0.00000 0.00004
Al9 0.00205 0.02000 -0.01589
Al10 0.00362 0.00615 0.01391
Te1 0.00148 0.00270 0.00321
Te2 -0.00025 0.00374 -0.00041
Te3 -0.00134 -0.00074 -0.00029
Te4 0.00041 0.00020 0.00020
Te5 0.00076 -0.00094 0.00022
Te6 0.00003 -0.00035 -0.00177
Te7 -0.03355 -0.00832 -0.03541
Te8 0.00018 -0.00011 0.00013
Te9 -0.00011 -0.00029 0.00000
Te10 0.00027 0.00032 -0.00061
Te11 -0.00196 0.00836 -0.00513
Te12 -0.00167 -0.00189 -0.00197
Te13 -0.00068 0.00286 0.00189
Te14 -0.00035 0.00264 -0.00046
Te15 0.00066 -0.00138 -0.00128
Te16 -0.00028 0.00015 0.00022
Te17 0.00010 -0.00063 0.00042
Te18 -0.00066 -0.00033 -0.00069
Te19 0.03877 -0.00706 -0.03497
Te20 -0.00113 -0.00050 0.00135
Te21 0.00007 0.00037 -0.00006
Te22 0.00032 0.00179 0.00119
Te23 0.00002 0.00004 -0.00207
Te24 0.00248 -0.00225 -0.00305
Ta1 -0.00126 0.00147 0.00033
Ta2 0.00011 -0.00087 -0.00235
Ta3 0.00041 0.00027 0.00038
Ta4 -0.00012 0.00094 0.00093
Ta5 0.00049 -0.00156 -0.00052
Ta6 0.00064 -0.00064 -0.00059

Al6 moved by 0.01500 0.00001 0.00000; energy -234438.260179
N1 0.00154 0.00120 -0.00068
N2 -0.00016 -0.00066 0.00045
N3 0.00056 -0.00095 -0.00098
N4 -0.00029 0.00027 0.00106
Al1 0.01890 -0.00116 0.00136
Al2 -0.00119 0.00037 0.00011
Al3 0.00057 0.00049 0.00069
Al4 0.00014 -0.00015 0.00012
Al5 -0.00035 0.00026 -0.00131
Al6 -0.13166 -0.01712 0.00611
Al7 0.00098 -0.00021 0.00008
Al8 -0.00045 0.00007 0.00030
Al9 -0.00011 -0.00028 0.00070
Al10 0.00052 -0.00010 -0.00121
Te1 0.00067 0.00033 -0.00119
Te2 0.00013 0.00036 0.00023
Te3 -0.00461 -0.00644 -0.00631
Te4 0.04921 -0.03338 0.01564
Te5 -0.00185 -0.00045 0.00008
Te6 -0.00032 -0.00091 -0.00021
Te7 0.00029 0.00004 -0.00004
Te8 0.00021 -0.00025 0.00060
Te9 -0.00210 0.00011 -0.00010
Te10 0.00065 0.00229 -0.00092
Te11 -0.00004 0.00020 0.00004
Te12 0.00041 -0.00009 0.00024
Te13 0.00103 -0.00006 0.00073
Te14 0.00070 -0.00102 -0.00067
Te15 0.00339 0.00547 0.00108
Te16 0.05908 0.05008 -0.01882
Te17 0.00390 0.00031 -0.00137
Te18 -0.00123 -0.00013 0.00072
Te19 0.00006 0.00035 -0.00001
Te20 -0.00033 0.00010 -0.00070
Te21 0.00279 -0.00093 -0.00006
Te22 -0.00089 -0.00085 0.00108
Te23 -0.00039 0.00045 -0.00011
Te24 -0.00024 0.00012 -0.00013
Ta1 -0.00018 0.00141 0.00004
Ta2 0.00090 -0.00153 -0.00285
Ta3 0.00218 -0.00016 0.00447
Ta4 -0.00230 0.00170 -0.00025
Ta5 0.00013 0.00069 0.00391
Ta6 -0.00025 0.00013 -0.00193

Al6 moved by -0.01500 -0.00001 0.00000; energy -234438.260180
N1 0.00046 -0.00136 -0.00088
N2 -0.00026 -0.00059 0.00070
N3 -0.00204 0.00146 -0.00163
N4 -0.00017 0.00001 0.00046
Al1 -0.01848 0.00210 -0.00121
Al2 0.00082 -0.00055 -0.00010
Al3 -0.00079 0.00057 0.00077
Al4 -0.00006 -0.00018 0.00036
Al5 0.00041 0.00012 -0.00094
Al6 0.13130 0.01014 -0.00473
Al7 -0.00043 -0.00009 0.00000
Al8 0.00104 0.00015 0.00040
Al9 0.00021 -0.00042 0.00047
Al10 -0.00016 0.00038 -0.00114
Te1 -0.00015 -0.00047 0.00171
Te2 -0.00097 -0.00116 -0.00057
Te3 0.00257 0.00631 0.00625
Te4 -0.05113 0.03546 -0.01622
Te5 0.00308 -0.00089 0.00015
Te6 0.00056 0.00150 -0.00187
Te7 -0.00016 0.00028 -0.00001
Te8 -0.00068 -0.00018 0.00032
Te9 0.00175 -0.00087 -0.00038
Te10 -0.00026 -0.00211 -0.00048
Te11 -0.00010 0.00022 -0.00011
Te12 -0.00009 0.00023 0.00008
Te13 -0.00115 0.00067 -0.00160
Te14 -0.00098 0.00109 0.00072
Te15 -0.00195 -0.00727 -0.00085
Te16 -0.05772 -0.04729 0.01756
Te17 -0.00351 -0.00064 0.00168
Te18 0.00028 0.00036 0.00030
Te19 0.00030 0.00046 -0.00015
Te20 0.00024 -0.00008 0.00004
Te21 -0.00284 0.00178 -0.00006
Te22 0.00114 0.00243 0.00023
Te23 -0.00028 0.00052 -0.00028
Te24 -0.00005 0.00009 -0.00005
Ta1 -0.00222 0.00075 0.00037
Ta2 -0.00095 0.00151 0.00186
Ta3 -0.00147 0.00087 -0.00158
Ta4 0.00198 -0.00127 0.00023
Ta5 0.00101 -0.00291 -0.00202
Ta6 0.00192 -0.00114 0.00223

Al6 moved by -0.00109 0.01496 0.00002; energy -234438.260164
N1 0.00037 -0.00184 -0.00075
N2 -0.00018 -0.00029 0.00057
N3 0.00031 -0.00222 -0.00124
N4 -0.00023 0.00036 0.00062
Al1 0.00101 -0.01478 0.00297
Al2 -0.00011 0.00041 0.00037
Al3 -0.00016 0.00018 0.00057
Al4 -0.00001 0.00023 0.00068
Al5 0.00013 -0.00032 -0.00117
Al6 -0.00381 -0.13357 0.00784
Al7 0.00020 0.00059 0.00052
Al8 0.00041 -0.00071 0.00046
Al9 0.00004 -0.00013 0.00101
Al10 0.00009 -0.00044 -0.00112
Te1 -0.00039 -0.00064 0.00113
Te2 -0.00088 -0.00094 -0.00064
Te3 0.00107 0.00720 0.00641
Te4 -0.04493 0.03740 -0.01601
Te5 0.00037 0.00084 -0.00012
Te6 0.00064 0.00139 -0.00110
Te7 0.00000 -0.00028 -0.00044
Te8 -0.00058 -0.00016 0.00025
Te9 -0.00026 0.00069 -0.00001
Te10 0.00010 -0.00222 -0.00019
Te11 -0.00015 0.00024 -0.00008
Te12 0.00015 -0.00032 -0.00032
Te13 0.00040 -0.00022 -0.00008
Te14 0.00043 -0.00050 -0.00038
Te15 0.00130 0.00276 0.00071
Te16 0.04543 0.04661 -0.01634
Te17 0.00069 0.00232 -0.02293
Te18 -0.00017 0.00043 0.00056
Te19 0.00020 0.00021 -0.00030
Te20 0.00042 -0.00015 -0.00006
Te21 -0.00014 0.03059 0.04304
Te22 0.00008 0.00010 0.00109
Te23 -0.00025 0.00053 -0.00009
Te24 -0.00014 -0.00007 -0.00036
Ta1 -0.00066 0.00201 -0.00034
Ta2 0.00316 0.00571 -0.00373
Ta3 0.00461 0.00779 0.00127
Ta4 -0.00002 0.00011 0.00018
Ta5 -0.00354 0.00398 -0.00220
Ta6 -0.00499 0.00708 -0.00027

Al6 moved by 0.00109 -0.01496 -0.00002; energy -234438.260188
N1 0.00163 0.00168 -0.00080
N2 -0.00023 -0.00096 0.00057
N3 -0.00179 0.00272 -0.00137
N4 -0.00024 -0.00007 0.00089
Al1 -0.00066 0.01566 -0.00278
Al2 -0.00026 -0.00059 -0.00036
Al3 -0.00007 0.00088 0.00088
Al4 0.00009 -0.00056 -0.00019
Al5 -0.00007 0.00070 -0.00107
Al6 0.00410 0.13170 -0.00529
Al7 0.00035 -0.00089 -0.00043
Al8 0.00018 0.00093 0.00025
Al9 0.00006 -0.00057 0.00017
Al10 0.00028 0.00072 -0.00122
Te1 0.00091 0.00050 -0.00060
Te2 0.00004 0.00013 0.00029
Te3 -0.00312 -0.00744 -0.00653
Te4 0.04331 -0.03654 0.01563
Te5 0.00086 -0.00217 0.00033
Te6 -0.00039 -0.00080 -0.00099
Te7 0.00013 0.00060 0.00038
Te8 0.00010 -0.00027 0.00066
Te9 -0.00010 -0.00144 -0.00045
Te10 0.00030 0.00242 -0.00119
Te11 0.00001 0.00018 0.00001
Te12 0.00017 0.00046 0.00063
Te13 -0.00052 0.00084 -0.00079
Te14 -0.00070 0.00055 0.00042
Te15 0.00012 -0.00457 -0.00048
Te16 -0.04488 -0.04592 0.01549
Te17 -0.00035 -0.00267 0.02385
Te18 -0.00077 -0.00017 0.00045
Te19 0.00016 0.00059 0.00015
Te20 -0.00051 0.00015 -0.00061
Te21 0.00004 -0.03141 -0.04551
Te22 0.00017 0.00149 0.00022
Te23 -0.00041 0.00043 -0.00030
Te24 -0.00016 0.00028 0.00018
Ta1 -0.00173 0.00016 0.00077
Ta2 -0.00323 -0.00574 0.00277
Ta3 -0.00390 -0.00709 0.00155
Ta4 -0.00027 0.00038 -0.00021
Ta5 0.00470 -0.00619 0.00413
Ta6 0.00665 -0.00810 0.00050

Al6 moved by -0.00102 -0.00192 0.01484; energy -234438.260012
N1 0.00177 0.00112 0.00164
N2 -0.00015 -0.00055 -0.00015
N3 -0.00163 0.00172 -0.00062
N4 -0.00025 -0.00006 0.00006
Al1 -0.00192 0.00682 -0.00107
Al2 -0.00017 0.00004 0.00030
Al3 0.00001 0.00058 0.00216
Al4 0.00001 0.00006 0.00061
Al5 -0.00011 0.00014 -0.00055
Al6 0.01590 0.02635 -0.15208
Al7 0.00019 -0.00018 0.00054
Al8 0.00023 0.00098 0.00077
Al9 -0.00010 -0.00026 0.00134
Al10 0.00032 0.00024 -0.00061
Te1 0.00114 0.00029 -0.00116
Te2 -0.00061 -0.00053 -0.00030
Te3 -0.00434 -0.00063 -0.00194
Te4 0.01776 -0.01498 0.00886
Te5 0.00071 -0.00089 0.00092
Te6 0.00073 0.00154 -0.00107
Te7 -0.00001 -0.00011 -0.00019
Te8 -0.00024 -0.00018 0.00016
Te9 0.00026 -0.00030 0.00002
Te10 0.00087 0.00211 -0.00154
Te11 -0.00005 0.00028 -0.00026
Te12 0.00013 -0.00012 -0.00041
Te13 -0.00135 0.00104 -0.00166
Te14 0.00008 -0.00010 -0.00009
Te15 -0.00014 -0.00566 -0.00199
Te16 -0.02814 -0.02480 0.01226
Te17 -0.00167 -0.01845 0.08842
Te18 -0.00089 -0.00005 0.00036
Te19 0.00022 0.00045 -0.00018
Te20 0.00003 0.00019 -0.00055
Te21 0.00047 0.03339 0.04538
Te22 0.00071 0.00211 0.00174
Te23 -0.00038 0.00043 -0.00043
Te24 -0.00012 0.00008 -0.00059
Ta1 -0.00172 0.00056 0.00148
Ta2 -0.00702 -0.00734 0.00006
Ta3 0.00337 0.00168 -0.00193
Ta4 0.00068 0.00091 0.00245
Ta5 0.00828 -0.00892 0.00193
Ta6 -0.00287 0.00100 -0.00210

Al6 moved by 0.00102 0.00192 -0.01484; energy -234438.260036
N1 0.00022 -0.00129 -0.00322
N2 -0.00026 -0.00069 0.00130
N3 0.00016 -0.00124 -0.00202
N4 -0.00021 0.00035 0.00145
Al1 0.00229 -0.00591 0.00119
Al2 -0.00020 -0.00021 -0.00028
Al3 -0.00024 0.00047 -0.00071
Al4 0.00006 -0.00039 -0.00011
Al5 0.00017 0.00024 -0.00169
Al6 -0.01617 -0.02399 0.14694
Al7 0.00036 -0.00011 -0.00045
Al8 0.00037 -0.00078 -0.00005
Al9 0.00019 -0.00044 -0.00016
Al10 0.00005 0.00003 -0.00174
Te1 -0.00064 -0.00043 0.00172
Te2 -0.00023 -0.00028 -0.00006
Te3 0.00226 0.00039 0.00178
Te4 -0.01733 0.01467 -0.00843
Te5 0.00052 -0.00045 -0.00070
Te6 -0.00048 -0.00098 -0.00102
Te7 0.00014 0.00042 0.00013
Te8 -0.00023 -0.00024 0.00075
Te9 -0.00061 -0.00048 -0.00047
Te10 -0.00046 -0.00191 0.00014
Te11 -0.00009 0.00014 0.00019
Te12 0.00019 0.00026 0.00073
Te13 0.00125 -0.00043 0.00081
Te14 -0.00035 0.00015 0.00013
Te15 0.00157 0.00386 0.00221
Te16 0.02721 0.02495 -0.01223
Te17 0.00197 0.01587 -0.08233
Te18 -0.00005 0.00030 0.00066
Te19 0.00014 0.00036 0.00002
Te20 -0.00013 -0.00019 -0.00013
Te21 -0.00054 -0.03472 -0.04698
Te22 -0.00045 -0.00052 -0.00043
Te23 -0.00029 0.00054 0.00004
Te24 -0.00018 0.00013 0.00041
Ta1 -0.00068 0.00160 -0.00110
Ta2 0.00696 0.00740 -0.00098
Ta3 -0.00269 -0.00088 0.00478
Ta4 -0.00098 -0.00043 -0.00247
Ta5 -0.00713 0.00678 0.00003
Ta6 0.00455 -0.00193 0.00235

Al7 moved by 0.01500 0.00001 0.00000; energy -234438.260257
N1 0.00084 -0.00093 0.00150
N2 -0.00020 -0.00046 0.00091
N3 -0.00081 0.00067 -0.00340
N4 -0.00046 0.00001 0.00035
Al1 -0.00051 0.00048 0.00007
Al2 0.01832 -0.00030 -0.00016
Al3 -0.00037 0.00022 0.00064
Al4 -0.00041 -0.00160 0.00413
Al5 -0.00088 -0.00372 0.00090
Al6 0.00067 -0.00074 -0.00020
Al7 -0.12146 -0.00247 0.00058
Al8 0.00044 -0.00005 0.00055
Al9 -0.00006 0.00096 -0.00269
Al10 0.00035 0.00289 -0.00298
Te1 0.00026 -0.00007 0.00035
Te2 0.04369 -0.03416 -0.02002
Te3 -0.00108 0.00000 0.00007
Te4 0.00016 -0.00025 -0.00011
Te5 0.00086 -0.00067 0.00014
Te6 -0.00080 0.00040 -0.00119
Te7 -0.00189 0.00037 0.00001
Te8 0.00049 0.00025 0.00081
Te9 -0.00087 -0.00040 -0.00022
Te10 0.00027 -0.00003 -0.00073
Te11 0.00019 0.00063 -0.00100
Te12 -0.00105 0.00017 0.00004
Te13 0.00001 0.00036 -0.00061
Te14 0.04507 0.03382 0.02096
Te15 0.00040 -0.00093 -0.00039
Te16 -0.00043 0.00032 -0.00003
Te17 -0.00002 -0.00028 0.00043
Te18 -0.00160 -0.00037 0.00082
Te19 0.00937 0.00388 -0.00018
Te20 0.00068 -0.00010 -0.00039
Te21 -0.00072 0.00008 -0.00034
Te22 0.00035 0.00076 0.00060
Te23 0.00095 -0.00015 0.00026
Te24 0.00873 -0.00010 -0.00163
Ta1 -0.00231 0.00108 0.00036
Ta2 0.00031 0.00096 -0.00037
Ta3 0.00110 0.00092 -0.00656
Ta4 0.00057 0.00022 -0.00028
Ta5 0.00066 -0.00162 0.00054
Ta6 0.00120 -0.00006 0.00843

Al7 moved by -0.01500 -0.00001 0.00000; energy -234438.260249
N1 0.00117 0.00077 -0.00308
N2 -0.00020 -0.00080 0.00024
N3 -0.00068 -0.00016 0.00076
N4 -0.00002 0.00028 0.00116
Al1 0.00087 0.00042 0.00010
Al2 -0.01869 0.00018 0.00020
Al3 0.00014 0.00084 0.00080
Al4 0.00054 0.00126 -0.00366
Al5 0.00089 0.00410 -0.00315
Al6 -0.00074 -0.00069 -0.00012
Al7 0.12196 -0.00167 -0.00344
Al8 0.00015 0.00028 0.00016
Al9 0.00011 -0.00167 0.00384
Al10 0.00006 -0.00263 0.00061
Te1 0.00027 -0.00007 0.00017
Te2 -0.04613 0.03514 0.02098
Te3 -0.00101 -0.00023 -0.00022
Te4 0.00009 0.00016 0.00026
Te5 0.00038 -0.00068 0.00007
Te6 0.00106 0.00020 -0.00092
Te7 0.00201 -0.00006 -0.00005
Te8 -0.00098 -0.00068 0.00010
Te9 0.00052 -0.00036 -0.00021
Te10 0.00013 0.00023 -0.00066
Te11 -0.00033 -0.00022 0.00094
Te12 0.00138 -0.00001 0.00028
Te13 -0.00013 0.00026 -0.00026
Te14 -0.04368 -0.03199 -0.01963
Te15 0.00102 -0.00086 0.00064
Te16 -0.00060 -0.00024 -0.00036
Te17 0.00038 -0.00024 0.00042
Te18 0.00067 0.00065 0.00017
Te19 -0.00899 -0.00274 -0.00002
Te20 -0.00076 0.00012 -0.00027
Te21 0.00068 0.00035 -0.00024
Te22 -0.00010 0.00081 0.00069
Te23 -0.00162 0.00111 -0.00063
Te24 -0.00904 0.00027 0.00182
Ta1 -0.00010 0.00111 0.00006
Ta2 -0.00040 -0.00100 -0.00061
Ta3 -0.00044 -0.00021 0.00951
Ta4 -0.00088 0.00026 0.00026
Ta5 0.00053 -0.00060 0.00136
Ta6 0.00050 -0.00095 -0.00808

Al7 moved by -0.00109 0.01496 0.00002; energy -234438.260192
N1 0.00137 0.00031 -0.00259
N2 0.00189 -0.00007 -0.00557
N3 -0.00109 0.00037 -0.00250
N4 -0.00241 0.00124 -0.00619
Al1 0.00030 0.00122 0.00036
Al2 -0.00176 -0.01114 -0.00666
Al3 -0.00004 0.00155 0.00316
Al4 -0.00015 -0.00423 0.00432
Al5 -0.01312 0.00589 0.00677
Al6 -0.00014 0.00002 -0.00010
Al7 0.00926 -0.12888 -0.01699
Al8 0.00017 0.00072 0.00270
Al9 0.00125 -0.00460 0.00476
Al10 0.01197 0.00354 0.00714
Te1 0.00003 -0.00049 -0.00108
Te2 -0.04095 0.03754 0.02216
Te3 -0.00119 -0.00074 0.00006
Te4 0.00042 0.00032 -0.00022
Te5 0.00056 -0.00090 -0.00013
Te6 0.00024 0.00029 -0.00314
Te7 0.00039 0.00239 0.00002
Te8 0.00029 0.00044 0.00032
Te9 -0.00013 -0.00075 0.00043
Te10 0.00020 0.00027 -0.00056
Te11 0.00113 -0.00023 -0.00108
Te12 0.00025 0.00199 0.00027
Te13 0.00016 -0.00020 -0.00164
Te14 0.03247 0.03141 0.01822
Te15 0.00064 -0.00110 0.00212
Te16 -0.00040 -0.00026 -0.00021
Te17 0.00019 -0.00031 0.00042
Te18 -0.00089 -0.00205 -0.00153
Te19 0.00237 0.05081 -0.01821
Te20 -0.00058 0.00076 -0.00057
Te21 0.00015 0.00058 -0.00011
Te22 -0.00012 -0.00006 0.00018
Te23 -0.00206 0.00101 -0.00107
Te24 -0.00137 0.01050 -0.01442
Ta1 -0.00125 0.00159 -0.00056
Ta2 0.00000 -0.00007 0.00030
Ta3 0.00168 0.00073 0.00665
Ta4 -0.00002 0.00112 -0.00090
Ta5 0.00058 -0.00088 0.00146
Ta6 -0.00030 0.00035 0.00421

Al7 moved by 0.00109 -0.01496 -0.00002; energy -234438.260180
N1 0.00064 -0.00047 0.00103
N2 -0.00232 -0.00119 0.00675
N3 -0.00041 0.00014 -0.00011
N4 0.00196 -0.00097 0.00775
Al1 0.00006 -0.00031 -0.00019
Al2 0.00139 0.01097 0.00660
Al3 -0.00019 -0.00051 -0.00172
Al4 0.00026 0.00396 -0.00381
Al5 0.01324 -0.00556 -0.00905
Al6 0.00008 -0.00146 -0.00022
Al7 -0.00779 0.13179 0.01435
Al8 0.00042 -0.00051 -0.00201
Al9 -0.00116 0.00395 -0.00359
Al10 -0.01164 -0.00332 -0.00952
Te1 0.00049 0.00035 0.00160
Te2 0.03871 -0.03779 -0.02159
Te3 -0.00090 0.00050 -0.00021
Te4 -0.00017 -0.00042 0.00037
Te5 0.00067 -0.00045 0.00034
Te6 0.00002 0.00030 0.00102
Te7 -0.00024 -0.00205 -0.00004
Te8 -0.00077 -0.00087 0.00060
Te9 -0.00022 -0.00001 -0.00087
Te10 0.00021 -0.00008 -0.00084
Te11 -0.00128 0.00067 0.00101
Te12 0.00008 -0.00185 0.00006
Te13 -0.00029 0.00082 0.00077
Te14 -0.03193 -0.03119 -0.01762
Te15 0.00078 -0.00069 -0.00186
Te16 -0.00062 0.00035 -0.00017
Te17 0.00017 -0.00022 0.00042
Te18 -0.00004 0.00234 0.00251
Te19 -0.00237 -0.05377 0.01914
Te20 0.00049 -0.00074 -0.00009
Te21 -0.00019 -0.00011 -0.00042
Te22 0.00038 0.00163 0.00112
Te23 0.00140 -0.00005 0.00069
Te24 0.00106 -0.01051 0.01447
Ta1 -0.00116 0.00059 0.00098
Ta2 -0.00009 0.00003 -0.00130
Ta3 -0.00102 -0.00001 -0.00373
Ta4 -0.00029 -0.00063 0.00088
Ta5 0.00060 -0.00135 0.00043
Ta6 0.00200 -0.00135 -0.00391

Al7 moved by -0.00102 -0.00192 0.01484; energy -234438.260303
N1 0.00137 -0.00011 -0.00140
N2 0.00159 -0.00846 0.00437
N3 -0.00115 0.00022 -0.00119
N4 -0.00198 -0.00645 0.00454
Al1 0.00025 0.00046 0.00031
Al2 -0.00130 -0.00538 -0.00806
Al3 0.00001 0.00276 -0.00059
Al4 0.01339 0.00945 0.00342
Al5 0.00314 0.00323 -0.00776
Al6 -0.00003 -0.00034 0.00039
Al7 0.01070 0.00090 -0.11453
Al8 0.00024 0.00223 0.00005
Al9 -0.01232 0.00911 0.00305
Al10 -0.00360 0.00307 -0.00769
Te1 0.00040 -0.00057 0.00042
Te2 -0.02131 0.01899 0.01846
Te3 -0.00092 0.00042 -0.00009
Te4 -0.00004 -0.00005 0.00003
Te5 0.00061 -0.00079 0.00009
Te6 0.00019 -0.00027 -0.00025
Te7 0.00021 0.00044 0.00196
Te8 -0.00170 -0.00127 -0.00064
Te9 -0.00023 0.00045 0.00062
Te10 0.00015 -0.00054 -0.00056
Te11 -0.00056 -0.00003 0.00101
Te12 -0.00004 -0.00065 0.00193
Te13 -0.00025 -0.00033 -0.00053
Te14 0.01370 0.01379 0.01579
Te15 0.00079 -0.00061 0.00107
Te16 -0.00063 -0.00019 -0.00036
Te17 0.00033 -0.00005 0.00053
Te18 -0.00015 -0.00178 0.00412
Te19 -0.00056 -0.02350 0.01542
Te20 0.00170 -0.00112 0.00003
Te21 0.00008 0.00025 -0.00022
Te22 -0.00002 0.00011 0.00024
Te23 0.00001 0.00072 0.00016
Te24 -0.00237 -0.01801 0.05983
Ta1 -0.00111 0.00077 0.00043
Ta2 0.00026 0.00043 -0.00018
Ta3 -0.00192 0.00187 0.00432
Ta4 -0.00045 -0.00018 -0.00161
Ta5 0.00034 -0.00032 0.00106
Ta6 0.00324 0.00136 0.00199

Al7 moved by 0.00102 0.00192 -0.01484; energy -234438.260277
N1 0.00063 -0.00005 -0.00016
N2 -0.00202 0.00726 -0.00324
N3 -0.00033 0.00029 -0.00143
N4 0.00153 0.00677 -0.00304
Al1 0.00011 0.00046 -0.00014
Al2 0.00092 0.00519 0.00813
Al3 -0.00024 -0.00172 0.00204
Al4 -0.01338 -0.00982 -0.00294
Al5 -0.00311 -0.00281 0.00558
Al6 -0.00003 -0.00111 -0.00072
Al7 -0.00997 -0.00209 0.11979
Al8 0.00035 -0.00202 0.00064
Al9 0.01249 -0.00985 -0.00193
Al10 0.00398 -0.00279 0.00539
Te1 0.00012 0.00043 0.00010
Te2 0.02013 -0.01944 -0.01902
Te3 -0.00117 -0.00066 -0.00006
Te4 0.00029 -0.00004 0.00013
Te5 0.00063 -0.00055 0.00012
Te6 0.00007 0.00086 -0.00184
Te7 -0.00007 -0.00013 -0.00203
Te8 0.00123 0.00084 0.00156
Te9 -0.00012 -0.00122 -0.00107
Te10 0.00026 0.00074 -0.00085
Te11 0.00042 0.00045 -0.00108
Te12 0.00036 0.00082 -0.00160
Te13 0.00013 0.00095 -0.00034
Te14 -0.01393 -0.01365 -0.01607
Te15 0.00063 -0.00118 -0.00083
Te16 -0.00039 0.00028 -0.00002
Te17 0.00004 -0.00048 0.00032
Te18 -0.00077 0.00195 -0.00306
Te19 0.00091 0.02397 -0.01579
Te20 -0.00180 0.00114 -0.00069
Te21 -0.00012 0.00021 -0.00031
Te22 0.00028 0.00147 0.00106
Te23 -0.00068 0.00024 -0.00055
Te24 0.00225 0.01902 -0.06450
Ta1 -0.00130 0.00141 -0.00001
Ta2 -0.00035 -0.00046 -0.00081
Ta3 0.00256 -0.00114 -0.00143
Ta4 0.00014 0.00067 0.00157
Ta5 0.00084 -0.00189 0.00083
Ta6 -0.00152 -0.00235 -0.00168

Al8 moved by 0.01500 0.00001 0.00000; energy -234438.260284
N1 0.00189 0.00201 0.00169
N2 -0.00436 -0.00066 0.00096
N3 0.00032 -0.00094 -0.00315
N4 0.01660 0.00158 0.00184
Al1 0.00074 0.00039 0.00016
Al2 -0.00028 0.00017 -0.00012
Al3 0.01932 0.00141 0.00055
Al4 -0.00389 0.00190 0.00011
Al5 -0.00013 0.00014 -0.00133
Al6 -0.00078 -0.00066 -0.00028
Al7 0.00042 -0.00026 -0.00002
Al8 -0.11784 -0.00452 -0.00269
Al9 0.00112 -0.00086 0.00022
Al10 -0.00068 -0.00018 -0.00124
Te1 0.04448 -0.03308 -0.00418
Te2 -0.00043 -0.00024 -0.00007
Te3 -0.00144 -0.00020 0.00043
Te4 0.00037 0.00022 -0.00003
Te5 -0.00041 -0.00069 0.00027
Te6 -0.00009 0.00045 -0.00121
Te7 0.00057 -0.00002 -0.00095
Te8 0.00735 0.00341 -0.00056
Te9 -0.00048 -0.00029 -0.00028
Te10 0.00109 -0.00019 -0.00042
Te11 -0.00055 0.00043 0.00062
Te12 0.00050 -0.00068 0.00044
Te13 0.03976 0.03476 0.00526
Te14 -0.00012 -0.00011 -0.00003
Te15 0.00169 -0.00103 0.00010
Te16 -0.00069 -0.00017 -0.00002
Te17 0.00086 -0.00020 0.00036
Te18 -0.00063 0.00013 0.00051
Te19 0.00063 0.00032 0.00093
Te20 0.00089 -0.00314 0.00113
Te21 0.00002 0.00022 -0.00023
Te22 -0.00175 0.00082 0.00062
Te23 -0.00040 0.00022 0.00001
Te24 0.00017 0.00084 -0.00019
Ta1 -0.00129 0.00113 0.00019
Ta2 -0.00214 -0.00352 -0.01079
Ta3 0.00081 -0.00025 0.00190
Ta4 -0.00167 0.00060 -0.00081
Ta5 -0.00071 0.00115 0.01077
Ta6 0.00115 -0.00042 -0.00044

Al8 moved by -0.01500 -0.00001 0.00000; energy -234438.260279
N1 0.00012 -0.00216 -0.00322
N2 0.00396 -0.00061 0.00013
N3 -0.00180 0.00147 0.00054
N4 -0.01711 -0.00237 -0.00199
Al1 -0.00038 0.00052 0.00001
Al2 -0.00009 -0.00035 0.00013
Al3 -0.01957 -0.00048 0.00096
Al4 0.00394 -0.00235 0.00030
Al5 0.00019 0.00023 -0.00084
Al6 0.00071 -0.00078 -0.00005
Al7 0.00014 -0.00004 0.00010
Al8 0.11802 0.01032 0.00631
Al9 -0.00103 0.00023 0.00094
Al10 0.00106 0.00042 -0.00114
Te1 -0.04197 0.03093 0.00410
Te2 -0.00041 -0.00056 -0.00027
Te3 -0.00065 -0.00002 -0.00055
Te4 -0.00013 -0.00034 0.00018
Te5 0.00164 -0.00066 -0.00004
Te6 0.00034 0.00013 -0.00087
Te7 -0.00045 0.00034 0.00090
Te8 -0.00776 -0.00404 0.00161
Te9 0.00014 -0.00048 -0.00017
Te10 -0.00069 0.00038 -0.00099
Te11 0.00040 0.00000 -0.00070
Te12 -0.00019 0.00083 -0.00011
Te13 -0.04137 -0.03612 -0.00685
Te14 -0.00016 0.00018 0.00008
Te15 -0.00026 -0.00077 0.00012
Te16 -0.00033 0.00026 -0.00036
Te17 -0.00050 -0.00034 0.00051
Te18 -0.00030 0.00014 0.00050
Te19 -0.00026 0.00049 -0.00108
Te20 -0.00104 0.00315 -0.00178
Te21 -0.00006 0.00025 -0.00031
Te22 0.00200 0.00080 0.00071
Te23 -0.00028 0.00074 -0.00038
Te24 -0.00045 -0.00062 0.00001
Ta1 -0.00113 0.00104 0.00024
Ta2 0.00207 0.00344 0.00976
Ta3 -0.00014 0.00094 0.00099
Ta4 0.00137 -0.00011 0.00077
Ta5 0.00186 -0.00342 -0.00891
Ta6 0.00055 -0.00061 0.00074

Al8 moved by -0.00109 0.01496 0.00002; energy -234438.259636
N1 0.00062 -0.00133 -0.00276
N2 0.00135 0.00543 0.00171
N3 0.00006 -0.00112 -0.00323
N4 0.00066 0.08147 0.09499
Al1 0.00017 -0.00013 0.00005
Al2 -0.00005 0.00018 0.00231
Al3 -0.00196 -0.01126 -0.01126
Al4 0.00243 0.03265 0.02001
Al5 0.00031 -0.00231 -0.00129
Al6 -0.00002 -0.00155 0.00062
Al7 0.00010 0.00046 0.00225
Al8 0.00131 -0.20439 -0.11739
Al9 -0.00143 -0.00140 0.00324
Al10 -0.00015 -0.00563 0.00595
Te1 -0.03886 0.03594 0.00854
Te2 -0.00045 -0.00067 -0.00157
Te3 -0.00076 -0.00076 0.00217
Te4 -0.00003 -0.00040 -0.00034
Te5 0.00049 -0.00044 0.00047
Te6 0.00005 0.00076 -0.00195
Te7 0.00118 0.00012 -0.00182
Te8 0.00304 0.02619 -0.01625
Te9 -0.00017 -0.00078 -0.00053
Te10 0.00005 0.00049 -0.00041
Te11 -0.00034 0.00127 0.00132
Te12 0.00108 -0.00068 -0.00214
Te13 0.03777 0.03565 0.00888
Te14 -0.00009 -0.00032 -0.00172
Te15 0.00039 -0.00112 0.00100
Te16 -0.00031 0.00032 -0.00056
Te17 -0.00008 -0.00056 -0.00057
Te18 -0.00048 0.00022 0.00071
Te19 -0.00150 0.00009 -0.00253
Te20 -0.00449 0.00153 -0.00290
Te21 -0.00008 -0.00002 -0.00058
Te22 -0.00004 0.00210 0.00207
Te23 0.00032 0.00246 0.00063
Te24 -0.00113 -0.00079 -0.00219
Ta1 -0.00119 0.00187 -0.00026
Ta2 0.00109 0.00295 0.00630
Ta3 0.00073 0.00102 0.00198
Ta4 -0.00012 0.00078 -0.00168
Ta5 -0.00060 0.00164 0.00772
Ta6 0.00113 0.00004 0.00102

Al8 moved by 0.00109 -0.01496 -0.00002; energy -234438.259646
N1 0.00139 0.00118 0.00121
N2 -0.00177 -0.00670 -0.00059
N3 -0.00155 0.00165 0.00060
N4 -0.00094 -0.08013 -0.08931
Al1 0.00019 0.00105 0.00012
Al2 -0.00031 -0.00037 -0.00228
Al3 0.00178 0.01235 0.01280
Al4 -0.00226 -0.03217 -0.01895
Al5 -0.00026 0.00271 -0.00094
Al6 -0.00004 0.00011 -0.00096
Al7 0.00045 -0.00077 -0.00216
Al8 -0.00133 0.20278 0.11578
Al9 0.00151 0.00070 -0.00206
Al10 0.00054 0.00596 -0.00838
Te1 0.04112 -0.03699 -0.00857
Te2 -0.00038 -0.00013 0.00121
Te3 -0.00131 0.00052 -0.00227
Te4 0.00028 0.00029 0.00049
Te5 0.00074 -0.00090 -0.00024
Te6 0.00019 -0.00018 -0.00013
Te7 -0.00106 0.00020 0.00178
Te8 -0.00352 -0.02497 0.01593
Te9 -0.00017 0.00001 0.00008
Te10 0.00035 -0.00031 -0.00100
Te11 0.00020 -0.00086 -0.00140
Te12 -0.00076 0.00083 0.00244
Te13 -0.03927 -0.03578 -0.01034
Te14 -0.00019 0.00038 0.00176
Te15 0.00105 -0.00067 -0.00075
Te16 -0.00072 -0.00024 0.00018
Te17 0.00043 0.00001 0.00146
Te18 -0.00045 0.00004 0.00030
Te19 0.00188 0.00072 0.00239
Te20 0.00430 -0.00147 0.00220
Te21 0.00004 0.00048 0.00006
Te22 0.00028 -0.00053 -0.00077
Te23 -0.00098 -0.00149 -0.00106
Te24 0.00083 0.00101 0.00199
Ta1 -0.00122 0.00031 0.00068
Ta2 -0.00117 -0.00302 -0.00729
Ta3 -0.00004 -0.00033 0.00091
Ta4 -0.00018 -0.00029 0.00163
Ta5 0.00177 -0.00391 -0.00581
Ta6 0.00057 -0.00108 -0.00071

Al8 moved by -0.00102 -0.00192 0.01484; energy -234438.259646
N1 0.00185 0.00055 0.00046
N2 0.00103 -0.00017 0.00401
N3 -0.00202 0.00079 0.00040
N4 0.00084 0.08464 0.16951
Al1 0.00026 -0.00015 0.00108
Al2 -0.00032 0.00171 0.00028
Al3 -0.00228 -0.00574 -0.00584
Al4 -0.00005 0.01623 -0.01557
Al5 0.00010 -0.00026 -0.00088
Al6 -0.00003 -0.00052 0.00016
Al7 0.00048 0.00214 -0.00022
Al8 0.00471 -0.09380 -0.21816
Al9 -0.00022 0.00056 -0.00476
Al10 -0.00071 0.00230 0.02527
Te1 -0.00575 0.00918 0.01218
Te2 -0.00035 -0.00089 -0.00046
Te3 -0.00126 -0.00002 -0.00104
Te4 0.00012 0.00009 0.00019
Te5 0.00057 -0.00017 0.00212
Te6 0.00028 0.00036 -0.00097
Te7 0.00110 -0.00105 -0.00156
Te8 -0.00166 -0.01990 0.02255
Te9 -0.00017 -0.00039 -0.00065
Te10 0.00013 0.00043 -0.00046
Te11 -0.00070 0.00034 0.00119
Te12 0.00185 -0.00315 0.00174
Te13 0.00189 0.00682 0.01040
Te14 -0.00005 -0.00060 -0.00019
Te15 0.00071 -0.00052 0.00165
Te16 -0.00071 0.00011 -0.00045
Te17 0.00044 0.00010 0.00087
Te18 -0.00038 0.00043 0.00072
Te19 -0.00133 -0.00121 -0.00157
Te20 0.00158 -0.00003 0.00259
Te21 -0.00005 0.00020 -0.00031
Te22 -0.00027 -0.00010 -0.00005
Te23 0.00186 0.00313 -0.00310
Te24 -0.00204 -0.00324 0.00160
Ta1 -0.00109 0.00131 0.00028
Ta2 -0.00277 0.00115 -0.00253
Ta3 0.00026 0.00000 0.00225
Ta4 -0.00016 -0.00067 -0.00122
Ta5 0.00331 0.00051 -0.00274
Ta6 0.00098 -0.00053 0.00122

Al8 moved by 0.00102 0.00192 -0.01484; energy -234438.259673
N1 0.00015 -0.00071 -0.00201
N2 -0.00143 -0.00108 -0.00282
N3 0.00054 -0.00027 -0.00302
N4 -0.00093 -0.07670 -0.15900
Al1 0.00010 0.00110 -0.00092
Al2 -0.00005 -0.00189 -0.00028
Al3 0.00206 0.00678 0.00719
Al4 0.00013 -0.01681 0.01601
Al5 -0.00005 0.00066 -0.00137
Al6 -0.00004 -0.00093 -0.00049
Al7 0.00008 -0.00243 0.00029
Al8 -0.00452 0.08436 0.21011
Al9 0.00032 -0.00126 0.00592
Al10 0.00110 -0.00176 -0.02729
Te1 0.00602 -0.00910 -0.01142
Te2 -0.00048 0.00009 0.00012
Te3 -0.00082 -0.00021 0.00090
Te4 0.00012 -0.00020 -0.00004
Te5 0.00067 -0.00116 -0.00191
Te6 -0.00003 0.00023 -0.00112
Te7 -0.00098 0.00136 0.00152
Te8 0.00111 0.02095 -0.02239
Te9 -0.00018 -0.00038 0.00021
Te10 0.00027 -0.00023 -0.00095
Te11 0.00054 0.00007 -0.00126
Te12 -0.00154 0.00330 -0.00142
Te13 -0.00168 -0.00589 -0.01108
Te14 -0.00023 0.00065 0.00024
Te15 0.00073 -0.00125 -0.00139
Te16 -0.00032 -0.00003 0.00007
Te17 -0.00008 -0.00064 -0.00002
Te18 -0.00055 -0.00017 0.00029
Te19 0.00169 0.00199 0.00143
Te20 -0.00171 0.00006 -0.00327
Te21 0.00001 0.00026 -0.00022
Te22 0.00051 0.00167 0.00135
Te23 -0.00249 -0.00212 0.00260
Te24 0.00175 0.00345 -0.00178
Ta1 -0.00133 0.00082 0.00014
Ta2 0.00271 -0.00122 0.00155
Ta3 0.00042 0.00069 0.00063
Ta4 -0.00014 0.00115 0.00119
Ta5 -0.00216 -0.00275 0.00465
Ta6 0.00072 -0.00051 -0.00092

Al9 moved by 0.01500 0.00001 0.00000; energy -234438.260399
N1 0.00118 -0.00015 -0.00072
N2 0.01803 0.02343 -0.00962
N3 -0.00081 0.00005 -0.00107
N4 -0.00598 0.00111 0.00009
Al1 0.00031 0.00026 0.00000
Al2 -0.00071 -0.00117 0.01017
Al3 -0.00080 0.00281 0.00136
Al4 0.02417 0.00168 0.00046
Al5 -0.00202 0.00139 -0.00317
Al6 -0.00019 -0.00074 -0.00032
Al7 0.00018 0.00107 -0.01232
Al8 0.00138 -0.00131 -0.00006
Al9 -0.10216 -0.03027 0.02103
Al10 0.00178 -0.00025 -0.00021
Te1 -0.00022 0.00006 0.00035
Te2 -0.00169 -0.00039 0.00015
Te3 -0.00147 0.00034 -0.00092
Te4 0.00022 0.00007 0.00012
Te5 0.00066 -0.00066 0.00016
Te6 0.00010 0.00022 -0.00091
Te7 0.00046 0.00124 -0.00067
Te8 0.00063 0.00069 -0.00355
Te9 -0.00024 -0.00011 0.00006
Te10 -0.00001 0.00005 -0.00043
Te11 -0.00122 -0.00095 0.00053
Te12 0.02702 0.02839 0.00926
Te13 0.00009 0.00008 -0.00094
Te14 0.00067 0.00019 0.00035
Te15 0.00096 -0.00074 -0.00026
Te16 -0.00052 0.00008 -0.00019
Te17 0.00009 -0.00031 0.00019
Te18 -0.00052 0.00012 0.00025
Te19 -0.00012 -0.00128 0.00100
Te20 0.01186 -0.00192 -0.00907
Te21 -0.00002 0.00012 -0.00057
Te22 0.00038 0.00101 0.00074
Te23 -0.00067 0.00063 -0.00021
Te24 0.02921 -0.02481 -0.00315
Ta1 -0.00136 0.00123 0.00028
Ta2 -0.00005 -0.00033 -0.00016
Ta3 -0.00028 0.00031 0.00118
Ta4 -0.00037 0.00044 -0.00004
Ta5 0.00071 -0.00118 0.00093
Ta6 0.00133 -0.00051 -0.00011

Al9 moved by -0.01500 -0.00001 0.00000; energy -234438.260397
N1 0.00083 0.00000 -0.00082
N2 -0.01791 -0.02271 0.00993
N3 -0.00068 0.00047 -0.00155
N4 0.00548 -0.00076 0.00141
Al1 0.00004 0.00066 0.00017
Al2 0.00035 0.00098 -0.01014
Al3 0.00059 -0.00169 0.00007
Al4 -0.02400 -0.00193 0.00002
Al5 0.00209 -0.00096 0.00089
Al6 0.00013 -0.00071 0.00000
Al7 0.00036 -0.00137 0.01243
Al8 -0.00078 0.00148 0.00070
Al9 0.10257 0.02437 -0.02047
Al10 -0.00142 0.00049 -0.00206
Te1 0.00073 -0.00021 0.00016
Te2 0.00086 -0.00040 -0.00048
Te3 -0.00061 -0.00059 0.00079
Te4 0.00003 -0.00017 0.00004
Te5 0.00058 -0.00068 0.00005
Te6 0.00015 0.00037 -0.00118
Te7 -0.00031 -0.00091 0.00062
Te8 -0.00101 -0.00114 0.00446
Te9 -0.00011 -0.00066 -0.00052
Te10 0.00042 0.00015 -0.00097
Te11 0.00108 0.00134 -0.00058
Te12 -0.02570 -0.02677 -0.00826
Te13 -0.00020 0.00053 0.00006
Te14 -0.00095 -0.00013 -0.00034
Te15 0.00046 -0.00106 0.00051
Te16 -0.00051 0.00000 -0.00019
Te17 0.00027 -0.00021 0.00066
Te18 -0.00041 0.00015 0.00076
Te19 0.00047 0.00209 -0.00116
Te20 -0.01222 0.00198 0.00853
Te21 -0.00002 0.00034 0.00004
Te22 -0.00013 0.00057 0.00055
Te23 0.00001 0.00034 -0.00018
Te24 -0.03127 0.02662 0.00362
Ta1 -0.00106 0.00094 0.00015
Ta2 -0.00004 0.00030 -0.00082
Ta3 0.00096 0.00039 0.00169
Ta4 0.00006 0.00005 0.00001
Ta5 0.00048 -0.00104 0.00097
Ta6 0.00037 -0.00051 0.00042

Al9 moved by -0.00109 0.01496 0.00002; energy -234438.258866
N1 0.00105 -0.00018 -0.00170
N2 0.02097 0.21163 -0.08598
N3 -0.00074 0.00012 -0.00193
N4 0.00202 0.00658 0.00121
Al1 0.00012 0.00060 0.00015
Al2 -0.00196 -0.00428 0.00964
Al3 0.00079 0.02778 0.00471
Al4 -0.00192 -0.01809 -0.00665
Al5 0.00089 0.00720 -0.02043
Al6 0.00005 -0.00049 -0.00003
Al7 0.00160 -0.00441 0.01004
Al8 -0.00032 -0.00088 0.00110
Al9 -0.01815 -0.30610 0.07891
Al10 -0.00081 0.00005 -0.00152
Te1 -0.00133 -0.00264 -0.00305
Te2 -0.00047 -0.00001 -0.00525
Te3 -0.00082 -0.00032 0.00015
Te4 0.00008 -0.00002 -0.00014
Te5 0.00060 -0.00030 -0.00004
Te6 0.00025 0.00018 -0.00131
Te7 0.00233 0.00268 0.00212
Te8 -0.00072 0.00186 0.00262
Te9 -0.00018 -0.00069 -0.00056
Te10 0.00015 0.00058 -0.00117
Te11 0.00040 -0.00137 0.00090
Te12 0.02917 0.03763 0.01021
Te13 0.00109 -0.00180 -0.00312
Te14 -0.00004 0.00027 -0.00285
Te15 0.00063 -0.00030 0.00082
Te16 -0.00058 -0.00031 -0.00033
Te17 0.00029 0.00028 0.00049
Te18 -0.00054 -0.00041 0.00050
Te19 -0.00212 0.00339 0.00228
Te20 -0.00135 0.00522 -0.00408
Te21 -0.00007 0.00004 -0.00062
Te22 0.00028 0.00019 0.00035
Te23 -0.00049 0.00090 0.00002
Te24 -0.03054 0.03516 0.00601
Ta1 -0.00139 0.00105 -0.00028
Ta2 -0.00064 0.00045 0.00167
Ta3 0.00014 0.00025 0.00339
Ta4 0.00006 0.00004 -0.00056
Ta5 0.00121 -0.00112 0.00267
Ta6 0.00101 -0.00039 0.00162

Al9 moved by 0.00109 -0.01496 -0.00002; energy -234438.258805
N1 0.00095 0.00002 0.00017
N2 -0.02378 -0.22880 0.09606
N3 -0.00075 0.00040 -0.00068
N4 -0.00251 -0.00629 0.00032
Al1 0.00024 0.00031 0.00003
Al2 0.00158 0.00414 -0.00965
Al3 -0.00109 -0.02709 -0.00312
Al4 0.00195 0.01776 0.00708
Al5 -0.00087 -0.00693 0.01822
Al6 -0.00011 -0.00095 -0.00030
Al7 -0.00103 0.00414 -0.00998
Al8 0.00092 0.00110 -0.00041
Al9 0.02105 0.32028 -0.08834
Al10 0.00118 0.00019 -0.00081
Te1 0.00186 0.00252 0.00357
Te2 -0.00037 -0.00078 0.00493
Te3 -0.00127 0.00008 -0.00030
Te4 0.00017 -0.00007 0.00029
Te5 0.00063 -0.00104 0.00025
Te6 0.00000 0.00040 -0.00078
Te7 -0.00221 -0.00235 -0.00221
Te8 0.00025 -0.00227 -0.00172
Te9 -0.00017 -0.00008 0.00010
Te10 0.00025 -0.00038 -0.00023
Te11 -0.00051 0.00173 -0.00094
Te12 -0.02763 -0.03665 -0.00928
Te13 -0.00121 0.00244 0.00226
Te14 -0.00024 -0.00021 0.00290
Te15 0.00079 -0.00150 -0.00059
Te16 -0.00044 0.00040 -0.00005
Te17 0.00007 -0.00081 0.00036
Te18 -0.00039 0.00068 0.00051
Te19 0.00249 -0.00257 -0.00247
Te20 0.00114 -0.00528 0.00395
Te21 0.00003 0.00042 0.00008
Te22 -0.00002 0.00139 0.00096
Te23 -0.00017 0.00007 -0.00041
Te24 0.02885 -0.03421 -0.00572
Ta1 -0.00103 0.00113 0.00071
Ta2 0.00055 -0.00049 -0.00266
Ta3 0.00054 0.00045 -0.00052
Ta4 -0.00037 0.00044 0.00053
Ta5 -0.00002 -0.00111 -0.00079
Ta6 0.00068 -0.00064 -0.00132

Al9 moved by -0.00102 -0.00192 0.01484; energy -234438.259691
N1 0.00104 0.00028 -0.00093
N2 -0.01488 -0.12292 0.07511
N3 -0.00098 0.00089 -0.00211
N4 -0.00096 0.00097 0.00647
Al1 0.00016 0.00072 0.00040
Al2 0.00293 0.00404 0.00392
Al3 0.00002 -0.00520 -0.00649
Al4 -0.00019 -0.00547 -0.00794
Al5 -0.00124 -0.01401 0.01614
Al6 0.00008 -0.00032 0.00064
Al7 -0.00312 0.00421 0.00250
Al8 -0.00007 0.00296 -0.00473
Al9 0.03052 0.12929 -0.18003
Al10 0.00108 -0.00071 -0.00181
Te1 0.00174 0.00082 0.00391
Te2 -0.00032 -0.00098 0.00120
Te3 0.00022 0.00060 -0.00003
Te4 -0.00020 -0.00024 -0.00003
Te5 0.00054 -0.00049 0.00046
Te6 0.00017 -0.00003 -0.00022
Te7 -0.00127 -0.00024 -0.00167
Te8 -0.00322 -0.00049 0.00227
Te9 -0.00024 -0.00044 -0.00017
Te10 0.00057 -0.00084 -0.00073
Te11 -0.00026 0.00114 -0.00036
Te12 0.00283 0.00406 0.00846
Te13 -0.00103 0.00122 0.00225
Te14 0.00000 -0.00078 -0.00147
Te15 0.00013 -0.00101 0.00076
Te16 -0.00057 -0.00009 -0.00040
Te17 0.00079 0.00031 0.00123
Te18 -0.00032 0.00030 0.00092
Te19 0.00136 0.00004 -0.00146
Te20 -0.01024 -0.00186 0.07123
Te21 -0.00001 -0.00002 -0.00030
Te22 0.00016 0.00038 0.00002
Te23 -0.00023 0.00040 0.00010
Te24 -0.00497 0.00385 0.01169
Ta1 -0.00113 0.00046 0.00002
Ta2 0.00057 0.00074 -0.00245
Ta3 0.00050 0.00040 0.00243
Ta4 -0.00027 -0.00092 -0.00071
Ta5 -0.00042 -0.00077 -0.00026
Ta6 0.00073 -0.00030 0.00215

Al9 moved by 0.00102 0.00192 -0.01484; energy -234438.259651
N1 0.00096 -0.00043 -0.00061
N2 0.01404 0.11658 -0.07379
N3 -0.00051 -0.00037 -0.00051
N4 0.00049 -0.00069 -0.00494
Al1 0.00019 0.00020 -0.00023
Al2 -0.00328 -0.00419 -0.00390
Al3 -0.00025 0.00629 0.00800
Al4 0.00023 0.00512 0.00844
Al5 0.00127 0.01407 -0.01825
Al6 -0.00014 -0.00112 -0.00097
Al7 0.00367 -0.00450 -0.00239
Al8 0.00065 -0.00274 0.00547
Al9 -0.03131 -0.12432 0.18588
Al10 -0.00071 0.00097 -0.00056
Te1 -0.00122 -0.00096 -0.00340
Te2 -0.00051 0.00018 -0.00154
Te3 -0.00231 -0.00084 -0.00013
Te4 0.00043 0.00014 0.00018
Te5 0.00069 -0.00085 -0.00025
Te6 0.00008 0.00061 -0.00186
Te7 0.00139 0.00057 0.00163
Te8 0.00280 0.00008 -0.00138
Te9 -0.00010 -0.00033 -0.00029
Te10 -0.00016 0.00104 -0.00067
Te11 0.00014 -0.00075 0.00032
Te12 -0.00267 -0.00409 -0.00833
Te13 0.00092 -0.00059 -0.00313
Te14 -0.00028 0.00084 0.00152
Te15 0.00128 -0.00080 -0.00052
Te16 -0.00046 0.00017 0.00002
Te17 -0.00042 -0.00082 -0.00037
Te18 -0.00061 -0.00004 0.00010
Te19 -0.00100 0.00078 0.00131
Te20 0.01146 0.00184 -0.07670
Te21 -0.00003 0.00049 -0.00023
Te22 0.00010 0.00120 0.00129
Te23 -0.00044 0.00056 -0.00048
Te24 0.00484 -0.00376 -0.01205
Ta1 -0.00129 0.00172 0.00040
Ta2 -0.00066 -0.00078 0.00147
Ta3 0.00017 0.00029 0.00046
Ta4 -0.00004 0.00139 0.00069
Ta5 0.00161 -0.00147 0.00216
Ta6 0.00097 -0.00073 -0.00185

Al10 moved by 0.01500 0.00001 0.00000; energy -234438.260458
N1 0.00088 0.00001 -0.00052
N2 -0.00572 -0.00016 -0.00024
N3 -0.00053 0.00020 -0.00123
N4 0.01622 0.00648 -0.01642
Al1 -0.00022 0.00048 -0.00008
Al2 -0.00097 -0.00975 0.00189
Al3 0.00106 0.00090 0.00202
Al4 -0.00221 0.00163 -0.00134
Al5 0.02269 -0.00052 -0.00312
Al6 0.00031 -0.00080 -0.00001
Al7 0.00043 0.01172 -0.00225
Al8 -0.00058 -0.00031 -0.00063
Al9 0.00166 -0.00120 0.00147
Al10 -0.09464 -0.01729 0.02030
Te1 0.00000 -0.00017 0.00020
Te2 0.00111 -0.00041 -0.00055
Te3 -0.00107 -0.00030 -0.00029
Te4 -0.00011 -0.00021 0.00050
Te5 0.00073 -0.00055 0.00006
Te6 -0.00018 -0.00014 -0.00140
Te7 0.02371 -0.00902 -0.02386
Te8 -0.00116 -0.00051 0.00133
Te9 -0.00015 -0.00047 -0.00064
Te10 0.00024 0.00008 -0.00093
Te11 0.00168 0.00431 -0.00159
Te12 0.00047 0.00060 -0.00130
Te13 -0.00001 0.00051 -0.00035
Te14 -0.00270 -0.00032 0.00021
Te15 0.00065 -0.00089 -0.00024
Te16 -0.00057 -0.00012 -0.00008
Te17 0.00009 -0.00041 0.00053
Te18 -0.00011 0.00140 0.00114
Te19 0.02755 0.00473 0.02324
Te20 -0.00015 0.00009 -0.00081
Te21 -0.00006 0.00053 0.00003
Te22 0.00014 0.00094 0.00072
Te23 0.01148 0.00998 0.00067
Te24 -0.00037 -0.00061 0.00160
Ta1 -0.00097 0.00136 0.00063
Ta2 -0.00032 0.00004 -0.00078
Ta3 -0.00087 0.00030 0.00157
Ta4 -0.00014 -0.00084 -0.00055
Ta5 0.00073 -0.00086 0.00110
Ta6 0.00196 -0.00044 -0.00001

Al10 moved by -0.01500 -0.00001 0.00000; energy -234438.260455
N1 0.00113 -0.00016 -0.00103
N2 0.00534 -0.00109 0.00145
N3 -0.00096 0.00032 -0.00138
N4 -0.01709 -0.00692 0.02007
Al1 0.00057 0.00044 0.00025
Al2 0.00059 0.00958 -0.00189
Al3 -0.00129 0.00009 -0.00063
Al4 0.00227 -0.00199 0.00188
Al5 -0.02273 0.00092 0.00096
Al6 -0.00037 -0.00065 -0.00031
Al7 0.00016 -0.01199 0.00233
Al8 0.00116 0.00051 0.00141
Al9 -0.00154 0.00056 -0.00033
Al10 0.09452 0.01656 -0.02763
Te1 0.00054 0.00002 0.00032
Te2 -0.00195 -0.00040 0.00020
Te3 -0.00103 0.00007 0.00014
Te4 0.00036 0.00012 -0.00035
Te5 0.00050 -0.00080 0.00015
Te6 0.00043 0.00072 -0.00072
Te7 -0.02442 0.01014 0.02511
Te8 0.00068 0.00009 -0.00045
Te9 -0.00020 -0.00030 0.00019
Te10 0.00017 0.00012 -0.00047
Te11 -0.00191 -0.00388 0.00150
Te12 -0.00016 -0.00045 0.00163
Te13 -0.00011 0.00010 -0.00053
Te14 0.00242 0.00040 -0.00016
Te15 0.00077 -0.00090 0.00049
Te16 -0.00045 0.00021 -0.00030
Te17 0.00027 -0.00012 0.00032
Te18 -0.00082 -0.00115 -0.00016
Te19 -0.02556 -0.00310 -0.02199
Te20 0.00006 -0.00007 0.00016
Te21 0.00002 -0.00007 -0.00057
Te22 0.00011 0.00063 0.00057
Te23 -0.01189 -0.00890 -0.00102
Te24 0.00009 0.00082 -0.00177
Ta1 -0.00145 0.00082 -0.00021
Ta2 0.00024 -0.00008 -0.00021
Ta3 0.00154 0.00040 0.00133
Ta4 -0.00017 0.00133 0.00052
Ta5 0.00045 -0.00137 0.00079
Ta6 -0.00025 -0.00060 0.00030

Al10 moved by -0.00109 0.01496 0.00002; energy -234438.259961
N1 0.00124 -0.00040 -0.00078
N2 0.00085 0.00471 0.00197
N3 -0.00081 0.00008 -0.00149
N4 0.00586 0.05080 -0.07862
Al1 0.00048 -0.00019 -0.00010
Al2 -0.00253 0.00848 0.00219
Al3 -0.00002 -0.00431 0.00454
Al4 0.00119 0.01212 -0.01334
Al5 -0.00315 -0.01071 -0.00864
Al6 -0.00030 -0.00132 -0.00016
Al7 0.00303 0.00264 0.00381
Al8 0.00006 -0.00563 0.00177
Al9 -0.00044 -0.00039 -0.00037
Al10 -0.00890 -0.16097 0.07344
Te1 -0.00066 0.00119 -0.00028
Te2 -0.00102 -0.00136 -0.00125
Te3 -0.00112 -0.00030 -0.00007
Te4 0.00006 -0.00001 0.00022
Te5 0.00050 -0.00038 -0.00017
Te6 0.00028 0.00084 -0.00062
Te7 -0.01324 0.01302 0.01588
Te8 0.00003 -0.00043 0.00066
Te9 -0.00012 -0.00082 -0.00043
Te10 0.00019 0.00027 -0.00050
Te11 0.00260 0.00189 0.00030
Te12 0.00093 -0.00105 0.00094
Te13 0.00054 0.00124 -0.00030
Te14 -0.00006 0.00068 -0.00108
Te15 0.00074 -0.00088 0.00034
Te16 -0.00059 0.00043 -0.00042
Te17 0.00023 -0.00005 0.00011
Te18 -0.00046 0.00041 0.00139
Te19 0.00697 0.01374 0.00597
Te20 -0.00020 0.00017 -0.00018
Te21 -0.00003 -0.00005 -0.00052
Te22 0.00011 0.00077 0.00085
Te23 0.00841 0.07407 -0.00720
Te24 -0.00082 -0.00059 0.00011
Ta1 -0.00121 0.00129 -0.00026
Ta2 -0.00050 0.00073 -0.00004
Ta3 0.00036 0.00082 0.00122
Ta4 -0.00004 0.00013 -0.00004
Ta5 0.00078 -0.00069 0.00145
Ta6 0.00077 -0.00001 -0.00030

Al10 moved by 0.00109 -0.01496 -0.00002; energy -234438.259932
N1 0.00077 0.00025 -0.00076
N2 -0.00126 -0.00594 -0.00082
N3 -0.00067 0.00044 -0.00111
N4 -0.00616 -0.05163 0.07914
Al1 -0.00012 0.00110 0.00027
Al2 0.00213 -0.00861 -0.00214
Al3 -0.00020 0.00541 -0.00309
Al4 -0.00107 -0.01240 0.01359
Al5 0.00322 0.01109 0.00634
Al6 0.00023 -0.00013 -0.00017
Al7 -0.00245 -0.00292 -0.00372
Al8 0.00052 0.00593 -0.00101
Al9 0.00053 -0.00033 0.00153
Al10 0.01088 0.16672 -0.07558
Te1 0.00119 -0.00134 0.00082
Te2 0.00020 0.00056 0.00090
Te3 -0.00098 0.00007 -0.00008
Te4 0.00018 -0.00008 -0.00007
Te5 0.00074 -0.00097 0.00038
Te6 -0.00003 -0.00026 -0.00148
Te7 0.01299 -0.01267 -0.01550
Te8 -0.00053 0.00002 0.00024
Te9 -0.00022 0.00005 -0.00003
Te10 0.00021 -0.00008 -0.00090
Te11 -0.00280 -0.00149 -0.00035
Te12 -0.00061 0.00121 -0.00061
Te13 -0.00066 -0.00063 -0.00057
Te14 -0.00024 -0.00060 0.00113
Te15 0.00069 -0.00090 -0.00010
Te16 -0.00044 -0.00035 0.00003
Te17 0.00013 -0.00048 0.00074
Te18 -0.00047 -0.00014 -0.00039
Te19 -0.00669 -0.01310 -0.00615
Te20 0.00012 -0.00015 -0.00048
Te21 -0.00001 0.00052 -0.00001
Te22 0.00015 0.00081 0.00045
Te23 -0.01037 -0.07757 0.00740
Te24 0.00053 0.00082 -0.00029
Ta1 -0.00121 0.00088 0.00069
Ta2 0.00041 -0.00078 -0.00096
Ta3 0.00031 -0.00013 0.00166
Ta4 -0.00027 0.00036 0.00002
Ta5 0.00040 -0.00155 0.00045
Ta6 0.00094 -0.00103 0.00058

Al10 moved by -0.00102 -0.00192 0.01484; energy -234438.258613
N1 0.00081 -0.00042 -0.00164
N2 -0.00152 -0.00118 0.00743
N3 -0.00071 0.00037 -0.00198
N4 -0.01965 -0.08167 0.23430
Al1 0.00035 0.00041 0.00054
Al2 0.00235 0.00883 -0.00616
Al3 -0.00014 0.00211 -0.00244
Al4 -0.00083 -0.02191 0.01134
Al5 -0.00110 -0.00528 -0.01594
Al6 -0.00006 -0.00059 0.00039
Al7 -0.00187 0.00671 -0.00586
Al8 0.00034 0.00799 0.02726
Al9 0.00091 -0.00056 0.00002
Al10 0.03194 0.09372 -0.32503
Te1 0.00187 -0.00279 -0.00258
Te2 -0.00029 -0.00253 0.00010
Te3 -0.00072 0.00106 0.00025
Te4 -0.00022 -0.00055 -0.00036
Te5 0.00055 -0.00071 0.00013
Te6 0.00031 0.00084 -0.00014
Te7 -0.02879 0.01220 0.03501
Te8 -0.00099 0.00065 -0.00158
Te9 -0.00026 -0.00068 -0.00027
Te10 0.00005 -0.00051 -0.00115
Te11 0.00006 0.00086 0.00236
Te12 -0.00227 0.00278 0.00288
Te13 -0.00117 -0.00185 -0.00292
Te14 0.00024 -0.00428 -0.00006
Te15 0.00086 -0.00056 0.00129
Te16 -0.00062 -0.00007 -0.00037
Te17 0.00025 0.00005 0.00039
Te18 -0.00043 0.00050 0.00173
Te19 0.02166 0.00471 0.02578
Te20 0.00046 -0.00017 0.00023
Te21 -0.00003 0.00000 -0.00055
Te22 -0.00004 0.00035 0.00034
Te23 -0.00418 -0.02111 0.00763
Te24 0.00225 0.00285 0.00229
Ta1 -0.00123 0.00078 0.00001
Ta2 0.00051 0.00073 0.00170
Ta3 0.00069 0.00059 0.00234
Ta4 -0.00025 -0.00048 -0.00129
Ta5 0.00011 -0.00085 0.00270
Ta6 0.00082 -0.00037 0.00186

Al10 moved by 0.00102 0.00192 -0.01484; energy -234438.258544
N1 0.00120 0.00027 0.00010
N2 0.00112 -0.00004 -0.00628
N3 -0.00078 0.00015 -0.00062
N4 0.02084 0.09053 -0.25302
Al1 0.00000 0.00051 -0.00037
Al2 -0.00268 -0.00903 0.00620
Al3 -0.00008 -0.00107 0.00391
Al4 0.00092 0.02166 -0.01104
Al5 0.00119 0.00560 0.01372
Al6 0.00000 -0.00085 -0.00072
Al7 0.00241 -0.00704 0.00598
Al8 0.00027 -0.00768 -0.02692
Al9 -0.00080 -0.00014 0.00112
Al10 -0.03269 -0.10338 0.34273
Te1 -0.00136 0.00267 0.00315
Te2 -0.00054 0.00174 -0.00045
Te3 -0.00137 -0.00130 -0.00040
Te4 0.00046 0.00046 0.00051
Te5 0.00068 -0.00063 0.00008
Te6 -0.00006 -0.00026 -0.00196
Te7 0.02772 -0.01105 -0.03422
Te8 0.00048 -0.00105 0.00241
Te9 -0.00008 -0.00009 -0.00019
Te10 0.00036 0.00071 -0.00025
Te11 -0.00021 -0.00045 -0.00241
Te12 0.00260 -0.00267 -0.00254
Te13 0.00106 0.00248 0.00208
Te14 -0.00052 0.00435 0.00011
Te15 0.00057 -0.00123 -0.00105
Te16 -0.00041 0.00015 -0.00002
Te17 0.00011 -0.00059 0.00046
Te18 -0.00050 -0.00024 -0.00073
Te19 -0.02070 -0.00358 -0.02580
Te20 -0.00055 0.00018 -0.00089
Te21 -0.00001 0.00046 0.00002
Te22 0.00030 0.00122 0.00096
Te23 0.00353 0.02222 -0.00829
Te24 -0.00256 -0.00267 -0.00247
Ta1 -0.00119 0.00140 0.00042
Ta2 -0.00061 -0.00078 -0.00271
Ta3 -0.00002 0.00010 0.00054
Ta4 -0.00006 0.00097 0.00127
Ta5 0.00108 -0.00138 -0.00083
Ta6 0.00088 -0.00067 -0.00158

Te1 moved by 0.01500 0.00001 0.00000; energy -234438.260105
N1 -0.00089 0.00038 -0.00435
N2 0.00068 0.00173 0.00303
N3 -0.00065 0.00016 -0.00112
N4 0.00043 -0.00196 -0.00208
Al1 0.00074 0.00129 -0.00044
Al2 -0.00017 -0.00034 0.00018
Al3 0.04843 0.02594 0.02685
Al4 0.00052 0.00095 0.00073
Al5 0.00044 0.00010 -0.00233
Al6 0.00038 -0.00134 0.00068
Al7 0.00027 -0.00038 0.00016
Al8 0.04255 -0.03578 -0.00706
Al9 -0.00043 -0.00199 0.00184
Al10 -0.00008 -0.00082 0.00032
Te1 -0.14179 0.01566 -0.01930
Te2 -0.00055 -0.00044 -0.00021
Te3 -0.00058 0.00041 0.00055
Te4 -0.00012 -0.00032 -0.00026
Te5 0.00208 -0.00276 0.00487
Te6 -0.00068 -0.00010 -0.00069
Te7 0.00038 0.00034 0.00003
Te8 0.00163 -0.00124 0.00071
Te9 -0.00060 -0.00017 0.00013
Te10 0.00159 -0.00372 -0.00392
Te11 0.00214 0.00034 0.00090
Te12 0.00040 -0.00005 -0.00010
Te13 0.02836 -0.00105 -0.00106
Te14 -0.00009 0.00005 0.00000
Te15 0.00207 -0.00173 -0.00193
Te16 -0.00005 0.00055 -0.00027
Te17 0.00106 0.00110 -0.00417
Te18 -0.00063 0.00020 0.00039
Te19 0.00002 0.00063 -0.00015
Te20 0.00042 -0.00068 -0.00077
Te21 0.00004 -0.00012 -0.00044
Te22 0.00101 0.00665 0.00388
Te23 0.00061 0.00103 0.00047
Te24 -0.00026 0.00027 -0.00028
Ta1 -0.00023 0.00045 0.00108
Ta2 0.00743 -0.00270 0.00160
Ta3 0.00154 0.00009 0.00205
Ta4 0.00070 0.00095 -0.00004
Ta5 0.00127 -0.00082 0.00061
Ta6 0.00057 -0.00078 -0.00008

Te1 moved by -0.01500 -0.00001 0.00000; energy -234438.260097
N1 0.00289 -0.00044 0.00300
N2 -0.00109 -0.00296 -0.00187
N3 -0.00086 0.00035 -0.00151
N4 -0.00091 0.00226 0.00357
Al1 -0.00039 -0.00037 0.00060
Al2 -0.00020 0.00016 -0.00016
Al3 -0.04651 -0.02350 -0.02369
Al4 -0.00044 -0.00127 -0.00025
Al5 -0.00039 0.00027 0.00010
Al6 -0.00044 -0.00010 -0.00102
Al7 0.00029 0.00008 -0.00007
Al8 -0.04391 0.03806 0.00842
Al9 0.00053 0.00128 -0.00067
Al10 0.00046 0.00108 -0.00266
Te1 0.14214 -0.01917 0.01769
Te2 -0.00028 -0.00035 -0.00014
Te3 -0.00152 -0.00064 -0.00070
Te4 0.00037 0.00022 0.00042
Te5 -0.00086 0.00144 -0.00472
Te6 0.00094 0.00069 -0.00140
Te7 -0.00025 -0.00002 -0.00009
Te8 -0.00211 0.00084 0.00019
Te9 0.00027 -0.00060 -0.00059
Te10 -0.00117 0.00387 0.00249
Te11 -0.00226 0.00009 -0.00093
Te12 -0.00008 0.00019 0.00042
Te13 -0.02854 0.00164 0.00015
Te14 -0.00018 0.00001 0.00004
Te15 -0.00066 -0.00006 0.00220
Te16 -0.00098 -0.00047 -0.00011
Te17 -0.00071 -0.00163 0.00502
Te18 -0.00030 0.00007 0.00062
Te19 0.00034 0.00018 -0.00001
Te20 -0.00051 0.00070 0.00010
Te21 -0.00008 0.00058 -0.00009
Te22 -0.00076 -0.00513 -0.00258
Te23 -0.00128 -0.00006 -0.00083
Te24 -0.00004 -0.00006 0.00010
Ta1 -0.00218 0.00172 -0.00066
Ta2 -0.00754 0.00257 -0.00288
Ta3 -0.00086 0.00059 0.00080
Ta4 -0.00099 -0.00048 0.00001
Ta5 -0.00004 -0.00141 0.00130
Ta6 0.00113 -0.00025 0.00036

Te1 moved by -0.00109 0.01496 0.00002; energy -234438.260643
N1 0.00271 0.00405 0.00598
N2 0.00353 0.00207 0.00564
N3 -0.00047 -0.00029 -0.00140
N4 -0.00346 0.00348 0.00522
Al1 0.00000 0.00049 0.00027
Al2 -0.00017 -0.00059 -0.00074
Al3 0.01548 0.01859 0.01486
Al4 -0.00052 -0.00262 0.00029
Al5 0.00057 0.00155 -0.00361
Al6 0.00033 -0.00121 0.00008
Al7 0.00028 -0.00055 -0.00053
Al8 -0.03569 0.03737 0.01266
Al9 0.00022 -0.00280 0.00107
Al10 0.00011 0.00148 -0.00388
Te1 0.02877 -0.06789 -0.03479
Te2 -0.00032 -0.00014 0.00038
Te3 -0.00172 -0.00102 -0.00123
Te4 0.00052 0.00090 0.00055
Te5 -0.00015 -0.00072 -0.00074
Te6 0.00006 0.00011 -0.00086
Te7 0.00016 0.00033 0.00093
Te8 -0.00364 0.00133 -0.00016
Te9 -0.00018 -0.00025 -0.00019
Te10 -0.00193 0.00461 0.00324
Te11 -0.00038 -0.00049 -0.00027
Te12 -0.00003 0.00076 0.00058
Te13 -0.00131 -0.00361 -0.00170
Te14 -0.00014 0.00018 0.00063
Te15 0.00146 -0.00112 -0.00029
Te16 -0.00049 0.00034 -0.00016
Te17 0.00185 0.00041 -0.00196
Te18 -0.00052 0.00012 0.00024
Te19 0.00021 0.00063 0.00032
Te20 0.00033 0.00071 -0.00034
Te21 0.00000 0.00012 -0.00037
Te22 0.00195 0.00424 0.00302
Te23 -0.00088 0.00016 -0.00016
Te24 -0.00018 0.00027 0.00049
Ta1 -0.00117 0.00050 0.00030
Ta2 -0.00469 -0.00090 -0.00575
Ta3 0.00047 -0.00050 0.00149
Ta4 -0.00116 0.00067 0.00006
Ta5 -0.00073 -0.00034 0.00144
Ta6 0.00095 -0.00044 -0.00059

Te1 moved by 0.00109 -0.01496 -0.00002; energy -234438.260648
N1 -0.00074 -0.00424 -0.00753
N2 -0.00390 -0.00331 -0.00446
N3 -0.00103 0.00082 -0.00122
N4 0.00293 -0.00314 -0.00365
Al1 0.00037 0.00044 -0.00011
Al2 -0.00020 0.00041 0.00075
Al3 -0.01549 -0.01771 -0.01315
Al4 0.00060 0.00229 0.00019
Al5 -0.00051 -0.00116 0.00137
Al6 -0.00040 -0.00022 -0.00043
Al7 0.00028 0.00025 0.00061
Al8 0.03448 -0.03627 -0.01136
Al9 -0.00012 0.00211 0.00009
Al10 0.00026 -0.00119 0.00153
Te1 -0.02660 0.06712 0.03464
Te2 -0.00051 -0.00065 -0.00072
Te3 -0.00035 0.00081 0.00110
Te4 -0.00028 -0.00102 -0.00041
Te5 0.00140 -0.00063 0.00098
Te6 0.00020 0.00047 -0.00123
Te7 -0.00003 -0.00001 -0.00098
Te8 0.00312 -0.00173 0.00107
Te9 -0.00017 -0.00052 -0.00026
Te10 0.00240 -0.00449 -0.00472
Te11 0.00022 0.00092 0.00019
Te12 0.00035 -0.00062 -0.00026
Te13 0.00112 0.00427 0.00082
Te14 -0.00014 -0.00012 -0.00058
Te15 -0.00005 -0.00066 0.00053
Te16 -0.00054 -0.00027 -0.00021
Te17 -0.00149 -0.00097 0.00287
Te18 -0.00041 0.00014 0.00077
Te19 0.00015 0.00017 -0.00048
Te20 -0.00042 -0.00068 -0.00031
Te21 -0.00004 0.00034 -0.00015
Te22 -0.00171 -0.00269 -0.00176
Te23 0.00021 0.00080 -0.00023
Te24 -0.00012 -0.00007 -0.00066
Ta1 -0.00125 0.00167 0.00013
Ta2 0.00466 0.00084 0.00463
Ta3 0.00020 0.00120 0.00138
Ta4 0.00089 -0.00021 -0.00009
Ta5 0.00193 -0.00191 0.00045
Ta6 0.00075 -0.00060 0.00090

Te1 moved by -0.00102 -0.00192 0.01484; energy -234438.260761
N1 0.00071 0.00551 0.01103
N2 0.00322 0.00507 0.00163
N3 -0.00071 0.00061 -0.00146
N4 -0.00488 0.00855 0.00297
Al1 0.00103 0.00088 -0.00056
Al2 -0.00026 -0.00107 -0.00033
Al3 0.01448 0.01328 0.01769
Al4 -0.00066 -0.00279 0.00309
Al5 0.00033 -0.00061 -0.00369
Al6 -0.00152 0.00014 -0.00170
Al7 0.00037 -0.00140 0.00011
Al8 -0.00260 0.00637 0.01189
Al9 0.00016 -0.00318 0.00366
Al10 0.00016 -0.00052 -0.00386
Te1 -0.01097 -0.02830 -0.05906
Te2 -0.00038 0.00031 0.00067
Te3 -0.00097 0.00017 -0.00017
Te4 0.00023 -0.00006 0.00009
Te5 0.00376 -0.00309 0.00598
Te6 0.00016 0.00016 -0.00077
Te7 0.00014 0.00083 0.00068
Te8 0.00067 -0.00063 -0.00035
Te9 -0.00049 -0.00008 0.00014
Te10 -0.00115 0.00276 0.00048
Te11 0.00358 -0.00014 0.00194
Te12 0.00013 0.00145 0.00001
Te13 -0.00056 -0.00050 -0.00439
Te14 -0.00020 0.00052 0.00055
Te15 0.00149 -0.00098 -0.00067
Te16 -0.00092 -0.00059 0.00069
Te17 -0.00345 -0.00323 0.00960
Te18 -0.00054 0.00009 0.00039
Te19 0.00021 0.00145 0.00004
Te20 0.00066 -0.00045 -0.00100
Te21 0.00003 0.00036 0.00020
Te22 0.00190 0.00486 0.00231
Te23 -0.00054 0.00113 0.00137
Te24 -0.00017 0.00084 -0.00024
Ta1 -0.00125 0.00004 0.00027
Ta2 -0.00289 -0.00363 -0.00166
Ta3 0.00098 -0.00103 -0.00009
Ta4 0.00075 -0.00052 0.00005
Ta5 -0.00056 -0.00181 0.00355
Ta6 0.00047 -0.00078 -0.00112

Te1 moved by 0.00102 0.00192 -0.01484; energy -234438.260743
N1 0.00131 -0.00576 -0.01276
N2 -0.00364 -0.00631 -0.00057
N3 -0.00078 -0.00009 -0.00115
N4 0.00441 -0.00824 -0.00152
Al1 -0.00070 0.00004 0.00072
Al2 -0.00011 0.00091 0.00035
Al3 -0.01427 -0.01204 -0.01620
Al4 0.00073 0.00250 -0.00261
Al5 -0.00029 0.00097 0.00148
Al6 0.00150 -0.00160 0.00138
Al7 0.00019 0.00111 -0.00001
Al8 0.00329 -0.00624 -0.01138
Al9 -0.00006 0.00251 -0.00250
Al10 0.00021 0.00077 0.00155
Te1 0.01070 0.02846 0.06122
Te2 -0.00045 -0.00111 -0.00103
Te3 -0.00112 -0.00041 0.00002
Te4 0.00001 -0.00004 0.00006
Te5 -0.00262 0.00178 -0.00589
Te6 0.00010 0.00044 -0.00133
Te7 -0.00001 -0.00051 -0.00075
Te8 -0.00113 0.00018 0.00128
Te9 0.00015 -0.00070 -0.00059
Te10 0.00157 -0.00259 -0.00189
Te11 -0.00370 0.00054 -0.00198
Te12 0.00019 -0.00131 0.00031
Te13 0.00046 0.00112 0.00355
Te14 -0.00008 -0.00046 -0.00051
Te15 -0.00010 -0.00081 0.00093
Te16 -0.00010 0.00069 -0.00109
Te17 0.00397 0.00281 -0.00902
Te18 -0.00040 0.00017 0.00062
Te19 0.00015 -0.00064 -0.00020
Te20 -0.00077 0.00047 0.00034
Te21 -0.00007 0.00010 -0.00076
Te22 -0.00164 -0.00333 -0.00103
Te23 -0.00012 -0.00017 -0.00173
Te24 -0.00013 -0.00064 0.00005
Ta1 -0.00116 0.00213 0.00016
Ta2 0.00290 0.00319 -0.00015
Ta3 -0.00035 0.00175 0.00296
Ta4 -0.00107 0.00102 -0.00007
Ta5 0.00177 -0.00042 -0.00173
Ta6 0.00123 -0.00025 0.00143

Te2 moved by 0.01500 0.00001 0.00000; energy -234438.260008
N1 -0.00030 0.00203 0.00196
N2 0.00024 -0.00075 0.00065
N3 -0.00105 0.00053 -0.00126
N4 -0.00067 0.00006 0.00083
Al1 0.00055 0.00085 0.00004
Al2 0.05700 0.04049 0.02409
Al3 -0.00003 0.00052 0.00063
Al4 0.00075 -0.00027 0.00016
Al5 -0.00240 0.00027 -0.00145
Al6 0.00052 -0.00114 -0.00037
Al7 0.04598 -0.03765 -0.02318
Al8 0.00029 0.00007 0.00042
Al9 -0.00122 -0.00050 0.00057
Al10 0.00172 -0.00036 -0.00101
Te1 0.00013 0.00001 0.00030
Te2 -0.15390 -0.00198 -0.00656
Te3 -0.00119 -0.00022 -0.00023
Te4 0.00021 0.00007 0.00017
Te5 0.00037 -0.00059 -0.00009
Te6 0.00311 0.00294 -0.00636
Te7 0.00262 0.00255 0.00158
Te8 -0.00025 -0.00020 0.00041
Te9 0.00252 -0.00428 -0.00389
Te10 0.00022 0.00031 -0.00066
Te11 0.00065 -0.00024 0.00074
Te12 0.00150 0.00113 0.00199
Te13 -0.00002 0.00027 -0.00046
Te14 0.02588 -0.00050 -0.00010
Te15 0.00082 -0.00125 0.00231
Te16 -0.00019 0.00058 -0.00004
Te17 0.00032 -0.00036 0.00070
Te18 0.00088 -0.00071 0.00371
Te19 0.00179 -0.00214 -0.00128
Te20 0.00017 0.00015 0.00005
Te21 0.00247 0.00535 0.00577
Te22 -0.00029 0.00014 0.00024
Te23 0.00089 -0.00099 0.00026
Te24 0.00075 -0.00047 -0.00099
Ta1 0.00094 0.00171 -0.00131
Ta2 -0.00020 -0.00088 -0.00112
Ta3 0.00734 -0.00305 0.00049
Ta4 0.00069 0.00038 0.00030
Ta5 -0.00015 -0.00140 0.00076
Ta6 0.00055 -0.00050 0.00124

Te2 moved by -0.01500 -0.00001 0.00000; energy -234438.260016
N1 0.00230 -0.00220 -0.00369
N2 -0.00066 -0.00050 0.00050
N3 -0.00045 -0.00001 -0.00133
N4 0.00020 0.00023 0.00068
Al1 -0.00020 0.00007 0.00013
Al2 -0.05978 -0.04278 -0.02554
Al3 -0.00020 0.00054 0.00082
Al4 -0.00069 -0.00006 0.00033
Al5 0.00246 0.00012 -0.00079
Al6 -0.00058 -0.00030 0.00005
Al7 -0.04385 0.03556 0.02197
Al8 0.00030 0.00015 0.00029
Al9 0.00133 -0.00021 0.00060
Al10 -0.00135 0.00064 -0.00134
Te1 0.00039 -0.00016 0.00022
Te2 0.15382 0.00504 0.00878
Te3 -0.00091 -0.00002 0.00008
Te4 0.00004 -0.00017 -0.00001
Te5 0.00087 -0.00076 0.00031
Te6 -0.00289 -0.00239 0.00432
Te7 -0.00250 -0.00226 -0.00164
Te8 -0.00023 -0.00022 0.00051
Te9 -0.00290 0.00356 0.00351
Te10 0.00019 -0.00011 -0.00075
Te11 -0.00079 0.00065 -0.00080
Te12 -0.00121 -0.00100 -0.00170
Te13 -0.00010 0.00035 -0.00042
Te14 -0.02600 0.00052 0.00013
Te15 0.00060 -0.00053 -0.00209
Te16 -0.00083 -0.00049 -0.00034
Te17 0.00004 -0.00018 0.00015
Te18 -0.00180 0.00096 -0.00266
Te19 -0.00144 0.00293 0.00112
Te20 -0.00026 -0.00013 -0.00071
Te21 -0.00253 -0.00482 -0.00624
Te22 0.00055 0.00144 0.00106
Te23 -0.00156 0.00200 -0.00067
Te24 -0.00106 0.00069 0.00081
Ta1 -0.00336 0.00046 0.00175
Ta2 0.00012 0.00085 0.00016
Ta3 -0.00667 0.00380 0.00259
Ta4 -0.00100 0.00008 -0.00033
Ta5 0.00133 -0.00081 0.00114
Ta6 0.00120 -0.00055 -0.00095

Te2 moved by -0.00109 0.01496 0.00002; energy -234438.260503
N1 0.00230 -0.00071 0.00070
N2 -0.00023 -0.00061 0.00206
N3 -0.00095 0.00017 -0.00095
N4 -0.00015 0.00041 0.00217
Al1 -0.00028 0.00000 -0.00015
Al2 0.03320 0.02961 0.01654
Al3 -0.00047 0.00023 0.00008
Al4 -0.00009 0.00037 -0.00034
Al5 0.00036 0.00057 -0.00519
Al6 0.00070 -0.00117 -0.00028
Al7 -0.03686 0.03739 0.02276
Al8 0.00046 -0.00014 -0.00017
Al9 0.00015 0.00004 0.00005
Al10 0.00008 -0.00078 -0.00346
Te1 0.00022 0.00017 0.00100
Te2 0.00698 -0.08761 -0.03773
Te3 -0.00104 -0.00038 -0.00010
Te4 0.00012 -0.00006 0.00031
Te5 0.00089 -0.00080 0.00027
Te6 0.00264 0.00147 -0.00437
Te7 0.00485 0.00383 0.00276
Te8 -0.00021 -0.00033 0.00053
Te9 -0.00281 0.00268 0.00330
Te10 0.00007 0.00023 -0.00072
Te11 -0.00182 0.00189 0.00016
Te12 0.00064 -0.00064 0.00062
Te13 -0.00010 0.00041 0.00000
Te14 -0.00153 -0.00421 -0.00104
Te15 0.00054 -0.00099 0.00088
Te16 -0.00036 0.00086 -0.00001
Te17 0.00011 -0.00038 0.00063
Te18 -0.00226 0.00154 -0.00376
Te19 -0.00393 0.00513 0.00264
Te20 -0.00013 -0.00002 -0.00030
Te21 0.00343 0.00420 0.00527
Te22 -0.00019 0.00039 0.00050
Te23 -0.00164 0.00188 -0.00007
Te24 -0.00042 -0.00014 0.00025
Ta1 -0.00035 0.00104 0.00064
Ta2 0.00009 0.00025 -0.00158
Ta3 -0.00278 0.00456 -0.00541
Ta4 -0.00081 0.00048 0.00103
Ta5 0.00045 -0.00102 0.00050
Ta6 0.00116 0.00017 -0.00001

Te2 moved by 0.00109 -0.01496 -0.00002; energy -234438.260511
N1 -0.00025 0.00052 -0.00238
N2 -0.00018 -0.00062 -0.00093
N3 -0.00054 0.00035 -0.00165
N4 -0.00031 -0.00012 -0.00066
Al1 0.00062 0.00091 0.00032
Al2 -0.03433 -0.02972 -0.01698
Al3 0.00024 0.00082 0.00139
Al4 0.00017 -0.00070 0.00082
Al5 -0.00032 -0.00022 0.00297
Al6 -0.00074 -0.00027 -0.00004
Al7 0.03888 -0.03822 -0.02364
Al8 0.00013 0.00036 0.00087
Al9 -0.00005 -0.00074 0.00112
Al10 0.00031 0.00107 0.00111
Te1 0.00030 -0.00032 -0.00048
Te2 -0.00844 0.08723 0.03878
Te3 -0.00106 0.00014 -0.00006
Te4 0.00013 -0.00004 -0.00015
Te5 0.00036 -0.00055 -0.00006
Te6 -0.00238 -0.00087 0.00225
Te7 -0.00478 -0.00358 -0.00284
Te8 -0.00027 -0.00010 0.00039
Te9 0.00242 -0.00343 -0.00368
Te10 0.00034 -0.00003 -0.00068
Te11 0.00164 -0.00145 -0.00025
Te12 -0.00033 0.00077 -0.00030
Te13 -0.00001 0.00020 -0.00088
Te14 0.00122 0.00426 0.00111
Te15 0.00088 -0.00081 -0.00060
Te16 -0.00067 -0.00076 -0.00037
Te17 0.00025 -0.00016 0.00022
Te18 0.00137 -0.00128 0.00481
Te19 0.00436 -0.00444 -0.00284
Te20 0.00004 0.00004 -0.00036
Te21 -0.00341 -0.00371 -0.00573
Te22 0.00044 0.00117 0.00079
Te23 0.00094 -0.00088 -0.00033
Te24 0.00013 0.00035 -0.00043
Ta1 -0.00206 0.00115 -0.00022
Ta2 -0.00021 -0.00028 0.00060
Ta3 0.00340 -0.00370 0.00831
Ta4 0.00051 0.00002 -0.00104
Ta5 0.00072 -0.00121 0.00140
Ta6 0.00052 -0.00119 0.00032

Te2 moved by -0.00102 -0.00192 0.01484; energy -234438.260614
N1 -0.00033 0.00100 0.01457
N2 -0.00035 0.00202 0.00022
N3 -0.00031 0.00016 -0.00154
N4 -0.00010 0.00217 0.00096
Al1 -0.00014 0.00010 0.00003
Al2 0.01309 0.01014 0.01379
Al3 -0.00018 -0.00055 -0.00007
Al4 -0.00015 -0.00296 -0.00127
Al5 0.00060 -0.00035 -0.00039
Al6 0.00023 -0.00107 -0.00027
Al7 -0.01845 0.01785 0.01884
Al8 0.00037 -0.00122 -0.00005
Al9 0.00044 -0.00540 0.00137
Al10 -0.00029 -0.00080 -0.00080
Te1 0.00024 0.00043 0.00108
Te2 0.00262 -0.02712 -0.07769
Te3 -0.00112 -0.00003 0.00004
Te4 0.00016 -0.00027 0.00008
Te5 0.00072 -0.00052 0.00025
Te6 -0.00569 -0.00298 0.00675
Te7 -0.00067 -0.00061 -0.00115
Te8 -0.00005 0.00002 0.00095
Te9 -0.00394 0.00368 0.00215
Te10 0.00026 0.00015 -0.00089
Te11 0.00028 0.00002 -0.00011
Te12 0.00688 0.00503 0.00652
Te13 -0.00007 0.00081 0.00000
Te14 -0.00197 -0.00046 -0.00302
Te15 0.00061 -0.00092 -0.00305
Te16 -0.00048 0.00033 -0.00021
Te17 -0.00001 0.00002 0.00024
Te18 0.00172 -0.00134 0.00551
Te19 -0.00009 0.00040 -0.00057
Te20 -0.00050 0.00152 0.00139
Te21 0.00296 0.00476 0.00378
Te22 0.00068 0.00201 0.00126
Te23 0.00060 -0.00015 0.00072
Te24 -0.00527 0.00434 0.00457
Ta1 -0.00282 0.00062 0.00078
Ta2 0.00013 0.00054 -0.00137
Ta3 0.00681 -0.00884 0.00532
Ta4 -0.00112 0.00066 -0.00007
Ta5 0.00155 -0.00192 0.00052
Ta6 0.00311 -0.00127 0.00085

Te2 moved by 0.00102 0.00192 -0.01484; energy -234438.260631
N1 0.00228 -0.00119 -0.01587
N2 -0.00006 -0.00329 0.00096
N3 -0.00117 0.00035 -0.00105
N4 -0.00037 -0.00190 0.00059
Al1 0.00049 0.00082 0.00016
Al2 -0.01340 -0.01029 -0.01349
Al3 -0.00005 0.00161 0.00150
Al4 0.00024 0.00263 0.00175
Al5 -0.00055 0.00075 -0.00189
Al6 -0.00029 -0.00038 -0.00004
Al7 0.01940 -0.01852 -0.01862
Al8 0.00021 0.00145 0.00074
Al9 -0.00036 0.00473 -0.00025
Al10 0.00066 0.00108 -0.00157
Te1 0.00029 -0.00058 -0.00055
Te2 -0.00407 0.02672 0.07517
Te3 -0.00097 -0.00019 -0.00019
Te4 0.00009 0.00017 0.00007
Te5 0.00052 -0.00083 -0.00003
Te6 0.00581 0.00349 -0.00870
Te7 0.00083 0.00095 0.00112
Te8 -0.00042 -0.00044 -0.00002
Te9 0.00352 -0.00437 -0.00257
Te10 0.00015 0.00004 -0.00051
Te11 -0.00043 0.00040 0.00006
Te12 -0.00667 -0.00495 -0.00631
Te13 -0.00004 -0.00019 -0.00087
Te14 0.00167 0.00055 0.00306
Te15 0.00080 -0.00088 0.00326
Te16 -0.00055 -0.00023 -0.00018
Te17 0.00037 -0.00055 0.00062
Te18 -0.00260 0.00156 -0.00440
Te19 0.00043 0.00042 0.00044
Te20 0.00041 -0.00151 -0.00205
Te21 -0.00295 -0.00422 -0.00427
Te22 -0.00041 -0.00042 0.00004
Te23 -0.00128 0.00113 -0.00111
Te24 0.00506 -0.00419 -0.00487
Ta1 0.00036 0.00156 -0.00037
Ta2 -0.00021 -0.00053 0.00040
Ta3 -0.00579 0.00948 -0.00102
Ta4 0.00078 -0.00018 0.00003
Ta5 -0.00037 -0.00030 0.00137
Ta6 -0.00137 0.00024 -0.00053

Te3 moved by 0.01500 0.00001 0.00000; energy -234438.260873
N1 0.00081 0.00192 0.00068
N2 -0.00018 -0.00050 -0.00005
N3 0.00036 -0.00031 0.00044
N4 -0.00019 -0.00007 0.00040
Al1 0.00226 0.00282 0.00104
Al2 -0.00023 -0.00016 0.00016
Al3 0.00003 0.00017 0.00099
Al4 0.00011 -0.00003 -0.00012
Al5 0.00000 0.00026 -0.00081
Al6 -0.00363 0.00112 -0.00349
Al7 0.00025 -0.00030 0.00015
Al8 -0.00010 0.00035 0.00015
Al9 -0.00039 -0.00016 0.00188
Al10 0.00016 0.00006 -0.00085
Te1 0.00073 -0.00073 0.00028
Te2 -0.00056 -0.00040 -0.00026
Te3 -0.03821 -0.01622 0.00170
Te4 0.00646 -0.00174 0.00370
Te5 -0.00026 -0.00114 0.00007
Te6 0.00076 0.00082 -0.00128
Te7 0.00009 0.00013 -0.00011
Te8 0.00295 0.00029 -0.00057
Te9 -0.00044 -0.00056 -0.00043
Te10 0.00298 0.00186 0.00074
Te11 -0.00008 0.00026 -0.00011
Te12 0.00018 0.00008 -0.00003
Te13 -0.00014 0.00016 -0.00030
Te14 -0.00004 -0.00015 0.00002
Te15 0.01549 -0.00335 0.00028
Te16 0.00028 -0.00033 -0.00048
Te17 0.00040 -0.00140 0.00076
Te18 -0.00249 0.00182 -0.00219
Te19 0.00022 0.00057 0.00001
Te20 0.00368 -0.00115 0.00272
Te21 0.00114 -0.00134 0.00043
Te22 -0.00073 0.00091 -0.00045
Te23 -0.00033 0.00051 -0.00023
Te24 -0.00008 0.00012 -0.00021
Ta1 0.00158 0.00044 0.00006
Ta2 -0.00066 -0.00113 -0.00223
Ta3 -0.00062 -0.00084 0.00055
Ta4 0.00509 0.01813 -0.00335
Ta5 0.00137 0.00071 0.00114
Ta6 0.00200 -0.00153 -0.00076

Te3 moved by -0.01500 -0.00001 0.00000; energy -234438.260898
N1 0.00116 -0.00201 -0.00223
N2 -0.00023 -0.00074 0.00118
N3 -0.00198 0.00083 -0.00303
N4 -0.00028 0.00037 0.00110
Al1 -0.00185 -0.00193 -0.00090
Al2 -0.00014 -0.00001 -0.00013
Al3 -0.00026 0.00087 0.00047
Al4 -0.00003 -0.00030 0.00063
Al5 0.00005 0.00012 -0.00142
Al6 0.00356 -0.00259 0.00319
Al7 0.00031 0.00000 -0.00006
Al8 0.00069 -0.00015 0.00058
Al9 0.00047 -0.00054 -0.00067
Al10 0.00021 0.00021 -0.00149
Te1 -0.00021 0.00059 0.00024
Te2 -0.00028 -0.00040 -0.00009
Te3 0.03646 0.01577 -0.00221
Te4 -0.00626 0.00167 -0.00343
Te5 0.00150 -0.00019 0.00013
Te6 -0.00048 -0.00024 -0.00081
Te7 0.00004 0.00019 0.00005
Te8 -0.00344 -0.00074 0.00154
Te9 0.00007 -0.00023 -0.00002
Te10 -0.00247 -0.00150 -0.00210
Te11 -0.00006 0.00017 0.00004
Te12 0.00014 0.00006 0.00034
Te13 0.00003 0.00047 -0.00059
Te14 -0.00024 0.00021 0.00002
Te15 -0.01423 0.00174 -0.00014
Te16 -0.00127 0.00042 0.00008
Te17 -0.00004 0.00086 0.00009
Te18 0.00152 -0.00159 0.00326
Te19 0.00015 0.00023 -0.00016
Te20 -0.00376 0.00113 -0.00328
Te21 -0.00119 0.00181 -0.00097
Te22 0.00098 0.00066 0.00178
Te23 -0.00034 0.00045 -0.00015
Te24 -0.00021 0.00009 0.00002
Ta1 -0.00404 0.00164 0.00035
Ta2 0.00064 0.00099 0.00121
Ta3 0.00129 0.00151 0.00235
Ta4 -0.00543 -0.01750 0.00336
Ta5 -0.00026 -0.00292 0.00079
Ta6 -0.00029 0.00049 0.00110

Te3 moved by -0.00109 0.01496 0.00002; energy -234438.260508
N1 -0.00324 0.00053 -0.00157
N2 -0.00024 -0.00042 -0.00037
N3 0.01134 0.00634 -0.00325
N4 -0.00015 0.00012 -0.00089
Al1 0.00785 0.00629 -0.00241
Al2 -0.00030 -0.00049 0.00032
Al3 -0.00008 0.00022 0.00119
Al4 -0.00012 0.00050 0.00085
Al5 0.00004 0.00050 -0.00047
Al6 -0.00622 0.00608 -0.00004
Al7 0.00040 -0.00075 0.00052
Al8 0.00023 -0.00057 0.00038
Al9 0.00055 -0.00053 0.00124
Al10 0.00000 -0.00006 -0.00004
Te1 0.00075 -0.00090 0.00047
Te2 -0.00051 -0.00067 -0.00013
Te3 -0.01480 -0.08926 0.01938
Te4 -0.00122 -0.00047 0.00640
Te5 -0.00012 -0.00145 0.00026
Te6 0.00116 0.00084 -0.00038
Te7 0.00012 0.00006 -0.00018
Te8 -0.00126 0.00027 -0.00045
Te9 -0.00134 -0.00098 -0.00010
Te10 -0.00025 0.00454 0.01007
Te11 -0.00003 0.00024 -0.00014
Te12 0.00023 0.00003 -0.00025
Te13 -0.00046 -0.00066 -0.00019
Te14 -0.00004 -0.00014 -0.00004
Te15 0.00135 -0.00314 0.00036
Te16 -0.00200 -0.00028 0.00005
Te17 0.00082 -0.00277 0.00007
Te18 0.00084 0.00200 -0.00202
Te19 0.00029 0.00094 0.00022
Te20 0.00088 0.00045 -0.00191
Te21 0.00025 -0.00074 0.00013
Te22 0.00178 0.00021 -0.00023
Te23 -0.00033 0.00059 -0.00035
Te24 -0.00013 0.00016 -0.00095
Ta1 0.00005 0.00504 -0.00072
Ta2 -0.00314 0.00789 -0.00047
Ta3 -0.00370 0.00175 0.00007
Ta4 0.00564 0.05891 -0.02237
Ta5 0.00034 -0.00030 -0.00257
Ta6 0.00478 0.00005 0.00050

Te3 moved by 0.00109 -0.01496 -0.00002; energy -234438.260536
N1 0.00516 -0.00063 -0.00003
N2 -0.00017 -0.00081 0.00148
N3 -0.01251 -0.00578 0.00058
N4 -0.00031 0.00017 0.00238
Al1 -0.00733 -0.00527 0.00243
Al2 -0.00007 0.00030 -0.00029
Al3 -0.00014 0.00083 0.00028
Al4 0.00019 -0.00082 -0.00034
Al5 0.00001 -0.00011 -0.00176
Al6 0.00600 -0.00739 -0.00039
Al7 0.00016 0.00044 -0.00042
Al8 0.00035 0.00076 0.00034
Al9 -0.00045 -0.00017 -0.00005
Al10 0.00037 0.00033 -0.00229
Te1 -0.00023 0.00076 0.00005
Te2 -0.00033 -0.00014 -0.00022
Te3 0.01159 0.08489 -0.01777
Te4 0.00118 -0.00028 -0.00679
Te5 0.00135 0.00010 -0.00005
Te6 -0.00092 -0.00028 -0.00171
Te7 0.00002 0.00026 0.00012
Te8 0.00074 -0.00064 0.00130
Te9 0.00093 0.00016 -0.00033
Te10 0.00079 -0.00384 -0.01108
Te11 -0.00012 0.00018 0.00006
Te12 0.00009 0.00011 0.00056
Te13 0.00034 0.00128 -0.00068
Te14 -0.00024 0.00019 0.00007
Te15 0.00016 0.00115 -0.00010
Te16 0.00099 0.00034 -0.00044
Te17 -0.00043 0.00211 0.00081
Te18 -0.00175 -0.00184 0.00308
Te19 0.00008 -0.00013 -0.00039
Te20 -0.00101 -0.00046 0.00132
Te21 -0.00023 0.00110 -0.00065
Te22 -0.00152 0.00140 0.00155
Te23 -0.00034 0.00038 -0.00004
Te24 -0.00017 0.00005 0.00075
Ta1 -0.00238 -0.00269 0.00107
Ta2 0.00299 -0.00779 -0.00048
Ta3 0.00426 -0.00094 0.00280
Ta4 -0.00490 -0.05434 0.02101
Ta5 0.00080 -0.00196 0.00448
Ta6 -0.00302 -0.00102 -0.00023

Te3 moved by -0.00102 -0.00192 0.01484; energy -234438.260552
N1 0.00276 -0.00197 -0.00266
N2 -0.00021 -0.00115 0.00067
N3 -0.00428 -0.00163 -0.00416
N4 -0.00023 -0.00092 0.00150
Al1 0.00722 0.00396 -0.00447
Al2 -0.00033 -0.00006 -0.00012
Al3 -0.00039 0.00090 0.00119
Al4 0.00024 -0.00035 -0.00130
Al5 0.00029 0.00025 -0.00098
Al6 -0.00520 0.00425 -0.00146
Al7 0.00041 0.00008 -0.00003
Al8 0.00082 0.00245 -0.00029
Al9 -0.00085 -0.00018 0.00041
Al10 0.00000 0.00016 -0.00104
Te1 0.00079 -0.00103 0.00003
Te2 -0.00054 -0.00039 -0.00007
Te3 0.00550 0.03101 -0.07783
Te4 0.00187 0.00723 0.03973
Te5 0.00007 -0.00093 0.00042
Te6 -0.00103 -0.00029 -0.00042
Te7 0.00004 0.00011 -0.00002
Te8 0.00194 -0.00249 0.00407
Te9 -0.00248 -0.00248 0.00044
Te10 -0.00256 0.00059 0.00805
Te11 -0.00004 0.00016 -0.00019
Te12 0.00020 0.00007 0.00027
Te13 -0.00083 -0.00106 -0.00088
Te14 -0.00011 -0.00019 0.00020
Te15 -0.00034 -0.00172 -0.00187
Te16 -0.00083 -0.00063 0.00044
Te17 0.00133 -0.00185 0.00130
Te18 -0.00365 -0.00670 0.01233
Te19 0.00001 0.00030 0.00030
Te20 -0.00030 -0.00072 -0.00068
Te21 0.00114 -0.00121 -0.00024
Te22 0.00161 0.00129 0.00055
Te23 -0.00036 0.00041 -0.00025
Te24 -0.00021 0.00010 0.00048
Ta1 -0.00200 0.00057 0.00047
Ta2 -0.00100 0.00155 -0.00080
Ta3 0.00019 0.00121 0.00243
Ta4 -0.00271 -0.02874 0.02757
Ta5 0.00145 -0.00211 -0.00149
Ta6 0.00263 0.00214 -0.00160

Te3 moved by 0.00102 0.00192 -0.01484; energy -234438.260546
N1 -0.00070 0.00185 0.00113
N2 -0.00020 -0.00010 0.00049
N3 0.00269 0.00213 0.00164
N4 -0.00024 0.00118 0.00005
Al1 -0.00686 -0.00300 0.00464
Al2 -0.00003 -0.00013 0.00012
Al3 0.00016 0.00017 0.00027
Al4 -0.00015 0.00000 0.00174
Al5 -0.00024 0.00014 -0.00126
Al6 0.00512 -0.00569 0.00111
Al7 0.00015 -0.00039 0.00008
Al8 -0.00022 -0.00216 0.00098
Al9 0.00091 -0.00053 0.00075
Al10 0.00037 0.00012 -0.00132
Te1 -0.00026 0.00088 0.00048
Te2 -0.00029 -0.00040 -0.00027
Te3 -0.00749 -0.03110 0.07948
Te4 -0.00203 -0.00848 -0.04098
Te5 0.00116 -0.00041 -0.00021
Te6 0.00128 0.00086 -0.00168
Te7 0.00009 0.00021 -0.00003
Te8 -0.00231 0.00197 -0.00304
Te9 0.00215 0.00171 -0.00089
Te10 0.00287 -0.00040 -0.00939
Te11 -0.00010 0.00026 0.00012
Te12 0.00012 0.00007 0.00006
Te13 0.00069 0.00166 -0.00001
Te14 -0.00018 0.00025 -0.00012
Te15 0.00181 -0.00015 0.00214
Te16 -0.00021 0.00071 -0.00082
Te17 -0.00096 0.00133 -0.00044
Te18 0.00280 0.00709 -0.01168
Te19 0.00036 0.00051 -0.00046
Te20 0.00012 0.00076 -0.00005
Te21 -0.00118 0.00166 -0.00030
Te22 -0.00134 0.00032 0.00075
Te23 -0.00031 0.00055 -0.00014
Te24 -0.00009 0.00012 -0.00064
Ta1 -0.00039 0.00165 -0.00006
Ta2 0.00088 -0.00166 -0.00015
Ta3 0.00051 -0.00049 0.00045
Ta4 0.00265 0.03025 -0.02787
Ta5 -0.00012 -0.00013 0.00340
Ta6 -0.00100 -0.00320 0.00192

Te4 moved by 0.01500 0.00001 0.00000; energy -234438.260133
N1 0.00113 -0.00027 -0.00178
N2 -0.00031 -0.00066 0.00115
N3 -0.00074 0.00009 -0.00163
N4 -0.00022 0.00022 0.00126
Al1 0.04624 0.03666 -0.01694
Al2 -0.00019 0.00002 -0.00009
Al3 -0.00020 0.00065 0.00039
Al4 0.00005 -0.00026 0.00008
Al5 0.00027 0.00006 -0.00141
Al6 0.05118 -0.04238 0.01613
Al7 0.00031 0.00015 -0.00009
Al8 0.00054 -0.00003 0.00035
Al9 0.00014 -0.00039 0.00027
Al10 -0.00005 0.00006 -0.00154
Te1 0.00002 0.00031 0.00041
Te2 -0.00033 -0.00040 -0.00013
Te3 0.00535 -0.00081 0.00226
Te4 -0.13768 -0.00723 -0.00178
Te5 0.00291 0.00111 -0.00019
Te6 -0.00069 -0.00021 -0.00123
Te7 0.00007 0.00022 -0.00005
Te8 -0.00005 -0.00028 0.00102
Te9 0.00107 0.00110 0.00020
Te10 -0.00056 0.00146 0.00033
Te11 -0.00008 0.00020 0.00000
Te12 0.00018 0.00010 0.00031
Te13 0.00038 0.00042 -0.00022
Te14 -0.00024 0.00000 0.00003
Te15 0.00112 0.00065 0.00019
Te16 0.02429 0.00049 0.00013
Te17 0.00261 -0.00312 0.00179
Te18 0.00180 0.00729 -0.00149
Te19 0.00028 0.00057 0.00003
Te20 0.00021 0.00004 -0.00071
Te21 0.00041 -0.00023 -0.00094
Te22 -0.00007 0.00130 0.00111
Te23 -0.00029 0.00047 -0.00014
Te24 -0.00017 0.00009 0.00013
Ta1 -0.00135 -0.00032 0.00039
Ta2 0.00017 -0.00021 -0.00012
Ta3 0.00092 0.00025 0.00153
Ta4 0.00139 0.00269 -0.00079
Ta5 -0.00060 -0.00056 0.00146
Ta6 0.00075 0.00070 0.00032

Te4 moved by -0.01500 -0.00001 0.00000; energy -234438.260133
N1 0.00088 0.00012 0.00022
N2 -0.00010 -0.00058 -0.00001
N3 -0.00075 0.00043 -0.00098
N4 -0.00025 0.00006 0.00025
Al1 -0.04773 -0.03780 0.01775
Al2 -0.00017 -0.00021 0.00011
Al3 -0.00003 0.00041 0.00107
Al4 0.00002 -0.00007 0.00040
Al5 -0.00022 0.00032 -0.00083
Al6 -0.04917 0.03881 -0.01574
Al7 0.00025 -0.00045 0.00017
Al8 0.00005 0.00025 0.00036
Al9 -0.00004 -0.00031 0.00090
Al10 0.00042 0.00021 -0.00080
Te1 0.00051 -0.00046 0.00011
Te2 -0.00050 -0.00040 -0.00022
Te3 -0.00736 0.00068 -0.00239
Te4 0.13776 0.01129 0.00053
Te5 -0.00166 -0.00246 0.00042
Te6 0.00091 0.00081 -0.00086
Te7 0.00006 0.00011 -0.00001
Te8 -0.00042 -0.00016 -0.00009
Te9 -0.00144 -0.00192 -0.00065
Te10 0.00094 -0.00126 -0.00171
Te11 -0.00006 0.00022 -0.00007
Te12 0.00014 0.00004 0.00001
Te13 -0.00050 0.00020 -0.00066
Te14 -0.00004 0.00007 0.00002
Te15 0.00030 -0.00241 0.00006
Te16 -0.02534 -0.00047 -0.00051
Te17 -0.00225 0.00254 -0.00090
Te18 -0.00274 -0.00695 0.00247
Te19 0.00009 0.00024 -0.00018
Te20 -0.00031 -0.00001 0.00003
Te21 -0.00047 0.00072 0.00038
Te22 0.00033 0.00028 0.00017
Te23 -0.00038 0.00050 -0.00025
Te24 -0.00013 0.00012 -0.00031
Ta1 -0.00107 0.00248 0.00001
Ta2 -0.00025 0.00017 -0.00086
Ta3 -0.00027 0.00048 0.00135
Ta4 -0.00171 -0.00224 0.00081
Ta5 0.00177 -0.00170 0.00045
Ta6 0.00096 -0.00174 -0.00003

Te4 moved by -0.00109 0.01496 0.00002; energy -234438.260381
N1 0.00110 0.00196 -0.00027
N2 -0.00028 -0.00048 0.00102
N3 -0.00146 -0.00005 -0.00064
N4 -0.00021 0.00056 0.00132
Al1 0.03166 0.03300 -0.00864
Al2 0.00007 0.00006 -0.00001
Al3 -0.00042 0.00049 0.00055
Al4 -0.00001 -0.00041 0.00038
Al5 0.00036 -0.00004 -0.00136
Al6 -0.03708 0.03619 -0.01393
Al7 0.00007 0.00018 0.00008
Al8 0.00055 -0.00020 0.00048
Al9 0.00016 -0.00032 0.00043
Al10 0.00004 0.00016 -0.00167
Te1 0.00001 0.00084 0.00034
Te2 -0.00030 -0.00040 -0.00039
Te3 -0.00307 -0.00005 0.00786
Te4 0.00039 -0.10497 0.01149
Te5 0.00369 0.00095 -0.00061
Te6 -0.00021 0.00081 -0.00150
Te7 -0.00001 0.00025 0.00010
Te8 -0.00081 -0.00001 0.00026
Te9 0.00362 0.00358 0.00023
Te10 0.00274 0.00661 -0.00080
Te11 -0.00011 0.00026 -0.00004
Te12 0.00008 0.00010 0.00027
Te13 0.00004 0.00130 -0.00090
Te14 -0.00056 0.00022 0.00013
Te15 0.00085 -0.00074 0.00059
Te16 -0.00233 -0.00370 0.00068
Te17 -0.00440 0.00439 -0.00148
Te18 0.00532 0.01133 -0.00316
Te19 -0.00010 0.00039 0.00053
Te20 0.00042 -0.00018 0.00018
Te21 -0.00424 0.00550 0.00012
Te22 -0.00035 0.00076 0.00094
Te23 -0.00034 0.00046 -0.00019
Te24 -0.00010 0.00005 0.00002
Ta1 -0.00190 -0.00001 0.00061
Ta2 0.00097 -0.00287 0.00050
Ta3 0.00192 -0.00333 0.00228
Ta4 0.00178 0.00729 0.00067
Ta5 0.00161 -0.00128 0.00085
Ta6 0.00083 0.00131 0.00266

Te4 moved by 0.00109 -0.01496 -0.00002; energy -234438.260373
N1 0.00090 -0.00213 -0.00130
N2 -0.00014 -0.00076 0.00013
N3 -0.00001 0.00054 -0.00198
N4 -0.00025 -0.00028 0.00020
Al1 -0.03246 -0.03267 0.00916
Al2 -0.00043 -0.00024 0.00003
Al3 0.00020 0.00056 0.00090
Al4 0.00009 0.00008 0.00011
Al5 -0.00030 0.00042 -0.00088
Al6 0.03883 -0.03864 0.01406
Al7 0.00049 -0.00048 0.00000
Al8 0.00003 0.00042 0.00023
Al9 -0.00006 -0.00039 0.00074
Al10 0.00033 0.00011 -0.00068
Te1 0.00051 -0.00098 0.00018
Te2 -0.00053 -0.00040 0.00005
Te3 0.00124 0.00028 -0.00748
Te4 -0.00124 0.10578 -0.01270
Te5 -0.00250 -0.00233 0.00085
Te6 0.00044 -0.00020 -0.00057
Te7 0.00014 0.00007 -0.00016
Te8 0.00033 -0.00041 0.00066
Te9 -0.00405 -0.00447 -0.00071
Te10 -0.00233 -0.00628 -0.00056
Te11 -0.00003 0.00017 -0.00002
Te12 0.00024 0.00004 0.00005
Te13 -0.00016 -0.00068 0.00003
Te14 0.00027 -0.00016 -0.00007
Te15 0.00059 -0.00105 -0.00035
Te16 0.00128 0.00381 -0.00110
Te17 0.00478 -0.00494 0.00238
Te18 -0.00607 -0.01083 0.00401
Te19 0.00046 0.00041 -0.00068
Te20 -0.00051 0.00021 -0.00084
Te21 0.00426 -0.00516 -0.00072
Te22 0.00061 0.00082 0.00036
Te23 -0.00033 0.00050 -0.00020
Te24 -0.00020 0.00016 -0.00020
Ta1 -0.00050 0.00220 -0.00020
Ta2 -0.00103 0.00283 -0.00146
Ta3 -0.00124 0.00407 0.00061
Ta4 -0.00211 -0.00677 -0.00058
Ta5 -0.00042 -0.00096 0.00108
Ta6 0.00089 -0.00228 -0.00236

Te4 moved by -0.00102 -0.00192 0.01484; energy -234438.260668
N1 0.00075 0.00012 0.00001
N2 -0.00008 -0.00056 0.00057
N3 -0.00018 -0.00077 0.00057
N4 -0.00041 0.00044 0.00071
Al1 -0.02715 -0.02164 0.01481
Al2 -0.00004 -0.00030 -0.00008
Al3 -0.00001 0.00049 0.00045
Al4 0.00015 -0.00050 0.00032
Al5 -0.00043 0.00022 -0.00122
Al6 0.01666 -0.01684 0.00810
Al7 0.00012 -0.00052 -0.00006
Al8 0.00014 -0.00026 0.00039
Al9 0.00006 -0.00056 0.00050
Al10 0.00064 0.00031 -0.00147
Te1 -0.00003 0.00023 0.00029
Te2 -0.00035 -0.00016 -0.00010
Te3 0.00245 0.00716 0.04085
Te4 0.00949 0.02565 -0.06318
Te5 -0.00351 -0.00417 0.00052
Te6 -0.00032 0.00056 -0.00174
Te7 0.00000 0.00034 -0.00002
Te8 -0.00028 -0.00003 0.00039
Te9 0.00327 0.00205 -0.00092
Te10 0.00193 0.00308 -0.00138
Te11 -0.00005 0.00021 0.00001
Te12 0.00013 0.00020 0.00033
Te13 0.00047 0.00048 0.00009
Te14 -0.00024 0.00052 0.00023
Te15 0.00015 -0.00027 0.00107
Te16 -0.00223 0.00195 -0.00304
Te17 0.00414 -0.00380 0.00232
Te18 -0.00229 -0.00610 -0.00007
Te19 -0.00001 -0.00015 0.00003
Te20 0.00032 -0.00059 -0.00033
Te21 -0.00244 0.00356 -0.00036
Te22 -0.00033 -0.00009 0.00071
Te23 -0.00042 0.00047 -0.00022
Te24 -0.00012 0.00021 0.00012
Ta1 -0.00125 0.00164 0.00127
Ta2 0.00011 0.00037 -0.00121
Ta3 0.00116 0.00047 0.00193
Ta4 0.00098 0.00637 -0.00488
Ta5 0.00108 0.00097 0.00258
Ta6 -0.00202 -0.00076 0.00111

Te4 moved by 0.00102 0.00192 -0.01484; energy -234438.260670
N1 0.00127 -0.00026 -0.00157
N2 -0.00034 -0.00069 0.00058
N3 -0.00131 0.00131 -0.00319
N4 -0.00005 -0.00015 0.00082
Al1 0.02727 0.02248 -0.01497
Al2 -0.00033 0.00013 0.00009
Al3 -0.00022 0.00056 0.00100
Al4 -0.00007 0.00017 0.00016
Al5 0.00049 0.00017 -0.00103
Al6 -0.01685 0.01560 -0.00872
Al7 0.00044 0.00022 0.00014
Al8 0.00045 0.00048 0.00031
Al9 0.00003 -0.00014 0.00067
Al10 -0.00028 -0.00004 -0.00088
Te1 0.00055 -0.00038 0.00023
Te2 -0.00049 -0.00063 -0.00024
Te3 -0.00416 -0.00647 -0.03977
Te4 -0.00928 -0.02675 0.06263
Te5 0.00470 0.00275 -0.00028
Te6 0.00058 0.00003 -0.00036
Te7 0.00013 -0.00001 -0.00004
Te8 -0.00018 -0.00040 0.00053
Te9 -0.00359 -0.00280 0.00048
Te10 -0.00150 -0.00280 -0.00001
Te11 -0.00009 0.00022 -0.00007
Te12 0.00019 -0.00006 -0.00001
Te13 -0.00058 0.00014 -0.00097
Te14 -0.00004 -0.00045 -0.00018
Te15 0.00126 -0.00153 -0.00082
Te16 0.00120 -0.00186 0.00269
Te17 -0.00373 0.00320 -0.00141
Te18 0.00129 0.00638 0.00116
Te19 0.00039 0.00098 -0.00022
Te20 -0.00043 0.00062 -0.00035
Te21 0.00239 -0.00309 -0.00016
Te22 0.00058 0.00167 0.00059
Te23 -0.00025 0.00050 -0.00016
Te24 -0.00018 0.00000 -0.00030
Ta1 -0.00117 0.00053 -0.00087
Ta2 -0.00019 -0.00043 0.00023
Ta3 -0.00050 0.00020 0.00095
Ta4 -0.00130 -0.00588 0.00477
Ta5 0.00010 -0.00323 -0.00065
Ta6 0.00379 -0.00029 -0.00079

Te5 moved by 0.01500 0.00001 0.00000; energy -234438.260465
N1 0.00543 -0.00666 -0.00400
N2 -0.00024 -0.00054 0.00066
N3 0.00382 0.00710 0.00306
N4 -0.00011 0.00021 0.00089
Al1 0.00973 -0.00086 0.00248
Al2 -0.00028 0.00000 -0.00004
Al3 -0.00006 0.00038 0.00059
Al4 0.00008 -0.00023 0.00018
Al5 -0.00007 0.00020 -0.00127
Al6 -0.00249 -0.00114 -0.00034
Al7 0.00052 -0.00019 0.00004
Al8 -0.00073 -0.00008 0.00018
Al9 0.00009 -0.00036 0.00051
Al10 0.00030 0.00003 -0.00125
Te1 0.00174 -0.00076 0.00350
Te2 -0.00067 -0.00015 -0.00005
Te3 -0.00193 -0.00093 -0.00079
Te4 0.00242 0.00325 -0.00349
Te5 -0.09375 -0.00177 -0.00143
Te6 0.00013 0.00051 -0.00113
Te7 0.00006 0.00019 0.00000
Te8 -0.00081 -0.00036 0.00030
Te9 -0.00398 -0.00045 -0.00038
Te10 0.00571 0.00001 0.00026
Te11 0.00002 0.00022 -0.00014
Te12 0.00017 0.00006 0.00024
Te13 0.00155 0.00160 -0.00419
Te14 -0.00038 -0.00021 0.00005
Te15 0.00113 -0.00010 0.00071
Te16 0.00178 -0.00308 0.00372
Te17 0.01726 0.00065 0.00082
Te18 -0.00028 0.00039 0.00029
Te19 0.00014 0.00046 -0.00006
Te20 0.00003 -0.00009 -0.00032
Te21 0.00022 0.00036 -0.00019
Te22 0.00022 0.00101 0.00020
Te23 -0.00029 0.00052 -0.00015
Te24 -0.00024 0.00013 -0.00011
Ta1 0.00047 0.00089 0.00168
Ta2 0.02307 -0.01408 -0.00382
Ta3 0.00113 0.00006 0.00293
Ta4 0.00217 0.00084 0.00034
Ta5 0.02609 0.01301 0.00128
Ta6 0.00088 -0.00005 -0.00175

Te5 moved by -0.01500 -0.00001 0.00000; energy -234438.260450
N1 -0.00333 0.00642 0.00247
N2 -0.00017 -0.00071 0.00049
N3 -0.00543 -0.00668 -0.00568
N4 -0.00036 0.00007 0.00064
Al1 -0.00936 0.00150 -0.00198
Al2 -0.00009 -0.00017 0.00005
Al3 -0.00017 0.00069 0.00088
Al4 0.00000 -0.00009 0.00028
Al5 0.00013 0.00018 -0.00098
Al6 0.00244 -0.00030 -0.00008
Al7 0.00004 -0.00011 0.00004
Al8 0.00132 0.00033 0.00048
Al9 0.00001 -0.00034 0.00066
Al10 0.00007 0.00025 -0.00110
Te1 -0.00121 0.00060 -0.00297
Te2 -0.00017 -0.00064 -0.00029
Te3 -0.00017 0.00068 0.00064
Te4 -0.00215 -0.00331 0.00365
Te5 0.09505 0.00294 0.00066
Te6 0.00011 0.00009 -0.00093
Te7 0.00007 0.00014 -0.00005
Te8 0.00034 -0.00009 0.00064
Te9 0.00364 -0.00030 0.00000
Te10 -0.00530 0.00002 -0.00152
Te11 -0.00016 0.00020 0.00007
Te12 0.00015 0.00008 0.00009
Te13 -0.00166 -0.00100 0.00331
Te14 0.00010 0.00028 0.00000
Te15 0.00031 -0.00165 -0.00042
Te16 -0.00282 0.00319 -0.00410
Te17 -0.01685 -0.00116 0.00017
Te18 -0.00065 -0.00013 0.00073
Te19 0.00022 0.00035 -0.00010
Te20 -0.00012 0.00011 -0.00033
Te21 -0.00026 0.00012 -0.00033
Te22 0.00003 0.00059 0.00104
Te23 -0.00038 0.00045 -0.00024
Te24 -0.00006 0.00008 -0.00006
Ta1 -0.00287 0.00160 -0.00095
Ta2 -0.02183 0.01289 0.00287
Ta3 -0.00042 0.00064 -0.00006
Ta4 -0.00247 -0.00037 -0.00041
Ta5 -0.02636 -0.01646 0.00070
Ta6 0.00080 -0.00097 0.00204

Te5 moved by -0.00109 0.01496 0.00002; energy -234438.260150
N1 -0.00386 0.00485 0.00370
N2 -0.00020 -0.00111 0.00027
N3 0.00490 0.00401 0.00397
N4 -0.00029 0.00006 0.00065
Al1 -0.00201 0.01585 -0.03196
Al2 -0.00023 -0.00011 -0.00033
Al3 0.00004 0.00116 0.00073
Al4 -0.00005 0.00077 0.00009
Al5 -0.00010 0.00039 -0.00082
Al6 0.00037 0.00084 -0.00016
Al7 0.00027 -0.00037 -0.00011
Al8 0.00035 0.00036 0.00091
Al9 0.00006 0.00002 0.00083
Al10 0.00030 0.00045 -0.00116
Te1 -0.00194 -0.00021 -0.00259
Te2 -0.00032 -0.00053 -0.00003
Te3 -0.00146 -0.00089 -0.00044
Te4 0.00177 0.00153 -0.00283
Te5 0.00507 -0.13406 0.02699
Te6 0.00107 0.00365 0.00043
Te7 0.00007 0.00019 0.00010
Te8 -0.00038 0.00534 0.00670
Te9 -0.00015 -0.00142 0.00129
Te10 -0.00075 -0.00030 -0.00022
Te11 -0.00008 0.00019 -0.00017
Te12 0.00003 0.00010 0.00053
Te13 0.00231 -0.00005 -0.00324
Te14 -0.00013 -0.00011 0.00048
Te15 0.00096 0.00113 0.00370
Te16 -0.00248 0.00234 -0.00355
Te17 -0.00059 -0.00346 0.00081
Te18 -0.00061 0.00074 0.00051
Te19 0.00022 0.00034 -0.00003
Te20 0.00011 0.00001 -0.00083
Te21 0.00008 -0.00013 -0.00022
Te22 0.00016 0.01527 -0.00476
Te23 -0.00043 0.00038 -0.00021
Te24 -0.00001 0.00009 0.00009
Ta1 -0.00359 0.04197 0.01351
Ta2 -0.00932 0.02005 -0.00671
Ta3 -0.00125 0.00078 -0.00052
Ta4 -0.00055 0.00062 0.00280
Ta5 0.00992 0.01921 -0.00716
Ta6 0.00271 0.00004 -0.00103

Te5 moved by 0.00109 -0.01496 -0.00002; energy -234438.260154
N1 0.00592 -0.00505 -0.00535
N2 -0.00021 -0.00014 0.00087
N3 -0.00640 -0.00345 -0.00664
N4 -0.00018 0.00022 0.00085
Al1 0.00233 -0.01480 0.03137
Al2 -0.00014 -0.00007 0.00034
Al3 -0.00026 -0.00009 0.00073
Al4 0.00012 -0.00107 0.00040
Al5 0.00015 0.00000 -0.00142
Al6 -0.00042 -0.00226 -0.00016
Al7 0.00029 0.00006 0.00019
Al8 0.00024 -0.00013 -0.00018
Al9 0.00004 -0.00072 0.00035
Al10 0.00007 -0.00017 -0.00119
Te1 0.00245 0.00008 0.00310
Te2 -0.00053 -0.00026 -0.00031
Te3 -0.00064 0.00062 0.00025
Te4 -0.00145 -0.00155 0.00292
Te5 -0.00412 0.13640 -0.02509
Te6 -0.00084 -0.00318 -0.00256
Te7 0.00007 0.00013 -0.00016
Te8 -0.00011 -0.00561 -0.00560
Te9 -0.00020 0.00065 -0.00171
Te10 0.00118 0.00055 -0.00122
Te11 -0.00006 0.00023 0.00010
Te12 0.00028 0.00004 -0.00020
Te13 -0.00240 0.00070 0.00235
Te14 -0.00015 0.00018 -0.00042
Te15 0.00045 -0.00303 -0.00362
Te16 0.00139 -0.00219 0.00308
Te17 0.00091 0.00289 0.00003
Te18 -0.00032 -0.00048 0.00050
Te19 0.00015 0.00047 -0.00012
Te20 -0.00019 0.00001 0.00016
Te21 -0.00012 0.00059 -0.00031
Te22 0.00011 -0.01411 0.00625
Te23 -0.00024 0.00059 -0.00017
Te24 -0.00029 0.00012 -0.00026
Ta1 0.00118 -0.04236 -0.01447
Ta2 0.01003 -0.02073 0.00609
Ta3 0.00195 -0.00009 0.00342
Ta4 0.00025 -0.00015 -0.00287
Ta5 -0.00925 -0.02177 0.00936
Ta6 -0.00102 -0.00108 0.00132

Te5 moved by -0.00102 -0.00192 0.01484; energy -234438.260098
N1 -0.00395 0.00152 -0.00064
N2 -0.00009 0.00001 0.00041
N3 0.00522 0.00255 -0.00136
N4 -0.00026 0.00013 0.00065
Al1 0.00256 -0.03535 0.07346
Al2 -0.00020 -0.00028 -0.00022
Al3 -0.00049 -0.00122 0.00149
Al4 -0.00006 0.00000 0.00052
Al5 0.00008 -0.00017 -0.00131
Al6 0.00008 -0.00111 0.00063
Al7 0.00030 -0.00035 0.00001
Al8 0.00053 0.00049 0.00239
Al9 0.00010 -0.00054 0.00090
Al10 0.00012 -0.00017 -0.00118
Te1 0.00524 -0.00053 0.00664
Te2 -0.00061 -0.00025 -0.00005
Te3 -0.00095 0.00019 0.00036
Te4 -0.00055 -0.00122 0.00099
Te5 0.00650 0.04191 -0.13745
Te6 -0.00021 -0.00019 -0.00103
Te7 0.00006 0.00027 0.00004
Te8 -0.00028 0.00292 0.00241
Te9 -0.00027 0.00335 0.01065
Te10 0.00005 -0.00001 -0.00096
Te11 -0.00005 0.00031 0.00046
Te12 0.00017 0.00012 0.00024
Te13 -0.00642 -0.00133 0.00766
Te14 0.00008 0.00027 0.00008
Te15 0.00172 0.00015 -0.00240
Te16 -0.00038 -0.00119 -0.00009
Te17 -0.00137 0.00105 -0.00079
Te18 -0.00052 0.00032 0.00053
Te19 0.00017 0.00064 -0.00004
Te20 0.00013 0.00002 -0.00068
Te21 0.00004 0.00016 -0.00014
Te22 -0.00013 -0.01067 0.00059
Te23 -0.00018 0.00071 -0.00026
Te24 -0.00017 0.00022 0.00001
Ta1 -0.00276 0.01420 0.02254
Ta2 -0.00242 -0.00471 0.00638
Ta3 0.00177 -0.00029 0.00249
Ta4 -0.00055 -0.00087 -0.00407
Ta5 -0.00130 -0.00906 0.00939
Ta6 -0.00074 -0.00199 0.00076

Te5 moved by 0.00102 0.00192 -0.01484; energy -234438.260076
N1 0.00598 -0.00167 -0.00089
N2 -0.00032 -0.00125 0.00074
N3 -0.00670 -0.00202 -0.00125
N4 -0.00021 0.00014 0.00087
Al1 -0.00248 0.03876 -0.07697
Al2 -0.00017 0.00011 0.00023
Al3 0.00025 0.00225 0.00000
Al4 0.00013 -0.00031 -0.00005
Al5 -0.00003 0.00055 -0.00094
Al6 -0.00014 -0.00033 -0.00095
Al7 0.00026 0.00005 0.00006
Al8 0.00007 -0.00021 -0.00163
Al9 0.00000 -0.00017 0.00027
Al10 0.00026 0.00044 -0.00116
Te1 -0.00458 0.00037 -0.00598
Te2 -0.00022 -0.00055 -0.00029
Te3 -0.00114 -0.00043 -0.00051
Te4 0.00082 0.00117 -0.00086
Te5 -0.00483 -0.04508 0.14141
Te6 0.00047 0.00083 -0.00098
Te7 0.00007 0.00006 -0.00010
Te8 -0.00020 -0.00329 -0.00145
Te9 -0.00007 -0.00428 -0.01140
Te10 0.00034 0.00024 -0.00048
Te11 -0.00010 0.00011 -0.00052
Te12 0.00015 0.00002 0.00009
Te13 0.00610 0.00190 -0.00833
Te14 -0.00035 -0.00021 -0.00003
Te15 -0.00032 -0.00201 0.00271
Te16 -0.00066 0.00130 -0.00031
Te17 0.00171 -0.00158 0.00164
Te18 -0.00041 -0.00006 0.00049
Te19 0.00019 0.00017 -0.00011
Te20 -0.00021 -0.00001 0.00003
Te21 -0.00008 0.00030 -0.00038
Te22 0.00038 0.01213 0.00062
Te23 -0.00048 0.00026 -0.00013
Te24 -0.00013 -0.00001 -0.00018
Ta1 0.00035 -0.01241 -0.02243
Ta2 0.00229 0.00465 -0.00734
Ta3 -0.00111 0.00101 0.00038
Ta4 0.00025 0.00134 0.00402
Ta5 0.00242 0.00672 -0.00744
Ta6 0.00245 0.00099 -0.00047

Te6 moved by 0.01500 0.00001 0.00000; energy -234438.260491
N1 0.00360 0.00435 0.00732
N2 -0.00039 -0.00074 0.00042
N3 -0.00116 -0.00020 -0.00794
N4 -0.00011 0.00022 0.00059
Al1 0.00073 0.00071 0.00002
Al2 0.00009 -0.00035 0.00029
Al3 0.00047 0.00036 0.00077
Al4 -0.00005 -0.00025 0.00034
Al5 0.00021 0.00015 -0.00101
Al6 -0.00050 -0.00026 0.00049
Al7 -0.00066 -0.00014 0.00003
Al8 0.00009 0.00003 0.00049
Al9 0.00003 -0.00023 0.00063
Al10 -0.00013 0.00028 -0.00099
Te1 -0.00055 -0.00020 0.00021
Te2 0.00258 0.00236 -0.00542
Te3 -0.00041 0.00101 -0.00104
Te4 -0.00068 -0.00045 -0.00050
Te5 0.00062 0.00029 -0.00012
Te6 -0.09072 -0.01564 -0.00156
Te7 -0.00047 0.00016 -0.00007
Te8 -0.00040 -0.00002 0.00058
Te9 0.00126 0.00077 -0.00039
Te10 -0.00001 0.00058 -0.00108
Te11 -0.00019 0.00021 -0.00007
Te12 0.00021 0.00009 0.00016
Te13 -0.00040 0.00057 -0.00037
Te14 0.00257 -0.00166 0.00503
Te15 0.00120 -0.00208 0.00309
Te16 0.00080 0.00427 -0.00127
Te17 0.00100 -0.00026 -0.00006
Te18 0.02094 0.00212 -0.00039
Te19 0.00016 0.00045 -0.00004
Te20 0.00023 -0.00017 -0.00015
Te21 0.00925 0.00168 -0.00088
Te22 -0.00419 0.00013 0.00045
Te23 -0.00021 0.00036 -0.00020
Te24 0.00024 0.00009 -0.00018
Ta1 0.00946 -0.00033 -0.00615
Ta2 -0.00041 -0.00195 -0.00429
Ta3 0.02689 0.02446 0.01047
Ta4 0.00060 -0.00116 0.00154
Ta5 -0.00174 -0.00220 0.00401
Ta6 0.02014 -0.01745 -0.00277

Te6 moved by -0.01500 -0.00001 0.00000; energy -234438.260480
N1 -0.00164 -0.00430 -0.00870
N2 -0.00003 -0.00053 0.00072
N3 -0.00034 0.00075 0.00538
N4 -0.00035 0.00007 0.00093
Al1 -0.00034 0.00019 0.00015
Al2 -0.00043 0.00012 -0.00028
Al3 -0.00072 0.00070 0.00069
Al4 0.00012 -0.00009 0.00014
Al5 -0.00012 0.00024 -0.00122
Al6 0.00039 -0.00122 -0.00080
Al7 0.00119 -0.00022 0.00003
Al8 0.00052 0.00020 0.00022
Al9 0.00008 -0.00048 0.00051
Al10 0.00047 0.00001 -0.00136
Te1 0.00107 0.00006 0.00030
Te2 -0.00342 -0.00312 0.00507
Te3 -0.00166 -0.00117 0.00093
Te4 0.00092 0.00031 0.00063
Te5 0.00060 -0.00163 0.00032
Te6 0.09063 0.01309 -0.00094
Te7 0.00060 0.00016 -0.00001
Te8 -0.00008 -0.00041 0.00035
Te9 -0.00164 -0.00155 -0.00008
Te10 0.00043 -0.00038 -0.00036
Te11 0.00005 0.00020 -0.00001
Te12 0.00011 0.00005 0.00018
Te13 0.00032 0.00002 -0.00054
Te14 -0.00277 0.00173 -0.00491
Te15 0.00007 0.00025 -0.00262
Te16 -0.00175 -0.00411 0.00087
Te17 -0.00066 -0.00025 0.00091
Te18 -0.02196 -0.00182 0.00145
Te19 0.00020 0.00036 -0.00012
Te20 -0.00034 0.00021 -0.00050
Te21 -0.00926 -0.00098 0.00027
Te22 0.00453 0.00137 0.00076
Te23 -0.00046 0.00060 -0.00019
Te24 -0.00054 0.00013 0.00001
Ta1 -0.01191 0.00225 0.00589
Ta2 0.00060 0.00183 0.00323
Ta3 -0.02405 -0.02200 -0.00723
Ta4 -0.00099 0.00147 -0.00140
Ta5 0.00276 -0.00008 -0.00218
Ta6 -0.02021 0.01797 0.00348

Te6 moved by -0.00109 0.01496 0.00002; energy -234438.260304
N1 0.00569 0.00345 0.00557
N2 -0.00017 -0.00118 0.00006
N3 -0.00481 0.00356 0.00570
N4 -0.00024 0.00002 0.00059
Al1 0.00148 0.00184 -0.00091
Al2 -0.00043 -0.00133 -0.00202
Al3 -0.00043 0.00047 0.00141
Al4 0.00013 -0.00033 0.00012
Al5 0.00052 0.00062 -0.00041
Al6 -0.00122 0.00025 0.00114
Al7 0.00044 -0.00018 -0.00053
Al8 0.00047 0.00059 0.00048
Al9 -0.00002 -0.00049 0.00023
Al10 -0.00022 0.00065 -0.00061
Te1 -0.00007 -0.00026 0.00008
Te2 0.00200 0.00076 -0.00266
Te3 -0.00055 0.00043 -0.00046
Te4 -0.00033 0.00042 0.00040
Te5 0.00083 0.00270 0.00006
Te6 -0.00737 -0.11772 -0.04024
Te7 0.00017 0.00186 0.00330
Te8 -0.00019 -0.00026 0.00067
Te9 -0.00005 0.02417 0.00225
Te10 0.00058 0.00037 -0.00144
Te11 -0.00009 0.00025 -0.00030
Te12 0.00015 0.00034 0.00056
Te13 0.00077 -0.00026 -0.00115
Te14 -0.00268 0.00117 -0.00322
Te15 -0.00133 -0.00486 0.00561
Te16 0.00340 0.00883 -0.00262
Te17 0.00011 -0.00059 0.00003
Te18 -0.00297 -0.00303 0.00028
Te19 0.00027 0.00056 -0.00006
Te20 -0.00018 0.00014 0.00001
Te21 -0.00108 0.00090 -0.00147
Te22 0.00089 -0.00425 -0.00438
Te23 -0.00032 0.00035 -0.00025
Te24 -0.00020 0.00009 -0.00011
Ta1 -0.00194 0.02687 0.02809
Ta2 0.00262 -0.00012 -0.00239
Ta3 0.01443 0.03124 0.00292
Ta4 0.00059 -0.00291 0.00548
Ta5 -0.00269 -0.00102 -0.00188
Ta6 -0.00593 0.02586 0.00210

Te6 moved by 0.00109 -0.01496 -0.00002; energy -234438.260285
N1 -0.00363 -0.00358 -0.00715
N2 -0.00024 -0.00005 0.00112
N3 0.00322 -0.00294 -0.00826
N4 -0.00022 0.00028 0.00096
Al1 -0.00110 -0.00083 0.00112
Al2 0.00007 0.00111 0.00202
Al3 0.00020 0.00058 0.00002
Al4 -0.00006 -0.00002 0.00036
Al5 -0.00047 -0.00025 -0.00186
Al6 0.00113 -0.00169 -0.00141
Al7 0.00011 -0.00017 0.00060
Al8 0.00012 -0.00039 0.00022
Al9 0.00013 -0.00024 0.00093
Al10 0.00060 -0.00038 -0.00177
Te1 0.00060 0.00013 0.00046
Te2 -0.00286 -0.00157 0.00236
Te3 -0.00152 -0.00061 0.00033
Te4 0.00058 -0.00057 -0.00026
Te5 0.00041 -0.00403 0.00014
Te6 0.00794 0.11586 0.03665
Te7 -0.00003 -0.00154 -0.00339
Te8 -0.00028 -0.00016 0.00026
Te9 -0.00025 -0.02414 -0.00270
Te10 -0.00016 -0.00015 0.00001
Te11 -0.00005 0.00018 0.00024
Te12 0.00017 -0.00020 -0.00022
Te13 -0.00089 0.00089 0.00028
Te14 0.00243 -0.00111 0.00329
Te15 0.00277 0.00297 -0.00563
Te16 -0.00456 -0.00891 0.00226
Te17 0.00025 0.00005 0.00081
Te18 0.00203 0.00336 0.00078
Te19 0.00009 0.00026 -0.00009
Te20 0.00009 -0.00012 -0.00066
Te21 0.00103 -0.00051 0.00097
Te22 -0.00059 0.00591 0.00570
Te23 -0.00035 0.00062 -0.00013
Te24 -0.00010 0.00014 -0.00005
Ta1 -0.00052 -0.02391 -0.02662
Ta2 -0.00273 0.00004 0.00145
Ta3 -0.01292 -0.03016 0.00012
Ta4 -0.00090 0.00328 -0.00545
Ta5 0.00388 -0.00126 0.00379
Ta6 0.00661 -0.02618 -0.00158

Te6 moved by -0.00102 -0.00192 0.01484; energy -234438.260371
N1 0.00110 0.00018 0.00228
N2 -0.00013 0.00014 0.00075
N3 0.00119 -0.00183 -0.00046
N4 -0.00024 0.00045 0.00046
Al1 -0.00075 0.00028 0.00148
Al2 0.00000 -0.00127 0.00259
Al3 0.00013 0.00051 -0.00025
Al4 -0.00018 -0.00025 0.00055
Al5 0.00026 0.00069 -0.00042
Al6 0.00098 -0.00087 -0.00035
Al7 0.00020 -0.00223 0.00062
Al8 0.00012 -0.00088 0.00027
Al9 0.00019 -0.00060 0.00143
Al10 -0.00008 0.00046 -0.00034
Te1 0.00073 0.00019 0.00063
Te2 -0.00619 -0.00440 0.00738
Te3 -0.00139 0.00039 0.00077
Te4 0.00006 -0.00057 -0.00070
Te5 0.00049 0.00032 0.00030
Te6 0.00796 -0.02218 -0.10800
Te7 0.00015 0.00399 0.00408
Te8 -0.00010 -0.00011 0.00037
Te9 -0.00004 -0.00599 -0.00461
Te10 0.00014 -0.00089 -0.00029
Te11 0.00012 0.00018 0.00005
Te12 0.00011 0.00006 -0.00018
Te13 -0.00087 0.00113 0.00054
Te14 0.00540 -0.00293 0.00675
Te15 0.00022 -0.00516 0.01304
Te16 -0.00312 -0.00722 -0.00025
Te17 0.00000 0.00022 -0.00016
Te18 -0.00107 0.00069 0.00131
Te19 0.00022 0.00040 -0.00027
Te20 0.00019 0.00008 -0.00106
Te21 -0.00003 -0.00137 -0.00029
Te22 0.00022 0.00991 0.00817
Te23 -0.00044 0.00061 -0.00033
Te24 -0.00022 0.00050 0.00008
Ta1 -0.00151 0.03120 0.05356
Ta2 -0.00098 0.00135 0.00194
Ta3 0.00590 0.00051 0.00588
Ta4 -0.00182 0.00199 -0.00289
Ta5 0.00278 -0.00061 0.00372
Ta6 -0.00969 0.00292 0.00186

Te6 moved by 0.00102 0.00192 -0.01484; energy -234438.260422
N1 0.00083 -0.00036 -0.00388
N2 -0.00029 -0.00135 0.00041
N3 -0.00263 0.00228 -0.00220
N4 -0.00022 -0.00015 0.00106
Al1 0.00109 0.00065 -0.00125
Al2 -0.00039 0.00109 -0.00268
Al3 -0.00036 0.00054 0.00166
Al4 0.00026 -0.00008 -0.00007
Al5 -0.00021 -0.00031 -0.00186
Al6 -0.00103 -0.00056 0.00002
Al7 0.00037 0.00192 -0.00057
Al8 0.00047 0.00106 0.00043
Al9 -0.00010 -0.00011 -0.00025
Al10 0.00044 -0.00019 -0.00204
Te1 -0.00019 -0.00031 -0.00009
Te2 0.00546 0.00368 -0.00784
Te3 -0.00070 -0.00059 -0.00088
Te4 0.00019 0.00044 0.00083
Te5 0.00075 -0.00162 -0.00006
Te6 -0.00749 0.02171 0.10379
Te7 -0.00002 -0.00380 -0.00427
Te8 -0.00038 -0.00031 0.00055
Te9 -0.00030 0.00495 0.00411
Te10 0.00026 0.00106 -0.00111
Te11 -0.00027 0.00023 -0.00011
Te12 0.00022 0.00008 0.00050
Te13 0.00074 -0.00049 -0.00139
Te14 -0.00578 0.00305 -0.00680
Te15 0.00106 0.00297 -0.01222
Te16 0.00207 0.00718 -0.00018
Te17 0.00036 -0.00074 0.00100
Te18 0.00019 -0.00040 -0.00024
Te19 0.00014 0.00042 0.00012
Te20 -0.00027 -0.00005 0.00039
Te21 0.00001 0.00176 -0.00021
Te22 0.00010 -0.00798 -0.00659
Te23 -0.00023 0.00035 -0.00005
Te24 -0.00007 -0.00029 -0.00026
Ta1 -0.00095 -0.02734 -0.05130
Ta2 0.00083 -0.00138 -0.00284
Ta3 -0.00518 0.00009 -0.00306
Ta4 0.00143 -0.00155 0.00284
Ta5 -0.00151 -0.00163 -0.00174
Ta6 0.01130 -0.00398 -0.00169

Te7 moved by 0.01500 0.00001 0.00000; energy -234438.260376
N1 0.00092 -0.00018 -0.00062
N2 0.00150 0.00092 0.00621
N3 -0.00081 0.00037 -0.00136
N4 0.00144 -0.00080 -0.00452
Al1 0.00011 0.00046 0.00003
Al2 0.00688 0.00166 -0.00030
Al3 0.00009 -0.00156 -0.00020
Al4 -0.00027 -0.00186 0.00088
Al5 0.03775 0.01199 0.03668
Al6 0.00019 -0.00077 -0.00023
Al7 -0.00167 0.00002 0.00007
Al8 0.00080 0.00126 0.00158
Al9 0.00043 0.00195 -0.00044
Al10 0.02467 -0.01159 -0.03017
Te1 0.00058 0.00005 0.00038
Te2 0.00215 0.00464 -0.00010
Te3 -0.00102 -0.00007 -0.00009
Te4 0.00013 -0.00012 0.00001
Te5 0.00062 -0.00068 0.00010
Te6 -0.00041 0.00034 -0.00100
Te7 -0.10532 -0.00263 -0.00789
Te8 -0.00039 -0.00012 0.00027
Te9 -0.00010 -0.00038 -0.00024
Te10 0.00022 0.00006 -0.00071
Te11 0.00105 0.00275 0.00077
Te12 -0.00108 0.00026 0.00007
Te13 -0.00017 0.00038 -0.00035
Te14 0.00221 -0.00509 -0.00072
Te15 0.00065 -0.00095 0.00000
Te16 -0.00034 0.00044 -0.00084
Te17 0.00018 -0.00028 0.00043
Te18 -0.00079 0.00015 0.00064
Te19 0.02823 0.00082 -0.00007
Te20 -0.00023 -0.00018 -0.00029
Te21 0.00008 0.00023 -0.00017
Te22 0.00015 0.00080 0.00067
Te23 0.00086 -0.00248 -0.00056
Te24 0.00028 0.00003 -0.00012
Ta1 -0.00141 0.00119 0.00029
Ta2 0.00005 0.00001 -0.00058
Ta3 0.00040 0.00027 0.00039
Ta4 -0.00009 0.00024 0.00001
Ta5 0.00057 -0.00116 0.00084
Ta6 0.00088 -0.00039 0.00127

Te7 moved by -0.01500 -0.00001 0.00000; energy -234438.260371
N1 0.00109 0.00003 -0.00093
N2 -0.00190 -0.00218 -0.00509
N3 -0.00068 0.00015 -0.00126
N4 -0.00193 0.00107 0.00604
Al1 0.00023 0.00046 0.00014
Al2 -0.00727 -0.00227 0.00041
Al3 -0.00031 0.00261 0.00165
Al4 0.00036 0.00154 -0.00039
Al5 -0.03919 -0.01243 -0.04078
Al6 -0.00025 -0.00067 -0.00009
Al7 0.00223 -0.00033 0.00001
Al8 -0.00022 -0.00106 -0.00089
Al9 -0.00034 -0.00266 0.00161
Al10 -0.02347 0.01111 0.02654
Te1 -0.00006 -0.00019 0.00014
Te2 -0.00297 -0.00539 -0.00023
Te3 -0.00107 -0.00017 -0.00006
Te4 0.00012 0.00003 0.00015
Te5 0.00062 -0.00067 0.00011
Te6 0.00066 0.00022 -0.00113
Te7 0.10601 0.00506 0.01099
Te8 -0.00009 -0.00030 0.00065
Te9 -0.00025 -0.00040 -0.00021
Te10 0.00019 0.00014 -0.00069
Te11 -0.00115 -0.00237 -0.00084
Te12 0.00140 -0.00014 0.00028
Te13 0.00005 0.00024 -0.00053
Te14 -0.00249 0.00520 0.00079
Te15 0.00078 -0.00085 0.00024
Te16 -0.00068 -0.00036 0.00046
Te17 0.00018 -0.00025 0.00042
Te18 -0.00014 0.00011 0.00036
Te19 -0.02777 -0.00007 -0.00015
Te20 0.00014 0.00021 -0.00037
Te21 -0.00012 0.00023 -0.00037
Te22 0.00010 0.00078 0.00062
Te23 -0.00158 0.00346 0.00017
Te24 -0.00058 0.00018 -0.00006
Ta1 -0.00100 0.00098 0.00013
Ta2 -0.00014 -0.00005 -0.00041
Ta3 0.00027 0.00044 0.00250
Ta4 -0.00022 0.00025 -0.00004
Ta5 0.00062 -0.00107 0.00105
Ta6 0.00081 -0.00062 -0.00097

Te7 moved by -0.00109 0.01496 0.00002; energy -234438.260200
N1 0.00095 0.00005 -0.00046
N2 0.00028 -0.00369 0.00282
N3 -0.00063 0.00028 -0.00099
N4 -0.00135 -0.00216 0.00401
Al1 0.00021 0.00034 0.00003
Al2 0.00170 0.07638 -0.02579
Al3 -0.00022 0.00112 -0.00180
Al4 -0.00107 0.00270 0.00034
Al5 0.00882 0.01057 0.00716
Al6 -0.00016 -0.00117 -0.00049
Al7 0.00063 0.00210 0.00063
Al8 0.00007 -0.00004 -0.00099
Al9 0.00110 0.00210 0.00065
Al10 -0.01091 0.01308 0.01329
Te1 0.00042 0.00011 0.00097
Te2 0.00182 0.00316 -0.00029
Te3 -0.00108 -0.00023 -0.00014
Te4 0.00018 0.00005 0.00028
Te5 0.00064 -0.00064 0.00022
Te6 0.00016 0.00199 0.00313
Te7 0.00365 -0.12975 -0.00922
Te8 -0.00006 -0.00051 0.00068
Te9 -0.00013 -0.00036 -0.00021
Te10 0.00026 0.00011 -0.00069
Te11 0.00185 0.00673 0.00462
Te12 0.00051 0.00270 -0.00356
Te13 -0.00025 0.00044 0.00030
Te14 -0.00330 0.00535 0.00055
Te15 0.00067 -0.00077 -0.00001
Te16 -0.00004 0.00044 -0.00106
Te17 0.00020 -0.00031 0.00052
Te18 -0.00038 0.00021 0.00046
Te19 -0.00226 -0.00246 0.00005
Te20 -0.00021 -0.00031 -0.00042
Te21 -0.00005 0.00063 0.00057
Te22 0.00013 0.00079 0.00065
Te23 -0.00235 0.01143 0.00448
Te24 -0.00009 -0.00057 -0.00031
Ta1 -0.00106 0.00162 0.00061
Ta2 0.00004 -0.00027 -0.00107
Ta3 0.00005 0.00031 0.00076
Ta4 -0.00015 0.00027 0.00024
Ta5 0.00050 -0.00132 0.00040
Ta6 0.00092 -0.00055 -0.00095

Te7 moved by 0.00109 -0.01496 -0.00002; energy -234438.260218
N1 0.00106 -0.00019 -0.00108
N2 -0.00066 0.00246 -0.00157
N3 -0.00086 0.00024 -0.00162
N4 0.00085 0.00245 -0.00239
Al1 0.00015 0.00057 0.00014
Al2 -0.00187 -0.07201 0.02433
Al3 0.00000 -0.00011 0.00324
Al4 0.00114 -0.00298 0.00014
Al5 -0.00878 -0.01003 -0.00944
Al6 0.00010 -0.00028 0.00016
Al7 -0.00007 -0.00235 -0.00055
Al8 0.00050 0.00023 0.00166
Al9 -0.00098 -0.00276 0.00051
Al10 0.01178 -0.01287 -0.01617
Te1 0.00010 -0.00024 -0.00044
Te2 -0.00261 -0.00389 -0.00004
Te3 -0.00102 -0.00001 -0.00001
Te4 0.00007 -0.00015 -0.00012
Te5 0.00059 -0.00071 -0.00001
Te6 0.00009 -0.00140 -0.00516
Te7 -0.00417 0.12545 0.01115
Te8 -0.00042 0.00007 0.00025
Te9 -0.00021 -0.00040 -0.00025
Te10 0.00015 0.00008 -0.00071
Te11 -0.00207 -0.00646 -0.00478
Te12 -0.00018 -0.00253 0.00381
Te13 0.00013 0.00019 -0.00116
Te14 0.00294 -0.00515 -0.00046
Te15 0.00075 -0.00102 0.00025
Te16 -0.00098 -0.00034 0.00068
Te17 0.00016 -0.00023 0.00033
Te18 -0.00055 0.00006 0.00055
Te19 0.00264 0.00325 -0.00017
Te20 0.00011 0.00033 -0.00024
Te21 0.00001 -0.00016 -0.00110
Te22 0.00012 0.00079 0.00065
Te23 0.00174 -0.01071 -0.00495
Te24 -0.00020 0.00077 0.00014
Ta1 -0.00135 0.00058 -0.00017
Ta2 -0.00013 0.00022 0.00006
Ta3 0.00060 0.00038 0.00211
Ta4 -0.00016 0.00022 -0.00027
Ta5 0.00069 -0.00091 0.00149
Ta6 0.00080 -0.00049 0.00122

Te7 moved by -0.00102 -0.00192 0.01484; energy -234438.260407
N1 0.00106 0.00006 -0.00031
N2 0.00438 0.00286 0.00704
N3 -0.00062 0.00024 -0.00082
N4 -0.00479 0.00233 0.00787
Al1 0.00021 0.00023 0.00007
Al2 -0.00106 -0.03644 0.01855
Al3 0.00062 -0.00294 0.00101
Al4 0.00132 0.00138 -0.00056
Al5 0.03044 0.00988 0.03421
Al6 -0.00004 -0.00107 -0.00032
Al7 0.00042 -0.00041 0.00196
Al8 -0.00063 -0.00181 -0.00143
Al9 -0.00076 0.00127 -0.00078
Al10 -0.02387 0.01271 0.03346
Te1 0.00027 0.00085 0.00100
Te2 0.00069 0.00165 -0.00082
Te3 -0.00112 -0.00027 -0.00009
Te4 0.00010 0.00008 0.00009
Te5 0.00064 -0.00054 0.00018
Te6 0.00012 0.00342 0.00304
Te7 -0.00166 0.00652 -0.10135
Te8 0.00012 -0.00027 0.00087
Te9 -0.00015 -0.00020 -0.00045
Te10 0.00022 0.00021 -0.00070
Te11 -0.00018 0.00033 -0.00106
Te12 -0.00007 -0.00455 0.00410
Te13 0.00002 0.00068 -0.00010
Te14 -0.00167 0.00284 -0.00050
Te15 0.00072 -0.00078 -0.00027
Te16 -0.00109 -0.00045 0.00160
Te17 0.00013 -0.00031 0.00045
Te18 -0.00041 -0.00011 -0.00005
Te19 -0.00236 0.00046 -0.00489
Te20 -0.00031 0.00008 0.00010
Te21 -0.00003 0.00073 0.00012
Te22 0.00019 0.00102 0.00082
Te23 -0.00078 0.00092 -0.00127
Te24 -0.00021 -0.00014 -0.00069
Ta1 -0.00107 0.00204 0.00076
Ta2 0.00000 -0.00030 -0.00111
Ta3 -0.00055 -0.00022 0.00065
Ta4 -0.00007 0.00041 0.00030
Ta5 0.00044 -0.00127 0.00048
Ta6 0.00141 -0.00112 -0.00115

Te7 moved by 0.00102 0.00192 -0.01484; energy -234438.260403
N1 0.00095 -0.00021 -0.00123
N2 -0.00487 -0.00414 -0.00596
N3 -0.00086 0.00028 -0.00178
N4 0.00440 -0.00208 -0.00644
Al1 0.00014 0.00068 0.00011
Al2 0.00071 0.03673 -0.01823
Al3 -0.00085 0.00400 0.00042
Al4 -0.00123 -0.00171 0.00102
Al5 -0.03143 -0.01004 -0.03685
Al6 -0.00002 -0.00038 0.00000
Al7 0.00014 0.00012 -0.00189
Al8 0.00122 0.00203 0.00211
Al9 0.00085 -0.00197 0.00192
Al10 0.02544 -0.01324 -0.03661
Te1 0.00025 -0.00099 -0.00048
Te2 -0.00153 -0.00247 0.00047
Te3 -0.00097 0.00003 -0.00006
Te4 0.00015 -0.00017 0.00007
Te5 0.00060 -0.00080 0.00003
Te6 0.00012 -0.00276 -0.00509
Te7 0.00164 -0.00543 0.10237
Te8 -0.00060 -0.00015 0.00005
Te9 -0.00020 -0.00057 0.00000
Te10 0.00019 -0.00001 -0.00071
Te11 0.00007 0.00011 0.00101
Te12 0.00040 0.00477 -0.00386
Te13 -0.00014 -0.00006 -0.00077
Te14 0.00142 -0.00283 0.00054
Te15 0.00071 -0.00100 0.00052
Te16 0.00004 0.00051 -0.00192
Te17 0.00023 -0.00022 0.00040
Te18 -0.00052 0.00037 0.00105
Te19 0.00268 0.00039 0.00476
Te20 0.00022 -0.00006 -0.00076
Te21 -0.00001 -0.00026 -0.00066
Te22 0.00006 0.00054 0.00048
Te23 0.00009 0.00008 0.00089
Te24 -0.00009 0.00035 0.00052
Ta1 -0.00134 0.00019 -0.00030
Ta2 -0.00008 0.00025 0.00011
Ta3 0.00119 0.00089 0.00223
Ta4 -0.00024 0.00008 -0.00033
Ta5 0.00074 -0.00096 0.00141
Ta6 0.00032 0.00007 0.00145

Te8 moved by 0.01500 0.00001 0.00000; energy -234438.260337
N1 0.00102 -0.00035 -0.00082
N2 -0.00035 -0.00157 0.00167
N3 -0.00081 -0.00050 -0.00133
N4 -0.00464 -0.00148 0.00455
Al1 -0.00020 0.00022 0.00029
Al2 -0.00003 -0.00003 0.00031
Al3 -0.00128 0.00122 0.00102
Al4 0.00605 -0.00222 0.00098
Al5 0.00005 0.00028 -0.00154
Al6 0.00042 -0.00103 -0.00018
Al7 0.00102 0.00044 -0.00134
Al8 0.00786 0.00407 -0.00013
Al9 0.00077 -0.00077 -0.00248
Al10 -0.00074 0.00035 -0.00196
Te1 0.00215 -0.00336 0.00088
Te2 -0.00043 -0.00037 0.00002
Te3 0.00217 -0.00090 0.00220
Te4 0.00031 -0.00061 -0.00004
Te5 0.00005 -0.00083 0.00003
Te6 -0.00004 0.00033 -0.00091
Te7 -0.00008 0.00033 0.00035
Te8 -0.10921 0.01065 -0.00560
Te9 -0.00003 -0.00038 -0.00024
Te10 0.00016 -0.00035 -0.00036
Te11 0.00013 0.00008 -0.00018
Te12 0.00127 -0.00033 -0.00113
Te13 0.00177 0.00201 -0.00179
Te14 -0.00001 0.00010 0.00083
Te15 0.00088 -0.00247 0.00128
Te16 -0.00060 -0.00001 -0.00044
Te17 0.00013 -0.00008 0.00089
Te18 -0.00050 -0.00004 0.00048
Te19 0.00003 0.00032 -0.00002
Te20 0.08953 -0.00968 -0.00347
Te21 -0.00006 0.00019 -0.00025
Te22 0.00023 0.00086 0.00053
Te23 -0.00037 0.00028 -0.00004
Te24 0.00179 0.00179 0.00504
Ta1 -0.00114 0.00198 0.00000
Ta2 -0.00058 0.00086 0.00045
Ta3 0.00041 0.00053 0.00122
Ta4 0.00112 0.00165 0.00024
Ta5 0.00088 -0.00087 0.00148
Ta6 0.00092 -0.00032 -0.00048

Te8 moved by -0.01500 -0.00001 0.00000; energy -234438.260315
N1 0.00100 0.00018 -0.00073
N2 -0.00003 0.00033 -0.00053
N3 -0.00070 0.00102 -0.00128
N4 0.00415 0.00179 -0.00309
Al1 0.00055 0.00069 -0.00010
Al2 -0.00035 -0.00016 -0.00028
Al3 0.00105 -0.00017 0.00043
Al4 -0.00599 0.00186 -0.00087
Al5 0.00000 0.00010 -0.00071
Al6 -0.00047 -0.00042 -0.00015
Al7 -0.00045 -0.00073 0.00138
Al8 -0.00726 -0.00365 0.00066
Al9 -0.00088 0.00008 0.00360
Al10 0.00110 -0.00007 -0.00040
Te1 -0.00160 0.00316 -0.00036
Te2 -0.00041 -0.00043 -0.00037
Te3 -0.00422 0.00064 -0.00233
Te4 -0.00006 0.00051 0.00018
Te5 0.00119 -0.00048 0.00023
Te6 0.00028 0.00026 -0.00118
Te7 0.00022 0.00000 -0.00040
Te8 0.11488 -0.01225 0.00722
Te9 -0.00031 -0.00039 -0.00022
Te10 0.00025 0.00055 -0.00103
Te11 -0.00027 0.00035 0.00011
Te12 -0.00095 0.00047 0.00140
Te13 -0.00193 -0.00142 0.00092
Te14 -0.00026 -0.00003 -0.00076
Te15 0.00058 0.00064 -0.00101
Te16 -0.00043 0.00010 0.00006
Te17 0.00023 -0.00044 -0.00003
Te18 -0.00043 0.00031 0.00053
Te19 0.00033 0.00048 -0.00013
Te20 -0.09563 0.01067 0.00262
Te21 0.00002 0.00027 -0.00028
Te22 0.00001 0.00070 0.00077
Te23 -0.00030 0.00069 -0.00035
Te24 -0.00208 -0.00155 -0.00510
Ta1 -0.00127 0.00021 0.00042
Ta2 0.00046 -0.00088 -0.00142
Ta3 0.00026 0.00017 0.00166
Ta4 -0.00139 -0.00112 -0.00028
Ta5 0.00033 -0.00135 0.00042
Ta6 0.00078 -0.00071 0.00076

Te8 moved by -0.00109 0.01496 0.00002; energy -234438.260742
N1 0.00072 -0.00004 -0.00064
N2 -0.00058 -0.00172 0.00017
N3 -0.00096 0.00018 -0.00129
N4 -0.00052 0.00134 -0.00998
Al1 0.00022 0.00024 0.00042
Al2 -0.00108 0.00087 -0.00158
Al3 -0.00098 0.00181 0.00219
Al4 -0.00209 0.00550 0.00703
Al5 -0.00006 0.00054 -0.00115
Al6 -0.00010 -0.00065 -0.00013
Al7 0.00068 0.00050 -0.00081
Al8 0.00347 0.02489 -0.01583
Al9 0.00089 0.00183 0.00083
Al10 -0.00005 -0.00013 -0.00031
Te1 -0.00091 0.00162 -0.00009
Te2 -0.00041 -0.00052 0.00004
Te3 -0.00076 0.00042 -0.00237
Te4 0.00005 0.00019 0.00029
Te5 0.00052 0.00475 0.00389
Te6 0.00033 0.00026 -0.00094
Te7 0.00017 -0.00014 -0.00014
Te8 0.01931 -0.05476 0.01635
Te9 -0.00016 -0.00051 -0.00046
Te10 -0.00038 0.00076 -0.00020
Te11 -0.00006 -0.00003 -0.00027
Te12 -0.00086 0.00015 0.00477
Te13 0.00290 0.00648 -0.00223
Te14 -0.00026 -0.00002 0.00116
Te15 -0.00060 0.00128 -0.00181
Te16 -0.00048 0.00019 -0.00016
Te17 -0.00006 -0.00019 0.00078
Te18 -0.00044 0.00020 0.00048
Te19 -0.00020 0.00002 -0.00037
Te20 -0.01701 0.00322 0.00088
Te21 0.00004 0.00031 -0.00021
Te22 -0.00057 0.00111 0.00009
Te23 -0.00020 0.00062 -0.00037
Te24 0.00035 -0.00070 0.00204
Ta1 -0.00132 0.00161 0.00007
Ta2 0.00041 -0.00009 -0.00160
Ta3 -0.00007 0.00046 0.00146
Ta4 0.00000 -0.00023 0.00094
Ta5 0.00034 -0.00142 -0.00076
Ta6 0.00077 -0.00020 -0.00017

Te8 moved by 0.00109 -0.01496 -0.00002; energy -234438.260738
N1 0.00130 -0.00011 -0.00091
N2 0.00015 0.00046 0.00098
N3 -0.00053 0.00034 -0.00133
N4 0.00002 -0.00105 0.01143
Al1 0.00014 0.00069 -0.00025
Al2 0.00070 -0.00104 0.00159
Al3 0.00078 -0.00073 -0.00071
Al4 0.00220 -0.00598 -0.00682
Al5 0.00012 -0.00015 -0.00109
Al6 0.00004 -0.00079 -0.00020
Al7 -0.00013 -0.00080 0.00089
Al8 -0.00282 -0.02625 0.01805
Al9 -0.00080 -0.00251 0.00028
Al10 0.00041 0.00040 -0.00202
Te1 0.00144 -0.00175 0.00059
Te2 -0.00043 -0.00028 -0.00037
Te3 -0.00132 -0.00069 0.00225
Te4 0.00019 -0.00028 -0.00014
Te5 0.00072 -0.00621 -0.00378
Te6 -0.00008 0.00033 -0.00114
Te7 -0.00003 0.00046 0.00009
Te8 -0.01978 0.05639 -0.01649
Te9 -0.00019 -0.00026 0.00002
Te10 0.00080 -0.00056 -0.00119
Te11 -0.00009 0.00045 0.00020
Te12 0.00117 -0.00001 -0.00438
Te13 -0.00307 -0.00595 0.00137
Te14 -0.00002 0.00009 -0.00111
Te15 0.00199 -0.00304 0.00200
Te16 -0.00054 -0.00011 -0.00023
Te17 0.00042 -0.00033 0.00008
Te18 -0.00049 0.00006 0.00054
Te19 0.00056 0.00078 0.00021
Te20 0.01699 -0.00344 -0.00151
Te21 -0.00008 0.00016 -0.00032
Te22 0.00078 0.00051 0.00117
Te23 -0.00047 0.00034 -0.00002
Te24 -0.00066 0.00091 -0.00222
Ta1 -0.00109 0.00054 0.00034
Ta2 -0.00052 0.00005 0.00059
Ta3 0.00074 0.00023 0.00142
Ta4 -0.00031 0.00073 -0.00096
Ta5 0.00086 -0.00079 0.00266
Ta6 0.00094 -0.00082 0.00046

Te8 moved by -0.00102 -0.00192 0.01484; energy -234438.260204
N1 0.00081 -0.00024 -0.00083
N2 0.00039 -0.00069 -0.00090
N3 0.00003 -0.00009 -0.00097
N4 0.00228 -0.01124 0.02555
Al1 0.00006 0.00047 -0.00002
Al2 -0.00095 0.00041 -0.00171
Al3 0.00023 -0.00010 0.00132
Al4 0.00072 0.00615 0.06335
Al5 0.00004 0.00026 -0.00074
Al6 0.00009 -0.00090 -0.00047
Al7 0.00051 -0.00039 -0.00082
Al8 -0.00170 -0.02017 0.02318
Al9 -0.00408 0.00125 0.00254
Al10 0.00117 0.00041 -0.00306
Te1 0.00052 -0.00062 -0.00062
Te2 -0.00047 -0.00033 0.00027
Te3 -0.00235 -0.00111 0.00343
Te4 0.00067 -0.00019 0.00000
Te5 0.00050 0.00470 0.00233
Te6 0.00022 0.00050 -0.00112
Te7 -0.00012 0.00039 0.00038
Te8 -0.00089 0.02234 -0.12805
Te9 -0.00015 -0.00056 -0.00055
Te10 0.00015 0.00027 -0.00081
Te11 -0.00001 0.00020 -0.00010
Te12 -0.00216 0.00191 0.00540
Te13 -0.00110 -0.00208 -0.00076
Te14 -0.00029 0.00018 0.00149
Te15 0.00202 -0.00294 0.00194
Te16 -0.00061 -0.00020 -0.00043
Te17 -0.00017 -0.00093 0.00014
Te18 -0.00056 0.00025 0.00032
Te19 0.00091 0.00090 0.00071
Te20 0.00311 -0.00004 0.00300
Te21 -0.00006 0.00013 -0.00027
Te22 0.00060 0.00095 0.00121
Te23 -0.00076 -0.00018 0.00019
Te24 0.00130 0.00154 0.00259
Ta1 -0.00184 0.00132 0.00056
Ta2 0.00121 -0.00083 0.00080
Ta3 0.00038 0.00028 0.00056
Ta4 0.00002 0.00121 0.00011
Ta5 -0.00043 -0.00168 0.00188
Ta6 0.00078 -0.00052 -0.00102

Te8 moved by 0.00102 0.00192 -0.01484; energy -234438.260215
N1 0.00121 0.00009 -0.00071
N2 -0.00080 -0.00054 0.00207
N3 -0.00154 0.00061 -0.00164
N4 -0.00264 0.01142 -0.02373
Al1 0.00029 0.00044 0.00021
Al2 0.00060 -0.00057 0.00174
Al3 -0.00047 0.00117 0.00012
Al4 -0.00025 -0.00574 -0.05881
Al5 0.00001 0.00012 -0.00150
Al6 -0.00014 -0.00055 0.00015
Al7 0.00003 0.00008 0.00093
Al8 0.00239 0.01911 -0.02186
Al9 0.00419 -0.00198 -0.00146
Al10 -0.00079 -0.00018 0.00084
Te1 -0.00001 0.00049 0.00114
Te2 -0.00036 -0.00047 -0.00063
Te3 0.00030 0.00080 -0.00353
Te4 -0.00042 0.00010 0.00015
Te5 0.00073 -0.00609 -0.00211
Te6 0.00002 0.00008 -0.00096
Te7 0.00026 -0.00007 -0.00044
Te8 -0.00049 -0.02213 0.12397
Te9 -0.00019 -0.00021 0.00010
Te10 0.00027 -0.00008 -0.00058
Te11 -0.00013 0.00022 0.00004
Te12 0.00246 -0.00171 -0.00502
Te13 0.00101 0.00273 -0.00013
Te14 0.00001 -0.00012 -0.00148
Te15 -0.00063 0.00121 -0.00175
Te16 -0.00042 0.00029 0.00005
Te17 0.00054 0.00042 0.00072
Te18 -0.00037 0.00000 0.00070
Te19 -0.00054 -0.00009 -0.00086
Te20 -0.00290 0.00002 -0.00368
Te21 0.00002 0.00034 -0.00026
Te22 -0.00036 0.00062 0.00007
Te23 0.00009 0.00114 -0.00058
Te24 -0.00161 -0.00132 -0.00282
Ta1 -0.00056 0.00084 -0.00015
Ta2 -0.00133 0.00081 -0.00182
Ta3 0.00029 0.00042 0.00234
Ta4 -0.00031 -0.00069 -0.00014
Ta5 0.00165 -0.00054 0.00000
Ta6 0.00092 -0.00051 0.00134

Te9 moved by 0.01500 0.00001 0.00000; energy -234438.260378
N1 0.00526 -0.00431 0.00450
N2 -0.00027 -0.00060 0.00072
N3 0.00278 0.00420 -0.00771
N4 -0.00019 0.00018 0.00089
Al1 0.01012 -0.00287 -0.00227
Al2 0.00003 -0.00012 -0.00001
Al3 0.00033 0.00052 0.00056
Al4 0.00001 -0.00026 0.00026
Al5 -0.00001 0.00017 -0.00119
Al6 -0.00196 -0.00093 0.00014
Al7 -0.00042 -0.00017 -0.00006
Al8 -0.00002 0.00009 0.00034
Al9 -0.00002 -0.00036 0.00051
Al10 0.00021 0.00019 -0.00126
Te1 -0.00018 -0.00011 -0.00011
Te2 0.00228 -0.00281 -0.00407
Te3 -0.00130 -0.00126 -0.00258
Te4 0.00137 0.00388 0.00413
Te5 -0.00319 -0.00093 -0.00033
Te6 0.00157 0.00048 -0.00077
Te7 0.00014 0.00021 0.00001
Te8 -0.00010 -0.00019 0.00049
Te9 -0.10487 0.00123 0.00372
Te10 0.00055 0.00074 -0.00070
Te11 -0.00015 0.00021 0.00010
Te12 0.00021 0.00007 0.00018
Te13 -0.00051 0.00063 0.00016
Te14 0.00234 0.00244 0.00368
Te15 0.00138 0.00123 0.00076
Te16 0.00209 -0.00573 -0.00245
Te17 0.00081 0.00003 0.00038
Te18 0.00608 0.00071 0.00133
Te19 0.00019 0.00046 0.00000
Te20 -0.00014 0.00003 -0.00051
Te21 0.01763 -0.00001 -0.00088
Te22 -0.00028 0.00103 0.00067
Te23 -0.00030 0.00049 -0.00025
Te24 0.00024 0.00013 -0.00002
Ta1 0.00353 0.00063 -0.00079
Ta2 -0.00079 -0.00166 -0.00171
Ta3 0.02268 -0.01524 0.01203
Ta4 0.00301 0.00023 0.00054
Ta5 0.00093 -0.00090 0.00271
Ta6 0.02891 0.01821 -0.01114

Te9 moved by -0.01500 -0.00001 0.00000; energy -234438.260382
N1 -0.00320 0.00404 -0.00604
N2 -0.00015 -0.00065 0.00042
N3 -0.00433 -0.00379 0.00514
N4 -0.00028 0.00011 0.00062
Al1 -0.00972 0.00349 0.00230
Al2 -0.00039 -0.00007 0.00003
Al3 -0.00056 0.00054 0.00091
Al4 0.00007 -0.00007 0.00022
Al5 0.00006 0.00020 -0.00105
Al6 0.00189 -0.00049 -0.00041
Al7 0.00097 -0.00016 0.00015
Al8 0.00060 0.00014 0.00038
Al9 0.00012 -0.00034 0.00066
Al10 0.00016 0.00008 -0.00109
Te1 0.00069 -0.00004 0.00061
Te2 -0.00313 0.00202 0.00372
Te3 -0.00079 0.00104 0.00244
Te4 -0.00113 -0.00399 -0.00400
Te5 0.00444 -0.00042 0.00045
Te6 -0.00133 0.00002 -0.00127
Te7 -0.00001 0.00012 -0.00006
Te8 -0.00038 -0.00024 0.00043
Te9 0.10471 0.00105 -0.00441
Te10 -0.00015 -0.00053 -0.00070
Te11 0.00001 0.00021 -0.00017
Te12 0.00012 0.00007 0.00014
Te13 0.00039 -0.00002 -0.00105
Te14 -0.00261 -0.00237 -0.00364
Te15 0.00007 -0.00299 -0.00059
Te16 -0.00312 0.00582 0.00205
Te17 -0.00045 -0.00055 0.00046
Te18 -0.00701 -0.00061 -0.00036
Te19 0.00018 0.00035 -0.00016
Te20 0.00005 -0.00001 -0.00015
Te21 -0.01758 0.00042 0.00022
Te22 0.00053 0.00055 0.00060
Te23 -0.00037 0.00048 -0.00015
Te24 -0.00054 0.00009 -0.00016
Ta1 -0.00591 0.00166 0.00092
Ta2 0.00075 0.00163 0.00075
Ta3 -0.02072 0.01479 -0.00870
Ta4 -0.00332 0.00023 -0.00052
Ta5 0.00019 -0.00130 -0.00078
Ta6 -0.02883 -0.02053 0.01185

Te9 moved by -0.00109 0.01496 0.00002; energy -234438.260128
N1 -0.00168 0.00233 -0.00732
N2 -0.00021 -0.00038 0.00071
N3 -0.00039 0.00101 -0.00545
N4 -0.00019 0.00058 0.00085
Al1 -0.00436 0.04236 0.03828
Al2 -0.00011 0.00019 0.00003
Al3 -0.00027 0.00026 0.00056
Al4 -0.00024 -0.00047 0.00025
Al5 0.00007 -0.00003 -0.00124
Al6 0.00059 0.00040 0.00008
Al7 0.00031 -0.00054 0.00083
Al8 0.00041 -0.00028 0.00030
Al9 0.00033 -0.00064 0.00051
Al10 0.00009 -0.00032 -0.00153
Te1 0.00051 0.00008 0.00063
Te2 -0.00451 0.00255 0.00423
Te3 -0.00119 -0.00063 -0.00212
Te4 0.00155 0.00385 0.00291
Te5 0.00082 -0.00173 0.00388
Te6 0.00114 0.02421 -0.00334
Te7 0.00007 0.00018 0.00016
Te8 -0.00025 -0.00034 0.00027
Te9 0.00756 -0.13793 -0.02862
Te10 0.00017 0.00040 -0.00083
Te11 0.00003 0.00032 0.00008
Te12 0.00017 0.00004 0.00009
Te13 -0.00026 0.00020 -0.00014
Te14 0.00310 0.00228 0.00310
Te15 0.00024 -0.00001 -0.00014
Te16 -0.00344 0.00560 0.00145
Te17 0.00001 -0.00055 0.00018
Te18 -0.00127 0.00115 -0.00124
Te19 0.00021 0.00066 0.00005
Te20 -0.00013 0.00007 -0.00028
Te21 -0.00004 -0.00262 0.00032
Te22 0.00025 0.00192 -0.00108
Te23 -0.00026 0.00111 -0.00077
Te24 -0.00016 0.00045 0.00042
Ta1 -0.00140 0.01307 -0.00751
Ta2 -0.00109 0.00108 0.00078
Ta3 -0.01154 0.02050 0.00183
Ta4 -0.00131 -0.00031 -0.00487
Ta5 0.00326 0.00085 0.00108
Ta6 0.01341 0.01909 0.00261

Te9 moved by 0.00109 -0.01496 -0.00002; energy -234438.260134
N1 0.00369 -0.00247 0.00584
N2 -0.00020 -0.00086 0.00045
N3 -0.00107 -0.00043 0.00285
N4 -0.00027 -0.00028 0.00068
Al1 0.00454 -0.03952 -0.03617
Al2 -0.00026 -0.00039 -0.00004
Al3 0.00005 0.00079 0.00089
Al4 0.00031 0.00013 0.00023
Al5 -0.00001 0.00041 -0.00100
Al6 -0.00067 -0.00184 -0.00041
Al7 0.00025 0.00021 -0.00076
Al8 0.00017 0.00049 0.00040
Al9 -0.00022 -0.00007 0.00065
Al10 0.00027 0.00058 -0.00083
Te1 0.00001 -0.00022 -0.00011
Te2 0.00371 -0.00334 -0.00463
Te3 -0.00089 0.00037 0.00191
Te4 -0.00128 -0.00385 -0.00265
Te5 0.00043 0.00033 -0.00362
Te6 -0.00091 -0.02425 0.00133
Te7 0.00006 0.00014 -0.00021
Te8 -0.00023 -0.00008 0.00066
Te9 -0.00806 0.13759 0.02504
Te10 0.00024 -0.00017 -0.00056
Te11 -0.00017 0.00011 -0.00014
Te12 0.00015 0.00010 0.00024
Te13 0.00013 0.00043 -0.00074
Te14 -0.00339 -0.00219 -0.00307
Te15 0.00117 -0.00181 0.00050
Te16 0.00235 -0.00533 -0.00178
Te17 0.00035 0.00002 0.00068
Te18 0.00034 -0.00077 0.00232
Te19 0.00015 0.00016 -0.00020
Te20 0.00003 -0.00004 -0.00038
Te21 -0.00005 0.00306 -0.00085
Te22 -0.00001 -0.00039 0.00241
Te23 -0.00041 -0.00013 0.00035
Te24 -0.00014 -0.00023 -0.00059
Ta1 -0.00106 -0.01152 0.00850
Ta2 0.00097 -0.00111 -0.00178
Ta3 0.01327 -0.02072 0.00116
Ta4 0.00103 0.00080 0.00492
Ta5 -0.00204 -0.00308 0.00081
Ta6 -0.01233 -0.02063 -0.00228

Te9 moved by -0.00102 -0.00192 0.01484; energy -234438.260478
N1 0.00890 -0.00236 0.00456
N2 -0.00028 -0.00026 0.00070
N3 -0.00832 -0.00206 0.00405
N4 -0.00013 0.00022 0.00099
Al1 -0.00330 0.03683 0.03055
Al2 -0.00021 0.00020 0.00016
Al3 -0.00013 0.00006 0.00066
Al4 -0.00023 -0.00037 0.00026
Al5 0.00035 -0.00005 -0.00134
Al6 0.00017 -0.00063 0.00006
Al7 0.00032 0.00052 0.00086
Al8 0.00025 -0.00015 -0.00011
Al9 0.00030 -0.00062 0.00064
Al10 -0.00021 -0.00004 -0.00122
Te1 0.00062 -0.00002 0.00064
Te2 -0.00373 0.00257 0.00207
Te3 -0.00121 0.00014 0.00105
Te4 0.00025 -0.00036 -0.00121
Te5 0.00070 0.00092 0.01097
Te6 -0.00027 -0.00031 -0.00481
Te7 0.00005 0.00018 -0.00027
Te8 -0.00026 -0.00044 0.00012
Te9 0.01109 -0.00874 -0.09317
Te10 0.00014 -0.00078 -0.00046
Te11 -0.00022 0.00038 -0.00007
Te12 0.00020 -0.00003 0.00008
Te13 -0.00042 0.00039 -0.00016
Te14 0.00264 0.00260 0.00120
Te15 0.00060 -0.00333 0.00156
Te16 0.00013 -0.00142 -0.00137
Te17 0.00014 -0.00014 0.00047
Te18 -0.00054 -0.00048 0.00087
Te19 0.00028 0.00098 0.00023
Te20 -0.00001 0.00004 -0.00031
Te21 -0.00103 0.00019 -0.00017
Te22 0.00000 -0.00061 0.00183
Te23 -0.00028 0.00007 0.00070
Te24 -0.00020 0.00031 0.00046
Ta1 -0.00177 -0.01208 0.03060
Ta2 -0.00064 0.00092 -0.00126
Ta3 0.00622 -0.00357 0.00620
Ta4 0.00018 -0.00007 -0.00205
Ta5 0.00026 -0.00093 0.00048
Ta6 -0.01040 -0.00770 0.00494

Te9 moved by 0.00102 0.00192 -0.01484; energy -234438.260494
N1 -0.00681 0.00222 -0.00607
N2 -0.00013 -0.00098 0.00045
N3 0.00668 0.00257 -0.00661
N4 -0.00034 0.00007 0.00053
Al1 0.00359 -0.03485 -0.03020
Al2 -0.00015 -0.00039 -0.00016
Al3 -0.00009 0.00099 0.00079
Al4 0.00031 0.00004 0.00023
Al5 -0.00031 0.00043 -0.00090
Al6 -0.00024 -0.00084 -0.00040
Al7 0.00024 -0.00085 -0.00081
Al8 0.00034 0.00036 0.00082
Al9 -0.00021 -0.00008 0.00053
Al10 0.00059 0.00031 -0.00113
Te1 -0.00009 -0.00012 -0.00011
Te2 0.00296 -0.00343 -0.00244
Te3 -0.00088 -0.00037 -0.00119
Te4 -0.00003 0.00024 0.00134
Te5 0.00054 -0.00229 -0.01053
Te6 0.00053 0.00103 0.00274
Te7 0.00009 0.00015 0.00022
Te8 -0.00022 0.00001 0.00079
Te9 -0.01121 0.00836 0.09065
Te10 0.00027 0.00098 -0.00094
Te11 0.00009 0.00005 0.00000
Te12 0.00012 0.00017 0.00024
Te13 0.00029 0.00024 -0.00070
Te14 -0.00295 -0.00258 -0.00115
Te15 0.00081 0.00144 -0.00133
Te16 -0.00114 0.00151 0.00098
Te17 0.00022 -0.00038 0.00037
Te18 -0.00042 0.00083 0.00019
Te19 0.00008 -0.00019 -0.00039
Te20 -0.00008 -0.00002 -0.00035
Te21 0.00099 0.00026 -0.00032
Te22 0.00025 0.00219 -0.00055
Te23 -0.00039 0.00091 -0.00113
Te24 -0.00010 -0.00011 -0.00065
Ta1 -0.00068 0.01282 -0.02795
Ta2 0.00056 -0.00096 0.00027
Ta3 -0.00576 0.00431 -0.00365
Ta4 -0.00048 0.00053 0.00205
Ta5 0.00093 -0.00130 0.00140
Ta6 0.01225 0.00668 -0.00493

Te10 moved by 0.01500 0.00001 0.00000; energy -234438.260386
N1 -0.00075 0.00033 0.00138
N2 0.00009 -0.00058 0.00048
N3 -0.00202 0.00021 -0.00264
N4 -0.00039 0.00020 0.00102
Al1 -0.00032 0.00029 0.00013
Al2 -0.00027 -0.00005 0.00009
Al3 -0.00117 0.00035 0.00065
Al4 0.00013 -0.00034 0.00015
Al5 0.00006 0.00016 -0.00119
Al6 0.00043 -0.00080 0.00053
Al7 0.00035 -0.00015 -0.00001
Al8 0.00119 0.00003 0.00034
Al9 -0.00016 -0.00042 0.00093
Al10 0.00022 0.00013 -0.00133
Te1 0.00163 -0.00212 -0.00128
Te2 -0.00040 -0.00054 -0.00015
Te3 0.00160 -0.00045 -0.00268
Te4 -0.00060 0.00245 0.00209
Te5 0.00613 -0.00124 0.00026
Te6 -0.00010 0.00062 -0.00107
Te7 0.00008 0.00022 -0.00001
Te8 -0.00029 -0.00081 0.00032
Te9 0.00019 -0.00040 -0.00026
Te10 -0.10381 0.00554 -0.00362
Te11 -0.00004 0.00024 -0.00007
Te12 0.00014 0.00020 0.00007
Te13 0.00209 0.00263 0.00122
Te14 -0.00014 0.00009 -0.00009
Te15 0.00114 -0.00090 0.00017
Te16 -0.00033 -0.00014 -0.00026
Te17 0.00017 -0.00002 0.00026
Te18 -0.00180 0.00027 0.00007
Te19 0.00012 0.00043 -0.00010
Te20 0.00125 -0.00203 -0.00017
Te21 -0.00006 0.00042 -0.00040
Te22 0.01767 0.00006 -0.00053
Te23 -0.00035 0.00048 -0.00019
Te24 -0.00009 0.00029 -0.00062
Ta1 -0.00229 0.00021 0.00129
Ta2 0.04213 -0.04511 0.02399
Ta3 -0.00247 0.00042 0.00015
Ta4 0.00576 -0.00241 0.00074
Ta5 0.03626 0.04348 -0.02056
Ta6 -0.00100 -0.00124 0.00089

Te10 moved by -0.01500 -0.00001 0.00000; energy -234438.260384
N1 0.00274 -0.00045 -0.00299
N2 -0.00050 -0.00067 0.00066
N3 0.00052 0.00031 -0.00001
N4 -0.00008 0.00008 0.00049
Al1 0.00065 0.00062 0.00005
Al2 -0.00010 -0.00012 -0.00006
Al3 0.00094 0.00071 0.00081
Al4 -0.00005 0.00002 0.00035
Al5 0.00000 0.00022 -0.00105
Al6 -0.00048 -0.00066 -0.00087
Al7 0.00021 -0.00015 0.00010
Al8 -0.00059 0.00020 0.00038
Al9 0.00026 -0.00028 0.00024
Al10 0.00015 0.00015 -0.00101
Te1 -0.00112 0.00200 0.00181
Te2 -0.00043 -0.00026 -0.00021
Te3 -0.00384 0.00019 0.00251
Te4 0.00090 -0.00253 -0.00192
Te5 -0.00488 -0.00011 -0.00006
Te6 0.00033 -0.00009 -0.00101
Te7 0.00005 0.00010 -0.00005
Te8 -0.00019 0.00038 0.00060
Te9 -0.00052 -0.00038 -0.00018
Te10 0.10439 -0.00862 0.00398
Te11 -0.00011 0.00019 0.00000
Te12 0.00018 -0.00006 0.00024
Te13 -0.00221 -0.00199 -0.00208
Te14 -0.00014 -0.00003 0.00012
Te15 0.00032 -0.00090 0.00001
Te16 -0.00070 0.00022 -0.00012
Te17 0.00021 -0.00046 0.00066
Te18 0.00088 -0.00001 0.00094
Te19 0.00024 0.00038 -0.00006
Te20 -0.00134 0.00198 -0.00050
Te21 0.00002 0.00004 -0.00012
Te22 -0.01739 0.00164 0.00188
Te23 -0.00032 0.00049 -0.00020
Te24 -0.00020 -0.00008 0.00043
Ta1 -0.00015 0.00189 -0.00086
Ta2 -0.04325 0.04670 -0.02614
Ta3 0.00317 0.00032 0.00275
Ta4 -0.00599 0.00292 -0.00041
Ta5 -0.03424 -0.04419 0.02150
Ta6 0.00266 0.00026 -0.00060

Te10 moved by -0.00109 0.01496 0.00002; energy -234438.260154
N1 -0.00021 -0.00309 -0.00532
N2 -0.00032 -0.00115 0.00104
N3 -0.00064 -0.00454 -0.00447
N4 -0.00023 0.00042 0.00153
Al1 -0.00224 -0.00144 0.00242
Al2 -0.00004 -0.00007 -0.00028
Al3 0.00002 0.00103 0.00072
Al4 0.00027 -0.00018 0.00027
Al5 0.00011 0.00020 -0.00132
Al6 0.00209 -0.00284 0.00166
Al7 0.00015 0.00001 -0.00059
Al8 -0.00005 0.00053 0.00073
Al9 0.00001 0.00014 -0.00031
Al10 0.00017 0.00031 -0.00174
Te1 -0.00365 0.00437 0.00338
Te2 -0.00021 -0.00024 -0.00009
Te3 0.00044 0.00420 0.00133
Te4 0.00148 0.00617 0.00372
Te5 0.00021 -0.00105 -0.00009
Te6 0.00062 0.00055 -0.00195
Te7 0.00002 0.00017 0.00008
Te8 -0.00068 0.00045 0.00070
Te9 0.00042 -0.00006 -0.00102
Te10 0.01520 -0.13506 0.05802
Te11 -0.00009 0.00021 -0.00018
Te12 0.00006 0.00003 0.00054
Te13 0.00400 0.00425 0.00231
Te14 -0.00028 0.00025 0.00021
Te15 0.00005 -0.00032 0.00166
Te16 -0.00034 0.00033 -0.00056
Te17 -0.00068 0.00176 -0.00099
Te18 0.00039 -0.00117 -0.00032
Te19 0.00010 0.00023 0.00018
Te20 -0.00274 0.00217 -0.00037
Te21 -0.00056 0.00129 -0.00058
Te22 -0.00118 -0.00257 0.00034
Te23 -0.00031 0.00043 -0.00015
Te24 0.00001 0.00014 -0.00010
Ta1 -0.00180 -0.00109 -0.00372
Ta2 -0.03498 0.06469 -0.03633
Ta3 -0.00029 0.00021 0.00397
Ta4 -0.00425 0.00275 -0.00114
Ta5 0.02847 0.05730 -0.02438
Ta6 0.00149 0.00026 0.00121

Te10 moved by 0.00109 -0.01496 -0.00002; energy -234438.260171
N1 0.00226 0.00283 0.00378
N2 -0.00009 -0.00011 0.00007
N3 -0.00083 0.00497 0.00185
N4 -0.00024 -0.00018 -0.00006
Al1 0.00268 0.00243 -0.00232
Al2 -0.00033 -0.00011 0.00030
Al3 -0.00024 0.00005 0.00079
Al4 -0.00018 -0.00013 0.00023
Al5 -0.00006 0.00019 -0.00090
Al6 -0.00223 0.00147 -0.00203
Al7 0.00041 -0.00032 0.00067
Al8 0.00065 -0.00024 0.00000
Al9 0.00008 -0.00082 0.00152
Al10 0.00021 -0.00004 -0.00057
Te1 0.00414 -0.00448 -0.00282
Te2 -0.00062 -0.00056 -0.00027
Te3 -0.00252 -0.00449 -0.00142
Te4 -0.00134 -0.00655 -0.00379
Te5 0.00101 -0.00028 0.00029
Te6 -0.00037 0.00002 -0.00013
Te7 0.00011 0.00015 -0.00014
Te8 0.00021 -0.00089 0.00022
Te9 -0.00079 -0.00073 0.00058
Te10 -0.01419 0.13127 -0.05612
Te11 -0.00005 0.00021 0.00009
Te12 0.00026 0.00010 -0.00023
Te13 -0.00411 -0.00363 -0.00317
Te14 0.00000 -0.00019 -0.00016
Te15 0.00138 -0.00150 -0.00144
Te16 -0.00069 -0.00026 0.00020
Te17 0.00104 -0.00223 0.00182
Te18 -0.00132 0.00138 0.00133
Te19 0.00026 0.00057 -0.00034
Te20 0.00269 -0.00224 -0.00031
Te21 0.00053 -0.00084 0.00004
Te22 0.00142 0.00414 0.00099
Te23 -0.00036 0.00053 -0.00025
Te24 -0.00031 0.00007 -0.00008
Ta1 -0.00065 0.00318 0.00407
Ta2 0.03270 -0.06238 0.03342
Ta3 0.00099 0.00049 -0.00106
Ta4 0.00391 -0.00196 0.00148
Ta5 -0.02560 -0.05766 0.02478
Ta6 0.00020 -0.00127 -0.00089

Te10 moved by -0.00102 -0.00192 0.01484; energy -234438.259928
N1 -0.00006 -0.00024 0.00830
N2 -0.00036 -0.00033 0.00077
N3 -0.00043 0.00040 0.00485
N4 -0.00018 0.00110 0.00176
Al1 0.00045 0.00126 -0.00069
Al2 -0.00027 -0.00005 0.00026
Al3 -0.00008 0.00072 0.00057
Al4 -0.00028 -0.00080 0.00001
Al5 0.00022 0.00028 -0.00115
Al6 -0.00056 0.00004 -0.00125
Al7 0.00025 -0.00004 0.00029
Al8 0.00056 0.00039 0.00061
Al9 0.00034 -0.00086 0.00060
Al10 -0.00004 0.00030 -0.00153
Te1 -0.00253 0.00324 0.00142
Te2 -0.00040 -0.00042 -0.00037
Te3 -0.00007 0.00982 0.01018
Te4 0.00100 -0.00111 -0.00120
Te5 0.00113 -0.00001 0.00003
Te6 -0.00028 -0.00052 -0.00064
Te7 0.00006 0.00017 -0.00004
Te8 0.00016 0.00025 0.00042
Te9 -0.00028 -0.00056 0.00010
Te10 0.00245 0.07195 -0.15555
Te11 -0.00011 0.00010 -0.00010
Te12 0.00010 0.00034 -0.00003
Te13 0.00265 0.00343 0.00071
Te14 -0.00013 0.00006 -0.00018
Te15 0.00057 0.00064 0.00053
Te16 -0.00052 -0.00042 0.00019
Te17 -0.00013 0.00017 0.00015
Te18 0.00031 0.00187 0.00200
Te19 0.00030 0.00064 0.00041
Te20 0.00015 -0.00063 -0.00083
Te21 0.00012 -0.00020 -0.00048
Te22 -0.00182 0.00260 0.00153
Te23 -0.00030 0.00041 -0.00024
Te24 -0.00055 -0.00042 0.00158
Ta1 -0.00119 -0.00101 0.00067
Ta2 0.02042 -0.03804 0.02612
Ta3 0.00485 0.00024 0.00251
Ta4 -0.00125 -0.00919 0.07030
Ta5 -0.02292 -0.04500 0.02839
Ta6 -0.00133 -0.00059 -0.00098

Te10 moved by 0.00102 0.00192 -0.01484; energy -234438.259924
N1 0.00202 0.00010 -0.00995
N2 -0.00005 -0.00091 0.00038
N3 -0.00098 0.00019 -0.00752
N4 -0.00029 -0.00081 -0.00022
Al1 -0.00008 -0.00033 0.00084
Al2 -0.00009 -0.00014 -0.00025
Al3 -0.00014 0.00033 0.00088
Al4 0.00036 0.00046 0.00047
Al5 -0.00017 0.00010 -0.00110
Al6 0.00050 -0.00149 0.00091
Al7 0.00030 -0.00028 -0.00021
Al8 0.00004 -0.00015 0.00009
Al9 -0.00023 0.00015 0.00056
Al10 0.00042 -0.00002 -0.00083
Te1 0.00304 -0.00338 -0.00092
Te2 -0.00043 -0.00037 0.00004
Te3 -0.00206 -0.01028 -0.01024
Te4 -0.00078 0.00099 0.00132
Te5 0.00012 -0.00131 0.00022
Te6 0.00053 0.00110 -0.00145
Te7 0.00007 0.00016 -0.00002
Te8 -0.00062 -0.00069 0.00051
Te9 -0.00007 -0.00021 -0.00055
Te10 -0.00231 -0.07419 0.15945
Te11 -0.00003 0.00032 0.00003
Te12 0.00022 -0.00019 0.00036
Te13 -0.00277 -0.00282 -0.00160
Te14 -0.00015 0.00000 0.00024
Te15 0.00085 -0.00245 -0.00027
Te16 -0.00051 0.00050 -0.00057
Te17 0.00047 -0.00068 0.00075
Te18 -0.00126 -0.00171 -0.00109
Te19 0.00006 0.00016 -0.00058
Te20 -0.00025 0.00071 0.00017
Te21 -0.00015 0.00066 -0.00006
Te22 0.00205 -0.00100 -0.00026
Te23 -0.00037 0.00056 -0.00015
Te24 0.00023 0.00061 -0.00169
Ta1 -0.00122 0.00320 -0.00026
Ta2 -0.02118 0.03879 -0.02722
Ta3 -0.00424 0.00045 0.00035
Ta4 0.00103 0.01023 -0.07489
Ta5 0.02508 0.04405 -0.02695
Ta6 0.00306 -0.00043 0.00130

Te11 moved by 0.01500 0.00001 0.00000; energy -234438.260279
N1 0.00094 0.00017 -0.00046
N2 -0.00466 -0.00331 0.00178
N3 -0.00067 0.00017 -0.00116
N4 -0.00077 -0.00095 0.00154
Al1 0.00026 0.00048 0.00013
Al2 0.00046 -0.00087 0.00074
Al3 0.00735 -0.00003 -0.00165
Al4 0.00025 0.00013 0.00008
Al5 0.00729 -0.00218 0.00101
Al6 0.00000 -0.00080 -0.00015
Al7 0.00054 0.00106 -0.00028
Al8 -0.00018 -0.00019 -0.00034
Al9 -0.00110 0.00002 0.00036
Al10 0.00209 0.00295 -0.00054
Te1 0.00245 -0.00022 0.00405
Te2 0.00030 -0.00206 0.00002
Te3 -0.00105 -0.00007 -0.00004
Te4 0.00011 -0.00009 0.00009
Te5 0.00071 -0.00068 0.00014
Te6 0.00001 0.00026 -0.00086
Te7 0.00116 0.00218 0.00018
Te8 -0.00004 -0.00018 0.00054
Te9 -0.00025 -0.00029 -0.00038
Te10 0.00024 0.00008 -0.00074
Te11 -0.11922 0.00989 -0.00855
Te12 -0.00006 -0.00018 0.00007
Te13 0.00189 0.00111 -0.00404
Te14 0.00030 -0.00064 0.00049
Te15 0.00086 -0.00089 -0.00011
Te16 -0.00048 0.00001 -0.00021
Te17 0.00028 -0.00024 0.00026
Te18 -0.00051 0.00017 0.00079
Te19 0.00247 -0.00453 -0.00158
Te20 -0.00011 -0.00010 -0.00005
Te21 0.00002 0.00028 -0.00041
Te22 0.00013 0.00095 0.00070
Te23 0.09831 -0.00085 0.00704
Te24 -0.00029 0.00015 0.00000
Ta1 -0.00125 0.00084 0.00040
Ta2 0.00007 -0.00039 -0.00102
Ta3 0.00048 0.00003 0.00117
Ta4 -0.00002 0.00012 0.00001
Ta5 0.00090 -0.00085 0.00103
Ta6 0.00080 -0.00048 -0.00004

Te11 moved by -0.01500 -0.00001 0.00000; energy -234438.260313
N1 0.00107 -0.00033 -0.00109
N2 0.00427 0.00198 -0.00058
N3 -0.00082 0.00034 -0.00145
N4 0.00027 0.00123 -0.00003
Al1 0.00010 0.00044 0.00004
Al2 -0.00083 0.00070 -0.00074
Al3 -0.00756 0.00099 0.00323
Al4 -0.00017 -0.00046 0.00042
Al5 -0.00719 0.00218 -0.00323
Al6 -0.00006 -0.00064 -0.00018
Al7 0.00003 -0.00140 0.00036
Al8 0.00077 0.00041 0.00105
Al9 0.00120 -0.00072 0.00082
Al10 -0.00151 -0.00273 -0.00179
Te1 -0.00195 0.00008 -0.00358
Te2 -0.00115 0.00129 -0.00036
Te3 -0.00104 -0.00016 -0.00011
Te4 0.00013 -0.00001 0.00006
Te5 0.00053 -0.00067 0.00008
Te6 0.00025 0.00033 -0.00123
Te7 -0.00103 -0.00191 -0.00024
Te8 -0.00044 -0.00024 0.00038
Te9 -0.00009 -0.00048 -0.00008
Te10 0.00017 0.00012 -0.00066
Te11 0.11283 -0.00868 0.00756
Te12 0.00039 0.00032 0.00026
Te13 -0.00200 -0.00050 0.00315
Te14 -0.00059 0.00072 -0.00044
Te15 0.00057 -0.00090 0.00036
Te16 -0.00055 0.00007 -0.00018
Te17 0.00008 -0.00029 0.00060
Te18 -0.00042 0.00010 0.00021
Te19 -0.00212 0.00544 0.00145
Te20 0.00002 0.00011 -0.00061
Te21 -0.00006 0.00018 -0.00013
Te22 0.00012 0.00062 0.00059
Te23 -0.09296 0.00157 -0.00665
Te24 0.00000 0.00006 -0.00018
Ta1 -0.00116 0.00134 0.00003
Ta2 -0.00017 0.00035 0.00002
Ta3 0.00020 0.00068 0.00171
Ta4 -0.00029 0.00036 -0.00004
Ta5 0.00028 -0.00137 0.00086
Ta6 0.00088 -0.00055 0.00033

Te11 moved by -0.00109 0.01496 0.00002; energy -234438.260202
N1 0.00098 -0.00004 -0.00081
N2 -0.00186 0.01774 -0.01004
N3 -0.00075 0.00044 -0.00121
N4 -0.00073 -0.00101 0.00050
Al1 0.00018 0.00051 0.00012
Al2 0.00019 -0.00164 0.00091
Al3 -0.00043 0.01611 -0.01219
Al4 0.00004 0.00019 0.00054
Al5 -0.00072 0.07487 0.00009
Al6 -0.00004 -0.00069 -0.00009
Al7 0.00069 -0.00065 -0.00022
Al8 0.00055 0.00121 0.00070
Al9 -0.00101 -0.00197 0.00125
Al10 0.00412 0.00188 -0.00004
Te1 0.00023 -0.00076 -0.00044
Te2 -0.00091 0.00137 -0.00020
Te3 -0.00100 -0.00009 -0.00012
Te4 0.00011 0.00000 0.00008
Te5 0.00062 -0.00069 0.00021
Te6 0.00014 0.00033 -0.00108
Te7 0.00255 0.00684 0.00115
Te8 -0.00039 -0.00046 0.00041
Te9 -0.00016 -0.00029 -0.00004
Te10 0.00023 0.00010 -0.00081
Te11 0.01803 -0.12877 0.02334
Te12 0.00054 0.00000 0.00002
Te13 -0.00120 -0.00110 -0.00074
Te14 -0.00134 0.00463 -0.00294
Te15 0.00071 -0.00078 0.00015
Te16 -0.00052 0.00002 -0.00024
Te17 0.00017 -0.00025 0.00053
Te18 -0.00054 0.00014 0.00021
Te19 -0.00187 0.00406 0.00110
Te20 0.00039 0.00019 -0.00100
Te21 0.00008 0.00042 -0.00017
Te22 0.00018 0.00052 0.00043
Te23 -0.01694 0.00772 -0.00165
Te24 -0.00065 0.00068 0.00012
Ta1 -0.00123 0.00106 0.00031
Ta2 -0.00001 -0.00002 -0.00048
Ta3 0.00010 0.00023 0.00133
Ta4 -0.00020 0.00032 0.00003
Ta5 0.00056 -0.00130 0.00094
Ta6 0.00108 -0.00108 0.00005

Te11 moved by 0.00109 -0.01496 -0.00002; energy -234438.260222
N1 0.00103 -0.00012 -0.00074
N2 0.00140 -0.01870 0.01106
N3 -0.00074 0.00008 -0.00140
N4 0.00026 0.00131 0.00103
Al1 0.00017 0.00040 0.00005
Al2 -0.00057 0.00146 -0.00090
Al3 0.00009 -0.01490 0.01312
Al4 0.00004 -0.00052 -0.00005
Al5 0.00042 -0.06963 -0.00226
Al6 -0.00002 -0.00076 -0.00024
Al7 -0.00012 0.00037 0.00027
Al8 0.00005 -0.00100 0.00001
Al9 0.00110 0.00135 -0.00011
Al10 -0.00378 -0.00168 -0.00234
Te1 0.00029 0.00061 0.00095
Te2 0.00008 -0.00215 -0.00015
Te3 -0.00109 -0.00015 -0.00003
Te4 0.00013 -0.00009 0.00008
Te5 0.00062 -0.00066 0.00001
Te6 0.00011 0.00025 -0.00101
Te7 -0.00238 -0.00643 -0.00114
Te8 -0.00009 0.00004 0.00051
Te9 -0.00018 -0.00048 -0.00042
Te10 0.00018 0.00010 -0.00059
Te11 -0.01746 0.12383 -0.02307
Te12 -0.00022 0.00014 0.00031
Te13 0.00105 0.00171 -0.00007
Te14 0.00109 -0.00470 0.00310
Te15 0.00071 -0.00100 0.00009
Te16 -0.00051 0.00007 -0.00014
Te17 0.00019 -0.00028 0.00032
Te18 -0.00039 0.00012 0.00080
Te19 0.00222 -0.00328 -0.00122
Te20 -0.00048 -0.00018 0.00034
Te21 -0.00012 0.00004 -0.00037
Te22 0.00007 0.00106 0.00086
Te23 0.01608 -0.00668 0.00131
Te24 0.00034 -0.00047 -0.00029
Ta1 -0.00118 0.00111 0.00011
Ta2 -0.00008 -0.00001 -0.00050
Ta3 0.00057 0.00048 0.00157
Ta4 -0.00011 0.00017 -0.00006
Ta5 0.00062 -0.00093 0.00095
Ta6 0.00060 0.00007 0.00025

Te11 moved by -0.00102 -0.00192 0.01484; energy -234438.260762
N1 0.00095 -0.00020 -0.00049
N2 0.00114 -0.01511 0.00409
N3 -0.00054 0.00073 -0.00119
N4 0.00035 0.00008 -0.00055
Al1 -0.00003 0.00066 -0.00021
Al2 0.00099 -0.00164 0.00091
Al3 -0.00389 -0.01240 0.02251
Al4 0.00006 -0.00021 0.00084
Al5 0.00180 -0.00876 0.00387
Al6 0.00004 -0.00076 -0.00040
Al7 -0.00074 -0.00129 0.00093
Al8 0.00095 0.00141 0.00184
Al9 0.00082 0.00080 0.00033
Al10 -0.00199 -0.00014 0.00096
Te1 0.00101 -0.00015 0.00207
Te2 0.00035 -0.00023 -0.00018
Te3 -0.00112 -0.00023 -0.00025
Te4 0.00016 -0.00006 0.00012
Te5 0.00051 -0.00082 0.00056
Te6 0.00010 0.00002 -0.00101
Te7 0.00045 0.00388 -0.00057
Te8 -0.00038 -0.00043 0.00035
Te9 -0.00004 -0.00028 -0.00025
Te10 0.00016 -0.00004 -0.00076
Te11 -0.00112 0.03772 -0.04926
Te12 -0.00002 -0.00003 -0.00017
Te13 -0.00406 0.00041 0.01099
Te14 0.00071 -0.00296 0.00172
Te15 0.00053 -0.00096 -0.00063
Te16 -0.00047 0.00002 -0.00019
Te17 0.00006 -0.00030 0.00014
Te18 -0.00051 0.00004 0.00032
Te19 -0.00022 0.00224 -0.00088
Te20 -0.00016 -0.00020 -0.00018
Te21 -0.00032 0.00000 0.00020
Te22 0.00031 0.00114 0.00085
Te23 0.00430 -0.00070 0.00326
Te24 0.00044 -0.00030 -0.00047
Ta1 -0.00114 0.00100 0.00029
Ta2 0.00035 -0.00006 -0.00054
Ta3 0.00028 0.00043 0.00089
Ta4 -0.00012 0.00064 0.00079
Ta5 -0.00060 -0.00273 -0.00048
Ta6 0.00063 -0.00026 -0.00013

Te11 moved by 0.00102 0.00192 -0.01484; energy -234438.260752
N1 0.00105 0.00006 -0.00104
N2 -0.00156 0.01388 -0.00297
N3 -0.00094 -0.00022 -0.00142
N4 -0.00082 0.00020 0.00203
Al1 0.00038 0.00026 0.00037
Al2 -0.00136 0.00146 -0.00089
Al3 0.00349 0.01484 -0.02292
Al4 0.00002 -0.00012 -0.00034
Al5 -0.00182 0.00869 -0.00601
Al6 -0.00010 -0.00069 0.00007
Al7 0.00131 0.00097 -0.00085
Al8 -0.00037 -0.00115 -0.00109
Al9 -0.00072 -0.00146 0.00083
Al10 0.00236 0.00034 -0.00326
Te1 -0.00047 -0.00001 -0.00151
Te2 -0.00118 -0.00055 -0.00016
Te3 -0.00097 -0.00001 0.00010
Te4 0.00009 -0.00004 0.00004
Te5 0.00073 -0.00053 -0.00034
Te6 0.00015 0.00057 -0.00108
Te7 -0.00033 -0.00355 0.00050
Te8 -0.00010 -0.00001 0.00057
Te9 -0.00031 -0.00048 -0.00021
Te10 0.00025 0.00024 -0.00063
Te11 0.00147 -0.03822 0.05131
Te12 0.00034 0.00017 0.00049
Te13 0.00402 0.00019 -0.01209
Te14 -0.00098 0.00298 -0.00166
Te15 0.00090 -0.00084 0.00087
Te16 -0.00056 0.00006 -0.00019
Te17 0.00030 -0.00024 0.00071
Te18 -0.00042 0.00022 0.00070
Te19 0.00059 -0.00141 0.00073
Te20 0.00007 0.00021 -0.00048
Te21 0.00027 0.00046 -0.00071
Te22 -0.00006 0.00044 0.00045
Te23 -0.00533 0.00172 -0.00382
Te24 -0.00074 0.00050 0.00029
Ta1 -0.00127 0.00118 0.00014
Ta2 -0.00043 -0.00001 -0.00048
Ta3 0.00040 0.00026 0.00199
Ta4 -0.00019 -0.00016 -0.00082
Ta5 0.00179 0.00051 0.00236
Ta6 0.00106 -0.00076 0.00041

Te12 moved by 0.01500 0.00001 0.00000; energy -234438.260368
N1 0.00088 -0.00028 -0.00001
N2 0.00155 0.00454 0.00100
N3 -0.00091 0.00023 -0.00214
N4 0.00095 -0.00523 -0.00031
Al1 0.00010 0.00046 0.00014
Al2 0.00696 -0.00018 -0.00061
Al3 0.00026 -0.00084 -0.00027
Al4 0.03727 -0.03915 -0.00802
Al5 -0.00022 -0.00034 0.00064
Al6 0.00022 -0.00072 -0.00017
Al7 -0.00094 -0.00016 -0.00026
Al8 0.00063 0.00105 0.00221
Al9 0.02591 0.02932 0.00878
Al10 0.00050 0.00093 -0.00351
Te1 0.00050 -0.00024 0.00023
Te2 0.00094 0.00018 0.00686
Te3 -0.00103 -0.00005 -0.00003
Te4 0.00015 -0.00012 0.00004
Te5 0.00063 -0.00080 0.00010
Te6 0.00018 0.00029 -0.00109
Te7 -0.00117 0.00043 -0.00034
Te8 0.00085 -0.00115 -0.00193
Te9 -0.00013 -0.00037 -0.00018
Te10 0.00018 -0.00001 -0.00078
Te11 -0.00030 0.00057 -0.00018
Te12 -0.10658 0.00949 0.00130
Te13 -0.00011 0.00023 -0.00051
Te14 0.00136 -0.00063 -0.00716
Te15 0.00073 -0.00093 0.00005
Te16 -0.00048 0.00015 -0.00014
Te17 0.00015 -0.00028 0.00037
Te18 -0.00051 0.00007 0.00052
Te19 0.00058 0.00045 -0.00004
Te20 0.00110 0.00092 0.00315
Te21 0.00003 0.00020 -0.00025
Te22 0.00019 0.00088 0.00059
Te23 -0.00047 0.00057 0.00012
Te24 0.02784 -0.00015 -0.00054
Ta1 -0.00116 0.00110 0.00019
Ta2 -0.00001 0.00015 -0.00047
Ta3 0.00112 0.00074 -0.00064
Ta4 -0.00005 0.00026 -0.00009
Ta5 0.00064 -0.00121 0.00095
Ta6 0.00166 -0.00040 0.00244

Te12 moved by -0.01500 -0.00001 0.00000; energy -234438.260365
N1 0.00113 0.00012 -0.00153
N2 -0.00195 -0.00579 0.00014
N3 -0.00058 0.00029 -0.00047
N4 -0.00144 0.00551 0.00182
Al1 0.00025 0.00045 0.00003
Al2 -0.00735 0.00004 0.00021
Al3 -0.00048 0.00188 0.00171
Al4 -0.03581 0.03696 0.00789
Al5 0.00026 0.00072 -0.00288
Al6 -0.00028 -0.00073 -0.00015
Al7 0.00149 -0.00016 0.00032
Al8 -0.00005 -0.00084 -0.00151
Al9 -0.02680 -0.03150 -0.00827
Al10 -0.00012 -0.00066 0.00116
Te1 0.00002 0.00010 0.00030
Te2 -0.00176 -0.00096 -0.00717
Te3 -0.00107 -0.00019 -0.00012
Te4 0.00010 0.00003 0.00012
Te5 0.00061 -0.00055 0.00011
Te6 0.00008 0.00030 -0.00099
Te7 0.00131 -0.00008 0.00025
Te8 -0.00137 0.00072 0.00282
Te9 -0.00022 -0.00040 -0.00027
Te10 0.00022 0.00020 -0.00062
Te11 0.00015 -0.00015 0.00011
Te12 0.10659 -0.00601 0.00077
Te13 -0.00001 0.00040 -0.00037
Te14 -0.00165 0.00072 0.00726
Te15 0.00069 -0.00085 0.00020
Te16 -0.00054 -0.00006 -0.00025
Te17 0.00021 -0.00025 0.00048
Te18 -0.00042 0.00019 0.00049
Te19 -0.00022 0.00036 -0.00012
Te20 -0.00115 -0.00091 -0.00380
Te21 -0.00007 0.00026 -0.00028
Te22 0.00006 0.00069 0.00071
Te23 -0.00020 0.00039 -0.00051
Te24 -0.02817 0.00030 0.00031
Ta1 -0.00126 0.00107 0.00023
Ta2 -0.00008 -0.00019 -0.00052
Ta3 -0.00045 -0.00004 0.00352
Ta4 -0.00026 0.00022 0.00007
Ta5 0.00054 -0.00101 0.00094
Ta6 0.00004 -0.00063 -0.00214

Te12 moved by -0.00109 0.01496 0.00002; energy -234438.260380
N1 0.00088 0.00009 0.00010
N2 0.00423 0.00584 0.00155
N3 -0.00061 0.00037 -0.00047
N4 -0.00496 0.00827 0.00284
Al1 0.00030 0.00025 0.00001
Al2 -0.00091 0.01148 -0.02224
Al3 0.00068 -0.00129 -0.00076
Al4 -0.03751 0.04608 0.01000
Al5 -0.00088 -0.00022 0.00059
Al6 -0.00021 -0.00113 -0.00042
Al7 0.00046 0.00178 -0.00041
Al8 -0.00048 -0.00078 -0.00318
Al9 0.02501 0.03618 0.01072
Al10 0.00069 -0.00103 0.00164
Te1 0.00012 0.00062 0.00173
Te2 0.00055 -0.00109 0.00434
Te3 -0.00104 -0.00016 -0.00008
Te4 0.00015 -0.00001 0.00022
Te5 0.00061 -0.00064 0.00016
Te6 0.00014 0.00056 -0.00102
Te7 0.00035 0.00276 -0.00432
Te8 -0.00073 -0.00009 0.00244
Te9 -0.00017 -0.00042 -0.00034
Te10 0.00034 0.00008 -0.00042
Te11 -0.00030 0.00010 -0.00015
Te12 0.01533 -0.10365 -0.00975
Te13 -0.00006 0.00055 0.00023
Te14 -0.00148 -0.00027 0.00548
Te15 0.00072 -0.00095 -0.00004
Te16 -0.00043 0.00030 -0.00028
Te17 0.00016 -0.00031 0.00043
Te18 -0.00043 0.00048 0.00065
Te19 0.00015 -0.00038 -0.00039
Te20 0.00063 -0.00034 0.00233
Te21 -0.00006 0.00038 -0.00001
Te22 0.00018 0.00085 0.00075
Te23 0.00007 0.00167 0.00004
Te24 -0.00172 -0.00523 0.00013
Ta1 -0.00123 0.00110 0.00016
Ta2 0.00003 -0.00029 -0.00143
Ta3 0.00097 0.00022 -0.00009
Ta4 -0.00018 0.00031 0.00051
Ta5 0.00049 -0.00123 0.00049
Ta6 0.00014 -0.00084 -0.00171

Te12 moved by 0.00109 -0.01496 -0.00002; energy -234438.260367
N1 0.00113 -0.00024 -0.00165
N2 -0.00471 -0.00715 -0.00041
N3 -0.00088 0.00015 -0.00214
N4 0.00457 -0.00810 -0.00134
Al1 0.00005 0.00067 0.00016
Al2 0.00053 -0.01131 0.02200
Al3 -0.00091 0.00233 0.00222
Al4 0.03955 -0.04770 -0.01022
Al5 0.00092 0.00058 -0.00284
Al6 0.00015 -0.00032 0.00009
Al7 0.00010 -0.00208 0.00052
Al8 0.00107 0.00098 0.00390
Al9 -0.02614 -0.03768 -0.01016
Al10 -0.00031 0.00128 -0.00399
Te1 0.00040 -0.00076 -0.00121
Te2 -0.00139 0.00027 -0.00471
Te3 -0.00105 -0.00008 -0.00007
Te4 0.00010 -0.00008 -0.00006
Te5 0.00063 -0.00071 0.00005
Te6 0.00011 0.00002 -0.00107
Te7 -0.00023 -0.00247 0.00431
Te8 0.00023 -0.00033 -0.00153
Te9 -0.00017 -0.00035 -0.00012
Te10 0.00007 0.00012 -0.00098
Te11 0.00017 0.00033 0.00009
Te12 -0.01574 0.10583 0.01158
Te13 -0.00006 0.00007 -0.00111
Te14 0.00120 0.00032 -0.00543
Te15 0.00070 -0.00083 0.00029
Te16 -0.00060 -0.00022 -0.00010
Te17 0.00020 -0.00022 0.00042
Te18 -0.00050 -0.00021 0.00037
Te19 0.00021 0.00120 0.00023
Te20 -0.00072 0.00035 -0.00299
Te21 0.00002 0.00008 -0.00053
Te22 0.00007 0.00071 0.00055
Te23 -0.00074 -0.00067 -0.00041
Te24 0.00144 0.00545 -0.00027
Ta1 -0.00119 0.00107 0.00026
Ta2 -0.00012 0.00025 0.00045
Ta3 -0.00030 0.00046 0.00298
Ta4 -0.00013 0.00018 -0.00054
Ta5 0.00070 -0.00099 0.00141
Ta6 0.00156 -0.00020 0.00200

Te12 moved by -0.00102 -0.00192 0.01484; energy -234438.260238
N1 0.00083 -0.00012 -0.00013
N2 -0.00092 -0.00086 -0.00264
N3 -0.00046 0.00011 -0.00058
N4 0.00029 0.00084 -0.00353
Al1 0.00003 0.00044 -0.00035
Al2 -0.00185 -0.02198 0.08092
Al3 -0.00023 0.00023 0.00172
Al4 -0.00622 0.00542 0.00943
Al5 0.00175 0.00113 0.00090
Al6 0.00006 -0.00114 -0.00075
Al7 0.00023 -0.00031 0.00191
Al8 0.00064 -0.00211 0.00195
Al9 0.00342 0.00289 0.00897
Al10 -0.00136 0.00088 0.00137
Te1 0.00000 0.00026 -0.00003
Te2 0.00121 0.00024 0.00537
Te3 -0.00123 -0.00054 -0.00004
Te4 0.00027 0.00008 0.00026
Te5 0.00069 -0.00030 0.00023
Te6 0.00011 0.00065 -0.00134
Te7 0.00002 -0.00390 0.00408
Te8 -0.00149 0.00422 0.00602
Te9 -0.00015 -0.00046 -0.00031
Te10 0.00011 0.00049 -0.00088
Te11 -0.00012 0.00005 -0.00037
Te12 0.00672 0.00299 -0.12523
Te13 0.00015 0.00064 -0.00054
Te14 -0.00204 0.00076 0.00617
Te15 0.00074 -0.00078 -0.00055
Te16 -0.00047 0.00007 0.00021
Te17 0.00002 -0.00047 0.00024
Te18 -0.00049 0.00025 0.00027
Te19 0.00005 0.00030 -0.00063
Te20 0.00139 0.00595 0.01032
Te21 -0.00001 0.00074 0.00039
Te22 0.00027 0.00115 0.00122
Te23 -0.00015 0.00064 -0.00034
Te24 -0.00194 0.00136 -0.00294
Ta1 -0.00129 0.00122 0.00020
Ta2 0.00001 -0.00057 -0.00050
Ta3 0.00052 0.00064 -0.00017
Ta4 -0.00004 0.00081 0.00063
Ta5 0.00057 -0.00148 0.00091
Ta6 0.00039 -0.00044 -0.00187

Te12 moved by 0.00102 0.00192 -0.01484; energy -234438.260261
N1 0.00118 -0.00003 -0.00141
N2 0.00054 -0.00029 0.00377
N3 -0.00103 0.00041 -0.00204
N4 -0.00079 -0.00046 0.00504
Al1 0.00033 0.00048 0.00052
Al2 0.00149 0.02076 -0.07585
Al3 0.00001 0.00079 -0.00027
Al4 0.00620 -0.00566 -0.00877
Al5 -0.00168 -0.00075 -0.00309
Al6 -0.00011 -0.00031 0.00043
Al7 0.00033 0.00000 -0.00180
Al8 -0.00005 0.00232 -0.00128
Al9 -0.00328 -0.00353 -0.00768
Al10 0.00172 -0.00062 -0.00366
Te1 0.00052 -0.00039 0.00056
Te2 -0.00199 -0.00100 -0.00562
Te3 -0.00086 0.00029 -0.00011
Te4 -0.00002 -0.00017 -0.00010
Te5 0.00055 -0.00105 -0.00002
Te6 0.00014 -0.00006 -0.00075
Te7 0.00010 0.00415 -0.00406
Te8 0.00107 -0.00476 -0.00522
Te9 -0.00019 -0.00032 -0.00015
Te10 0.00030 -0.00029 -0.00052
Te11 -0.00002 0.00038 0.00029
Te12 -0.00635 -0.00192 0.12020
Te13 -0.00028 -0.00002 -0.00033
Te14 0.00171 -0.00066 -0.00603
Te15 0.00068 -0.00101 0.00079
Te16 -0.00055 0.00001 -0.00059
Te17 0.00034 -0.00006 0.00061
Te18 -0.00044 0.00002 0.00074
Te19 0.00031 0.00051 0.00047
Te20 -0.00154 -0.00603 -0.01115
Te21 -0.00003 -0.00027 -0.00093
Te22 -0.00002 0.00044 0.00006
Te23 -0.00051 0.00034 -0.00006
Te24 0.00164 -0.00113 0.00275
Ta1 -0.00113 0.00096 0.00022
Ta2 -0.00011 0.00053 -0.00049
Ta3 0.00015 0.00006 0.00306
Ta4 -0.00027 -0.00033 -0.00065
Ta5 0.00062 -0.00075 0.00098
Ta6 0.00132 -0.00059 0.00218

Te13 moved by 0.01500 0.00001 0.00000; energy -234438.260101
N1 0.00097 -0.00014 -0.00077
N2 -0.00025 -0.00226 -0.00127
N3 -0.00296 -0.00027 0.00543
N4 0.00012 0.00146 0.00284
Al1 0.00040 -0.00039 0.00043
Al2 -0.00023 0.00013 -0.00007
Al3 0.05121 -0.03092 -0.03225
Al4 0.00007 -0.00110 -0.00052
Al5 0.00017 0.00078 -0.00040
Al6 0.00106 -0.00018 -0.00134
Al7 0.00035 0.00008 -0.00012
Al8 0.04159 0.04271 0.01070
Al9 0.00019 0.00082 -0.00024
Al10 0.00023 0.00074 -0.00222
Te1 0.02873 0.00078 0.00181
Te2 -0.00038 -0.00044 -0.00019
Te3 -0.00113 -0.00052 -0.00090
Te4 0.00056 0.00008 0.00065
Te5 0.00223 0.00183 -0.00581
Te6 -0.00024 0.00111 -0.00178
Te7 -0.00004 -0.00004 0.00002
Te8 0.00161 0.00292 -0.00008
Te9 -0.00062 -0.00061 -0.00065
Te10 0.00234 0.00429 0.00271
Te11 0.00189 -0.00076 -0.00411
Te12 0.00011 0.00007 0.00038
Te13 -0.14173 -0.01379 0.02443
Te14 -0.00031 0.00007 0.00016
Te15 0.00209 -0.00153 0.00138
Te16 -0.00078 -0.00017 -0.00018
Te17 0.00096 -0.00191 0.00528
Te18 -0.00076 0.00007 0.00069
Te19 0.00041 0.00018 -0.00005
Te20 0.00007 -0.00084 0.00074
Te21 -0.00029 0.00053 0.00008
Te22 0.00094 -0.00679 -0.00347
Te23 -0.00031 0.00019 0.00169
Te24 0.00004 0.00002 0.00018
Ta1 -0.00043 0.00154 -0.00045
Ta2 0.00053 0.00040 0.00009
Ta3 0.00055 0.00043 0.00058
Ta4 0.00085 -0.00099 0.00001
Ta5 0.00787 0.00303 -0.00247
Ta6 0.00229 -0.00060 -0.00092

Te13 moved by -0.01500 -0.00001 0.00000; energy -234438.260103
N1 0.00105 -0.00002 -0.00078
N2 -0.00016 0.00100 0.00240
N3 0.00150 0.00087 -0.00788
N4 -0.00057 -0.00115 -0.00133
Al1 -0.00005 0.00131 -0.00027
Al2 -0.00014 -0.00030 0.00010
Al3 -0.05332 0.03358 0.03565
Al4 0.00001 0.00077 0.00101
Al5 -0.00011 -0.00040 -0.00182
Al6 -0.00112 -0.00126 0.00100
Al7 0.00021 -0.00038 0.00020
Al8 -0.03952 -0.04046 -0.00923
Al9 -0.00009 -0.00151 0.00140
Al10 0.00013 -0.00047 -0.00013
Te1 -0.02817 -0.00089 -0.00128
Te2 -0.00045 -0.00036 -0.00016
Te3 -0.00096 0.00029 0.00076
Te4 -0.00032 -0.00018 -0.00050
Te5 -0.00099 -0.00314 0.00597
Te6 0.00049 -0.00051 -0.00031
Te7 0.00017 0.00036 -0.00008
Te8 -0.00210 -0.00335 0.00099
Te9 0.00027 -0.00016 0.00019
Te10 -0.00196 -0.00416 -0.00416
Te11 -0.00201 0.00120 0.00404
Te12 0.00021 0.00007 -0.00005
Te13 0.14202 0.01082 -0.02783
Te14 0.00003 0.00000 -0.00011
Te15 -0.00066 -0.00027 -0.00111
Te16 -0.00025 0.00025 -0.00021
Te17 -0.00060 0.00139 -0.00446
Te18 -0.00018 0.00020 0.00033
Te19 -0.00004 0.00063 -0.00011
Te20 -0.00017 0.00086 -0.00140
Te21 0.00024 -0.00007 -0.00061
Te22 -0.00072 0.00831 0.00478
Te23 -0.00037 0.00077 -0.00206
Te24 -0.00034 0.00019 -0.00036
Ta1 -0.00202 0.00064 0.00087
Ta2 -0.00064 -0.00043 -0.00107
Ta3 0.00014 0.00027 0.00227
Ta4 -0.00116 0.00146 -0.00003
Ta5 -0.00672 -0.00533 0.00414
Ta6 -0.00060 -0.00044 0.00121

Te13 moved by -0.00109 0.01496 0.00002; energy -234438.260561
N1 0.00073 -0.00069 -0.00085
N2 -0.00324 0.00216 0.00606
N3 -0.00300 0.00343 0.00533
N4 0.00199 0.00278 0.00388
Al1 0.00002 0.00070 0.00028
Al2 -0.00022 -0.00041 -0.00056
Al3 -0.03102 0.02585 0.02560
Al4 0.00028 -0.00208 -0.00035
Al5 -0.00039 0.00147 -0.00360
Al6 -0.00046 -0.00131 0.00054
Al7 0.00033 -0.00067 -0.00065
Al8 0.03340 0.03575 0.01373
Al9 -0.00018 -0.00258 0.00127
Al10 0.00039 0.00105 -0.00315
Te1 -0.00311 -0.00417 -0.00131
Te2 -0.00046 -0.00030 0.00034
Te3 -0.00119 -0.00105 -0.00150
Te4 0.00020 0.00092 0.00034
Te5 0.00178 -0.00114 -0.00100
Te6 0.00042 -0.00031 -0.00023
Te7 0.00015 0.00031 0.00037
Te8 0.00134 0.00595 -0.00101
Te9 0.00018 -0.00046 -0.00010
Te10 0.00232 0.00387 0.00285
Te11 0.00059 -0.00107 0.00026
Te12 0.00008 0.00030 0.00051
Te13 -0.00228 -0.08173 -0.05389
Te14 -0.00023 0.00024 0.00068
Te15 -0.00061 0.00014 0.00001
Te16 -0.00032 0.00026 -0.00019
Te17 -0.00119 0.00109 -0.00289
Te18 -0.00026 0.00010 0.00008
Te19 0.00009 0.00054 0.00072
Te20 0.00150 0.00079 -0.00079
Te21 0.00013 0.00014 -0.00060
Te22 -0.00332 0.00776 0.00557
Te23 -0.00128 0.00015 -0.00008
Te24 -0.00023 0.00057 0.00032
Ta1 -0.00123 0.00016 0.00029
Ta2 0.00097 0.00052 -0.00027
Ta3 -0.00032 0.00050 0.00131
Ta4 0.00068 0.00088 0.00060
Ta5 0.00686 0.00045 0.00176
Ta6 0.00013 -0.00088 0.00029

Te13 moved by 0.00109 -0.01496 -0.00002; energy -234438.260549
N1 0.00128 0.00054 -0.00071
N2 0.00278 -0.00337 -0.00486
N3 0.00160 -0.00292 -0.00791
N4 -0.00241 -0.00245 -0.00233
Al1 0.00033 0.00023 -0.00013
Al2 -0.00015 0.00023 0.00057
Al3 0.02998 -0.02476 -0.02335
Al4 -0.00020 0.00175 0.00084
Al5 0.00045 -0.00107 0.00136
Al6 0.00042 -0.00012 -0.00091
Al7 0.00023 0.00037 0.00074
Al8 -0.03136 -0.03479 -0.01239
Al9 0.00028 0.00188 -0.00010
Al10 -0.00002 -0.00077 0.00080
Te1 0.00369 0.00402 0.00179
Te2 -0.00038 -0.00050 -0.00069
Te3 -0.00089 0.00085 0.00139
Te4 0.00004 -0.00105 -0.00019
Te5 -0.00057 -0.00022 0.00127
Te6 -0.00019 0.00091 -0.00187
Te7 -0.00001 0.00001 -0.00042
Te8 -0.00179 -0.00628 0.00190
Te9 -0.00053 -0.00031 -0.00034
Te10 -0.00198 -0.00374 -0.00432
Te11 -0.00072 0.00148 -0.00035
Te12 0.00024 -0.00017 -0.00018
Te13 0.00150 0.08163 0.05186
Te14 -0.00005 -0.00017 -0.00063
Te15 0.00207 -0.00197 0.00022
Te16 -0.00071 -0.00019 -0.00019
Te17 0.00154 -0.00164 0.00377
Te18 -0.00068 0.00017 0.00095
Te19 0.00027 0.00026 -0.00088
Te20 -0.00158 -0.00071 0.00010
Te21 -0.00018 0.00032 0.00008
Te22 0.00364 -0.00627 -0.00437
Te23 0.00061 0.00081 -0.00032
Te24 -0.00007 -0.00036 -0.00050
Ta1 -0.00120 0.00202 0.00015
Ta2 -0.00105 -0.00057 -0.00072
Ta3 0.00103 0.00019 0.00155
Ta4 -0.00101 -0.00043 -0.00062
Ta5 -0.00584 -0.00270 -0.00004
Ta6 0.00159 -0.00016 0.00001

Te13 moved by -0.00102 -0.00192 0.01484; energy -234438.260475
N1 0.00102 -0.00024 -0.00151
N2 -0.00281 0.00439 0.00277
N3 0.00022 0.00511 0.00926
N4 0.00383 0.00725 0.00262
Al1 -0.00067 0.00095 -0.00041
Al2 -0.00005 -0.00108 -0.00015
Al3 -0.03116 0.02485 0.02607
Al4 0.00052 -0.00265 0.00317
Al5 -0.00020 -0.00128 -0.00334
Al6 0.00108 -0.00026 -0.00127
Al7 0.00010 -0.00130 -0.00011
Al8 -0.00109 0.00226 0.01027
Al9 -0.00043 -0.00284 0.00286
Al10 0.00024 0.00012 -0.00329
Te1 -0.00211 -0.00091 -0.00382
Te2 -0.00044 0.00002 0.00025
Te3 -0.00088 0.00029 -0.00021
Te4 0.00030 -0.00063 0.00048
Te5 -0.00331 -0.00382 0.00795
Te6 0.00019 -0.00038 -0.00022
Te7 0.00015 0.00088 0.00035
Te8 -0.00192 -0.00313 0.00005
Te9 0.00040 -0.00002 0.00014
Te10 0.00139 0.00211 0.00021
Te11 -0.00392 -0.00018 0.01159
Te12 0.00011 0.00070 0.00008
Te13 0.03790 -0.03864 -0.09514
Te14 -0.00003 0.00076 0.00073
Te15 -0.00058 -0.00007 -0.00048
Te16 -0.00040 0.00012 -0.00003
Te17 0.00342 -0.00264 0.00719
Te18 -0.00033 0.00006 0.00023
Te19 0.00018 0.00105 0.00040
Te20 0.00015 0.00051 -0.00084
Te21 0.00015 0.00018 0.00008
Te22 -0.00259 0.00823 0.00386
Te23 -0.00102 0.00070 0.00353
Te24 -0.00002 0.00127 -0.00033
Ta1 -0.00108 0.00045 0.00025
Ta2 0.00106 -0.00030 0.00231
Ta3 0.00010 0.00047 0.00097
Ta4 -0.00046 -0.00017 0.00121
Ta5 0.00423 -0.00077 0.01309
Ta6 -0.00126 -0.00146 -0.00081

Te13 moved by 0.00102 0.00192 -0.01484; energy -234438.260477
N1 0.00098 0.00011 -0.00002
N2 0.00240 -0.00565 -0.00169
N3 -0.00172 -0.00469 -0.01198
N4 -0.00431 -0.00698 -0.00116
Al1 0.00104 -0.00002 0.00056
Al2 -0.00032 0.00091 0.00019
Al3 0.02979 -0.02305 -0.02427
Al4 -0.00044 0.00236 -0.00269
Al5 0.00026 0.00166 0.00114
Al6 -0.00117 -0.00120 0.00094
Al7 0.00046 0.00101 0.00021
Al8 0.00151 -0.00220 -0.00973
Al9 0.00052 0.00218 -0.00170
Al10 0.00013 0.00016 0.00099
Te1 0.00261 0.00075 0.00437
Te2 -0.00040 -0.00082 -0.00061
Te3 -0.00122 -0.00052 0.00008
Te4 -0.00006 0.00054 -0.00034
Te5 0.00466 0.00255 -0.00794
Te6 0.00004 0.00100 -0.00189
Te7 -0.00002 -0.00057 -0.00041
Te8 0.00144 0.00268 0.00089
Te9 -0.00078 -0.00076 -0.00060
Te10 -0.00098 -0.00194 -0.00162
Te11 0.00367 0.00056 -0.01140
Te12 0.00022 -0.00057 0.00024
Te13 -0.03631 0.03943 0.09573
Te14 -0.00026 -0.00070 -0.00070
Te15 0.00205 -0.00177 0.00073
Te16 -0.00063 -0.00005 -0.00035
Te17 -0.00320 0.00217 -0.00651
Te18 -0.00061 0.00021 0.00080
Te19 0.00018 -0.00026 -0.00058
Te20 -0.00026 -0.00051 0.00018
Te21 -0.00019 0.00028 -0.00063
Te22 0.00286 -0.00677 -0.00259
Te23 0.00037 0.00025 -0.00378
Te24 -0.00028 -0.00107 0.00014
Ta1 -0.00137 0.00173 0.00021
Ta2 -0.00116 0.00024 -0.00340
Ta3 0.00062 0.00022 0.00192
Ta4 0.00013 0.00064 -0.00129
Ta5 -0.00331 -0.00196 -0.01253
Ta6 0.00305 0.00044 0.00110

Te14 moved by 0.01500 0.00001 0.00000; energy -234438.260007
N1 0.00072 -0.00034 -0.00104
N2 -0.00055 -0.00100 0.00067
N3 -0.00208 -0.00244 -0.00469
N4 0.00037 0.00026 0.00056
Al1 0.00048 0.00018 0.00009
Al2 0.06120 -0.04292 -0.02570
Al3 -0.00020 0.00047 0.00052
Al4 -0.00141 0.00014 0.00017
Al5 0.00169 0.00059 -0.00074
Al6 0.00081 -0.00010 0.00019
Al7 0.04384 0.03448 0.02102
Al8 0.00031 0.00016 0.00046
Al9 0.00087 -0.00020 0.00081
Al10 -0.00237 0.00004 -0.00098
Te1 0.00030 -0.00007 0.00020
Te2 0.02544 0.00009 -0.00018
Te3 -0.00094 -0.00001 -0.00002
Te4 0.00002 -0.00047 -0.00009
Te5 0.00038 -0.00068 0.00031
Te6 0.00281 -0.00210 0.00451
Te7 0.00241 -0.00280 -0.00181
Te8 -0.00012 -0.00033 0.00030
Te9 0.00232 0.00307 0.00325
Te10 0.00020 -0.00004 -0.00071
Te11 0.00038 -0.00099 0.00070
Te12 0.00168 -0.00116 -0.00180
Te13 -0.00023 0.00021 -0.00034
Te14 -0.15452 0.01077 0.00781
Te15 0.00114 -0.00085 -0.00114
Te16 -0.00063 -0.00014 -0.00029
Te17 0.00033 -0.00024 0.00011
Te18 0.00105 0.00102 -0.00350
Te19 0.00202 0.00252 0.00116
Te20 0.00005 -0.00003 -0.00043
Te21 0.00236 -0.00455 -0.00542
Te22 0.00003 0.00164 0.00110
Te23 0.00047 0.00046 -0.00080
Te24 0.00065 0.00065 0.00100
Ta1 0.00104 0.00026 0.00124
Ta2 -0.00065 -0.00007 -0.00009
Ta3 -0.00048 0.00053 0.00042
Ta4 0.00048 0.00050 -0.00036
Ta5 0.00073 -0.00052 0.00189
Ta6 0.00760 0.00397 0.00165

Te14 moved by -0.01500 -0.00001 0.00000; energy -234438.260015
N1 0.00130 0.00019 -0.00048
N2 0.00014 -0.00026 0.00048
N3 0.00061 0.00292 0.00188
N4 -0.00083 0.00003 0.00094
Al1 -0.00012 0.00074 0.00008
Al2 -0.05903 0.04060 0.02421
Al3 -0.00002 0.00059 0.00093
Al4 0.00147 -0.00047 0.00033
Al5 -0.00163 -0.00020 -0.00149
Al6 -0.00087 -0.00134 -0.00051
Al7 -0.04491 -0.03655 -0.02222
Al8 0.00027 0.00006 0.00026
Al9 -0.00076 -0.00051 0.00037
Al10 0.00275 0.00023 -0.00137
Te1 0.00022 -0.00008 0.00031
Te2 -0.02644 -0.00092 -0.00019
Te3 -0.00115 -0.00023 -0.00013
Te4 0.00022 0.00038 0.00024
Te5 0.00086 -0.00067 -0.00009
Te6 -0.00253 0.00265 -0.00654
Te7 -0.00228 0.00310 0.00175
Te8 -0.00037 -0.00010 0.00061
Te9 -0.00263 -0.00379 -0.00363
Te10 0.00021 0.00024 -0.00069
Te11 -0.00050 0.00138 -0.00076
Te12 -0.00133 0.00129 0.00209
Te13 0.00011 0.00041 -0.00053
Te14 0.15344 -0.00679 -0.00516
Te15 0.00029 -0.00094 0.00136
Te16 -0.00039 0.00023 -0.00009
Te17 0.00003 -0.00030 0.00074
Te18 -0.00199 -0.00078 0.00454
Te19 -0.00168 -0.00173 -0.00132
Te20 -0.00014 0.00005 -0.00023
Te21 -0.00238 0.00506 0.00494
Te22 0.00022 -0.00006 0.00020
Te23 -0.00113 0.00053 0.00042
Te24 -0.00094 -0.00043 -0.00118
Ta1 -0.00345 0.00190 -0.00081
Ta2 0.00057 0.00004 -0.00089
Ta3 0.00109 0.00016 0.00246
Ta4 -0.00079 -0.00005 0.00034
Ta5 0.00045 -0.00170 0.00004
Ta6 -0.00593 -0.00491 -0.00119

Te14 moved by -0.00109 0.01496 0.00002; energy -234438.260496
N1 0.00118 0.00006 -0.00042
N2 -0.00042 0.00079 0.00136
N3 -0.00188 0.00000 0.00145
N4 -0.00012 0.00004 0.00245
Al1 0.00084 0.00012 -0.00010
Al2 -0.04284 0.03453 0.02093
Al3 0.00019 0.00070 0.00055
Al4 -0.00002 0.00005 -0.00022
Al5 0.00026 -0.00117 -0.00393
Al6 -0.00115 -0.00137 -0.00047
Al7 0.02943 0.03089 0.01863
Al8 0.00015 -0.00026 -0.00034
Al9 0.00016 -0.00012 -0.00021
Al10 0.00001 0.00076 -0.00547
Te1 0.00028 0.00008 0.00078
Te2 -0.00278 -0.00472 -0.00126
Te3 -0.00123 -0.00031 -0.00034
Te4 0.00010 0.00018 0.00061
Te5 0.00039 -0.00083 0.00030
Te6 -0.00174 0.00148 -0.00443
Te7 -0.00519 0.00519 0.00321
Te8 -0.00019 -0.00026 0.00062
Te9 0.00207 0.00178 0.00263
Te10 0.00026 0.00034 -0.00064
Te11 -0.00080 0.00499 -0.00259
Te12 -0.00062 -0.00018 0.00093
Te13 -0.00002 0.00052 0.00032
Te14 0.01960 -0.08808 -0.03378
Te15 0.00060 -0.00082 0.00048
Te16 -0.00049 0.00029 -0.00016
Te17 0.00017 -0.00035 0.00073
Te18 0.00151 0.00147 -0.00396
Te19 0.00359 0.00323 0.00249
Te20 -0.00010 0.00005 -0.00029
Te21 -0.00360 0.00458 0.00531
Te22 0.00021 0.00030 0.00045
Te23 -0.00031 0.00184 0.00063
Te24 0.00044 -0.00014 0.00060
Ta1 -0.00216 0.00118 0.00063
Ta2 0.00029 -0.00001 -0.00111
Ta3 -0.00004 0.00091 0.00162
Ta4 0.00056 0.00068 0.00080
Ta5 0.00030 -0.00080 -0.00015
Ta6 0.00311 0.00238 -0.00865

Te14 moved by 0.00109 -0.01496 -0.00002; energy -234438.260494
N1 0.00083 -0.00021 -0.00113
N2 0.00000 -0.00202 -0.00022
N3 0.00036 0.00048 -0.00420
N4 -0.00035 0.00024 -0.00094
Al1 -0.00047 0.00080 0.00028
Al2 0.04383 -0.03494 -0.02166
Al3 -0.00041 0.00037 0.00091
Al4 0.00009 -0.00037 0.00071
Al5 -0.00021 0.00156 0.00167
Al6 0.00107 -0.00007 0.00014
Al7 -0.02977 -0.03133 -0.01915
Al8 0.00044 0.00048 0.00105
Al9 -0.00005 -0.00059 0.00138
Al10 0.00036 -0.00049 0.00314
Te1 0.00025 -0.00023 -0.00026
Te2 0.00198 0.00389 0.00094
Te3 -0.00086 0.00006 0.00018
Te4 0.00015 -0.00026 -0.00045
Te5 0.00084 -0.00051 -0.00009
Te6 0.00201 -0.00089 0.00234
Te7 0.00543 -0.00499 -0.00331
Te8 -0.00030 -0.00017 0.00029
Te9 -0.00238 -0.00254 -0.00304
Te10 0.00015 -0.00013 -0.00076
Te11 0.00063 -0.00442 0.00241
Te12 0.00097 0.00031 -0.00062
Te13 -0.00011 0.00009 -0.00120
Te14 -0.02038 0.08832 0.03529
Te15 0.00082 -0.00097 -0.00021
Te16 -0.00054 -0.00021 -0.00022
Te17 0.00019 -0.00019 0.00013
Te18 -0.00248 -0.00121 0.00499
Te19 -0.00328 -0.00249 -0.00267
Te20 0.00001 -0.00003 -0.00037
Te21 0.00349 -0.00407 -0.00575
Te22 0.00004 0.00126 0.00085
Te23 -0.00035 -0.00087 -0.00103
Te24 -0.00074 0.00035 -0.00078
Ta1 -0.00025 0.00100 -0.00020
Ta2 -0.00038 -0.00003 0.00012
Ta3 0.00072 -0.00020 0.00127
Ta4 -0.00088 -0.00017 -0.00080
Ta5 0.00089 -0.00142 0.00205
Ta6 -0.00136 -0.00321 0.00893

Te14 moved by -0.00102 -0.00192 0.01484; energy -234438.260550
N1 0.00080 0.00011 -0.00136
N2 -0.00012 0.00100 0.00123
N3 0.00035 0.00349 0.01474
N4 -0.00020 0.00279 0.00057
Al1 0.00042 0.00018 0.00000
Al2 -0.02111 0.01664 0.01654
Al3 -0.00005 -0.00074 -0.00026
Al4 -0.00003 -0.00519 0.00117
Al5 -0.00042 -0.00028 -0.00042
Al6 -0.00065 -0.00114 -0.00037
Al7 0.01307 0.01227 0.01587
Al8 0.00026 -0.00157 -0.00001
Al9 0.00032 -0.00322 -0.00117
Al10 0.00060 -0.00102 -0.00087
Te1 0.00023 0.00051 0.00081
Te2 -0.00221 -0.00094 -0.00323
Te3 -0.00103 -0.00015 0.00011
Te4 0.00014 0.00006 0.00025
Te5 0.00069 -0.00020 0.00018
Te6 0.00515 -0.00259 0.00576
Te7 -0.00020 0.00020 -0.00080
Te8 0.00053 0.00098 0.00214
Te9 0.00299 0.00241 0.00100
Te10 0.00009 0.00025 -0.00090
Te11 0.00044 -0.00323 0.00157
Te12 -0.00693 0.00505 0.00639
Te13 0.00008 0.00095 0.00027
Te14 0.01570 -0.02287 -0.08525
Te15 0.00108 -0.00109 -0.00138
Te16 -0.00049 0.00002 -0.00029
Te17 0.00016 -0.00008 0.00026
Te18 -0.00314 -0.00144 0.00735
Te19 -0.00016 0.00004 -0.00082
Te20 -0.00043 0.00078 0.00009
Te21 -0.00279 0.00493 0.00388
Te22 0.00032 0.00216 0.00130
Te23 -0.00016 0.00087 0.00022
Te24 0.00508 0.00437 0.00551
Ta1 -0.00054 0.00079 -0.00014
Ta2 -0.00076 -0.00131 -0.00091
Ta3 -0.00219 -0.00053 0.00263
Ta4 0.00009 0.00075 0.00015
Ta5 0.00055 -0.00132 0.00039
Ta6 -0.00553 -0.01270 0.00781

Te14 moved by 0.00102 0.00192 -0.01484; energy -234438.260562
N1 0.00120 -0.00026 -0.00019
N2 -0.00030 -0.00226 -0.00006
N3 -0.00178 -0.00296 -0.01707
N4 -0.00027 -0.00253 0.00098
Al1 -0.00006 0.00075 0.00018
Al2 0.02099 -0.01701 -0.01630
Al3 -0.00018 0.00180 0.00168
Al4 0.00011 0.00488 -0.00072
Al5 0.00046 0.00067 -0.00184
Al6 0.00057 -0.00031 0.00004
Al7 -0.01261 -0.01270 -0.01554
Al8 0.00033 0.00180 0.00071
Al9 -0.00022 0.00252 0.00233
Al10 -0.00021 0.00130 -0.00152
Te1 0.00029 -0.00065 -0.00028
Te2 0.00140 0.00017 0.00286
Te3 -0.00105 -0.00008 -0.00026
Te4 0.00010 -0.00015 -0.00009
Te5 0.00055 -0.00114 0.00003
Te6 -0.00476 0.00311 -0.00773
Te7 0.00030 0.00015 0.00079
Te8 -0.00101 -0.00142 -0.00123
Te9 -0.00329 -0.00315 -0.00145
Te10 0.00032 -0.00006 -0.00050
Te11 -0.00060 0.00372 -0.00163
Te12 0.00738 -0.00498 -0.00620
Te13 -0.00020 -0.00033 -0.00114
Te14 -0.01588 0.02323 0.08285
Te15 0.00036 -0.00071 0.00162
Te16 -0.00053 0.00006 -0.00009
Te17 0.00020 -0.00045 0.00060
Te18 0.00213 0.00164 -0.00619
Te19 0.00053 0.00077 0.00069
Te20 0.00034 -0.00075 -0.00074
Te21 0.00270 -0.00437 -0.00434
Te22 -0.00007 -0.00057 0.00001
Te23 -0.00051 0.00011 -0.00060
Te24 -0.00546 -0.00421 -0.00580
Ta1 -0.00185 0.00138 0.00054
Ta2 0.00066 0.00126 -0.00009
Ta3 0.00279 0.00124 0.00028
Ta4 -0.00040 -0.00026 -0.00018
Ta5 0.00064 -0.00089 0.00154
Ta6 0.00691 0.01162 -0.00593

Te15 moved by 0.01500 0.00001 0.00000; energy -234438.260981
N1 0.00722 -0.00312 -0.00221
N2 0.00016 -0.00083 0.00063
N3 0.00060 -0.00776 0.00144
N4 -0.00044 0.00033 0.00010
Al1 -0.00311 0.00069 -0.00083
Al2 0.00009 -0.00014 -0.00017
Al3 -0.00192 0.00067 0.00093
Al4 0.00012 0.00016 0.00067
Al5 0.00011 0.00024 -0.00106
Al6 0.00265 0.00005 -0.00075
Al7 -0.00003 -0.00024 0.00009
Al8 0.00127 -0.00016 0.00038
Al9 0.00030 -0.00041 0.00002
Al10 0.00012 0.00016 -0.00103
Te1 0.00163 0.00079 0.00127
Te2 -0.00030 -0.00056 -0.00029
Te3 0.01386 0.00147 0.00010
Te4 0.00052 0.00011 -0.00044
Te5 0.00102 -0.00038 0.00119
Te6 0.00076 -0.00172 -0.00163
Te7 0.00000 0.00012 -0.00003
Te8 -0.00010 -0.00149 0.00163
Te9 0.00047 -0.00081 -0.00032
Te10 0.00058 -0.00052 -0.00088
Te11 0.00008 0.00023 -0.00021
Te12 0.00018 0.00008 0.00019
Te13 0.00132 -0.00094 -0.00184
Te14 0.00029 -0.00005 0.00041
Te15 -0.02523 -0.00716 -0.00650
Te16 0.00008 -0.00279 0.00150
Te17 -0.00040 -0.00079 0.00042
Te18 0.00037 -0.00009 0.00137
Te19 0.00019 0.00036 -0.00013
Te20 0.00040 0.00192 -0.00179
Te21 -0.00087 -0.00043 0.00017
Te22 0.00779 0.00724 0.00817
Te23 -0.00033 0.00052 -0.00021
Te24 -0.00011 0.00007 -0.00003
Ta1 -0.00042 0.00607 -0.00021
Ta2 -0.00054 0.00244 0.00182
Ta3 0.00269 0.00346 0.00152
Ta4 -0.01000 0.00881 -0.00301
Ta5 -0.00088 -0.00384 -0.00033
Ta6 -0.00018 -0.00176 -0.00013

Te15 moved by -0.01500 -0.00001 0.00000; energy -234438.260963
N1 -0.00512 0.00307 0.00063
N2 -0.00057 -0.00041 0.00051
N3 -0.00212 0.00841 -0.00415
N4 -0.00003 -0.00004 0.00141
Al1 0.00347 0.00022 0.00102
Al2 -0.00045 -0.00003 0.00020
Al3 0.00168 0.00038 0.00053
Al4 -0.00004 -0.00049 -0.00017
Al5 -0.00005 0.00014 -0.00118
Al6 -0.00270 -0.00152 0.00042
Al7 0.00058 -0.00006 0.00000
Al8 -0.00068 0.00036 0.00033
Al9 -0.00020 -0.00028 0.00117
Al10 0.00024 0.00012 -0.00132
Te1 -0.00110 -0.00092 -0.00075
Te2 -0.00052 -0.00024 -0.00008
Te3 -0.01585 -0.00189 -0.00019
Te4 -0.00031 -0.00021 0.00057
Te5 0.00020 -0.00096 -0.00100
Te6 -0.00037 0.00231 -0.00035
Te7 0.00013 0.00020 -0.00003
Te8 -0.00040 0.00108 -0.00073
Te9 -0.00083 0.00004 -0.00009
Te10 -0.00025 0.00075 -0.00049
Te11 -0.00022 0.00020 0.00015
Te12 0.00014 0.00006 0.00013
Te13 -0.00143 0.00154 0.00095
Te14 -0.00056 0.00011 -0.00036
Te15 0.02631 0.00600 0.00670
Te16 -0.00115 0.00295 -0.00188
Te17 0.00076 0.00027 0.00043
Te18 -0.00133 0.00035 -0.00038
Te19 0.00018 0.00045 -0.00002
Te20 -0.00048 -0.00192 0.00113
Te21 0.00082 0.00090 -0.00071
Te22 -0.00755 -0.00580 -0.00701
Te23 -0.00034 0.00044 -0.00017
Te24 -0.00019 0.00014 -0.00015
Ta1 -0.00210 -0.00442 0.00068
Ta2 0.00039 -0.00247 -0.00279
Ta3 -0.00204 -0.00275 0.00133
Ta4 0.01009 -0.00846 0.00303
Ta5 0.00208 0.00157 0.00217
Ta6 0.00188 0.00077 0.00054

Te15 moved by -0.00109 0.01496 0.00002; energy -234438.259911
N1 0.00701 0.00066 -0.00067
N2 -0.00036 -0.00065 -0.00028
N3 -0.01311 0.00979 -0.00487
N4 -0.00023 0.00018 -0.00013
Al1 -0.00560 0.00402 -0.00094
Al2 -0.00012 -0.00023 -0.00002
Al3 0.00095 0.00008 0.00121
Al4 0.00010 0.00011 0.00016
Al5 -0.00004 0.00015 -0.00065
Al6 0.00603 0.00328 -0.00391
Al7 0.00027 -0.00034 0.00030
Al8 0.00009 -0.00011 0.00069
Al9 0.00019 0.00025 0.00061
Al10 0.00020 0.00014 -0.00085
Te1 -0.00066 -0.00041 0.00001
Te2 -0.00077 -0.00050 -0.00024
Te3 -0.00465 -0.00247 -0.00136
Te4 0.00162 0.00020 0.00087
Te5 0.00134 0.00148 0.00143
Te6 -0.00101 -0.00351 -0.00573
Te7 0.00002 0.00029 0.00009
Te8 -0.00180 0.00191 -0.00153
Te9 0.00187 0.00074 -0.00239
Te10 0.00016 0.00072 0.00095
Te11 -0.00007 0.00032 -0.00007
Te12 0.00012 0.00001 0.00026
Te13 -0.00080 0.00141 0.00061
Te14 -0.00013 0.00012 -0.00019
Te15 -0.00461 -0.16891 -0.00427
Te16 -0.00142 -0.00636 0.00401
Te17 0.00017 -0.00237 0.00153
Te18 -0.00003 -0.00077 -0.00010
Te19 0.00019 0.00041 -0.00017
Te20 0.00163 0.00112 -0.00215
Te21 -0.00089 -0.00218 -0.00024
Te22 0.00205 0.03438 0.04761
Te23 -0.00041 0.00059 -0.00036
Te24 -0.00012 0.00009 -0.00018
Ta1 0.01254 0.10303 -0.02913
Ta2 0.00427 0.00271 -0.00435
Ta3 0.00225 0.00292 0.00340
Ta4 0.00038 0.00871 -0.00024
Ta5 -0.00317 0.00433 -0.00062
Ta6 -0.00347 0.00463 0.00192

Te15 moved by 0.00109 -0.01496 -0.00002; energy -234438.259975
N1 -0.00487 -0.00078 -0.00088
N2 -0.00006 -0.00060 0.00147
N3 0.01141 -0.00910 0.00223
N4 -0.00024 0.00011 0.00166
Al1 0.00614 -0.00326 0.00115
Al2 -0.00025 0.00007 0.00005
Al3 -0.00118 0.00099 0.00024
Al4 -0.00002 -0.00045 0.00034
Al5 0.00010 0.00023 -0.00161
Al6 -0.00628 -0.00487 0.00367
Al7 0.00029 0.00006 -0.00021
Al8 0.00050 0.00032 0.00003
Al9 -0.00009 -0.00098 0.00056
Al10 0.00017 0.00013 -0.00151
Te1 0.00121 0.00029 0.00052
Te2 -0.00004 -0.00029 -0.00012
Te3 0.00257 0.00243 0.00120
Te4 -0.00138 -0.00031 -0.00076
Te5 -0.00014 -0.00275 -0.00124
Te6 0.00138 0.00416 0.00351
Te7 0.00011 0.00004 -0.00015
Te8 0.00133 -0.00237 0.00251
Te9 -0.00226 -0.00144 0.00183
Te10 0.00022 -0.00055 -0.00234
Te11 -0.00007 0.00010 0.00000
Te12 0.00020 0.00013 0.00006
Te13 0.00066 -0.00078 -0.00148
Te14 -0.00016 -0.00006 0.00023
Te15 0.00457 0.15878 0.00478
Te16 0.00053 0.00680 -0.00440
Te17 0.00021 0.00185 -0.00068
Te18 -0.00091 0.00102 0.00113
Te19 0.00017 0.00040 0.00001
Te20 -0.00174 -0.00109 0.00156
Te21 0.00089 0.00274 -0.00030
Te22 -0.00127 -0.03164 -0.04468
Te23 -0.00025 0.00038 -0.00002
Te24 -0.00018 0.00011 -0.00001
Ta1 -0.01372 -0.09452 0.02778
Ta2 -0.00436 -0.00272 0.00336
Ta3 -0.00166 -0.00224 -0.00053
Ta4 -0.00105 -0.00814 0.00018
Ta5 0.00430 -0.00655 0.00250
Ta6 0.00521 -0.00568 -0.00164

Te15 moved by -0.00102 -0.00192 0.01484; energy -234438.260690
N1 -0.00078 0.00334 0.00192
N2 -0.00045 -0.00186 -0.00143
N3 0.00247 -0.00144 -0.00104
N4 -0.00008 -0.00015 -0.00059
Al1 -0.00013 0.00154 -0.00148
Al2 0.00023 0.00037 0.00285
Al3 0.00043 0.00070 0.00285
Al4 0.00022 0.00003 0.00123
Al5 0.00043 0.00023 0.00022
Al6 -0.00001 -0.00061 -0.00159
Al7 -0.00020 0.00178 0.00116
Al8 0.00023 0.00099 0.00193
Al9 -0.00037 0.00022 0.00134
Al10 -0.00017 0.00032 -0.00008
Te1 -0.00174 -0.00061 -0.00077
Te2 0.00176 0.00051 -0.00301
Te3 -0.00150 0.00032 -0.00189
Te4 -0.00003 0.00038 0.00103
Te5 0.00105 0.00270 -0.00215
Te6 0.00300 0.00671 0.01299
Te7 -0.00004 0.00002 -0.00045
Te8 0.00110 -0.00224 0.00235
Te9 0.00019 -0.00073 0.00153
Te10 0.00025 0.00160 -0.00028
Te11 -0.00031 0.00021 -0.00077
Te12 0.00009 -0.00008 -0.00054
Te13 0.00111 0.00030 -0.00094
Te14 -0.00139 0.00029 -0.00151
Te15 -0.00336 0.01450 -0.06338
Te16 0.00373 0.00988 0.00680
Te17 0.00035 -0.00222 0.00089
Te18 -0.00052 0.00050 0.00013
Te19 0.00022 0.00015 -0.00040
Te20 -0.00246 -0.00251 0.00220
Te21 -0.00034 0.00281 -0.00091
Te22 0.00125 0.02202 0.02861
Te23 -0.00028 0.00005 -0.00034
Te24 -0.00001 -0.00033 -0.00097
Ta1 -0.00567 -0.04109 0.01355
Ta2 0.01014 -0.00037 -0.00532
Ta3 -0.01321 -0.00628 -0.00068
Ta4 0.00055 -0.00397 0.00809
Ta5 -0.00711 -0.00115 -0.00178
Ta6 0.01134 -0.00686 0.00065

Te15 moved by 0.00102 0.00192 -0.01484; energy -234438.260679
N1 0.00280 -0.00346 -0.00353
N2 0.00004 0.00068 0.00266
N3 -0.00392 0.00189 -0.00158
N4 -0.00039 0.00046 0.00216
Al1 0.00038 -0.00057 0.00166
Al2 -0.00061 -0.00057 -0.00291
Al3 -0.00065 0.00035 -0.00150
Al4 -0.00015 -0.00039 -0.00074
Al5 -0.00040 0.00015 -0.00251
Al6 0.00006 -0.00077 0.00124
Al7 0.00077 -0.00215 -0.00110
Al8 0.00035 -0.00083 -0.00124
Al9 0.00047 -0.00098 -0.00014
Al10 0.00055 -0.00005 -0.00231
Te1 0.00232 0.00053 0.00134
Te2 -0.00266 -0.00132 0.00274
Te3 -0.00055 -0.00053 0.00174
Te4 0.00029 -0.00048 -0.00087
Te5 0.00019 -0.00406 0.00245
Te6 -0.00286 -0.00609 -0.01544
Te7 0.00018 0.00031 0.00042
Te8 -0.00154 0.00174 -0.00136
Te9 -0.00051 0.00003 -0.00195
Te10 0.00015 -0.00142 -0.00109
Te11 0.00017 0.00021 0.00072
Te12 0.00023 0.00024 0.00088
Te13 -0.00132 0.00041 0.00015
Te14 0.00115 -0.00022 0.00159
Te15 0.00453 -0.01866 0.06244
Te16 -0.00489 -0.01026 -0.00729
Te17 -0.00001 0.00173 -0.00004
Te18 -0.00041 -0.00024 0.00088
Te19 0.00013 0.00066 0.00025
Te20 0.00230 0.00245 -0.00275
Te21 0.00028 -0.00244 0.00040
Te22 -0.00064 -0.01871 -0.02615
Te23 -0.00039 0.00093 -0.00004
Te24 -0.00029 0.00056 0.00080
Ta1 0.00340 0.04417 -0.01336
Ta2 -0.01048 0.00028 0.00443
Ta3 0.01431 0.00710 0.00367
Ta4 -0.00105 0.00450 -0.00827
Ta5 0.00856 -0.00114 0.00379
Ta6 -0.00990 0.00593 -0.00025

Te16 moved by 0.01500 0.00001 0.00000; energy -234438.260001
N1 0.00137 0.00005 -0.00047
N2 -0.00028 -0.00065 0.00068
N3 -0.00092 0.00014 -0.00152
N4 -0.00016 0.00008 0.00095
Al1 0.05860 -0.05047 0.01996
Al2 -0.00031 -0.00014 -0.00006
Al3 0.00008 0.00051 0.00074
Al4 0.00001 -0.00015 0.00010
Al5 0.00007 0.00023 -0.00135
Al6 0.05717 0.04755 -0.01733
Al7 0.00036 -0.00003 -0.00006
Al8 0.00011 0.00030 0.00017
Al9 0.00005 -0.00042 0.00052
Al10 0.00013 0.00006 -0.00130
Te1 0.00073 -0.00001 -0.00012
Te2 -0.00009 -0.00022 -0.00009
Te3 -0.00029 -0.00156 -0.00052
Te4 0.02496 -0.00007 0.00007
Te5 0.00292 -0.00246 0.00019
Te6 0.00139 0.00439 -0.00305
Te7 0.00023 0.00064 -0.00052
Te8 -0.00032 -0.00019 0.00036
Te9 0.00243 -0.00312 0.00024
Te10 0.00039 0.00029 -0.00067
Te11 -0.00004 0.00021 0.00001
Te12 0.00019 0.00016 0.00021
Te13 -0.00033 0.00049 -0.00031
Te14 -0.00026 0.00005 0.00004
Te15 0.00135 -0.00179 0.00439
Te16 -0.15479 -0.00253 -0.00242
Te17 0.00246 0.00356 -0.00100
Te18 0.00030 -0.00104 0.00080
Te19 0.00013 0.00039 -0.00018
Te20 0.00010 0.00015 0.00006
Te21 0.00255 0.00535 0.00003
Te22 -0.00026 0.00133 -0.00005
Te23 -0.00031 0.00053 -0.00018
Te24 -0.00016 0.00007 -0.00006
Ta1 -0.00055 0.00163 0.00026
Ta2 -0.00212 -0.00076 -0.00087
Ta3 -0.00196 -0.00010 0.00092
Ta4 0.00024 0.00042 0.00008
Ta5 0.00207 -0.00191 0.00138
Ta6 0.00275 -0.00094 -0.00004

Te16 moved by -0.01500 -0.00001 0.00000; energy -234438.260015
N1 0.00063 -0.00020 -0.00107
N2 -0.00014 -0.00060 0.00046
N3 -0.00058 0.00037 -0.00110
N4 -0.00031 0.00020 0.00057
Al1 -0.05599 0.04883 -0.01884
Al2 -0.00006 -0.00003 0.00007
Al3 -0.00030 0.00055 0.00072
Al4 0.00007 -0.00017 0.00039
Al5 -0.00002 0.00015 -0.00090
Al6 -0.05963 -0.05163 0.01785
Al7 0.00020 -0.00027 0.00014
Al8 0.00047 -0.00008 0.00054
Al9 0.00005 -0.00028 0.00065
Al10 0.00025 0.00021 -0.00105
Te1 -0.00021 -0.00013 0.00063
Te2 -0.00074 -0.00058 -0.00025
Te3 -0.00185 0.00133 0.00037
Te4 -0.02467 -0.00004 0.00013
Te5 -0.00168 0.00109 0.00005
Te6 -0.00116 -0.00380 0.00098
Te7 -0.00011 -0.00032 0.00047
Te8 -0.00015 -0.00024 0.00056
Te9 -0.00277 0.00230 -0.00069
Te10 0.00002 -0.00008 -0.00074
Te11 -0.00010 0.00022 -0.00008
Te12 0.00013 -0.00002 0.00011
Te13 0.00021 0.00013 -0.00056
Te14 -0.00002 0.00001 0.00001
Te15 0.00013 0.00010 -0.00418
Te16 0.15394 0.00787 0.00019
Te17 -0.00209 -0.00411 0.00188
Te18 -0.00125 0.00135 0.00021
Te19 0.00023 0.00042 0.00003
Te20 -0.00019 -0.00013 -0.00072
Te21 -0.00259 -0.00493 -0.00058
Te22 0.00048 0.00022 0.00136
Te23 -0.00036 0.00044 -0.00021
Te24 -0.00014 0.00014 -0.00012
Ta1 -0.00186 0.00054 0.00015
Ta2 0.00203 0.00071 -0.00013
Ta3 0.00264 0.00079 0.00196
Ta4 -0.00054 0.00007 -0.00010
Ta5 -0.00088 -0.00032 0.00053
Ta6 -0.00108 -0.00008 0.00034

Te16 moved by -0.00109 0.01496 0.00002; energy -234438.260300
N1 0.00143 0.00092 -0.00117
N2 -0.00027 -0.00062 0.00087
N3 -0.00093 0.00155 -0.00057
N4 -0.00013 0.00005 0.00071
Al1 -0.04978 0.05348 -0.01774
Al2 -0.00046 -0.00060 -0.00024
Al3 0.00002 0.00088 0.00057
Al4 -0.00002 -0.00036 0.00021
Al5 0.00013 0.00041 -0.00118
Al6 0.04334 0.04510 -0.01392
Al7 0.00055 -0.00044 -0.00021
Al8 0.00009 0.00035 0.00045
Al9 0.00009 -0.00071 0.00041
Al10 0.00002 0.00052 -0.00124
Te1 0.00075 0.00028 -0.00027
Te2 0.00009 0.00044 0.00025
Te3 -0.00147 -0.00033 -0.00077
Te4 -0.00119 -0.00378 0.00153
Te5 -0.00267 0.00149 -0.00110
Te6 0.00424 0.00928 -0.00675
Te7 0.00045 0.00054 -0.00040
Te8 -0.00029 -0.00006 0.00023
Te9 -0.00610 0.00482 -0.00151
Te10 0.00001 0.00036 -0.00115
Te11 -0.00011 0.00018 -0.00006
Te12 0.00026 0.00033 0.00023
Te13 -0.00026 0.00051 -0.00034
Te14 -0.00032 0.00027 0.00002
Te15 -0.00225 -0.00777 0.00894
Te16 0.00524 -0.11518 0.02932
Te17 0.00326 0.00252 -0.00072
Te18 -0.00173 0.00097 -0.00001
Te19 0.00024 0.00059 0.00018
Te20 -0.00010 0.00019 -0.00018
Te21 0.00556 0.00781 0.00027
Te22 0.00206 0.00460 -0.00022
Te23 -0.00034 0.00047 -0.00024
Te24 -0.00021 0.00022 0.00005
Ta1 -0.00152 -0.00017 0.00127
Ta2 -0.00026 -0.00146 -0.00045
Ta3 0.00019 -0.00019 0.00295
Ta4 -0.00033 -0.00041 0.00049
Ta5 0.00050 -0.00239 0.00140
Ta6 0.00223 -0.00468 0.00006

Te16 moved by 0.00109 -0.01496 -0.00002; energy -234438.260286
N1 0.00058 -0.00106 -0.00038
N2 -0.00014 -0.00062 0.00030
N3 -0.00058 -0.00101 -0.00203
N4 -0.00034 0.00024 0.00082
Al1 0.05261 -0.05387 0.01875
Al2 0.00010 0.00042 0.00025
Al3 -0.00024 0.00018 0.00086
Al4 0.00009 0.00003 0.00028
Al5 -0.00007 -0.00002 -0.00107
Al6 -0.04516 -0.04729 0.01415
Al7 0.00000 0.00014 0.00028
Al8 0.00049 -0.00015 0.00025
Al9 0.00001 -0.00001 0.00076
Al10 0.00034 -0.00025 -0.00112
Te1 -0.00021 -0.00040 0.00080
Te2 -0.00092 -0.00123 -0.00060
Te3 -0.00060 0.00012 0.00065
Te4 0.00144 0.00366 -0.00142
Te5 0.00391 -0.00285 0.00133
Te6 -0.00393 -0.00849 0.00453
Te7 -0.00031 -0.00023 0.00034
Te8 -0.00019 -0.00036 0.00069
Te9 0.00581 -0.00568 0.00101
Te10 0.00039 -0.00018 -0.00025
Te11 -0.00004 0.00024 0.00000
Te12 0.00006 -0.00019 0.00009
Te13 0.00013 0.00012 -0.00053
Te14 0.00004 -0.00020 0.00003
Te15 0.00355 0.00568 -0.00861
Te16 -0.00693 0.11738 -0.03103
Te17 -0.00291 -0.00303 0.00159
Te18 0.00078 -0.00068 0.00101
Te19 0.00012 0.00022 -0.00033
Te20 0.00002 -0.00016 -0.00046
Te21 -0.00567 -0.00743 -0.00086
Te22 -0.00172 -0.00286 0.00156
Te23 -0.00033 0.00049 -0.00014
Te24 -0.00009 -0.00001 -0.00023
Ta1 -0.00090 0.00233 -0.00087
Ta2 0.00013 0.00141 -0.00052
Ta3 0.00047 0.00089 -0.00010
Ta4 0.00003 0.00090 -0.00052
Ta5 0.00071 0.00014 0.00049
Ta6 -0.00050 0.00363 0.00024

Te16 moved by -0.00102 -0.00192 0.01484; energy -234438.260876
N1 0.00082 -0.00046 -0.00110
N2 -0.00016 -0.00046 0.00084
N3 -0.00061 -0.00024 -0.00075
N4 -0.00035 0.00033 0.00120
Al1 0.02087 -0.02024 0.01125
Al2 -0.00037 0.00018 0.00017
Al3 -0.00039 0.00037 0.00016
Al4 0.00009 -0.00025 -0.00001
Al5 -0.00002 0.00018 -0.00151
Al6 -0.02829 -0.02763 0.01157
Al7 0.00040 -0.00013 -0.00008
Al8 0.00050 -0.00029 0.00006
Al9 0.00004 -0.00044 0.00039
Al10 0.00032 -0.00012 -0.00135
Te1 0.00008 -0.00010 0.00125
Te2 -0.00036 -0.00033 -0.00021
Te3 -0.00133 0.00024 0.00069
Te4 -0.00131 0.00134 -0.00282
Te5 0.00474 -0.00384 0.00025
Te6 -0.00155 -0.00363 -0.00059
Te7 -0.00063 -0.00082 0.00163
Te8 -0.00048 -0.00022 0.00024
Te9 -0.00186 0.00061 -0.00124
Te10 0.00015 -0.00033 -0.00032
Te11 -0.00008 0.00017 -0.00004
Te12 0.00020 -0.00006 0.00054
Te13 0.00000 0.00028 -0.00030
Te14 -0.00021 0.00002 -0.00008
Te15 0.00274 0.00443 0.00641
Te16 0.00941 0.04513 -0.03238
Te17 -0.00446 -0.00559 0.00273
Te18 -0.00001 0.00002 0.00039
Te19 0.00004 0.00043 -0.00018
Te20 0.00009 -0.00014 -0.00058
Te21 0.00141 0.00260 -0.00052
Te22 0.00026 0.00123 0.00012
Te23 -0.00029 0.00050 -0.00017
Te24 -0.00018 0.00012 0.00005
Ta1 -0.00066 0.00388 0.00148
Ta2 -0.00055 0.00130 0.00111
Ta3 0.00093 0.00124 0.00232
Ta4 -0.00045 0.00061 -0.00123
Ta5 0.00081 0.00060 0.00029
Ta6 0.00069 -0.00048 0.00032

Te16 moved by 0.00102 0.00192 -0.01484; energy -234438.260876
N1 0.00118 0.00030 -0.00045
N2 -0.00026 -0.00079 0.00031
N3 -0.00088 0.00076 -0.00187
N4 -0.00011 -0.00004 0.00032
Al1 -0.02055 0.02127 -0.01150
Al2 0.00001 -0.00035 -0.00017
Al3 0.00016 0.00068 0.00129
Al4 -0.00001 -0.00008 0.00050
Al5 0.00007 0.00019 -0.00073
Al6 0.02801 0.02606 -0.01235
Al7 0.00016 -0.00017 0.00016
Al8 0.00009 0.00051 0.00065
Al9 0.00006 -0.00026 0.00078
Al10 0.00005 0.00040 -0.00100
Te1 0.00043 -0.00004 -0.00073
Te2 -0.00048 -0.00047 -0.00013
Te3 -0.00076 -0.00048 -0.00084
Te4 0.00156 -0.00143 0.00301
Te5 -0.00349 0.00246 -0.00002
Te6 0.00180 0.00427 -0.00148
Te7 0.00078 0.00118 -0.00174
Te8 -0.00001 -0.00021 0.00068
Te9 0.00148 -0.00135 0.00079
Te10 0.00026 0.00053 -0.00108
Te11 -0.00006 0.00026 -0.00002
Te12 0.00012 0.00020 -0.00022
Te13 -0.00012 0.00034 -0.00058
Te14 -0.00007 0.00004 0.00013
Te15 -0.00125 -0.00600 -0.00611
Te16 -0.01025 -0.04520 0.03274
Te17 0.00478 0.00498 -0.00182
Te18 -0.00092 0.00025 0.00064
Te19 0.00032 0.00038 0.00002
Te20 -0.00018 0.00016 -0.00008
Te21 -0.00141 -0.00210 -0.00001
Te22 -0.00002 0.00030 0.00117
Te23 -0.00038 0.00047 -0.00022
Te24 -0.00012 0.00009 -0.00023
Ta1 -0.00176 -0.00169 -0.00109
Ta2 0.00048 -0.00136 -0.00211
Ta3 -0.00026 -0.00057 0.00057
Ta4 0.00014 -0.00013 0.00121
Ta5 0.00036 -0.00281 0.00160
Ta6 0.00101 -0.00056 -0.00002

Te17 moved by 0.01500 0.00001 0.00000; energy -234438.260435
N1 0.00256 0.00358 0.00199
N2 -0.00018 -0.00042 0.00037
N3 0.00080 -0.00368 -0.00619
N4 -0.00033 0.00030 0.00056
Al1 -0.00151 0.00050 -0.00004
Al2 -0.00003 -0.00016 0.00010
Al3 -0.00050 0.00037 0.00084
Al4 -0.00006 -0.00022 0.00062
Al5 0.00009 0.00022 -0.00103
Al6 0.00367 -0.00002 -0.00146
Al7 0.00008 -0.00015 0.00018
Al8 0.00098 -0.00009 0.00064
Al9 -0.00004 -0.00025 0.00120
Al10 0.00009 0.00019 -0.00110
Te1 0.00114 0.00167 -0.00320
Te2 -0.00028 -0.00046 -0.00037
Te3 -0.00083 0.00050 0.00118
Te4 0.00256 -0.00446 0.00365
Te5 0.01764 -0.00025 -0.00020
Te6 0.00094 0.00026 -0.00117
Te7 0.00006 0.00018 -0.00008
Te8 -0.00029 -0.00046 0.00006
Te9 0.00046 -0.00051 -0.00024
Te10 0.00019 -0.00077 -0.00108
Te11 0.00002 0.00021 -0.00015
Te12 0.00013 0.00005 0.00000
Te13 0.00072 -0.00102 0.00279
Te14 0.00001 0.00004 0.00001
Te15 0.00014 -0.00094 0.00024
Te16 0.00176 0.00333 -0.00429
Te17 -0.09753 -0.00363 0.00027
Te18 -0.00016 0.00018 0.00069
Te19 0.00021 0.00041 -0.00014
Te20 -0.00012 0.00352 0.00203
Te21 -0.00026 0.00003 -0.00010
Te22 0.00701 0.00080 0.00084
Te23 -0.00027 0.00048 -0.00019
Te24 -0.00012 0.00009 -0.00031
Ta1 -0.00126 0.00081 0.00078
Ta2 0.03288 0.04411 -0.00355
Ta3 -0.00140 0.00068 0.00192
Ta4 -0.00137 -0.00149 -0.00001
Ta5 0.03236 -0.04385 0.00337
Ta6 0.00002 0.00031 0.00057

Te17 moved by -0.01500 -0.00001 0.00000; energy -234438.260431
N1 -0.00057 -0.00371 -0.00359
N2 -0.00024 -0.00083 0.00077
N3 -0.00228 0.00413 0.00350
N4 -0.00013 -0.00001 0.00095
Al1 0.00187 0.00042 0.00016
Al2 -0.00034 -0.00001 -0.00007
Al3 0.00028 0.00070 0.00062
Al4 0.00014 -0.00011 -0.00013
Al5 -0.00004 0.00017 -0.00121
Al6 -0.00374 -0.00160 0.00150
Al7 0.00048 -0.00015 -0.00009
Al8 -0.00039 0.00032 0.00008
Al9 0.00014 -0.00045 -0.00003
Al10 0.00028 0.00009 -0.00125
Te1 -0.00063 -0.00183 0.00373
Te2 -0.00055 -0.00033 0.00001
Te3 -0.00126 -0.00077 -0.00132
Te4 -0.00231 0.00440 -0.00350
Te5 -0.01647 -0.00122 0.00045
Te6 -0.00072 0.00028 -0.00091
Te7 0.00007 0.00014 0.00002
Te8 -0.00019 0.00003 0.00085
Te9 -0.00080 -0.00026 -0.00021
Te10 0.00023 0.00096 -0.00025
Te11 -0.00017 0.00022 0.00008
Te12 0.00019 0.00009 0.00033
Te13 -0.00083 0.00162 -0.00366
Te14 -0.00029 0.00003 0.00003
Te15 0.00130 -0.00081 -0.00002
Te16 -0.00279 -0.00321 0.00390
Te17 0.09788 0.00668 -0.00020
Te18 -0.00076 0.00006 0.00031
Te19 0.00015 0.00040 -0.00002
Te20 -0.00002 -0.00352 -0.00269
Te21 0.00022 0.00042 -0.00035
Te22 -0.00674 0.00079 0.00044
Te23 -0.00040 0.00048 -0.00020
Te24 -0.00018 0.00012 0.00013
Ta1 -0.00115 0.00134 -0.00040
Ta2 -0.03377 -0.04583 0.00275
Ta3 0.00208 0.00003 0.00100
Ta4 0.00106 0.00208 0.00001
Ta5 -0.03026 0.03994 -0.00128
Ta6 0.00167 -0.00131 -0.00026

Te17 moved by -0.00109 0.01496 0.00002; energy -234438.259914
N1 0.00141 0.00236 0.00677
N2 -0.00020 -0.00043 -0.00019
N3 -0.00270 0.00338 0.00526
N4 -0.00020 0.00022 0.00032
Al1 -0.00036 0.00281 -0.00049
Al2 -0.00012 -0.00034 0.00016
Al3 -0.00004 0.00011 0.00125
Al4 -0.00005 -0.00016 0.00065
Al5 0.00016 0.00029 -0.00074
Al6 0.00018 0.00174 -0.01686
Al7 0.00027 -0.00020 0.00024
Al8 0.00031 -0.00017 0.00068
Al9 0.00000 0.00018 0.00119
Al10 0.00005 0.00033 -0.00084
Te1 0.00155 0.00060 -0.00232
Te2 -0.00052 -0.00051 0.00011
Te3 -0.00219 -0.00265 -0.00218
Te4 -0.00291 0.00477 -0.00336
Te5 0.00030 -0.00378 0.00111
Te6 0.00006 -0.00002 -0.00060
Te7 0.00005 0.00012 -0.00008
Te8 -0.00006 -0.00011 -0.00017
Te9 0.00006 -0.00064 -0.00012
Te10 0.00042 0.00214 0.00004
Te11 -0.00006 0.00023 -0.00005
Te12 0.00015 0.00003 -0.00004
Te13 -0.00175 0.00165 -0.00303
Te14 -0.00012 -0.00004 0.00020
Te15 0.00023 -0.00303 -0.00218
Te16 0.00317 0.00289 -0.00460
Te17 0.00202 -0.16596 0.03771
Te18 -0.00043 -0.00004 -0.00030
Te19 0.00021 0.00044 -0.00004
Te20 0.00361 0.00835 0.00573
Te21 0.00028 -0.00007 -0.00136
Te22 -0.00050 0.00165 0.00248
Te23 -0.00034 0.00042 -0.00025
Te24 -0.00014 0.00009 -0.00030
Ta1 -0.00185 0.00161 0.00090
Ta2 0.03321 0.06561 -0.01473
Ta3 0.00077 0.00155 -0.00085
Ta4 0.00029 0.00902 0.00379
Ta5 -0.03448 0.06520 -0.01074
Ta6 0.00024 0.00035 -0.00216

Te17 moved by 0.00109 -0.01496 -0.00002; energy -234438.259892
N1 0.00058 -0.00257 -0.00851
N2 -0.00021 -0.00080 0.00133
N3 0.00125 -0.00290 -0.00806
N4 -0.00027 0.00008 0.00119
Al1 0.00071 -0.00188 0.00066
Al2 -0.00025 0.00016 -0.00014
Al3 -0.00019 0.00093 0.00019
Al4 0.00013 -0.00017 -0.00015
Al5 -0.00011 0.00009 -0.00150
Al6 -0.00023 -0.00318 0.01650
Al7 0.00028 -0.00010 -0.00015
Al8 0.00028 0.00037 0.00003
Al9 0.00009 -0.00088 0.00001
Al10 0.00032 -0.00006 -0.00151
Te1 -0.00104 -0.00073 0.00285
Te2 -0.00031 -0.00028 -0.00045
Te3 0.00009 0.00248 0.00200
Te4 0.00309 -0.00480 0.00344
Te5 0.00095 0.00250 -0.00091
Te6 0.00019 0.00062 -0.00149
Te7 0.00008 0.00020 0.00002
Te8 -0.00042 -0.00032 0.00108
Te9 -0.00042 -0.00013 -0.00034
Te10 -0.00002 -0.00200 -0.00142
Te11 -0.00009 0.00019 -0.00002
Te12 0.00018 0.00011 0.00036
Te13 0.00165 -0.00103 0.00217
Te14 -0.00016 0.00011 -0.00015
Te15 0.00120 0.00125 0.00245
Te16 -0.00414 -0.00276 0.00414
Te17 -0.00212 0.17153 -0.03792
Te18 -0.00051 0.00029 0.00134
Te19 0.00015 0.00037 -0.00011
Te20 -0.00362 -0.00820 -0.00626
Te21 -0.00032 0.00055 0.00090
Te22 0.00077 -0.00011 -0.00118
Te23 -0.00033 0.00055 -0.00013
Te24 -0.00016 0.00013 0.00012
Ta1 -0.00055 0.00057 -0.00050
Ta2 -0.03528 -0.06849 0.01443
Ta3 -0.00011 -0.00090 0.00379
Ta4 -0.00061 -0.00877 -0.00391
Ta5 0.03798 -0.07063 0.01333
Ta6 0.00150 -0.00141 0.00251

Te17 moved by -0.00102 -0.00192 0.01484; energy -234438.260185
N1 0.00096 0.00172 -0.00199
N2 -0.00015 -0.00037 0.00047
N3 -0.00094 0.00395 -0.00005
N4 -0.00027 0.00036 0.00060
Al1 0.00066 -0.00076 0.00062
Al2 -0.00024 0.00002 0.00018
Al3 -0.00002 0.00017 0.00117
Al4 0.00013 -0.00026 0.00040
Al5 -0.00010 0.00009 -0.00119
Al6 -0.00182 -0.02365 0.08183
Al7 0.00030 -0.00014 0.00012
Al8 0.00016 -0.00083 0.00061
Al9 -0.00017 -0.00037 0.00124
Al10 0.00032 -0.00019 -0.00128
Te1 -0.00458 -0.00307 0.00959
Te2 -0.00014 -0.00016 -0.00034
Te3 -0.00059 -0.00019 0.00094
Te4 0.00164 -0.00211 0.00195
Te5 -0.00033 0.00011 -0.00112
Te6 -0.00041 -0.00011 -0.00176
Te7 0.00007 0.00026 0.00001
Te8 0.00019 0.00017 0.00036
Te9 -0.00029 -0.00060 -0.00022
Te10 -0.00002 -0.00151 -0.00125
Te11 -0.00025 0.00030 -0.00031
Te12 0.00011 0.00007 0.00001
Te13 0.00497 -0.00276 0.00651
Te14 -0.00046 0.00032 -0.00015
Te15 0.00082 0.00048 0.00100
Te16 -0.00256 -0.00179 0.00268
Te17 0.00769 0.05837 -0.12358
Te18 -0.00044 0.00005 0.00013
Te19 0.00014 0.00043 -0.00014
Te20 0.00208 0.00471 0.00144
Te21 -0.00038 0.00263 0.00410
Te22 -0.00102 0.00234 -0.00070
Te23 -0.00027 0.00058 -0.00005
Te24 -0.00014 0.00010 -0.00020
Ta1 -0.00046 0.00032 -0.00290
Ta2 -0.00959 -0.02346 0.00773
Ta3 -0.00021 -0.00045 0.00347
Ta4 -0.00027 0.00197 -0.00123
Ta5 0.00329 -0.01417 0.00989
Ta6 0.00256 -0.00260 0.00139

Te17 moved by 0.00102 0.00192 -0.01484; energy -234438.260145
N1 0.00102 -0.00191 0.00042
N2 -0.00027 -0.00089 0.00066
N3 -0.00049 -0.00349 -0.00258
N4 -0.00019 -0.00009 0.00090
Al1 -0.00031 0.00168 -0.00047
Al2 -0.00012 -0.00019 -0.00017
Al3 -0.00019 0.00090 0.00036
Al4 -0.00006 -0.00006 0.00008
Al5 0.00015 0.00029 -0.00104
Al6 0.00181 0.02404 -0.08720
Al7 0.00026 -0.00015 -0.00003
Al8 0.00042 0.00109 0.00011
Al9 0.00028 -0.00031 -0.00009
Al10 0.00005 0.00047 -0.00105
Te1 0.00499 0.00285 -0.00890
Te2 -0.00069 -0.00064 -0.00001
Te3 -0.00150 -0.00006 -0.00110
Te4 -0.00142 0.00207 -0.00182
Te5 0.00158 -0.00144 0.00137
Te6 0.00066 0.00065 -0.00032
Te7 0.00006 0.00006 -0.00008
Te8 -0.00067 -0.00060 0.00057
Te9 -0.00005 -0.00018 -0.00023
Te10 0.00042 0.00170 -0.00013
Te11 0.00010 0.00012 0.00023
Te12 0.00022 0.00006 0.00031
Te13 -0.00498 0.00331 -0.00726
Te14 0.00019 -0.00026 0.00020
Te15 0.00061 -0.00227 -0.00078
Te16 0.00157 0.00194 -0.00311
Te17 -0.00731 -0.06107 0.12980
Te18 -0.00049 0.00019 0.00087
Te19 0.00022 0.00037 -0.00002
Te20 -0.00214 -0.00464 -0.00210
Te21 0.00035 -0.00227 -0.00474
Te22 0.00127 -0.00075 0.00201
Te23 -0.00040 0.00038 -0.00034
Te24 -0.00016 0.00011 0.00003
Ta1 -0.00195 0.00185 0.00322
Ta2 0.00952 0.02348 -0.00898
Ta3 0.00088 0.00120 -0.00058
Ta4 -0.00003 -0.00143 0.00123
Ta5 -0.00230 0.01223 -0.00816
Ta6 -0.00089 0.00163 -0.00110

Te18 moved by 0.01500 0.00001 0.00000; energy -234438.260340
N1 -0.00123 0.00143 -0.00152
N2 -0.00015 -0.00067 0.00030
N3 -0.00274 -0.00174 -0.00102
N4 -0.00030 0.00015 0.00059
Al1 0.00092 0.00072 -0.00054
Al2 0.00059 -0.00028 -0.00002
Al3 0.00007 0.00059 0.00081
Al4 0.00006 -0.00023 0.00039
Al5 -0.00036 0.00039 -0.00093
Al6 -0.00078 -0.00049 -0.00059
Al7 -0.00086 -0.00068 0.00021
Al8 0.00013 0.00008 0.00042
Al9 0.00000 -0.00044 0.00072
Al10 0.00054 0.00017 -0.00111
Te1 0.00010 -0.00013 0.00017
Te2 0.00094 -0.00211 0.00188
Te3 -0.00304 0.00104 -0.00334
Te4 0.00241 0.00581 -0.00081
Te5 0.00081 -0.00081 0.00004
Te6 0.02160 -0.00066 -0.00037
Te7 -0.00026 0.00022 0.00002
Te8 -0.00027 -0.00019 0.00037
Te9 0.00636 -0.00070 0.00014
Te10 -0.00113 0.00086 0.00008
Te11 -0.00012 0.00013 -0.00009
Te12 0.00011 0.00010 0.00014
Te13 -0.00035 0.00050 -0.00029
Te14 0.00137 0.00216 -0.00226
Te15 0.00156 -0.00036 0.00022
Te16 0.00028 -0.00117 0.00018
Te17 0.00048 -0.00020 0.00048
Te18 -0.10951 -0.01805 0.00668
Te19 -0.00025 0.00086 0.00045
Te20 0.00005 -0.00006 -0.00045
Te21 0.00075 -0.00036 -0.00047
Te22 -0.00014 0.00131 0.00072
Te23 -0.00040 0.00049 -0.00017
Te24 0.00004 0.00021 -0.00015
Ta1 -0.00042 -0.00045 0.00019
Ta2 -0.00207 0.00000 -0.00009
Ta3 0.03929 -0.04690 0.00276
Ta4 0.00623 -0.00009 -0.00509
Ta5 -0.00165 -0.00222 0.00250
Ta6 0.04133 0.06174 -0.00114

Te18 moved by -0.01500 -0.00001 0.00000; energy -234438.260355
N1 0.00330 -0.00153 0.00003
N2 -0.00026 -0.00057 0.00086
N3 0.00122 0.00236 -0.00154
N4 -0.00017 0.00013 0.00093
Al1 -0.00058 0.00018 0.00073
Al2 -0.00095 0.00008 0.00003
Al3 -0.00030 0.00046 0.00063
Al4 0.00002 -0.00011 0.00009
Al5 0.00041 -0.00001 -0.00132
Al6 0.00073 -0.00098 0.00030
Al7 0.00141 0.00034 -0.00013
Al8 0.00046 0.00014 0.00028
Al9 0.00010 -0.00028 0.00045
Al10 -0.00016 0.00011 -0.00124
Te1 0.00043 -0.00001 0.00036
Te2 -0.00176 0.00134 -0.00223
Te3 0.00098 -0.00128 0.00317
Te4 -0.00214 -0.00596 0.00099
Te5 0.00044 -0.00055 0.00016
Te6 -0.02131 0.00125 -0.00180
Te7 0.00039 0.00010 -0.00007
Te8 -0.00020 -0.00024 0.00056
Te9 -0.00673 -0.00003 -0.00056
Te10 0.00155 -0.00066 -0.00152
Te11 -0.00002 0.00029 0.00002
Te12 0.00021 0.00004 0.00019
Te13 0.00023 0.00012 -0.00058
Te14 -0.00167 -0.00207 0.00231
Te15 -0.00013 -0.00137 0.00009
Te16 -0.00127 0.00123 -0.00055
Te17 -0.00012 -0.00033 0.00037
Te18 0.10876 0.01419 -0.00608
Te19 0.00062 -0.00004 -0.00059
Te20 -0.00014 0.00008 -0.00022
Te21 -0.00078 0.00081 -0.00015
Te22 0.00040 0.00026 0.00057
Te23 -0.00027 0.00047 -0.00021
Te24 -0.00034 0.00001 -0.00002
Ta1 -0.00199 0.00251 0.00030
Ta2 0.00193 -0.00005 -0.00091
Ta3 -0.04007 0.04979 0.00049
Ta4 -0.00647 0.00040 0.00473
Ta5 0.00284 -0.00005 -0.00060
Ta6 -0.03858 -0.06062 0.00172

Te18 moved by -0.00109 0.01496 0.00002; energy -234438.259551
N1 0.00109 0.00005 0.00444
N2 0.00010 -0.00057 0.00008
N3 -0.00110 0.00130 0.00482
N4 -0.00056 0.00025 -0.00001
Al1 -0.00013 0.00121 -0.00112
Al2 0.00014 -0.00142 -0.00057
Al3 -0.00017 0.00076 0.00080
Al4 0.00007 -0.00071 0.00039
Al5 -0.00124 0.00055 -0.00072
Al6 -0.00022 -0.00045 -0.00027
Al7 -0.00014 -0.00237 -0.00216
Al8 0.00030 0.00020 0.00066
Al9 0.00004 -0.00090 0.00067
Al10 0.00143 0.00050 -0.00067
Te1 0.00034 -0.00007 0.00023
Te2 -0.00133 0.00107 -0.00164
Te3 0.00081 0.00189 -0.00640
Te4 0.00693 0.01096 -0.00413
Te5 0.00086 -0.00004 0.00041
Te6 0.00053 -0.00270 -0.00082
Te7 0.00011 0.00023 -0.00026
Te8 -0.00041 -0.00016 0.00059
Te9 0.00001 0.00068 -0.00076
Te10 0.00044 -0.00126 0.00092
Te11 -0.00004 0.00023 -0.00012
Te12 0.00010 0.00041 0.00033
Te13 -0.00010 0.00026 -0.00053
Te14 0.00062 0.00128 -0.00109
Te15 0.00043 -0.00185 0.00037
Te16 -0.00174 0.00086 -0.00032
Te17 0.00022 -0.00043 0.00033
Te18 -0.00836 -0.21793 -0.05397
Te19 0.00071 0.00169 0.00234
Te20 0.00016 0.00012 -0.00018
Te21 -0.00035 0.00248 0.00001
Te22 0.00027 0.00052 0.00162
Te23 -0.00032 0.00066 -0.00031
Te24 -0.00012 0.00056 0.00017
Ta1 -0.00214 0.00202 0.00259
Ta2 0.00075 -0.00041 -0.00268
Ta3 -0.04642 0.08207 0.01425
Ta4 -0.00255 0.02149 0.02858
Ta5 0.00170 0.00028 -0.00093
Ta6 0.04927 0.09665 0.01506

Te18 moved by 0.00109 -0.01496 -0.00002; energy -234438.259577
N1 0.00095 -0.00021 -0.00590
N2 -0.00051 -0.00067 0.00107
N3 -0.00040 -0.00076 -0.00734
N4 0.00009 0.00005 0.00154
Al1 0.00050 -0.00034 0.00132
Al2 -0.00052 0.00119 0.00058
Al3 -0.00006 0.00029 0.00064
Al4 0.00001 0.00037 0.00009
Al5 0.00129 -0.00017 -0.00153
Al6 0.00015 -0.00098 -0.00002
Al7 0.00071 0.00202 0.00227
Al8 0.00029 0.00001 0.00004
Al9 0.00006 0.00018 0.00049
Al10 -0.00107 -0.00023 -0.00168
Te1 0.00019 -0.00007 0.00029
Te2 0.00053 -0.00187 0.00134
Te3 -0.00287 -0.00204 0.00624
Te4 -0.00692 -0.01138 0.00436
Te5 0.00037 -0.00132 -0.00019
Te6 -0.00030 0.00327 -0.00130
Te7 0.00003 0.00010 0.00021
Te8 -0.00006 -0.00027 0.00034
Te9 -0.00036 -0.00138 0.00026
Te10 -0.00003 0.00140 -0.00227
Te11 -0.00011 0.00020 0.00005
Te12 0.00022 -0.00026 0.00001
Te13 -0.00002 0.00036 -0.00034
Te14 -0.00094 -0.00121 0.00118
Te15 0.00099 0.00005 -0.00010
Te16 0.00076 -0.00079 -0.00007
Te17 0.00014 -0.00010 0.00052
Te18 0.00760 0.21131 0.05241
Te19 -0.00035 -0.00088 -0.00249
Te20 -0.00026 -0.00010 -0.00047
Te21 0.00031 -0.00191 -0.00055
Te22 -0.00002 0.00104 -0.00031
Te23 -0.00035 0.00030 -0.00008
Te24 -0.00018 -0.00035 -0.00034
Ta1 -0.00030 0.00013 -0.00212
Ta2 -0.00082 0.00037 0.00165
Ta3 0.04410 -0.07812 -0.01053
Ta4 0.00221 -0.02077 -0.02815
Ta5 -0.00052 -0.00251 0.00279
Ta6 -0.04452 -0.09398 -0.01390

Te18 moved by -0.00102 -0.00192 0.01484; energy -234438.260364
N1 0.00079 0.00202 0.00204
N2 -0.00005 -0.00102 -0.00020
N3 -0.00021 0.00316 0.00254
N4 -0.00027 -0.00023 0.00018
Al1 0.00022 0.00048 0.00137
Al2 -0.00051 -0.00094 0.00035
Al3 -0.00011 0.00074 0.00104
Al4 0.00028 -0.00010 0.00056
Al5 -0.00082 0.00087 0.00001
Al6 0.00027 -0.00072 -0.00023
Al7 0.00074 -0.00182 0.00361
Al8 0.00031 0.00030 0.00055
Al9 -0.00020 -0.00030 0.00095
Al10 0.00065 0.00101 0.00014
Te1 0.00015 -0.00033 0.00012
Te2 0.00272 -0.00446 0.00448
Te3 -0.00389 -0.00327 0.01271
Te4 -0.00288 -0.00559 -0.00057
Te5 0.00036 -0.00076 0.00008
Te6 -0.00251 0.00044 -0.00046
Te7 0.00022 0.00012 -0.00054
Te8 -0.00024 -0.00025 0.00025
Te9 0.00014 -0.00220 -0.00001
Te10 -0.00016 -0.00065 0.00046
Te11 0.00021 -0.00006 -0.00022
Te12 0.00018 0.00017 -0.00007
Te13 0.00015 -0.00011 -0.00076
Te14 -0.00429 -0.00498 0.00618
Te15 0.00155 -0.00136 -0.00029
Te16 -0.00012 -0.00044 -0.00038
Te17 0.00034 -0.00105 -0.00004
Te18 0.01553 -0.02366 -0.11056
Te19 0.00145 0.00494 0.00599
Te20 -0.00022 -0.00016 -0.00045
Te21 -0.00007 -0.00132 0.00009
Te22 0.00025 0.00060 0.00071
Te23 -0.00049 0.00033 -0.00031
Te24 -0.00022 0.00006 -0.00058
Ta1 -0.00113 0.00416 -0.00399
Ta2 -0.00160 0.00253 0.00063
Ta3 -0.00382 0.00854 0.00523
Ta4 -0.00273 0.02473 0.06396
Ta5 0.00180 0.00191 0.00152
Ta6 -0.00177 -0.00136 0.00392

Te18 moved by 0.00102 0.00192 -0.01484; energy -234438.260369
N1 0.00120 -0.00218 -0.00364
N2 -0.00036 -0.00022 0.00136
N3 -0.00120 -0.00264 -0.00517
N4 -0.00020 0.00053 0.00133
Al1 0.00011 0.00040 -0.00119
Al2 0.00015 0.00075 -0.00036
Al3 -0.00012 0.00032 0.00040
Al4 -0.00020 -0.00024 -0.00008
Al5 0.00087 -0.00050 -0.00227
Al6 -0.00031 -0.00075 -0.00008
Al7 -0.00019 0.00151 -0.00364
Al8 0.00028 -0.00008 0.00016
Al9 0.00030 -0.00041 0.00021
Al10 -0.00026 -0.00074 -0.00251
Te1 0.00037 0.00019 0.00041
Te2 -0.00362 0.00372 -0.00489
Te3 0.00167 0.00290 -0.01235
Te4 0.00315 0.00556 0.00066
Te5 0.00088 -0.00058 0.00014
Te6 0.00273 0.00016 -0.00164
Te7 -0.00010 0.00021 0.00049
Te8 -0.00024 -0.00017 0.00067
Te9 -0.00048 0.00142 -0.00045
Te10 0.00055 0.00083 -0.00181
Te11 -0.00036 0.00048 0.00016
Te12 0.00014 -0.00002 0.00039
Te13 -0.00027 0.00073 -0.00012
Te14 0.00410 0.00514 -0.00624
Te15 -0.00012 -0.00043 0.00055
Te16 -0.00091 0.00054 -0.00002
Te17 0.00002 0.00052 0.00087
Te18 -0.01613 0.02322 0.10864
Te19 -0.00114 -0.00431 -0.00636
Te20 0.00012 0.00017 -0.00021
Te21 0.00002 0.00177 -0.00065
Te22 0.00001 0.00098 0.00058
Te23 -0.00018 0.00064 -0.00007
Te24 -0.00008 0.00016 0.00040
Ta1 -0.00129 -0.00195 0.00442
Ta2 0.00145 -0.00256 -0.00156
Ta3 0.00484 -0.00825 -0.00249
Ta4 0.00230 -0.02245 -0.06080
Ta5 -0.00061 -0.00414 0.00041
Ta6 0.00308 -0.00023 -0.00364

Te19 moved by 0.01500 0.00001 0.00000; energy -234438.260233
N1 0.00114 0.00001 -0.00102
N2 0.00248 -0.00172 -0.00535
N3 -0.00078 0.00024 -0.00108
N4 0.00279 0.00071 0.00896
Al1 0.00031 0.00044 0.00002
Al2 -0.00172 -0.00033 0.00024
Al3 0.00040 0.00284 0.00150
Al4 0.00027 0.00255 -0.00046
Al5 0.05098 -0.00985 -0.03968
Al6 -0.00015 -0.00072 -0.00013
Al7 0.00946 0.00280 0.00033
Al8 0.00074 -0.00156 -0.00137
Al9 -0.00024 -0.00268 0.00145
Al10 0.02600 0.00855 0.02250
Te1 0.00010 -0.00005 0.00028
Te2 0.00120 -0.00443 -0.00084
Te3 -0.00101 -0.00002 -0.00024
Te4 0.00022 -0.00032 -0.00015
Te5 0.00057 -0.00064 0.00010
Te6 0.00011 0.00038 -0.00099
Te7 0.02803 -0.00025 -0.00070
Te8 -0.00039 -0.00061 0.00113
Te9 -0.00017 -0.00036 -0.00012
Te10 0.00014 0.00002 -0.00060
Te11 0.00223 -0.00168 -0.00053
Te12 0.00056 0.00007 0.00006
Te13 0.00017 0.00024 -0.00043
Te14 0.00172 0.00363 0.00027
Te15 0.00072 -0.00089 0.00017
Te16 -0.00056 0.00009 -0.00033
Te17 0.00021 -0.00024 0.00039
Te18 -0.00091 0.00063 0.00183
Te19 -0.12478 0.00131 0.01385
Te20 -0.00007 0.00029 -0.00074
Te21 0.00004 0.00026 -0.00025
Te22 0.00011 0.00075 0.00066
Te23 0.00150 0.00014 -0.00047
Te24 -0.00157 0.00024 -0.00022
Ta1 -0.00112 0.00116 0.00013
Ta2 -0.00001 -0.00013 -0.00051
Ta3 0.00027 0.00042 0.00235
Ta4 -0.00038 0.00067 0.00018
Ta5 0.00066 -0.00110 0.00093
Ta6 0.00078 -0.00086 -0.00110

Te19 moved by -0.01500 -0.00001 0.00000; energy -234438.260232
N1 0.00087 -0.00016 -0.00053
N2 -0.00289 0.00046 0.00645
N3 -0.00071 0.00027 -0.00153
N4 -0.00324 -0.00044 -0.00745
Al1 0.00005 0.00048 0.00016
Al2 0.00134 0.00014 -0.00022
Al3 -0.00063 -0.00179 -0.00005
Al4 -0.00020 -0.00288 0.00096
Al5 -0.04848 0.00952 0.03532
Al6 0.00009 -0.00073 -0.00020
Al7 -0.00890 -0.00337 -0.00021
Al8 -0.00015 0.00176 0.00206
Al9 0.00035 0.00198 -0.00028
Al10 -0.02710 -0.00897 -0.02625
Te1 0.00042 -0.00009 0.00023
Te2 -0.00202 0.00364 0.00051
Te3 -0.00108 -0.00023 0.00008
Te4 0.00003 0.00023 0.00032
Te5 0.00066 -0.00071 0.00011
Te6 0.00015 0.00020 -0.00110
Te7 -0.02797 0.00060 0.00067
Te8 -0.00009 0.00018 -0.00021
Te9 -0.00018 -0.00042 -0.00033
Te10 0.00027 0.00018 -0.00081
Te11 -0.00236 0.00207 0.00045
Te12 -0.00023 0.00007 0.00027
Te13 -0.00029 0.00038 -0.00044
Te14 -0.00198 -0.00353 -0.00021
Te15 0.00071 -0.00090 0.00007
Te16 -0.00046 -0.00001 -0.00005
Te17 0.00016 -0.00030 0.00046
Te18 -0.00004 -0.00037 -0.00087
Te19 0.12423 0.00127 -0.01046
Te20 -0.00002 -0.00027 0.00008
Te21 -0.00008 0.00021 -0.00029
Te22 0.00014 0.00082 0.00064
Te23 -0.00219 0.00081 0.00008
Te24 0.00127 -0.00005 0.00006
Ta1 -0.00129 0.00101 0.00030
Ta2 -0.00008 0.00009 -0.00048
Ta3 0.00040 0.00029 0.00055
Ta4 0.00007 -0.00019 -0.00021
Ta5 0.00053 -0.00112 0.00097
Ta6 0.00093 -0.00016 0.00140

Te19 moved by -0.00109 0.01496 0.00002; energy -234438.260500
N1 0.00105 -0.00001 -0.00043
N2 -0.00095 -0.00471 0.00326
N3 -0.00082 0.00031 -0.00109
N4 0.00079 -0.00437 0.00337
Al1 0.00022 0.00011 -0.00011
Al2 -0.00015 0.00175 0.00085
Al3 -0.00006 0.00096 -0.00191
Al4 0.00200 0.00297 0.00051
Al5 -0.01144 0.01197 0.01025
Al6 -0.00007 -0.00092 -0.00015
Al7 0.00305 0.05394 -0.01743
Al8 0.00018 -0.00011 -0.00120
Al9 -0.00161 0.00270 0.00039
Al10 0.00212 0.01323 0.00329
Te1 0.00049 0.00018 0.00136
Te2 -0.00309 0.00454 0.00030
Te3 -0.00088 0.00042 -0.00009
Te4 0.00028 -0.00002 -0.00046
Te5 0.00068 -0.00074 0.00034
Te6 0.00017 0.00044 -0.00104
Te7 -0.00151 -0.00267 -0.00029
Te8 -0.00031 -0.00057 0.00087
Te9 -0.00011 -0.00013 0.00040
Te10 0.00023 -0.00007 -0.00048
Te11 -0.00519 0.00363 0.00191
Te12 0.00018 -0.00072 -0.00004
Te13 -0.00030 0.00044 0.00023
Te14 0.00186 0.00282 0.00018
Te15 0.00067 -0.00089 -0.00014
Te16 -0.00053 0.00022 -0.00013
Te17 0.00018 -0.00024 0.00046
Te18 0.00001 0.00141 0.00531
Te19 0.00913 -0.08941 -0.00667
Te20 -0.00003 -0.00022 -0.00012
Te21 -0.00005 0.00011 -0.00005
Te22 0.00020 0.00087 0.00070
Te23 0.00324 0.00055 0.00201
Te24 0.00012 0.00231 -0.00399
Ta1 -0.00121 0.00120 0.00011
Ta2 0.00022 -0.00053 -0.00117
Ta3 0.00039 0.00020 0.00029
Ta4 -0.00003 0.00138 0.00091
Ta5 0.00033 -0.00144 0.00049
Ta6 0.00054 -0.00091 -0.00078

Te19 moved by 0.00109 -0.01496 -0.00002; energy -234438.260508
N1 0.00096 -0.00014 -0.00111
N2 0.00049 0.00348 -0.00203
N3 -0.00067 0.00021 -0.00152
N4 -0.00120 0.00465 -0.00174
Al1 0.00014 0.00081 0.00028
Al2 -0.00023 -0.00189 -0.00084
Al3 -0.00018 0.00005 0.00335
Al4 -0.00191 -0.00325 -0.00002
Al5 0.01156 -0.01137 -0.01254
Al6 0.00001 -0.00053 -0.00018
Al7 -0.00215 -0.05066 0.01643
Al8 0.00041 0.00029 0.00188
Al9 0.00170 -0.00336 0.00076
Al10 -0.00188 -0.01290 -0.00570
Te1 0.00003 -0.00031 -0.00083
Te2 0.00221 -0.00525 -0.00061
Te3 -0.00121 -0.00066 -0.00006
Te4 -0.00003 -0.00007 0.00062
Te5 0.00056 -0.00061 -0.00013
Te6 0.00008 0.00015 -0.00105
Te7 0.00165 0.00292 0.00023
Te8 -0.00017 0.00014 0.00007
Te9 -0.00023 -0.00064 -0.00084
Te10 0.00018 0.00027 -0.00091
Te11 0.00509 -0.00326 -0.00201
Te12 0.00015 0.00085 0.00036
Te13 0.00018 0.00019 -0.00110
Te14 -0.00210 -0.00270 -0.00012
Te15 0.00076 -0.00090 0.00039
Te16 -0.00050 -0.00014 -0.00025
Te17 0.00018 -0.00030 0.00039
Te18 -0.00094 -0.00115 -0.00424
Te19 -0.00911 0.08629 0.00754
Te20 -0.00006 0.00024 -0.00053
Te21 0.00001 0.00035 -0.00048
Te22 0.00005 0.00070 0.00060
Te23 -0.00390 0.00039 -0.00241
Te24 -0.00041 -0.00208 0.00373
Ta1 -0.00121 0.00098 0.00031
Ta2 -0.00031 0.00048 0.00018
Ta3 0.00029 0.00050 0.00258
Ta4 -0.00027 -0.00086 -0.00092
Ta5 0.00085 -0.00079 0.00140
Ta6 0.00115 -0.00013 0.00106

Te19 moved by -0.00102 -0.00192 0.01484; energy -234438.260457
N1 0.00110 -0.00017 -0.00056
N2 -0.00636 0.00185 0.00753
N3 -0.00080 0.00026 -0.00120
N4 0.00561 0.00215 0.00845
Al1 0.00013 0.00016 -0.00012
Al2 -0.00014 -0.00099 0.00165
Al3 -0.00107 -0.00336 0.00094
Al4 -0.00108 0.00117 -0.00004
Al5 -0.03543 0.00767 0.03401
Al6 0.00005 -0.00092 -0.00029
Al7 -0.00082 -0.02546 0.01553
Al8 0.00126 -0.00211 -0.00107
Al9 0.00136 0.00188 -0.00047
Al10 0.01990 0.00522 0.02464
Te1 0.00018 0.00029 0.00029
Te2 -0.00139 0.00191 -0.00043
Te3 -0.00098 0.00011 0.00037
Te4 0.00020 0.00058 0.00039
Te5 0.00064 -0.00062 0.00012
Te6 0.00016 0.00029 -0.00124
Te7 -0.00184 0.00068 -0.00479
Te8 -0.00016 -0.00042 0.00111
Te9 -0.00010 -0.00029 0.00002
Te10 0.00018 0.00038 -0.00020
Te11 -0.00111 0.00097 -0.00102
Te12 0.00017 -0.00014 -0.00039
Te13 -0.00001 0.00109 0.00007
Te14 0.00069 0.00205 -0.00035
Te15 0.00066 -0.00099 -0.00019
Te16 -0.00061 0.00026 -0.00026
Te17 0.00012 -0.00024 0.00036
Te18 0.00002 0.00238 0.00636
Te19 0.02030 0.00575 -0.09314
Te20 -0.00045 -0.00015 -0.00005
Te21 -0.00005 0.00030 -0.00038
Te22 0.00019 0.00100 0.00085
Te23 -0.00034 0.00117 -0.00066
Te24 -0.00034 -0.00409 0.00362
Ta1 -0.00129 0.00126 -0.00011
Ta2 0.00021 -0.00028 -0.00062
Ta3 0.00028 0.00022 0.00018
Ta4 -0.00013 0.00126 0.00119
Ta5 0.00047 -0.00135 0.00077
Ta6 0.00062 -0.00076 -0.00084

Te19 moved by 0.00102 0.00192 -0.01484; energy -234438.260459
N1 0.00092 0.00002 -0.00098
N2 0.00603 -0.00311 -0.00646
N3 -0.00070 0.00026 -0.00141
N4 -0.00614 -0.00188 -0.00699
Al1 0.00022 0.00076 0.00029
Al2 -0.00023 0.00081 -0.00165
Al3 0.00085 0.00440 0.00049
Al4 0.00114 -0.00147 0.00049
Al5 0.03683 -0.00773 -0.03661
Al6 -0.00011 -0.00053 -0.00003
Al7 0.00140 0.02547 -0.01519
Al8 -0.00068 0.00231 0.00174
Al9 -0.00125 -0.00258 0.00162
Al10 -0.02020 -0.00527 -0.02707
Te1 0.00034 -0.00043 0.00024
Te2 0.00056 -0.00273 0.00008
Te3 -0.00110 -0.00035 -0.00050
Te4 0.00004 -0.00067 -0.00021
Te5 0.00060 -0.00073 0.00009
Te6 0.00009 0.00030 -0.00085
Te7 0.00199 -0.00035 0.00465
Te8 -0.00031 -0.00001 -0.00019
Te9 -0.00024 -0.00048 -0.00047
Te10 0.00022 -0.00018 -0.00118
Te11 0.00093 -0.00053 0.00095
Te12 0.00015 0.00027 0.00072
Te13 -0.00011 -0.00047 -0.00095
Te14 -0.00097 -0.00199 0.00039
Te15 0.00076 -0.00080 0.00044
Te16 -0.00041 -0.00018 -0.00012
Te17 0.00024 -0.00029 0.00049
Te18 -0.00095 -0.00206 -0.00525
Te19 -0.02067 -0.00463 0.09341
Te20 0.00036 0.00017 -0.00061
Te21 0.00001 0.00017 -0.00016
Te22 0.00006 0.00057 0.00045
Te23 -0.00030 -0.00020 0.00029
Te24 0.00005 0.00437 -0.00387
Ta1 -0.00113 0.00091 0.00053
Ta2 -0.00029 0.00023 -0.00037
Ta3 0.00040 0.00047 0.00269
Ta4 -0.00017 -0.00073 -0.00119
Ta5 0.00071 -0.00088 0.00112
Ta6 0.00107 -0.00028 0.00113

Te20 moved by 0.01500 0.00001 0.00000; energy -234438.260276
N1 0.00154 0.00001 -0.00045
N2 -0.00175 0.00177 -0.00433
N3 -0.00042 0.00104 -0.00103
N4 -0.00030 0.00183 -0.00141
Al1 0.00039 0.00079 -0.00025
Al2 0.00028 -0.00004 0.00008
Al3 -0.00014 -0.00187 0.00060
Al4 0.00188 0.00079 0.00464
Al5 -0.00028 0.00002 -0.00005
Al6 -0.00031 -0.00028 -0.00004
Al7 0.00100 -0.00063 0.00177
Al8 0.00132 -0.00419 0.00148
Al9 0.01209 -0.00071 -0.00957
Al10 0.00008 -0.00003 -0.00071
Te1 0.00074 0.00031 0.00107
Te2 -0.00021 -0.00047 -0.00063
Te3 0.00264 0.00107 0.00013
Te4 0.00037 0.00042 0.00052
Te5 0.00069 -0.00050 0.00031
Te6 0.00041 0.00018 -0.00080
Te7 -0.00012 -0.00001 -0.00033
Te8 0.09536 -0.01112 0.00880
Te9 -0.00026 -0.00047 -0.00021
Te10 0.00150 -0.00250 -0.00075
Te11 -0.00014 0.00065 -0.00010
Te12 0.00127 0.00083 0.00177
Te13 0.00005 0.00187 -0.00003
Te14 -0.00005 -0.00002 -0.00036
Te15 0.00114 0.00082 -0.00204
Te16 -0.00037 -0.00001 -0.00006
Te17 0.00016 0.00337 0.00303
Te18 -0.00037 0.00035 0.00038
Te19 0.00016 0.00042 -0.00049
Te20 -0.11973 0.00895 0.00222
Te21 0.00007 0.00029 -0.00036
Te22 0.00100 0.00140 0.00080
Te23 -0.00017 0.00052 -0.00016
Te24 0.00191 -0.00081 -0.00432
Ta1 -0.00106 0.00042 0.00010
Ta2 -0.00093 -0.00150 -0.00062
Ta3 0.00065 0.00026 0.00145
Ta4 -0.00156 -0.00064 -0.00081
Ta5 0.00085 -0.00184 0.00019
Ta6 0.00060 -0.00077 0.00055

Te20 moved by -0.01500 -0.00001 0.00000; energy -234438.260308
N1 0.00048 -0.00016 -0.00111
N2 0.00138 -0.00301 0.00546
N3 -0.00107 -0.00053 -0.00159
N4 -0.00021 -0.00156 0.00299
Al1 -0.00004 0.00012 0.00043
Al2 -0.00066 -0.00016 -0.00004
Al3 -0.00011 0.00290 0.00084
Al4 -0.00164 -0.00116 -0.00423
Al5 0.00034 0.00036 -0.00219
Al6 0.00026 -0.00117 -0.00028
Al7 -0.00044 0.00034 -0.00173
Al8 -0.00061 0.00448 -0.00086
Al9 -0.01197 0.00001 0.01075
Al10 0.00029 0.00031 -0.00167
Te1 -0.00019 -0.00051 -0.00054
Te2 -0.00063 -0.00033 0.00028
Te3 -0.00479 -0.00136 -0.00028
Te4 -0.00014 -0.00054 -0.00039
Te5 0.00055 -0.00082 -0.00008
Te6 -0.00016 0.00040 -0.00128
Te7 0.00025 0.00034 0.00028
Te8 -0.08979 0.00958 -0.00732
Te9 -0.00008 -0.00030 -0.00024
Te10 -0.00109 0.00275 -0.00065
Te11 0.00000 -0.00022 0.00003
Te12 -0.00097 -0.00068 -0.00154
Te13 -0.00019 -0.00123 -0.00085
Te14 -0.00023 0.00008 0.00042
Te15 0.00027 -0.00263 0.00227
Te16 -0.00066 0.00009 -0.00033
Te17 0.00025 -0.00389 -0.00217
Te18 -0.00056 -0.00009 0.00065
Te19 0.00021 0.00039 0.00033
Te20 0.11334 -0.00793 -0.00337
Te21 -0.00011 0.00017 -0.00018
Te22 -0.00073 0.00018 0.00050
Te23 -0.00050 0.00044 -0.00022
Te24 -0.00223 0.00106 0.00427
Ta1 -0.00134 0.00178 0.00030
Ta2 0.00082 0.00151 -0.00032
Ta3 0.00001 0.00044 0.00144
Ta4 0.00129 0.00115 0.00081
Ta5 0.00034 -0.00038 0.00171
Ta6 0.00110 -0.00025 -0.00026

Te20 moved by -0.00109 0.01496 0.00002; energy -234438.260977
N1 0.00130 -0.00018 0.00008
N2 0.00178 -0.00010 -0.00670
N3 -0.00092 0.00006 -0.00037
N4 0.00015 -0.00130 0.00121
Al1 0.00008 0.00056 0.00025
Al2 0.00083 0.00084 -0.00172
Al3 -0.00030 -0.00147 0.00213
Al4 0.00065 0.00105 -0.00159
Al5 0.00047 0.00040 -0.00060
Al6 0.00008 -0.00088 -0.00001
Al7 0.00011 0.00063 -0.00114
Al8 -0.00291 0.00171 0.00018
Al9 -0.00278 0.00482 -0.00009
Al10 0.00027 0.00032 -0.00136
Te1 -0.00045 0.00054 -0.00023
Te2 -0.00029 -0.00041 0.00140
Te3 -0.00243 0.00017 -0.00090
Te4 0.00011 -0.00029 -0.00062
Te5 0.00051 -0.00069 0.00010
Te6 -0.00009 0.00042 -0.00099
Te7 -0.00012 -0.00016 0.00001
Te8 -0.01713 0.00326 -0.00055
Te9 -0.00015 -0.00032 -0.00019
Te10 -0.00190 0.00238 -0.00125
Te11 -0.00017 0.00036 -0.00022
Te12 0.00100 -0.00028 0.00612
Te13 -0.00090 0.00085 0.00008
Te14 -0.00019 0.00007 0.00083
Te15 0.00261 0.00021 -0.00195
Te16 -0.00039 0.00023 -0.00032
Te17 0.00365 0.00795 0.00624
Te18 -0.00055 0.00022 0.00036
Te19 0.00046 0.00019 -0.00022
Te20 0.01692 -0.02406 0.00033
Te21 -0.00011 0.00047 -0.00028
Te22 0.00124 0.00163 0.00064
Te23 -0.00040 0.00035 -0.00021
Te24 -0.00012 0.00011 0.00256
Ta1 -0.00162 0.00169 0.00016
Ta2 -0.00214 0.00038 -0.00128
Ta3 0.00069 0.00056 0.00010
Ta4 -0.00045 0.00178 0.00077
Ta5 0.00253 -0.00325 -0.00005
Ta6 0.00105 -0.00081 -0.00069

Te20 moved by 0.00109 -0.01496 -0.00002; energy -234438.260978
N1 0.00072 0.00004 -0.00162
N2 -0.00221 -0.00111 0.00780
N3 -0.00056 0.00047 -0.00225
N4 -0.00062 0.00157 0.00034
Al1 0.00030 0.00038 -0.00009
Al2 -0.00120 -0.00103 0.00175
Al3 0.00009 0.00250 -0.00069
Al4 -0.00057 -0.00141 0.00202
Al5 -0.00043 -0.00001 -0.00161
Al6 -0.00015 -0.00053 -0.00034
Al7 0.00044 -0.00093 0.00122
Al8 0.00350 -0.00145 0.00054
Al9 0.00289 -0.00543 0.00089
Al10 0.00010 -0.00004 -0.00099
Te1 0.00099 -0.00069 0.00075
Te2 -0.00054 -0.00038 -0.00174
Te3 0.00036 -0.00040 0.00069
Te4 0.00009 0.00017 0.00072
Te5 0.00072 -0.00065 0.00012
Te6 0.00034 0.00017 -0.00109
Te7 0.00025 0.00048 -0.00007
Te8 0.01656 -0.00343 0.00139
Te9 -0.00020 -0.00045 -0.00026
Te10 0.00229 -0.00213 -0.00017
Te11 0.00003 0.00007 0.00015
Te12 -0.00068 0.00040 -0.00580
Te13 0.00081 -0.00031 -0.00096
Te14 -0.00009 -0.00001 -0.00078
Te15 -0.00115 -0.00203 0.00215
Te16 -0.00064 -0.00015 -0.00006
Te17 -0.00337 -0.00858 -0.00549
Te18 -0.00039 0.00004 0.00066
Te19 -0.00010 0.00061 0.00006
Te20 -0.01680 0.02385 -0.00030
Te21 0.00007 -0.00001 -0.00024
Te22 -0.00097 -0.00002 0.00065
Te23 -0.00027 0.00061 -0.00017
Te24 -0.00019 0.00010 -0.00270
Ta1 -0.00080 0.00051 0.00026
Ta2 0.00197 -0.00041 0.00030
Ta3 -0.00002 0.00013 0.00277
Ta4 0.00009 -0.00132 -0.00077
Ta5 -0.00130 0.00100 0.00201
Ta6 0.00067 -0.00023 0.00098

Te20 moved by -0.00102 -0.00192 0.01484; energy -234438.260352
N1 0.00089 0.00012 -0.00015
N2 -0.00362 -0.00631 0.01216
N3 -0.00037 0.00021 -0.00076
N4 -0.00070 0.00046 -0.00172
Al1 0.00043 0.00089 -0.00066
Al2 0.00119 0.00094 -0.00242
Al3 0.00021 0.00462 0.00236
Al4 0.00197 0.00071 0.00507
Al5 -0.00029 0.00028 -0.00296
Al6 -0.00038 -0.00049 -0.00040
Al7 0.00019 -0.00046 0.00040
Al8 0.00207 -0.00217 0.00299
Al9 -0.00986 -0.00574 0.07655
Al10 -0.00030 0.00024 -0.00065
Te1 -0.00011 -0.00023 -0.00044
Te2 -0.00008 -0.00033 0.00140
Te3 0.00180 -0.00166 -0.00021
Te4 -0.00025 0.00042 0.00017
Te5 0.00063 -0.00117 -0.00032
Te6 0.00031 0.00063 -0.00173
Te7 0.00014 0.00013 0.00041
Te8 -0.00837 0.00116 0.00324
Te9 -0.00035 -0.00036 -0.00022
Te10 0.00054 0.00000 -0.00110
Te11 0.00023 -0.00049 0.00008
Te12 0.00344 0.00298 0.01070
Te13 0.00110 -0.00025 -0.00101
Te14 -0.00024 0.00006 0.00036
Te15 -0.00099 -0.00311 0.00263
Te16 -0.00016 0.00019 -0.00039
Te17 0.00206 0.00451 0.00221
Te18 -0.00057 0.00024 0.00042
Te19 -0.00026 0.00061 0.00025
Te20 0.01028 0.00303 -0.10912
Te21 -0.00002 0.00037 -0.00041
Te22 -0.00049 0.00084 0.00078
Te23 -0.00030 0.00050 -0.00033
Te24 -0.00002 0.00108 -0.00057
Ta1 -0.00123 0.00107 0.00101
Ta2 0.00008 -0.00083 0.00021
Ta3 0.00068 0.00013 0.00023
Ta4 -0.00169 -0.00049 0.00080
Ta5 0.00121 -0.00146 0.00145
Ta6 0.00121 -0.00088 -0.00031

Te20 moved by 0.00102 0.00192 -0.01484; energy -234438.260387
N1 0.00113 -0.00028 -0.00140
N2 0.00314 0.00504 -0.01089
N3 -0.00113 0.00030 -0.00186
N4 0.00024 -0.00018 0.00327
Al1 -0.00010 0.00001 0.00086
Al2 -0.00156 -0.00111 0.00245
Al3 -0.00044 -0.00358 -0.00091
Al4 -0.00190 -0.00109 -0.00465
Al5 0.00034 0.00009 0.00075
Al6 0.00034 -0.00096 0.00007
Al7 0.00038 0.00014 -0.00028
Al8 -0.00148 0.00243 -0.00231
Al9 0.00874 0.00498 -0.07069
Al10 0.00067 0.00003 -0.00171
Te1 0.00063 0.00008 0.00096
Te2 -0.00076 -0.00046 -0.00177
Te3 -0.00392 0.00138 0.00020
Te4 0.00052 -0.00052 -0.00002
Te5 0.00061 -0.00017 0.00054
Te6 -0.00006 -0.00004 -0.00034
Te7 -0.00001 0.00019 -0.00047
Te8 0.00765 -0.00151 -0.00227
Te9 0.00001 -0.00042 -0.00024
Te10 -0.00013 0.00020 -0.00027
Te11 -0.00036 0.00091 -0.00015
Te12 -0.00304 -0.00273 -0.01021
Te13 -0.00122 0.00086 0.00015
Te14 -0.00004 0.00000 -0.00032
Te15 0.00244 0.00133 -0.00248
Te16 -0.00087 -0.00011 0.00000
Te17 -0.00170 -0.00505 -0.00133
Te18 -0.00035 0.00002 0.00059
Te19 0.00062 0.00021 -0.00040
Te20 -0.00901 -0.00316 0.10338
Te21 -0.00002 0.00009 -0.00012
Te22 0.00075 0.00077 0.00054
Te23 -0.00037 0.00047 -0.00006
Te24 -0.00025 -0.00084 0.00034
Ta1 -0.00118 0.00113 -0.00062
Ta2 -0.00018 0.00078 -0.00119
Ta3 -0.00001 0.00057 0.00267
Ta4 0.00142 0.00105 -0.00087
Ta5 -0.00003 -0.00076 0.00044
Ta6 0.00048 -0.00014 0.00061

Te21 moved by 0.01500 0.00001 0.00000; energy -234438.260516
N1 0.00181 0.00140 -0.00469
N2 -0.00023 -0.00060 0.00070
N3 0.00027 -0.00177 0.00293
N4 -0.00023 0.00015 0.00079
Al1 -0.00066 0.00021 0.00003
Al2 0.00035 0.00003 -0.00003
Al3 -0.00009 0.00053 0.00059
Al4 -0.00001 -0.00016 0.00024
Al5 0.00004 0.00021 -0.00122
Al6 0.00278 -0.00073 0.00048
Al7 -0.00042 -0.00004 0.00010
Al8 0.00034 0.00005 0.00032
Al9 0.00005 -0.00040 0.00058
Al10 0.00015 0.00013 -0.00119
Te1 0.00033 -0.00004 0.00032
Te2 0.00209 0.00320 0.00345
Te3 0.00012 0.00021 0.00122
Te4 0.00057 -0.00426 -0.00288
Te5 0.00086 -0.00055 0.00020
Te6 0.00940 -0.00010 -0.00047
Te7 0.00016 0.00014 -0.00004
Te8 -0.00028 -0.00016 0.00042
Te9 0.01738 0.00086 0.00012
Te10 0.00016 -0.00045 -0.00064
Te11 -0.00003 0.00032 -0.00032
Te12 0.00022 0.00004 0.00017
Te13 -0.00033 0.00045 -0.00027
Te14 0.00224 -0.00336 -0.00302
Te15 -0.00014 -0.00184 -0.00037
Te16 0.00206 0.00588 0.00215
Te17 -0.00006 0.00001 0.00005
Te18 0.00029 -0.00014 0.00048
Te19 0.00024 0.00038 -0.00010
Te20 0.00004 -0.00007 -0.00033
Te21 -0.08666 0.00323 -0.00297
Te22 0.00034 0.00147 0.00069
Te23 -0.00045 0.00041 -0.00022
Te24 0.00002 0.00011 -0.00008
Ta1 -0.00078 0.00006 0.00051
Ta2 -0.00094 -0.00126 -0.00106
Ta3 0.02179 0.03008 -0.00943
Ta4 -0.00255 -0.00105 -0.00014
Ta5 0.00108 -0.00096 0.00088
Ta6 0.02872 -0.03164 0.01207

Te21 moved by -0.01500 -0.00001 0.00000; energy -234438.260517
N1 0.00022 -0.00152 0.00320
N2 -0.00019 -0.00064 0.00046
N3 -0.00177 0.00231 -0.00547
N4 -0.00023 0.00014 0.00073
Al1 0.00104 0.00071 0.00019
Al2 -0.00072 -0.00023 0.00003
Al3 -0.00013 0.00053 0.00085
Al4 0.00009 -0.00017 0.00024
Al5 0.00002 0.00017 -0.00103
Al6 -0.00285 -0.00102 -0.00104
Al7 0.00098 -0.00028 -0.00003
Al8 0.00025 0.00017 0.00039
Al9 0.00005 -0.00031 0.00058
Al10 0.00022 0.00015 -0.00116
Te1 0.00020 -0.00009 0.00020
Te2 -0.00291 -0.00402 -0.00381
Te3 -0.00221 -0.00044 -0.00136
Te4 -0.00033 0.00418 0.00302
Te5 0.00038 -0.00079 0.00001
Te6 -0.00912 0.00068 -0.00160
Te7 -0.00003 0.00018 -0.00002
Te8 -0.00020 -0.00027 0.00050
Te9 -0.01783 -0.00170 -0.00059
Te10 0.00024 0.00065 -0.00077
Te11 -0.00011 0.00010 0.00025
Te12 0.00011 0.00011 0.00016
Te13 0.00020 0.00018 -0.00061
Te14 -0.00250 0.00339 0.00306
Te15 0.00156 0.00007 0.00062
Te16 -0.00308 -0.00575 -0.00255
Te17 0.00043 -0.00056 0.00074
Te18 -0.00124 0.00041 0.00054
Te19 0.00012 0.00043 -0.00005
Te20 -0.00013 0.00009 -0.00032
Te21 0.08646 0.00043 0.00177
Te22 -0.00007 0.00012 0.00062
Te23 -0.00022 0.00055 -0.00016
Te24 -0.00032 0.00010 -0.00010
Ta1 -0.00163 0.00209 -0.00005
Ta2 0.00082 0.00117 0.00005
Ta3 -0.02184 -0.03066 0.01269
Ta4 0.00224 0.00152 0.00008
Ta5 0.00011 -0.00129 0.00100
Ta6 -0.02607 0.02910 -0.01127

Te21 moved by -0.00109 0.01496 0.00002; energy -234438.259895
N1 0.00138 -0.00069 -0.00500
N2 -0.00016 -0.00047 0.00079
N3 -0.00197 0.00024 -0.00603
N4 -0.00027 0.00032 0.00096
Al1 -0.00040 0.00236 0.00026
Al2 0.00005 0.00082 0.00038
Al3 -0.00009 0.00037 0.00061
Al4 0.00021 -0.00039 0.00011
Al5 -0.00028 -0.00008 -0.00131
Al6 -0.00161 0.03083 0.03905
Al7 0.00019 0.00017 0.00009
Al8 0.00028 -0.00013 0.00029
Al9 -0.00006 -0.00055 0.00029
Al10 0.00049 -0.00012 -0.00142
Te1 -0.00009 -0.00020 0.00035
Te2 0.00444 0.00366 0.00498
Te3 -0.00271 -0.00117 -0.00186
Te4 -0.00040 0.00561 0.00433
Te5 0.00072 -0.00103 -0.00001
Te6 0.00079 0.00109 -0.00247
Te7 0.00006 0.00056 0.00052
Te8 -0.00027 -0.00014 0.00036
Te9 -0.00166 -0.00331 -0.00068
Te10 0.00040 0.00122 -0.00098
Te11 -0.00002 0.00040 -0.00022
Te12 0.00013 0.00022 0.00069
Te13 0.00025 0.00023 -0.00049
Te14 -0.00507 0.00424 0.00509
Te15 0.00011 -0.00335 0.00241
Te16 0.00444 0.00767 0.00341
Te17 0.00001 -0.00061 0.00284
Te18 -0.00110 0.00226 -0.00080
Te19 0.00020 0.00029 -0.00002
Te20 0.00001 0.00026 -0.00016
Te21 0.00754 -0.16933 -0.01771
Te22 0.00009 0.00040 -0.00023
Te23 -0.00031 0.00068 0.00002
Te24 -0.00018 0.00006 0.00006
Ta1 -0.00289 0.00111 -0.00099
Ta2 0.00170 0.00251 0.00104
Ta3 0.02142 0.05431 -0.01323
Ta4 -0.00011 0.00233 -0.00405
Ta5 -0.00039 0.00103 0.00229
Ta6 -0.02484 0.05635 -0.01359

Te21 moved by 0.00109 -0.01496 -0.00002; energy -234438.259866
N1 0.00061 0.00056 0.00357
N2 -0.00025 -0.00077 0.00036
N3 0.00051 0.00032 0.00354
N4 -0.00020 -0.00003 0.00056
Al1 0.00077 -0.00145 -0.00008
Al2 -0.00042 -0.00102 -0.00038
Al3 -0.00014 0.00069 0.00084
Al4 -0.00013 0.00006 0.00038
Al5 0.00034 0.00046 -0.00093
Al6 0.00157 -0.03098 -0.03743
Al7 0.00036 -0.00048 -0.00001
Al8 0.00031 0.00035 0.00042
Al9 0.00016 -0.00016 0.00088
Al10 -0.00012 0.00040 -0.00093
Te1 0.00062 0.00007 0.00017
Te2 -0.00534 -0.00447 -0.00538
Te3 0.00059 0.00094 0.00170
Te4 0.00062 -0.00559 -0.00410
Te5 0.00051 -0.00031 0.00021
Te6 -0.00052 -0.00057 0.00039
Te7 0.00008 -0.00024 -0.00058
Te8 -0.00021 -0.00028 0.00056
Te9 0.00131 0.00258 0.00021
Te10 0.00002 -0.00102 -0.00041
Te11 -0.00012 0.00003 0.00015
Te12 0.00020 -0.00008 -0.00037
Te13 -0.00038 0.00039 -0.00039
Te14 0.00488 -0.00421 -0.00511
Te15 0.00131 0.00153 -0.00221
Te16 -0.00542 -0.00746 -0.00375
Te17 0.00036 0.00009 -0.00205
Te18 0.00018 -0.00210 0.00183
Te19 0.00016 0.00052 -0.00013
Te20 -0.00010 -0.00024 -0.00051
Te21 -0.00808 0.17305 0.01335
Te22 0.00016 0.00119 0.00154
Te23 -0.00036 0.00028 -0.00040
Te24 -0.00012 0.00015 -0.00024
Ta1 0.00049 0.00108 0.00148
Ta2 -0.00183 -0.00260 -0.00206
Ta3 -0.02223 -0.05575 0.01688
Ta4 -0.00021 -0.00185 0.00409
Ta5 0.00161 -0.00330 -0.00043
Ta6 0.02844 -0.05982 0.01479

Te21 moved by -0.00102 -0.00192 0.01484; energy -234438.260444
N1 0.00090 -0.00088 0.00305
N2 -0.00011 -0.00040 0.00061
N3 0.00050 -0.00230 0.00489
N4 -0.00031 0.00038 0.00084
Al1 0.00033 0.00025 -0.00009
Al2 -0.00021 0.00081 0.00097
Al3 -0.00020 0.00042 0.00058
Al4 0.00031 -0.00052 0.00012
Al5 -0.00027 -0.00001 -0.00135
Al6 -0.00008 0.04006 0.04718
Al7 0.00030 -0.00006 0.00009
Al8 0.00033 -0.00017 0.00028
Al9 -0.00024 -0.00069 0.00053
Al10 0.00044 -0.00005 -0.00143
Te1 0.00013 -0.00018 0.00070
Te2 0.00467 0.00464 0.00405
Te3 -0.00023 0.00043 0.00018
Te4 -0.00049 -0.00008 -0.00033
Te5 0.00065 -0.00059 0.00024
Te6 -0.00126 -0.00106 -0.00115
Te7 0.00016 0.00094 0.00041
Te8 -0.00022 -0.00017 0.00048
Te9 -0.00189 0.00044 -0.00010
Te10 0.00004 -0.00032 -0.00093
Te11 -0.00021 0.00027 0.00045
Te12 0.00018 0.00031 0.00078
Te13 0.00026 0.00000 -0.00011
Te14 -0.00478 0.00482 0.00400
Te15 0.00129 -0.00045 -0.00076
Te16 -0.00104 -0.00080 -0.00099
Te17 0.00035 -0.00137 0.00446
Te18 -0.00060 0.00014 0.00106
Te19 0.00019 0.00064 -0.00017
Te20 -0.00015 -0.00005 -0.00051
Te21 0.00340 0.00604 -0.09558
Te22 0.00017 0.00058 0.00002
Te23 -0.00045 0.00070 -0.00020
Te24 -0.00015 0.00003 -0.00014
Ta1 -0.00148 0.00060 -0.00249
Ta2 0.00180 0.00122 -0.00034
Ta3 -0.01529 -0.02815 0.01591
Ta4 -0.00008 -0.00497 0.00322
Ta5 -0.00151 0.00101 -0.00031
Ta6 0.01483 -0.02148 0.01187

Te21 moved by 0.00102 0.00192 -0.01484; energy -234438.260460
N1 0.00107 0.00070 -0.00447
N2 -0.00031 -0.00086 0.00053
N3 -0.00193 0.00274 -0.00736
N4 -0.00015 -0.00010 0.00067
Al1 0.00002 0.00068 0.00026
Al2 -0.00016 -0.00101 -0.00098
Al3 -0.00003 0.00064 0.00087
Al4 -0.00024 0.00020 0.00038
Al5 0.00033 0.00040 -0.00089
Al6 0.00004 -0.03970 -0.04661
Al7 0.00026 -0.00025 -0.00001
Al8 0.00025 0.00039 0.00043
Al9 0.00034 -0.00001 0.00065
Al10 -0.00008 0.00034 -0.00091
Te1 0.00039 0.00004 -0.00018
Te2 -0.00557 -0.00552 -0.00444
Te3 -0.00186 -0.00066 -0.00033
Te4 0.00075 -0.00004 0.00049
Te5 0.00058 -0.00076 -0.00004
Te6 0.00148 0.00159 -0.00094
Te7 -0.00003 -0.00063 -0.00047
Te8 -0.00026 -0.00026 0.00044
Te9 0.00154 -0.00119 -0.00038
Te10 0.00037 0.00052 -0.00047
Te11 0.00008 0.00016 -0.00055
Te12 0.00015 -0.00017 -0.00047
Te13 -0.00038 0.00062 -0.00077
Te14 0.00458 -0.00484 -0.00400
Te15 0.00014 -0.00134 0.00099
Te16 0.00002 0.00087 0.00062
Te17 0.00002 0.00082 -0.00354
Te18 -0.00033 0.00012 -0.00007
Te19 0.00017 0.00017 0.00001
Te20 0.00006 0.00006 -0.00016
Te21 -0.00333 -0.00666 0.09456
Te22 0.00008 0.00100 0.00127
Te23 -0.00022 0.00026 -0.00019
Te24 -0.00015 0.00018 -0.00003
Ta1 -0.00094 0.00155 0.00294
Ta2 -0.00189 -0.00129 -0.00065
Ta3 0.01573 0.02858 -0.01332
Ta4 -0.00024 0.00535 -0.00316
Ta5 0.00270 -0.00322 0.00219
Ta6 -0.01306 0.02053 -0.01191

Te22 moved by 0.01500 0.00001 0.00000; energy -234438.260585
N1 0.00224 -0.00161 -0.00534
N2 -0.00044 -0.00037 0.00079
N3 -0.00074 0.00128 0.00280
N4 0.00008 0.00014 0.00112
Al1 0.00117 0.00018 0.00059
Al2 -0.00033 -0.00021 -0.00046
Al3 0.00199 0.00011 -0.00016
Al4 -0.00014 -0.00022 0.00011
Al5 -0.00003 0.00015 -0.00132
Al6 -0.00104 -0.00085 0.00035
Al7 0.00050 -0.00039 -0.00012
Al8 -0.00157 -0.00017 -0.00021
Al9 0.00031 -0.00017 0.00066
Al10 0.00020 0.00012 -0.00134
Te1 0.00114 0.00183 0.00235
Te2 -0.00084 -0.00075 0.00031
Te3 -0.00192 0.00146 0.00154
Te4 -0.00007 -0.00053 -0.00045
Te5 0.00071 -0.00067 -0.00015
Te6 -0.00424 0.00069 -0.00119
Te7 0.00009 0.00016 0.00004
Te8 -0.00013 -0.00088 0.00087
Te9 -0.00058 -0.00029 -0.00037
Te10 0.01771 0.00010 -0.00145
Te11 -0.00007 0.00027 0.00015
Te12 0.00022 0.00013 0.00032
Te13 0.00080 -0.00313 -0.00360
Te14 -0.00023 0.00011 0.00023
Te15 0.00838 0.00146 0.00188
Te16 -0.00089 0.00191 0.00017
Te17 0.00705 -0.00027 -0.00027
Te18 -0.00074 0.00025 0.00063
Te19 0.00016 0.00047 0.00000
Te20 0.00082 0.00117 -0.00075
Te21 0.00018 0.00021 -0.00021
Te22 -0.07688 -0.00157 -0.00112
Te23 -0.00036 0.00054 -0.00015
Te24 -0.00019 0.00023 -0.00007
Ta1 0.00017 0.00173 0.00070
Ta2 0.02140 0.00768 -0.01230
Ta3 0.00093 0.00176 0.00362
Ta4 0.00045 0.00058 0.00018
Ta5 0.02373 -0.00971 0.01414
Ta6 0.00097 -0.00293 -0.00250

Te22 moved by -0.01500 -0.00001 0.00000; energy -234438.260589
N1 -0.00023 0.00147 0.00370
N2 0.00003 -0.00091 0.00033
N3 -0.00072 -0.00075 -0.00544
N4 -0.00054 0.00013 0.00039
Al1 -0.00084 0.00072 -0.00039
Al2 -0.00004 0.00004 0.00047
Al3 -0.00224 0.00094 0.00166
Al4 0.00021 -0.00010 0.00037
Al5 0.00008 0.00024 -0.00090
Al6 0.00099 -0.00062 -0.00065
Al7 0.00006 0.00008 0.00021
Al8 0.00217 0.00041 0.00092
Al9 -0.00020 -0.00051 0.00052
Al10 0.00017 0.00016 -0.00099
Te1 -0.00064 -0.00198 -0.00185
Te2 -0.00001 -0.00005 -0.00065
Te3 -0.00021 -0.00172 -0.00173
Te4 0.00034 0.00046 0.00062
Te5 0.00052 -0.00076 0.00035
Te6 0.00449 -0.00015 -0.00083
Te7 0.00004 0.00015 -0.00010
Te8 -0.00035 0.00046 0.00006
Te9 0.00024 -0.00049 -0.00008
Te10 -0.01736 0.00016 0.00006
Te11 -0.00007 0.00015 -0.00023
Te12 0.00010 0.00001 0.00000
Te13 -0.00086 0.00371 0.00267
Te14 -0.00004 -0.00005 -0.00017
Te15 -0.00696 -0.00305 -0.00171
Te16 -0.00015 -0.00183 -0.00056
Te17 -0.00670 0.00000 0.00113
Te18 -0.00019 0.00000 0.00040
Te19 0.00020 0.00033 -0.00016
Te20 -0.00091 -0.00118 0.00009
Te21 -0.00023 0.00024 -0.00032
Te22 0.07733 0.00125 0.00363
Te23 -0.00032 0.00042 -0.00024
Te24 -0.00011 -0.00003 -0.00011
Ta1 -0.00260 0.00033 0.00025
Ta2 -0.02011 -0.00698 0.01060
Ta3 -0.00013 -0.00101 -0.00073
Ta4 -0.00076 -0.00010 -0.00027
Ta5 -0.02408 0.00840 -0.01308
Ta6 0.00063 0.00195 0.00280

Te22 moved by -0.00109 0.01496 0.00002; energy -234438.260471
N1 0.00335 -0.00190 -0.00508
N2 -0.00014 0.00034 0.00233
N3 -0.00286 -0.00092 -0.00759
N4 -0.00025 -0.00045 0.00163
Al1 0.00163 0.00075 0.00178
Al2 -0.00013 -0.00028 -0.00146
Al3 -0.00072 0.00198 0.00061
Al4 -0.00013 -0.00018 -0.00051
Al5 -0.00016 0.00045 -0.00209
Al6 -0.00157 -0.00151 0.00088
Al7 0.00024 -0.00099 -0.00075
Al8 0.00045 0.00146 -0.00032
Al9 0.00025 -0.00094 0.00012
Al10 0.00034 0.00013 -0.00159
Te1 0.00612 0.00370 0.00519
Te2 -0.00104 -0.00082 0.00092
Te3 -0.00086 -0.00083 0.00023
Te4 0.00065 0.00000 -0.00073
Te5 0.00081 0.01424 -0.00959
Te6 -0.00017 -0.00489 0.00732
Te7 0.00007 0.00016 0.00021
Te8 -0.00016 0.00012 0.00065
Te9 0.00009 0.00077 -0.00145
Te10 -0.00186 -0.00331 0.00067
Te11 0.00009 -0.00005 0.00028
Te12 0.00025 0.00014 0.00053
Te13 -0.00774 0.00707 0.00774
Te14 0.00072 -0.00040 0.00139
Te15 0.00647 0.03191 0.02450
Te16 0.00003 0.00362 0.00075
Te17 -0.00031 0.00059 0.00214
Te18 0.00008 -0.00010 0.00032
Te19 0.00015 0.00048 0.00014
Te20 0.00050 0.00079 -0.00013
Te21 0.00063 -0.00012 -0.00048
Te22 0.00476 -0.09332 -0.00831
Te23 -0.00030 0.00061 -0.00019
Te24 -0.00017 0.00025 0.00049
Ta1 -0.00106 0.00262 -0.00812
Ta2 -0.00450 0.01633 -0.00511
Ta3 0.00210 0.00191 0.00362
Ta4 0.00205 0.00070 -0.00272
Ta5 -0.00286 0.01719 -0.00912
Ta6 -0.00483 0.00268 0.00089

Te22 moved by 0.00109 -0.01496 -0.00002; energy -234438.260449
N1 -0.00130 0.00175 0.00352
N2 -0.00027 -0.00158 -0.00120
N3 0.00134 0.00146 0.00490
N4 -0.00022 0.00072 -0.00013
Al1 -0.00131 0.00025 -0.00166
Al2 -0.00024 0.00010 0.00147
Al3 0.00047 -0.00092 0.00089
Al4 0.00020 -0.00014 0.00101
Al5 0.00021 -0.00006 -0.00015
Al6 0.00155 0.00010 -0.00127
Al7 0.00032 0.00068 0.00083
Al8 0.00016 -0.00121 0.00104
Al9 -0.00015 0.00025 0.00108
Al10 0.00003 0.00014 -0.00075
Te1 -0.00550 -0.00379 -0.00458
Te2 0.00020 0.00001 -0.00125
Te3 -0.00124 0.00058 -0.00037
Te4 -0.00040 -0.00008 0.00089
Te5 0.00043 -0.01517 0.00954
Te6 0.00043 0.00546 -0.00935
Te7 0.00006 0.00016 -0.00026
Te8 -0.00031 -0.00058 0.00028
Te9 -0.00044 -0.00155 0.00102
Te10 0.00226 0.00351 -0.00208
Te11 -0.00023 0.00048 -0.00035
Te12 0.00007 0.00000 -0.00020
Te13 0.00747 -0.00635 -0.00847
Te14 -0.00099 0.00045 -0.00134
Te15 -0.00539 -0.03480 -0.02592
Te16 -0.00112 -0.00364 -0.00118
Te17 0.00068 -0.00119 -0.00130
Te18 -0.00102 0.00036 0.00070
Te19 0.00021 0.00033 -0.00030
Te20 -0.00059 -0.00077 -0.00056
Te21 -0.00069 0.00057 -0.00005
Te22 -0.00374 0.09473 0.01187
Te23 -0.00037 0.00036 -0.00020
Te24 -0.00013 -0.00004 -0.00068
Ta1 -0.00135 -0.00040 0.00860
Ta2 0.00459 -0.01608 0.00394
Ta3 -0.00140 -0.00121 -0.00074
Ta4 -0.00236 -0.00025 0.00269
Ta5 0.00350 -0.01893 0.01064
Ta6 0.00656 -0.00370 -0.00052

Te22 moved by -0.00102 -0.00192 0.01484; energy -234438.260200
N1 0.00154 0.00085 0.00594
N2 -0.00024 -0.00007 0.00165
N3 -0.00213 0.00334 0.00257
N4 -0.00026 -0.00014 0.00139
Al1 -0.00052 0.00080 0.00145
Al2 -0.00015 -0.00019 -0.00057
Al3 -0.00048 0.00216 0.00139
Al4 0.00006 -0.00022 -0.00046
Al5 -0.00001 0.00037 -0.00150
Al6 0.00067 -0.00016 0.00081
Al7 0.00022 -0.00049 -0.00032
Al8 0.00038 0.00137 -0.00003
Al9 0.00010 -0.00059 -0.00002
Al10 0.00024 0.00034 -0.00138
Te1 0.00266 0.00191 0.00169
Te2 -0.00071 -0.00048 0.00021
Te3 -0.00210 -0.00109 -0.00054
Te4 0.00053 0.00030 0.00036
Te5 0.00018 -0.00808 0.00069
Te6 0.00036 -0.00407 0.00459
Te7 0.00009 0.00016 0.00011
Te8 -0.00038 -0.00076 0.00090
Te9 -0.00014 -0.00222 0.00088
Te10 -0.00206 0.00015 -0.00009
Te11 -0.00004 0.00003 0.00008
Te12 0.00008 0.00015 0.00070
Te13 -0.00324 0.00435 0.00228
Te14 0.00020 -0.00008 0.00048
Te15 0.00670 0.04021 0.03032
Te16 -0.00126 -0.00151 -0.00103
Te17 -0.00009 0.00145 -0.00082
Te18 -0.00044 0.00110 0.00072
Te19 0.00020 0.00044 0.00009
Te20 -0.00003 -0.00018 -0.00019
Te21 -0.00009 -0.00059 -0.00097
Te22 0.00325 0.00302 -0.12966
Te23 -0.00032 0.00037 -0.00019
Te24 -0.00027 0.00030 0.00013
Ta1 -0.00268 -0.01355 0.06029
Ta2 -0.01247 -0.01216 0.00661
Ta3 -0.00069 -0.00077 0.00274
Ta4 0.00232 0.00055 -0.00028
Ta5 0.00954 -0.01558 0.00648
Ta6 0.00150 -0.00078 0.00249

Te22 moved by 0.00102 0.00192 -0.01484; energy -234438.260156
N1 0.00049 -0.00098 -0.00755
N2 -0.00017 -0.00116 -0.00049
N3 0.00061 -0.00278 -0.00521
N4 -0.00021 0.00043 0.00012
Al1 0.00087 0.00011 -0.00140
Al2 -0.00022 0.00001 0.00060
Al3 0.00023 -0.00108 0.00009
Al4 0.00002 -0.00011 0.00096
Al5 0.00007 0.00001 -0.00075
Al6 -0.00072 -0.00130 -0.00118
Al7 0.00033 0.00019 0.00041
Al8 0.00023 -0.00115 0.00075
Al9 0.00000 -0.00013 0.00120
Al10 0.00013 -0.00007 -0.00096
Te1 -0.00210 -0.00203 -0.00119
Te2 -0.00012 -0.00030 -0.00056
Te3 0.00002 0.00091 0.00039
Te4 -0.00030 -0.00042 -0.00020
Te5 0.00107 0.00667 -0.00029
Te6 -0.00008 0.00472 -0.00675
Te7 0.00005 0.00016 -0.00016
Te8 -0.00011 0.00032 0.00002
Te9 -0.00021 0.00155 -0.00140
Te10 0.00249 0.00009 -0.00137
Te11 -0.00010 0.00039 -0.00015
Te12 0.00024 -0.00001 -0.00036
Te13 0.00312 -0.00372 -0.00321
Te14 -0.00049 0.00015 -0.00044
Te15 -0.00554 -0.04346 -0.03068
Te16 0.00023 0.00156 0.00066
Te17 0.00046 -0.00200 0.00172
Te18 -0.00050 -0.00085 0.00030
Te19 0.00017 0.00037 -0.00025
Te20 -0.00006 0.00019 -0.00046
Te21 0.00004 0.00107 0.00045
Te22 -0.00293 -0.00135 0.13543
Te23 -0.00035 0.00059 -0.00020
Te24 -0.00003 -0.00009 -0.00031
Ta1 0.00031 0.01677 -0.06378
Ta2 0.01279 0.01226 -0.00743
Ta3 0.00135 0.00145 0.00009
Ta4 -0.00264 -0.00014 0.00025
Ta5 -0.00865 0.01340 -0.00446
Ta6 0.00024 -0.00029 -0.00220

Te23 moved by 0.01500 0.00001 0.00000; energy -234438.260315
N1 0.00097 -0.00007 -0.00104
N2 -0.00011 0.00050 -0.00062
N3 -0.00077 0.00008 -0.00131
N4 -0.00179 0.00453 -0.00158
Al1 0.00028 0.00055 0.00003
Al2 -0.00053 -0.00004 -0.00035
Al3 0.00084 0.00102 0.00304
Al4 -0.00005 -0.00113 0.00045
Al5 0.00128 -0.00263 -0.00176
Al6 -0.00008 -0.00065 -0.00020
Al7 0.00157 -0.00181 0.00027
Al8 0.00024 0.00075 0.00262
Al9 -0.00029 -0.00054 0.00065
Al10 0.01183 0.01043 -0.00296
Te1 0.00120 -0.00055 0.00002
Te2 0.00081 -0.00161 0.00072
Te3 -0.00104 -0.00012 -0.00010
Te4 0.00017 -0.00005 -0.00001
Te5 0.00066 -0.00077 0.00025
Te6 0.00025 0.00032 -0.00114
Te7 0.00130 -0.00183 -0.00063
Te8 -0.00028 -0.00008 0.00005
Te9 -0.00014 -0.00030 -0.00016
Te10 0.00019 0.00013 -0.00066
Te11 0.09257 -0.00911 0.00971
Te12 0.00003 0.00047 0.00039
Te13 -0.00002 -0.00063 -0.00124
Te14 0.00065 0.00011 0.00027
Te15 0.00072 -0.00097 0.00017
Te16 -0.00049 0.00004 -0.00015
Te17 0.00025 -0.00027 0.00050
Te18 -0.00053 0.00014 0.00034
Te19 0.00203 0.00416 0.00052
Te20 0.00012 -0.00005 -0.00029
Te21 -0.00014 0.00025 -0.00039
Te22 0.00011 0.00082 0.00067
Te23 -0.11207 -0.00197 -0.00851
Te24 -0.00029 0.00046 -0.00014
Ta1 -0.00114 0.00129 0.00014
Ta2 0.00017 -0.00018 -0.00047
Ta3 0.00036 0.00050 0.00182
Ta4 -0.00016 0.00037 -0.00008
Ta5 0.00067 -0.00085 0.00117
Ta6 0.00062 -0.00073 -0.00001

Te23 moved by -0.01500 -0.00001 0.00000; energy -234438.260294
N1 0.00104 -0.00009 -0.00050
N2 -0.00027 -0.00171 0.00177
N3 -0.00072 0.00044 -0.00130
N4 0.00128 -0.00427 0.00310
Al1 0.00007 0.00036 0.00014
Al2 0.00016 -0.00010 0.00033
Al3 -0.00116 -0.00003 -0.00153
Al4 0.00012 0.00081 0.00004
Al5 -0.00137 0.00297 -0.00051
Al6 0.00002 -0.00080 -0.00013
Al7 -0.00100 0.00148 -0.00018
Al8 0.00036 -0.00054 -0.00193
Al9 0.00039 -0.00017 0.00053
Al10 -0.01154 -0.01020 0.00060
Te1 -0.00069 0.00041 0.00044
Te2 -0.00164 0.00079 -0.00104
Te3 -0.00105 -0.00012 -0.00005
Te4 0.00008 -0.00005 0.00016
Te5 0.00058 -0.00058 -0.00003
Te6 0.00001 0.00027 -0.00095
Te7 -0.00114 0.00206 0.00058
Te8 -0.00020 -0.00035 0.00087
Te9 -0.00021 -0.00046 -0.00030
Te10 0.00022 0.00007 -0.00073
Te11 -0.09871 0.01016 -0.01068
Te12 0.00030 -0.00032 -0.00006
Te13 -0.00008 0.00126 0.00041
Te14 -0.00094 -0.00005 -0.00022
Te15 0.00071 -0.00081 0.00008
Te16 -0.00054 0.00004 -0.00024
Te17 0.00011 -0.00026 0.00036
Te18 -0.00040 0.00012 0.00066
Te19 -0.00165 -0.00327 -0.00065
Te20 -0.00021 0.00007 -0.00037
Te21 0.00010 0.00022 -0.00015
Te22 0.00015 0.00075 0.00063
Te23 0.11764 0.00246 0.00897
Te24 -0.00001 -0.00025 -0.00004
Ta1 -0.00127 0.00089 0.00028
Ta2 -0.00027 0.00016 -0.00051
Ta3 0.00032 0.00020 0.00106
Ta4 -0.00015 0.00011 0.00005
Ta5 0.00051 -0.00139 0.00072
Ta6 0.00108 -0.00030 0.00031

Te23 moved by -0.00109 0.01496 0.00002; energy -234438.260340
N1 0.00076 0.00015 -0.00051
N2 0.00038 -0.00245 0.00078
N3 -0.00062 0.00028 -0.00122
N4 0.00271 0.00849 -0.00422
Al1 0.00015 0.00058 0.00008
Al2 -0.00092 -0.00209 0.00188
Al3 -0.00125 0.00297 -0.00134
Al4 0.00038 -0.00153 0.00038
Al5 -0.00301 0.00432 -0.00034
Al6 -0.00006 -0.00068 -0.00021
Al7 -0.00043 0.00046 0.00027
Al8 0.00004 0.00202 0.00306
Al9 0.00023 0.00009 0.00057
Al10 0.00933 0.07809 -0.01272
Te1 0.00074 -0.00032 0.00093
Te2 -0.00198 0.00096 -0.00081
Te3 -0.00102 -0.00001 -0.00013
Te4 0.00011 -0.00007 0.00007
Te5 0.00065 -0.00077 0.00031
Te6 0.00000 0.00015 -0.00094
Te7 -0.00304 0.01130 0.00169
Te8 -0.00044 -0.00010 -0.00018
Te9 -0.00017 0.00023 -0.00057
Te10 0.00020 0.00004 -0.00078
Te11 -0.00807 0.00798 -0.00115
Te12 0.00026 0.00120 0.00044
Te13 -0.00034 0.00003 -0.00021
Te14 -0.00026 0.00137 0.00057
Te15 0.00075 -0.00078 -0.00031
Te16 -0.00047 0.00003 -0.00018
Te17 0.00018 -0.00033 0.00051
Te18 -0.00045 0.00032 0.00038
Te19 -0.00031 0.00016 0.00057
Te20 -0.00001 -0.00012 -0.00033
Te21 -0.00008 0.00043 -0.00001
Te22 0.00018 0.00091 0.00056
Te23 0.00514 -0.11138 0.01200
Te24 0.00028 0.00013 -0.00014
Ta1 -0.00133 0.00081 0.00059
Ta2 0.00019 -0.00036 -0.00082
Ta3 0.00061 -0.00047 0.00090
Ta4 -0.00023 0.00033 0.00010
Ta5 0.00045 -0.00132 0.00070
Ta6 0.00077 -0.00106 -0.00020

Te23 moved by 0.00109 -0.01496 -0.00002; energy -234438.260346
N1 0.00126 -0.00031 -0.00104
N2 -0.00080 0.00121 0.00037
N3 -0.00087 0.00024 -0.00139
N4 -0.00313 -0.00815 0.00570
Al1 0.00020 0.00033 0.00010
Al2 0.00052 0.00189 -0.00186
Al3 0.00100 -0.00191 0.00283
Al4 -0.00031 0.00122 0.00011
Al5 0.00306 -0.00396 -0.00194
Al6 0.00000 -0.00077 -0.00011
Al7 0.00101 -0.00074 -0.00021
Al8 0.00055 -0.00179 -0.00236
Al9 -0.00011 -0.00080 0.00061
Al10 -0.00772 -0.07344 0.00967
Te1 -0.00021 0.00017 -0.00042
Te2 0.00118 -0.00175 0.00047
Te3 -0.00107 -0.00023 -0.00002
Te4 0.00014 -0.00002 0.00009
Te5 0.00059 -0.00058 -0.00010
Te6 0.00025 0.00044 -0.00116
Te7 0.00309 -0.01070 -0.00164
Te8 -0.00004 -0.00033 0.00109
Te9 -0.00017 -0.00100 0.00012
Te10 0.00021 0.00016 -0.00062
Te11 0.00816 -0.00764 0.00108
Te12 0.00006 -0.00110 -0.00014
Te13 0.00023 0.00059 -0.00066
Te14 -0.00007 -0.00132 -0.00051
Te15 0.00068 -0.00101 0.00056
Te16 -0.00056 0.00005 -0.00020
Te17 0.00018 -0.00020 0.00034
Te18 -0.00048 -0.00005 0.00062
Te19 0.00063 0.00059 -0.00069
Te20 -0.00007 0.00014 -0.00033
Te21 0.00004 0.00004 -0.00052
Te22 0.00007 0.00066 0.00074
Te23 -0.00716 0.10784 -0.01174
Te24 -0.00058 0.00009 -0.00004
Ta1 -0.00109 0.00138 -0.00016
Ta2 -0.00028 0.00033 -0.00016
Ta3 0.00005 0.00118 0.00200
Ta4 -0.00008 0.00015 -0.00012
Ta5 0.00073 -0.00091 0.00120
Ta6 0.00094 0.00003 0.00048

Te23 moved by -0.00102 -0.00192 0.01484; energy -234438.261002
N1 0.00111 0.00004 -0.00064
N2 -0.00077 -0.00099 -0.00021
N3 -0.00095 0.00035 -0.00075
N4 -0.00277 -0.01022 0.00368
Al1 0.00016 0.00051 -0.00022
Al2 -0.00127 -0.00125 0.00019
Al3 0.00296 0.00093 0.00086
Al4 -0.00055 0.00118 0.00049
Al5 -0.00030 -0.00102 0.00054
Al6 0.00006 -0.00062 -0.00037
Al7 0.00072 -0.00095 0.00028
Al8 0.00052 0.00067 -0.00290
Al9 0.00004 -0.00018 0.00090
Al10 -0.00095 -0.01757 0.00764
Te1 0.00077 0.00008 0.00181
Te2 0.00015 -0.00033 0.00082
Te3 -0.00109 -0.00029 -0.00014
Te4 0.00018 -0.00004 0.00006
Te5 0.00066 -0.00067 0.00000
Te6 0.00013 0.00025 -0.00120
Te7 0.00001 0.00354 -0.00070
Te8 -0.00006 -0.00040 0.00096
Te9 -0.00022 -0.00104 0.00066
Te10 0.00021 0.00015 -0.00073
Te11 0.00057 -0.00109 0.00330
Te12 0.00047 0.00014 0.00003
Te13 0.00180 0.00066 0.00332
Te14 -0.00080 0.00063 0.00041
Te15 0.00069 -0.00107 0.00000
Te16 -0.00051 0.00000 -0.00018
Te17 0.00018 -0.00032 0.00054
Te18 -0.00044 -0.00001 0.00040
Te19 -0.00017 0.00233 -0.00042
Te20 -0.00003 0.00001 -0.00047
Te21 -0.00004 0.00041 -0.00027
Te22 0.00016 0.00078 0.00067
Te23 -0.00115 0.02592 -0.01872
Te24 -0.00046 -0.00023 -0.00025
Ta1 -0.00117 0.00106 0.00015
Ta2 0.00002 -0.00044 -0.00102
Ta3 -0.00003 0.00062 0.00150
Ta4 -0.00010 0.00030 0.00040
Ta5 0.00107 -0.00166 -0.00017
Ta6 0.00119 -0.00022 -0.00025

Te23 moved by 0.00102 0.00192 -0.01484; energy -234438.261010
N1 0.00090 -0.00018 -0.00090
N2 0.00036 -0.00025 0.00133
N3 -0.00054 0.00016 -0.00188
N4 0.00234 0.01056 -0.00216
Al1 0.00019 0.00041 0.00039
Al2 0.00090 0.00110 -0.00018
Al3 -0.00317 0.00016 0.00060
Al4 0.00064 -0.00148 0.00000
Al5 0.00035 0.00135 -0.00279
Al6 -0.00013 -0.00082 0.00004
Al7 -0.00015 0.00064 -0.00018
Al8 0.00005 -0.00045 0.00360
Al9 0.00006 -0.00052 0.00027
Al10 0.00135 0.01777 -0.00968
Te1 -0.00025 -0.00022 -0.00126
Te2 -0.00098 -0.00048 -0.00114
Te3 -0.00100 0.00005 -0.00001
Te4 0.00007 -0.00006 0.00009
Te5 0.00058 -0.00068 0.00021
Te6 0.00012 0.00033 -0.00089
Te7 0.00014 -0.00325 0.00063
Te8 -0.00043 -0.00003 -0.00003
Te9 -0.00012 0.00025 -0.00109
Te10 0.00020 0.00004 -0.00067
Te11 -0.00028 0.00140 -0.00317
Te12 -0.00015 0.00000 0.00030
Te13 -0.00197 -0.00005 -0.00438
Te14 0.00051 -0.00058 -0.00036
Te15 0.00074 -0.00072 0.00024
Te16 -0.00052 0.00009 -0.00020
Te17 0.00019 -0.00021 0.00031
Te18 -0.00049 0.00027 0.00062
Te19 0.00054 -0.00149 0.00026
Te20 -0.00006 0.00000 -0.00019
Te21 0.00000 0.00005 -0.00027
Te22 0.00009 0.00080 0.00063
Te23 0.00000 -0.02481 0.01796
Te24 0.00017 0.00044 0.00007
Ta1 -0.00125 0.00110 0.00028
Ta2 -0.00010 0.00038 0.00001
Ta3 0.00071 0.00007 0.00137
Ta4 -0.00021 0.00019 -0.00043
Ta5 0.00011 -0.00056 0.00209
Ta6 0.00052 -0.00081 0.00054

Te24 moved by 0.01500 0.00001 0.00000; energy -234438.260243
N1 0.00090 0.00015 -0.00123
N2 0.00245 -0.00831 0.00063
N3 -0.00085 0.00008 -0.00083
N4 0.00204 0.00525 0.00139
Al1 0.00035 0.00045 0.00006
Al2 -0.00115 -0.00031 0.00030
Al3 0.00045 0.00226 0.00219
Al4 0.04369 0.03495 0.00500
Al5 0.00022 0.00055 -0.00370
Al6 -0.00013 -0.00072 -0.00014
Al7 0.00917 -0.00071 -0.00191
Al8 0.00061 -0.00085 -0.00167
Al9 0.03110 -0.02870 -0.00612
Al10 -0.00005 -0.00056 0.00115
Te1 0.00016 -0.00011 0.00023
Te2 0.00048 -0.00059 -0.00534
Te3 -0.00098 -0.00010 -0.00013
Te4 0.00011 0.00000 0.00012
Te5 0.00053 -0.00054 0.00010
Te6 0.00051 0.00027 -0.00110
Te7 0.00049 0.00025 -0.00005
Te8 0.00169 0.00042 0.00213
Te9 0.00022 -0.00036 -0.00025
Te10 0.00026 0.00026 -0.00107
Te11 -0.00021 -0.00029 0.00049
Te12 0.02816 0.00052 0.00034
Te13 0.00013 0.00024 -0.00030
Te14 0.00065 0.00068 0.00549
Te15 0.00075 -0.00086 0.00027
Te16 -0.00052 -0.00002 -0.00023
Te17 0.00021 -0.00025 0.00044
Te18 -0.00027 0.00018 0.00045
Te19 -0.00124 0.00058 -0.00037
Te20 0.00203 0.00020 -0.00005
Te21 0.00015 0.00022 -0.00026
Te22 0.00008 0.00076 0.00052
Te23 -0.00047 0.00090 -0.00047
Te24 -0.12274 -0.00586 0.00175
Ta1 -0.00096 0.00109 0.00013
Ta2 -0.00006 -0.00029 -0.00043
Ta3 0.00053 0.00008 0.00284
Ta4 -0.00018 0.00030 -0.00006
Ta5 0.00057 -0.00097 0.00096
Ta6 0.00112 -0.00025 -0.00129

Te24 moved by -0.01500 -0.00001 0.00000; energy -234438.260245
N1 0.00111 -0.00030 -0.00031
N2 -0.00288 0.00706 0.00050
N3 -0.00064 0.00044 -0.00178
N4 -0.00250 -0.00499 0.00011
Al1 0.00001 0.00047 0.00011
Al2 0.00079 0.00012 -0.00030
Al3 -0.00068 -0.00122 -0.00076
Al4 -0.04579 -0.03736 -0.00498
Al5 -0.00016 -0.00016 0.00147
Al6 0.00007 -0.00072 -0.00019
Al7 -0.00861 0.00042 0.00169
Al8 -0.00001 0.00107 0.00237
Al9 -0.02939 0.02639 0.00675
Al10 0.00041 0.00083 -0.00351
Te1 0.00037 -0.00003 0.00029
Te2 -0.00133 -0.00019 0.00502
Te3 -0.00111 -0.00014 -0.00002
Te4 0.00014 -0.00010 0.00004
Te5 0.00071 -0.00080 0.00012
Te6 -0.00026 0.00032 -0.00099
Te7 -0.00036 0.00008 -0.00001
Te8 -0.00218 -0.00086 -0.00124
Te9 -0.00056 -0.00041 -0.00021
Te10 0.00015 -0.00007 -0.00033
Te11 0.00007 0.00072 -0.00056
Te12 -0.02785 -0.00036 0.00000
Te13 -0.00025 0.00038 -0.00058
Te14 -0.00094 -0.00060 -0.00544
Te15 0.00067 -0.00093 -0.00003
Te16 -0.00051 0.00010 -0.00015
Te17 0.00015 -0.00028 0.00041
Te18 -0.00066 0.00009 0.00056
Te19 0.00160 0.00025 0.00018
Te20 -0.00210 -0.00018 -0.00062
Te21 -0.00019 0.00025 -0.00028
Te22 0.00017 0.00081 0.00078
Te23 -0.00020 0.00006 0.00008
Te24 0.12302 0.00973 -0.00055
Ta1 -0.00145 0.00108 0.00030
Ta2 -0.00003 0.00025 -0.00056
Ta3 0.00014 0.00062 0.00004
Ta4 -0.00012 0.00019 0.00003
Ta5 0.00062 -0.00126 0.00093
Ta6 0.00057 -0.00078 0.00160

Te24 moved by -0.00109 0.01496 0.00002; energy -234438.260489
N1 0.00106 -0.00020 -0.00022
N2 -0.00684 0.00936 0.00037
N3 -0.00081 0.00025 -0.00078
N4 0.00510 0.00597 0.00170
Al1 0.00016 0.00015 -0.00006
Al2 -0.00003 0.00165 -0.00104
Al3 -0.00122 -0.00181 -0.00166
Al4 0.02988 0.03500 0.00532
Al5 0.00059 0.00017 0.00148
Al6 -0.00001 -0.00090 -0.00021
Al7 -0.00055 0.01053 -0.01716
Al8 0.00099 -0.00068 -0.00293
Al9 -0.02711 0.03414 0.00716
Al10 -0.00052 -0.00058 0.00130
Te1 0.00043 0.00012 0.00105
Te2 -0.00107 -0.00069 0.00444
Te3 -0.00104 -0.00007 -0.00007
Te4 0.00011 -0.00010 0.00017
Te5 0.00065 -0.00069 0.00022
Te6 0.00008 0.00027 -0.00064
Te7 -0.00004 -0.00052 -0.00037
Te8 0.00130 -0.00095 0.00182
Te9 -0.00018 -0.00005 0.00003
Te10 0.00038 0.00013 -0.00117
Te11 -0.00002 0.00083 -0.00040
Te12 -0.00210 -0.00536 0.00070
Te13 -0.00016 0.00077 0.00079
Te14 0.00035 -0.00023 0.00397
Te15 0.00068 -0.00091 -0.00034
Te16 -0.00055 0.00016 -0.00016
Te17 0.00016 -0.00029 0.00042
Te18 -0.00038 0.00059 0.00053
Te19 0.00042 0.00258 -0.00400
Te20 -0.00115 -0.00006 0.00054
Te21 -0.00003 0.00019 -0.00035
Te22 0.00026 0.00094 0.00089
Te23 0.00003 0.00050 -0.00048
Te24 0.00089 -0.09037 0.00010
Ta1 -0.00117 0.00106 0.00037
Ta2 -0.00003 -0.00007 -0.00093
Ta3 -0.00030 0.00054 0.00011
Ta4 -0.00017 0.00026 0.00030
Ta5 0.00055 -0.00113 0.00030
Ta6 0.00139 -0.00050 -0.00107

Te24 moved by 0.00109 -0.01496 -0.00002; energy -234438.260480
N1 0.00095 0.00005 -0.00132
N2 0.00653 -0.01070 0.00078
N3 -0.00068 0.00027 -0.00183
N4 -0.00564 -0.00574 -0.00017
Al1 0.00019 0.00077 0.00023
Al2 -0.00034 -0.00183 0.00107
Al3 0.00100 0.00284 0.00311
Al4 -0.03090 -0.03563 -0.00508
Al5 -0.00051 0.00018 -0.00370
Al6 -0.00005 -0.00054 -0.00011
Al7 0.00111 -0.01053 0.01700
Al8 -0.00041 0.00088 0.00363
Al9 0.02862 -0.03548 -0.00643
Al10 0.00087 0.00084 -0.00365
Te1 0.00009 -0.00025 -0.00052
Te2 0.00023 -0.00012 -0.00477
Te3 -0.00105 -0.00017 -0.00007
Te4 0.00014 0.00001 -0.00002
Te5 0.00059 -0.00065 -0.00001
Te6 0.00017 0.00032 -0.00144
Te7 0.00017 0.00085 0.00031
Te8 -0.00177 0.00052 -0.00089
Te9 -0.00016 -0.00073 -0.00049
Te10 0.00003 0.00006 -0.00023
Te11 -0.00012 -0.00040 0.00033
Te12 0.00239 0.00542 -0.00037
Te13 0.00004 -0.00015 -0.00166
Te14 -0.00062 0.00029 -0.00393
Te15 0.00075 -0.00088 0.00059
Te16 -0.00048 -0.00008 -0.00022
Te17 0.00020 -0.00024 0.00043
Te18 -0.00055 -0.00033 0.00049
Te19 -0.00007 -0.00180 0.00389
Te20 0.00104 0.00009 -0.00121
Te21 -0.00001 0.00027 -0.00019
Te22 -0.00001 0.00063 0.00041
Te23 -0.00070 0.00047 0.00009
Te24 -0.00152 0.09160 0.00055
Ta1 -0.00124 0.00112 0.00005
Ta2 -0.00005 0.00003 -0.00006
Ta3 0.00097 0.00015 0.00278
Ta4 -0.00013 0.00023 -0.00033
Ta5 0.00063 -0.00110 0.00159
Ta6 0.00031 -0.00053 0.00137

Te24 moved by -0.00102 -0.00192 0.01484; energy -234438.260441
N1 0.00104 -0.00029 -0.00017
N2 0.00015 -0.00011 -0.00444
N3 -0.00073 -0.00013 -0.00090
N4 -0.00128 -0.00007 -0.00373
Al1 0.00021 0.00009 -0.00032
Al2 -0.00008 0.00012 0.00159
Al3 0.00016 -0.00053 0.00153
Al4 -0.00277 -0.00129 0.00872
Al5 -0.00202 0.00073 0.00168
Al6 -0.00006 -0.00097 -0.00070
Al7 -0.00209 -0.01642 0.06470
Al8 0.00009 -0.00180 0.00233
Al9 -0.00206 0.00290 0.01261
Al10 0.00196 0.00059 0.00089
Te1 0.00006 0.00046 0.00008
Te2 -0.00131 -0.00007 0.00438
Te3 -0.00117 -0.00098 0.00037
Te4 0.00035 0.00008 0.00030
Te5 0.00060 -0.00051 0.00021
Te6 0.00001 0.00026 -0.00094
Te7 0.00001 0.00002 -0.00062
Te8 0.00442 0.00228 0.00351
Te9 -0.00013 0.00007 0.00036
Te10 -0.00033 0.00005 0.00095
Te11 0.00003 0.00039 -0.00038
Te12 -0.00214 0.00089 -0.00280
Te13 0.00020 0.00069 -0.00076
Te14 0.00083 0.00079 0.00495
Te15 0.00077 -0.00097 -0.00072
Te16 -0.00048 0.00017 -0.00003
Te17 -0.00004 -0.00049 0.00027
Te18 -0.00056 0.00032 0.00005
Te19 0.00012 -0.00378 0.00372
Te20 -0.00431 0.00229 -0.00092
Te21 -0.00002 0.00038 -0.00029
Te22 0.00013 0.00135 0.00092
Te23 -0.00042 0.00040 -0.00030
Te24 0.01029 0.01259 -0.09605
Ta1 -0.00127 0.00137 0.00018
Ta2 -0.00008 -0.00026 -0.00068
Ta3 -0.00013 0.00066 -0.00029
Ta4 -0.00001 0.00064 0.00116
Ta5 0.00063 -0.00157 0.00122
Ta6 0.00144 -0.00033 -0.00163

Te24 moved by 0.00102 0.00192 -0.01484; energy -234438.260466
N1 0.00097 0.00014 -0.00138
N2 -0.00061 -0.00102 0.00556
N3 -0.00076 0.00065 -0.00172
N4 0.00084 0.00041 0.00523
Al1 0.00015 0.00083 0.00049
Al2 -0.00028 -0.00030 -0.00156
Al3 -0.00039 0.00155 -0.00010
Al4 0.00311 0.00120 -0.00813
Al5 0.00206 -0.00035 -0.00387
Al6 0.00000 -0.00048 0.00037
Al7 0.00248 0.01531 -0.06032
Al8 0.00051 0.00201 -0.00166
Al9 0.00217 -0.00355 -0.01135
Al10 -0.00158 -0.00032 -0.00319
Te1 0.00047 -0.00060 0.00045
Te2 0.00045 -0.00070 -0.00464
Te3 -0.00092 0.00074 -0.00052
Te4 -0.00010 -0.00018 -0.00015
Te5 0.00064 -0.00083 0.00001
Te6 0.00024 0.00033 -0.00116
Te7 0.00012 0.00031 0.00056
Te8 -0.00492 -0.00275 -0.00262
Te9 -0.00022 -0.00085 -0.00082
Te10 0.00076 0.00018 -0.00242
Te11 -0.00017 0.00005 0.00030
Te12 0.00244 -0.00076 0.00307
Te13 -0.00032 -0.00006 -0.00011
Te14 -0.00108 -0.00069 -0.00486
Te15 0.00065 -0.00081 0.00097
Te16 -0.00055 -0.00008 -0.00035
Te17 0.00040 -0.00004 0.00058
Te18 -0.00038 -0.00005 0.00097
Te19 0.00023 0.00450 -0.00381
Te20 0.00424 -0.00230 0.00025
Te21 -0.00002 0.00007 -0.00024
Te22 0.00012 0.00022 0.00037
Te23 -0.00025 0.00057 -0.00009
Te24 -0.01067 -0.01193 0.09135
Ta1 -0.00114 0.00081 0.00024
Ta2 -0.00001 0.00022 -0.00030
Ta3 0.00081 0.00004 0.00318
Ta4 -0.00030 -0.00015 -0.00119
Ta5 0.00056 -0.00065 0.00066
Ta6 0.00026 -0.00070 0.00195

Ta1 moved by 0.01500 0.00001 0.00000; energy -234438.259840
N1 0.04754 -0.00174 -0.00013
N2 0.00006 -0.00075 0.00065
N3 0.05145 -0.01738 -0.00340
N4 -0.00028 -0.00002 0.00098
Al1 0.00071 0.00160 -0.00043
Al2 0.00087 -0.00002 -0.00019
Al3 -0.00025 0.00044 0.00056
Al4 0.00003 -0.00043 0.00037
Al5 -0.00019 0.00025 -0.00107
Al6 0.00099 -0.00009 -0.00057
Al7 -0.00083 -0.00030 0.00005
Al8 0.00022 0.00015 0.00047
Al9 -0.00010 -0.00054 0.00062
Al10 0.00043 0.00016 -0.00117
Te1 0.00123 0.00002 0.00027
Te2 0.00173 0.00062 -0.00147
Te3 0.00176 0.00129 -0.00052
Te4 -0.00002 -0.00076 -0.00003
Te5 0.00227 -0.00316 -0.00175
Te6 0.01081 0.00040 -0.00028
Te7 -0.00014 0.00030 0.00012
Te8 -0.00016 -0.00033 -0.00021
Te9 0.00456 -0.00041 -0.00017
Te10 -0.00087 -0.00061 -0.00086
Te11 -0.00011 0.00019 0.00003
Te12 0.00021 0.00005 0.00008
Te13 0.00074 0.00033 -0.00026
Te14 0.00211 -0.00076 0.00078
Te15 0.00143 0.01230 -0.00277
Te16 0.00016 -0.00022 0.00039
Te17 0.00011 -0.00090 0.00100
Te18 0.00034 -0.00082 0.00055
Te19 0.00027 0.00041 -0.00015
Te20 0.00009 -0.00039 -0.00041
Te21 0.00039 -0.00136 -0.00062
Te22 0.00156 0.00105 -0.00100
Te23 -0.00027 0.00036 -0.00016
Te24 0.00010 0.00016 -0.00013
Ta1 -0.17452 -0.00028 0.00063
Ta2 0.01325 0.01305 0.04059
Ta3 0.00408 -0.00715 -0.03899
Ta4 0.01056 0.00001 0.00061
Ta5 0.01346 -0.00746 -0.03222
Ta6 0.00422 0.01272 0.04023

Ta1 moved by -0.01500 -0.00001 0.00000; energy -234438.259889
N1 -0.03948 0.00161 -0.00152
N2 -0.00047 -0.00053 0.00049
N3 -0.05879 0.01897 0.00038
N4 -0.00019 0.00028 0.00057
Al1 -0.00038 -0.00055 0.00058
Al2 -0.00123 -0.00018 0.00018
Al3 0.00002 0.00064 0.00092
Al4 0.00005 0.00008 0.00010
Al5 0.00023 0.00013 -0.00116
Al6 -0.00105 -0.00132 0.00018
Al7 0.00138 -0.00005 0.00004
Al8 0.00038 0.00012 0.00024
Al9 0.00020 -0.00016 0.00053
Al10 -0.00005 0.00013 -0.00117
Te1 -0.00072 -0.00020 0.00020
Te2 -0.00257 -0.00141 0.00118
Te3 -0.00385 -0.00156 0.00035
Te4 0.00026 0.00067 0.00025
Te5 -0.00107 0.00130 0.00171
Te6 -0.01054 0.00022 -0.00128
Te7 0.00027 0.00004 -0.00016
Te8 -0.00030 -0.00011 0.00110
Te9 -0.00488 -0.00077 0.00025
Te10 0.00127 0.00070 -0.00056
Te11 -0.00003 0.00024 -0.00009
Te12 0.00011 0.00009 0.00024
Te13 -0.00085 0.00024 -0.00067
Te14 -0.00238 0.00083 -0.00065
Te15 -0.00023 -0.01428 0.00291
Te16 -0.00116 0.00030 -0.00074
Te17 0.00022 0.00042 -0.00032
Te18 -0.00123 0.00091 0.00049
Te19 0.00010 0.00040 -0.00001
Te20 -0.00019 0.00041 -0.00028
Te21 -0.00045 0.00197 0.00030
Te22 -0.00122 0.00055 0.00178
Te23 -0.00040 0.00059 -0.00022
Te24 -0.00039 0.00006 -0.00004
Ta1 0.17243 0.00162 0.00024
Ta2 -0.01224 -0.01249 -0.04004
Ta3 -0.00233 0.00788 0.04032
Ta4 -0.01069 0.00029 -0.00054
Ta5 -0.01352 0.00572 0.03556
Ta6 -0.00403 -0.01382 -0.04163

Ta1 moved by -0.00109 0.01496 0.00002; energy -234438.259697
N1 -0.00320 0.00345 0.00044
N2 -0.00028 -0.00088 0.00138
N3 -0.01165 0.00499 -0.00191
N4 -0.00028 -0.00033 0.00164
Al1 -0.00007 0.01006 -0.00265
Al2 -0.00020 -0.00004 0.00021
Al3 -0.00008 0.00168 0.00037
Al4 -0.00007 -0.00028 -0.00034
Al5 -0.00023 0.00031 -0.00151
Al6 0.00021 0.00017 -0.00051
Al7 0.00035 0.00034 -0.00023
Al8 0.00035 0.00091 0.00070
Al9 0.00021 -0.00036 -0.00004
Al10 0.00042 0.00036 -0.00143
Te1 -0.00045 -0.00071 -0.00094
Te2 0.00004 -0.00049 -0.00048
Te3 -0.00177 0.00361 -0.00013
Te4 -0.00127 -0.00121 0.00039
Te5 0.00011 0.04288 0.01983
Te6 -0.00196 0.02505 0.03111
Te7 0.00019 0.00067 0.00096
Te8 0.00063 0.00040 0.00089
Te9 -0.00103 0.01228 -0.01158
Te10 -0.00054 -0.00209 -0.00316
Te11 -0.00031 0.00017 -0.00016
Te12 0.00017 0.00009 0.00031
Te13 0.00035 -0.00061 -0.00122
Te14 -0.00110 0.00012 -0.00035
Te15 0.00514 0.09402 -0.02851
Te16 0.00001 -0.00108 0.00246
Te17 -0.00010 0.00032 -0.00035
Te18 -0.00197 0.00101 0.00362
Te19 0.00025 0.00052 0.00012
Te20 -0.00072 0.00058 -0.00033
Te21 -0.00106 0.00030 -0.00080
Te22 0.00074 0.00226 -0.01396
Te23 -0.00015 0.00022 -0.00024
Te24 -0.00016 0.00007 0.00020
Ta1 0.01107 -0.19539 -0.00958
Ta2 0.01069 0.00257 0.01015
Ta3 0.00456 -0.00185 -0.00273
Ta4 0.00066 -0.00365 0.00134
Ta5 -0.00717 0.00377 0.01499
Ta6 -0.00034 -0.00421 -0.00798

Ta1 moved by 0.00109 -0.01496 -0.00002; energy -234438.259639
N1 0.00462 -0.00399 -0.00191
N2 -0.00013 -0.00039 -0.00027
N3 0.01110 -0.00549 -0.00049
N4 -0.00019 0.00060 -0.00015
Al1 0.00046 -0.00913 0.00275
Al2 -0.00017 -0.00017 -0.00023
Al3 -0.00016 -0.00062 0.00112
Al4 0.00014 -0.00003 0.00083
Al5 0.00030 0.00008 -0.00072
Al6 -0.00030 -0.00164 0.00019
Al7 0.00021 -0.00068 0.00030
Al8 0.00025 -0.00066 0.00002
Al9 -0.00010 -0.00033 0.00122
Al10 -0.00007 -0.00008 -0.00091
Te1 0.00096 0.00056 0.00143
Te2 -0.00090 -0.00032 0.00019
Te3 -0.00016 -0.00382 -0.00001
Te4 0.00151 0.00110 -0.00024
Te5 0.00113 -0.04171 -0.01817
Te6 0.00224 -0.02551 -0.03433
Te7 -0.00006 -0.00037 -0.00104
Te8 -0.00112 -0.00082 0.00004
Te9 0.00070 -0.01221 0.01028
Te10 0.00097 0.00221 0.00174
Te11 0.00018 0.00025 0.00008
Te12 0.00015 0.00005 0.00003
Te13 -0.00043 0.00119 0.00027
Te14 0.00085 -0.00006 0.00045
Te15 -0.00508 -0.10238 0.03074
Te16 -0.00099 0.00130 -0.00284
Te17 0.00042 -0.00078 0.00121
Te18 0.00110 -0.00078 -0.00253
Te19 0.00011 0.00029 -0.00028
Te20 0.00066 -0.00056 -0.00032
Te21 0.00103 0.00018 0.00026
Te22 -0.00047 -0.00084 0.01568
Te23 -0.00053 0.00074 -0.00016
Te24 -0.00014 0.00014 -0.00037
Ta1 -0.01240 0.20333 0.00771
Ta2 -0.01099 -0.00273 -0.01134
Ta3 -0.00395 0.00277 0.00584
Ta4 -0.00138 0.00406 -0.00136
Ta5 0.00854 -0.00603 -0.01295
Ta6 0.00209 0.00326 0.00823

Ta1 moved by -0.00102 -0.00192 0.01484; energy -234438.259296
N1 -0.00679 -0.00076 -0.00359
N2 -0.00009 -0.00016 0.00076
N3 0.00084 -0.00128 -0.00572
N4 -0.00029 0.00057 0.00063
Al1 0.00053 -0.00553 -0.00741
Al2 -0.00039 -0.00024 -0.00059
Al3 -0.00035 0.00022 0.00066
Al4 0.00008 -0.00049 0.00040
Al5 -0.00035 -0.00009 -0.00125
Al6 -0.00031 -0.00145 0.00115
Al7 0.00051 -0.00095 0.00021
Al8 0.00027 -0.00044 0.00030
Al9 0.00011 -0.00082 0.00042
Al10 0.00054 -0.00034 -0.00137
Te1 0.00111 0.00013 0.00051
Te2 -0.00216 -0.00014 0.00050
Te3 -0.00127 -0.00156 0.00012
Te4 0.00047 0.00056 0.00116
Te5 0.00184 0.00848 0.02249
Te6 -0.00635 0.02293 0.04918
Te7 0.00014 0.00047 0.00041
Te8 -0.00057 -0.00043 0.00079
Te9 -0.00127 -0.00926 0.02816
Te10 0.00146 -0.00339 -0.00034
Te11 0.00015 0.00033 0.00007
Te12 0.00014 0.00002 0.00014
Te13 -0.00080 0.00041 -0.00042
Te14 0.00082 0.00058 -0.00018
Te15 -0.00058 -0.04334 0.01419
Te16 -0.00056 0.00130 0.00084
Te17 0.00081 0.00045 -0.00244
Te18 -0.00041 0.00241 -0.00375
Te19 0.00008 0.00028 -0.00044
Te20 -0.00006 -0.00010 0.00049
Te21 0.00037 -0.00087 -0.00304
Te22 0.00017 -0.00847 0.06577
Te23 -0.00043 0.00089 -0.00022
Te24 -0.00025 0.00026 -0.00013
Ta1 0.01100 0.01933 -0.24908
Ta2 0.00152 0.00436 0.01422
Ta3 -0.00069 0.00555 0.02884
Ta4 -0.00115 0.00548 0.00019
Ta5 -0.00650 0.00517 0.01981
Ta6 0.00867 -0.00008 0.02757

Ta1 moved by 0.00102 0.00192 -0.01484; energy -234438.259298
N1 0.00761 0.00029 0.00237
N2 -0.00034 -0.00112 0.00038
N3 -0.00100 0.00126 0.00331
N4 -0.00017 -0.00029 0.00090
Al1 -0.00016 0.00633 0.00767
Al2 0.00002 0.00005 0.00064
Al3 0.00012 0.00087 0.00081
Al4 -0.00001 0.00017 0.00006
Al5 0.00043 0.00047 -0.00098
Al6 0.00023 0.00000 -0.00141
Al7 0.00005 0.00066 -0.00013
Al8 0.00032 0.00070 0.00038
Al9 0.00000 0.00012 0.00075
Al10 -0.00019 0.00061 -0.00098
Te1 -0.00063 -0.00030 -0.00005
Te2 0.00133 -0.00064 -0.00082
Te3 -0.00076 0.00141 -0.00024
Te4 -0.00029 -0.00068 -0.00105
Te5 -0.00060 -0.00890 -0.02167
Te6 0.00675 -0.02385 -0.05329
Te7 -0.00001 -0.00016 -0.00048
Te8 0.00008 0.00001 0.00016
Te9 0.00093 0.01003 -0.03104
Te10 -0.00103 0.00353 -0.00109
Te11 -0.00029 0.00009 -0.00015
Te12 0.00018 0.00012 0.00019
Te13 0.00073 0.00015 -0.00054
Te14 -0.00110 -0.00049 0.00024
Te15 0.00169 0.04035 -0.01336
Te16 -0.00044 -0.00117 -0.00124
Te17 -0.00043 -0.00099 0.00330
Te18 -0.00056 -0.00217 0.00486
Te19 0.00028 0.00053 0.00028
Te20 -0.00002 0.00010 -0.00113
Te21 -0.00039 0.00129 0.00246
Te22 0.00010 0.00873 -0.06020
Te23 -0.00023 0.00007 -0.00018
Te24 -0.00005 -0.00005 -0.00004
Ta1 -0.01325 -0.01548 0.24850
Ta2 -0.00105 -0.00399 -0.01481
Ta3 0.00162 -0.00479 -0.02682
Ta4 0.00078 -0.00520 -0.00019
Ta5 0.00699 -0.00688 -0.01734
Ta6 -0.00725 -0.00079 -0.02805

Ta2 moved by 0.01500 0.00001 0.00000; energy -234438.259652
N1 0.02918 -0.00127 0.01374
N2 -0.00008 0.00009 0.00090
N3 0.00578 -0.00547 -0.00804
N4 0.00061 -0.00095 0.00043
Al1 -0.00263 -0.00332 0.00640
Al2 -0.00060 -0.00013 0.00013
Al3 -0.00070 0.00026 0.00170
Al4 -0.00017 0.00052 -0.00080
Al5 0.00027 -0.00007 -0.00128
Al6 0.00091 0.00256 -0.00678
Al7 0.00063 -0.00009 0.00039
Al8 -0.00181 0.00110 -0.00242
Al9 0.00005 -0.00095 0.00113
Al10 -0.00010 -0.00034 -0.00068
Te1 0.00778 -0.00427 -0.00277
Te2 -0.00059 -0.00024 0.00001
Te3 -0.00170 -0.00321 -0.00141
Te4 0.00034 0.00095 0.00037
Te5 0.02240 -0.00827 -0.00190
Te6 -0.00041 0.00281 -0.00167
Te7 0.00017 0.00025 0.00002
Te8 -0.00076 0.00020 0.00174
Te9 -0.00097 -0.00148 -0.00099
Te10 0.04347 -0.03175 0.01982
Te11 0.00005 0.00026 0.00037
Te12 0.00019 0.00014 0.00023
Te13 0.00056 0.00135 0.00085
Te14 -0.00074 0.00032 -0.00069
Te15 0.00023 0.00329 0.01098
Te16 -0.00258 -0.00029 -0.00090
Te17 0.03403 0.03740 -0.00230
Te18 -0.00254 0.00076 -0.00110
Te19 0.00022 0.00068 0.00021
Te20 -0.00093 -0.00212 -0.00054
Te21 -0.00091 0.00194 0.00178
Te22 0.02015 -0.00256 -0.01089
Te23 -0.00011 0.00073 -0.00009
Te24 -0.00016 0.00012 -0.00013
Ta1 0.01145 0.01284 0.00388
Ta2 -0.20210 0.01689 -0.01497
Ta3 -0.00528 -0.00059 -0.00130
Ta4 0.01140 -0.01691 -0.00779
Ta5 0.02238 -0.00111 0.00233
Ta6 0.01367 -0.00008 0.00206

Ta2 moved by -0.01500 -0.00001 0.00000; energy -234438.259654
N1 -0.02739 0.00127 -0.01446
N2 -0.00034 -0.00136 0.00023
N3 -0.00705 0.00574 0.00525
N4 -0.00107 0.00123 0.00108
Al1 0.00295 0.00430 -0.00623
Al2 0.00024 -0.00006 -0.00011
Al3 0.00046 0.00081 -0.00026
Al4 0.00025 -0.00086 0.00130
Al5 -0.00021 0.00046 -0.00094
Al6 -0.00094 -0.00402 0.00638
Al7 -0.00008 -0.00023 -0.00029
Al8 0.00240 -0.00088 0.00315
Al9 0.00005 0.00025 0.00004
Al10 0.00046 0.00062 -0.00165
Te1 -0.00720 0.00401 0.00313
Te2 -0.00026 -0.00052 -0.00035
Te3 -0.00041 0.00301 0.00138
Te4 -0.00008 -0.00108 -0.00022
Te5 -0.02249 0.00785 0.00185
Te6 0.00060 -0.00249 -0.00045
Te7 -0.00003 0.00007 -0.00009
Te8 0.00028 -0.00065 -0.00086
Te9 0.00058 0.00070 0.00061
Te10 -0.04189 0.02987 -0.02009
Te11 -0.00019 0.00017 -0.00045
Te12 0.00013 0.00000 0.00008
Te13 -0.00061 -0.00076 -0.00176
Te14 0.00048 -0.00027 0.00076
Te15 0.00117 -0.00527 -0.01090
Te16 0.00157 0.00040 0.00051
Te17 -0.03264 -0.03622 0.00299
Te18 0.00145 -0.00053 0.00209
Te19 0.00015 0.00014 -0.00036
Te20 0.00082 0.00213 -0.00013
Te21 0.00086 -0.00147 -0.00227
Te22 -0.02138 0.00347 0.01260
Te23 -0.00055 0.00023 -0.00031
Te24 -0.00014 0.00010 -0.00006
Ta1 -0.01406 -0.01074 -0.00352
Ta2 0.20110 -0.01609 0.01344
Ta3 0.00650 0.00132 0.00408
Ta4 -0.01099 0.01685 0.00716
Ta5 -0.02031 -0.00081 -0.00066
Ta6 -0.01222 -0.00069 -0.00167

Ta2 moved by -0.00109 0.01496 0.00002; energy -234438.259434
N1 -0.00666 0.02383 0.04721
N2 -0.00068 -0.00137 -0.00038
N3 -0.00170 0.00866 -0.00375
N4 -0.00002 -0.00049 0.00024
Al1 0.00170 0.00310 -0.00323
Al2 -0.00109 0.00021 0.00071
Al3 0.00495 0.00258 0.00243
Al4 0.00032 0.00013 0.00082
Al5 -0.00012 0.00072 -0.00018
Al6 -0.00162 0.00472 -0.00661
Al7 0.00123 -0.00013 0.00055
Al8 -0.00308 0.00282 0.00188
Al9 -0.00027 0.00014 0.00136
Al10 0.00026 0.00094 -0.00033
Te1 -0.00287 -0.00092 -0.00341
Te2 -0.00125 -0.00021 0.00031
Te3 -0.00212 0.00782 0.00256
Te4 -0.00004 -0.00299 0.00010
Te5 -0.01484 0.01970 -0.00306
Te6 -0.00176 -0.00014 0.00020
Te7 0.00009 -0.00009 -0.00034
Te8 0.00068 -0.00027 -0.00041
Te9 -0.00175 0.00065 0.00083
Te10 -0.04737 0.06134 -0.03530
Te11 -0.00046 0.00018 -0.00013
Te12 0.00033 -0.00020 -0.00043
Te13 0.00030 0.00081 -0.00072
Te14 -0.00016 0.00002 -0.00124
Te15 0.00321 0.00170 -0.00043
Te16 -0.00110 -0.00141 0.00096
Te17 0.04368 0.06871 -0.01105
Te18 -0.00029 -0.00035 0.00312
Te19 0.00007 -0.00013 -0.00043
Te20 -0.00150 0.00043 -0.00122
Te21 -0.00115 0.00262 0.00107
Te22 0.00563 0.01757 -0.00809
Te23 -0.00052 0.00010 -0.00067
Te24 -0.00042 0.00003 -0.00037
Ta1 0.01083 0.00374 0.00551
Ta2 0.02890 -0.22924 -0.01405
Ta3 0.00485 -0.00177 0.00588
Ta4 -0.00883 0.02259 0.00603
Ta5 -0.00466 -0.00859 0.00578
Ta6 -0.00070 -0.00756 0.00827

Ta2 moved by 0.00109 -0.01496 -0.00002; energy -234438.259435
N1 0.00877 -0.02439 -0.04968
N2 0.00026 0.00012 0.00150
N3 0.00007 -0.00785 0.00124
N4 -0.00043 0.00075 0.00124
Al1 -0.00143 -0.00211 0.00342
Al2 0.00071 -0.00038 -0.00066
Al3 -0.00511 -0.00148 -0.00091
Al4 -0.00023 -0.00045 -0.00033
Al5 0.00018 -0.00034 -0.00204
Al6 0.00156 -0.00604 0.00605
Al7 -0.00067 -0.00016 -0.00045
Al8 0.00359 -0.00252 -0.00114
Al9 0.00035 -0.00085 -0.00016
Al10 0.00010 -0.00066 -0.00199
Te1 0.00345 0.00061 0.00369
Te2 0.00045 -0.00059 -0.00068
Te3 -0.00008 -0.00815 -0.00274
Te4 0.00037 0.00288 0.00011
Te5 0.01535 -0.02029 0.00292
Te6 0.00195 0.00069 -0.00232
Te7 0.00004 0.00041 0.00028
Te8 -0.00114 -0.00018 0.00131
Te9 0.00142 -0.00146 -0.00121
Te10 0.05042 -0.06354 0.03573
Te11 0.00030 0.00025 0.00004
Te12 -0.00001 0.00033 0.00073
Te13 -0.00045 -0.00019 -0.00021
Te14 -0.00013 0.00005 0.00126
Te15 -0.00176 -0.00345 0.00075
Te16 0.00006 0.00152 -0.00135
Te17 -0.04110 -0.06657 0.01159
Te18 -0.00063 0.00053 -0.00215
Te19 0.00029 0.00094 0.00027
Te20 0.00137 -0.00045 0.00050
Te21 0.00115 -0.00208 -0.00163
Te22 -0.00591 -0.01636 0.00948
Te23 -0.00014 0.00086 0.00028
Te24 0.00012 0.00018 0.00017
Ta1 -0.01290 -0.00172 -0.00509
Ta2 -0.03353 0.22909 0.01376
Ta3 -0.00420 0.00277 -0.00290
Ta4 0.00900 -0.02255 -0.00675
Ta5 0.00621 0.00626 -0.00401
Ta6 0.00231 0.00658 -0.00792

Ta2 moved by -0.00102 -0.00192 0.01484; energy -234438.259177
N1 0.01266 0.01659 0.14200
N2 -0.00249 -0.00352 -0.00104
N3 -0.00559 0.00127 -0.00222
N4 0.00222 -0.00391 -0.00099
Al1 0.00216 -0.00141 0.00116
Al2 -0.00018 0.00073 0.00022
Al3 0.01044 0.00197 0.00396
Al4 0.00010 0.00181 -0.00104
Al5 -0.00001 0.00051 0.00069
Al6 -0.00219 -0.00507 0.00108
Al7 0.00025 0.00065 0.00039
Al8 -0.00938 0.00577 -0.00153
Al9 0.00041 0.00182 -0.00122
Al10 -0.00009 0.00051 0.00095
Te1 0.00233 -0.00452 0.00003
Te2 -0.00092 -0.00158 -0.00131
Te3 -0.00258 -0.00107 -0.00074
Te4 0.00050 0.00124 -0.00050
Te5 -0.00250 -0.00917 0.00638
Te6 -0.00334 -0.00207 0.00072
Te7 -0.00003 -0.00038 -0.00069
Te8 0.00063 -0.00128 0.00171
Te9 -0.00112 0.00072 -0.00096
Te10 0.02843 -0.03885 0.02660
Te11 -0.00055 0.00018 -0.00012
Te12 0.00017 -0.00084 0.00010
Te13 0.00043 0.00043 0.00239
Te14 0.00031 -0.00057 -0.00023
Te15 0.00270 -0.00523 -0.00585
Te16 -0.00064 0.00028 0.00128
Te17 -0.01088 -0.02629 0.00838
Te18 0.00011 -0.00201 0.00116
Te19 0.00017 -0.00023 -0.00028
Te20 0.00003 -0.00068 0.00038
Te21 -0.00035 0.00131 -0.00030
Te22 -0.01360 -0.00655 0.00823
Te23 -0.00031 0.00018 -0.00070
Te24 -0.00005 -0.00032 -0.00030
Ta1 0.03594 0.01325 0.01793
Ta2 -0.00255 0.01692 -0.26350
Ta3 0.00162 0.01306 0.03390
Ta4 -0.03668 0.02920 0.01860
Ta5 -0.00400 0.00693 0.00262
Ta6 -0.00160 0.00021 0.00264

Ta2 moved by 0.00102 0.00192 -0.01484; energy -234438.259127
N1 -0.01165 -0.02213 -0.15600
N2 0.00206 0.00224 0.00211
N3 0.00411 -0.00070 -0.00043
N4 -0.00267 0.00416 0.00245
Al1 -0.00188 0.00239 -0.00098
Al2 -0.00019 -0.00090 -0.00018
Al3 -0.01053 -0.00087 -0.00229
Al4 -0.00002 -0.00212 0.00152
Al5 0.00005 -0.00013 -0.00289
Al6 0.00220 0.00361 -0.00139
Al7 0.00031 -0.00094 -0.00028
Al8 0.00979 -0.00541 0.00234
Al9 -0.00031 -0.00250 0.00238
Al10 0.00047 -0.00022 -0.00325
Te1 -0.00176 0.00462 0.00116
Te2 0.00010 0.00075 0.00100
Te3 0.00047 0.00074 0.00063
Te4 -0.00025 -0.00136 0.00067
Te5 0.00371 0.00791 -0.00625
Te6 0.00355 0.00258 -0.00275
Te7 0.00016 0.00070 0.00062
Te8 -0.00107 0.00082 -0.00080
Te9 0.00079 -0.00154 0.00057
Te10 -0.02714 0.03803 -0.02769
Te11 0.00040 0.00023 0.00006
Te12 0.00016 0.00097 0.00021
Te13 -0.00053 0.00020 -0.00333
Te14 -0.00059 0.00063 0.00025
Te15 -0.00131 0.00339 0.00607
Te16 -0.00038 -0.00016 -0.00170
Te17 0.01132 0.02609 -0.00742
Te18 -0.00096 0.00222 -0.00011
Te19 0.00018 0.00102 0.00011
Te20 -0.00017 0.00070 -0.00105
Te21 0.00032 -0.00082 -0.00026
Te22 0.01371 0.00796 -0.00695
Te23 -0.00036 0.00077 0.00030
Te24 -0.00025 0.00052 0.00010
Ta1 -0.03880 -0.01130 -0.01814
Ta2 0.00234 -0.01021 0.27610
Ta3 -0.00090 -0.01224 -0.03180
Ta4 0.03687 -0.02915 -0.01952
Ta5 0.00541 -0.00933 -0.00096
Ta6 0.00325 -0.00123 -0.00220

Ta3 moved by 0.01500 0.00001 0.00000; energy -234438.259651
N1 0.02557 -0.00921 -0.01367
N2 -0.00032 -0.00065 0.00020
N3 0.00911 -0.00635 0.00999
N4 -0.00007 -0.00006 0.00037
Al1 -0.00300 -0.00510 -0.00501
Al2 -0.00312 -0.00217 0.00217
Al3 -0.00087 0.00085 0.00119
Al4 0.00049 -0.00008 0.00012
Al5 0.00121 0.00046 -0.00106
Al6 0.00176 0.00366 0.00362
Al7 0.00111 0.00119 -0.00199
Al8 0.00079 0.00057 0.00035
Al9 -0.00056 -0.00059 0.00064
Al10 -0.00103 0.00009 -0.00091
Te1 0.00145 0.00014 0.00099
Te2 0.00655 -0.00302 0.00659
Te3 -0.00202 -0.00415 -0.00075
Te4 0.00071 0.00151 0.00116
Te5 0.00137 -0.00219 0.00138
Te6 0.02436 0.01489 0.00828
Te7 0.00013 -0.00011 -0.00094
Te8 -0.00015 -0.00061 0.00048
Te9 0.02083 -0.01061 0.00579
Te10 -0.00268 -0.00075 0.00354
Te11 0.00008 -0.00002 -0.00012
Te12 0.00095 0.00076 0.00050
Te13 0.00022 -0.00044 -0.00087
Te14 -0.00090 -0.00037 -0.00260
Te15 0.00301 0.00114 -0.01328
Te16 -0.00278 -0.00023 0.00021
Te17 -0.00160 0.00007 -0.00025
Te18 0.04008 -0.04343 -0.00665
Te19 0.00012 0.00045 -0.00013
Te20 0.00025 0.00041 0.00011
Te21 0.02229 0.02442 -0.01161
Te22 0.00074 0.00244 -0.00017
Te23 -0.00032 0.00076 -0.00053
Te24 0.00003 -0.00051 -0.00061
Ta1 0.00167 0.00568 -0.00026
Ta2 -0.00535 0.00416 0.00107
Ta3 -0.20059 0.02857 0.00020
Ta4 0.01703 -0.00065 0.00963
Ta5 0.01300 0.00306 -0.00134
Ta6 0.03044 -0.00402 0.00418

Ta3 moved by -0.01500 -0.00001 0.00000; energy -234438.259660
N1 -0.02423 0.00863 0.01124
N2 -0.00010 -0.00067 0.00092
N3 -0.01031 0.00675 -0.01209
N4 -0.00040 0.00033 0.00119
Al1 0.00335 0.00611 0.00516
Al2 0.00267 0.00192 -0.00225
Al3 0.00058 0.00025 0.00034
Al4 -0.00043 -0.00026 0.00032
Al5 -0.00115 -0.00007 -0.00115
Al6 -0.00189 -0.00513 -0.00389
Al7 -0.00044 -0.00163 0.00206
Al8 -0.00016 -0.00027 0.00034
Al9 0.00068 -0.00009 0.00045
Al10 0.00139 0.00021 -0.00144
Te1 -0.00095 -0.00030 -0.00057
Te2 -0.00746 0.00218 -0.00642
Te3 -0.00011 0.00397 0.00074
Te4 -0.00048 -0.00173 -0.00103
Te5 -0.00019 0.00091 -0.00124
Te6 -0.02660 -0.01627 -0.01044
Te7 0.00001 0.00043 0.00087
Te8 -0.00030 0.00018 0.00048
Te9 -0.02257 0.01111 -0.00650
Te10 0.00296 0.00096 -0.00503
Te11 -0.00021 0.00044 0.00004
Te12 -0.00062 -0.00062 -0.00016
Te13 -0.00019 0.00090 -0.00018
Te14 0.00067 0.00051 0.00265
Te15 -0.00172 -0.00318 0.01366
Te16 0.00181 0.00039 -0.00060
Te17 0.00187 -0.00056 0.00101
Te18 -0.03928 0.04139 0.00758
Te19 0.00025 0.00037 -0.00002
Te20 -0.00038 -0.00035 -0.00073
Te21 -0.02136 -0.02262 0.01072
Te22 -0.00032 -0.00115 0.00136
Te23 -0.00036 0.00020 0.00014
Te24 -0.00035 0.00074 0.00047
Ta1 -0.00470 -0.00331 0.00047
Ta2 0.00643 -0.00406 -0.00177
Ta3 0.20174 -0.02528 0.00242
Ta4 -0.01635 0.00058 -0.00858
Ta5 -0.01243 -0.00516 0.00306
Ta6 -0.02835 0.00326 -0.00358

Ta3 moved by -0.00109 0.01496 0.00002; energy -234438.259533
N1 -0.01312 0.02018 0.01598
N2 -0.00032 -0.00098 0.00022
N3 0.00363 0.00112 -0.00158
N4 -0.00013 -0.00021 0.00063
Al1 0.00154 0.00389 0.00097
Al2 -0.00006 0.00119 0.00163
Al3 0.00068 0.00103 0.00068
Al4 0.00004 -0.00020 0.00006
Al5 -0.00001 0.00041 -0.00102
Al6 -0.00070 0.00641 0.00185
Al7 0.00081 0.00013 0.00177
Al8 -0.00034 0.00071 0.00003
Al9 0.00006 -0.00045 0.00060
Al10 0.00021 0.00062 -0.00090
Te1 -0.00006 -0.00096 -0.00134
Te2 -0.00432 0.00361 -0.00940
Te3 -0.00213 0.00151 0.00094
Te4 -0.00003 -0.00393 -0.00038
Te5 0.00027 -0.00016 -0.00062
Te6 0.02097 0.03124 0.00425
Te7 -0.00003 0.00014 -0.00054
Te8 -0.00007 -0.00005 0.00043
Te9 -0.01720 0.02040 -0.00316
Te10 0.00050 0.00004 -0.00115
Te11 -0.00041 0.00007 0.00003
Te12 0.00050 -0.00006 0.00046
Te13 0.00001 0.00053 -0.00026
Te14 0.00009 0.00065 -0.00058
Te15 0.00361 0.00178 -0.00507
Te16 -0.00081 -0.00049 0.00058
Te17 0.00063 0.00102 -0.00017
Te18 -0.05008 0.07828 0.01587
Te19 0.00025 0.00026 -0.00021
Te20 -0.00016 0.00021 -0.00054
Te21 0.02958 0.05671 -0.01907
Te22 0.00149 0.00235 -0.00009
Te23 -0.00019 -0.00035 0.00001
Te24 -0.00044 0.00033 0.00028
Ta1 -0.00882 -0.00216 0.00453
Ta2 -0.00058 -0.00266 0.01177
Ta3 0.04002 -0.21324 -0.00241
Ta4 0.00690 0.01228 -0.00835
Ta5 -0.00322 -0.00833 0.00002
Ta6 -0.00857 -0.01287 -0.00674

Ta3 moved by 0.00109 -0.01496 -0.00002; energy -234438.259540
N1 0.01499 -0.02135 -0.01827
N2 -0.00010 -0.00026 0.00097
N3 -0.00524 -0.00029 -0.00116
N4 -0.00033 0.00050 0.00093
Al1 -0.00124 -0.00291 -0.00084
Al2 -0.00038 -0.00144 -0.00164
Al3 -0.00090 0.00003 0.00072
Al4 0.00003 -0.00015 0.00039
Al5 0.00008 -0.00002 -0.00124
Al6 0.00059 -0.00775 -0.00202
Al7 -0.00018 -0.00049 -0.00175
Al8 0.00092 -0.00050 0.00064
Al9 0.00005 -0.00028 0.00053
Al10 0.00014 -0.00033 -0.00148
Te1 0.00061 0.00081 0.00184
Te2 0.00354 -0.00454 0.00947
Te3 0.00008 -0.00159 -0.00105
Te4 0.00028 0.00371 0.00048
Te5 0.00096 -0.00121 0.00081
Te6 -0.02163 -0.03126 -0.00637
Te7 0.00015 0.00019 0.00047
Te8 -0.00041 -0.00036 0.00051
Te9 0.01589 -0.02022 0.00268
Te10 0.00000 0.00017 -0.00030
Te11 0.00027 0.00034 -0.00008
Te12 -0.00016 0.00023 -0.00011
Te13 -0.00012 0.00011 -0.00061
Te14 -0.00039 -0.00055 0.00065
Te15 -0.00224 -0.00355 0.00532
Te16 -0.00026 0.00061 -0.00098
Te17 -0.00027 -0.00143 0.00103
Te18 0.05226 -0.08105 -0.01525
Te19 0.00011 0.00056 0.00006
Te20 0.00007 -0.00015 -0.00007
Te21 -0.02774 -0.05435 0.01756
Te22 -0.00120 -0.00071 0.00142
Te23 -0.00048 0.00132 -0.00040
Te24 0.00013 -0.00011 -0.00043
Ta1 0.00675 0.00424 -0.00426
Ta2 0.00048 0.00263 -0.01290
Ta3 -0.04317 0.21567 0.00677
Ta4 -0.00677 -0.01216 0.00885
Ta5 0.00425 0.00590 0.00183
Ta6 0.01060 0.01197 0.00726

Ta3 moved by -0.00102 -0.00192 0.01484; energy -234438.259049
N1 -0.01135 0.03027 0.15350
N2 0.00001 -0.00129 -0.00045
N3 0.00275 -0.00361 -0.00164
N4 -0.00030 -0.00045 -0.00074
Al1 -0.00223 -0.00029 -0.00040
Al2 0.00830 0.00425 0.00127
Al3 -0.00053 0.00096 0.00237
Al4 0.00002 0.00130 0.00198
Al5 -0.00024 -0.00023 -0.00016
Al6 0.00292 -0.00183 -0.00383
Al7 -0.00778 0.00425 0.00284
Al8 0.00080 0.00057 0.00130
Al9 -0.00016 0.00160 0.00178
Al10 0.00039 -0.00012 -0.00036
Te1 0.00085 0.00013 -0.00106
Te2 -0.00152 -0.00767 0.00210
Te3 -0.00173 -0.00143 0.00062
Te4 0.00017 0.00114 0.00066
Te5 0.00210 -0.00250 0.00099
Te6 0.00412 -0.00295 0.00293
Te7 -0.00096 -0.00055 -0.00084
Te8 -0.00048 -0.00019 -0.00044
Te9 0.01049 -0.00105 0.00551
Te10 -0.00089 0.00256 0.00032
Te11 -0.00031 0.00010 -0.00062
Te12 -0.00200 -0.00164 -0.00187
Te13 -0.00091 0.00015 -0.00100
Te14 -0.00108 0.00010 0.00145
Te15 0.00025 0.00057 -0.00018
Te16 -0.00082 0.00161 0.00072
Te17 0.00071 -0.00270 0.00231
Te18 0.00410 0.00555 0.00458
Te19 0.00107 -0.00064 -0.00137
Te20 -0.00005 -0.00137 -0.00173
Te21 -0.01616 -0.02423 0.01488
Te22 0.00210 0.00278 0.00257
Te23 0.00002 0.00004 -0.00017
Te24 0.00126 -0.00110 -0.00189
Ta1 -0.04009 -0.00598 0.02432
Ta2 -0.00215 0.00439 0.03150
Ta3 0.00988 0.02045 -0.28724
Ta4 0.03655 -0.02610 0.04162
Ta5 0.00247 0.00535 0.00622
Ta6 0.00041 -0.00023 -0.00235

Ta3 moved by 0.00102 0.00192 -0.01484; energy -234438.259079
N1 0.01233 -0.02877 -0.13973
N2 -0.00042 0.00003 0.00161
N3 -0.00417 0.00425 -0.00102
N4 -0.00017 0.00072 0.00229
Al1 0.00254 0.00126 0.00054
Al2 -0.00875 -0.00446 -0.00137
Al3 0.00026 0.00011 -0.00094
Al4 0.00006 -0.00163 -0.00150
Al5 0.00030 0.00063 -0.00211
Al6 -0.00295 0.00049 0.00352
Al7 0.00838 -0.00459 -0.00287
Al8 -0.00019 -0.00034 -0.00060
Al9 0.00025 -0.00230 -0.00063
Al10 -0.00003 0.00041 -0.00201
Te1 -0.00029 -0.00027 0.00160
Te2 0.00062 0.00673 -0.00373
Te3 -0.00038 0.00118 -0.00074
Te4 0.00005 -0.00125 -0.00050
Te5 -0.00083 0.00109 -0.00082
Te6 -0.00401 0.00342 -0.00492
Te7 0.00111 0.00089 0.00081
Te8 0.00001 -0.00023 0.00136
Te9 -0.01090 0.00034 -0.00582
Te10 0.00132 -0.00239 -0.00173
Te11 0.00016 0.00032 0.00056
Te12 0.00232 0.00177 0.00220
Te13 0.00081 0.00046 0.00010
Te14 0.00088 0.00000 -0.00135
Te15 0.00117 -0.00234 0.00025
Te16 -0.00021 -0.00152 -0.00108
Te17 -0.00036 0.00220 -0.00148
Te18 -0.00509 -0.00534 -0.00360
Te19 -0.00071 0.00146 0.00125
Te20 -0.00005 0.00138 0.00106
Te21 0.01640 0.02510 -0.01519
Te22 -0.00178 -0.00118 -0.00129
Te23 -0.00068 0.00091 -0.00021
Te24 -0.00155 0.00130 0.00171
Ta1 0.03688 0.00817 -0.02306
Ta2 0.00215 -0.00389 -0.03155
Ta3 -0.00848 -0.02181 0.27245
Ta4 -0.03582 0.02591 -0.03959
Ta5 -0.00142 -0.00765 -0.00430
Ta6 0.00120 -0.00060 0.00244

Ta4 moved by 0.01500 0.00001 0.00000; energy -234438.259225
N1 0.09664 -0.05721 0.00831
N2 -0.00037 -0.00069 0.00070
N3 0.08161 0.06865 -0.01373
N4 0.00011 0.00010 0.00080
Al1 0.00290 0.00093 0.00060
Al2 -0.00096 -0.00004 0.00002
Al3 0.00078 0.00049 0.00053
Al4 0.00017 -0.00013 0.00003
Al5 0.00007 0.00018 -0.00116
Al6 -0.00217 -0.00078 0.00052
Al7 0.00100 0.00005 -0.00019
Al8 -0.00121 0.00003 0.00024
Al9 -0.00017 -0.00015 0.00048
Al10 0.00019 0.00025 -0.00126
Te1 0.00113 -0.00103 0.00111
Te2 0.00045 -0.00100 -0.00115
Te3 0.00409 0.00526 -0.00165
Te4 0.00169 0.00202 0.00164
Te5 0.00294 -0.00092 -0.00016
Te6 0.00091 0.00108 -0.00257
Te7 0.00013 0.00017 0.00006
Te8 0.00102 0.00003 0.00073
Te9 0.00299 -0.00135 0.00019
Te10 0.00604 -0.00368 -0.00211
Te11 0.00006 0.00018 0.00001
Te12 0.00027 0.00005 0.00028
Te13 0.00092 0.00123 -0.00055
Te14 0.00047 0.00080 0.00042
Te15 -0.00955 -0.00083 0.00016
Te16 -0.00013 -0.00012 -0.00048
Te17 -0.00106 0.00013 0.00024
Te18 0.00586 -0.00180 -0.00160
Te19 -0.00004 0.00052 -0.00004
Te20 -0.00149 -0.00036 -0.00205
Te21 -0.00242 0.00012 -0.00037
Te22 0.00076 0.00312 0.00354
Te23 -0.00034 0.00041 -0.00015
Te24 -0.00018 0.00008 0.00005
Ta1 0.00930 0.00291 0.00018
Ta2 0.01072 -0.00769 -0.03752
Ta3 0.01654 0.00864 0.03964
Ta4 -0.25796 -0.02760 0.00832
Ta5 0.01612 0.01083 0.03166
Ta6 0.01220 -0.00292 -0.03372

Ta4 moved by -0.01500 -0.00001 0.00000; energy -234438.259211
N1 -0.10071 0.06176 -0.01068
N2 -0.00004 -0.00054 0.00046
N3 -0.07945 -0.06392 0.01024
N4 -0.00057 0.00019 0.00073
Al1 -0.00257 0.00000 -0.00044
Al2 0.00059 -0.00014 0.00001
Al3 -0.00102 0.00057 0.00092
Al4 -0.00009 -0.00020 0.00046
Al5 0.00001 0.00020 -0.00109
Al6 0.00211 -0.00072 -0.00086
Al7 -0.00044 -0.00033 0.00026
Al8 0.00182 0.00019 0.00048
Al9 0.00026 -0.00055 0.00069
Al10 0.00016 0.00002 -0.00109
Te1 -0.00057 0.00091 -0.00059
Te2 -0.00124 0.00020 0.00081
Te3 -0.00644 -0.00614 0.00161
Te4 -0.00141 -0.00211 -0.00142
Te5 -0.00170 -0.00047 0.00039
Te6 -0.00068 -0.00054 0.00040
Te7 0.00000 0.00015 -0.00012
Te8 -0.00149 -0.00046 0.00016
Te9 -0.00334 0.00055 -0.00066
Te10 -0.00571 0.00365 0.00031
Te11 -0.00020 0.00025 -0.00007
Te12 0.00005 0.00009 0.00004
Te13 -0.00108 -0.00061 -0.00034
Te14 -0.00079 -0.00073 -0.00037
Te15 0.01053 -0.00082 -0.00008
Te16 -0.00090 0.00019 0.00011
Te17 0.00138 -0.00061 0.00055
Te18 -0.00684 0.00200 0.00303
Te19 0.00041 0.00031 -0.00009
Te20 0.00137 0.00038 0.00138
Te21 0.00237 0.00036 -0.00016
Te22 -0.00045 -0.00139 -0.00213
Te23 -0.00033 0.00055 -0.00024
Te24 -0.00012 0.00012 -0.00023
Ta1 -0.01194 -0.00068 0.00020
Ta2 -0.01167 0.00841 0.03732
Ta3 -0.01680 -0.00738 -0.03783
Ta4 0.26154 0.01723 -0.00601
Ta5 -0.01423 -0.01237 -0.02925
Ta6 -0.00976 0.00243 0.03319

Ta4 moved by -0.00109 0.01496 0.00002; energy -234438.259238
N1 -0.05890 0.04763 -0.01254
N2 -0.00053 -0.00067 0.00179
N3 0.03823 0.04427 -0.01221
N4 0.00003 0.00008 0.00244
Al1 -0.00192 -0.00034 0.00054
Al2 0.00002 0.00009 -0.00053
Al3 -0.00015 0.00039 0.00040
Al4 -0.00021 -0.00047 -0.00100
Al5 0.00096 -0.00015 -0.00179
Al6 0.00158 -0.00073 0.00054
Al7 0.00020 0.00069 -0.00025
Al8 0.00076 0.00066 -0.00046
Al9 0.00026 -0.00056 -0.00056
Al10 -0.00089 -0.00006 -0.00199
Te1 0.00092 0.00049 -0.00046
Te2 -0.00032 -0.00012 0.00037
Te3 0.01567 0.05564 -0.02042
Te4 0.00240 0.00681 0.00716
Te5 0.00105 -0.00020 -0.00089
Te6 -0.00125 -0.00297 0.00036
Te7 0.00006 0.00018 0.00013
Te8 0.00104 -0.00061 0.00143
Te9 -0.00041 -0.00092 -0.00065
Te10 -0.00283 0.00254 -0.01021
Te11 -0.00019 0.00028 0.00037
Te12 0.00017 0.00014 0.00073
Te13 -0.00136 0.00082 -0.00084
Te14 0.00009 0.00042 0.00060
Te15 0.00995 0.00807 -0.00241
Te16 -0.00037 -0.00060 0.00013
Te17 -0.00152 0.00852 0.00320
Te18 -0.00122 0.02116 0.02686
Te19 0.00062 0.00154 0.00110
Te20 -0.00083 0.00151 -0.00085
Te21 -0.00113 0.00221 -0.00533
Te22 0.00042 0.00112 0.00087
Te23 -0.00021 0.00058 -0.00012
Te24 -0.00009 0.00013 0.00030
Ta1 -0.00209 -0.00277 0.00509
Ta2 -0.01821 0.02229 0.03367
Ta3 -0.00154 0.01210 -0.02625
Ta4 -0.00232 -0.25858 0.00364
Ta5 0.02262 0.02450 0.03540
Ta6 0.00145 0.00486 -0.02736

Ta4 moved by 0.00109 -0.01496 -0.00002; energy -234438.259230
N1 0.05748 -0.04651 0.01070
N2 0.00012 -0.00057 -0.00066
N3 -0.03696 -0.04216 0.00918
N4 -0.00050 0.00021 -0.00096
Al1 0.00235 0.00128 -0.00041
Al2 -0.00039 -0.00029 0.00056
Al3 -0.00008 0.00065 0.00106
Al4 0.00029 0.00014 0.00151
Al5 -0.00092 0.00054 -0.00044
Al6 -0.00169 -0.00067 -0.00091
Al7 0.00035 -0.00102 0.00035
Al8 -0.00017 -0.00047 0.00117
Al9 -0.00016 -0.00016 0.00177
Al10 0.00127 0.00034 -0.00035
Te1 -0.00038 -0.00063 0.00099
Te2 -0.00050 -0.00069 -0.00070
Te3 -0.01903 -0.05934 0.02137
Te4 -0.00227 -0.00729 -0.00715
Te5 0.00018 -0.00111 0.00112
Te6 0.00148 0.00351 -0.00241
Te7 0.00007 0.00014 -0.00019
Te8 -0.00154 0.00019 -0.00053
Te9 0.00004 0.00006 0.00018
Te10 0.00333 -0.00234 0.00875
Te11 0.00006 0.00014 -0.00043
Te12 0.00015 0.00001 -0.00042
Te13 0.00124 -0.00019 -0.00002
Te14 -0.00037 -0.00036 -0.00053
Te15 -0.00871 -0.01003 0.00259
Te16 -0.00067 0.00066 -0.00051
Te17 0.00187 -0.00896 -0.00226
Te18 0.00025 -0.02134 -0.02661
Te19 -0.00027 -0.00074 -0.00126
Te20 0.00076 -0.00152 0.00020
Te21 0.00109 -0.00181 0.00471
Te22 -0.00018 0.00045 0.00042
Te23 -0.00046 0.00038 -0.00027
Te24 -0.00020 0.00009 -0.00049
Ta1 -0.00028 0.00523 -0.00466
Ta2 0.01717 -0.02147 -0.03382
Ta3 0.00207 -0.01114 0.02858
Ta4 0.00438 0.25841 -0.00384
Ta5 -0.02066 -0.02596 -0.03276
Ta6 0.00040 -0.00567 0.02740

Ta4 moved by -0.00102 -0.00192 0.01484; energy -234438.259070
N1 0.01285 -0.00891 -0.01173
N2 -0.00037 -0.00023 0.00187
N3 -0.02116 -0.02114 -0.01181
N4 -0.00005 0.00095 0.00265
Al1 0.00038 0.00113 0.00281
Al2 0.00007 -0.00136 -0.00092
Al3 0.00048 -0.00075 -0.00140
Al4 0.00013 -0.00087 -0.00031
Al5 0.00037 -0.00003 -0.00198
Al6 -0.00030 -0.00051 0.00217
Al7 -0.00004 -0.00118 -0.00163
Al8 -0.00043 -0.00164 -0.00101
Al9 0.00000 -0.00088 -0.00003
Al10 -0.00019 0.00010 -0.00239
Te1 0.00010 0.00000 0.00036
Te2 -0.00019 0.00065 -0.00008
Te3 -0.00709 -0.03030 0.02761
Te4 -0.00111 -0.00050 -0.00575
Te5 0.00075 0.00213 -0.00342
Te6 0.00169 0.00616 -0.00315
Te7 0.00008 0.00041 0.00030
Te8 -0.00021 0.00078 0.00057
Te9 0.00013 -0.00501 -0.00282
Te10 0.00073 -0.00142 0.07556
Te11 -0.00003 0.00024 0.00073
Te12 0.00007 0.00058 0.00078
Te13 0.00005 0.00077 0.00094
Te14 -0.00056 0.00067 0.00015
Te15 -0.00266 -0.00252 0.00839
Te16 -0.00048 0.00065 -0.00137
Te17 0.00050 0.00234 -0.00062
Te18 -0.00572 0.02428 0.06128
Te19 0.00033 0.00115 0.00108
Te20 -0.00069 0.00054 0.00072
Te21 0.00019 -0.00409 0.00303
Te22 0.00027 -0.00208 -0.00022
Te23 -0.00042 0.00058 0.00022
Te24 -0.00020 0.00041 0.00107
Ta1 -0.00127 0.00285 -0.00007
Ta2 -0.00628 0.00392 0.01769
Ta3 0.00773 -0.00928 0.04143
Ta4 0.02710 0.04029 -0.27537
Ta5 0.00960 0.00933 0.02409
Ta6 -0.01416 -0.00823 0.05059

Ta4 moved by 0.00102 0.00192 -0.01484; energy -234438.259076
N1 -0.01031 0.00803 0.01037
N2 -0.00004 -0.00103 -0.00072
N3 0.01946 0.02108 0.00945
N4 -0.00043 -0.00068 -0.00113
Al1 -0.00001 -0.00021 -0.00265
Al2 -0.00045 0.00120 0.00092
Al3 -0.00073 0.00182 0.00286
Al4 -0.00004 0.00054 0.00079
Al5 -0.00035 0.00042 -0.00026
Al6 0.00026 -0.00085 -0.00247
Al7 0.00060 0.00087 0.00171
Al8 0.00102 0.00189 0.00172
Al9 0.00007 0.00018 0.00120
Al10 0.00059 0.00019 0.00004
Te1 0.00045 -0.00016 0.00017
Te2 -0.00065 -0.00147 -0.00031
Te3 0.00478 0.02888 -0.02735
Te4 0.00131 0.00048 0.00593
Te5 0.00048 -0.00348 0.00359
Te6 -0.00143 -0.00562 0.00109
Te7 0.00005 -0.00009 -0.00035
Te8 -0.00020 -0.00121 0.00033
Te9 -0.00050 0.00434 0.00241
Te10 -0.00026 0.00139 -0.07199
Te11 -0.00010 0.00017 -0.00079
Te12 0.00025 -0.00044 -0.00046
Te13 -0.00017 -0.00017 -0.00184
Te14 0.00029 -0.00064 -0.00013
Te15 0.00415 0.00067 -0.00807
Te16 -0.00056 -0.00055 0.00097
Te17 -0.00010 -0.00302 0.00153
Te18 0.00487 -0.02599 -0.06349
Te19 0.00003 -0.00038 -0.00127
Te20 0.00049 -0.00053 -0.00141
Te21 -0.00026 0.00450 -0.00359
Te22 -0.00001 0.00368 0.00146
Te23 -0.00025 0.00038 -0.00060
Te24 -0.00010 -0.00020 -0.00124
Ta1 -0.00101 -0.00066 0.00036
Ta2 0.00573 -0.00326 -0.01807
Ta3 -0.00818 0.01083 -0.04003
Ta4 -0.02813 -0.03860 0.27477
Ta5 -0.00798 -0.01060 -0.02117
Ta6 0.01736 0.00828 -0.05226

Ta5 moved by 0.01500 0.00001 0.00000; energy -234438.259641
N1 0.00570 0.00885 0.00362
N2 0.00005 -0.00143 0.00022
N3 0.03083 0.00455 -0.02419
N4 0.00018 0.00113 0.00096
Al1 -0.00232 0.00291 -0.00566
Al2 -0.00016 0.00005 -0.00018
Al3 -0.00096 0.00095 -0.00035
Al4 0.00033 -0.00064 0.00103
Al5 -0.00009 0.00045 -0.00098
Al6 -0.00048 -0.00490 0.00699
Al7 0.00035 -0.00017 -0.00020
Al8 -0.00097 -0.00115 0.00289
Al9 0.00016 0.00027 -0.00034
Al10 0.00033 0.00034 -0.00162
Te1 0.00089 -0.00136 -0.00104
Te2 -0.00118 -0.00061 0.00075
Te3 -0.00030 -0.00032 0.00082
Te4 -0.00103 0.00090 0.00062
Te5 0.02756 0.01141 0.00138
Te6 -0.00220 -0.00329 0.00054
Te7 0.00004 0.00006 -0.00020
Te8 0.00005 -0.00046 -0.00062
Te9 0.00018 0.00232 -0.00016
Te10 0.03500 0.02884 -0.01823
Te11 0.00024 0.00021 -0.00123
Te12 0.00021 -0.00003 0.00012
Te13 0.00722 0.00710 0.00465
Te14 0.00001 -0.00024 -0.00006
Te15 -0.00079 -0.00481 -0.00845
Te16 0.00096 0.00003 0.00016
Te17 0.03093 -0.03335 0.00091
Te18 -0.00263 0.00110 0.00171
Te19 0.00025 0.00014 -0.00023
Te20 0.00018 0.00194 0.00054
Te21 0.00044 -0.00074 -0.00247
Te22 0.02487 -0.00106 0.01157
Te23 -0.00026 0.00035 0.00028
Te24 -0.00018 0.00007 -0.00006
Ta1 0.01232 -0.00575 -0.00657
Ta2 0.02087 -0.00391 -0.00442
Ta3 0.01331 -0.00236 0.00396
Ta4 0.01458 0.02273 0.01252
Ta5 -0.20527 -0.02982 0.01598
Ta6 -0.00920 -0.00032 0.00507

Ta5 moved by -0.01500 -0.00001 0.00000; energy -234438.259589
N1 -0.00384 -0.00914 -0.00544
N2 -0.00046 0.00017 0.00090
N3 -0.03211 -0.00384 0.02212
N4 -0.00065 -0.00085 0.00054
Al1 0.00270 -0.00197 0.00582
Al2 -0.00023 -0.00023 0.00019
Al3 0.00072 0.00013 0.00181
Al4 -0.00025 0.00031 -0.00054
Al5 0.00015 -0.00006 -0.00124
Al6 0.00039 0.00345 -0.00742
Al7 0.00023 -0.00016 0.00030
Al8 0.00158 0.00141 -0.00214
Al9 -0.00007 -0.00098 0.00153
Al10 0.00004 -0.00006 -0.00072
Te1 -0.00043 0.00120 0.00155
Te2 0.00030 -0.00022 -0.00104
Te3 -0.00193 0.00004 -0.00084
Te4 0.00135 -0.00096 -0.00045
Te5 -0.02488 -0.01166 -0.00143
Te6 0.00230 0.00363 -0.00259
Te7 0.00009 0.00026 0.00013
Te8 -0.00050 0.00002 0.00151
Te9 -0.00055 -0.00306 -0.00024
Te10 -0.03552 -0.03064 0.01784
Te11 -0.00038 0.00021 0.00114
Te12 0.00011 0.00017 0.00019
Te13 -0.00737 -0.00667 -0.00575
Te14 -0.00027 0.00033 0.00009
Te15 0.00216 0.00285 0.00857
Te16 -0.00200 0.00003 -0.00051
Te17 -0.03168 0.03463 -0.00026
Te18 0.00186 -0.00081 -0.00067
Te19 0.00011 0.00066 0.00007
Te20 -0.00032 -0.00193 -0.00125
Te21 -0.00053 0.00118 0.00196
Te22 -0.02293 0.00187 -0.00971
Te23 -0.00041 0.00062 -0.00067
Te24 -0.00013 0.00015 -0.00012
Ta1 -0.01463 0.00801 0.00697
Ta2 -0.02183 0.00391 0.00314
Ta3 -0.01217 0.00329 -0.00101
Ta4 -0.01576 -0.02288 -0.01324
Ta5 0.20729 0.02830 -0.01438
Ta6 0.01048 -0.00067 -0.00475

Ta5 moved by -0.00109 0.01496 0.00002; energy -234438.259449
N1 0.00204 0.00512 -0.00371
N2 0.00006 -0.00125 0.00017
N3 0.00715 0.02806 0.04337
N4 -0.00038 0.00015 0.00043
Al1 -0.00029 0.00110 -0.00195
Al2 0.00017 0.00042 0.00055
Al3 -0.00402 0.00313 0.00332
Al4 0.00006 -0.00021 0.00079
Al5 -0.00016 0.00082 -0.00060
Al6 0.00182 0.00487 -0.00794
Al7 -0.00025 0.00006 0.00085
Al8 0.00272 0.00319 0.00236
Al9 -0.00003 -0.00040 0.00100
Al10 0.00043 0.00057 -0.00079
Te1 0.00052 0.00083 -0.00024
Te2 -0.00066 -0.00031 -0.00108
Te3 0.00064 0.00076 -0.00085
Te4 0.00082 -0.00022 0.00219
Te5 0.01366 0.02032 -0.00425
Te6 -0.00077 0.00055 -0.00073
Te7 0.00002 -0.00004 -0.00021
Te8 -0.00002 -0.00051 -0.00006
Te9 0.00000 0.00139 0.00024
Te10 0.04036 0.05767 -0.03272
Te11 0.00017 0.00005 -0.00161
Te12 0.00005 -0.00005 -0.00023
Te13 0.00358 0.00156 0.00019
Te14 0.00043 0.00041 -0.00010
Te15 -0.00191 0.00468 0.00127
Te16 -0.00141 -0.00130 0.00130
Te17 -0.04524 0.06854 -0.00761
Te18 -0.00135 0.00135 0.00357
Te19 0.00019 0.00010 -0.00035
Te20 -0.00082 -0.00230 -0.00109
Te21 0.00009 0.00251 0.00230
Te22 -0.01014 0.01803 -0.01290
Te23 -0.00007 0.00031 -0.00079
Te24 0.00000 0.00010 -0.00055
Ta1 -0.00896 0.00604 0.00691
Ta2 -0.00185 -0.00724 0.00692
Ta3 0.00359 -0.00628 0.00731
Ta4 0.00988 0.02448 0.01286
Ta5 -0.01108 -0.22831 -0.02085
Ta6 0.00096 -0.00877 0.00332

Ta5 moved by 0.00109 -0.01496 -0.00002; energy -234438.259503
N1 0.00000 -0.00483 0.00225
N2 -0.00046 -0.00002 0.00094
N3 -0.00853 -0.02783 -0.04631
N4 -0.00010 0.00011 0.00106
Al1 0.00067 -0.00018 0.00213
Al2 -0.00052 -0.00058 -0.00051
Al3 0.00372 -0.00204 -0.00178
Al4 0.00002 -0.00010 -0.00030
Al5 0.00022 -0.00043 -0.00162
Al6 -0.00184 -0.00617 0.00734
Al7 0.00078 -0.00034 -0.00075
Al8 -0.00205 -0.00289 -0.00163
Al9 0.00012 -0.00029 0.00018
Al10 -0.00006 -0.00029 -0.00154
Te1 0.00002 -0.00097 0.00071
Te2 -0.00017 -0.00049 0.00070
Te3 -0.00287 -0.00118 0.00078
Te4 -0.00049 0.00016 -0.00201
Te5 -0.01189 -0.02111 0.00426
Te6 0.00101 -0.00004 -0.00140
Te7 0.00011 0.00036 0.00014
Te8 -0.00045 0.00005 0.00097
Te9 -0.00035 -0.00219 -0.00066
Te10 -0.04184 -0.05935 0.03271
Te11 -0.00031 0.00037 0.00150
Te12 0.00026 0.00019 0.00055
Te13 -0.00370 -0.00120 -0.00134
Te14 -0.00073 -0.00034 0.00015
Te15 0.00329 -0.00635 -0.00092
Te16 0.00038 0.00135 -0.00163
Te17 0.04299 -0.06613 0.00808
Te18 0.00049 -0.00113 -0.00255
Te19 0.00018 0.00070 0.00019
Te20 0.00066 0.00233 0.00039
Te21 -0.00017 -0.00199 -0.00286
Te22 0.01136 -0.01701 0.01458
Te23 -0.00060 0.00065 0.00040
Te24 -0.00029 0.00011 0.00036
Ta1 0.00626 -0.00381 -0.00651
Ta2 0.00154 0.00707 -0.00809
Ta3 -0.00275 0.00697 -0.00425
Ta4 -0.01112 -0.02444 -0.01376
Ta5 0.01657 0.22518 0.02296
Ta6 0.00063 0.00811 -0.00290

Ta5 moved by -0.00102 -0.00192 0.01484; energy -234438.258943
N1 0.00668 0.00242 -0.00098
N2 0.00146 -0.00313 -0.00124
N3 -0.01353 0.00436 0.15049
N4 -0.00244 -0.00378 -0.00078
Al1 -0.00259 -0.00108 0.00170
Al2 0.00010 0.00058 0.00019
Al3 -0.00940 0.00213 0.00557
Al4 -0.00010 0.00162 -0.00111
Al5 0.00012 0.00057 0.00036
Al6 0.00269 -0.00403 0.00102
Al7 -0.00007 0.00030 0.00012
Al8 0.00990 0.00731 -0.00212
Al9 0.00003 0.00134 -0.00040
Al10 0.00030 0.00058 0.00068
Te1 -0.00019 0.00037 0.00307
Te2 -0.00052 -0.00085 -0.00064
Te3 -0.00117 -0.00372 -0.00287
Te4 0.00064 -0.00017 0.00141
Te5 -0.00265 -0.01232 0.00791
Te6 0.00348 -0.00212 0.00142
Te7 -0.00003 -0.00036 -0.00054
Te8 0.00025 -0.00185 0.00138
Te9 0.00151 -0.00057 -0.00056
Te10 -0.02911 -0.03631 0.02813
Te11 -0.00004 0.00023 -0.00115
Te12 0.00017 -0.00037 0.00011
Te13 -0.00433 0.00049 0.01242
Te14 0.00069 -0.00104 -0.00056
Te15 -0.00008 -0.00293 -0.00250
Te16 -0.00009 0.00069 -0.00096
Te17 0.00576 -0.01803 0.00908
Te18 0.00133 -0.00184 0.00051
Te19 0.00016 0.00000 -0.00028
Te20 -0.00075 -0.00092 0.00001
Te21 -0.00013 0.00136 -0.00151
Te22 0.01320 -0.01022 0.00687
Te23 -0.00016 0.00028 -0.00131
Te24 -0.00015 -0.00053 0.00016
Ta1 -0.03447 0.01233 0.01723
Ta2 -0.00006 0.00597 0.00121
Ta3 -0.00323 0.00034 0.00560
Ta4 0.02713 0.03103 0.02605
Ta5 0.03326 0.01311 -0.29346
Ta6 -0.00354 0.01876 0.03029

Ta5 moved by 0.00102 0.00192 -0.01484; energy -234438.258859
N1 -0.00475 -0.00239 -0.00057
N2 -0.00185 0.00184 0.00231
N3 0.01332 -0.00849 -0.16658
N4 0.00195 0.00403 0.00225
Al1 0.00299 0.00207 -0.00155
Al2 -0.00044 -0.00075 -0.00016
Al3 0.00907 -0.00104 -0.00389
Al4 0.00018 -0.00192 0.00159
Al5 -0.00007 -0.00018 -0.00255
Al6 -0.00279 0.00259 -0.00136
Al7 0.00061 -0.00060 -0.00001
Al8 -0.00916 -0.00695 0.00292
Al9 0.00007 -0.00201 0.00154
Al10 0.00008 -0.00029 -0.00298
Te1 0.00066 -0.00051 -0.00261
Te2 -0.00031 0.00006 0.00026
Te3 -0.00095 0.00346 0.00281
Te4 -0.00037 0.00010 -0.00126
Te5 0.00408 0.01113 -0.00773
Te6 -0.00323 0.00261 -0.00347
Te7 0.00016 0.00067 0.00047
Te8 -0.00070 0.00136 -0.00045
Te9 -0.00184 -0.00022 0.00019
Te10 0.02844 0.03511 -0.02883
Te11 -0.00010 0.00018 0.00110
Te12 0.00015 0.00050 0.00020
Te13 0.00426 0.00063 -0.01193
Te14 -0.00097 0.00106 0.00068
Te15 0.00150 0.00116 0.00262
Te16 -0.00093 -0.00061 0.00060
Te17 -0.00530 0.01751 -0.00816
Te18 -0.00233 0.00208 0.00059
Te19 0.00021 0.00079 0.00010
Te20 0.00060 0.00094 -0.00067
Te21 0.00011 -0.00090 0.00097
Te22 -0.01279 0.01169 -0.00552
Te23 -0.00053 0.00067 0.00090
Te24 -0.00014 0.00074 -0.00035
Ta1 0.03274 -0.01027 -0.01760
Ta2 -0.00015 -0.00638 -0.00252
Ta3 0.00392 0.00033 -0.00249
Ta4 -0.02804 -0.03110 -0.02723
Ta5 -0.03236 -0.00890 0.30953
Ta6 0.00502 -0.01981 -0.03116

Ta6 moved by 0.01500 0.00001 0.00000; energy -234438.259673
N1 0.00923 0.00577 -0.00467
N2 -0.00001 -0.00069 0.00025
N3 0.02704 0.01494 0.00827
N4 -0.00052 0.00017 0.00086
Al1 -0.00207 0.00570 0.00505
Al2 -0.00263 0.00189 -0.00153
Al3 -0.00058 0.00061 0.00162
Al4 -0.00057 -0.00003 0.00025
Al5 -0.00082 -0.00022 -0.00102
Al6 -0.00116 -0.00660 -0.00470
Al7 0.00057 -0.00135 0.00232
Al8 0.00060 0.00042 0.00053
Al9 0.00054 -0.00016 0.00049
Al10 0.00129 0.00014 -0.00114
Te1 -0.00005 0.00000 -0.00014
Te2 -0.00076 -0.00007 0.00210
Te3 0.00010 0.00394 0.00242
Te4 0.00002 -0.00015 -0.00290
Te5 0.00068 0.00123 -0.00128
Te6 0.02127 -0.00530 -0.01097
Te7 0.00010 0.00022 0.00052
Te8 -0.00016 -0.00029 0.00041
Te9 0.02949 0.01541 -0.00797
Te10 -0.00154 0.00064 -0.00302
Te11 -0.00011 0.00044 -0.00023
Te12 0.00097 -0.00058 -0.00033
Te13 0.00139 -0.00031 -0.00262
Te14 0.00670 0.00279 -0.00516
Te15 -0.00033 -0.00537 0.01029
Te16 0.00142 0.00154 -0.00005
Te17 -0.00062 -0.00094 0.00200
Te18 0.03881 0.04898 0.00716
Te19 0.00011 0.00010 -0.00034
Te20 -0.00030 0.00019 0.00005
Te21 0.02677 -0.02372 0.01225
Te22 0.00032 -0.00495 0.00057
Te23 -0.00056 0.00037 0.00012
Te24 0.00014 0.00069 0.00062
Ta1 0.00326 0.00009 0.00834
Ta2 0.01305 -0.00069 -0.00221
Ta3 0.02940 -0.00700 0.00243
Ta4 0.01040 0.00129 -0.01450
Ta5 -0.00971 -0.00165 -0.00397
Ta6 -0.20112 -0.04750 -0.00019

Ta6 moved by -0.01500 -0.00001 0.00000; energy -234438.259628
N1 -0.00722 -0.00589 0.00315
N2 -0.00042 -0.00058 0.00093
N3 -0.02793 -0.01474 -0.01181
N4 0.00006 0.00013 0.00071
Al1 0.00253 -0.00468 -0.00484
Al2 0.00236 -0.00215 0.00148
Al3 0.00036 0.00045 -0.00020
Al4 0.00062 -0.00034 0.00020
Al5 0.00088 0.00062 -0.00123
Al6 0.00101 0.00521 0.00447
Al7 -0.00014 0.00091 -0.00225
Al8 0.00000 -0.00019 0.00015
Al9 -0.00042 -0.00056 0.00062
Al10 -0.00093 0.00015 -0.00123
Te1 0.00050 -0.00016 0.00065
Te2 -0.00011 -0.00066 -0.00246
Te3 -0.00219 -0.00405 -0.00244
Te4 0.00023 -0.00008 0.00299
Te5 0.00060 -0.00253 0.00146
Te6 -0.01908 0.00429 0.00872
Te7 0.00002 0.00010 -0.00059
Te8 -0.00029 -0.00013 0.00057
Te9 -0.02824 -0.01467 0.00711
Te10 0.00212 -0.00038 0.00154
Te11 -0.00003 -0.00003 0.00016
Te12 -0.00066 0.00073 0.00067
Te13 -0.00151 0.00094 0.00169
Te14 -0.00685 -0.00270 0.00578
Te15 0.00173 0.00351 -0.00988
Te16 -0.00241 -0.00147 -0.00039
Te17 0.00102 0.00044 -0.00120
Te18 -0.04111 -0.05098 -0.00632
Te19 0.00026 0.00072 0.00020
Te20 0.00020 -0.00015 -0.00070
Te21 -0.02802 0.02567 -0.01329
Te22 -0.00002 0.00643 0.00073
Te23 -0.00010 0.00058 -0.00050
Te24 -0.00041 -0.00044 -0.00075
Ta1 -0.00501 0.00197 -0.00809
Ta2 -0.01283 0.00046 0.00106
Ta3 -0.02944 0.00799 0.00113
Ta4 -0.01154 -0.00142 0.01548
Ta5 0.00995 -0.00055 0.00614
Ta6 0.20249 0.04821 0.00039

Ta6 moved by -0.00109 0.01496 0.00002; energy -234438.259454
N1 -0.00298 0.00101 -0.00193
N2 -0.00029 -0.00084 0.00028
N3 0.00892 0.02860 0.01253
N4 -0.00025 -0.00020 0.00037
Al1 -0.00023 0.00324 0.00031
Al2 -0.00121 0.00171 0.00181
Al3 -0.00014 0.00121 0.00050
Al4 -0.00004 -0.00019 0.00021
Al5 0.00022 0.00049 -0.00097
Al6 0.00067 0.00743 0.00277
Al7 0.00065 0.00078 0.00186
Al8 0.00038 0.00065 0.00039
Al9 0.00002 -0.00025 0.00080
Al10 0.00018 0.00066 -0.00097
Te1 0.00001 0.00000 0.00003
Te2 -0.00034 0.00028 -0.00101
Te3 -0.00212 0.00009 0.00245
Te4 0.00136 0.00183 0.00035
Te5 0.00108 -0.00023 -0.00120
Te6 -0.01835 0.02493 0.00511
Te7 0.00018 0.00014 -0.00066
Te8 -0.00004 0.00012 0.00053
Te9 0.01736 0.02010 -0.00291
Te10 -0.00041 0.00080 -0.00060
Te11 -0.00003 -0.00038 0.00017
Te12 0.00022 -0.00018 0.00025
Te13 -0.00027 0.00000 -0.00129
Te14 0.00382 0.00287 -0.01087
Te15 -0.00050 0.00455 -0.00649
Te16 -0.00109 -0.00427 -0.00075
Te17 0.00104 0.00077 -0.00164
Te18 0.05602 0.09457 0.01628
Te19 -0.00016 0.00002 -0.00037
Te20 -0.00029 -0.00030 -0.00078
Te21 -0.03346 0.05897 -0.01771
Te22 -0.00229 0.00426 0.00066
Te23 -0.00053 -0.00007 0.00000
Te24 0.00010 0.00011 0.00008
Ta1 0.01169 -0.00166 0.00048
Ta2 -0.00068 -0.00717 -0.00061
Ta3 -0.00575 -0.01180 -0.00017
Ta4 -0.00389 0.00507 -0.00653
Ta5 0.00145 -0.00952 0.01974
Ta6 -0.03003 -0.22818 -0.01050

Ta6 moved by 0.00109 -0.01496 -0.00002; energy -234438.259485
N1 0.00516 -0.00092 0.00027
N2 -0.00013 -0.00041 0.00093
N3 -0.01002 -0.02910 -0.01603
N4 -0.00022 0.00050 0.00121
Al1 0.00063 -0.00228 -0.00016
Al2 0.00092 -0.00195 -0.00186
Al3 -0.00010 -0.00016 0.00087
Al4 0.00011 -0.00017 0.00024
Al5 -0.00017 -0.00009 -0.00130
Al6 -0.00072 -0.00869 -0.00290
Al7 -0.00020 -0.00116 -0.00184
Al8 0.00023 -0.00044 0.00028
Al9 0.00009 -0.00047 0.00032
Al10 0.00019 -0.00037 -0.00141
Te1 0.00050 -0.00011 0.00052
Te2 -0.00044 -0.00104 0.00067
Te3 0.00006 -0.00025 -0.00255
Te4 -0.00109 -0.00195 -0.00025
Te5 0.00018 -0.00114 0.00140
Te6 0.01994 -0.02524 -0.00724
Te7 -0.00005 0.00020 0.00061
Te8 -0.00042 -0.00054 0.00043
Te9 -0.01702 -0.02026 0.00235
Te10 0.00082 -0.00055 -0.00084
Te11 -0.00011 0.00080 -0.00022
Te12 0.00009 0.00035 0.00010
Te13 0.00010 0.00063 0.00042
Te14 -0.00406 -0.00298 0.01142
Te15 0.00188 -0.00624 0.00672
Te16 0.00004 0.00431 0.00033
Te17 -0.00069 -0.00121 0.00250
Te18 -0.06009 -0.09767 -0.01573
Te19 0.00054 0.00080 0.00024
Te20 0.00019 0.00035 0.00015
Te21 0.03116 -0.05639 0.01621
Te22 0.00261 -0.00260 0.00069
Te23 -0.00013 0.00104 -0.00038
Te24 -0.00038 0.00012 -0.00023
Ta1 -0.01432 0.00378 -0.00025
Ta2 0.00056 0.00682 -0.00053
Ta3 0.00577 0.01251 0.00333
Ta4 0.00313 -0.00482 0.00685
Ta5 -0.00035 0.00729 -0.01782
Ta6 0.03582 0.22968 0.01249

Ta6 moved by -0.00102 -0.00192 0.01484; energy -234438.258897
N1 -0.00518 -0.00484 0.00216
N2 -0.00040 -0.00079 -0.00101
N3 -0.00721 0.03932 0.16415
N4 -0.00006 -0.00075 -0.00105
Al1 0.00222 -0.00041 -0.00059
Al2 -0.00886 0.00401 0.00211
Al3 0.00088 0.00094 0.00303
Al4 0.00017 0.00213 0.00111
Al5 0.00040 0.00007 -0.00041
Al6 -0.00211 -0.00177 -0.00260
Al7 0.00833 0.00440 0.00256
Al8 -0.00032 0.00083 0.00146
Al9 -0.00024 0.00106 0.00272
Al10 -0.00005 -0.00036 0.00043
Te1 0.00009 -0.00084 -0.00107
Te2 0.00065 -0.00058 0.00054
Te3 -0.00193 -0.00017 -0.00237
Te4 0.00015 0.00221 0.00156
Te5 -0.00132 -0.00221 0.00068
Te6 -0.00195 -0.00104 0.00068
Te7 0.00114 -0.00082 -0.00133
Te8 -0.00088 -0.00060 -0.00081
Te9 -0.01591 -0.00251 0.00512
Te10 0.00116 0.00107 -0.00150
Te11 -0.00025 0.00015 -0.00032
Te12 0.00236 -0.00152 -0.00190
Te13 -0.00122 0.00046 -0.00115
Te14 0.00033 -0.00925 0.00701
Te15 0.00059 0.00054 0.00076
Te16 -0.00078 0.00035 0.00000
Te17 0.00056 -0.00262 0.00153
Te18 -0.01233 -0.00175 0.00338
Te19 -0.00099 -0.00051 -0.00119
Te20 0.00040 -0.00075 -0.00084
Te21 0.01351 -0.01845 0.01200
Te22 -0.00219 0.00133 0.00289
Te23 -0.00045 0.00021 -0.00068
Te24 -0.00163 -0.00125 -0.00222
Ta1 0.03770 -0.00355 0.02984
Ta2 0.00090 0.00904 0.00326
Ta3 0.00268 -0.00416 -0.00137
Ta4 -0.03426 -0.03046 0.04851
Ta5 0.00597 0.00365 0.03095
Ta6 0.02035 0.02017 -0.30602

Ta6 moved by 0.00102 0.00192 -0.01484; energy -234438.258960
N1 0.00707 0.00471 -0.00390
N2 -0.00002 -0.00048 0.00220
N3 0.00606 -0.03632 -0.15106
N4 -0.00041 0.00102 0.00260
Al1 -0.00183 0.00142 0.00076
Al2 0.00857 -0.00420 -0.00223
Al3 -0.00109 0.00012 -0.00163
Al4 -0.00009 -0.00245 -0.00064
Al5 -0.00035 0.00033 -0.00185
Al6 0.00202 0.00043 0.00229
Al7 -0.00784 -0.00475 -0.00259
Al8 0.00091 -0.00061 -0.00077
Al9 0.00034 -0.00176 -0.00157
Al10 0.00042 0.00067 -0.00282
Te1 0.00041 0.00070 0.00158
Te2 -0.00155 -0.00019 -0.00083
Te3 -0.00020 -0.00010 0.00221
Te4 0.00010 -0.00232 -0.00139
Te5 0.00256 0.00080 -0.00050
Te6 0.00245 0.00144 -0.00280
Te7 -0.00104 0.00117 0.00131
Te8 0.00041 0.00017 0.00173
Te9 0.01569 0.00178 -0.00544
Te10 -0.00075 -0.00088 0.00008
Te11 0.00011 0.00025 0.00029
Te12 -0.00203 0.00165 0.00222
Te13 0.00107 0.00016 0.00033
Te14 -0.00044 0.00917 -0.00840
Te15 0.00080 -0.00226 -0.00067
Te16 -0.00025 -0.00031 -0.00040
Te17 -0.00017 0.00211 -0.00070
Te18 0.01155 0.00206 -0.00252
Te19 0.00138 0.00134 0.00109
Te20 -0.00051 0.00078 0.00017
Te21 -0.01364 0.01899 -0.01232
Te22 0.00246 0.00032 -0.00158
Te23 -0.00022 0.00075 0.00031
Te24 0.00133 0.00146 0.00204
Ta1 -0.03933 0.00591 -0.02866
Ta2 -0.00094 -0.00917 -0.00421
Ta3 -0.00198 0.00491 0.00427
Ta4 0.03273 0.03030 -0.04620
Ta5 -0.00501 -0.00537 -0.02803
Ta6 -0.01878 -0.02376 0.28825
```

The force constants are Φ(iα, jβ) = −ΔF(jβ)/Δu(iα), with the forces at rest taken off. In the first cell the force on N1 changes by -0.23727 eV/Å along its shift, so its spring that way is 0.23727/0.015 = 15.818 eV/Å² from this one sense. The two senses are averaged, and symmetry supplies the other atoms.

An exact Φ is symmetric, and each row sums to zero over the atoms, since moving the whole crystal costs nothing. The raw one is asymmetric by 0.00042 eV/Å² in root mean square and 0.0088 at most, and its sums miss zero by up to 0.00038. Both faults were taken out. That repair, weighted by the masses and applied to a mode's eigenvector, measures the mode's noise, which is taken as no less than the root-mean-square asymmetry divided by the mode's mean mass, weighted by the squared displacements. For the lowest mode its size is 2.39e-05 eV/Å²/amu, which is worth 521.47 × √2.39e-05 = 2.6 cm⁻¹. A mode whose frequency is under its own noise can't be told from zero.

Each site's own block of Φ gives the springs that hold it when all other atoms stand still, and the frequencies at which it would rattle alone:

| Site | Atoms | Principal springs (eV/Å²) | Lone frequencies (cm⁻¹) |
| --- | --- | --- | --- |
| N1 | 1 | 4.42 17.31 24.74 | 293 580 693 |
| N2 | 1 | 3.17 24.01 36.13 | 248 683 838 |
| N3 | 1 | 6.57 16.80 25.02 | 357 571 697 |
| N4 | 1 | 3.20 24.42 35.44 | 249 689 830 |
| Al1 | 1 | 7.07 8.56 11.56 | 267 294 341 |
| Al2 | 1 | 8.69 9.65 10.04 | 296 312 318 |
| Al3 | 1 | 5.01 8.93 24.04 | 225 300 492 |
| Al4 | 1 | 8.02 8.59 23.46 | 284 294 486 |
| Al5 | 1 | 8.38 9.21 23.38 | 291 305 485 |
| Al6 | 1 | 7.94 9.26 10.48 | 283 305 325 |
| Al7 | 1 | 7.26 8.13 9.45 | 271 286 309 |
| Al8 | 1 | 6.67 7.87 22.41 | 259 282 475 |
| Al9 | 1 | 6.44 8.93 24.02 | 255 300 492 |
| Al10 | 1 | 6.03 9.04 24.00 | 247 302 492 |
| Te1 | 1 | 1.66 6.84 9.83 | 60 121 145 |
| Te2 | 1 | 3.09 8.15 10.39 | 81 132 149 |
| Te3 | 1 | 2.17 4.32 7.03 | 68 96 122 |
| Te4 | 1 | 3.92 7.14 9.35 | 91 123 141 |
| Te5 | 1 | 6.27 7.38 10.87 | 116 125 152 |
| Te6 | 1 | 4.76 6.26 10.35 | 101 116 149 |
| Te7 | 1 | 6.33 7.31 8.94 | 116 125 138 |
| Te8 | 1 | 3.32 7.32 8.87 | 84 125 137 |
| Te9 | 1 | 5.51 7.02 10.06 | 108 122 146 |
| Te10 | 1 | 5.61 6.93 13.41 | 109 122 169 |
| Te11 | 1 | 2.79 7.38 9.20 | 77 125 140 |
| Te12 | 1 | 6.36 7.39 8.68 | 116 125 136 |
| Te13 | 1 | 2.25 8.93 10.54 | 69 138 150 |
| Te14 | 1 | 3.62 7.93 10.49 | 88 130 150 |
| Te15 | 1 | 1.63 4.36 11.02 | 59 96 153 |
| Te16 | 1 | 1.31 8.38 10.34 | 53 134 148 |
| Te17 | 1 | 6.43 6.84 12.75 | 117 121 165 |
| Te18 | 1 | 5.81 7.68 16.01 | 111 128 185 |
| Te19 | 1 | 5.54 6.32 8.59 | 109 116 135 |
| Te20 | 1 | 1.51 7.09 7.87 | 57 123 129 |
| Te21 | 1 | 5.72 6.39 11.65 | 110 117 158 |
| Te22 | 1 | 5.13 6.14 9.19 | 105 114 140 |
| Te23 | 1 | 1.03 7.41 7.73 | 47 126 128 |
| Te24 | 1 | 6.00 6.31 8.31 | 113 116 133 |
| Ta1 | 1 | 11.56 13.25 16.92 | 132 141 159 |
| Ta2 | 1 | 12.62 15.70 18.72 | 138 154 168 |
| Ta3 | 1 | 11.95 15.65 18.91 | 134 153 169 |
| Ta4 | 1 | 15.86 18.06 19.24 | 154 165 170 |
| Ta5 | 1 | 12.14 16.53 20.80 | 135 158 177 |
| Ta6 | 1 | 11.13 17.68 20.29 | 129 163 175 |

### The modes

Dividing Φ by the square roots of the two masses gives the dynamical matrix, whose eigenvalues are the squared frequencies. Three are the crystal's rigid translations, which leaves 129 optical modes. The matrix was first split by the point group's representations, so that each mode has a label however close two frequencies lie. By symmetry the optical modes are 129A, allowed in both Raman and infrared spectra.

For the highest mode the eigenvalue is 3.2039 eV/Å²/amu, and 521.47 × √3.2039 = 933.4 cm⁻¹. These are transverse frequencies, without the field of a long polar wave. The number of atoms that take part is the inverse of the sum of the squares of their shares of the kinetic energy.

| Mode | cm⁻¹ | THz | Symmetry | Allowed in | Atoms taking part | Kinetic energy and motion |
| --- | --- | --- | --- | --- | --- | --- |
| 1 | 26.2 | 0.78 | A | Raman and infrared | 14.6 | Te 82% |
| 2 | 27.8 | 0.83 | A | Raman and infrared | 22.9 | Te 76% |
| 3 | 31.7 | 0.95 | A | Raman and infrared | 14.1 | Te 84% |
| 4 | 34.4 | 1.03 | A | Raman and infrared | 15.7 | Te 88% |
| 5 | 37.5 | 1.12 | A | Raman and infrared | 12.2 | Te 93% |
| 6 | 39.3 | 1.18 | A | Raman and infrared | 8.3 | Te 92% |
| 7 | 40.5 | 1.21 | A | Raman and infrared | 12.8 | Te 86% |
| 8 | 43.8 | 1.31 | A | Raman and infrared | 11.3 | Te 88% |
| 9 | 46.4 | 1.39 | A | Raman and infrared | 10.5 | Te 91% |
| 10 | 46.8 | 1.40 | A | Raman and infrared | 11.0 | Te 91% |
| 11 | 48.2 | 1.44 | A | Raman and infrared | 5.3 | Te 82% |
| 12 | 50.7 | 1.52 | A | Raman and infrared | 17.1 | Te 86% |
| 13 | 53.0 | 1.59 | A | Raman and infrared | 19.5 | Te 80% |
| 14 | 54.3 | 1.63 | A | Raman and infrared | 24.0 | Te 82% |
| 15 | 55.0 | 1.65 | A | Raman and infrared | 19.6 | Te 77%, Ta 16% |
| 16 | 57.1 | 1.71 | A | Raman and infrared | 13.8 | Te 86% |
| 17 | 58.5 | 1.76 | A | Raman and infrared | 13.0 | Te 86% |
| 18 | 59.8 | 1.79 | A | Raman and infrared | 10.8 | Te 89% |
| 19 | 61.7 | 1.85 | A | Raman and infrared | 12.9 | Te 81% |
| 20 | 62.9 | 1.89 | A | Raman and infrared | 17.2 | Te 85% |
| 21 | 67.2 | 2.01 | A | Raman and infrared | 14.0 | Te 78%, Ta 16% |
| 22 | 68.3 | 2.05 | A | Raman and infrared | 9.9 | Te 82% |
| 23 | 70.2 | 2.11 | A | Raman and infrared | 20.2 | Te 82% |
| 24 | 70.8 | 2.12 | A | Raman and infrared | 19.1 | Te 85% |
| 25 | 71.7 | 2.15 | A | Raman and infrared | 12.4 | Te 85% |
| 26 | 72.5 | 2.17 | A | Raman and infrared | 20.2 | Te 84% |
| 27 | 74.7 | 2.24 | A | Raman and infrared | 15.8 | Te 89% |
| 28 | 74.9 | 2.24 | A | Raman and infrared | 22.3 | Te 82% |
| 29 | 76.2 | 2.29 | A | Raman and infrared | 18.5 | Te 86% |
| 30 | 76.5 | 2.29 | A | Raman and infrared | 25.7 | Te 75%, Ta 15% |
| 31 | 78.9 | 2.37 | A | Raman and infrared | 19.9 | Te 79%, Ta 16% |
| 32 | 79.5 | 2.38 | A | Raman and infrared | 20.6 | Te 78%, Ta 17% |
| 33 | 81.0 | 2.43 | A | Raman and infrared | 10.1 | Te 85% |
| 34 | 82.7 | 2.48 | A | Raman and infrared | 18.7 | Te 78% |
| 35 | 84.6 | 2.54 | A | Raman and infrared | 19.6 | Te 86% |
| 36 | 85.3 | 2.56 | A | Raman and infrared | 14.3 | Te 85% |
| 37 | 87.5 | 2.62 | A | Raman and infrared | 18.4 | Te 87% |
| 38 | 90.2 | 2.70 | A | Raman and infrared | 13.0 | Te 79% |
| 39 | 92.4 | 2.77 | A | Raman and infrared | 20.1 | Te 66%, Ta 27% |
| 40 | 93.0 | 2.79 | A | Raman and infrared | 12.4 | Te 85% |
| 41 | 94.3 | 2.83 | A | Raman and infrared | 18.8 | Te 76%, Ta 18% |
| 42 | 96.4 | 2.89 | A | Raman and infrared | 19.5 | Te 75%, Ta 21% |
| 43 | 99.1 | 2.97 | A | Raman and infrared | 13.5 | Te 79%, Ta 16% |
| 44 | 99.5 | 2.98 | A | Raman and infrared | 19.0 | Te 81%, Ta 15% |
| 45 | 101.6 | 3.04 | A | Raman and infrared | 11.3 | Te 80%, Ta 16% |
| 46 | 103.4 | 3.10 | A | Raman and infrared | 16.8 | Te 84% |
| 47 | 104.0 | 3.12 | A | Raman and infrared | 15.8 | Te 83% |
| 48 | 105.2 | 3.15 | A | Raman and infrared | 10.4 | Te 65%, Ta 32% |
| 49 | 108.3 | 3.25 | A | Raman and infrared | 14.0 | Te 78%, Ta 20% |
| 50 | 109.5 | 3.28 | A | Raman and infrared | 8.2 | Ta 58%, Te 38% |
| 51 | 110.1 | 3.30 | A | Raman and infrared | 9.8 | Te 86% |
| 52 | 112.3 | 3.37 | A | Raman and infrared | 8.4 | Te 88% |
| 53 | 113.1 | 3.39 | A | Raman and infrared | 14.6 | Te 77%, Ta 21% |
| 54 | 115.9 | 3.47 | A | Raman and infrared | 16.0 | Te 86% |
| 55 | 117.1 | 3.51 | A | Raman and infrared | 10.2 | Te 93% |
| 56 | 118.3 | 3.55 | A | Raman and infrared | 9.8 | Te 87% |
| 57 | 120.8 | 3.62 | A | Raman and infrared | 18.7 | Te 83% |
| 58 | 121.8 | 3.65 | A | Raman and infrared | 17.7 | Te 80%, Ta 19% |
| 59 | 122.6 | 3.68 | A | Raman and infrared | 14.2 | Te 89% |
| 60 | 124.5 | 3.73 | A | Raman and infrared | 12.0 | Te 92% |
| 61 | 128.0 | 3.84 | A | Raman and infrared | 8.1 | Te 94% |
| 62 | 129.1 | 3.87 | A | Raman and infrared | 10.9 | Te 83%, Ta 16% |
| 63 | 131.5 | 3.94 | A | Raman and infrared | 11.1 | Te 85% |
| 64 | 133.4 | 4.00 | A | Raman and infrared | 9.6 | Te 79%, Ta 20% |
| 65 | 135.3 | 4.06 | A | Raman and infrared | 15.2 | Te 87% |
| 66 | 140.4 | 4.21 | A | Raman and infrared | 14.6 | Te 89% |
| 67 | 142.2 | 4.26 | A | Raman and infrared | 16.5 | Te 76%, Ta 23% |
| 68 | 143.5 | 4.30 | A | Raman and infrared | 12.7 | Te 70%, Ta 29% |
| 69 | 146.8 | 4.40 | A | Raman and infrared | 10.3 | Te 64%, Ta 35% |
| 70 | 149.3 | 4.48 | A | Raman and infrared | 10.0 | Te 64%, Ta 35% |
| 71 | 150.5 | 4.51 | A | Raman and infrared | 15.4 | Te 82%, Ta 17% |
| 72 | 155.4 | 4.66 | A | Raman and infrared | 5.7 | Ta 58%, Te 41% |
| 73 | 157.5 | 4.72 | A | Raman and infrared | 5.4 | Te 95% |
| 74 | 162.1 | 4.86 | A | Raman and infrared | 8.4 | Ta 59%, Te 40% |
| 75 | 168.5 | 5.05 | A | Raman and infrared | 10.8 | Ta 57%, Te 42% |
| 76 | 172.4 | 5.17 | A | Raman and infrared | 2.6 | Te 96% |
| 77 | 173.9 | 5.21 | A | Raman and infrared | 2.4 | Te 99% |
| 78 | 176.3 | 5.28 | A | Raman and infrared | 5.0 | Ta 66%, Te 34% |
| 79 | 178.0 | 5.34 | A | Raman and infrared | 7.3 | Ta 63%, Te 37% |
| 80 | 181.2 | 5.43 | A | Raman and infrared | 7.5 | Ta 61%, Te 39% |
| 81 | 185.8 | 5.57 | A | Raman and infrared | 9.2 | Ta 64%, Te 36% |
| 82 | 188.4 | 5.65 | A | Raman and infrared | 7.6 | Ta 70%, Te 28% |
| 83 | 190.0 | 5.70 | A | Raman and infrared | 7.7 | Ta 68%, Te 30% |
| 84 | 194.0 | 5.82 | A | Raman and infrared | 12.0 | Ta 49%, Te 41% |
| 85 | 194.8 | 5.84 | A | Raman and infrared | 2.7 | Al 69%, Te 19% |
| 86 | 200.2 | 6.00 | A | Raman and infrared | 7.0 | Ta 59%, Te 39% |
| 87 | 203.9 | 6.11 | A | Raman and infrared | 4.6 | N 64%, Al 21%, Te 15% |
| 88 | 210.6 | 6.31 | A | Raman and infrared | 7.3 | Al 37%, Te 35%, Ta 21% |
| 89 | 213.4 | 6.40 | A | Raman and infrared | 7.3 | Te 36%, Al 31%, Ta 28% |
| 90 | 224.9 | 6.74 | A | Raman and infrared | 2.9 | Te 56%, Ta 43% |
| 91 | 228.8 | 6.86 | A | Raman and infrared | 6.9 | Al 47%, N 35%, Te 18% |
| 92 | 238.0 | 7.14 | A | Raman and infrared | 9.1 | Al 68%, Te 17%, N 15% |
| 93 | 243.0 | 7.29 | A | Raman and infrared | 8.5 | Al 59%, N 22%, Te 18% |
| 94 | 254.6 | 7.63 | A | Raman and infrared | 6.8 | Al 70%, Te 16% |
| 95 | 256.2 | 7.68 | A | Raman and infrared | 7.8 | Al 72%, Te 17% |
| 96 | 260.5 | 7.81 | A | Raman and infrared | 8.9 | Al 71%, Te 16% |
| 97 | 273.5 | 8.20 | A | Raman and infrared | 6.3 | Al 81% |
| 98 | 277.0 | 8.30 | A | Raman and infrared | 7.8 | Al 75% |
| 99 | 285.5 | 8.56 | A | Raman and infrared | 2.2 | Al 82%, Te 17% |
| 100 | 293.9 | 8.81 | A | Raman and infrared | 4.6 | Al 79% |
| 101 | 294.9 | 8.84 | A | Raman and infrared | 2.8 | Al 74% |
| 102 | 296.9 | 8.90 | A | Raman and infrared | 4.9 | Al 67%, N 19% |
| 103 | 298.1 | 8.94 | A | Raman and infrared | 6.5 | Al 80% |
| 104 | 299.3 | 8.97 | A | Raman and infrared | 2.8 | N 58%, Al 32% |
| 105 | 304.3 | 9.12 | A | Raman and infrared | 5.9 | Al 88% |
| 106 | 309.2 | 9.27 | A | Raman and infrared | 3.7 | Al 90% |
| 107 | 316.0 | 9.47 | A | Raman and infrared | 2.7 | Al 87% |
| 108 | 322.6 | 9.67 | A | Raman and infrared | 8.2 | Al 89% |
| 109 | 325.1 | 9.75 | A | Raman and infrared | 6.1 | Al 90% |
| 110 | 327.4 | 9.82 | A | Raman and infrared | 2.7 | Al 89% |
| 111 | 333.1 | 9.99 | A | Raman and infrared | 6.0 | Al 90% |
| 112 | 337.9 | 10.13 | A | Raman and infrared | 2.3 | Al 91% |
| 113 | 340.5 | 10.21 | A | Raman and infrared | 1.9 | Al 86% |
| 114 | 341.3 | 10.23 | A | Raman and infrared | 4.0 | Al 89% |
| 115 | 357.2 | 10.71 | A | Raman and infrared | 9.0 | Al 77%, N 20% |
| 116 | 361.2 | 10.83 | A | Raman and infrared | 8.6 | Al 84% |
| 117 | 365.0 | 10.94 | A | Raman and infrared | 2.7 | N 55%, Al 38% |
| 118 | 368.5 | 11.05 | A | Raman and infrared | 7.4 | Al 87% |
| 119 | 372.2 | 11.16 | A | Raman and infrared | 3.5 | Al 62%, N 30% |
| 120 | 519.1 | 15.56 | A | Raman and infrared | 5.5 | Al 99% |
| 121 | 538.3 | 16.14 | A | Raman and infrared | 5.5 | Al 99% |
| 122 | 568.7 | 17.05 | A | Raman and infrared | 1.9 | N 96% |
| 123 | 596.6 | 17.89 | A | Raman and infrared | 1.9 | N 99% |
| 124 | 703.3 | 21.08 | A | Raman and infrared | 1.3 | N 97% |
| 125 | 709.1 | 21.26 | A | Raman and infrared | 1.3 | N 97% |
| 126 | 781.6 | 23.43 | A | Raman and infrared | 3.4 | N 73%, Al 27%; stretches Al–N |
| 127 | 797.5 | 23.91 | A | Raman and infrared | 3.5 | N 73%, Al 27%; stretches Al–N |
| 128 | 918.9 | 27.55 | A | Raman and infrared | 2.3 | N 80%, Al 20%; stretches Al–N |
| 129 | 933.4 | 27.98 | A | Raman and infrared | 2.3 | N 80%, Al 20%; stretches Al–N |

The eigenvectors of the lowest and highest modes follow, weighted by mass and of unit length, with one partner of any degenerate set:

| Atom | 26 cm⁻¹ (A) | 28 cm⁻¹ (A) | 32 cm⁻¹ (A) | 919 cm⁻¹ (A) | 933 cm⁻¹ (A) |
| --- | --- | --- | --- | --- | --- |
| N1 | 0.027 -0.024 0.004 | 0.038 0.008 -0.005 | -0.016 0.038 -0.015 | 0.000 0.001 0.003 | 0.000 -0.001 -0.002 |
| N2 | -0.038 0.030 -0.030 | -0.048 -0.025 0.027 | 0.006 -0.038 -0.008 | -0.031 -0.394 0.147 | 0.054 0.699 -0.358 |
| N3 | 0.024 -0.017 0.003 | 0.038 0.023 -0.012 | -0.009 0.009 -0.006 | 0.001 0.000 0.001 | 0.001 -0.002 -0.001 |
| N4 | -0.036 0.010 -0.009 | -0.047 -0.031 0.018 | 0.002 -0.060 0.026 | 0.047 0.297 -0.727 | 0.024 0.196 -0.371 |
| Al1 | 0.045 -0.018 0.034 | 0.042 0.018 -0.031 | -0.008 0.025 0.013 | 0.000 0.000 -0.001 | 0.000 0.000 -0.001 |
| Al2 | -0.029 0.107 -0.058 | -0.041 -0.081 0.053 | -0.013 -0.026 0.002 | 0.000 -0.007 0.001 | -0.001 -0.009 0.014 |
| Al3 | -0.031 0.020 -0.004 | -0.043 -0.014 -0.001 | 0.002 -0.067 0.018 | 0.003 0.101 0.052 | -0.004 -0.154 -0.059 |
| Al4 | -0.035 0.007 -0.035 | -0.073 -0.036 0.044 | 0.058 -0.084 0.039 | -0.011 -0.172 0.068 | -0.007 -0.111 0.036 |
| Al5 | -0.091 0.088 -0.031 | -0.096 -0.068 0.029 | -0.050 -0.023 -0.003 | 0.002 0.030 -0.076 | -0.005 -0.056 0.186 |
| Al6 | 0.046 -0.017 0.038 | 0.037 0.025 -0.046 | -0.001 0.008 0.018 | 0.000 0.000 -0.001 | 0.000 0.000 -0.001 |
| Al7 | -0.037 0.102 -0.047 | -0.045 -0.067 0.038 | -0.011 -0.027 0.004 | 0.000 -0.007 0.002 | 0.000 -0.010 0.015 |
| Al8 | -0.031 -0.021 0.007 | -0.053 -0.002 0.001 | 0.019 -0.074 0.030 | 0.001 0.079 0.145 | 0.001 0.023 0.063 |
| Al9 | -0.036 0.036 -0.049 | -0.072 -0.027 0.054 | 0.065 -0.062 -0.021 | 0.017 0.146 -0.063 | -0.032 -0.276 0.127 |
| Al10 | -0.089 0.062 0.003 | -0.095 -0.066 0.015 | -0.052 -0.061 0.041 | -0.026 -0.110 0.289 | -0.014 -0.062 0.154 |
| Te1 | -0.045 -0.049 0.032 | -0.059 0.100 -0.130 | 0.019 -0.178 0.049 | 0.000 -0.001 -0.001 | 0.002 0.001 -0.001 |
| Te2 | -0.059 0.193 -0.045 | -0.077 -0.118 0.049 | -0.032 -0.006 -0.050 | 0.000 0.001 0.001 | 0.000 0.001 -0.002 |
| Te3 | 0.023 -0.077 -0.030 | -0.009 0.061 -0.015 | 0.250 0.083 0.047 | 0.000 -0.001 0.000 | 0.000 -0.001 0.000 |
| Te4 | 0.101 -0.065 -0.013 | 0.075 0.068 -0.044 | 0.015 0.034 0.090 | 0.000 0.000 0.000 | 0.000 0.000 0.000 |
| Te5 | 0.084 -0.101 0.042 | 0.113 0.078 -0.049 | -0.040 0.036 0.026 | 0.000 0.000 0.000 | 0.000 0.000 0.000 |
| Te6 | 0.068 -0.012 -0.040 | 0.115 0.013 0.023 | -0.072 0.095 -0.057 | 0.000 0.000 0.000 | 0.000 0.000 -0.001 |
| Te7 | -0.204 0.253 -0.092 | -0.197 -0.187 0.082 | -0.126 -0.050 0.028 | 0.001 0.000 0.000 | -0.001 0.002 -0.003 |
| Te8 | -0.030 -0.103 -0.062 | -0.188 0.032 0.078 | 0.268 -0.136 0.078 | 0.001 -0.004 0.009 | 0.002 -0.001 0.005 |
| Te9 | 0.070 -0.022 0.062 | 0.115 0.020 -0.045 | -0.069 0.094 -0.032 | 0.000 0.000 0.000 | 0.000 0.000 0.000 |
| Te10 | 0.070 -0.102 0.004 | 0.094 0.085 -0.018 | -0.010 0.005 -0.048 | 0.000 0.000 0.000 | 0.000 0.001 0.000 |
| Te11 | -0.238 0.190 0.085 | -0.230 -0.154 -0.081 | -0.200 -0.067 0.078 | 0.000 0.004 -0.003 | 0.001 -0.006 0.004 |
| Te12 | -0.053 0.096 -0.160 | -0.143 -0.101 0.141 | 0.128 -0.151 0.002 | -0.002 0.002 -0.002 | 0.000 0.002 -0.002 |
| Te13 | -0.049 -0.092 0.094 | -0.075 0.007 -0.012 | 0.024 -0.147 0.060 | 0.000 -0.002 -0.002 | -0.002 0.001 0.000 |
| Te14 | -0.060 0.172 -0.051 | -0.071 -0.099 0.005 | -0.033 -0.025 -0.030 | 0.000 0.001 0.000 | 0.000 0.001 -0.001 |
| Te15 | 0.004 -0.080 0.030 | -0.028 0.067 0.041 | 0.338 0.038 -0.175 | 0.000 0.000 -0.001 | 0.000 0.000 0.000 |
| Te16 | 0.103 -0.029 0.080 | 0.095 0.054 -0.040 | -0.024 0.009 -0.034 | 0.000 0.000 0.000 | 0.000 0.000 0.000 |
| Te17 | 0.079 -0.101 0.058 | 0.134 0.076 -0.093 | -0.012 0.029 0.057 | 0.000 0.000 0.000 | 0.000 0.000 0.000 |
| Te18 | 0.066 -0.014 -0.047 | 0.138 0.012 0.012 | -0.099 0.092 -0.023 | 0.000 0.000 0.000 | 0.000 0.000 0.000 |
| Te19 | -0.184 0.243 -0.072 | -0.207 -0.155 0.070 | -0.089 -0.052 0.036 | 0.001 0.001 0.001 | 0.002 0.003 -0.001 |
| Te20 | -0.021 -0.036 -0.100 | -0.186 0.042 0.124 | 0.293 -0.001 -0.032 | -0.001 0.001 -0.001 | -0.002 -0.001 0.000 |
| Te21 | 0.073 -0.008 0.069 | 0.099 0.009 -0.066 | -0.053 0.100 -0.049 | 0.000 0.000 0.000 | 0.000 0.000 0.000 |
| Te22 | 0.071 -0.094 0.022 | 0.102 0.086 -0.012 | 0.028 0.000 -0.073 | 0.000 0.001 0.000 | 0.000 0.000 0.000 |
| Te23 | -0.257 0.172 0.246 | -0.239 -0.153 0.001 | -0.220 -0.107 0.250 | -0.001 0.000 0.001 | -0.001 0.001 0.001 |
| Te24 | -0.092 0.083 -0.133 | -0.159 -0.087 0.100 | 0.119 -0.160 0.000 | 0.001 0.002 -0.001 | 0.002 0.000 -0.003 |
| Ta1 | 0.079 -0.105 0.019 | 0.126 0.064 -0.019 | -0.031 0.105 -0.053 | 0.000 0.000 0.000 | 0.000 0.000 0.000 |
| Ta2 | 0.088 -0.118 0.016 | 0.147 0.109 -0.050 | -0.045 0.040 -0.002 | 0.000 0.000 -0.001 | 0.000 0.000 0.001 |
| Ta3 | 0.071 -0.027 0.015 | 0.139 0.010 -0.014 | -0.063 0.146 -0.063 | 0.000 0.000 -0.001 | 0.000 0.000 0.000 |
| Ta4 | 0.104 -0.093 -0.004 | 0.157 0.040 -0.012 | -0.099 0.142 -0.051 | 0.000 0.001 0.001 | 0.000 0.001 0.000 |
| Ta5 | 0.091 -0.121 0.029 | 0.125 0.082 -0.044 | -0.009 0.018 -0.009 | 0.000 -0.001 -0.001 | 0.000 0.000 0.001 |
| Ta6 | 0.089 -0.028 0.007 | 0.139 0.031 -0.030 | -0.093 0.103 -0.043 | 0.000 0.000 -0.001 | 0.000 0.000 0.000 |

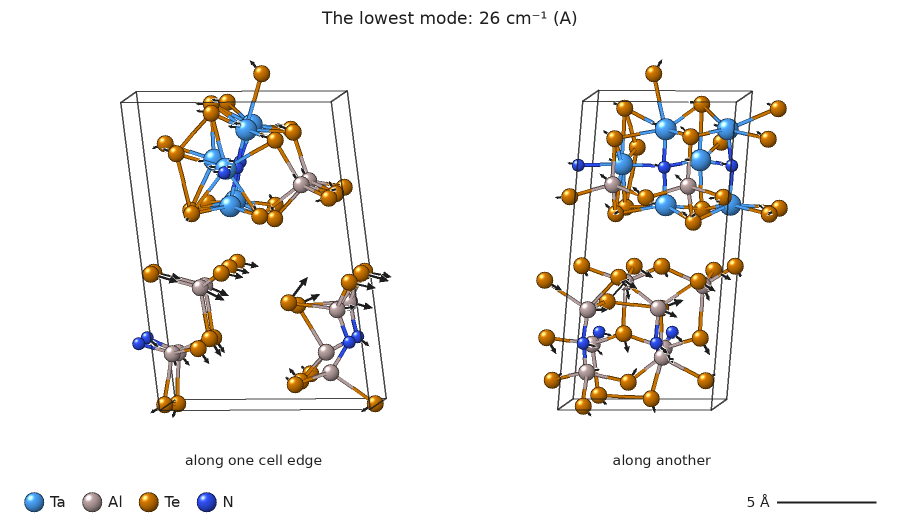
The lowest mode of polymorph S1 of Ta3Al5Te12N2, at 26 cm⁻¹ (A). Its kinetic energy and motion: Te 82%. The arrows give the atoms' displacements, much enlarged and seen along two edges of the cell. Those under 15% of the largest are left out.

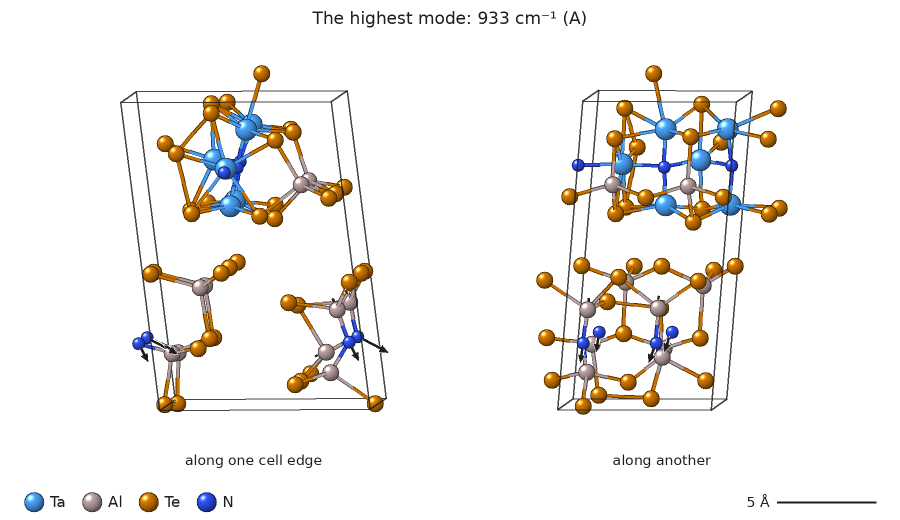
The highest mode of polymorph S1 of Ta3Al5Te12N2, at 933 cm⁻¹ (A). Its kinetic energy and motion: N 80%, Al 20%; stretches Al–N. The arrows give the atoms' displacements, much enlarged and seen along two edges of the cell. Those under 15% of the largest are left out.

### Convergence and error bars

To test the settings, a mode was frozen in, by 0.03 Å for the atom that moves most, in both senses. The table has its normal coordinate Q in Å √amu, and the returned forces projected on it, in eV/(Å √amu). The frequency is 521.47 times the root of (F₋ − F₊)/2Q.

| Mode | k-mesh | Cutoff (eV) | Q | F₊ | F₋ | cm⁻¹ |
| --- | --- | --- | --- | --- | --- | --- |
| 26 cm⁻¹ (A) | 5×4×3 | 500 | 0.85672 | -0.002134 | 0.002177 | 26.16 |
| 26 cm⁻¹ (A) | 7×5×4 | 500 | 0.85672 | -0.002213 | 0.002094 | 26.14 |
| 26 cm⁻¹ (A) | 5×4×3 | 650 | 0.85672 | -0.002140 | 0.002173 | 26.16 |
| 933 cm⁻¹ (A) | 5×4×3 | 500 | 0.14270 | -0.445470 | 0.471036 | 934.47 |
| 933 cm⁻¹ (A) | 7×5×4 | 500 | 0.14270 | -0.445243 | 0.471285 | 934.48 |
| 933 cm⁻¹ (A) | 5×4×3 | 650 | 0.14270 | -0.445358 | 0.471089 | 934.44 |

So the mode at 26 cm⁻¹ (A) moves by 0.01 for the finer mesh, 0.01 for the higher cutoff, 0.00 for freezing the mode in place of single atoms and 0.12 for the noise in the force constants, which add in quadrature to ±0.2 cm⁻¹.

So the mode at 933 cm⁻¹ (A) moves by 0.01 for the finer mesh, 0.03 for the higher cutoff, 1.07 for freezing the mode in place of single atoms and 0.06 for the noise in the force constants, which add in quadrature to ±1.1 cm⁻¹.

The error bars are numerical, and rounded up. They leave out the functional's own error, which is usually the larger, and all effects of temperature.

### Against the learned potential

The search for structures calculated the same modes in its learned interatomic potential, which is neither PET-MAD nor PET-OMat, and returned the frequencies in the last column.

| Place | DFT (cm⁻¹) | Potential (cm⁻¹) |
| --- | --- | --- |
| 1 | 26 | 27 |
| 2 | 28 | 28 |
| 3 | 32 | 31 |
| 4 | 34 | 34 |
| 5 | 37 | 38 |
| 6 | 39 | 40 |
| 7 | 40 | 41 |
| 8 | 44 | 44 |
| 9 | 46 | 47 |
| 10 | 47 | 47 |
| 11 | 48 | 48 |
| 12 | 51 | 52 |
| 13 | 53 | 53 |
| 14 | 54 | 55 |
| 15 | 55 | 55 |
| 16 | 57 | 58 |
| 17 | 59 | 59 |
| 18 | 60 | 60 |
| 19 | 62 | 63 |
| 20 | 63 | 64 |
| 21 | 67 | 66 |
| 22 | 68 | 69 |
| 23 | 70 | 70 |
| 24 | 71 | 72 |
| 25 | 72 | 73 |
| 26 | 73 | 74 |
| 27 | 75 | 75 |
| 28 | 75 | 76 |
| 29 | 76 | 76 |
| 30 | 77 | 77 |
| 31 | 79 | 80 |
| 32 | 80 | 80 |
| 33 | 81 | 82 |
| 34 | 83 | 84 |
| 35 | 85 | 85 |
| 36 | 85 | 86 |
| 37 | 87 | 89 |
| 38 | 90 | 92 |
| 39 | 92 | 93 |
| 40 | 93 | 94 |
| 41 | 94 | 95 |
| 42 | 96 | 97 |
| 43 | 99 | 100 |
| 44 | 99 | 102 |
| 45 | 102 | 104 |
| 46 | 103 | 105 |
| 47 | 104 | 107 |
| 48 | 105 | 107 |
| 49 | 108 | 110 |
| 50 | 110 | 111 |
| 51 | 110 | 112 |
| 52 | 112 | 114 |
| 53 | 113 | 116 |
| 54 | 116 | 118 |
| 55 | 117 | 119 |
| 56 | 118 | 119 |
| 57 | 121 | 122 |
| 58 | 122 | 122 |
| 59 | 123 | 126 |
| 60 | 124 | 127 |
| 61 | 128 | 130 |
| 62 | 129 | 132 |
| 63 | 131 | 133 |
| 64 | 133 | 136 |
| 65 | 135 | 138 |
| 66 | 140 | 142 |
| 67 | 142 | 143 |
| 68 | 144 | 146 |
| 69 | 147 | 150 |
| 70 | 149 | 152 |
| 71 | 151 | 155 |
| 72 | 155 | 156 |
| 73 | 158 | 160 |
| 74 | 162 | 164 |
| 75 | 169 | 170 |
| 76 | 172 | 177 |
| 77 | 174 | 177 |
| 78 | 176 | 178 |
| 79 | 178 | 179 |
| 80 | 181 | 181 |
| 81 | 186 | 185 |
| 82 | 188 | 188 |
| 83 | 190 | 190 |
| 84 | 194 | 193 |
| 85 | 195 | 198 |
| 86 | 200 | 201 |
| 87 | 204 | 207 |
| 88 | 211 | 212 |
| 89 | 213 | 216 |
| 90 | 225 | 225 |
| 91 | 229 | 232 |
| 92 | 238 | 242 |
| 93 | 243 | 247 |
| 94 | 255 | 258 |
| 95 | 256 | 260 |
| 96 | 260 | 265 |
| 97 | 274 | 278 |
| 98 | 277 | 282 |
| 99 | 285 | 288 |
| 100 | 294 | 298 |
| 101 | 295 | 299 |
| 102 | 297 | 301 |
| 103 | 298 | 303 |
| 104 | 299 | 305 |
| 105 | 304 | 310 |
| 106 | 309 | 315 |
| 107 | 316 | 322 |
| 108 | 323 | 329 |
| 109 | 325 | 330 |
| 110 | 327 | 332 |
| 111 | 333 | 338 |
| 112 | 338 | 344 |
| 113 | 341 | 348 |
| 114 | 341 | 352 |
| 115 | 357 | 356 |
| 116 | 361 | 364 |
| 117 | 365 | 368 |
| 118 | 369 | 373 |
| 119 | 372 | 377 |
| 120 | 519 | 522 |
| 121 | 538 | 542 |
| 122 | 569 | 577 |
| 123 | 597 | 606 |
| 124 | 703 | 689 |
| 125 | 709 | 697 |
| 126 | 782 | 788 |
| 127 | 798 | 805 |
| 128 | 919 | 925 |
| 129 | 933 | 941 |

Paired in order of frequency, the learned potential's 129 optical modes differ from DFT's by 4 cm⁻¹ in root mean square, and by 14 at most. Above 100 cm⁻¹ the potential is 1.4% higher at the median. Its lowest is 27 cm⁻¹ and its highest 941. Each method is on its own relaxed cell.

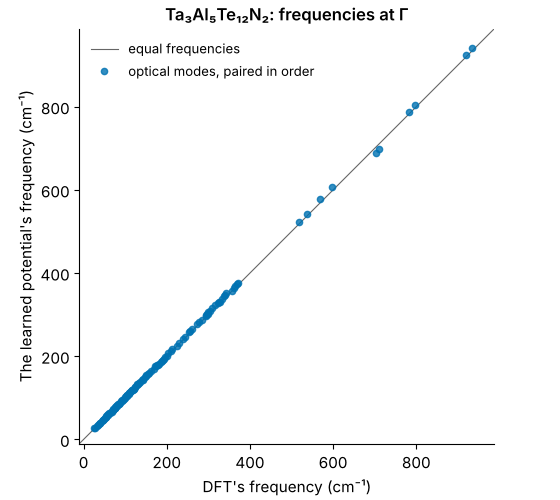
The optical frequencies at Γ of polymorph S1 of Ta3Al5Te12N2, in the learned potential against DFT, paired in order of frequency and not by symmetry. An imaginary frequency is drawn as negative.

```
Our DFT code, r²SCAN+rVV10, a relaxation of the cell and the atoms: 44 atoms (P1 at rest), 5×4×3 k-points, 500 eV, 26 s on one NVIDIA H100 GPU
Our DFT code, r²SCAN+rVV10, the forces and stress at rest: 44 atoms (P1 at rest), 5×4×3 k-points, 500 eV, 7 s on one NVIDIA H100 GPU
Our DFT code, r²SCAN+rVV10, the forces of a displaced cell: 44 atoms (P1 at rest), 5×4×3 k-points, 500 eV, 7 s (median of 264 runs) on one NVIDIA H100 GPU
Our DFT code, r²SCAN+rVV10, the forces of a frozen mode: 44 atoms (P1 at rest), 5×4×3 k-points, 500 eV, 7 s (median of 4 runs) on one NVIDIA H100 GPU
Our DFT code, r²SCAN+rVV10, the forces of a frozen mode: 44 atoms (P1 at rest), 7×5×4 k-points, 500 eV, 12 s (median of 4 runs) on one NVIDIA H100 GPU
Our DFT code, r²SCAN+rVV10, the forces of a frozen mode: 44 atoms (P1 at rest), 5×4×3 k-points, 650 eV, 9 s (median of 4 runs) on one NVIDIA H100 GPU
```

### Limits

Only Γ was calculated, so these modes say nothing of distortions that enlarge the cell. They are harmonic, at 0 K.

## The vibrations under pressure: polymorph S1 of Ta3Al5Te12N2

The state of this polymorph that was run is S2.

The modes are from r²SCAN+rVV10, in our DFT code. The log of the vibrations tells of the occupations.

Pressure shortens bonds and usually raises their frequencies, and a mode that falls instead may point to a coming distortion. The elastic constants and the atoms' shifts under strain, from strained cells, gave the cell and the atoms for a small pressure of each sign. Each of those cells then had its force constants calculated as the relaxed one had, by displacements of 0.015 Å in r²SCAN+rVV10, in our DFT code.

The relaxed cell was strained in each of the six ways, in both senses, with the atoms held at their fractional places. The stress in GPa, positive in tension, and the forces in eV/Å are from r²SCAN+rVV10 on a mesh of 5×4×3 k-points. Shears are engineering strains, and tensors are listed as xx, yy, zz, yz, xz and xy. Our DFT code returned:

```
strain xx +1%
stress 1.2884 0.3920 0.2469 0.0311 0.0161 -0.0059
N1 0.00561 -0.04572 0.01141
N2 -0.00089 0.01467 0.00515
N3 0.02473 -0.08624 0.02304
N4 0.00106 0.00240 0.01476
Al1 -0.01637 0.08810 -0.03301
Al2 -0.00458 0.07700 0.05416
Al3 0.01303 -0.06191 -0.06524
Al4 0.00056 0.07683 0.00908
Al5 -0.00424 0.02155 0.07740
Al6 0.01852 0.09325 -0.03359
Al7 0.00174 0.06455 0.04559
Al8 -0.00328 -0.06838 -0.03164
Al9 0.00505 0.05411 0.00710
Al10 -0.00887 0.01611 0.04951
Te1 0.00643 0.06455 0.03345
Te2 -0.00779 -0.07342 -0.04056
Te3 0.00604 0.02748 0.00035
Te4 0.01437 -0.07688 0.03716
Te5 0.00079 -0.05375 -0.00154
Te6 0.01091 0.07518 0.00539
Te7 -0.00963 -0.02648 -0.07530
Te8 -0.16763 0.02440 0.00116
Te9 -0.00419 -0.04960 0.02254
Te10 0.00308 0.09262 -0.05197
Te11 0.16868 0.00117 0.01226
Te12 0.00898 -0.07416 -0.01711
Te13 -0.01796 0.07139 0.03926
Te14 0.00689 -0.07790 -0.04041
Te15 0.04370 0.01876 0.00309
Te16 -0.00663 -0.10770 0.03833
Te17 -0.00293 -0.09846 0.01908
Te18 -0.00279 0.12094 0.02577
Te19 0.02375 -0.02467 -0.07240
Te20 0.15980 -0.01394 0.00543
Te21 0.00319 -0.09344 0.02695
Te22 -0.01101 0.04338 -0.03056
Te23 -0.16958 0.01706 -0.01956
Te24 -0.01735 -0.07460 -0.01609
Ta1 -0.00894 0.01989 -0.00877
Ta2 0.02099 -0.04513 -0.06014
Ta3 -0.02012 -0.04112 0.05925
Ta4 -0.09366 0.16280 -0.03104
Ta5 0.00206 -0.03076 -0.04062
Ta6 0.02846 -0.02390 0.04286

strain xx -1%
stress -1.3846 -0.4119 -0.2504 -0.0340 -0.0184 0.0069
N1 0.00609 0.05179 -0.01501
N2 0.00059 -0.01616 -0.00398
N3 -0.03665 0.09533 -0.02839
N4 -0.00145 -0.00173 -0.01397
Al1 0.01746 -0.09505 0.03540
Al2 0.00441 -0.08441 -0.05927
Al3 -0.01261 0.07067 0.07592
Al4 -0.00199 -0.08785 -0.00961
Al5 0.00602 -0.02344 -0.09071
Al6 -0.01873 -0.10242 0.03530
Al7 -0.00132 -0.07000 -0.04942
Al8 0.00360 0.07760 0.03761
Al9 -0.00440 -0.06303 -0.00580
Al10 0.00873 -0.01658 -0.05925
Te1 -0.00615 -0.06840 -0.03601
Te2 0.00701 0.07681 0.04303
Te3 -0.00764 -0.02931 -0.00097
Te4 -0.01475 0.08123 -0.03890
Te5 0.00042 0.05971 -0.00073
Te6 -0.01072 -0.08382 -0.00862
Te7 0.00986 0.02988 0.07777
Te8 0.18891 -0.02965 0.00353
Te9 0.00385 0.05629 -0.02320
Te10 -0.00313 -0.09461 0.05217
Te11 -0.19142 0.00301 -0.01659
Te12 -0.00892 0.07712 0.02041
Te13 0.01818 -0.07481 -0.04360
Te14 -0.00747 0.08213 0.04354
Te15 -0.04454 -0.02160 -0.00373
Te16 0.00565 0.11371 -0.04086
Te17 0.00345 0.10201 -0.01989
Te18 0.00271 -0.12492 -0.02513
Te19 -0.02426 0.02875 0.07579
Te20 -0.18203 0.01695 -0.00455
Te21 -0.00308 0.09866 -0.02765
Te22 0.01203 -0.04646 0.03568
Te23 0.19185 -0.01595 0.02216
Te24 0.01763 0.07867 0.01871
Ta1 0.00454 -0.02311 0.01106
Ta2 -0.01950 0.04808 0.06207
Ta3 0.02532 0.04694 -0.05801
Ta4 0.09830 -0.17544 0.03334
Ta5 -0.00407 0.02901 0.04419
Ta6 -0.03176 0.02437 -0.04382

strain yy +1%
stress 0.3913 1.2784 0.3771 0.0089 0.0001 0.0454
N1 0.03065 -0.02681 0.03565
N2 0.01869 -0.00049 -0.18221
N3 -0.03365 -0.06685 0.03465
N4 0.00741 0.18571 -0.11890
Al1 -0.01578 -0.00004 -0.04486
Al2 -0.00215 -0.06769 0.05356
Al3 0.01205 0.19091 0.08589
Al4 -0.02325 -0.24198 0.07259
Al5 0.00399 -0.06592 -0.01241
Al6 0.02092 0.02096 -0.05696
Al7 -0.00478 -0.03445 0.05688
Al8 -0.00154 0.05381 0.02350
Al9 -0.02052 -0.21869 0.12348
Al10 -0.01951 -0.05275 0.00267
Te1 -0.02774 0.04506 0.01614
Te2 -0.00662 -0.07773 -0.01895
Te3 0.02517 0.11790 -0.05257
Te4 0.02289 -0.03092 0.05567
Te5 -0.00200 -0.14875 -0.03332
Te6 -0.00238 0.14007 0.05373
Te7 0.00547 0.10201 -0.05158
Te8 -0.00119 -0.06018 0.03207
Te9 -0.01090 -0.07229 0.07877
Te10 -0.00493 0.13794 -0.08644
Te11 -0.00630 0.17581 -0.01645
Te12 0.00995 -0.13062 -0.01878
Te13 0.03389 0.06332 0.01045
Te14 0.00246 -0.06134 -0.02835
Te15 0.00437 0.26398 -0.03170
Te16 0.01361 -0.10979 0.04661
Te17 0.00284 -0.20353 0.00970
Te18 0.00171 0.23661 0.06488
Te19 0.00730 0.10284 -0.02947
Te20 -0.01094 -0.00585 -0.01091
Te21 0.00402 -0.12147 0.09399
Te22 -0.01272 0.05430 -0.06641
Te23 0.02250 0.16518 -0.01673
Te24 -0.00498 -0.11106 -0.00425
Ta1 -0.03065 -0.08946 0.02684
Ta2 0.09110 -0.00157 -0.02777
Ta3 0.06834 -0.01658 -0.03062
Ta4 0.00775 0.02683 0.00736
Ta5 -0.08720 -0.00829 -0.03122
Ta6 -0.08731 -0.05813 -0.01424

strain yy -1%
stress -0.4124 -1.3507 -0.3917 -0.0056 -0.0006 -0.0518
N1 -0.03063 0.02689 -0.03833
N2 -0.02081 -0.00360 0.20413
N3 0.03559 0.06864 -0.03746
N4 -0.00947 -0.21053 0.12953
Al1 0.01664 0.00409 0.04998
Al2 0.00191 0.08144 -0.05888
Al3 -0.01309 -0.20459 -0.09124
Al4 0.02539 0.26332 -0.08045
Al5 -0.00514 0.08091 0.00545
Al6 -0.02191 -0.02223 0.06048
Al7 0.00629 0.04546 -0.06136
Al8 0.00296 -0.05488 -0.01726
Al9 0.02255 0.23361 -0.13237
Al10 0.02399 0.06699 -0.01051
Te1 0.03018 -0.04360 -0.01450
Te2 0.00568 0.07679 0.01833
Te3 -0.03099 -0.13258 0.05749
Te4 -0.02456 0.02717 -0.05741
Te5 0.00286 0.16067 0.03503
Te6 0.00342 -0.14658 -0.05829
Te7 -0.00619 -0.11422 0.05457
Te8 0.00121 0.06322 -0.03054
Te9 0.01064 0.07512 -0.08525
Te10 0.00540 -0.14226 0.08990
Te11 0.00663 -0.18902 0.01479
Te12 -0.00985 0.13222 0.02149
Te13 -0.03655 -0.06319 -0.01019
Te14 -0.00240 0.05977 0.02885
Te15 -0.00521 -0.28818 0.03525
Te16 -0.01539 0.10858 -0.04873
Te17 -0.00232 0.21837 -0.01253
Te18 -0.00370 -0.24851 -0.06723
Te19 -0.00760 -0.11425 0.03062
Te20 0.01062 0.00671 0.01284
Te21 -0.00395 0.13105 -0.10102
Te22 0.01407 -0.05378 0.07174
Te23 -0.02590 -0.17698 0.01777
Te24 0.00449 0.11133 0.00530
Ta1 0.03145 0.10359 -0.03372
Ta2 -0.09818 -0.00255 0.02707
Ta3 -0.07233 0.01718 0.03798
Ta4 -0.00804 -0.01557 -0.01337
Ta5 0.09540 0.00300 0.03307
Ta6 0.09683 0.06096 0.01893

strain zz +1%
stress 0.2468 0.3773 1.4963 0.0908 -0.0109 0.0210
N1 0.03046 0.01149 -0.01430
N2 0.00091 -0.08086 0.21947
N3 -0.00840 -0.01293 -0.02957
N4 -0.02064 -0.16019 0.05302
Al1 0.01506 -0.07473 0.05443
Al2 0.00102 0.02790 -0.09208
Al3 0.00811 0.02413 0.06044
Al4 -0.00966 -0.03476 -0.04815
Al5 0.01492 0.06245 -0.26873
Al6 -0.00886 -0.07575 0.06267
Al7 -0.00036 0.03750 -0.06351
Al8 0.00271 0.11003 0.17709
Al9 0.02167 -0.02634 -0.04373
Al10 0.01299 0.11439 -0.25211
Te1 0.02702 0.00976 -0.04406
Te2 0.00254 -0.02599 0.02454
Te3 0.00956 0.01748 -0.07958
Te4 0.01136 -0.00025 0.07754
Te5 -0.00706 0.01601 -0.11489
Te6 -0.00343 0.05079 0.10383
Te7 -0.01169 -0.01409 -0.10875
Te8 0.00293 -0.01891 0.17600
Te9 -0.00603 -0.00750 0.11237
Te10 -0.00915 0.05091 -0.20747
Te11 0.00525 0.03376 -0.06694
Te12 -0.00657 -0.04367 0.11699
Te13 -0.03204 0.00064 -0.04023
Te14 -0.00281 -0.02671 0.03540
Te15 0.00753 0.07643 0.01621
Te16 0.00452 -0.00529 0.02202
Te17 0.00703 0.03348 -0.11402
Te18 -0.00926 0.06022 0.10343
Te19 0.00978 0.00570 -0.08708
Te20 -0.01759 -0.00407 0.16438
Te21 0.00160 0.00447 0.08059
Te22 -0.00885 -0.00261 -0.21107
Te23 -0.00347 0.00839 -0.01034
Te24 -0.00248 -0.02267 0.11517
Ta1 0.00218 -0.02522 -0.00133
Ta2 -0.00208 -0.12911 -0.29626
Ta3 0.00085 0.03959 0.36690
Ta4 -0.01050 0.07667 -0.02886
Ta5 -0.00383 -0.13149 -0.29859
Ta6 -0.01521 0.05092 0.37913

strain zz -1%
stress -0.2505 -0.3916 -1.6223 -0.0996 0.0126 -0.0235
N1 -0.03440 -0.02220 0.01907
N2 -0.00054 0.08567 -0.24649
N3 0.01132 0.00768 0.03033
N4 0.02249 0.17974 -0.06262
Al1 -0.01510 0.08260 -0.06179
Al2 -0.00175 -0.03040 0.10677
Al3 -0.00912 -0.01779 -0.06137
Al4 0.01095 0.03212 0.06228
Al5 -0.01613 -0.06915 0.29122
Al6 0.00913 0.08353 -0.07349
Al7 0.00051 -0.03995 0.07647
Al8 -0.00210 -0.11743 -0.18545
Al9 -0.02598 0.02260 0.05949
Al10 -0.01408 -0.12429 0.26944
Te1 -0.02807 -0.00609 0.05519
Te2 -0.00490 0.02310 -0.03711
Te3 -0.01156 -0.01502 0.08558
Te4 -0.01255 -0.00548 -0.08063
Te5 0.00883 -0.02062 0.12162
Te6 0.00502 -0.05314 -0.11533
Te7 0.01201 0.01613 0.10795
Te8 -0.00382 0.01675 -0.18904
Te9 0.00578 0.00952 -0.11942
Te10 0.01011 -0.05029 0.22491
Te11 -0.00592 -0.03424 0.07155
Te12 0.00751 0.04518 -0.13142
Te13 0.03463 0.00459 0.04934
Te14 0.00374 0.02474 -0.04883
Te15 -0.00757 -0.08264 -0.01464
Te16 -0.00592 0.00247 -0.02122
Te17 -0.00696 -0.03853 0.12603
Te18 0.00982 -0.06371 -0.11350
Te19 -0.00913 -0.00495 0.08424
Te20 0.01956 0.00364 -0.17901
Te21 -0.00180 -0.00658 -0.08390
Te22 0.01013 0.00467 0.23123
Te23 0.00408 -0.00556 0.01087
Te24 0.00241 0.02270 -0.12909
Ta1 -0.00483 0.03138 0.00034
Ta2 0.00659 0.14136 0.32173
Ta3 0.00450 -0.04101 -0.39663
Ta4 0.00958 -0.07262 0.02952
Ta5 -0.00212 0.13879 0.32884
Ta6 0.01569 -0.05730 -0.41303

strain yz +2%
stress 0.0621 -0.0073 0.1670 0.8224 0.0226 -0.0026
N1 0.00375 0.02602 0.09631
N2 -0.03316 -0.33622 -0.14287
N3 0.01391 0.03711 0.05971
N4 0.01398 -0.22440 -0.30992
Al1 0.00701 -0.07874 -0.15055
Al2 -0.00263 0.10908 0.06211
Al3 0.02057 0.15116 0.03951
Al4 0.00715 0.18285 -0.09315
Al5 -0.00256 -0.06233 0.15439
Al6 0.00324 -0.10492 -0.16806
Al7 0.00119 0.09916 0.07531
Al8 -0.00223 0.04629 0.20593
Al9 0.03574 0.28064 -0.09582
Al10 -0.02790 -0.04640 0.25731
Te1 0.03086 0.03536 0.06457
Te2 0.00481 -0.05153 -0.07127
Te3 -0.01553 -0.10271 0.00919
Te4 0.00096 0.09074 0.01005
Te5 0.00179 -0.10648 0.03993
Te6 -0.00558 0.05537 0.18100
Te7 -0.00279 -0.15158 -0.02057
Te8 0.01080 0.07515 -0.03636
Te9 -0.00570 0.17139 -0.01425
Te10 0.00544 -0.17823 0.13429
Te11 -0.00571 -0.02038 0.07763
Te12 0.00339 -0.02335 -0.13033
Te13 -0.03345 0.02232 0.04722
Te14 0.00563 -0.06297 -0.07057
Te15 0.03194 -0.00128 0.02375
Te16 -0.01397 0.05356 -0.02900
Te17 0.01217 0.00676 0.05614
Te18 0.01313 0.17135 0.14089
Te19 0.00578 -0.08281 0.02063
Te20 -0.01886 -0.00362 -0.01003
Te21 -0.01374 0.20903 0.00385
Te22 -0.00707 -0.11268 0.05528
Te23 -0.00862 -0.03441 0.03456
Te24 -0.00229 0.01229 -0.07029
Ta1 0.00882 0.08143 -0.08825
Ta2 -0.08557 -0.03043 -0.24778
Ta3 0.01265 -0.05835 0.05810
Ta4 -0.01648 0.03694 -0.01539
Ta5 0.04689 -0.02050 -0.21140
Ta6 0.00226 -0.05969 0.06821

strain yz -2%
stress -0.0683 -0.0370 -0.2138 -0.8457 -0.0280 -0.0024
N1 -0.00085 -0.03174 -0.10932
N2 0.03076 0.33821 0.15361
N3 -0.01566 -0.03623 -0.06704
N4 -0.01280 0.23522 0.32169
Al1 -0.00626 0.09778 0.14395
Al2 0.00183 -0.10884 -0.06353
Al3 -0.02308 -0.15958 -0.05185
Al4 -0.00578 -0.17734 0.09539
Al5 0.00140 0.06437 -0.15405
Al6 -0.00439 0.11801 0.17222
Al7 -0.00011 -0.10230 -0.07717
Al8 0.00334 -0.06639 -0.21643
Al9 -0.03440 -0.26841 0.09238
Al10 0.02814 0.04358 -0.25151
Te1 -0.03222 -0.03036 -0.05782
Te2 -0.00848 0.04916 0.07022
Te3 0.01754 0.10897 -0.00175
Te4 -0.00783 -0.10688 -0.02392
Te5 -0.00021 0.11005 -0.02664
Te6 0.00450 -0.06432 -0.18896
Te7 0.00216 0.14825 0.02059
Te8 -0.00967 -0.06489 0.03314
Te9 0.00549 -0.17051 -0.00273
Te10 -0.00268 0.17239 -0.12568
Te11 0.00536 0.01849 -0.07198
Te12 -0.00245 0.02482 0.13005
Te13 0.03528 -0.01877 -0.04144
Te14 -0.00308 0.05962 0.06964
Te15 -0.03686 -0.02514 -0.04671
Te16 0.01160 -0.05882 0.02615
Te17 -0.01300 -0.00915 -0.04680
Te18 -0.01286 -0.17428 -0.14884
Te19 -0.00528 0.07896 -0.02349
Te20 0.01822 0.00590 0.00994
Te21 0.01409 -0.21463 -0.01604
Te22 0.01418 0.12787 -0.03251
Te23 0.00870 0.03604 -0.03589
Te24 0.00163 -0.01278 0.06843
Ta1 -0.00946 -0.08532 0.09764
Ta2 0.07866 0.04060 0.25669
Ta3 -0.01059 0.06178 -0.05425
Ta4 0.01255 -0.04074 0.02297
Ta5 -0.03736 0.02788 0.21916
Ta6 -0.00006 0.05951 -0.06754

strain xz +2%
stress 0.0243 -0.0042 -0.0320 0.0212 0.5699 0.0600
N1 0.02639 -0.02131 0.01679
N2 0.01218 -0.03245 0.01170
N3 0.03892 0.01137 -0.02713
N4 0.01405 0.01276 -0.04179
Al1 -0.08156 0.01491 0.01613
Al2 0.10067 -0.00291 -0.00416
Al3 -0.13610 0.03921 0.02665
Al4 0.02257 0.00093 -0.02450
Al5 0.16035 -0.00641 0.01256
Al6 -0.06768 -0.00592 -0.00953
Al7 0.09151 -0.00926 0.00114
Al8 -0.02056 -0.00127 0.00904
Al9 0.01586 0.03091 0.03389
Al10 0.09600 -0.02532 0.01920
Te1 0.05577 0.01442 0.05534
Te2 -0.08542 0.01620 0.00761
Te3 -0.00473 -0.01775 0.01302
Te4 0.09754 0.01093 0.03365
Te5 0.00394 0.00167 -0.01349
Te6 -0.01860 0.00891 -0.00459
Te7 -0.16933 0.00426 -0.01601
Te8 0.00693 -0.00429 -0.01118
Te9 0.04198 -0.00484 -0.00912
Te10 -0.10156 0.00114 -0.01904
Te11 0.01670 0.00500 0.04004
Te12 -0.03640 -0.00155 -0.01189
Te13 0.08102 -0.03499 -0.07795
Te14 -0.07757 -0.00101 -0.01297
Te15 0.02612 0.00508 -0.01649
Te16 0.09626 -0.01312 0.00670
Te17 0.00847 0.01140 0.00780
Te18 0.00299 0.01368 -0.02984
Te19 -0.18230 0.01176 0.03039
Te20 0.06752 0.00164 -0.01417
Te21 0.05807 -0.00957 0.00574
Te22 -0.05066 -0.01618 -0.01101
Te23 -0.04282 -0.01829 -0.03041
Te24 -0.01403 -0.00092 -0.00420
Ta1 -0.03290 0.02066 0.00403
Ta2 -0.04026 -0.05278 0.04510
Ta3 0.09010 -0.01677 0.01045
Ta4 -0.09072 0.02393 0.03616
Ta5 -0.03754 0.02710 -0.02059
Ta6 0.05883 0.00904 -0.03311

strain xz -2%
stress -0.0446 -0.0057 0.0149 -0.0292 -0.5724 -0.0588
N1 -0.02188 0.02281 -0.01816
N2 -0.01119 0.02973 -0.01069
N3 -0.04183 -0.01272 0.02697
N4 -0.01573 -0.01238 0.04086
Al1 0.08270 -0.01842 -0.01623
Al2 -0.10115 -0.00296 0.00165
Al3 0.13481 -0.02392 -0.01446
Al4 -0.02320 -0.00786 0.02565
Al5 -0.15827 -0.00005 -0.03569
Al6 0.06761 0.00231 0.00845
Al7 -0.09051 0.00134 -0.00438
Al8 0.02153 0.00795 -0.00366
Al9 -0.01651 -0.03836 -0.02824
Al10 -0.09648 0.02044 -0.03862
Te1 -0.06295 -0.01794 -0.05485
Te2 0.08396 -0.01234 -0.00736
Te3 0.00305 0.02016 -0.01452
Te4 -0.09745 -0.01126 -0.03440
Te5 -0.00265 0.00242 0.00775
Te6 0.01760 -0.01244 -0.00005
Te7 0.17267 0.00665 0.02987
Te8 -0.00482 -0.00193 0.01211
Te9 -0.04306 0.01344 0.00961
Te10 0.10138 -0.01168 0.02611
Te11 -0.01747 -0.00293 -0.03696
Te12 0.03606 0.00229 0.01271
Te13 -0.07354 0.02962 0.07614
Te14 0.07636 0.00602 0.01311
Te15 -0.02103 -0.00546 0.01764
Te16 -0.09678 0.01438 -0.00695
Te17 -0.00847 -0.00993 -0.00972
Te18 -0.00754 -0.01638 0.02754
Te19 0.17993 -0.00339 -0.01892
Te20 -0.06808 -0.00334 0.01135
Te21 -0.05875 0.01587 -0.00489
Te22 0.05207 0.01206 0.02005
Te23 0.04337 0.02100 0.03092
Te24 0.01235 0.00053 0.00595
Ta1 0.03026 -0.02313 -0.00296
Ta2 0.03718 0.05812 -0.05004
Ta3 -0.09419 0.01787 -0.01043
Ta4 0.08955 -0.02539 -0.03372
Ta5 0.04184 -0.02097 0.02209
Ta6 -0.05073 -0.00980 0.02932

strain xy +2%
stress -0.0463 0.0648 0.0390 -0.0009 0.0592 0.9631
N1 -0.13747 0.08373 -0.01545
N2 0.01908 0.03657 -0.03354
N3 -0.13671 -0.06495 -0.00949
N4 0.01296 0.01178 0.01229
Al1 0.19282 -0.01347 0.01221
Al2 0.17675 -0.01003 -0.00475
Al3 -0.11144 0.03482 0.03466
Al4 0.14914 -0.06078 -0.00172
Al5 0.04129 0.02270 -0.00573
Al6 0.21049 0.02109 -0.00687
Al7 0.13977 -0.01978 -0.00410
Al8 -0.14638 0.00653 -0.00301
Al9 0.10723 -0.05508 0.02973
Al10 0.02121 -0.03593 -0.02924
Te1 0.15519 -0.05603 0.00269
Te2 -0.19946 0.00530 0.02277
Te3 0.02896 0.07404 -0.03057
Te4 -0.19819 0.07072 0.01815
Te5 -0.14336 -0.00006 0.00575
Te6 0.16721 -0.00925 0.01534
Te7 -0.05748 0.01134 0.00055
Te8 0.05232 -0.03755 0.00711
Te9 -0.15384 -0.01427 -0.00331
Te10 0.22106 -0.01665 0.00100
Te11 0.02046 0.01875 0.00688
Te12 -0.17367 0.02891 0.00390
Te13 0.16426 0.04847 -0.02604
Te14 -0.20475 0.00158 -0.00121
Te15 0.00776 0.02408 -0.00538
Te16 -0.26191 0.01308 -0.00443
Te17 -0.22079 0.03585 0.01470
Te18 0.25302 -0.01818 0.00106
Te19 -0.03679 0.01730 0.00443
Te20 -0.02312 0.00577 -0.00172
Te21 -0.18682 0.02653 -0.01313
Te22 0.11360 -0.04090 -0.01543
Te23 0.08288 0.00307 -0.02084
Te24 -0.18001 -0.00430 0.00025
Ta1 0.03562 -0.00642 0.01186
Ta2 -0.05917 0.20521 -0.02339
Ta3 -0.06032 0.11772 -0.05751
Ta4 0.40865 -0.09530 0.04389
Ta5 -0.05397 -0.20520 -0.00127
Ta6 -0.03609 -0.16082 0.06886

strain xy -2%
stress -0.0208 -0.1292 -0.0499 -0.0006 -0.0593 -0.9619
N1 0.12876 -0.07240 0.00971
N2 -0.01817 -0.04077 0.03575
N3 0.14687 0.07624 0.00180
N4 -0.01405 -0.01091 -0.01141
Al1 -0.19140 -0.00713 -0.00366
Al2 -0.17712 -0.00098 -0.00464
Al3 0.11110 -0.02535 -0.02087
Al4 -0.15165 0.03705 -0.00363
Al5 -0.04091 -0.02278 -0.00430
Al6 -0.21278 -0.03989 0.01372
Al7 -0.13932 0.00815 -0.00681
Al8 0.14705 0.01502 0.01508
Al9 -0.10639 0.03459 -0.03348
Al10 -0.02135 0.03795 0.01813
Te1 -0.14751 0.04721 -0.00665
Te2 0.20050 0.00451 -0.01540
Te3 -0.02955 -0.07996 0.03269
Te4 0.19923 -0.05797 -0.02409
Te5 0.14436 0.01830 -0.00951
Te6 -0.16825 -0.00742 -0.02333
Te7 0.05868 -0.00833 0.00197
Te8 -0.05086 0.03823 -0.00515
Te9 0.15398 0.03360 0.00051
Te10 -0.22181 -0.00353 0.01058
Te11 -0.02225 -0.01926 -0.01141
Te12 0.17148 -0.01142 0.00653
Te13 -0.16986 -0.05783 0.01890
Te14 0.20200 0.00895 0.00896
Te15 -0.00902 -0.02964 0.00645
Te16 0.26330 0.00657 -0.00399
Te17 0.22034 -0.00167 -0.01722
Te18 -0.25213 -0.01429 -0.00697
Te19 0.03846 -0.01307 -0.00337
Te20 0.02014 -0.00822 0.00426
Te21 0.18412 0.00121 0.00304
Te22 -0.11286 0.03437 0.02315
Te23 -0.08273 -0.00383 0.01940
Te24 0.18133 0.01944 0.00681
Ta1 -0.03711 0.00888 -0.01337
Ta2 0.05430 -0.21363 0.01795
Ta3 0.06072 -0.11119 0.07205
Ta4 -0.41170 0.07081 -0.04093
Ta5 0.06166 0.19467 0.00096
Ta6 0.04039 0.16570 -0.05819
```

### The squeezed cell

Its vectors, as rows in Å, are:

```
 7.8592   0.0224  -0.0040
-0.7513  10.6226   0.0609
-1.0818  -1.9394  15.4568
```

It returned this stress in GPa, positive in tension:

```
-0.2041   0.0006   0.0003
 0.0006  -0.2065   0.0019
 0.0003   0.0019  -0.2058
```

So its pressure is +0.2056 GPa from the relaxed cell's -0.0002, at a volume -1.20% from it. The largest force left on an atom is 4.8 meV/Å. Its displaced cells returned these forces in eV/Å, with the shifts in Å:

```
at rest
N1 0.00101 0.00067 -0.00104
N2 -0.00015 -0.00054 -0.00073
N3 -0.00181 -0.00095 -0.00112
N4 -0.00031 0.00030 -0.00028
Al1 -0.00003 0.00000 0.00004
Al2 -0.00030 -0.00105 -0.00031
Al3 -0.00114 0.00059 0.00055
Al4 -0.00007 -0.00090 -0.00019
Al5 0.00026 0.00004 -0.00156
Al6 -0.00002 -0.00090 -0.00030
Al7 0.00028 -0.00102 0.00004
Al8 0.00047 0.00083 0.00076
Al9 -0.00004 -0.00096 0.00001
Al10 0.00059 0.00072 -0.00109
Te1 0.00145 0.00101 0.00092
Te2 0.00131 -0.00251 0.00042
Te3 0.00020 0.00192 -0.00103
Te4 0.00099 0.00045 0.00122
Te5 0.00061 -0.00144 -0.00027
Te6 -0.00025 0.00048 -0.00004
Te7 0.00036 0.00102 -0.00124
Te8 0.00079 -0.00154 0.00347
Te9 -0.00014 -0.00122 0.00130
Te10 0.00054 0.00136 -0.00285
Te11 -0.00098 0.00449 -0.00140
Te12 0.00016 -0.00057 0.00044
Te13 -0.00069 0.00075 -0.00018
Te14 -0.00005 -0.00351 0.00062
Te15 -0.00112 0.00165 -0.00188
Te16 0.00005 -0.00154 0.00099
Te17 -0.00002 -0.00097 0.00035
Te18 -0.00174 0.00118 0.00095
Te19 0.00012 0.00068 -0.00071
Te20 -0.00091 -0.00170 0.00174
Te21 -0.00047 0.00005 0.00058
Te22 0.00097 0.00159 -0.00010
Te23 -0.00121 0.00238 -0.00257
Te24 -0.00088 -0.00072 0.00174
Ta1 -0.00069 0.00114 -0.00012
Ta2 -0.00069 -0.00029 -0.00042
Ta3 0.00004 0.00155 0.00190
Ta4 0.00213 -0.00070 0.00004
Ta5 0.00112 -0.00180 0.00067
Ta6 0.00025 -0.00001 0.00068

N1 moved by 0.01500 0.00004 -0.00001
N1 -0.23635 0.06174 -0.01599
N2 -0.00016 -0.00047 -0.00059
N3 0.01213 0.00308 0.00103
N4 -0.00055 0.00074 -0.00002
Al1 -0.00029 0.00230 -0.00032
Al2 0.00032 -0.00062 0.00001
Al3 -0.00151 0.00086 0.00009
Al4 -0.00015 -0.00111 0.00012
Al5 0.00041 0.00011 -0.00159
Al6 0.00052 -0.00148 0.00043
Al7 0.00013 -0.00066 0.00045
Al8 0.00133 0.00053 0.00164
Al9 0.00014 -0.00088 0.00007
Al10 0.00046 0.00096 -0.00125
Te1 -0.00043 0.00258 0.00067
Te2 -0.00001 -0.00133 -0.00085
Te3 0.00003 -0.00213 0.00012
Te4 0.00109 0.00054 0.00099
Te5 0.00499 -0.00592 -0.00548
Te6 0.00239 0.00529 0.00098
Te7 0.00028 0.00096 -0.00119
Te8 0.00081 -0.00187 0.00323
Te9 0.00404 -0.00364 0.00906
Te10 -0.00128 -0.00004 -0.00419
Te11 -0.00107 0.00447 -0.00146
Te12 0.00004 -0.00071 0.00023
Te13 -0.00073 0.00046 -0.00022
Te14 -0.00036 -0.00335 0.00041
Te15 0.00500 0.00768 -0.00218
Te16 0.00043 -0.00111 0.00093
Te17 0.00151 -0.00045 0.00054
Te18 -0.00403 0.00095 0.00051
Te19 0.00026 0.00075 -0.00060
Te20 -0.00033 -0.00133 0.00167
Te21 0.00030 0.00042 0.00066
Te22 0.00223 0.00394 0.00072
Te23 -0.00124 0.00208 -0.00248
Te24 -0.00098 -0.00067 0.00177
Ta1 0.04034 0.00010 -0.00439
Ta2 0.02782 -0.00561 0.01321
Ta3 0.02530 -0.01039 -0.01037
Ta4 0.10263 -0.05317 0.01198
Ta5 0.00599 -0.00034 0.00716
Ta6 0.00853 -0.00328 -0.00551

N1 moved by -0.01500 -0.00004 0.00001
N1 0.23854 -0.05679 0.01335
N2 -0.00016 -0.00063 -0.00089
N3 -0.01606 -0.00491 -0.00331
N4 -0.00006 -0.00015 -0.00054
Al1 0.00023 -0.00229 0.00038
Al2 -0.00095 -0.00150 -0.00063
Al3 -0.00073 0.00034 0.00103
Al4 0.00000 -0.00069 -0.00052
Al5 0.00011 -0.00003 -0.00152
Al6 -0.00059 -0.00033 -0.00106
Al7 0.00047 -0.00141 -0.00037
Al8 -0.00041 0.00116 -0.00011
Al9 -0.00020 -0.00103 -0.00005
Al10 0.00071 0.00048 -0.00092
Te1 0.00328 -0.00062 0.00110
Te2 0.00259 -0.00367 0.00180
Te3 0.00022 0.00593 -0.00218
Te4 0.00089 0.00033 0.00146
Te5 -0.00376 0.00313 0.00503
Te6 -0.00297 -0.00446 -0.00103
Te7 0.00044 0.00108 -0.00129
Te8 0.00078 -0.00122 0.00370
Te9 -0.00436 0.00121 -0.00656
Te10 0.00220 0.00277 -0.00149
Te11 -0.00089 0.00450 -0.00134
Te12 0.00029 -0.00043 0.00065
Te13 -0.00063 0.00101 -0.00017
Te14 0.00027 -0.00368 0.00083
Te15 -0.00733 -0.00468 -0.00156
Te16 -0.00033 -0.00198 0.00107
Te17 -0.00163 -0.00154 0.00016
Te18 0.00037 0.00134 0.00131
Te19 -0.00001 0.00063 -0.00081
Te20 -0.00150 -0.00206 0.00180
Te21 -0.00129 -0.00037 0.00052
Te22 -0.00028 -0.00078 -0.00097
Te23 -0.00117 0.00267 -0.00267
Te24 -0.00077 -0.00077 0.00172
Ta1 -0.04719 0.00195 0.00426
Ta2 -0.02861 0.00582 -0.01317
Ta3 -0.02446 0.01379 0.01306
Ta4 -0.09287 0.04764 -0.01117
Ta5 -0.00394 -0.00318 -0.00583
Ta6 -0.00820 0.00344 0.00692

N1 moved by -0.00106 0.01496 0.00009
N1 0.07570 -0.10719 -0.06729
N2 0.00035 0.00005 -0.00068
N3 -0.00577 -0.00574 0.00064
N4 -0.00073 0.00100 -0.00033
Al1 -0.00063 -0.00202 0.00070
Al2 0.00028 -0.00124 -0.00023
Al3 -0.00375 -0.00011 0.00082
Al4 -0.00007 -0.00103 0.00022
Al5 0.00019 -0.00024 -0.00182
Al6 0.00125 -0.00255 0.00075
Al7 -0.00056 -0.00073 -0.00002
Al8 0.00246 -0.00030 0.00135
Al9 -0.00012 -0.00106 0.00036
Al10 0.00069 0.00037 -0.00146
Te1 0.00196 0.00511 0.00724
Te2 0.00357 -0.00304 0.00176
Te3 0.00193 0.00310 -0.00288
Te4 0.00076 0.00251 0.00173
Te5 -0.00627 0.00352 0.00190
Te6 0.00415 0.00399 0.00108
Te7 0.00025 0.00114 -0.00111
Te8 0.00047 -0.00145 0.00328
Te9 -0.00457 0.00104 -0.00161
Te10 0.00112 -0.00139 -0.00324
Te11 -0.00071 0.00454 -0.00151
Te12 -0.00002 -0.00041 0.00041
Te13 -0.00074 0.00017 -0.00045
Te14 -0.00027 -0.00340 0.00084
Te15 -0.00512 0.00149 0.00155
Te16 0.00016 -0.00053 0.00077
Te17 0.00355 0.00184 0.00282
Te18 -0.00019 0.00144 0.00310
Te19 0.00020 0.00075 -0.00081
Te20 -0.00084 -0.00191 0.00197
Te21 0.00091 -0.00053 -0.00014
Te22 -0.00071 -0.00063 0.00033
Te23 -0.00120 0.00266 -0.00243
Te24 -0.00063 -0.00084 0.00152
Ta1 -0.00513 0.00479 0.00011
Ta2 -0.00414 0.02431 0.02251
Ta3 -0.01070 0.02248 0.03508
Ta4 -0.06210 0.04463 -0.00779
Ta5 0.00972 0.00363 0.00388
Ta6 0.00532 0.00180 -0.00288

N1 moved by 0.00106 -0.01496 -0.00009
N1 -0.07633 0.10824 0.06406
N2 -0.00067 -0.00114 -0.00078
N3 0.00234 0.00392 -0.00293
N4 0.00013 -0.00043 -0.00023
Al1 0.00061 0.00204 -0.00062
Al2 -0.00093 -0.00090 -0.00039
Al3 0.00151 0.00130 0.00027
Al4 -0.00007 -0.00077 -0.00063
Al5 0.00033 0.00032 -0.00130
Al6 -0.00131 0.00071 -0.00136
Al7 0.00118 -0.00135 0.00007
Al8 -0.00157 0.00198 0.00015
Al9 0.00004 -0.00087 -0.00034
Al10 0.00049 0.00108 -0.00071
Te1 0.00101 -0.00318 -0.00551
Te2 -0.00090 -0.00200 -0.00073
Te3 -0.00152 0.00067 0.00090
Te4 0.00122 -0.00169 0.00071
Te5 0.00742 -0.00634 -0.00231
Te6 -0.00466 -0.00306 -0.00116
Te7 0.00046 0.00091 -0.00137
Te8 0.00113 -0.00162 0.00367
Te9 0.00433 -0.00358 0.00419
Te10 0.00008 0.00404 -0.00242
Te11 -0.00124 0.00443 -0.00128
Te12 0.00037 -0.00072 0.00047
Te13 -0.00065 0.00132 0.00009
Te14 0.00017 -0.00363 0.00041
Te15 0.00294 0.00177 -0.00536
Te16 -0.00005 -0.00255 0.00122
Te17 -0.00349 -0.00370 -0.00197
Te18 -0.00328 0.00082 -0.00127
Te19 0.00004 0.00063 -0.00060
Te20 -0.00100 -0.00149 0.00150
Te21 -0.00176 0.00061 0.00121
Te22 0.00275 0.00386 -0.00052
Te23 -0.00121 0.00210 -0.00272
Te24 -0.00112 -0.00059 0.00198
Ta1 0.00495 -0.00254 -0.00036
Ta2 0.00192 -0.02444 -0.02259
Ta3 0.01021 -0.01827 -0.03103
Ta4 0.06870 -0.04706 0.00801
Ta5 -0.00760 -0.00722 -0.00271
Ta6 -0.00495 -0.00160 0.00433

N1 moved by -0.00104 -0.00186 0.01485
N1 -0.00554 -0.05635 -0.34318
N2 0.00024 0.00011 -0.00020
N3 -0.00379 0.00157 -0.00405
N4 -0.00104 0.00152 0.00051
Al1 -0.00012 0.00064 -0.00087
Al2 -0.00280 -0.00266 -0.00057
Al3 -0.00326 0.00012 -0.00028
Al4 -0.00008 -0.00177 -0.00038
Al5 0.00010 0.00005 -0.00211
Al6 -0.00008 -0.00066 0.00197
Al7 0.00261 -0.00269 -0.00068
Al8 0.00259 -0.00079 0.00182
Al9 0.00001 -0.00183 -0.00030
Al10 0.00084 0.00077 -0.00187
Te1 -0.00213 0.00686 0.01294
Te2 0.00402 -0.00082 0.01603
Te3 0.00156 0.00146 -0.00271
Te4 0.00000 0.00060 0.00194
Te5 -0.00211 0.00262 0.00030
Te6 0.00711 0.00659 0.00439
Te7 0.00053 0.00132 -0.00075
Te8 0.00077 -0.00137 0.00345
Te9 0.00526 -0.00745 0.00594
Te10 0.00280 -0.00276 0.00609
Te11 -0.00066 0.00444 -0.00108
Te12 0.00093 0.00032 0.00126
Te13 -0.00065 0.00077 -0.00096
Te14 -0.00027 -0.00320 0.00005
Te15 -0.00244 0.00117 0.00059
Te16 0.00032 -0.00204 0.00066
Te17 0.00214 0.00665 0.00006
Te18 -0.00230 0.00606 0.00423
Te19 -0.00014 0.00097 -0.00048
Te20 -0.00062 -0.00082 0.00246
Te21 -0.00448 -0.00440 0.00344
Te22 -0.00353 -0.00295 0.00577
Te23 -0.00151 0.00264 -0.00245
Te24 -0.00135 -0.00022 0.00241
Ta1 -0.00281 0.00203 -0.00247
Ta2 0.01139 0.04830 0.15785
Ta3 -0.01311 0.01489 0.13911
Ta4 0.01223 -0.01331 -0.01135
Ta5 0.00424 -0.00519 -0.00053
Ta6 -0.00486 -0.00116 0.00402

N1 moved by 0.00104 0.00186 -0.01485
N1 0.00535 0.05479 0.34316
N2 -0.00052 -0.00120 -0.00128
N3 0.00032 -0.00371 0.00199
N4 0.00041 -0.00090 -0.00109
Al1 0.00002 -0.00061 0.00094
Al2 0.00225 0.00057 -0.00005
Al3 0.00090 0.00105 0.00139
Al4 -0.00006 -0.00002 0.00003
Al5 0.00041 0.00002 -0.00102
Al6 0.00012 -0.00116 -0.00255
Al7 -0.00210 0.00067 0.00076
Al8 -0.00160 0.00242 -0.00026
Al9 -0.00009 -0.00008 0.00034
Al10 0.00034 0.00067 -0.00031
Te1 0.00502 -0.00474 -0.01076
Te2 -0.00139 -0.00431 -0.01548
Te3 -0.00106 0.00254 0.00066
Te4 0.00195 0.00028 0.00047
Te5 0.00330 -0.00545 -0.00090
Te6 -0.00778 -0.00574 -0.00453
Te7 0.00018 0.00072 -0.00173
Te8 0.00079 -0.00169 0.00346
Te9 -0.00569 0.00515 -0.00337
Te10 -0.00158 0.00517 -0.01156
Te11 -0.00129 0.00452 -0.00173
Te12 -0.00063 -0.00148 -0.00041
Te13 -0.00073 0.00072 0.00055
Te14 0.00017 -0.00380 0.00121
Te15 0.00022 0.00222 -0.00424
Te16 -0.00020 -0.00099 0.00130
Te17 -0.00217 -0.00840 0.00057
Te18 -0.00088 -0.00394 -0.00227
Te19 0.00039 0.00039 -0.00096
Te20 -0.00120 -0.00259 0.00101
Te21 0.00363 0.00462 -0.00239
Te22 0.00531 0.00600 -0.00578
Te23 -0.00090 0.00212 -0.00269
Te24 -0.00039 -0.00124 0.00107
Ta1 0.00101 0.00007 0.00216
Ta2 -0.01204 -0.04368 -0.14677
Ta3 0.01366 -0.01333 -0.14951
Ta4 -0.00723 0.01150 0.01161
Ta5 -0.00184 0.00168 0.00173
Ta6 0.00563 0.00119 -0.00276

N2 moved by 0.01500 0.00004 -0.00001
N1 0.00101 0.00117 -0.00060
N2 -0.04968 -0.03277 0.01507
N3 -0.00169 -0.00113 -0.00134
N4 0.00985 0.00046 -0.00048
Al1 -0.00010 0.00006 -0.00002
Al2 -0.00058 -0.00279 -0.00210
Al3 0.01517 0.00697 0.00350
Al4 -0.00575 -0.00205 -0.00009
Al5 0.01690 0.00172 -0.00582
Al6 0.00004 -0.00087 -0.00023
Al7 0.00029 0.00107 0.00212
Al8 -0.00372 0.00211 0.00187
Al9 0.01766 0.02329 -0.01066
Al10 -0.00488 0.00140 -0.00269
Te1 0.00232 0.00478 0.00480
Te2 0.00174 -0.00248 0.00029
Te3 0.00023 0.00188 -0.00103
Te4 0.00088 0.00036 0.00134
Te5 0.00056 -0.00143 -0.00016
Te6 -0.00044 0.00050 0.00005
Te7 0.00209 0.00160 0.00363
Te8 0.00067 -0.00193 0.00402
Te9 -0.00020 -0.00124 0.00122
Te10 0.00085 0.00126 -0.00300
Te11 -0.00549 0.00266 -0.00066
Te12 0.00192 0.00406 0.00037
Te13 -0.00075 -0.00228 -0.00315
Te14 -0.00038 -0.00375 0.00066
Te15 -0.00078 0.00151 -0.00214
Te16 -0.00003 -0.00161 0.00103
Te17 0.00001 -0.00097 0.00042
Te18 -0.00168 0.00150 0.00115
Te19 0.00276 0.00019 -0.00679
Te20 -0.00251 0.00018 -0.00165
Te21 -0.00049 0.00009 0.00069
Te22 0.00075 0.00165 -0.00013
Te23 -0.00110 0.00294 -0.00306
Te24 0.00178 -0.00724 0.00151
Ta1 -0.00041 0.00109 0.00001
Ta2 -0.00059 -0.00071 -0.00273
Ta3 -0.00007 0.00144 0.00209
Ta4 0.00198 -0.00104 -0.00019
Ta5 0.00139 -0.00155 0.00238
Ta6 0.00046 -0.00008 0.00049

N2 moved by -0.01500 -0.00004 0.00001
N1 0.00101 0.00016 -0.00149
N2 0.04965 0.03128 -0.01625
N3 -0.00193 -0.00076 -0.00091
N4 -0.01040 0.00014 -0.00008
Al1 0.00004 -0.00006 0.00009
Al2 -0.00002 0.00068 0.00147
Al3 -0.01728 -0.00437 -0.00177
Al4 0.00560 0.00020 -0.00028
Al5 -0.01627 -0.00121 0.00101
Al6 -0.00007 -0.00092 -0.00038
Al7 0.00027 -0.00312 -0.00205
Al8 0.00465 -0.00041 -0.00029
Al9 -0.01833 -0.02674 0.01139
Al10 0.00604 0.00008 0.00045
Te1 0.00057 -0.00279 -0.00299
Te2 0.00088 -0.00253 0.00055
Te3 0.00018 0.00197 -0.00102
Te4 0.00110 0.00053 0.00111
Te5 0.00066 -0.00144 -0.00039
Te6 -0.00006 0.00046 -0.00013
Te7 -0.00136 0.00046 -0.00606
Te8 0.00091 -0.00115 0.00291
Te9 -0.00009 -0.00121 0.00138
Te10 0.00023 0.00147 -0.00270
Te11 0.00354 0.00634 -0.00215
Te12 -0.00157 -0.00514 0.00052
Te13 -0.00063 0.00375 0.00276
Te14 0.00028 -0.00325 0.00057
Te15 -0.00146 0.00178 -0.00161
Te16 0.00012 -0.00147 0.00095
Te17 -0.00005 -0.00098 0.00029
Te18 -0.00181 0.00085 0.00075
Te19 -0.00253 0.00119 0.00543
Te20 0.00067 -0.00359 0.00514
Te21 -0.00044 0.00000 0.00047
Te22 0.00120 0.00154 -0.00005
Te23 -0.00131 0.00180 -0.00208
Te24 -0.00353 0.00584 0.00200
Ta1 -0.00097 0.00119 -0.00025
Ta2 -0.00080 0.00014 0.00190
Ta3 0.00015 0.00167 0.00170
Ta4 0.00228 -0.00037 0.00027
Ta5 0.00085 -0.00205 -0.00103
Ta6 0.00004 0.00006 0.00086

N2 moved by -0.00106 0.01496 0.00009
N1 0.00110 0.00123 -0.00033
N2 -0.02789 -0.50451 0.07748
N3 -0.00202 -0.00024 -0.00085
N4 -0.00093 -0.00723 -0.00006
Al1 0.00001 0.00034 0.00000
Al2 -0.00026 -0.00103 -0.00706
Al3 0.00328 0.19476 0.07950
Al4 0.00125 0.00571 0.00225
Al5 0.00054 0.03955 -0.05369
Al6 -0.00004 -0.00054 -0.00019
Al7 0.00044 -0.00066 -0.00800
Al8 0.00075 0.00672 0.00191
Al9 0.02337 0.22652 -0.09554
Al10 0.00141 0.00590 -0.00081
Te1 0.00371 0.00374 0.00679
Te2 0.00112 -0.00243 0.00309
Te3 0.00032 0.00211 -0.00152
Te4 0.00096 0.00060 0.00131
Te5 0.00070 -0.00190 0.00026
Te6 -0.00037 -0.00012 0.00064
Te7 0.00182 -0.00191 0.00173
Te8 -0.00017 -0.00268 0.00312
Te9 -0.00012 -0.00098 0.00171
Te10 0.00056 0.00086 -0.00256
Te11 -0.00328 0.02208 -0.01391
Te12 0.00520 0.00601 0.00129
Te13 -0.00233 0.00370 0.00527
Te14 -0.00041 -0.00191 0.00239
Te15 -0.00138 0.00155 -0.00323
Te16 0.00001 -0.00155 0.00116
Te17 0.00017 -0.00077 0.00064
Te18 -0.00180 0.00119 0.00052
Te19 -0.00112 -0.00333 0.00160
Te20 0.00163 -0.00132 -0.00346
Te21 -0.00045 0.00019 0.00082
Te22 0.00128 0.00262 0.00070
Te23 -0.00001 0.00053 -0.00302
Te24 -0.00886 0.00941 0.00279
Ta1 -0.00085 0.00092 0.00031
Ta2 0.00001 -0.00090 -0.00315
Ta3 0.00008 0.00120 0.00122
Ta4 0.00206 -0.00070 0.00040
Ta5 0.00031 -0.00246 -0.00210
Ta6 0.00021 -0.00025 0.00059

N2 moved by 0.00106 -0.01496 -0.00009
N1 0.00093 0.00010 -0.00176
N2 0.02599 0.50110 -0.05969
N3 -0.00160 -0.00165 -0.00139
N4 0.00029 0.00779 -0.00046
Al1 -0.00008 -0.00035 0.00007
Al2 -0.00035 -0.00101 0.00639
Al3 -0.00643 -0.20804 -0.08721
Al4 -0.00140 -0.00739 -0.00263
Al5 -0.00010 -0.03836 0.04946
Al6 0.00001 -0.00126 -0.00042
Al7 0.00014 -0.00132 0.00800
Al8 0.00018 -0.00508 -0.00042
Al9 -0.02097 -0.21262 0.08635
Al10 -0.00023 -0.00452 -0.00138
Te1 -0.00084 -0.00172 -0.00498
Te2 0.00150 -0.00259 -0.00223
Te3 0.00010 0.00174 -0.00053
Te4 0.00102 0.00028 0.00114
Te5 0.00052 -0.00096 -0.00080
Te6 -0.00013 0.00108 -0.00072
Te7 -0.00117 0.00390 -0.00431
Te8 0.00175 -0.00041 0.00381
Te9 -0.00017 -0.00147 0.00089
Te10 0.00053 0.00187 -0.00313
Te11 0.00145 -0.01351 0.01146
Te12 -0.00476 -0.00704 -0.00039
Te13 0.00096 -0.00223 -0.00569
Te14 0.00031 -0.00510 -0.00114
Te15 -0.00086 0.00173 -0.00053
Te16 0.00008 -0.00153 0.00082
Te17 -0.00022 -0.00117 0.00006
Te18 -0.00167 0.00117 0.00139
Te19 0.00144 0.00466 -0.00314
Te20 -0.00341 -0.00208 0.00686
Te21 -0.00049 -0.00010 0.00034
Te22 0.00066 0.00057 -0.00087
Te23 -0.00241 0.00421 -0.00211
Te24 0.00694 -0.01069 0.00072
Ta1 -0.00054 0.00136 -0.00056
Ta2 -0.00140 0.00033 0.00230
Ta3 0.00000 0.00192 0.00257
Ta4 0.00219 -0.00071 -0.00032
Ta5 0.00194 -0.00113 0.00345
Ta6 0.00028 0.00025 0.00075

N2 moved by -0.00104 -0.00186 0.01485
N1 0.00115 0.00062 -0.00061
N2 0.02213 0.13636 -0.41297
N3 -0.00174 -0.00117 -0.00057
N4 -0.00113 0.00159 -0.00859
Al1 0.00000 0.00002 -0.00035
Al2 -0.00098 -0.00687 0.00304
Al3 -0.00023 0.05717 0.05467
Al4 -0.00013 -0.00113 0.00306
Al5 -0.00456 -0.05955 0.25248
Al6 -0.00016 -0.00095 -0.00107
Al7 0.00063 -0.00725 0.00400
Al8 0.00117 0.00117 0.00402
Al9 -0.01400 -0.12018 0.07531
Al10 0.00009 0.00141 0.00593
Te1 0.00347 0.00552 0.00168
Te2 0.00139 -0.00111 -0.00011
Te3 -0.00047 0.00090 -0.00100
Te4 0.00161 0.00094 0.00131
Te5 0.00069 -0.00168 -0.00058
Te6 -0.00039 0.00000 -0.00008
Te7 0.00570 0.00392 0.00523
Te8 0.00205 -0.00169 0.00205
Te9 0.00001 -0.00110 0.00138
Te10 0.00043 0.00193 -0.00261
Te11 0.00088 -0.00804 0.00252
Te12 -0.00023 -0.00083 -0.00266
Te13 -0.00231 0.00589 0.00210
Te14 0.00014 -0.00306 0.00117
Te15 -0.00099 0.00086 -0.00389
Te16 0.00017 -0.00123 0.00127
Te17 -0.00027 -0.00181 0.00009
Te18 -0.00204 0.00060 0.00009
Te19 -0.00580 0.00337 0.00641
Te20 -0.00610 -0.00928 0.01304
Te21 -0.00033 0.00026 0.00061
Te22 0.00117 0.00321 0.00116
Te23 -0.00262 0.00270 -0.00329
Te24 -0.00002 -0.00177 -0.00335
Ta1 -0.00063 0.00195 0.00017
Ta2 -0.00044 -0.00109 -0.00154
Ta3 -0.00031 0.00124 0.00089
Ta4 0.00227 0.00058 0.00153
Ta5 0.00087 -0.00212 -0.00096
Ta6 -0.00012 -0.00029 -0.00100

N2 moved by 0.00104 0.00186 -0.01485
N1 0.00088 0.00072 -0.00147
N2 -0.02254 -0.13660 0.38871
N3 -0.00189 -0.00072 -0.00166
N4 0.00049 -0.00100 0.00801
Al1 -0.00006 -0.00002 0.00042
Al2 0.00037 0.00472 -0.00363
Al3 -0.00221 -0.05676 -0.05253
Al4 -0.00002 -0.00064 -0.00346
Al5 0.00483 0.05439 -0.23412
Al6 0.00013 -0.00085 0.00046
Al7 -0.00006 0.00516 -0.00390
Al8 -0.00025 0.00050 -0.00252
Al9 0.01433 0.12362 -0.07528
Al10 0.00110 0.00005 -0.00801
Te1 -0.00058 -0.00347 0.00025
Te2 0.00124 -0.00389 0.00095
Te3 0.00088 0.00294 -0.00104
Te4 0.00037 -0.00004 0.00113
Te5 0.00054 -0.00119 0.00004
Te6 -0.00010 0.00094 0.00000
Te7 -0.00489 -0.00182 -0.00758
Te8 -0.00048 -0.00139 0.00487
Te9 -0.00030 -0.00135 0.00123
Te10 0.00066 0.00080 -0.00309
Te11 -0.00276 0.01678 -0.00531
Te12 0.00055 -0.00034 0.00353
Te13 0.00096 -0.00441 -0.00241
Te14 -0.00023 -0.00394 0.00007
Te15 -0.00126 0.00241 0.00012
Te16 -0.00008 -0.00185 0.00071
Te17 0.00022 -0.00013 0.00062
Te18 -0.00145 0.00174 0.00179
Te19 0.00592 -0.00197 -0.00768
Te20 0.00436 0.00595 -0.00973
Te21 -0.00060 -0.00016 0.00055
Te22 0.00078 0.00000 -0.00132
Te23 0.00020 0.00204 -0.00187
Te24 -0.00171 0.00027 0.00684
Ta1 -0.00076 0.00033 -0.00042
Ta2 -0.00094 0.00050 0.00067
Ta3 0.00039 0.00187 0.00290
Ta4 0.00198 -0.00197 -0.00144
Ta5 0.00137 -0.00150 0.00228
Ta6 0.00062 0.00027 0.00234

N3 moved by 0.01500 0.00004 -0.00001
N1 0.01535 -0.00239 -0.00255
N2 -0.00003 -0.00075 -0.00068
N3 -0.23373 -0.04918 0.01663
N4 -0.00068 -0.00034 -0.00013
Al1 -0.00061 -0.00182 0.00032
Al2 0.00008 -0.00140 -0.00091
Al3 -0.00181 0.00048 0.00083
Al4 -0.00003 -0.00079 -0.00080
Al5 0.00006 0.00006 -0.00153
Al6 0.00129 0.00024 -0.00096
Al7 0.00020 -0.00140 -0.00043
Al8 0.00154 0.00175 -0.00036
Al9 -0.00009 -0.00095 -0.00025
Al10 0.00079 0.00065 -0.00107
Te1 0.00155 0.00129 0.00101
Te2 0.00098 -0.00275 0.00084
Te3 0.00142 0.01392 -0.00283
Te4 0.00101 -0.00026 0.00171
Te5 0.00533 0.00470 0.00702
Te6 -0.00077 -0.00366 0.00142
Te7 0.00028 0.00113 -0.00111
Te8 0.00071 -0.00179 0.00430
Te9 0.00339 -0.00064 -0.00601
Te10 -0.00059 0.00140 -0.00270
Te11 -0.00088 0.00448 -0.00119
Te12 -0.00001 -0.00045 0.00075
Te13 -0.00288 -0.00176 0.00029
Te14 -0.00136 -0.00468 0.00157
Te15 -0.00003 -0.01091 -0.00025
Te16 -0.00010 -0.00170 0.00109
Te17 0.00161 -0.00291 -0.00009
Te18 -0.00339 0.00068 0.00133
Te19 0.00008 0.00062 -0.00076
Te20 -0.00051 -0.00187 0.00217
Te21 0.00058 -0.00113 0.00176
Te22 0.00098 -0.00046 -0.00167
Te23 -0.00123 0.00253 -0.00280
Te24 -0.00097 -0.00079 0.00176
Ta1 0.05770 -0.00691 0.00360
Ta2 0.00595 -0.00068 -0.00511
Ta3 0.00996 0.00699 0.00695
Ta4 0.07938 0.04104 -0.00893
Ta5 0.03210 0.00879 -0.00833
Ta6 0.02738 0.01165 -0.00390

N3 moved by -0.01500 -0.00004 0.00001
N1 -0.01288 0.00376 0.00038
N2 -0.00027 -0.00035 -0.00079
N3 0.22873 0.05157 -0.02013
N4 0.00007 0.00094 -0.00042
Al1 0.00055 0.00182 -0.00024
Al2 -0.00068 -0.00072 0.00028
Al3 -0.00052 0.00072 0.00026
Al4 -0.00013 -0.00101 0.00040
Al5 0.00046 0.00002 -0.00159
Al6 -0.00131 -0.00201 0.00034
Al7 0.00035 -0.00067 0.00051
Al8 -0.00059 -0.00006 0.00188
Al9 0.00003 -0.00096 0.00026
Al10 0.00037 0.00079 -0.00111
Te1 0.00136 0.00073 0.00084
Te2 0.00163 -0.00228 0.00001
Te3 -0.00113 -0.01025 0.00087
Te4 0.00097 0.00109 0.00073
Te5 -0.00406 -0.00741 -0.00742
Te6 0.00028 0.00446 -0.00151
Te7 0.00043 0.00091 -0.00137
Te8 0.00088 -0.00130 0.00264
Te9 -0.00363 -0.00181 0.00846
Te10 0.00183 0.00133 -0.00298
Te11 -0.00107 0.00449 -0.00163
Te12 0.00033 -0.00069 0.00013
Te13 0.00155 0.00319 -0.00076
Te14 0.00130 -0.00228 -0.00024
Te15 -0.00234 0.01392 -0.00347
Te16 0.00019 -0.00138 0.00089
Te17 -0.00162 0.00091 0.00080
Te18 0.00018 0.00160 0.00053
Te19 0.00017 0.00076 -0.00064
Te20 -0.00133 -0.00153 0.00131
Te21 -0.00146 0.00115 -0.00060
Te22 0.00107 0.00364 0.00152
Te23 -0.00118 0.00222 -0.00235
Te24 -0.00077 -0.00065 0.00174
Ta1 -0.05389 0.00834 -0.00357
Ta2 -0.00727 0.00016 0.00437
Ta3 -0.00980 -0.00361 -0.00311
Ta4 -0.07869 -0.04612 0.00990
Ta5 -0.03062 -0.01200 0.01037
Ta6 -0.02753 -0.01143 0.00454

N3 moved by -0.00106 0.01496 0.00009
N1 0.00390 -0.00363 0.00137
N2 -0.00034 0.00015 -0.00089
N3 -0.03405 -0.13175 -0.05778
N4 -0.00010 0.00079 -0.00060
Al1 0.00023 -0.00143 0.00059
Al2 -0.00035 -0.00158 0.00021
Al3 0.00059 -0.00017 0.00042
Al4 0.00011 -0.00093 0.00044
Al5 0.00029 -0.00026 -0.00167
Al6 -0.00124 -0.00362 0.00077
Al7 0.00069 -0.00086 0.00010
Al8 -0.00072 -0.00071 0.00108
Al9 -0.00023 -0.00111 0.00063
Al10 0.00051 0.00055 -0.00097
Te1 0.00134 0.00043 0.00122
Te2 0.00160 -0.00258 0.00032
Te3 -0.00006 0.00732 -0.00206
Te4 0.00080 0.00023 0.00012
Te5 0.00723 0.00243 0.00277
Te6 -0.00071 0.00391 -0.00187
Te7 0.00047 0.00104 -0.00127
Te8 -0.00007 -0.00170 0.00299
Te9 0.00352 -0.00037 -0.00018
Te10 0.00048 -0.00342 -0.00330
Te11 -0.00106 0.00467 -0.00093
Te12 0.00013 -0.00047 0.00028
Te13 -0.00115 0.00390 0.00504
Te14 -0.00270 -0.00387 0.00374
Te15 -0.00918 0.01194 -0.00317
Te16 -0.00005 -0.00026 0.00065
Te17 -0.00416 0.00209 0.00446
Te18 -0.00372 0.00202 0.00374
Te19 0.00011 0.00074 -0.00070
Te20 -0.00006 -0.00186 0.00177
Te21 -0.00260 -0.00010 -0.00231
Te22 0.00201 0.00059 0.00301
Te23 -0.00139 0.00236 -0.00248
Te24 -0.00105 -0.00074 0.00131
Ta1 -0.02374 0.00561 -0.00232
Ta2 -0.00660 0.00760 0.00135
Ta3 -0.00677 0.00167 -0.00273
Ta4 0.06138 0.04474 -0.01030
Ta5 0.00345 0.02627 0.01171
Ta6 0.01329 0.03032 0.04543

N3 moved by 0.00106 -0.01496 -0.00009
N1 -0.00213 0.00505 -0.00355
N2 0.00005 -0.00126 -0.00057
N3 0.03292 0.12888 0.05498
N4 -0.00053 -0.00021 0.00004
Al1 -0.00034 0.00146 -0.00054
Al2 -0.00019 -0.00056 -0.00085
Al3 -0.00293 0.00136 0.00067
Al4 -0.00027 -0.00088 -0.00085
Al5 0.00022 0.00034 -0.00145
Al6 0.00125 0.00180 -0.00139
Al7 -0.00019 -0.00123 -0.00003
Al8 0.00173 0.00241 0.00041
Al9 0.00017 -0.00082 -0.00064
Al10 0.00067 0.00090 -0.00120
Te1 0.00156 0.00160 0.00064
Te2 0.00103 -0.00245 0.00053
Te3 0.00050 -0.00354 0.00008
Te4 0.00118 0.00064 0.00234
Te5 -0.00596 -0.00533 -0.00316
Te6 0.00021 -0.00305 0.00182
Te7 0.00023 0.00101 -0.00121
Te8 0.00166 -0.00137 0.00395
Te9 -0.00386 -0.00216 0.00274
Te10 0.00049 0.00611 -0.00238
Te11 -0.00089 0.00430 -0.00188
Te12 0.00018 -0.00067 0.00061
Te13 -0.00030 -0.00255 -0.00554
Te14 0.00261 -0.00317 -0.00231
Te15 0.00719 -0.00888 -0.00054
Te16 0.00015 -0.00284 0.00134
Te17 0.00401 -0.00397 -0.00358
Te18 0.00020 0.00020 -0.00195
Te19 0.00014 0.00064 -0.00072
Te20 -0.00177 -0.00153 0.00173
Te21 0.00159 0.00017 0.00333
Te22 -0.00011 0.00262 -0.00323
Te23 -0.00101 0.00240 -0.00268
Te24 -0.00069 -0.00069 0.00219
Ta1 0.02183 -0.00273 0.00201
Ta2 0.00536 -0.00829 -0.00232
Ta3 0.00708 0.00162 0.00672
Ta4 -0.05963 -0.04714 0.01056
Ta5 -0.00065 -0.02925 -0.01005
Ta6 -0.01275 -0.02893 -0.04407

N3 moved by -0.00104 -0.00186 0.01485
N1 0.00151 0.00325 -0.00384
N2 -0.00035 -0.00037 -0.00018
N3 0.03994 -0.03420 -0.35462
N4 0.00020 0.00166 0.00040
Al1 -0.00001 -0.00025 -0.00140
Al2 0.00201 -0.00253 -0.00023
Al3 -0.00009 0.00026 -0.00022
Al4 -0.00005 -0.00196 -0.00009
Al5 0.00014 -0.00003 -0.00186
Al6 0.00033 -0.00060 0.00028
Al7 -0.00174 -0.00231 -0.00009
Al8 -0.00131 -0.00106 0.00218
Al9 0.00024 -0.00155 -0.00090
Al10 0.00066 0.00056 -0.00179
Te1 0.00164 0.00098 0.00069
Te2 0.00133 -0.00213 0.00024
Te3 0.00183 -0.00142 -0.00377
Te4 0.00068 0.00118 0.00331
Te5 0.00383 0.00329 -0.00026
Te6 -0.00671 0.00676 0.00121
Te7 0.00030 0.00131 -0.00072
Te8 0.00088 -0.00150 0.00379
Te9 -0.00717 -0.00587 0.00635
Te10 -0.00061 -0.00139 0.00283
Te11 -0.00083 0.00458 -0.00135
Te12 -0.00063 0.00017 0.00122
Te13 0.00626 0.00766 0.01133
Te14 -0.00296 -0.00079 0.01620
Te15 0.00258 -0.00206 -0.00182
Te16 -0.00014 -0.00096 0.00168
Te17 -0.00457 0.00514 0.00179
Te18 -0.00146 0.00702 0.00535
Te19 0.00034 0.00090 -0.00057
Te20 -0.00074 -0.00069 0.00242
Te21 0.00380 -0.00418 0.00670
Te22 0.00492 -0.00412 0.00303
Te23 -0.00118 0.00245 -0.00198
Te24 -0.00039 -0.00017 0.00228
Ta1 -0.00396 0.00056 -0.00497
Ta2 -0.00722 -0.00417 -0.00199
Ta3 0.01134 0.00196 0.00235
Ta4 -0.02392 -0.02193 -0.01110
Ta5 -0.02538 0.03775 0.16957
Ta6 0.00664 0.00882 0.14856

N3 moved by 0.00104 0.00186 -0.01485
N1 0.00017 -0.00218 0.00180
N2 0.00004 -0.00072 -0.00133
N3 -0.04080 0.03107 0.35353
N4 -0.00080 -0.00104 -0.00102
Al1 -0.00004 0.00023 0.00143
Al2 -0.00265 0.00045 -0.00038
Al3 -0.00212 0.00091 0.00133
Al4 -0.00009 0.00019 -0.00026
Al5 0.00037 0.00009 -0.00124
Al6 -0.00040 -0.00126 -0.00086
Al7 0.00235 0.00028 0.00019
Al8 0.00220 0.00266 -0.00059
Al9 -0.00031 -0.00035 0.00096
Al10 0.00052 0.00087 -0.00037
Te1 0.00124 0.00103 0.00108
Te2 0.00129 -0.00289 0.00063
Te3 -0.00143 0.00551 0.00163
Te4 0.00124 -0.00024 -0.00089
Te5 -0.00261 -0.00613 -0.00032
Te6 0.00645 -0.00599 -0.00140
Te7 0.00041 0.00073 -0.00177
Te8 0.00065 -0.00159 0.00313
Te9 0.00707 0.00359 -0.00387
Te10 0.00160 0.00384 -0.00834
Te11 -0.00112 0.00439 -0.00144
Te12 0.00098 -0.00133 -0.00037
Te13 -0.00754 -0.00609 -0.01126
Te14 0.00292 -0.00637 -0.01522
Te15 -0.00499 0.00549 -0.00201
Te16 0.00023 -0.00210 0.00029
Te17 0.00448 -0.00687 -0.00116
Te18 -0.00237 -0.00492 -0.00332
Te19 -0.00011 0.00045 -0.00087
Te20 -0.00104 -0.00270 0.00110
Te21 -0.00479 0.00435 -0.00568
Te22 -0.00281 0.00717 -0.00297
Te23 -0.00124 0.00230 -0.00316
Te24 -0.00137 -0.00129 0.00118
Ta1 0.00286 0.00222 0.00449
Ta2 0.00585 0.00356 0.00107
Ta3 -0.01129 0.00121 0.00145
Ta4 0.02653 0.01952 0.01118
Ta5 0.02656 -0.03691 -0.15464
Ta6 -0.00608 -0.01116 -0.16174

N4 moved by 0.01500 0.00004 -0.00001
N1 0.00077 0.00022 -0.00184
N2 0.00994 -0.00046 -0.00082
N3 -0.00219 -0.00076 -0.00061
N4 -0.05046 -0.02538 0.02038
Al1 0.00004 0.00000 0.00005
Al2 -0.00038 0.00079 0.00110
Al3 -0.00548 -0.00044 -0.00033
Al4 0.01808 0.01117 -0.00405
Al5 -0.00493 0.00002 -0.00018
Al6 -0.00008 -0.00090 -0.00034
Al7 0.00006 -0.00323 -0.00204
Al8 0.01733 0.00353 0.00397
Al9 -0.00572 0.00084 -0.00086
Al10 0.01734 0.00851 -0.02091
Te1 0.00209 -0.00214 -0.00407
Te2 0.00088 -0.00246 0.00055
Te3 0.00024 0.00201 -0.00101
Te4 0.00102 0.00047 0.00103
Te5 0.00074 -0.00149 -0.00030
Te6 -0.00012 0.00049 -0.00004
Te7 0.00205 0.00001 -0.00590
Te8 -0.00367 -0.00209 0.00548
Te9 -0.00010 -0.00117 0.00142
Te10 0.00038 0.00135 -0.00281
Te11 -0.00148 0.00395 -0.00092
Te12 0.00134 -0.00519 0.00052
Te13 -0.00035 0.00296 0.00421
Te14 0.00056 -0.00334 0.00072
Te15 -0.00132 0.00163 -0.00172
Te16 0.00013 -0.00142 0.00088
Te17 -0.00012 -0.00094 0.00031
Te18 -0.00182 0.00083 0.00087
Te19 0.00314 0.00193 0.00565
Te20 -0.00093 -0.00132 0.00131
Te21 -0.00047 0.00001 0.00049
Te22 0.00128 0.00159 -0.00011
Te23 -0.00271 0.00524 -0.00496
Te24 0.00137 0.00482 0.00150
Ta1 -0.00075 0.00109 -0.00020
Ta2 0.00015 -0.00006 0.00210
Ta3 0.00022 0.00166 0.00185
Ta4 0.00245 -0.00040 0.00030
Ta5 0.00153 -0.00189 -0.00152
Ta6 -0.00006 -0.00005 0.00084

N4 moved by -0.01500 -0.00004 0.00001
N1 0.00126 0.00111 -0.00025
N2 -0.01031 -0.00063 -0.00064
N3 -0.00143 -0.00113 -0.00163
N4 0.04968 0.02604 -0.02114
Al1 -0.00011 -0.00001 0.00002
Al2 -0.00023 -0.00290 -0.00172
Al3 0.00321 0.00169 0.00146
Al4 -0.01857 -0.01450 0.00420
Al5 0.00545 0.00007 -0.00300
Al6 0.00005 -0.00090 -0.00027
Al7 0.00050 0.00119 0.00211
Al8 -0.01633 -0.00111 -0.00115
Al9 0.00566 -0.00282 0.00092
Al10 -0.01569 -0.00642 0.01702
Te1 0.00081 0.00413 0.00590
Te2 0.00174 -0.00255 0.00029
Te3 0.00016 0.00183 -0.00104
Te4 0.00096 0.00042 0.00141
Te5 0.00048 -0.00139 -0.00024
Te6 -0.00038 0.00048 -0.00004
Te7 -0.00135 0.00205 0.00347
Te8 0.00525 -0.00100 0.00151
Te9 -0.00019 -0.00127 0.00118
Te10 0.00070 0.00138 -0.00288
Te11 -0.00047 0.00502 -0.00188
Te12 -0.00102 0.00409 0.00035
Te13 -0.00104 -0.00149 -0.00460
Te14 -0.00065 -0.00367 0.00051
Te15 -0.00092 0.00166 -0.00203
Te16 -0.00003 -0.00166 0.00110
Te17 0.00008 -0.00100 0.00039
Te18 -0.00167 0.00152 0.00103
Te19 -0.00290 -0.00054 -0.00701
Te20 -0.00089 -0.00208 0.00215
Te21 -0.00047 0.00008 0.00067
Te22 0.00066 0.00159 -0.00008
Te23 0.00031 -0.00048 -0.00020
Te24 -0.00310 -0.00620 0.00199
Ta1 -0.00064 0.00119 -0.00005
Ta2 -0.00154 -0.00052 -0.00293
Ta3 -0.00014 0.00145 0.00194
Ta4 0.00180 -0.00100 -0.00021
Ta5 0.00071 -0.00172 0.00287
Ta6 0.00056 0.00003 0.00051

N4 moved by -0.00106 0.01496 0.00009
N1 0.00147 0.00143 0.00036
N2 -0.00067 -0.00806 -0.00040
N3 -0.00243 -0.00051 0.00022
N4 -0.02185 -0.39710 0.06025
Al1 -0.00021 0.00031 0.00035
Al2 0.00007 -0.00106 -0.00678
Al3 -0.00087 0.00433 0.00204
Al4 0.01207 0.23537 -0.06739
Al5 0.00089 0.00323 -0.00118
Al6 0.00013 -0.00065 -0.00046
Al7 0.00016 0.00014 -0.00633
Al8 0.00116 0.08302 0.09191
Al9 0.00131 0.00539 0.00190
Al10 0.00594 0.05183 -0.07767
Te1 -0.00071 0.00448 0.01003
Te2 0.00124 -0.00222 0.00250
Te3 -0.00006 0.00188 -0.00213
Te4 0.00107 0.00088 0.00160
Te5 0.00068 -0.00151 -0.00029
Te6 -0.00019 0.00034 0.00024
Te7 -0.00076 -0.00124 0.00103
Te8 -0.00055 -0.00064 -0.00798
Te9 -0.00012 -0.00076 0.00143
Te10 0.00062 0.00169 -0.00179
Te11 -0.00207 0.00333 -0.00174
Te12 -0.00533 0.00764 0.00158
Te13 0.00061 0.00336 0.00704
Te14 0.00005 -0.00358 0.00328
Te15 -0.00091 0.00166 -0.00220
Te16 -0.00002 -0.00166 0.00119
Te17 0.00014 -0.00090 0.00058
Te18 -0.00173 0.00129 0.00055
Te19 0.00053 -0.00383 0.00042
Te20 0.00086 -0.00303 0.00204
Te21 -0.00046 0.00023 0.00085
Te22 0.00096 0.00103 -0.00043
Te23 0.00334 0.01070 -0.01145
Te24 0.00409 0.00517 0.00253
Ta1 -0.00086 0.00065 0.00025
Ta2 -0.00185 -0.00096 -0.00485
Ta3 -0.00013 0.00114 0.00131
Ta4 0.00202 -0.00077 0.00082
Ta5 0.00208 -0.00164 -0.00301
Ta6 0.00027 -0.00038 -0.00021

N4 moved by 0.00106 -0.01496 -0.00009
N1 0.00055 -0.00011 -0.00245
N2 0.00040 0.00695 -0.00106
N3 -0.00120 -0.00138 -0.00246
N4 0.01996 0.37868 -0.04973
Al1 0.00015 -0.00031 -0.00027
Al2 -0.00067 -0.00101 0.00611
Al3 -0.00141 -0.00318 -0.00095
Al4 -0.01053 -0.21865 0.06017
Al5 -0.00037 -0.00318 -0.00193
Al6 -0.00016 -0.00115 -0.00015
Al7 0.00040 -0.00215 0.00635
Al8 -0.00041 -0.08229 -0.09527
Al9 -0.00137 -0.00721 -0.00186
Al10 -0.00491 -0.04905 0.07642
Te1 0.00364 -0.00246 -0.00821
Te2 0.00139 -0.00279 -0.00164
Te3 0.00046 0.00196 0.00009
Te4 0.00091 0.00001 0.00085
Te5 0.00054 -0.00136 -0.00025
Te6 -0.00031 0.00062 -0.00032
Te7 0.00149 0.00325 -0.00354
Te8 0.00210 -0.00249 0.01480
Te9 -0.00016 -0.00169 0.00117
Te10 0.00047 0.00105 -0.00390
Te11 0.00012 0.00563 -0.00105
Te12 0.00553 -0.00862 -0.00068
Te13 -0.00202 -0.00187 -0.00744
Te14 -0.00014 -0.00344 -0.00203
Te15 -0.00133 0.00162 -0.00155
Te16 0.00011 -0.00141 0.00080
Te17 -0.00018 -0.00105 0.00012
Te18 -0.00175 0.00107 0.00135
Te19 -0.00034 0.00516 -0.00192
Te20 -0.00268 -0.00037 0.00143
Te21 -0.00048 -0.00013 0.00031
Te22 0.00099 0.00216 0.00024
Te23 -0.00582 -0.00604 0.00637
Te24 -0.00573 -0.00652 0.00095
Ta1 -0.00052 0.00162 -0.00050
Ta2 0.00046 0.00039 0.00400
Ta3 0.00020 0.00197 0.00247
Ta4 0.00223 -0.00063 -0.00073
Ta5 0.00016 -0.00196 0.00434
Ta6 0.00023 0.00036 0.00156

N4 moved by -0.00104 -0.00186 0.01485
N1 0.00123 0.00057 -0.00034
N2 -0.00107 0.00064 -0.00908
N3 -0.00156 -0.00133 -0.00064
N4 0.02739 0.11657 -0.51755
Al1 -0.00049 0.00005 -0.00081
Al2 -0.00009 -0.00720 0.00214
Al3 -0.00037 0.00205 0.00757
Al4 -0.00717 -0.09498 0.05523
Al5 -0.00001 0.00186 0.00479
Al6 0.00029 -0.00103 -0.00099
Al7 -0.00008 -0.00789 0.00395
Al8 0.00073 0.07885 0.15954
Al9 -0.00044 -0.00150 0.00537
Al10 -0.02055 -0.09075 0.25450
Te1 -0.00103 0.00496 0.00270
Te2 0.00144 -0.00117 0.00048
Te3 -0.00009 0.00023 -0.00025
Te4 0.00152 0.00098 0.00122
Te5 0.00072 -0.00155 -0.00038
Te6 -0.00046 0.00027 -0.00044
Te7 -0.00497 0.00425 0.00608
Te8 0.00515 -0.01165 0.02851
Te9 -0.00001 -0.00119 0.00151
Te10 0.00082 0.00212 -0.00187
Te11 0.00001 0.00444 -0.00264
Te12 -0.00022 0.00060 -0.00378
Te13 0.00116 0.00347 0.00099
Te14 -0.00030 -0.00189 0.00027
Te15 -0.00181 0.00066 -0.00341
Te16 0.00023 -0.00159 0.00144
Te17 -0.00024 -0.00145 0.00011
Te18 -0.00190 0.00035 0.00030
Te19 0.00806 0.00432 0.00743
Te20 -0.00356 -0.00125 -0.00094
Te21 -0.00043 0.00023 0.00067
Te22 0.00132 0.00257 0.00074
Te23 -0.00408 -0.00406 0.00091
Te24 -0.00110 -0.00101 -0.00252
Ta1 -0.00043 0.00214 -0.00016
Ta2 -0.00092 -0.00073 -0.00181
Ta3 -0.00035 0.00146 0.00042
Ta4 0.00216 0.00106 0.00206
Ta5 0.00118 -0.00211 -0.00020
Ta6 0.00033 -0.00034 -0.00112

N4 moved by 0.00104 0.00186 -0.01485
N1 0.00080 0.00077 -0.00174
N2 0.00079 -0.00168 0.00757
N3 -0.00207 -0.00056 -0.00159
N4 -0.02593 -0.10156 0.50409
Al1 0.00042 -0.00005 0.00089
Al2 -0.00052 0.00504 -0.00268
Al3 -0.00191 -0.00091 -0.00648
Al4 0.00708 0.09536 -0.05457
Al5 0.00054 -0.00178 -0.00779
Al6 -0.00032 -0.00077 0.00038
Al7 0.00065 0.00579 -0.00380
Al8 -0.00018 -0.08502 -0.16666
Al9 0.00035 -0.00043 -0.00541
Al10 0.02007 0.08347 -0.23614
Te1 0.00395 -0.00295 -0.00077
Te2 0.00118 -0.00383 0.00035
Te3 0.00049 0.00360 -0.00179
Te4 0.00047 -0.00008 0.00123
Te5 0.00051 -0.00132 -0.00016
Te6 -0.00004 0.00068 0.00034
Te7 0.00557 -0.00213 -0.00840
Te8 -0.00370 0.00888 -0.02211
Te9 -0.00028 -0.00125 0.00109
Te10 0.00027 0.00062 -0.00382
Te11 -0.00196 0.00453 -0.00017
Te12 0.00060 -0.00185 0.00463
Te13 -0.00255 -0.00196 -0.00128
Te14 0.00021 -0.00511 0.00096
Te15 -0.00042 0.00261 -0.00034
Te16 -0.00014 -0.00148 0.00054
Te17 0.00019 -0.00049 0.00059
Te18 -0.00158 0.00198 0.00157
Te19 -0.00764 -0.00287 -0.00869
Te20 0.00175 -0.00215 0.00441
Te21 -0.00050 -0.00013 0.00049
Te22 0.00063 0.00061 -0.00093
Te23 0.00162 0.00868 -0.00602
Te24 -0.00072 -0.00053 0.00601
Ta1 -0.00096 0.00013 -0.00009
Ta2 -0.00048 0.00015 0.00093
Ta3 0.00043 0.00165 0.00337
Ta4 0.00209 -0.00245 -0.00196
Ta5 0.00107 -0.00149 0.00151
Ta6 0.00018 0.00032 0.00247

Al1 moved by 0.01500 0.00004 -0.00001
N1 0.00077 0.00002 -0.00121
N2 -0.00022 -0.00050 -0.00070
N3 -0.00241 -0.00070 -0.00112
N4 -0.00023 0.00013 -0.00075
Al1 -0.13410 0.01241 -0.00205
Al2 0.00022 -0.00153 -0.00042
Al3 -0.00176 0.00068 0.00065
Al4 -0.00021 -0.00087 -0.00001
Al5 0.00064 0.00000 -0.00126
Al6 0.01860 0.00129 -0.00085
Al7 -0.00042 -0.00095 0.00007
Al8 0.00103 0.00086 0.00089
Al9 0.00011 -0.00101 -0.00001
Al10 0.00020 0.00101 -0.00090
Te1 0.00201 0.00087 0.00181
Te2 0.00170 -0.00294 0.00007
Te3 0.00240 0.00962 0.00726
Te4 0.04927 0.03801 -0.01895
Te5 0.01001 -0.00288 0.00269
Te6 0.00033 0.00178 -0.00079
Te7 0.00029 0.00105 -0.00119
Te8 0.00038 -0.00153 0.00331
Te9 0.00966 -0.00494 -0.00200
Te10 0.00002 -0.00108 -0.00291
Te11 -0.00090 0.00450 -0.00160
Te12 0.00009 -0.00045 0.00029
Te13 -0.00046 0.00062 -0.00106
Te14 0.00026 -0.00281 0.00096
Te15 -0.00444 -0.00446 -0.00319
Te16 0.05673 -0.04757 0.01926
Te17 -0.00168 -0.00159 0.00065
Te18 -0.00092 0.00095 0.00100
Te19 0.00026 0.00074 -0.00075
Te20 -0.00068 -0.00179 0.00206
Te21 -0.00129 -0.00055 0.00059
Te22 0.00197 0.00312 -0.00053
Te23 -0.00109 0.00235 -0.00258
Te24 -0.00070 -0.00073 0.00179
Ta1 -0.00014 0.00094 0.00025
Ta2 -0.00346 0.00104 0.00159
Ta3 -0.00313 0.00277 -0.00055
Ta4 0.00480 -0.00262 0.00016
Ta5 -0.00135 -0.00254 -0.00241
Ta6 -0.00212 -0.00070 0.00248

Al1 moved by -0.01500 -0.00004 0.00001
N1 0.00127 0.00130 -0.00088
N2 -0.00008 -0.00059 -0.00076
N3 -0.00124 -0.00119 -0.00113
N4 -0.00038 0.00047 0.00019
Al1 0.13439 -0.01787 0.00396
Al2 -0.00083 -0.00056 -0.00019
Al3 -0.00051 0.00051 0.00046
Al4 0.00007 -0.00093 -0.00038
Al5 -0.00013 0.00007 -0.00186
Al6 -0.01868 -0.00307 0.00022
Al7 0.00099 -0.00110 0.00000
Al8 -0.00010 0.00081 0.00063
Al9 -0.00019 -0.00091 0.00004
Al10 0.00098 0.00042 -0.00127
Te1 0.00089 0.00116 0.00003
Te2 0.00093 -0.00207 0.00078
Te3 -0.00193 -0.00567 -0.00928
Te4 -0.04531 -0.03498 0.02069
Te5 -0.00883 0.00029 -0.00370
Te6 -0.00084 -0.00084 0.00073
Te7 0.00042 0.00100 -0.00128
Te8 0.00121 -0.00156 0.00363
Te9 -0.01001 0.00284 0.00487
Te10 0.00106 0.00380 -0.00278
Te11 -0.00105 0.00448 -0.00120
Te12 0.00024 -0.00070 0.00058
Te13 -0.00093 0.00088 0.00069
Te14 -0.00035 -0.00420 0.00028
Te15 0.00221 0.00775 -0.00058
Te16 -0.05886 0.04715 -0.01822
Te17 0.00164 -0.00033 0.00006
Te18 -0.00256 0.00141 0.00090
Te19 -0.00001 0.00063 -0.00066
Te20 -0.00115 -0.00160 0.00142
Te21 0.00035 0.00066 0.00056
Te22 -0.00002 0.00007 0.00036
Te23 -0.00132 0.00240 -0.00257
Te24 -0.00105 -0.00071 0.00170
Ta1 -0.00125 0.00135 -0.00052
Ta2 0.00205 -0.00164 -0.00242
Ta3 0.00321 0.00032 0.00434
Ta4 -0.00054 0.00119 -0.00007
Ta5 0.00361 -0.00111 0.00376
Ta6 0.00264 0.00067 -0.00112

Al1 moved by -0.00106 0.01496 0.00009
N1 0.00333 -0.00115 -0.00049
N2 -0.00009 -0.00020 -0.00067
N3 -0.00359 -0.00252 -0.00170
N4 -0.00031 0.00062 -0.00017
Al1 0.02537 -0.15585 0.02559
Al2 -0.00038 -0.00013 0.00039
Al3 -0.00108 -0.00024 0.00061
Al4 0.00012 -0.00057 0.00007
Al5 0.00018 -0.00043 -0.00188
Al6 -0.00284 -0.01630 0.00399
Al7 0.00036 -0.00025 0.00013
Al8 0.00036 0.00022 0.00003
Al9 -0.00024 -0.00082 0.00027
Al10 0.00062 0.00002 -0.00124
Te1 0.00222 0.00110 0.00136
Te2 0.00167 -0.00292 0.00005
Te3 0.00251 0.00731 0.00286
Te4 0.03597 0.03444 -0.01286
Te5 -0.00132 0.01387 -0.03558
Te6 -0.00005 0.00169 0.00004
Te7 0.00036 0.00091 -0.00150
Te8 0.00056 -0.00179 0.00347
Te9 -0.00417 0.03885 0.04223
Te10 0.00038 -0.00036 -0.00230
Te11 -0.00095 0.00454 -0.00118
Te12 0.00018 -0.00079 0.00041
Te13 -0.00156 0.00094 0.00034
Te14 -0.00034 -0.00392 0.00025
Te15 -0.00063 0.00583 -0.00025
Te16 -0.05503 0.05240 -0.01841
Te17 0.00012 0.00138 -0.00058
Te18 -0.00156 0.00209 0.00112
Te19 0.00009 0.00033 -0.00108
Te20 -0.00055 -0.00157 0.00226
Te21 -0.00068 0.00195 0.00059
Te22 0.00062 0.00173 0.00034
Te23 -0.00111 0.00252 -0.00250
Te24 -0.00090 -0.00104 0.00134
Ta1 0.00038 0.01075 -0.00481
Ta2 -0.00432 0.00198 -0.00238
Ta3 -0.00538 0.00449 0.00126
Ta4 0.00241 -0.00134 0.00062
Ta5 0.00371 -0.00098 -0.00042
Ta6 0.00557 0.00322 0.00036

Al1 moved by 0.00106 -0.01496 -0.00009
N1 -0.00130 0.00249 -0.00161
N2 -0.00021 -0.00089 -0.00080
N3 -0.00005 0.00064 -0.00055
N4 -0.00031 -0.00002 -0.00040
Al1 -0.02467 0.15642 -0.02321
Al2 -0.00022 -0.00197 -0.00100
Al3 -0.00119 0.00143 0.00049
Al4 -0.00027 -0.00123 -0.00046
Al5 0.00033 0.00050 -0.00125
Al6 0.00279 0.01445 -0.00456
Al7 0.00020 -0.00180 -0.00006
Al8 0.00057 0.00144 0.00150
Al9 0.00017 -0.00110 -0.00025
Al10 0.00056 0.00142 -0.00094
Te1 0.00068 0.00093 0.00050
Te2 0.00096 -0.00210 0.00079
Te3 -0.00207 -0.00344 -0.00494
Te4 -0.03278 -0.03298 0.01497
Te5 0.00258 -0.01684 0.03592
Te6 -0.00045 -0.00076 -0.00008
Te7 0.00035 0.00114 -0.00097
Te8 0.00103 -0.00129 0.00346
Te9 0.00416 -0.04341 -0.04176
Te10 0.00071 0.00310 -0.00340
Te11 -0.00100 0.00443 -0.00162
Te12 0.00015 -0.00035 0.00047
Te13 0.00017 0.00057 -0.00070
Te14 0.00024 -0.00310 0.00099
Te15 -0.00161 -0.00256 -0.00352
Te16 0.05284 -0.05426 0.01962
Te17 -0.00016 -0.00330 0.00128
Te18 -0.00193 0.00028 0.00079
Te19 0.00015 0.00104 -0.00034
Te20 -0.00128 -0.00182 0.00122
Te21 -0.00026 -0.00179 0.00056
Te22 0.00133 0.00146 -0.00055
Te23 -0.00130 0.00224 -0.00265
Te24 -0.00085 -0.00041 0.00215
Ta1 -0.00175 -0.00851 0.00460
Ta2 0.00289 -0.00257 0.00158
Ta3 0.00545 -0.00145 0.00248
Ta4 0.00186 -0.00007 -0.00052
Ta5 -0.00145 -0.00265 0.00179
Ta6 -0.00507 -0.00329 0.00096

Al1 moved by -0.00104 -0.00186 0.01485
N1 0.00039 0.00159 -0.00195
N2 -0.00021 -0.00062 -0.00114
N3 -0.00127 -0.00016 -0.00238
N4 -0.00030 0.00059 -0.00107
Al1 0.00391 0.04480 -0.12457
Al2 -0.00032 -0.00113 -0.00004
Al3 -0.00101 0.00121 0.00104
Al4 0.00012 -0.00077 0.00060
Al5 0.00041 0.00014 -0.00128
Al6 0.00009 0.00371 -0.00148
Al7 0.00031 -0.00084 0.00029
Al8 0.00050 0.00086 0.00185
Al9 -0.00011 -0.00093 0.00031
Al10 0.00044 0.00057 -0.00066
Te1 0.00081 0.00117 0.00014
Te2 0.00120 -0.00266 0.00040
Te3 0.00067 -0.00156 -0.00697
Te4 -0.02405 -0.01689 0.01702
Te5 0.00278 -0.03641 0.07807
Te6 -0.00039 -0.00072 0.00130
Te7 0.00030 0.00098 -0.00122
Te8 0.00109 -0.00113 0.00346
Te9 -0.00288 0.03061 0.03171
Te10 0.00068 0.00409 -0.00337
Te11 -0.00094 0.00453 -0.00169
Te12 0.00022 -0.00062 0.00000
Te13 -0.00027 0.00097 -0.00060
Te14 -0.00003 -0.00370 0.00053
Te15 -0.00185 0.00049 -0.00375
Te16 0.02151 -0.02117 0.01244
Te17 -0.00001 -0.00177 0.00091
Te18 -0.00250 -0.00022 0.00205
Te19 0.00004 0.00051 -0.00090
Te20 -0.00137 -0.00155 0.00084
Te21 -0.00045 0.00003 0.00043
Te22 0.00142 0.00317 0.00152
Te23 -0.00128 0.00234 -0.00290
Te24 -0.00091 -0.00083 0.00136
Ta1 -0.00137 -0.00273 -0.00760
Ta2 0.00623 -0.00353 0.00084
Ta3 -0.00408 0.00161 0.00139
Ta4 0.00244 0.00004 0.00279
Ta5 -0.00468 -0.00428 0.00201
Ta6 0.00472 0.00023 0.00029

Al1 moved by 0.00104 0.00186 -0.01485
N1 0.00162 -0.00024 -0.00014
N2 -0.00010 -0.00046 -0.00033
N3 -0.00235 -0.00169 0.00012
N4 -0.00031 0.00001 0.00051
Al1 -0.00460 -0.04109 0.12033
Al2 -0.00028 -0.00096 -0.00057
Al3 -0.00127 -0.00003 0.00006
Al4 -0.00027 -0.00102 -0.00098
Al5 0.00010 -0.00008 -0.00185
Al6 -0.00015 -0.00550 0.00083
Al7 0.00025 -0.00120 -0.00021
Al8 0.00043 0.00079 -0.00034
Al9 0.00004 -0.00099 -0.00028
Al10 0.00074 0.00087 -0.00152
Te1 0.00210 0.00086 0.00172
Te2 0.00143 -0.00236 0.00044
Te3 -0.00025 0.00547 0.00493
Te4 0.02613 0.01778 -0.01427
Te5 -0.00122 0.03099 -0.07469
Te6 -0.00010 0.00172 -0.00135
Te7 0.00041 0.00107 -0.00126
Te8 0.00049 -0.00194 0.00347
Te9 0.00266 -0.03409 -0.02946
Te10 0.00040 -0.00135 -0.00234
Te11 -0.00101 0.00445 -0.00110
Te12 0.00011 -0.00052 0.00087
Te13 -0.00113 0.00053 0.00025
Te14 -0.00006 -0.00332 0.00071
Te15 -0.00039 0.00279 0.00001
Te16 -0.02124 0.01792 -0.01007
Te17 -0.00005 -0.00016 -0.00021
Te18 -0.00100 0.00256 -0.00014
Te19 0.00021 0.00085 -0.00052
Te20 -0.00046 -0.00184 0.00265
Te21 -0.00048 0.00007 0.00073
Te22 0.00052 -0.00002 -0.00172
Te23 -0.00113 0.00242 -0.00224
Te24 -0.00084 -0.00061 0.00212
Ta1 -0.00001 0.00505 0.00731
Ta2 -0.00764 0.00291 -0.00160
Ta3 0.00415 0.00149 0.00237
Ta4 0.00182 -0.00146 -0.00269
Ta5 0.00692 0.00062 -0.00060
Ta6 -0.00419 -0.00027 0.00105

Al2 moved by 0.01500 0.00004 -0.00001
N1 0.00165 0.00133 -0.00348
N2 -0.00045 -0.00052 -0.00145
N3 -0.00143 -0.00102 0.00123
N4 -0.00037 0.00066 -0.00004
Al1 0.00049 -0.00004 0.00005
Al2 -0.14608 -0.00550 -0.00017
Al3 -0.00087 0.00091 0.00070
Al4 -0.00020 0.00051 -0.00352
Al5 0.00058 0.00330 -0.00361
Al6 -0.00103 -0.00090 -0.00036
Al7 0.01872 -0.00129 0.00011
Al8 0.00037 0.00096 0.00063
Al9 -0.00052 -0.00276 0.00291
Al10 -0.00023 -0.00163 0.00111
Te1 0.00147 0.00103 0.00087
Te2 0.06120 0.03715 0.02354
Te3 0.00015 0.00180 -0.00120
Te4 0.00098 0.00069 0.00140
Te5 0.00052 -0.00148 -0.00031
Te6 0.00001 0.00025 0.00015
Te7 0.00735 0.00393 -0.00149
Te8 0.00095 -0.00241 0.00260
Te9 0.00008 -0.00115 0.00127
Te10 0.00045 0.00151 -0.00294
Te11 -0.00026 0.00480 -0.00007
Te12 0.00726 -0.00079 -0.00051
Te13 -0.00074 0.00071 -0.00005
Te14 0.05959 -0.04184 -0.02110
Te15 -0.00085 0.00174 -0.00139
Te16 -0.00007 -0.00182 0.00073
Te17 0.00014 -0.00089 0.00031
Te18 -0.00095 0.00159 0.00069
Te19 -0.00139 0.00059 -0.00077
Te20 -0.00045 -0.00064 0.00328
Te21 0.00008 0.00036 0.00063
Te22 0.00083 0.00163 -0.00007
Te23 -0.00168 0.00177 -0.00383
Te24 -0.00183 -0.00062 0.00179
Ta1 0.00036 0.00118 -0.00026
Ta2 -0.00108 -0.00124 -0.00059
Ta3 -0.00292 0.00142 0.01032
Ta4 0.00132 -0.00055 0.00031
Ta5 0.00118 -0.00147 0.00101
Ta6 -0.00232 -0.00124 -0.00844

Al2 moved by -0.01500 -0.00004 0.00001
N1 0.00038 0.00000 0.00137
N2 0.00012 -0.00059 -0.00002
N3 -0.00219 -0.00088 -0.00350
N4 -0.00023 -0.00007 -0.00052
Al1 -0.00056 0.00005 0.00003
Al2 0.14561 -0.00136 -0.00386
Al3 -0.00140 0.00028 0.00039
Al4 0.00000 -0.00231 0.00314
Al5 -0.00003 -0.00322 0.00049
Al6 0.00100 -0.00091 -0.00025
Al7 -0.01815 -0.00080 -0.00009
Al8 0.00056 0.00071 0.00090
Al9 0.00049 0.00083 -0.00288
Al10 0.00137 0.00308 -0.00329
Te1 0.00144 0.00099 0.00098
Te2 -0.05612 -0.04000 -0.02122
Te3 0.00026 0.00205 -0.00085
Te4 0.00100 0.00020 0.00105
Te5 0.00070 -0.00139 -0.00024
Te6 -0.00050 0.00074 -0.00024
Te7 -0.00661 -0.00139 -0.00109
Te8 0.00063 -0.00067 0.00433
Te9 -0.00037 -0.00132 0.00130
Te10 0.00063 0.00122 -0.00276
Te11 -0.00170 0.00415 -0.00273
Te12 -0.00694 -0.00042 0.00189
Te13 -0.00064 0.00079 -0.00031
Te14 -0.06231 0.03701 0.02389
Te15 -0.00139 0.00156 -0.00237
Te16 0.00017 -0.00125 0.00125
Te17 -0.00018 -0.00106 0.00040
Te18 -0.00253 0.00077 0.00120
Te19 0.00163 0.00078 -0.00063
Te20 -0.00137 -0.00276 0.00019
Te21 -0.00102 -0.00024 0.00055
Te22 0.00112 0.00155 -0.00012
Te23 -0.00071 0.00298 -0.00132
Te24 0.00008 -0.00081 0.00170
Ta1 -0.00174 0.00108 0.00002
Ta2 -0.00030 0.00066 -0.00025
Ta3 0.00302 0.00172 -0.00647
Ta4 0.00292 -0.00087 -0.00023
Ta5 0.00106 -0.00213 0.00033
Ta6 0.00279 0.00125 0.00984

Al2 moved by -0.00106 0.01496 0.00009
N1 0.00141 0.00049 -0.00249
N2 -0.00187 -0.00069 -0.00662
N3 -0.00218 -0.00147 -0.00288
N4 0.00154 0.00037 -0.00628
Al1 -0.00056 0.00089 0.00003
Al2 0.00876 -0.14850 -0.00300
Al3 -0.00112 0.00172 0.00259
Al4 0.00057 -0.00502 0.00354
Al5 0.01111 0.00628 0.00789
Al6 0.00052 -0.00036 -0.00007
Al7 -0.00123 -0.01206 -0.00669
Al8 0.00073 0.00115 0.00259
Al9 -0.00095 -0.00497 0.00339
Al10 -0.00890 0.00886 0.00789
Te1 0.00121 0.00050 -0.00009
Te2 0.03969 0.02787 0.01658
Te3 0.00011 0.00150 -0.00106
Te4 0.00111 0.00060 0.00104
Te5 0.00070 -0.00144 -0.00045
Te6 -0.00049 -0.00078 -0.00142
Te7 0.00179 0.07253 -0.02813
Te8 0.00085 -0.00054 0.00413
Te9 -0.00018 -0.00094 0.00163
Te10 0.00059 0.00139 -0.00280
Te11 -0.00179 0.00291 -0.00329
Te12 -0.00047 0.01041 -0.01889
Te13 -0.00049 0.00047 -0.00117
Te14 -0.04727 0.03102 0.02110
Te15 -0.00120 0.00148 -0.00143
Te16 -0.00001 -0.00203 0.00124
Te17 -0.00011 -0.00125 0.00043
Te18 -0.00197 -0.00019 -0.00009
Te19 0.00000 0.00244 -0.00140
Te20 -0.00090 -0.00083 0.00278
Te21 -0.00036 0.00099 0.00164
Te22 0.00085 0.00139 -0.00027
Te23 -0.00123 0.00059 -0.00391
Te24 -0.00102 0.00096 0.00216
Ta1 -0.00068 0.00121 -0.00023
Ta2 -0.00070 0.00004 0.00040
Ta3 -0.00182 0.00273 0.00570
Ta4 0.00224 -0.00051 -0.00124
Ta5 0.00126 -0.00133 0.00136
Ta6 0.00244 0.00213 0.00580

Al2 moved by 0.00106 -0.01496 -0.00009
N1 0.00062 0.00084 0.00040
N2 0.00158 -0.00041 0.00520
N3 -0.00144 -0.00043 0.00063
N4 -0.00216 0.00021 0.00577
Al1 0.00049 -0.00089 0.00004
Al2 -0.00855 0.15114 -0.00050
Al3 -0.00115 -0.00055 -0.00151
Al4 -0.00074 0.00329 -0.00392
Al5 -0.01064 -0.00626 -0.01105
Al6 -0.00055 -0.00145 -0.00054
Al7 0.00178 0.01005 0.00670
Al8 0.00020 0.00051 -0.00109
Al9 0.00090 0.00311 -0.00336
Al10 0.01013 -0.00749 -0.01013
Te1 0.00169 0.00153 0.00195
Te2 -0.03629 -0.03292 -0.01532
Te3 0.00029 0.00235 -0.00100
Te4 0.00087 0.00029 0.00141
Te5 0.00052 -0.00144 -0.00009
Te6 0.00000 0.00176 0.00132
Te7 -0.00134 -0.07520 0.02725
Te8 0.00073 -0.00255 0.00281
Te9 -0.00011 -0.00150 0.00099
Te10 0.00050 0.00134 -0.00290
Te11 -0.00015 0.00605 0.00050
Te12 0.00080 -0.01182 0.02004
Te13 -0.00090 0.00103 0.00082
Te14 0.04584 -0.03780 -0.01916
Te15 -0.00104 0.00182 -0.00233
Te16 0.00011 -0.00103 0.00075
Te17 0.00007 -0.00070 0.00027
Te18 -0.00151 0.00254 0.00196
Te19 0.00025 -0.00106 0.00002
Te20 -0.00093 -0.00258 0.00070
Te21 -0.00058 -0.00088 -0.00046
Te22 0.00110 0.00179 0.00008
Te23 -0.00120 0.00414 -0.00126
Te24 -0.00073 -0.00241 0.00134
Ta1 -0.00070 0.00106 -0.00001
Ta2 -0.00069 -0.00062 -0.00124
Ta3 0.00188 0.00041 -0.00192
Ta4 0.00201 -0.00090 0.00132
Ta5 0.00098 -0.00228 -0.00002
Ta6 -0.00193 -0.00211 -0.00446

Al2 moved by -0.00104 -0.00186 0.01485
N1 0.00123 0.00074 -0.00091
N2 -0.00166 -0.00733 0.00241
N3 -0.00240 -0.00040 -0.00100
N4 0.00088 -0.00603 0.00216
Al1 -0.00013 0.00057 0.00038
Al2 0.01192 0.01702 -0.12718
Al3 -0.00137 0.00235 -0.00082
Al4 -0.01114 0.00999 0.00486
Al5 -0.00299 0.00156 -0.00793
Al6 0.00011 -0.00058 0.00003
Al7 -0.00117 -0.00609 -0.00796
Al8 0.00030 0.00298 0.00108
Al9 0.01014 0.01004 0.00523
Al10 0.00374 0.00214 -0.00817
Te1 0.00163 0.00038 0.00068
Te2 0.01650 0.00911 0.01396
Te3 0.00036 0.00229 -0.00110
Te4 0.00087 0.00038 0.00115
Te5 0.00056 -0.00177 -0.00053
Te6 0.00009 -0.00133 0.00264
Te7 -0.00074 -0.03420 0.01751
Te8 0.00102 -0.00314 0.00155
Te9 -0.00017 -0.00124 0.00141
Te10 0.00063 0.00107 -0.00260
Te11 -0.00012 0.00560 -0.00020
Te12 -0.00060 -0.02352 0.07644
Te13 -0.00079 0.00026 -0.00030
Te14 -0.02421 0.01491 0.01677
Te15 -0.00135 0.00160 0.00103
Te16 -0.00002 -0.00171 0.00115
Te17 0.00006 -0.00078 0.00054
Te18 -0.00179 0.00075 0.00141
Te19 0.00050 0.00130 0.00113
Te20 -0.00083 -0.00366 -0.00116
Te21 -0.00056 0.00026 0.00145
Te22 0.00050 0.00008 -0.00092
Te23 -0.00157 0.00455 -0.00193
Te24 -0.00048 -0.00199 0.00313
Ta1 -0.00097 0.00133 -0.00071
Ta2 -0.00057 0.00042 -0.00024
Ta3 0.00276 0.00323 0.00247
Ta4 0.00220 -0.00130 -0.00084
Ta5 0.00092 -0.00139 0.00077
Ta6 -0.00131 0.00154 0.00313

Al2 moved by 0.00104 0.00186 -0.01485
N1 0.00080 0.00059 -0.00119
N2 0.00136 0.00628 -0.00389
N3 -0.00124 -0.00150 -0.00125
N4 -0.00150 0.00667 -0.00274
Al1 0.00006 -0.00057 -0.00030
Al2 -0.01221 -0.01980 0.13288
Al3 -0.00090 -0.00118 0.00192
Al4 0.01105 -0.01183 -0.00529
Al5 0.00352 -0.00147 0.00487
Al6 -0.00014 -0.00122 -0.00064
Al7 0.00173 0.00406 0.00810
Al8 0.00062 -0.00133 0.00043
Al9 -0.01028 -0.01202 -0.00527
Al10 -0.00256 -0.00068 0.00604
Te1 0.00126 0.00165 0.00117
Te2 -0.01402 -0.01419 -0.01352
Te3 0.00005 0.00155 -0.00095
Te4 0.00111 0.00051 0.00130
Te5 0.00066 -0.00110 -0.00002
Te6 -0.00056 0.00219 -0.00274
Te7 0.00145 0.03575 -0.02026
Te8 0.00054 0.00005 0.00538
Te9 -0.00011 -0.00119 0.00119
Te10 0.00046 0.00166 -0.00309
Te11 -0.00184 0.00336 -0.00261
Te12 0.00098 0.02347 -0.08084
Te13 -0.00059 0.00124 -0.00006
Te14 0.02390 -0.02173 -0.01587
Te15 -0.00089 0.00168 -0.00474
Te16 0.00012 -0.00136 0.00083
Te17 -0.00010 -0.00116 0.00016
Te18 -0.00169 0.00161 0.00049
Te19 -0.00025 0.00005 -0.00256
Te20 -0.00100 0.00023 0.00463
Te21 -0.00037 -0.00017 -0.00028
Te22 0.00145 0.00308 0.00072
Te23 -0.00083 0.00019 -0.00323
Te24 -0.00127 0.00057 0.00036
Ta1 -0.00042 0.00098 0.00043
Ta2 -0.00082 -0.00100 -0.00060
Ta3 -0.00263 -0.00009 0.00133
Ta4 0.00206 -0.00011 0.00092
Ta5 0.00132 -0.00221 0.00057
Ta6 0.00176 -0.00151 -0.00178

Al3 moved by 0.01500 0.00004 -0.00001
N1 0.00063 -0.00198 -0.00348
N2 0.01598 0.00506 0.00189
N3 -0.00246 0.00077 0.00010
N4 -0.00466 0.00023 0.00017
Al1 -0.00066 0.00001 0.00012
Al2 -0.00004 -0.00101 -0.00051
Al3 -0.13538 0.00374 0.00981
Al4 0.00003 -0.00103 -0.00026
Al5 -0.00420 0.00098 -0.00169
Al6 0.00066 -0.00088 -0.00014
Al7 0.00001 -0.00097 0.00015
Al8 0.01996 0.00036 -0.00014
Al9 -0.00074 0.00002 0.00021
Al10 0.00178 0.00089 -0.00100
Te1 0.04798 0.02019 0.02006
Te2 0.00141 -0.00287 0.00030
Te3 0.00035 0.00198 -0.00130
Te4 0.00090 0.00011 0.00127
Te5 0.00071 -0.00128 -0.00062
Te6 0.00037 0.00022 0.00022
Te7 0.00056 0.00095 -0.00050
Te8 -0.00039 -0.00247 0.00362
Te9 0.00030 -0.00135 0.00130
Te10 -0.00049 0.00146 -0.00289
Te11 0.00637 0.00476 -0.00468
Te12 0.00053 0.00024 0.00044
Te13 0.05319 -0.02759 -0.03203
Te14 -0.00015 -0.00319 0.00072
Te15 -0.00287 0.00261 -0.00127
Te16 0.00023 -0.00141 0.00075
Te17 -0.00042 -0.00093 0.00043
Te18 -0.00154 0.00113 0.00097
Te19 0.00063 0.00078 -0.00163
Te20 -0.00091 -0.00193 0.00206
Te21 -0.00044 0.00007 0.00049
Te22 0.00304 0.00113 -0.00036
Te23 -0.00020 0.00139 0.00048
Te24 -0.00031 -0.00180 0.00191
Ta1 -0.00083 0.00116 -0.00036
Ta2 -0.00125 0.00458 0.01065
Ta3 -0.00072 0.00230 0.00154
Ta4 0.00300 -0.00071 0.00077
Ta5 0.00027 -0.00565 -0.00920
Ta6 -0.00022 -0.00006 0.00163

Al3 moved by -0.01500 -0.00004 0.00001
N1 0.00140 0.00332 0.00144
N2 -0.01647 -0.00796 -0.00429
N3 -0.00117 -0.00265 -0.00229
N4 0.00404 0.00029 -0.00077
Al1 0.00059 -0.00001 -0.00006
Al2 -0.00057 -0.00109 -0.00009
Al3 0.13362 0.00236 -0.00370
Al4 -0.00018 -0.00069 -0.00014
Al5 0.00471 -0.00103 -0.00156
Al6 -0.00068 -0.00092 -0.00048
Al7 0.00056 -0.00107 -0.00007
Al8 -0.01901 0.00133 0.00159
Al9 0.00066 -0.00196 -0.00022
Al10 -0.00060 0.00055 -0.00108
Te1 -0.04732 -0.01958 -0.01995
Te2 0.00121 -0.00214 0.00054
Te3 0.00005 0.00187 -0.00076
Te4 0.00108 0.00078 0.00118
Te5 0.00051 -0.00159 0.00008
Te6 -0.00086 0.00077 -0.00031
Te7 0.00017 0.00110 -0.00198
Te8 0.00198 -0.00063 0.00333
Te9 -0.00059 -0.00110 0.00131
Te10 0.00158 0.00130 -0.00280
Te11 -0.00837 0.00431 0.00173
Te12 -0.00019 -0.00139 0.00043
Te13 -0.05268 0.02745 0.02971
Te14 0.00005 -0.00382 0.00052
Te15 0.00063 0.00067 -0.00246
Te16 -0.00014 -0.00168 0.00123
Te17 0.00037 -0.00102 0.00029
Te18 -0.00194 0.00122 0.00093
Te19 -0.00041 0.00059 0.00022
Te20 -0.00092 -0.00147 0.00142
Te21 -0.00050 0.00002 0.00067
Te22 -0.00109 0.00204 0.00017
Te23 -0.00216 0.00336 -0.00562
Te24 -0.00145 0.00036 0.00157
Ta1 -0.00056 0.00110 0.00012
Ta2 -0.00017 -0.00517 -0.01158
Ta3 0.00080 0.00081 0.00223
Ta4 0.00126 -0.00072 -0.00067
Ta5 0.00199 0.00205 0.01045
Ta6 0.00074 0.00004 -0.00028

Al3 moved by -0.00106 0.01496 0.00009
N1 0.00129 0.00017 -0.00142
N2 0.00426 0.20807 0.08691
N3 -0.00188 -0.00184 -0.00164
N4 -0.00108 0.00398 0.00158
Al1 0.00010 -0.00083 0.00056
Al2 -0.00002 0.00010 0.00165
Al3 0.00898 -0.28048 -0.13670
Al4 -0.00054 -0.00068 -0.00122
Al5 0.00129 -0.00893 0.02546
Al6 -0.00011 -0.00129 -0.00031
Al7 -0.00003 0.00003 0.00238
Al8 0.00001 -0.01110 -0.00689
Al9 0.00231 0.02674 -0.00230
Al10 0.00091 -0.00403 -0.00007
Te1 0.02372 0.02056 0.01663
Te2 0.00129 -0.00281 -0.00070
Te3 -0.00017 0.00160 -0.00069
Te4 0.00110 0.00042 0.00119
Te5 0.00044 -0.00082 -0.00191
Te6 -0.00046 0.00046 -0.00014
Te7 -0.00177 0.00143 -0.00486
Te8 0.00159 -0.00018 0.00304
Te9 -0.00018 -0.00148 0.00078
Te10 0.00041 0.00184 -0.00261
Te11 -0.00196 0.01954 -0.01273
Te12 -0.00123 -0.00256 -0.00015
Te13 -0.03716 0.02631 0.02684
Te14 -0.00012 -0.00326 -0.00069
Te15 -0.00083 0.00118 -0.00174
Te16 0.00002 -0.00119 0.00089
Te17 -0.00018 -0.00143 -0.00010
Te18 -0.00169 0.00142 0.00122
Te19 0.00239 0.00125 -0.00432
Te20 -0.00339 -0.00379 0.00552
Te21 -0.00048 -0.00012 0.00047
Te22 0.00039 0.00298 0.00171
Te23 -0.00078 0.00492 -0.00211
Te24 0.00082 -0.00287 0.00053
Ta1 -0.00079 0.00225 -0.00026
Ta2 -0.00094 0.00144 0.00062
Ta3 0.00041 0.00206 0.00240
Ta4 0.00205 -0.00087 -0.00134
Ta5 0.00157 0.00112 0.00341
Ta6 0.00039 0.00071 0.00110

Al3 moved by 0.00106 -0.01496 -0.00009
N1 0.00073 0.00115 -0.00068
N2 -0.00377 -0.19461 -0.07966
N3 -0.00174 -0.00006 -0.00060
N4 0.00047 -0.00337 -0.00218
Al1 -0.00017 0.00083 -0.00049
Al2 -0.00060 -0.00220 -0.00226
Al3 -0.01284 0.26705 0.12914
Al4 0.00038 -0.00109 0.00085
Al5 -0.00076 0.00897 -0.02868
Al6 0.00008 -0.00051 -0.00030
Al7 0.00061 -0.00207 -0.00229
Al8 0.00090 0.01275 0.00847
Al9 -0.00233 -0.02831 0.00253
Al10 0.00026 0.00545 -0.00209
Te1 -0.02104 -0.01835 -0.01497
Te2 0.00134 -0.00221 0.00154
Te3 0.00057 0.00224 -0.00136
Te4 0.00088 0.00047 0.00126
Te5 0.00078 -0.00205 0.00137
Te6 -0.00003 0.00051 0.00005
Te7 0.00249 0.00061 0.00239
Te8 0.00000 -0.00293 0.00389
Te9 -0.00011 -0.00097 0.00182
Te10 0.00067 0.00089 -0.00309
Te11 0.00007 -0.01080 0.01057
Te12 0.00157 0.00143 0.00100
Te13 0.03668 -0.02486 -0.02797
Te14 0.00003 -0.00376 0.00192
Te15 -0.00141 0.00210 -0.00199
Te16 0.00007 -0.00189 0.00110
Te17 0.00013 -0.00052 0.00081
Te18 -0.00180 0.00093 0.00069
Te19 -0.00215 0.00011 0.00289
Te20 0.00152 0.00033 -0.00198
Te21 -0.00046 0.00022 0.00069
Te22 0.00155 0.00019 -0.00190
Te23 -0.00161 -0.00017 -0.00302
Te24 -0.00258 0.00143 0.00294
Ta1 -0.00060 0.00003 0.00002
Ta2 -0.00045 -0.00201 -0.00143
Ta3 -0.00032 0.00106 0.00138
Ta4 0.00221 -0.00055 0.00142
Ta5 0.00067 -0.00472 -0.00205
Ta6 0.00012 -0.00073 0.00024

Al3 moved by -0.00104 -0.00186 0.01485
N1 0.00054 0.00118 -0.00164
N2 0.00055 0.05660 0.05248
N3 -0.00147 -0.00108 -0.00191
N4 -0.00076 0.00122 0.00659
Al1 0.00009 0.00017 0.00047
Al2 -0.00022 0.00086 -0.00164
Al3 0.01441 -0.09530 -0.14669
Al4 -0.00057 -0.00177 -0.00298
Al5 0.00005 0.02787 0.02624
Al6 -0.00010 -0.00100 0.00112
Al7 0.00026 0.00116 -0.00137
Al8 -0.00121 -0.00945 -0.00601
Al9 0.00035 -0.00084 -0.00621
Al10 0.00176 0.00504 -0.00380
Te1 0.01941 0.01273 0.01757
Te2 0.00119 -0.00295 -0.00024
Te3 0.00050 0.00243 -0.00054
Te4 0.00064 0.00028 0.00090
Te5 0.00047 -0.00152 0.00072
Te6 -0.00019 0.00123 -0.00092
Te7 -0.00029 -0.00152 -0.00086
Te8 0.00103 -0.00018 0.00426
Te9 -0.00035 -0.00137 0.00132
Te10 0.00055 0.00126 -0.00304
Te11 -0.00388 -0.01113 0.02273
Te12 -0.00063 -0.00187 0.00122
Te13 -0.03348 0.02135 0.02405
Te14 -0.00023 -0.00364 -0.00019
Te15 -0.00083 0.00213 0.00042
Te16 0.00005 -0.00173 0.00043
Te17 0.00015 -0.00037 0.00092
Te18 -0.00166 0.00125 0.00125
Te19 0.00056 -0.00184 -0.00018
Te20 -0.00065 -0.00008 0.00300
Te21 -0.00061 -0.00004 0.00042
Te22 -0.00003 0.00122 0.00021
Te23 0.00117 0.00013 -0.00281
Te24 0.00029 -0.00257 0.00248
Ta1 -0.00086 0.00065 -0.00023
Ta2 0.00036 0.00086 0.00202
Ta3 0.00048 0.00140 0.00349
Ta4 0.00187 -0.00104 -0.00207
Ta5 0.00005 0.00061 0.00612
Ta6 0.00122 -0.00030 0.00292

Al3 moved by 0.00104 0.00186 -0.01485
N1 0.00148 0.00015 -0.00045
N2 -0.00074 -0.05727 -0.05467
N3 -0.00215 -0.00082 -0.00032
N4 0.00015 -0.00063 -0.00716
Al1 -0.00016 -0.00017 -0.00040
Al2 -0.00040 -0.00295 0.00102
Al3 -0.01782 0.09768 0.14582
Al4 0.00043 -0.00002 0.00261
Al5 0.00050 -0.02711 -0.02865
Al6 0.00007 -0.00079 -0.00174
Al7 0.00031 -0.00321 0.00143
Al8 0.00215 0.01117 0.00755
Al9 -0.00043 -0.00115 0.00632
Al10 -0.00058 -0.00359 0.00161
Te1 -0.01672 -0.01091 -0.01561
Te2 0.00143 -0.00205 0.00109
Te3 -0.00010 0.00142 -0.00151
Te4 0.00134 0.00061 0.00155
Te5 0.00075 -0.00134 -0.00126
Te6 -0.00031 -0.00026 0.00083
Te7 0.00100 0.00354 -0.00160
Te8 0.00056 -0.00290 0.00268
Te9 0.00005 -0.00107 0.00128
Te10 0.00054 0.00147 -0.00266
Te11 0.00206 0.01892 -0.02353
Te12 0.00098 0.00074 -0.00035
Te13 0.03308 -0.02062 -0.02468
Te14 0.00013 -0.00336 0.00141
Te15 -0.00140 0.00114 -0.00417
Te16 0.00004 -0.00135 0.00155
Te17 -0.00021 -0.00158 -0.00028
Te18 -0.00182 0.00110 0.00065
Te19 -0.00032 0.00320 -0.00121
Te20 -0.00120 -0.00340 0.00052
Te21 -0.00033 0.00013 0.00074
Te22 0.00197 0.00195 -0.00039
Te23 -0.00347 0.00461 -0.00232
Te24 -0.00206 0.00114 0.00100
Ta1 -0.00054 0.00163 0.00000
Ta2 -0.00177 -0.00146 -0.00285
Ta3 -0.00038 0.00172 0.00029
Ta4 0.00238 -0.00037 0.00216
Ta5 0.00222 -0.00422 -0.00474
Ta6 -0.00070 0.00030 -0.00157

Al4 moved by 0.01500 0.00004 -0.00001
N1 0.00094 0.00066 -0.00106
N2 -0.00584 0.00043 -0.00108
N3 -0.00177 -0.00075 -0.00108
N4 0.01819 0.01458 -0.00512
Al1 -0.00017 0.00019 0.00025
Al2 -0.00041 -0.00035 -0.01139
Al3 -0.00103 0.00011 -0.00002
Al4 -0.12175 -0.01915 0.00268
Al5 0.00261 0.00003 -0.00099
Al6 0.00009 -0.00094 -0.00033
Al7 -0.00015 -0.00124 0.01349
Al8 -0.00342 0.00303 0.00077
Al9 0.02400 -0.00108 0.00138
Al10 -0.00159 0.00176 -0.00208
Te1 0.00194 0.00046 0.00018
Te2 0.00201 -0.00258 0.00024
Te3 0.00028 0.00175 -0.00081
Te4 0.00101 0.00039 0.00132
Te5 0.00065 -0.00152 -0.00038
Te6 -0.00034 0.00057 -0.00026
Te7 0.00004 -0.00008 -0.00012
Te8 0.00677 -0.00318 0.00423
Te9 -0.00017 -0.00150 0.00099
Te10 0.00066 0.00163 -0.00316
Te11 -0.00077 0.00450 -0.00137
Te12 0.03593 -0.03565 -0.00731
Te13 -0.00067 0.00101 0.00032
Te14 -0.00147 -0.00367 0.00044
Te15 -0.00103 0.00172 -0.00166
Te16 0.00001 -0.00160 0.00104
Te17 -0.00013 -0.00107 0.00043
Te18 -0.00171 0.00120 0.00121
Te19 0.00037 0.00265 -0.00154
Te20 0.00075 -0.00095 0.00387
Te21 -0.00052 0.00021 0.00087
Te22 0.00078 0.00140 -0.00010
Te23 -0.00130 0.00272 -0.00313
Te24 0.04498 0.03453 0.00637
Ta1 -0.00070 0.00103 -0.00009
Ta2 -0.00093 -0.00001 -0.00034
Ta3 0.00049 0.00160 0.00191
Ta4 0.00227 -0.00094 0.00011
Ta5 0.00142 -0.00176 0.00058
Ta6 -0.00033 -0.00014 0.00074

Al4 moved by -0.01500 -0.00004 0.00001
N1 0.00109 0.00067 -0.00103
N2 0.00552 -0.00146 -0.00040
N3 -0.00186 -0.00114 -0.00116
N4 -0.01845 -0.01202 0.00398
Al1 0.00011 -0.00019 -0.00017
Al2 -0.00020 -0.00175 0.01080
Al3 -0.00124 0.00101 0.00109
Al4 0.12032 0.01108 -0.00410
Al5 -0.00209 0.00002 -0.00208
Al6 -0.00012 -0.00086 -0.00028
Al7 0.00071 -0.00081 -0.01337
Al8 0.00438 -0.00121 0.00077
Al9 -0.02416 -0.00082 -0.00140
Al10 0.00279 -0.00027 -0.00012
Te1 0.00097 0.00156 0.00166
Te2 0.00062 -0.00244 0.00057
Te3 0.00012 0.00209 -0.00123
Te4 0.00097 0.00050 0.00112
Te5 0.00057 -0.00135 -0.00016
Te6 -0.00016 0.00039 0.00018
Te7 0.00066 0.00213 -0.00235
Te8 -0.00502 0.00015 0.00306
Te9 -0.00012 -0.00095 0.00161
Te10 0.00042 0.00110 -0.00253
Te11 -0.00119 0.00448 -0.00144
Te12 -0.03702 0.03641 0.00888
Te13 -0.00073 0.00048 -0.00069
Te14 0.00138 -0.00334 0.00081
Te15 -0.00120 0.00158 -0.00209
Te16 0.00008 -0.00147 0.00095
Te17 0.00008 -0.00087 0.00027
Te18 -0.00177 0.00115 0.00069
Te19 -0.00011 -0.00127 0.00012
Te20 -0.00264 -0.00245 -0.00037
Te21 -0.00041 -0.00012 0.00029
Te22 0.00117 0.00178 -0.00009
Te23 -0.00112 0.00202 -0.00201
Te24 -0.04442 -0.03382 -0.00237
Ta1 -0.00068 0.00124 -0.00016
Ta2 -0.00046 -0.00057 -0.00049
Ta3 -0.00041 0.00151 0.00190
Ta4 0.00198 -0.00046 -0.00004
Ta5 0.00082 -0.00185 0.00076
Ta6 0.00083 0.00011 0.00061

Al4 moved by -0.00106 0.01496 0.00009
N1 0.00081 0.00053 -0.00195
N2 -0.00089 0.00589 -0.00020
N3 -0.00171 -0.00097 -0.00220
N4 0.00973 0.21812 -0.06296
Al1 0.00001 0.00032 0.00020
Al2 0.00112 -0.00519 0.01109
Al3 -0.00131 0.00080 -0.00029
Al4 -0.00430 -0.33574 0.03169
Al5 -0.00024 -0.00036 -0.00156
Al6 -0.00001 -0.00050 -0.00002
Al7 -0.00107 -0.00517 0.00826
Al8 0.00282 0.03314 0.02115
Al9 0.00014 -0.01887 -0.00760
Al10 0.00251 0.01274 -0.02105
Te1 0.00250 -0.00131 -0.00184
Te2 0.00117 -0.00199 -0.00233
Te3 0.00032 0.00262 -0.00120
Te4 0.00089 0.00022 0.00084
Te5 0.00053 -0.00046 0.00005
Te6 -0.00032 0.00032 -0.00012
Te7 -0.00132 0.00381 0.00045
Te8 -0.00169 0.00416 0.01117
Te9 -0.00023 -0.00153 0.00107
Te10 0.00035 0.00133 -0.00352
Te11 -0.00068 0.00487 -0.00138
Te12 -0.04164 0.04709 0.00980
Te13 -0.00165 -0.00126 -0.00298
Te14 0.00035 -0.00330 -0.00438
Te15 -0.00077 0.00195 -0.00164
Te16 0.00006 -0.00173 0.00088
Te17 -0.00006 -0.00096 0.00025
Te18 -0.00181 0.00062 0.00095
Te19 0.00279 0.00383 0.00125
Te20 0.00007 -0.00051 0.00287
Te21 -0.00046 -0.00018 0.00016
Te22 0.00093 0.00160 -0.00017
Te23 -0.00221 0.00091 -0.00145
Te24 0.03294 0.03558 0.00762
Ta1 -0.00097 0.00098 -0.00050
Ta2 0.00001 0.00001 0.00160
Ta3 0.00007 0.00152 0.00335
Ta4 0.00215 -0.00103 -0.00069
Ta5 0.00062 -0.00192 0.00237
Ta6 0.00047 0.00000 0.00298

Al4 moved by 0.00106 -0.01496 -0.00009
N1 0.00122 0.00080 -0.00013
N2 0.00059 -0.00694 -0.00126
N3 -0.00192 -0.00093 -0.00004
N4 -0.01194 -0.23586 0.06898
Al1 -0.00007 -0.00032 -0.00012
Al2 -0.00171 0.00311 -0.01171
Al3 -0.00095 0.00036 0.00140
Al4 0.00679 0.35136 -0.03974
Al5 0.00075 0.00041 -0.00155
Al6 -0.00002 -0.00130 -0.00059
Al7 0.00161 0.00314 -0.00822
Al8 -0.00198 -0.03226 -0.01985
Al9 -0.00016 0.01692 0.00756
Al10 -0.00136 -0.01148 0.01893
Te1 0.00039 0.00336 0.00371
Te2 0.00146 -0.00302 0.00317
Te3 0.00009 0.00122 -0.00085
Te4 0.00109 0.00067 0.00161
Te5 0.00069 -0.00241 -0.00059
Te6 -0.00017 0.00065 0.00004
Te7 0.00204 -0.00176 -0.00296
Te8 0.00328 -0.00712 -0.00384
Te9 -0.00006 -0.00092 0.00153
Te10 0.00074 0.00140 -0.00217
Te11 -0.00126 0.00411 -0.00142
Te12 0.03995 -0.04685 -0.00822
Te13 0.00027 0.00277 0.00263
Te14 -0.00044 -0.00371 0.00563
Te15 -0.00147 0.00133 -0.00212
Te16 0.00003 -0.00134 0.00111
Te17 0.00002 -0.00099 0.00045
Te18 -0.00168 0.00173 0.00095
Te19 -0.00256 -0.00246 -0.00270
Te20 -0.00190 -0.00291 0.00062
Te21 -0.00047 0.00028 0.00100
Te22 0.00102 0.00159 -0.00001
Te23 -0.00022 0.00381 -0.00367
Te24 -0.03361 -0.03664 -0.00389
Ta1 -0.00041 0.00129 0.00025
Ta2 -0.00140 -0.00059 -0.00245
Ta3 0.00000 0.00159 0.00044
Ta4 0.00210 -0.00037 0.00078
Ta5 0.00162 -0.00169 -0.00104
Ta6 0.00003 -0.00002 -0.00164

Al4 moved by -0.00104 -0.00186 0.01485
N1 0.00136 0.00112 -0.00106
N2 0.00047 0.00098 0.00281
N3 -0.00243 -0.00036 -0.00087
N4 -0.00700 -0.09384 0.05447
Al1 0.00015 0.00022 0.00085
Al2 -0.00378 0.00287 0.00442
Al3 -0.00118 -0.00041 -0.00223
Al4 0.01362 0.08120 -0.13696
Al5 0.00028 -0.00109 -0.00237
Al6 -0.00016 -0.00052 0.00007
Al7 0.00436 0.00386 0.00197
Al8 0.00041 0.01549 -0.01517
Al9 -0.00169 -0.00543 -0.00800
Al10 -0.00109 -0.01448 0.01109
Te1 0.00175 0.00146 0.00421
Te2 0.00120 -0.00313 -0.00079
Te3 -0.00028 0.00242 -0.00266
Te4 0.00082 0.00061 0.00136
Te5 0.00060 -0.00168 -0.00004
Te6 -0.00012 0.00040 0.00030
Te7 0.00123 0.00089 -0.00226
Te8 0.00098 0.00503 0.06341
Te9 -0.00012 -0.00116 0.00139
Te10 0.00046 0.00140 -0.00298
Te11 -0.00120 0.00473 -0.00080
Te12 -0.00510 0.00545 0.00937
Te13 -0.00130 0.00037 0.00291
Te14 -0.00008 -0.00397 0.00216
Te15 -0.00073 0.00151 -0.00091
Te16 -0.00009 -0.00154 0.00073
Te17 0.00037 -0.00053 0.00058
Te18 -0.00159 0.00142 0.00131
Te19 -0.00094 0.00034 -0.00119
Te20 0.00354 -0.00337 0.00657
Te21 -0.00047 -0.00007 0.00045
Te22 0.00088 0.00084 -0.00092
Te23 -0.00086 0.00271 -0.00242
Te24 -0.00393 -0.00261 0.00982
Ta1 -0.00053 0.00054 0.00002
Ta2 -0.00186 0.00018 -0.00200
Ta3 -0.00011 0.00136 0.00340
Ta4 0.00187 -0.00201 -0.00056
Ta5 0.00195 -0.00117 -0.00079
Ta6 0.00031 -0.00003 0.00127

Al4 moved by 0.00104 0.00186 -0.01485
N1 0.00067 0.00020 -0.00103
N2 -0.00078 -0.00209 -0.00425
N3 -0.00120 -0.00153 -0.00137
N4 0.00631 0.09215 -0.05594
Al1 -0.00022 -0.00022 -0.00076
Al2 0.00316 -0.00494 -0.00503
Al3 -0.00110 0.00160 0.00333
Al4 -0.01300 -0.07923 0.14190
Al5 0.00024 0.00115 -0.00080
Al6 0.00014 -0.00128 -0.00068
Al7 -0.00379 -0.00587 -0.00191
Al8 0.00053 -0.01376 0.01693
Al9 0.00162 0.00353 0.00804
Al10 0.00225 0.01565 -0.01327
Te1 0.00115 0.00056 -0.00238
Te2 0.00142 -0.00188 0.00164
Te3 0.00069 0.00142 0.00064
Te4 0.00116 0.00027 0.00109
Te5 0.00062 -0.00118 -0.00050
Te6 -0.00038 0.00057 -0.00038
Te7 -0.00051 0.00116 -0.00020
Te8 0.00016 -0.00903 -0.06080
Te9 -0.00017 -0.00129 0.00121
Te10 0.00062 0.00132 -0.00271
Te11 -0.00075 0.00425 -0.00199
Te12 0.00562 -0.00676 -0.00872
Te13 -0.00009 0.00113 -0.00329
Te14 -0.00002 -0.00304 -0.00091
Te15 -0.00150 0.00178 -0.00285
Te16 0.00018 -0.00153 0.00125
Te17 -0.00041 -0.00141 0.00012
Te18 -0.00189 0.00093 0.00060
Te19 0.00118 0.00105 -0.00021
Te20 -0.00545 -0.00001 -0.00311
Te21 -0.00047 0.00017 0.00070
Te22 0.00107 0.00234 0.00073
Te23 -0.00156 0.00204 -0.00271
Te24 0.00181 0.00088 -0.00649
Ta1 -0.00085 0.00172 -0.00027
Ta2 0.00045 -0.00075 0.00116
Ta3 0.00019 0.00175 0.00039
Ta4 0.00239 0.00061 0.00064
Ta5 0.00031 -0.00243 0.00214
Ta6 0.00019 0.00000 0.00008

Al5 moved by 0.01500 0.00004 -0.00001
N1 0.00117 0.00061 -0.00120
N2 0.01636 0.00089 -0.00334
N3 -0.00202 -0.00093 -0.00125
N4 -0.00550 0.00057 -0.00085
Al1 0.00036 -0.00005 0.00021
Al2 -0.00002 0.00991 -0.00219
Al3 -0.00559 0.00129 0.00026
Al4 0.00228 -0.00120 -0.00007
Al5 -0.12538 -0.00195 -0.00052
Al6 -0.00040 -0.00082 -0.00049
Al7 -0.00055 -0.01425 0.00142
Al8 0.00031 0.00108 0.00083
Al9 -0.00209 -0.00021 -0.00133
Al10 0.02330 -0.00090 -0.00090
Te1 0.00186 0.00159 0.00132
Te2 -0.00105 -0.00240 0.00089
Te3 0.00017 0.00192 -0.00072
Te4 0.00127 0.00082 0.00080
Te5 0.00051 -0.00158 -0.00024
Te6 -0.00006 0.00100 0.00026
Te7 0.03980 0.01349 0.03543
Te8 0.00082 -0.00163 0.00348
Te9 -0.00018 -0.00119 0.00163
Te10 0.00058 0.00147 -0.00264
Te11 0.00608 0.00490 0.00097
Te12 -0.00006 -0.00148 0.00203
Te13 -0.00054 0.00034 -0.00047
Te14 0.00159 -0.00312 0.00029
Te15 -0.00104 0.00157 -0.00144
Te16 0.00010 -0.00143 0.00096
Te17 0.00004 -0.00083 0.00024
Te18 -0.00217 -0.00019 -0.00014
Te19 0.04901 -0.00687 -0.03431
Te20 -0.00124 -0.00126 0.00141
Te21 -0.00046 -0.00027 0.00023
Te22 0.00092 0.00139 -0.00017
Te23 0.00007 -0.00050 -0.00319
Te24 -0.00071 -0.00018 -0.00018
Ta1 -0.00092 0.00084 -0.00059
Ta2 -0.00044 -0.00043 -0.00044
Ta3 0.00126 0.00160 0.00169
Ta4 0.00216 0.00027 0.00053
Ta5 0.00099 -0.00200 0.00073
Ta6 -0.00061 0.00013 0.00105

Al5 moved by -0.01500 -0.00004 0.00001
N1 0.00086 0.00072 -0.00089
N2 -0.01681 -0.00242 0.00399
N3 -0.00161 -0.00097 -0.00099
N4 0.00489 0.00002 0.00036
Al1 -0.00042 0.00005 -0.00014
Al2 -0.00058 -0.01199 0.00158
Al3 0.00331 -0.00006 0.00103
Al4 -0.00243 -0.00054 -0.00034
Al5 0.12709 0.00025 -0.00905
Al6 0.00037 -0.00098 -0.00012
Al7 0.00114 0.01226 -0.00136
Al8 0.00062 0.00054 0.00064
Al9 0.00200 -0.00172 0.00141
Al10 -0.02204 0.00229 -0.00126
Te1 0.00103 0.00043 0.00052
Te2 0.00368 -0.00260 -0.00004
Te3 0.00023 0.00193 -0.00132
Te4 0.00071 0.00007 0.00164
Te5 0.00071 -0.00129 -0.00030
Te6 -0.00043 -0.00005 -0.00037
Te7 -0.03753 -0.01048 -0.03598
Te8 0.00076 -0.00145 0.00346
Te9 -0.00011 -0.00126 0.00097
Te10 0.00051 0.00126 -0.00306
Te11 -0.00820 0.00448 -0.00376
Te12 0.00040 0.00033 -0.00115
Te13 -0.00083 0.00116 0.00009
Te14 -0.00168 -0.00392 0.00095
Te15 -0.00120 0.00172 -0.00230
Te16 -0.00001 -0.00165 0.00102
Te17 -0.00008 -0.00112 0.00046
Te18 -0.00133 0.00254 0.00201
Te19 -0.05139 0.00905 0.03510
Te20 -0.00058 -0.00213 0.00205
Te21 -0.00048 0.00036 0.00093
Te22 0.00103 0.00179 -0.00003
Te23 -0.00241 0.00527 -0.00195
Te24 -0.00106 -0.00127 0.00368
Ta1 -0.00047 0.00143 0.00034
Ta2 -0.00095 -0.00015 -0.00040
Ta3 -0.00118 0.00150 0.00210
Ta4 0.00209 -0.00167 -0.00044
Ta5 0.00125 -0.00160 0.00061
Ta6 0.00111 -0.00015 0.00031

Al5 moved by -0.00106 0.01496 0.00009
N1 0.00107 0.00039 -0.00105
N2 0.00001 0.03781 -0.05099
N3 -0.00178 -0.00124 -0.00121
N4 0.00004 0.00347 0.00202
Al1 -0.00009 -0.00046 0.00008
Al2 0.00291 0.00471 0.00237
Al3 0.00020 -0.00823 0.02729
Al4 -0.00023 -0.00127 -0.00138
Al5 0.00824 -0.13764 0.01605
Al6 0.00009 -0.00145 -0.00042
Al7 -0.00363 0.00553 0.00344
Al8 0.00042 -0.00168 -0.00001
Al9 0.00127 0.00589 -0.01300
Al10 -0.00174 -0.01005 -0.00809
Te1 0.00136 0.00229 0.00023
Te2 0.00159 -0.00226 -0.00012
Te3 0.00029 0.00228 -0.00094
Te4 0.00083 0.00015 0.00121
Te5 0.00063 -0.00122 -0.00060
Te6 -0.00030 0.00089 0.00053
Te7 0.01033 0.01136 0.00901
Te8 0.00087 -0.00119 0.00359
Te9 -0.00015 -0.00145 0.00098
Te10 0.00050 0.00135 -0.00278
Te11 -0.00328 0.07560 -0.00164
Te12 -0.00033 -0.00094 0.00120
Te13 -0.00015 0.00208 -0.00141
Te14 0.00024 -0.00492 0.00003
Te15 -0.00108 0.00163 -0.00189
Te16 0.00008 -0.00132 0.00102
Te17 0.00000 -0.00088 0.00027
Te18 -0.00151 0.00166 0.00181
Te19 -0.01337 0.01182 0.01051
Te20 -0.00105 -0.00153 0.00186
Te21 -0.00045 -0.00020 0.00035
Te22 0.00094 0.00186 0.00012
Te23 -0.00423 0.00664 -0.00340
Te24 -0.00055 -0.00070 0.00246
Ta1 -0.00060 0.00126 -0.00036
Ta2 -0.00098 0.00023 -0.00004
Ta3 0.00021 0.00180 0.00149
Ta4 0.00213 -0.00114 -0.00023
Ta5 0.00138 -0.00118 0.00113
Ta6 -0.00013 0.00026 0.00049

Al5 moved by 0.00106 -0.01496 -0.00009
N1 0.00095 0.00094 -0.00104
N2 -0.00026 -0.04006 0.05040
N3 -0.00185 -0.00065 -0.00103
N4 -0.00064 -0.00287 -0.00260
Al1 0.00002 0.00047 0.00000
Al2 -0.00350 -0.00682 -0.00296
Al3 -0.00251 0.00962 -0.02640
Al4 0.00008 -0.00057 0.00099
Al5 -0.00825 0.14436 -0.01936
Al6 -0.00012 -0.00035 -0.00019
Al7 0.00417 -0.00754 -0.00335
Al8 0.00051 0.00336 0.00155
Al9 -0.00132 -0.00787 0.01286
Al10 0.00289 0.01154 0.00591
Te1 0.00154 -0.00028 0.00161
Te2 0.00104 -0.00272 0.00096
Te3 0.00011 0.00157 -0.00111
Te4 0.00116 0.00074 0.00123
Te5 0.00060 -0.00165 0.00006
Te6 -0.00018 0.00007 -0.00062
Te7 -0.00969 -0.00956 -0.01153
Te8 0.00070 -0.00188 0.00334
Te9 -0.00013 -0.00100 0.00162
Te10 0.00059 0.00138 -0.00292
Te11 0.00175 -0.07174 -0.00148
Te12 0.00065 -0.00019 -0.00032
Te13 -0.00124 -0.00060 0.00106
Te14 -0.00034 -0.00209 0.00122
Te15 -0.00116 0.00167 -0.00186
Te16 0.00001 -0.00176 0.00096
Te17 -0.00004 -0.00106 0.00043
Te18 -0.00198 0.00069 0.00008
Te19 0.01368 -0.01076 -0.01194
Te20 -0.00076 -0.00186 0.00161
Te21 -0.00049 0.00030 0.00080
Te22 0.00101 0.00132 -0.00032
Te23 0.00189 -0.00193 -0.00173
Te24 -0.00120 -0.00072 0.00104
Ta1 -0.00079 0.00101 0.00012
Ta2 -0.00040 -0.00081 -0.00079
Ta3 -0.00014 0.00130 0.00230
Ta4 0.00212 -0.00027 0.00031
Ta5 0.00086 -0.00244 0.00021
Ta6 0.00064 -0.00030 0.00086

Al5 moved by -0.00104 -0.00186 0.01485
N1 0.00096 0.00044 -0.00161
N2 -0.00447 -0.05585 0.23185
N3 -0.00177 -0.00102 -0.00142
N4 0.00144 0.00032 0.00594
Al1 0.00024 -0.00023 0.00029
Al2 -0.00279 0.00666 -0.00585
Al3 -0.00110 0.02821 0.02775
Al4 0.00030 -0.00078 -0.00081
Al5 0.01317 0.03446 -0.34045
Al6 -0.00020 -0.00091 0.00028
Al7 0.00283 0.00717 -0.00606
Al8 0.00023 0.00095 0.00109
Al9 -0.00205 -0.02106 0.01640
Al10 -0.00294 -0.00535 -0.01608
Te1 0.00023 -0.00176 -0.00193
Te2 0.00116 -0.00662 0.00066
Te3 0.00051 0.00256 -0.00083
Te4 0.00069 0.00019 0.00112
Te5 0.00047 -0.00116 -0.00037
Te6 -0.00013 0.00115 0.00073
Te7 0.03527 0.01026 0.03458
Te8 0.00034 -0.00165 0.00379
Te9 -0.00021 -0.00134 0.00109
Te10 0.00046 0.00114 -0.00292
Te11 0.00092 -0.00338 0.00353
Te12 0.00198 0.00137 0.00251
Te13 -0.00007 -0.00179 -0.00246
Te14 0.00017 -0.00621 0.00108
Te15 -0.00108 0.00214 -0.00043
Te16 -0.00019 -0.00164 0.00056
Te17 0.00007 -0.00059 0.00035
Te18 -0.00154 0.00167 0.00217
Te19 -0.04055 0.00871 0.03509
Te20 0.00024 -0.00122 0.00002
Te21 -0.00057 -0.00010 0.00038
Te22 0.00077 0.00059 -0.00065
Te23 -0.00156 0.00285 -0.00072
Te24 -0.00347 0.00161 0.00465
Ta1 -0.00064 0.00076 -0.00026
Ta2 -0.00085 0.00053 0.00140
Ta3 -0.00005 0.00162 0.00294
Ta4 0.00208 -0.00143 -0.00092
Ta5 0.00122 -0.00137 0.00213
Ta6 0.00047 0.00012 0.00139

Al5 moved by 0.00104 0.00186 -0.01485
N1 0.00107 0.00089 -0.00048
N2 0.00437 0.05983 -0.25457
N3 -0.00186 -0.00087 -0.00082
N4 -0.00207 0.00029 -0.00647
Al1 -0.00031 0.00023 -0.00022
Al2 0.00216 -0.00879 0.00527
Al3 -0.00121 -0.02730 -0.02724
Al4 -0.00045 -0.00100 0.00040
Al5 -0.01246 -0.04060 0.35866
Al6 0.00016 -0.00089 -0.00089
Al7 -0.00223 -0.00924 0.00616
Al8 0.00070 0.00071 0.00042
Al9 0.00198 0.01922 -0.01665
Al10 0.00406 0.00673 0.01393
Te1 0.00267 0.00380 0.00380
Te2 0.00147 0.00161 0.00018
Te3 -0.00010 0.00129 -0.00122
Te4 0.00129 0.00070 0.00132
Te5 0.00075 -0.00171 -0.00017
Te6 -0.00036 -0.00019 -0.00082
Te7 -0.03353 -0.00769 -0.03664
Te8 0.00124 -0.00143 0.00315
Te9 -0.00008 -0.00111 0.00151
Te10 0.00062 0.00159 -0.00278
Te11 -0.00287 0.01283 -0.00643
Te12 -0.00166 -0.00254 -0.00163
Te13 -0.00132 0.00330 0.00212
Te14 -0.00027 -0.00078 0.00016
Te15 -0.00116 0.00116 -0.00334
Te16 0.00028 -0.00143 0.00142
Te17 -0.00011 -0.00135 0.00035
Te18 -0.00195 0.00067 -0.00028
Te19 0.03944 -0.00689 -0.03606
Te20 -0.00204 -0.00215 0.00342
Te21 -0.00037 0.00019 0.00078
Te22 0.00118 0.00260 0.00047
Te23 -0.00085 0.00190 -0.00444
Te24 0.00174 -0.00309 -0.00115
Ta1 -0.00076 0.00152 0.00002
Ta2 -0.00054 -0.00111 -0.00225
Ta3 0.00013 0.00149 0.00085
Ta4 0.00218 0.00003 0.00100
Ta5 0.00101 -0.00224 -0.00080
Ta6 0.00004 -0.00015 -0.00004

Al6 moved by 0.01500 0.00004 -0.00001
N1 0.00156 0.00198 -0.00095
N2 -0.00010 -0.00057 -0.00087
N3 -0.00050 -0.00212 -0.00081
N4 -0.00037 0.00044 0.00004
Al1 0.01865 -0.00155 0.00128
Al2 -0.00132 -0.00059 -0.00019
Al3 -0.00047 0.00055 0.00051
Al4 0.00003 -0.00089 -0.00034
Al5 -0.00013 0.00011 -0.00176
Al6 -0.13201 -0.01741 0.00616
Al7 0.00100 -0.00108 0.00008
Al8 -0.00028 0.00079 0.00071
Al9 -0.00021 -0.00089 0.00014
Al10 0.00094 0.00046 -0.00112
Te1 0.00186 0.00142 -0.00050
Te2 0.00186 -0.00174 0.00082
Te3 -0.00343 -0.00434 -0.00727
Te4 0.05035 -0.03319 0.01668
Te5 -0.00183 -0.00121 -0.00030
Te6 -0.00076 -0.00070 0.00084
Te7 0.00058 0.00090 -0.00124
Te8 0.00129 -0.00158 0.00363
Te9 -0.00206 -0.00074 0.00146
Te10 0.00101 0.00349 -0.00309
Te11 -0.00094 0.00448 -0.00132
Te12 0.00041 -0.00073 0.00053
Te13 0.00039 0.00038 0.00098
Te14 0.00079 -0.00456 -0.00007
Te15 0.00162 0.00803 -0.00092
Te16 0.05995 0.04905 -0.01763
Te17 0.00359 -0.00048 -0.00131
Te18 -0.00255 0.00090 0.00118
Te19 -0.00001 0.00063 -0.00063
Te20 -0.00123 -0.00161 0.00131
Te21 0.00226 -0.00133 0.00053
Te22 -0.00004 0.00000 0.00034
Te23 -0.00126 0.00235 -0.00249
Te24 -0.00097 -0.00071 0.00171
Ta1 0.00033 0.00142 -0.00032
Ta2 0.00024 -0.00179 -0.00278
Ta3 0.00181 0.00101 0.00494
Ta4 0.00001 0.00071 -0.00018
Ta5 0.00067 0.00007 0.00366
Ta6 -0.00074 0.00065 -0.00142

Al6 moved by -0.01500 -0.00004 0.00001
N1 0.00046 -0.00066 -0.00115
N2 -0.00021 -0.00052 -0.00059
N3 -0.00312 0.00021 -0.00143
N4 -0.00024 0.00016 -0.00061
Al1 -0.01866 0.00156 -0.00122
Al2 0.00071 -0.00152 -0.00042
Al3 -0.00181 0.00064 0.00059
Al4 -0.00018 -0.00091 -0.00005
Al5 0.00064 -0.00004 -0.00136
Al6 0.13169 0.01005 -0.00508
Al7 -0.00043 -0.00096 0.00000
Al8 0.00121 0.00087 0.00082
Al9 0.00014 -0.00104 -0.00011
Al10 0.00024 0.00098 -0.00106
Te1 0.00104 0.00060 0.00236
Te2 0.00076 -0.00327 0.00003
Te3 0.00389 0.00829 0.00530
Te4 -0.05054 0.03626 -0.01496
Te5 0.00304 -0.00165 -0.00022
Te6 0.00025 0.00167 -0.00091
Te7 0.00013 0.00114 -0.00123
Te8 0.00029 -0.00150 0.00330
Te9 0.00176 -0.00170 0.00112
Te10 0.00007 -0.00078 -0.00261
Te11 -0.00101 0.00450 -0.00148
Te12 -0.00008 -0.00041 0.00034
Te13 -0.00178 0.00112 -0.00134
Te14 -0.00088 -0.00245 0.00131
Te15 -0.00385 -0.00474 -0.00285
Te16 -0.05748 -0.04940 0.01874
Te17 -0.00361 -0.00127 0.00145
Te18 -0.00095 0.00141 0.00073
Te19 0.00025 0.00074 -0.00079
Te20 -0.00060 -0.00179 0.00217
Te21 -0.00321 0.00181 0.00105
Te22 0.00199 0.00319 -0.00052
Te23 -0.00115 0.00241 -0.00266
Te24 -0.00078 -0.00074 0.00178
Ta1 -0.00171 0.00083 0.00006
Ta2 -0.00158 0.00123 0.00195
Ta3 -0.00169 0.00212 -0.00114
Ta4 0.00423 -0.00217 0.00027
Ta5 0.00153 -0.00367 -0.00232
Ta6 0.00122 -0.00065 0.00277

Al6 moved by -0.00106 0.01496 0.00009
N1 0.00040 -0.00109 -0.00104
N2 -0.00013 -0.00018 -0.00073
N3 -0.00078 -0.00350 -0.00106
N4 -0.00030 0.00054 -0.00041
Al1 0.00087 -0.01512 0.00284
Al2 -0.00023 -0.00054 0.00008
Al3 -0.00116 0.00021 0.00040
Al4 -0.00012 -0.00050 0.00025
Al5 0.00036 -0.00051 -0.00162
Al6 -0.00384 -0.13438 0.00691
Al7 0.00020 -0.00027 0.00051
Al8 0.00057 -0.00002 0.00087
Al9 -0.00004 -0.00074 0.00045
Al10 0.00049 0.00010 -0.00104
Te1 0.00080 0.00044 0.00178
Te2 0.00086 -0.00303 -0.00005
Te3 0.00240 0.00914 0.00551
Te4 -0.04441 0.03810 -0.01481
Te5 0.00035 0.00004 -0.00049
Te6 0.00030 0.00155 -0.00006
Te7 0.00029 0.00058 -0.00165
Te8 0.00041 -0.00148 0.00325
Te9 -0.00022 -0.00017 0.00155
Te10 0.00041 -0.00088 -0.00234
Te11 -0.00106 0.00452 -0.00144
Te12 0.00015 -0.00097 -0.00003
Te13 -0.00023 0.00024 0.00018
Te14 0.00053 -0.00403 0.00021
Te15 -0.00050 0.00537 -0.00131
Te16 0.04651 0.04548 -0.01519
Te17 0.00042 0.00149 -0.02282
Te18 -0.00143 0.00150 0.00100
Te19 0.00014 0.00049 -0.00095
Te20 -0.00038 -0.00187 0.00206
Te21 -0.00081 0.03048 0.04436
Te22 0.00092 0.00092 0.00033
Te23 -0.00112 0.00244 -0.00247
Te24 -0.00087 -0.00090 0.00148
Ta1 -0.00011 0.00202 -0.00069
Ta2 0.00247 0.00546 -0.00362
Ta3 0.00423 0.00903 0.00181
Ta4 0.00222 -0.00084 0.00020
Ta5 -0.00296 0.00325 -0.00245
Ta6 -0.00563 0.00765 0.00023

Al6 moved by 0.00106 -0.01496 -0.00009
N1 0.00161 0.00242 -0.00106
N2 -0.00017 -0.00091 -0.00073
N3 -0.00284 0.00159 -0.00118
N4 -0.00031 0.00006 -0.00016
Al1 -0.00093 0.01509 -0.00274
Al2 -0.00038 -0.00156 -0.00069
Al3 -0.00111 0.00098 0.00069
Al4 -0.00003 -0.00129 -0.00063
Al5 0.00015 0.00059 -0.00150
Al6 0.00412 0.13212 -0.00460
Al7 0.00036 -0.00177 -0.00043
Al8 0.00037 0.00167 0.00066
Al9 -0.00003 -0.00118 -0.00042
Al10 0.00069 0.00134 -0.00114
Te1 0.00210 0.00159 0.00008
Te2 0.00175 -0.00199 0.00088
Te3 -0.00195 -0.00530 -0.00753
Te4 0.04452 -0.03626 0.01673
Te5 0.00087 -0.00290 -0.00006
Te6 -0.00080 -0.00059 -0.00002
Te7 0.00042 0.00146 -0.00083
Te8 0.00117 -0.00160 0.00368
Te9 -0.00008 -0.00226 0.00105
Te10 0.00067 0.00361 -0.00335
Te11 -0.00090 0.00445 -0.00136
Te12 0.00018 -0.00018 0.00090
Te13 -0.00115 0.00126 -0.00053
Te14 -0.00062 -0.00299 0.00102
Te15 -0.00174 -0.00209 -0.00247
Te16 -0.04482 -0.04793 0.01671
Te17 -0.00049 -0.00324 0.02358
Te18 -0.00206 0.00085 0.00090
Te19 0.00011 0.00088 -0.00047
Te20 -0.00145 -0.00155 0.00142
Te21 -0.00016 -0.03166 -0.04516
Te22 0.00103 0.00227 -0.00051
Te23 -0.00129 0.00231 -0.00268
Te24 -0.00088 -0.00054 0.00201
Ta1 -0.00126 0.00024 0.00044
Ta2 -0.00384 -0.00603 0.00281
Ta3 -0.00412 -0.00591 0.00193
Ta4 0.00205 -0.00057 -0.00012
Ta5 0.00518 -0.00683 0.00383
Ta6 0.00609 -0.00765 0.00105

Al6 moved by -0.00104 -0.00186 0.01485
N1 0.00177 0.00186 0.00138
N2 -0.00009 -0.00046 -0.00147
N3 -0.00268 0.00046 -0.00051
N4 -0.00034 0.00011 -0.00099
Al1 -0.00214 0.00621 -0.00110
Al2 -0.00029 -0.00093 0.00000
Al3 -0.00102 0.00064 0.00201
Al4 -0.00010 -0.00067 0.00018
Al5 0.00009 -0.00003 -0.00099
Al6 0.01612 0.02565 -0.15341
Al7 0.00019 -0.00108 0.00054
Al8 0.00041 0.00169 0.00119
Al9 -0.00019 -0.00088 0.00077
Al10 0.00074 0.00081 -0.00051
Te1 0.00233 0.00139 -0.00049
Te2 0.00112 -0.00264 0.00030
Te3 -0.00306 0.00156 -0.00279
Te4 0.01823 -0.01425 0.00969
Te5 0.00069 -0.00165 0.00054
Te6 0.00041 0.00172 -0.00009
Te7 0.00027 0.00074 -0.00138
Te8 0.00076 -0.00150 0.00316
Te9 0.00031 -0.00113 0.00155
Te10 0.00122 0.00332 -0.00368
Te11 -0.00096 0.00457 -0.00164
Te12 0.00013 -0.00077 -0.00014
Te13 -0.00200 0.00148 -0.00141
Te14 0.00020 -0.00365 0.00049
Te15 -0.00201 -0.00308 -0.00403
Te16 -0.02750 -0.02636 0.01323
Te17 -0.00159 -0.01943 0.08907
Te18 -0.00214 0.00096 0.00078
Te19 0.00017 0.00074 -0.00080
Te20 -0.00082 -0.00148 0.00158
Te21 -0.00018 0.03355 0.04721
Te22 0.00158 0.00290 0.00100
Te23 -0.00125 0.00232 -0.00280
Te24 -0.00084 -0.00074 0.00123
Ta1 -0.00121 0.00062 0.00112
Ta2 -0.00763 -0.00763 0.00008
Ta3 0.00308 0.00305 -0.00151
Ta4 0.00297 -0.00002 0.00256
Ta5 0.00880 -0.00958 0.00165
Ta6 -0.00355 0.00163 -0.00155

Al6 moved by 0.00104 0.00186 -0.01485
N1 0.00024 -0.00055 -0.00350
N2 -0.00022 -0.00062 0.00000
N3 -0.00093 -0.00240 -0.00175
N4 -0.00028 0.00050 0.00043
Al1 0.00209 -0.00621 0.00112
Al2 -0.00032 -0.00117 -0.00061
Al3 -0.00126 0.00054 -0.00092
Al4 -0.00005 -0.00112 -0.00056
Al5 0.00042 0.00010 -0.00214
Al6 -0.01639 -0.02356 0.14802
Al7 0.00037 -0.00096 -0.00046
Al8 0.00053 -0.00004 0.00034
Al9 0.00011 -0.00104 -0.00073
Al10 0.00043 0.00063 -0.00166
Te1 0.00055 0.00063 0.00238
Te2 0.00150 -0.00239 0.00053
Te3 0.00348 0.00228 0.00073
Te4 -0.01604 0.01492 -0.00698
Te5 0.00053 -0.00121 -0.00107
Te6 -0.00090 -0.00079 0.00000
Te7 0.00044 0.00130 -0.00109
Te8 0.00083 -0.00158 0.00377
Te9 -0.00060 -0.00133 0.00106
Te10 -0.00014 -0.00059 -0.00202
Te11 -0.00100 0.00440 -0.00116
Te12 0.00020 -0.00038 0.00101
Te13 0.00063 0.00001 0.00107
Te14 -0.00028 -0.00338 0.00073
Te15 -0.00023 0.00636 0.00025
Te16 0.02766 0.02334 -0.01082
Te17 0.00151 0.01544 -0.08310
Te18 -0.00134 0.00138 0.00113
Te19 0.00007 0.00062 -0.00062
Te20 -0.00102 -0.00193 0.00189
Te21 -0.00077 -0.03529 -0.04718
Te22 0.00037 0.00028 -0.00117
Te23 -0.00116 0.00243 -0.00234
Te24 -0.00091 -0.00070 0.00226
Ta1 -0.00016 0.00164 -0.00140
Ta2 0.00627 0.00715 -0.00084
Ta3 -0.00300 0.00017 0.00527
Ta4 0.00130 -0.00139 -0.00247
Ta5 -0.00659 0.00606 -0.00025
Ta6 0.00403 -0.00156 0.00286

Al7 moved by 0.01500 0.00004 -0.00001
N1 0.00085 -0.00023 0.00119
N2 -0.00013 -0.00040 -0.00038
N3 -0.00189 -0.00051 -0.00316
N4 -0.00054 0.00017 -0.00070
Al1 -0.00073 0.00002 0.00002
Al2 0.01813 -0.00126 -0.00051
Al3 -0.00141 0.00025 0.00046
Al4 -0.00048 -0.00232 0.00372
Al5 -0.00064 -0.00393 0.00046
Al6 0.00070 -0.00092 -0.00034
Al7 -0.12195 -0.00346 0.00069
Al8 0.00061 0.00067 0.00097
Al9 -0.00016 0.00034 -0.00326
Al10 0.00081 0.00345 -0.00289
Te1 0.00144 0.00101 0.00100
Te2 0.04577 -0.03688 -0.01953
Te3 0.00017 0.00205 -0.00088
Te4 0.00103 0.00024 0.00103
Te5 0.00085 -0.00144 -0.00023
Te6 -0.00116 0.00058 -0.00020
Te7 -0.00157 0.00124 -0.00119
Te8 0.00151 -0.00106 0.00382
Te9 -0.00083 -0.00123 0.00131
Te10 0.00062 0.00124 -0.00291
Te11 -0.00081 0.00502 -0.00243
Te12 -0.00104 -0.00047 0.00032
Te13 -0.00062 0.00080 -0.00035
Te14 0.04542 0.03091 0.02160
Te15 -0.00142 0.00162 -0.00242
Te16 0.00013 -0.00126 0.00116
Te17 -0.00022 -0.00099 0.00036
Te18 -0.00291 0.00064 0.00130
Te19 0.00917 0.00432 -0.00083
Te20 -0.00022 -0.00181 0.00167
Te21 -0.00117 -0.00011 0.00051
Te22 0.00120 0.00157 -0.00014
Te23 0.00019 0.00163 -0.00208
Te24 0.00794 -0.00095 0.00024
Ta1 -0.00179 0.00114 0.00003
Ta2 -0.00037 0.00070 -0.00028
Ta3 0.00085 0.00221 -0.00602
Ta4 0.00288 -0.00071 -0.00027
Ta5 0.00116 -0.00230 0.00024
Ta6 0.00062 0.00042 0.00889

Al7 moved by -0.01500 -0.00004 0.00001
N1 0.00118 0.00156 -0.00331
N2 -0.00016 -0.00071 -0.00108
N3 -0.00174 -0.00140 0.00088
N4 -0.00009 0.00043 0.00014
Al1 0.00067 -0.00004 0.00005
Al2 -0.01874 -0.00080 -0.00008
Al3 -0.00087 0.00093 0.00063
Al4 0.00038 0.00050 -0.00412
Al5 0.00110 0.00400 -0.00359
Al6 -0.00073 -0.00087 -0.00025
Al7 0.12244 -0.00247 -0.00355
Al8 0.00032 0.00100 0.00055
Al9 0.00004 -0.00227 0.00327
Al10 0.00041 -0.00203 0.00070
Te1 0.00146 0.00102 0.00085
Te2 -0.04474 0.03365 0.02168
Te3 0.00023 0.00180 -0.00117
Te4 0.00095 0.00065 0.00142
Te5 0.00037 -0.00143 -0.00030
Te6 0.00067 0.00039 0.00010
Te7 0.00228 0.00080 -0.00127
Te8 0.00007 -0.00202 0.00311
Te9 0.00054 -0.00120 0.00132
Te10 0.00046 0.00149 -0.00279
Te11 -0.00114 0.00394 -0.00036
Te12 0.00137 -0.00066 0.00055
Te13 -0.00077 0.00070 -0.00001
Te14 -0.04385 -0.03613 -0.01908
Te15 -0.00082 0.00167 -0.00133
Te16 -0.00004 -0.00182 0.00082
Te17 0.00018 -0.00095 0.00034
Te18 -0.00057 0.00173 0.00058
Te19 -0.00891 -0.00263 -0.00063
Te20 -0.00160 -0.00159 0.00182
Te21 0.00023 0.00018 0.00060
Te22 0.00075 0.00161 -0.00005
Te23 -0.00259 0.00313 -0.00306
Te24 -0.00970 -0.00053 0.00362
Ta1 0.00040 0.00114 -0.00028
Ta2 -0.00102 -0.00128 -0.00056
Ta3 -0.00079 0.00091 0.00988
Ta4 0.00137 -0.00070 0.00036
Ta5 0.00108 -0.00131 0.00111
Ta6 -0.00011 -0.00042 -0.00748

Al7 moved by -0.00106 0.01496 0.00009
N1 0.00141 0.00107 -0.00284
N2 0.00194 -0.00009 -0.00677
N3 -0.00218 -0.00081 -0.00229
N4 -0.00251 0.00129 -0.00713
Al1 0.00009 0.00077 0.00032
Al2 -0.00182 -0.01210 -0.00690
Al3 -0.00107 0.00166 0.00288
Al4 -0.00015 -0.00491 0.00393
Al5 -0.01287 0.00586 0.00628
Al6 -0.00013 -0.00015 -0.00027
Al7 0.00924 -0.13106 -0.01727
Al8 0.00035 0.00148 0.00308
Al9 0.00111 -0.00513 0.00416
Al10 0.01228 0.00425 0.00711
Te1 0.00123 0.00060 -0.00036
Te2 -0.03991 0.03600 0.02304
Te3 0.00004 0.00125 -0.00088
Te4 0.00131 0.00084 0.00094
Te5 0.00056 -0.00166 -0.00050
Te6 -0.00014 0.00050 -0.00213
Te7 0.00063 0.00322 -0.00124
Te8 0.00135 -0.00089 0.00333
Te9 -0.00009 -0.00158 0.00193
Te10 0.00055 0.00156 -0.00275
Te11 0.00031 0.00408 -0.00243
Te12 0.00024 0.00132 0.00056
Te13 -0.00048 0.00025 -0.00133
Te14 0.03331 0.02845 0.01909
Te15 -0.00121 0.00145 0.00017
Te16 0.00017 -0.00184 0.00099
Te17 -0.00001 -0.00102 0.00036
Te18 -0.00220 -0.00113 -0.00109
Te19 0.00238 0.05115 -0.01922
Te20 -0.00148 -0.00096 0.00152
Te21 -0.00028 0.00040 0.00070
Te22 0.00071 0.00071 -0.00060
Te23 -0.00305 0.00300 -0.00348
Te24 -0.00214 0.00951 -0.01247
Ta1 -0.00076 0.00162 -0.00087
Ta2 -0.00063 -0.00037 0.00035
Ta3 0.00136 0.00191 0.00705
Ta4 0.00229 0.00023 -0.00085
Ta5 0.00110 -0.00158 0.00112
Ta6 -0.00085 0.00085 0.00477

Al7 moved by 0.00106 -0.01496 -0.00009
N1 0.00063 0.00025 0.00073
N2 -0.00225 -0.00101 0.00534
N3 -0.00145 -0.00108 0.00005
N4 0.00191 -0.00070 0.00661
Al1 -0.00016 -0.00078 -0.00025
Al2 0.00121 0.01001 0.00621
Al3 -0.00121 -0.00049 -0.00180
Al4 0.00004 0.00318 -0.00429
Al5 0.01346 -0.00585 -0.00945
Al6 0.00010 -0.00165 -0.00034
Al7 -0.00777 0.13216 0.01454
Al8 0.00058 0.00018 -0.00157
Al9 -0.00119 0.00326 -0.00413
Al10 -0.01114 -0.00288 -0.00932
Te1 0.00167 0.00143 0.00222
Te2 0.04109 -0.04043 -0.02126
Te3 0.00037 0.00259 -0.00117
Te4 0.00067 0.00005 0.00150
Te5 0.00066 -0.00121 -0.00004
Te6 -0.00035 0.00046 0.00202
Te7 0.00010 -0.00115 -0.00121
Te8 0.00023 -0.00220 0.00360
Te9 -0.00019 -0.00086 0.00069
Te10 0.00054 0.00117 -0.00295
Te11 -0.00227 0.00490 -0.00037
Te12 0.00009 -0.00247 0.00033
Te13 -0.00091 0.00125 0.00097
Te14 -0.03255 -0.03527 -0.01728
Te15 -0.00103 0.00185 -0.00391
Te16 -0.00008 -0.00124 0.00100
Te17 -0.00003 -0.00093 0.00034
Te18 -0.00128 0.00351 0.00296
Te19 -0.00250 -0.05353 0.01893
Te20 -0.00035 -0.00244 0.00197
Te21 -0.00065 -0.00031 0.00046
Te22 0.00124 0.00246 0.00040
Te23 0.00065 0.00175 -0.00167
Te24 0.00038 -0.01117 0.01620
Ta1 -0.00062 0.00067 0.00062
Ta2 -0.00076 -0.00021 -0.00119
Ta3 -0.00129 0.00123 -0.00323
Ta4 0.00196 -0.00163 0.00094
Ta5 0.00114 -0.00203 0.00022
Ta6 0.00134 -0.00085 -0.00342

Al7 moved by -0.00104 -0.00186 0.01485
N1 0.00138 0.00067 -0.00170
N2 0.00166 -0.00841 0.00310
N3 -0.00222 -0.00097 -0.00099
N4 -0.00204 -0.00626 0.00352
Al1 0.00004 -0.00001 0.00027
Al2 -0.00144 -0.00625 -0.00830
Al3 -0.00102 0.00281 -0.00084
Al4 0.01321 0.00879 0.00300
Al5 0.00331 0.00314 -0.00825
Al6 -0.00002 -0.00052 0.00026
Al7 0.01094 -0.00002 -0.11538
Al8 0.00042 0.00287 0.00045
Al9 -0.01236 0.00848 0.00255
Al10 -0.00321 0.00362 -0.00760
Te1 0.00158 0.00056 0.00113
Te2 -0.01986 0.01726 0.01881
Te3 0.00031 0.00246 -0.00106
Te4 0.00081 0.00045 0.00120
Te5 0.00060 -0.00155 -0.00029
Te6 -0.00017 -0.00008 0.00078
Te7 0.00050 0.00126 0.00071
Te8 -0.00077 -0.00260 0.00237
Te9 -0.00020 -0.00041 0.00216
Te10 0.00047 0.00070 -0.00269
Te11 -0.00143 0.00420 -0.00034
Te12 -0.00001 -0.00132 0.00218
Te13 -0.00087 0.00013 -0.00026
Te14 0.01372 0.01036 0.01607
Te15 -0.00106 0.00191 -0.00090
Te16 -0.00007 -0.00177 0.00083
Te17 0.00013 -0.00075 0.00045
Te18 -0.00138 -0.00073 0.00475
Te19 -0.00060 -0.02359 0.01496
Te20 0.00092 -0.00284 0.00208
Te21 -0.00037 0.00006 0.00061
Te22 0.00083 0.00091 -0.00051
Te23 -0.00088 0.00268 -0.00224
Te24 -0.00302 -0.01900 0.06256
Ta1 -0.00060 0.00080 0.00011
Ta2 -0.00036 0.00012 -0.00011
Ta3 -0.00222 0.00306 0.00485
Ta4 0.00180 -0.00112 -0.00160
Ta5 0.00087 -0.00100 0.00075
Ta6 0.00265 0.00189 0.00257

Al7 moved by 0.00104 0.00186 -0.01485
N1 0.00064 0.00066 -0.00040
N2 -0.00199 0.00736 -0.00459
N3 -0.00139 -0.00093 -0.00126
N4 0.00144 0.00688 -0.00410
Al1 -0.00011 0.00000 -0.00019
Al2 0.00083 0.00415 0.00774
Al3 -0.00125 -0.00165 0.00194
Al4 -0.01343 -0.01063 -0.00340
Al5 -0.00283 -0.00302 0.00518
Al6 -0.00001 -0.00128 -0.00087
Al7 -0.01018 -0.00290 0.12070
Al8 0.00051 -0.00122 0.00106
Al9 0.01235 -0.01043 -0.00257
Al10 0.00439 -0.00217 0.00548
Te1 0.00132 0.00147 0.00072
Te2 0.02214 -0.02192 -0.01818
Te3 0.00009 0.00139 -0.00098
Te4 0.00117 0.00044 0.00125
Te5 0.00062 -0.00132 -0.00025
Te6 -0.00032 0.00104 -0.00087
Te7 0.00021 0.00077 -0.00320
Te8 0.00236 -0.00048 0.00457
Te9 -0.00009 -0.00204 0.00045
Te10 0.00062 0.00203 -0.00302
Te11 -0.00053 0.00477 -0.00247
Te12 0.00033 0.00020 -0.00130
Te13 -0.00051 0.00137 -0.00010
Te14 -0.01378 -0.01731 -0.01517
Te15 -0.00118 0.00138 -0.00286
Te16 0.00016 -0.00130 0.00116
Te17 -0.00017 -0.00119 0.00025
Te18 -0.00209 0.00298 -0.00281
Te19 0.00082 0.02460 -0.01659
Te20 -0.00276 -0.00056 0.00140
Te21 -0.00057 0.00003 0.00055
Te22 0.00112 0.00227 0.00032
Te23 -0.00153 0.00207 -0.00291
Te24 0.00143 0.01837 -0.06360
Ta1 -0.00078 0.00147 -0.00036
Ta2 -0.00102 -0.00069 -0.00072
Ta3 0.00227 0.00008 -0.00105
Ta4 0.00244 -0.00028 0.00166
Ta5 0.00137 -0.00260 0.00059
Ta6 -0.00213 -0.00187 -0.00120

Al8 moved by 0.01500 0.00004 -0.00001
N1 0.00188 0.00274 0.00139
N2 -0.00433 -0.00055 -0.00034
N3 -0.00074 -0.00209 -0.00296
N4 0.01650 0.00191 0.00094
Al1 0.00054 -0.00007 0.00011
Al2 -0.00040 -0.00079 -0.00044
Al3 0.01833 0.00143 0.00033
Al4 -0.00398 0.00125 -0.00024
Al5 0.00010 -0.00003 -0.00178
Al6 -0.00076 -0.00085 -0.00041
Al7 0.00042 -0.00113 -0.00001
Al8 -0.11794 -0.00374 -0.00243
Al9 0.00105 -0.00149 -0.00037
Al10 -0.00033 0.00037 -0.00115
Te1 0.04589 -0.03259 -0.00334
Te2 0.00130 -0.00234 0.00052
Te3 -0.00018 0.00182 -0.00048
Te4 0.00124 0.00072 0.00112
Te5 -0.00045 -0.00146 -0.00007
Te6 -0.00046 0.00064 -0.00021
Te7 0.00086 0.00084 -0.00216
Te8 0.00833 0.00212 0.00236
Te9 -0.00045 -0.00113 0.00125
Te10 0.00141 0.00103 -0.00255
Te11 -0.00145 0.00473 -0.00075
Te12 0.00051 -0.00132 0.00070
Te13 0.03925 0.03546 0.00535
Te14 -0.00003 -0.00365 0.00056
Te15 -0.00018 0.00150 -0.00193
Te16 -0.00012 -0.00175 0.00115
Te17 0.00067 -0.00090 0.00028
Te18 -0.00192 0.00117 0.00095
Te19 0.00057 0.00061 0.00028
Te20 -0.00006 -0.00480 0.00320
Te21 -0.00042 0.00004 0.00062
Te22 -0.00087 0.00164 -0.00013
Te23 -0.00125 0.00210 -0.00236
Te24 -0.00056 0.00000 0.00165
Ta1 -0.00078 0.00118 -0.00016
Ta2 -0.00277 -0.00375 -0.01058
Ta3 0.00052 0.00095 0.00235
Ta4 0.00065 -0.00031 -0.00079
Ta5 -0.00014 0.00041 0.01043
Ta6 0.00055 0.00007 0.00009

Al8 moved by -0.01500 -0.00004 0.00001
N1 0.00015 -0.00140 -0.00347
N2 0.00403 -0.00056 -0.00119
N3 -0.00288 0.00021 0.00073
N4 -0.01716 -0.00240 -0.00316
Al1 -0.00060 0.00007 -0.00003
Al2 -0.00021 -0.00131 -0.00018
Al3 -0.02063 -0.00037 0.00082
Al4 0.00381 -0.00317 -0.00023
Al5 0.00041 0.00009 -0.00127
Al6 0.00072 -0.00094 -0.00020
Al7 0.00014 -0.00092 0.00008
Al8 0.11850 0.01103 0.00682
Al9 -0.00112 -0.00036 0.00038
Al10 0.00151 0.00104 -0.00106
Te1 -0.04103 0.03260 0.00462
Te2 0.00132 -0.00268 0.00032
Te3 0.00059 0.00204 -0.00154
Te4 0.00074 0.00015 0.00132
Te5 0.00167 -0.00141 -0.00046
Te6 -0.00004 0.00031 0.00015
Te7 -0.00017 0.00120 -0.00031
Te8 -0.00668 -0.00542 0.00471
Te9 0.00017 -0.00132 0.00135
Te10 -0.00033 0.00169 -0.00316
Te11 -0.00050 0.00425 -0.00206
Te12 -0.00020 0.00018 0.00017
Te13 -0.04214 -0.03596 -0.00642
Te14 -0.00007 -0.00336 0.00068
Te15 -0.00206 0.00178 -0.00185
Te16 0.00021 -0.00133 0.00083
Te17 -0.00072 -0.00105 0.00044
Te18 -0.00157 0.00118 0.00095
Te19 -0.00031 0.00076 -0.00169
Te20 -0.00183 0.00140 0.00029
Te21 -0.00051 0.00006 0.00054
Te22 0.00283 0.00159 -0.00003
Te23 -0.00117 0.00265 -0.00278
Te24 -0.00117 -0.00144 0.00184
Ta1 -0.00061 0.00109 -0.00009
Ta2 0.00140 0.00313 0.00970
Ta3 -0.00044 0.00216 0.00145
Ta4 0.00360 -0.00110 0.00087
Ta5 0.00234 -0.00406 -0.00913
Ta6 -0.00005 -0.00010 0.00126

Al8 moved by -0.00106 0.01496 0.00009
N1 0.00064 -0.00062 -0.00300
N2 0.00139 0.00544 0.00042
N3 -0.00099 -0.00234 -0.00299
N4 0.00075 0.08357 0.09576
Al1 -0.00004 -0.00061 0.00000
Al2 -0.00017 -0.00075 0.00194
Al3 -0.00295 -0.01139 -0.01135
Al4 0.00228 0.03221 0.01901
Al5 0.00054 -0.00246 -0.00170
Al6 0.00000 -0.00175 0.00046
Al7 0.00011 -0.00038 0.00217
Al8 0.00162 -0.20732 -0.11785
Al9 -0.00153 -0.00190 0.00254
Al10 0.00023 -0.00503 0.00629
Te1 -0.03826 0.03785 0.00908
Te2 0.00127 -0.00277 -0.00093
Te3 0.00056 0.00125 0.00138
Te4 0.00084 0.00008 0.00079
Te5 0.00045 -0.00121 0.00015
Te6 -0.00031 0.00097 -0.00097
Te7 0.00149 0.00095 -0.00304
Te8 0.00436 0.02536 -0.01370
Te9 -0.00014 -0.00163 0.00100
Te10 0.00036 0.00173 -0.00257
Te11 -0.00124 0.00554 -0.00004
Te12 0.00110 -0.00138 -0.00179
Te13 0.03738 0.03647 0.00902
Te14 0.00000 -0.00385 -0.00108
Te15 -0.00146 0.00143 -0.00092
Te16 0.00025 -0.00124 0.00061
Te17 -0.00027 -0.00128 -0.00062
Te18 -0.00175 0.00129 0.00115
Te19 -0.00158 0.00032 -0.00316
Te20 -0.00569 -0.00011 -0.00096
Te21 -0.00053 -0.00019 0.00027
Te22 0.00080 0.00284 0.00128
Te23 -0.00053 0.00437 -0.00180
Te24 -0.00188 -0.00168 -0.00026
Ta1 -0.00064 0.00198 -0.00058
Ta2 0.00042 0.00267 0.00640
Ta3 0.00042 0.00225 0.00236
Ta4 0.00219 -0.00013 -0.00164
Ta5 -0.00003 0.00094 0.00745
Ta6 0.00054 0.00054 0.00145

Al8 moved by 0.00106 -0.01496 -0.00009
N1 0.00138 0.00196 0.00090
N2 -0.00169 -0.00654 -0.00191
N3 -0.00264 0.00046 0.00074
N4 -0.00116 -0.08176 -0.09195
Al1 -0.00002 0.00061 0.00007
Al2 -0.00043 -0.00136 -0.00253
Al3 0.00073 0.01261 0.01253
Al4 -0.00234 -0.03320 -0.01883
Al5 -0.00003 0.00255 -0.00140
Al6 -0.00003 -0.00004 -0.00108
Al7 0.00046 -0.00167 -0.00209
Al8 -0.00133 0.20707 0.11686
Al9 0.00144 -0.00002 -0.00251
Al10 0.00096 0.00652 -0.00855
Te1 0.04294 -0.03678 -0.00778
Te2 0.00136 -0.00224 0.00176
Te3 -0.00014 0.00260 -0.00338
Te4 0.00114 0.00079 0.00165
Te5 0.00077 -0.00166 -0.00067
Te6 -0.00019 -0.00001 0.00089
Te7 -0.00079 0.00110 0.00058
Te8 -0.00276 -0.02681 0.01938
Te9 -0.00016 -0.00082 0.00161
Te10 0.00072 0.00098 -0.00315
Te11 -0.00071 0.00343 -0.00278
Te12 -0.00077 0.00023 0.00264
Te13 -0.04016 -0.03574 -0.00996
Te14 -0.00010 -0.00316 0.00231
Te15 -0.00077 0.00185 -0.00282
Te16 -0.00016 -0.00184 0.00138
Te17 0.00022 -0.00068 0.00136
Te18 -0.00174 0.00106 0.00076
Te19 0.00184 0.00104 0.00176
Te20 0.00375 -0.00324 0.00440
Te21 -0.00040 0.00029 0.00089
Te22 0.00114 0.00034 -0.00146
Te23 -0.00187 0.00039 -0.00339
Te24 0.00013 0.00024 0.00373
Ta1 -0.00075 0.00029 0.00033
Ta2 -0.00180 -0.00329 -0.00724
Ta3 -0.00032 0.00086 0.00144
Ta4 0.00206 -0.00126 0.00171
Ta5 0.00226 -0.00459 -0.00610
Ta6 -0.00003 -0.00057 -0.00009

Al8 moved by -0.00104 -0.00186 0.01485
N1 0.00185 0.00131 0.00019
N2 0.00106 -0.00008 0.00261
N3 -0.00311 -0.00043 0.00059
N4 0.00083 0.08585 0.16725
Al1 0.00006 -0.00063 0.00104
Al2 -0.00045 0.00071 -0.00004
Al3 -0.00326 -0.00564 -0.00580
Al4 -0.00013 0.01516 -0.01607
Al5 0.00033 -0.00041 -0.00128
Al6 -0.00002 -0.00069 0.00004
Al7 0.00050 0.00123 -0.00023
Al8 0.00492 -0.09330 -0.21698
Al9 -0.00030 -0.00008 -0.00524
Al10 -0.00031 0.00303 0.02541
Te1 -0.00448 0.01017 0.01261
Te2 0.00138 -0.00299 0.00015
Te3 -0.00007 0.00203 -0.00211
Te4 0.00097 0.00059 0.00134
Te5 0.00059 -0.00084 0.00188
Te6 -0.00008 0.00055 0.00005
Te7 0.00139 -0.00019 -0.00276
Te8 -0.00084 -0.02184 0.02609
Te9 -0.00015 -0.00121 0.00088
Te10 0.00048 0.00173 -0.00260
Te11 -0.00162 0.00465 -0.00021
Te12 0.00185 -0.00375 0.00201
Te13 0.00105 0.00705 0.01046
Te14 0.00005 -0.00412 0.00041
Te15 -0.00113 0.00203 -0.00031
Te16 -0.00015 -0.00146 0.00073
Te17 0.00024 -0.00059 0.00078
Te18 -0.00166 0.00150 0.00117
Te19 -0.00137 -0.00091 -0.00217
Te20 0.00099 -0.00183 0.00475
Te21 -0.00050 0.00001 0.00053
Te22 0.00055 0.00070 -0.00083
Te23 0.00102 0.00503 -0.00552
Te24 -0.00273 -0.00402 0.00340
Ta1 -0.00058 0.00134 -0.00007
Ta2 -0.00348 0.00098 -0.00245
Ta3 -0.00001 0.00118 0.00272
Ta4 0.00208 -0.00168 -0.00117
Ta5 0.00384 -0.00009 -0.00304
Ta6 0.00038 -0.00003 0.00178

Al8 moved by 0.00104 0.00186 -0.01485
N1 0.00017 0.00002 -0.00228
N2 -0.00135 -0.00102 -0.00404
N3 -0.00051 -0.00146 -0.00284
N4 -0.00105 -0.07758 -0.15897
Al1 -0.00013 0.00066 -0.00098
Al2 -0.00016 -0.00281 -0.00059
Al3 0.00099 0.00681 0.00679
Al4 -0.00002 -0.01722 0.01563
Al5 0.00019 0.00051 -0.00185
Al6 -0.00002 -0.00110 -0.00065
Al7 0.00007 -0.00327 0.00029
Al8 -0.00441 0.08523 0.20994
Al9 0.00023 -0.00185 0.00525
Al10 0.00150 -0.00132 -0.02726
Te1 0.00712 -0.00791 -0.01051
Te2 0.00124 -0.00203 0.00070
Te3 0.00049 0.00184 0.00008
Te4 0.00100 0.00029 0.00110
Te5 0.00063 -0.00201 -0.00242
Te6 -0.00042 0.00041 -0.00013
Te7 -0.00069 0.00222 0.00030
Te8 0.00236 0.02028 -0.01995
Te9 -0.00014 -0.00123 0.00174
Te10 0.00060 0.00099 -0.00311
Te11 -0.00035 0.00431 -0.00260
Te12 -0.00153 0.00262 -0.00115
Te13 -0.00211 -0.00524 -0.01062
Te14 -0.00014 -0.00290 0.00083
Te15 -0.00110 0.00129 -0.00343
Te16 0.00024 -0.00161 0.00126
Te17 -0.00028 -0.00135 -0.00008
Te18 -0.00182 0.00085 0.00073
Te19 0.00162 0.00226 0.00077
Te20 -0.00285 -0.00155 -0.00129
Te21 -0.00043 0.00008 0.00063
Te22 0.00139 0.00247 0.00064
Te23 -0.00339 -0.00022 0.00026
Te24 0.00099 0.00259 0.00008
Ta1 -0.00081 0.00088 -0.00019
Ta2 0.00212 -0.00158 0.00161
Ta3 0.00010 0.00193 0.00108
Ta4 0.00217 0.00027 0.00125
Ta5 -0.00163 -0.00354 0.00439
Ta6 0.00012 0.00001 -0.00043

Al9 moved by 0.01500 0.00004 -0.00001
N1 0.00118 0.00059 -0.00099
N2 0.01813 0.02462 -0.01155
N3 -0.00187 -0.00115 -0.00087
N4 -0.00601 0.00129 -0.00097
Al1 0.00011 -0.00020 -0.00005
Al2 -0.00080 -0.00209 0.00988
Al3 -0.00183 0.00298 0.00118
Al4 0.02404 0.00094 0.00003
Al5 -0.00178 0.00125 -0.00368
Al6 -0.00019 -0.00092 -0.00047
Al7 0.00017 0.00018 -0.01226
Al8 0.00156 -0.00061 0.00037
Al9 -0.10282 -0.03196 0.02163
Al10 0.00215 0.00034 -0.00011
Te1 0.00096 0.00116 0.00101
Te2 0.00006 -0.00251 0.00078
Te3 -0.00027 0.00243 -0.00198
Te4 0.00108 0.00057 0.00126
Te5 0.00065 -0.00142 -0.00022
Te6 -0.00027 0.00040 0.00009
Te7 0.00075 0.00209 -0.00187
Te8 0.00142 -0.00068 -0.00050
Te9 -0.00022 -0.00095 0.00159
Te10 0.00031 0.00129 -0.00254
Te11 -0.00211 0.00334 -0.00082
Te12 0.02712 0.02809 0.00942
Te13 -0.00053 0.00050 -0.00069
Te14 0.00076 -0.00335 0.00093
Te15 -0.00083 0.00187 -0.00231
Te16 0.00005 -0.00150 0.00099
Te17 -0.00013 -0.00103 0.00010
Te18 -0.00181 0.00116 0.00069
Te19 -0.00019 -0.00096 0.00038
Te20 0.01125 -0.00376 -0.00726
Te21 -0.00047 -0.00006 0.00027
Te22 0.00125 0.00181 -0.00001
Te23 -0.00154 0.00251 -0.00260
Te24 0.02893 -0.02601 -0.00145
Ta1 -0.00085 0.00128 -0.00006
Ta2 -0.00067 -0.00062 -0.00008
Ta3 -0.00057 0.00150 0.00163
Ta4 0.00188 -0.00053 0.00004
Ta5 0.00122 -0.00188 0.00062
Ta6 0.00073 -0.00001 0.00044

Al9 moved by -0.01500 -0.00004 0.00001
N1 0.00084 0.00074 -0.00110
N2 -0.01787 -0.02376 0.00925
N3 -0.00175 -0.00074 -0.00137
N4 0.00536 -0.00064 0.00039
Al1 -0.00018 0.00019 0.00013
Al2 0.00020 -0.00002 -0.01048
Al3 -0.00043 -0.00173 -0.00011
Al4 -0.02411 -0.00267 -0.00043
Al5 0.00231 -0.00113 0.00052
Al6 0.00016 -0.00088 -0.00014
Al7 0.00038 -0.00222 0.01236
Al8 -0.00062 0.00222 0.00110
Al9 0.10304 0.02484 -0.02220
Al10 -0.00098 0.00108 -0.00199
Te1 0.00193 0.00086 0.00084
Te2 0.00257 -0.00250 0.00008
Te3 0.00069 0.00141 -0.00005
Te4 0.00091 0.00032 0.00118
Te5 0.00057 -0.00145 -0.00033
Te6 -0.00023 0.00057 -0.00017
Te7 -0.00002 -0.00004 -0.00060
Te8 0.00027 -0.00242 0.00743
Te9 -0.00007 -0.00150 0.00102
Te10 0.00078 0.00144 -0.00315
Te11 0.00016 0.00560 -0.00196
Te12 -0.02580 -0.02774 -0.00788
Te13 -0.00085 0.00100 0.00032
Te14 -0.00085 -0.00367 0.00027
Te15 -0.00141 0.00142 -0.00144
Te16 0.00004 -0.00158 0.00100
Te17 0.00008 -0.00091 0.00060
Te18 -0.00167 0.00119 0.00121
Te19 0.00042 0.00233 -0.00180
Te20 -0.01334 0.00040 0.01085
Te21 -0.00047 0.00015 0.00089
Te22 0.00070 0.00137 -0.00018
Te23 -0.00086 0.00225 -0.00255
Te24 -0.03245 0.02618 0.00559
Ta1 -0.00053 0.00100 -0.00020
Ta2 -0.00072 0.00005 -0.00075
Ta3 0.00065 0.00160 0.00216
Ta4 0.00238 -0.00087 0.00004
Ta5 0.00102 -0.00173 0.00072
Ta6 -0.00023 -0.00001 0.00093

Al9 moved by -0.00106 0.01496 0.00009
N1 0.00107 0.00059 -0.00193
N2 0.02162 0.21123 -0.08858
N3 -0.00180 -0.00107 -0.00177
N4 0.00189 0.00667 0.00020
Al1 -0.00010 0.00015 0.00009
Al2 -0.00203 -0.00517 0.00946
Al3 -0.00021 0.02781 0.00421
Al4 -0.00187 -0.01894 -0.00705
Al5 0.00110 0.00686 -0.02068
Al6 0.00007 -0.00067 -0.00017
Al7 0.00160 -0.00522 0.01001
Al8 -0.00017 -0.00004 0.00148
Al9 -0.01869 -0.30652 0.07835
Al10 -0.00039 0.00068 -0.00146
Te1 -0.00010 -0.00157 -0.00227
Te2 0.00127 -0.00218 -0.00464
Te3 0.00048 0.00171 -0.00079
Te4 0.00095 0.00048 0.00100
Te5 0.00060 -0.00106 -0.00037
Te6 -0.00011 0.00035 -0.00024
Te7 0.00261 0.00351 0.00088
Te8 0.00034 0.00050 0.00562
Te9 -0.00015 -0.00154 0.00098
Te10 0.00047 0.00193 -0.00342
Te11 -0.00050 0.00294 -0.00046
Te12 0.02948 0.03748 0.01038
Te13 0.00043 -0.00135 -0.00278
Te14 0.00006 -0.00333 -0.00225
Te15 -0.00127 0.00219 -0.00120
Te16 -0.00003 -0.00191 0.00085
Te17 0.00011 -0.00040 0.00045
Te18 -0.00182 0.00063 0.00096
Te19 -0.00215 0.00358 0.00164
Te20 -0.00246 0.00331 -0.00076
Te21 -0.00052 -0.00015 0.00022
Te22 0.00115 0.00103 -0.00040
Te23 -0.00142 0.00283 -0.00238
Te24 -0.03169 0.03457 0.00796
Ta1 -0.00086 0.00114 -0.00067
Ta2 -0.00130 0.00017 0.00171
Ta3 -0.00019 0.00144 0.00380
Ta4 0.00235 -0.00092 -0.00050
Ta5 0.00175 -0.00185 0.00238
Ta6 0.00041 0.00012 0.00212

Al9 moved by 0.00106 -0.01496 -0.00009
N1 0.00095 0.00074 -0.00015
N2 -0.02436 -0.22805 0.09611
N3 -0.00182 -0.00082 -0.00047
N4 -0.00252 -0.00607 -0.00075
Al1 0.00003 -0.00015 -0.00002
Al2 0.00141 0.00310 -0.01010
Al3 -0.00214 -0.02698 -0.00297
Al4 0.00167 0.01713 0.00660
Al5 -0.00062 -0.00690 0.01758
Al6 -0.00010 -0.00113 -0.00044
Al7 -0.00102 0.00321 -0.00996
Al8 0.00111 0.00170 0.00003
Al9 0.02143 0.31922 -0.08901
Al10 0.00156 0.00073 -0.00070
Te1 0.00301 0.00362 0.00412
Te2 0.00135 -0.00284 0.00550
Te3 -0.00007 0.00213 -0.00126
Te4 0.00103 0.00041 0.00144
Te5 0.00062 -0.00181 -0.00017
Te6 -0.00039 0.00061 0.00016
Te7 -0.00191 -0.00146 -0.00338
Te8 0.00125 -0.00357 0.00130
Te9 -0.00014 -0.00091 0.00162
Te10 0.00061 0.00081 -0.00228
Te11 -0.00142 0.00597 -0.00231
Te12 -0.02790 -0.03775 -0.00890
Te13 -0.00182 0.00287 0.00244
Te14 -0.00015 -0.00369 0.00349
Te15 -0.00098 0.00108 -0.00256
Te16 0.00012 -0.00117 0.00113
Te17 -0.00015 -0.00154 0.00026
Te18 -0.00167 0.00173 0.00095
Te19 0.00241 -0.00220 -0.00309
Te20 0.00052 -0.00677 0.00477
Te21 -0.00042 0.00025 0.00094
Te22 0.00080 0.00216 0.00023
Te23 -0.00099 0.00193 -0.00277
Te24 0.02854 -0.03527 -0.00400
Ta1 -0.00053 0.00114 0.00042
Ta2 -0.00009 -0.00074 -0.00255
Ta3 0.00027 0.00167 -0.00002
Ta4 0.00190 -0.00048 0.00059
Ta5 0.00049 -0.00176 -0.00105
Ta6 0.00009 -0.00014 -0.00078

Al9 moved by -0.00104 -0.00186 0.01485
N1 0.00105 0.00104 -0.00121
N2 -0.01527 -0.12362 0.07480
N3 -0.00207 -0.00029 -0.00194
N4 -0.00102 0.00120 0.00528
Al1 -0.00006 0.00025 0.00036
Al2 0.00282 0.00307 0.00358
Al3 -0.00099 -0.00533 -0.00647
Al4 -0.00036 -0.00618 -0.00821
Al5 -0.00102 -0.01409 0.01586
Al6 0.00011 -0.00049 0.00051
Al7 -0.00312 0.00329 0.00259
Al8 0.00008 0.00356 -0.00424
Al9 0.03145 0.12854 -0.18161
Al10 0.00149 -0.00019 -0.00164
Te1 0.00292 0.00200 0.00451
Te2 0.00141 -0.00305 0.00180
Te3 0.00155 0.00268 -0.00102
Te4 0.00067 0.00025 0.00113
Te5 0.00054 -0.00121 0.00011
Te6 -0.00020 0.00015 0.00084
Te7 -0.00099 0.00063 -0.00289
Te8 -0.00228 -0.00189 0.00525
Te9 -0.00022 -0.00129 0.00138
Te10 0.00094 0.00037 -0.00286
Te11 -0.00118 0.00544 -0.00176
Te12 0.00275 0.00328 0.00857
Te13 -0.00166 0.00170 0.00248
Te14 0.00009 -0.00431 -0.00089
Te15 -0.00184 0.00133 -0.00125
Te16 -0.00002 -0.00169 0.00078
Te17 0.00063 -0.00035 0.00116
Te18 -0.00159 0.00137 0.00137
Te19 0.00129 0.00034 -0.00212
Te20 -0.01127 -0.00262 0.07316
Te21 -0.00047 -0.00022 0.00054
Te22 0.00107 0.00128 -0.00068
Te23 -0.00106 0.00230 -0.00231
Te24 -0.00592 0.00327 0.01341
Ta1 -0.00062 0.00055 -0.00037
Ta2 -0.00009 0.00050 -0.00237
Ta3 0.00023 0.00159 0.00290
Ta4 0.00199 -0.00189 -0.00071
Ta5 0.00009 -0.00145 -0.00055
Ta6 0.00014 0.00020 0.00271

Al9 moved by 0.00104 0.00186 -0.01485
N1 0.00098 0.00030 -0.00088
N2 0.01451 0.11736 -0.07604
N3 -0.00156 -0.00159 -0.00031
N4 0.00041 -0.00061 -0.00582
Al1 -0.00001 -0.00025 -0.00029
Al2 -0.00341 -0.00515 -0.00419
Al3 -0.00129 0.00655 0.00762
Al4 0.00017 0.00436 0.00783
Al5 0.00150 0.01384 -0.01885
Al6 -0.00014 -0.00130 -0.00112
Al7 0.00367 -0.00532 -0.00249
Al8 0.00085 -0.00189 0.00580
Al9 -0.03239 -0.12462 0.18625
Al10 -0.00031 0.00161 -0.00056
Te1 -0.00002 0.00004 -0.00267
Te2 0.00122 -0.00196 -0.00095
Te3 -0.00115 0.00116 -0.00103
Te4 0.00131 0.00063 0.00131
Te5 0.00069 -0.00165 -0.00065
Te6 -0.00029 0.00081 -0.00092
Te7 0.00169 0.00142 0.00042
Te8 0.00393 -0.00117 0.00166
Te9 -0.00007 -0.00116 0.00122
Te10 0.00014 0.00237 -0.00284
Te11 -0.00075 0.00351 -0.00101
Te12 -0.00260 -0.00460 -0.00789
Te13 0.00028 -0.00019 -0.00284
Te14 -0.00018 -0.00271 0.00213
Te15 -0.00041 0.00194 -0.00251
Te16 0.00011 -0.00139 0.00121
Te17 -0.00066 -0.00156 -0.00045
Te18 -0.00189 0.00098 0.00053
Te19 -0.00105 0.00103 0.00071
Te20 0.01077 -0.00090 -0.07447
Te21 -0.00047 0.00031 0.00062
Te22 0.00088 0.00191 0.00050
Te23 -0.00135 0.00246 -0.00283
Te24 0.00434 -0.00482 -0.01010
Ta1 -0.00077 0.00173 0.00011
Ta2 -0.00130 -0.00108 0.00154
Ta3 -0.00015 0.00153 0.00090
Ta4 0.00226 0.00047 0.00079
Ta5 0.00215 -0.00216 0.00189
Ta6 0.00036 -0.00022 -0.00135

Al10 moved by 0.01500 0.00004 -0.00001
N1 0.00089 0.00076 -0.00079
N2 -0.00560 -0.00010 -0.00154
N3 -0.00160 -0.00101 -0.00104
N4 0.01600 0.00683 -0.01806
Al1 -0.00043 0.00000 -0.00014
Al2 -0.00109 -0.01063 0.00162
Al3 0.00004 0.00095 0.00185
Al4 -0.00228 0.00092 -0.00182
Al5 0.02288 -0.00069 -0.00357
Al6 0.00033 -0.00098 -0.00013
Al7 0.00047 0.01076 -0.00230
Al8 -0.00045 0.00038 -0.00024
Al9 0.00154 -0.00180 0.00090
Al10 -0.09492 -0.01709 0.02128
Te1 0.00118 0.00092 0.00088
Te2 0.00279 -0.00242 0.00000
Te3 0.00018 0.00174 -0.00126
Te4 0.00073 0.00027 0.00167
Te5 0.00073 -0.00130 -0.00032
Te6 -0.00056 0.00003 -0.00040
Te7 0.02451 -0.00867 -0.02559
Te8 -0.00013 -0.00182 0.00433
Te9 -0.00012 -0.00132 0.00087
Te10 0.00058 0.00134 -0.00308
Te11 0.00055 0.00859 -0.00299
Te12 0.00047 -0.00006 -0.00101
Te13 -0.00064 0.00096 -0.00009
Te14 -0.00260 -0.00386 0.00084
Te15 -0.00118 0.00166 -0.00224
Te16 -0.00002 -0.00172 0.00111
Te17 -0.00012 -0.00113 0.00046
Te18 -0.00136 0.00251 0.00157
Te19 0.02792 0.00538 0.02303
Te20 -0.00100 -0.00163 0.00127
Te21 -0.00051 0.00035 0.00089
Te22 0.00098 0.00175 -0.00002
Te23 0.01078 0.01212 -0.00173
Te24 -0.00109 -0.00143 0.00339
Ta1 -0.00043 0.00142 0.00031
Ta2 -0.00099 -0.00022 -0.00072
Ta3 -0.00122 0.00151 0.00205
Ta4 0.00214 -0.00183 -0.00050
Ta5 0.00127 -0.00155 0.00083
Ta6 0.00139 0.00009 0.00049

Al10 moved by -0.01500 -0.00004 0.00001
N1 0.00114 0.00058 -0.00130
N2 0.00532 -0.00100 0.00014
N3 -0.00203 -0.00088 -0.00119
N4 -0.01703 -0.00696 0.01964
Al1 0.00036 0.00000 0.00022
Al2 0.00047 0.00854 -0.00225
Al3 -0.00233 0.00017 -0.00080
Al4 0.00211 -0.00275 0.00149
Al5 -0.02246 0.00078 0.00053
Al6 -0.00036 -0.00082 -0.00047
Al7 0.00013 -0.01278 0.00238
Al8 0.00138 0.00127 0.00184
Al9 -0.00160 -0.00006 -0.00091
Al10 0.09561 0.01749 -0.02848
Te1 0.00173 0.00111 0.00097
Te2 -0.00018 -0.00260 0.00084
Te3 0.00023 0.00212 -0.00079
Te4 0.00125 0.00062 0.00077
Te5 0.00050 -0.00158 -0.00022
Te6 0.00007 0.00092 0.00030
Te7 -0.02463 0.01153 0.02443
Te8 0.00171 -0.00125 0.00258
Te9 -0.00017 -0.00113 0.00173
Te10 0.00051 0.00139 -0.00262
Te11 -0.00259 0.00038 0.00017
Te12 -0.00016 -0.00108 0.00189
Te13 -0.00075 0.00054 -0.00027
Te14 0.00251 -0.00313 0.00041
Te15 -0.00106 0.00164 -0.00151
Te16 0.00012 -0.00136 0.00088
Te17 0.00007 -0.00082 0.00024
Te18 -0.00212 -0.00017 0.00030
Te19 -0.02603 -0.00317 -0.02302
Te20 -0.00082 -0.00178 0.00222
Te21 -0.00043 -0.00025 0.00027
Te22 0.00096 0.00143 -0.00017
Te23 -0.01293 -0.00726 -0.00338
Te24 -0.00064 -0.00001 0.00011
Ta1 -0.00096 0.00086 -0.00055
Ta2 -0.00040 -0.00037 -0.00012
Ta3 0.00129 0.00160 0.00176
Ta4 0.00211 0.00043 0.00059
Ta5 0.00096 -0.00206 0.00051
Ta6 -0.00088 -0.00012 0.00085

Al10 moved by -0.00106 0.01496 0.00009
N1 0.00126 0.00032 -0.00104
N2 0.00087 0.00468 0.00075
N3 -0.00189 -0.00112 -0.00131
N4 0.00576 0.05021 -0.07876
Al1 0.00029 -0.00068 -0.00016
Al2 -0.00263 0.00770 0.00180
Al3 -0.00103 -0.00415 0.00421
Al4 0.00107 0.01114 -0.01372
Al5 -0.00290 -0.01082 -0.00910
Al6 -0.00030 -0.00153 -0.00032
Al7 0.00300 0.00195 0.00376
Al8 0.00021 -0.00486 0.00245
Al9 -0.00051 -0.00095 -0.00100
Al10 -0.00848 -0.15995 0.07154
Te1 0.00057 0.00224 0.00036
Te2 0.00065 -0.00343 -0.00071
Te3 0.00014 0.00176 -0.00101
Te4 0.00092 0.00046 0.00137
Te5 0.00049 -0.00113 -0.00054
Te6 -0.00009 0.00105 0.00043
Te7 -0.01365 0.01418 0.01533
Te8 0.00108 -0.00177 0.00367
Te9 -0.00008 -0.00169 0.00106
Te10 0.00053 0.00153 -0.00266
Te11 0.00183 0.00604 -0.00102
Te12 0.00090 -0.00170 0.00125
Te13 -0.00011 0.00168 -0.00001
Te14 0.00002 -0.00288 -0.00055
Te15 -0.00109 0.00168 -0.00168
Te16 -0.00003 -0.00112 0.00073
Te17 0.00004 -0.00075 0.00004
Te18 -0.00173 0.00147 0.00191
Te19 0.00742 0.01403 0.00569
Te20 -0.00110 -0.00155 0.00191
Te21 -0.00047 -0.00025 0.00033
Te22 0.00096 0.00157 0.00011
Te23 0.00766 0.07590 -0.00957
Te24 -0.00152 -0.00142 0.00197
Ta1 -0.00067 0.00132 -0.00061
Ta2 -0.00116 0.00046 0.00003
Ta3 0.00000 0.00209 0.00164
Ta4 0.00227 -0.00084 0.00005
Ta5 0.00129 -0.00142 0.00115
Ta6 0.00020 0.00056 0.00021

Al10 moved by 0.00106 -0.01496 -0.00009
N1 0.00077 0.00102 -0.00104
N2 -0.00117 -0.00576 -0.00222
N3 -0.00173 -0.00077 -0.00092
N4 -0.00623 -0.05076 0.07732
Al1 -0.00036 0.00068 0.00024
Al2 0.00198 -0.00975 -0.00238
Al3 -0.00124 0.00538 -0.00311
Al4 -0.00117 -0.01289 0.01309
Al5 0.00342 0.01089 0.00591
Al6 0.00027 -0.00027 -0.00029
Al7 -0.00241 -0.00396 -0.00367
Al8 0.00071 0.00661 -0.00088
Al9 0.00044 -0.00099 0.00101
Al10 0.01131 0.16688 -0.07367
Te1 0.00234 -0.00022 0.00151
Te2 0.00199 -0.00159 0.00155
Te3 0.00027 0.00209 -0.00104
Te4 0.00106 0.00043 0.00107
Te5 0.00074 -0.00174 0.00000
Te6 -0.00041 -0.00009 -0.00052
Te7 0.01396 -0.01210 -0.01735
Te8 0.00049 -0.00129 0.00324
Te9 -0.00021 -0.00075 0.00154
Te10 0.00056 0.00120 -0.00304
Te11 -0.00385 0.00291 -0.00176
Te12 -0.00057 0.00057 -0.00037
Te13 -0.00128 -0.00018 -0.00034
Te14 -0.00013 -0.00411 0.00179
Te15 -0.00115 0.00162 -0.00208
Te16 0.00012 -0.00195 0.00125
Te17 -0.00008 -0.00120 0.00067
Te18 -0.00175 0.00089 -0.00001
Te19 -0.00725 -0.01283 -0.00712
Te20 -0.00072 -0.00185 0.00158
Te21 -0.00046 0.00034 0.00083
Te22 0.00099 0.00161 -0.00030
Te23 -0.01138 -0.07560 0.00503
Te24 -0.00022 -0.00001 0.00152
Ta1 -0.00071 0.00095 0.00037
Ta2 -0.00023 -0.00105 -0.00089
Ta3 0.00007 0.00101 0.00214
Ta4 0.00198 -0.00057 0.00004
Ta5 0.00094 -0.00219 0.00019
Ta6 0.00031 -0.00060 0.00112

Al10 moved by -0.00104 -0.00186 0.01485
N1 0.00083 0.00033 -0.00190
N2 -0.00140 -0.00109 0.00603
N3 -0.00180 -0.00080 -0.00179
N4 -0.01997 -0.08151 0.23498
Al1 0.00014 -0.00005 0.00050
Al2 0.00221 0.00773 -0.00652
Al3 -0.00121 0.00217 -0.00258
Al4 -0.00095 -0.02247 0.01112
Al5 -0.00091 -0.00543 -0.01632
Al6 -0.00004 -0.00077 0.00026
Al7 -0.00188 0.00574 -0.00589
Al8 0.00053 0.00883 0.02770
Al9 0.00083 -0.00120 -0.00046
Al10 0.03299 0.09319 -0.32721
Te1 0.00301 -0.00168 -0.00189
Te2 0.00147 -0.00464 0.00068
Te3 0.00054 0.00313 -0.00074
Te4 0.00063 -0.00006 0.00077
Te5 0.00055 -0.00147 -0.00025
Te6 -0.00005 0.00107 0.00090
Te7 -0.02903 0.01363 0.03410
Te8 -0.00001 -0.00070 0.00143
Te9 -0.00023 -0.00156 0.00131
Te10 0.00037 0.00075 -0.00329
Te11 -0.00084 0.00510 0.00095
Te12 -0.00225 0.00216 0.00306
Te13 -0.00179 -0.00139 -0.00263
Te14 0.00034 -0.00778 0.00048
Te15 -0.00098 0.00198 -0.00067
Te16 -0.00007 -0.00166 0.00084
Te17 0.00005 -0.00064 0.00032
Te18 -0.00170 0.00156 0.00222
Te19 0.02183 0.00520 0.02523
Te20 -0.00033 -0.00189 0.00231
Te21 -0.00049 -0.00018 0.00029
Te22 0.00080 0.00115 -0.00041
Te23 -0.00514 -0.01899 0.00525
Te24 0.00151 0.00204 0.00401
Ta1 -0.00071 0.00084 -0.00034
Ta2 -0.00014 0.00044 0.00175
Ta3 0.00036 0.00181 0.00277
Ta4 0.00203 -0.00145 -0.00124
Ta5 0.00063 -0.00157 0.00241
Ta6 0.00026 0.00012 0.00241

Al10 moved by 0.00104 0.00186 -0.01485
N1 0.00120 0.00101 -0.00018
N2 0.00111 0.00002 -0.00750
N3 -0.00183 -0.00109 -0.00044
N4 0.02103 0.09067 -0.25590
Al1 -0.00021 0.00005 -0.00043
Al2 -0.00278 -0.00986 0.00593
Al3 -0.00106 -0.00099 0.00369
Al4 0.00081 0.02075 -0.01170
Al5 0.00146 0.00545 0.01322
Al6 0.00001 -0.00103 -0.00087
Al7 0.00243 -0.00781 0.00600
Al8 0.00043 -0.00708 -0.02655
Al9 -0.00090 -0.00072 0.00046
Al10 -0.03294 -0.10170 0.34521
Te1 -0.00012 0.00373 0.00378
Te2 0.00115 -0.00037 0.00017
Te3 -0.00013 0.00072 -0.00131
Te4 0.00135 0.00095 0.00167
Te5 0.00067 -0.00140 -0.00030
Te6 -0.00045 -0.00011 -0.00099
Te7 0.02853 -0.01074 -0.03574
Te8 0.00157 -0.00235 0.00541
Te9 -0.00005 -0.00089 0.00129
Te10 0.00072 0.00198 -0.00241
Te11 -0.00113 0.00385 -0.00374
Te12 0.00259 -0.00333 -0.00218
Te13 0.00041 0.00290 0.00231
Te14 -0.00043 0.00077 0.00076
Te15 -0.00126 0.00132 -0.00309
Te16 0.00016 -0.00142 0.00114
Te17 -0.00010 -0.00130 0.00039
Te18 -0.00179 0.00078 -0.00033
Te19 -0.02100 -0.00351 -0.02651
Te20 -0.00150 -0.00151 0.00117
Te21 -0.00045 0.00028 0.00087
Te22 0.00116 0.00204 0.00022
Te23 0.00275 0.02389 -0.01067
Te24 -0.00328 -0.00351 -0.00052
Ta1 -0.00068 0.00143 0.00010
Ta2 -0.00125 -0.00103 -0.00262
Ta3 -0.00028 0.00129 0.00103
Ta4 0.00223 0.00005 0.00133
Ta5 0.00161 -0.00204 -0.00109
Ta6 0.00025 -0.00016 -0.00107

Te1 moved by 0.01500 0.00004 -0.00001
N1 -0.00084 0.00109 -0.00463
N2 0.00073 0.00179 0.00169
N3 -0.00173 -0.00105 -0.00093
N4 0.00032 -0.00181 -0.00302
Al1 0.00052 0.00081 -0.00048
Al2 -0.00029 -0.00129 -0.00015
Al3 0.04756 0.02703 0.02624
Al4 0.00040 0.00019 0.00028
Al5 0.00067 -0.00002 -0.00278
Al6 0.00039 -0.00152 0.00054
Al7 0.00028 -0.00124 0.00014
Al8 0.04297 -0.03562 -0.00643
Al9 -0.00051 -0.00257 0.00126
Al10 0.00032 -0.00019 0.00036
Te1 -0.14118 0.01627 -0.01839
Te2 0.00118 -0.00258 0.00039
Te3 0.00067 0.00243 -0.00039
Te4 0.00076 0.00019 0.00088
Te5 0.00202 -0.00355 0.00444
Te6 -0.00111 0.00008 0.00032
Te7 0.00067 0.00119 -0.00119
Te8 0.00266 -0.00261 0.00374
Te9 -0.00057 -0.00102 0.00165
Te10 0.00196 -0.00254 -0.00614
Te11 0.00130 0.00461 -0.00039
Te12 0.00040 -0.00070 0.00018
Te13 0.02799 -0.00058 -0.00076
Te14 0.00000 -0.00349 0.00060
Te15 0.00021 0.00079 -0.00406
Te16 0.00051 -0.00102 0.00092
Te17 0.00082 0.00041 -0.00423
Te18 -0.00192 0.00123 0.00084
Te19 -0.00004 0.00089 -0.00077
Te20 -0.00050 -0.00235 0.00132
Te21 -0.00040 -0.00030 0.00041
Te22 0.00196 0.00754 0.00323
Te23 -0.00028 0.00293 -0.00191
Te24 -0.00098 -0.00057 0.00157
Ta1 0.00027 0.00049 0.00076
Ta2 0.00672 -0.00292 0.00163
Ta3 0.00126 0.00133 0.00249
Ta4 0.00299 0.00001 0.00003
Ta5 0.00183 -0.00150 0.00030
Ta6 0.00001 -0.00026 0.00044

Te1 moved by -0.01500 -0.00004 0.00001
N1 0.00286 0.00033 0.00274
N2 -0.00103 -0.00287 -0.00314
N3 -0.00192 -0.00084 -0.00133
N4 -0.00095 0.00242 0.00243
Al1 -0.00059 -0.00081 0.00054
Al2 -0.00032 -0.00081 -0.00046
Al3 -0.04770 -0.02441 -0.02346
Al4 -0.00055 -0.00198 -0.00067
Al5 -0.00016 0.00008 -0.00034
Al6 -0.00043 -0.00027 -0.00116
Al7 0.00029 -0.00080 -0.00006
Al8 -0.04397 0.03936 0.00859
Al9 0.00044 0.00064 -0.00124
Al10 0.00086 0.00162 -0.00252
Te1 0.14390 -0.01769 0.01815
Te2 0.00144 -0.00243 0.00046
Te3 -0.00027 0.00143 -0.00166
Te4 0.00123 0.00070 0.00156
Te5 -0.00081 0.00070 -0.00504
Te6 0.00062 0.00090 -0.00040
Te7 0.00004 0.00085 -0.00130
Te8 -0.00107 -0.00044 0.00318
Te9 0.00029 -0.00143 0.00096
Te10 -0.00086 0.00522 0.00041
Te11 -0.00323 0.00437 -0.00238
Te12 -0.00007 -0.00045 0.00069
Te13 -0.02944 0.00206 0.00036
Te14 -0.00009 -0.00352 0.00064
Te15 -0.00246 0.00251 0.00033
Te16 -0.00042 -0.00206 0.00107
Te17 -0.00087 -0.00234 0.00493
Te18 -0.00157 0.00112 0.00107
Te19 0.00028 0.00048 -0.00065
Te20 -0.00133 -0.00105 0.00216
Te21 -0.00053 0.00039 0.00075
Te22 -0.00001 -0.00441 -0.00342
Te23 -0.00213 0.00183 -0.00322
Te24 -0.00078 -0.00087 0.00192
Ta1 -0.00165 0.00178 -0.00101
Ta2 -0.00812 0.00226 -0.00275
Ta3 -0.00118 0.00177 0.00127
Ta4 0.00128 -0.00144 0.00005
Ta5 0.00046 -0.00211 0.00106
Ta6 0.00050 0.00025 0.00090

Te1 moved by -0.00106 0.01496 0.00009
N1 0.00271 0.00488 0.00577
N2 0.00360 0.00230 0.00429
N3 -0.00154 -0.00150 -0.00122
N4 -0.00354 0.00375 0.00412
Al1 -0.00020 0.00002 0.00022
Al2 -0.00028 -0.00155 -0.00103
Al3 0.01553 0.01957 0.01496
Al4 -0.00066 -0.00337 -0.00010
Al5 0.00080 0.00138 -0.00408
Al6 0.00035 -0.00139 -0.00004
Al7 0.00029 -0.00142 -0.00048
Al8 -0.03615 0.03894 0.01287
Al9 0.00016 -0.00345 0.00061
Al10 0.00051 0.00203 -0.00379
Te1 0.02934 -0.06891 -0.03440
Te2 0.00141 -0.00227 0.00095
Te3 -0.00051 0.00104 -0.00224
Te4 0.00139 0.00141 0.00172
Te5 -0.00015 -0.00147 -0.00108
Te6 -0.00035 0.00028 0.00015
Te7 0.00045 0.00119 -0.00029
Te8 -0.00275 0.00009 0.00281
Te9 -0.00016 -0.00108 0.00133
Te10 -0.00166 0.00596 0.00120
Te11 -0.00122 0.00377 -0.00162
Te12 -0.00003 0.00012 0.00084
Te13 -0.00170 -0.00324 -0.00142
Te14 -0.00005 -0.00336 0.00121
Te15 -0.00039 0.00138 -0.00239
Te16 0.00007 -0.00122 0.00103
Te17 0.00163 -0.00027 -0.00212
Te18 -0.00181 0.00116 0.00068
Te19 0.00015 0.00092 -0.00032
Te20 -0.00042 -0.00104 0.00171
Te21 -0.00044 -0.00007 0.00047
Te22 0.00282 0.00510 0.00235
Te23 -0.00177 0.00208 -0.00251
Te24 -0.00092 -0.00051 0.00228
Ta1 -0.00068 0.00052 -0.00004
Ta2 -0.00532 -0.00121 -0.00560
Ta3 0.00021 0.00067 0.00198
Ta4 0.00113 -0.00024 0.00011
Ta5 -0.00022 -0.00105 0.00114
Ta6 0.00037 0.00008 -0.00003

Te1 moved by 0.00106 -0.01496 -0.00009
N1 -0.00072 -0.00358 -0.00786
N2 -0.00386 -0.00338 -0.00572
N3 -0.00209 -0.00038 -0.00103
N4 0.00287 -0.00310 -0.00463
Al1 0.00015 -0.00001 -0.00015
Al2 -0.00032 -0.00055 0.00041
Al3 -0.01753 -0.01853 -0.01357
Al4 0.00051 0.00157 -0.00030
Al5 -0.00029 -0.00130 0.00096
Al6 -0.00040 -0.00039 -0.00059
Al7 0.00029 -0.00062 0.00055
Al8 0.03524 -0.03634 -0.01076
Al9 -0.00023 0.00153 -0.00060
Al10 0.00067 -0.00057 0.00160
Te1 -0.02482 0.07024 0.03555
Te2 0.00122 -0.00274 -0.00010
Te3 0.00094 0.00284 0.00020
Te4 0.00058 -0.00054 0.00071
Te5 0.00138 -0.00141 0.00056
Te6 -0.00014 0.00068 -0.00023
Te7 0.00026 0.00085 -0.00218
Te8 0.00428 -0.00314 0.00411
Te9 -0.00013 -0.00137 0.00128
Te10 0.00280 -0.00331 -0.00698
Te11 -0.00075 0.00521 -0.00119
Te12 0.00036 -0.00126 0.00004
Te13 0.00024 0.00478 0.00104
Te14 -0.00005 -0.00365 0.00003
Te15 -0.00187 0.00191 -0.00136
Te16 0.00002 -0.00187 0.00097
Te17 -0.00168 -0.00171 0.00288
Te18 -0.00167 0.00119 0.00122
Te19 0.00009 0.00044 -0.00109
Te20 -0.00141 -0.00234 0.00177
Te21 -0.00049 0.00017 0.00069
Te22 -0.00089 -0.00195 -0.00258
Te23 -0.00064 0.00267 -0.00264
Te24 -0.00083 -0.00094 0.00122
Ta1 -0.00071 0.00175 -0.00021
Ta2 0.00400 0.00061 0.00462
Ta3 -0.00014 0.00244 0.00180
Ta4 0.00316 -0.00120 -0.00003
Ta5 0.00247 -0.00258 0.00019
Ta6 0.00013 -0.00010 0.00139

Te1 moved by -0.00104 -0.00186 0.01485
N1 0.00073 0.00631 0.01093
N2 0.00315 0.00503 0.00016
N3 -0.00177 -0.00058 -0.00128
N4 -0.00492 0.00874 0.00184
Al1 0.00082 0.00043 -0.00062
Al2 -0.00036 -0.00198 -0.00060
Al3 0.01306 0.01328 0.01696
Al4 -0.00076 -0.00348 0.00265
Al5 0.00055 -0.00077 -0.00406
Al6 -0.00149 -0.00005 -0.00185
Al7 0.00036 -0.00223 0.00015
Al8 -0.00239 0.00704 0.01208
Al9 0.00008 -0.00369 0.00303
Al10 0.00057 0.00006 -0.00376
Te1 -0.00920 -0.02712 -0.05829
Te2 0.00137 -0.00184 0.00122
Te3 0.00028 0.00220 -0.00112
Te4 0.00111 0.00043 0.00124
Te5 0.00373 -0.00387 0.00562
Te6 -0.00022 0.00035 0.00022
Te7 0.00042 0.00166 -0.00057
Te8 0.00173 -0.00202 0.00270
Te9 -0.00046 -0.00091 0.00164
Te10 -0.00089 0.00413 -0.00161
Te11 0.00285 0.00410 0.00071
Te12 0.00013 0.00078 0.00028
Te13 -0.00134 0.00000 -0.00406
Te14 -0.00011 -0.00303 0.00112
Te15 -0.00038 0.00155 -0.00269
Te16 -0.00035 -0.00219 0.00188
Te17 -0.00357 -0.00395 0.00951
Te18 -0.00183 0.00112 0.00084
Te19 0.00016 0.00169 -0.00061
Te20 -0.00022 -0.00218 0.00110
Te21 -0.00042 0.00016 0.00105
Te22 0.00280 0.00567 0.00158
Te23 -0.00147 0.00309 -0.00095
Te24 -0.00088 -0.00003 0.00161
Ta1 -0.00077 0.00002 -0.00006
Ta2 -0.00368 -0.00388 -0.00111
Ta3 0.00068 0.00017 0.00038
Ta4 0.00309 -0.00145 0.00012
Ta5 -0.00004 -0.00255 0.00319
Ta6 -0.00014 -0.00024 -0.00055

Te1 moved by 0.00104 0.00186 -0.01485
N1 0.00132 -0.00507 -0.01321
N2 -0.00347 -0.00612 -0.00171
N3 -0.00185 -0.00132 -0.00096
N4 0.00430 -0.00812 -0.00246
Al1 -0.00090 -0.00042 0.00068
Al2 -0.00025 -0.00011 0.00000
Al3 -0.01493 -0.01192 -0.01584
Al4 0.00062 0.00172 -0.00304
Al5 -0.00005 0.00083 0.00097
Al6 0.00150 -0.00177 0.00125
Al7 0.00021 0.00019 -0.00006
Al8 0.00343 -0.00548 -0.01074
Al9 -0.00014 0.00180 -0.00302
Al10 0.00061 0.00135 0.00162
Te1 0.01133 0.02948 0.06184
Te2 0.00126 -0.00318 -0.00038
Te3 0.00014 0.00164 -0.00093
Te4 0.00087 0.00045 0.00120
Te5 -0.00260 0.00104 -0.00628
Te6 -0.00027 0.00063 -0.00032
Te7 0.00029 0.00037 -0.00192
Te8 -0.00012 -0.00108 0.00424
Te9 0.00018 -0.00154 0.00096
Te10 0.00199 -0.00142 -0.00411
Te11 -0.00477 0.00485 -0.00348
Te12 0.00020 -0.00193 0.00059
Te13 -0.00004 0.00150 0.00373
Te14 0.00001 -0.00399 0.00012
Te15 -0.00189 0.00174 -0.00104
Te16 0.00045 -0.00087 0.00009
Te17 0.00368 0.00212 -0.00908
Te18 -0.00166 0.00123 0.00106
Te19 0.00009 -0.00032 -0.00081
Te20 -0.00163 -0.00122 0.00239
Te21 -0.00052 -0.00007 0.00009
Te22 -0.00084 -0.00254 -0.00179
Te23 -0.00093 0.00167 -0.00416
Te24 -0.00087 -0.00142 0.00188
Ta1 -0.00061 0.00224 -0.00017
Ta2 0.00239 0.00289 -0.00058
Ta3 -0.00064 0.00296 0.00341
Ta4 0.00116 0.00006 -0.00003
Ta5 0.00231 -0.00107 -0.00193
Ta6 0.00064 0.00022 0.00192

Te2 moved by 0.01500 0.00004 -0.00001
N1 -0.00029 0.00278 0.00176
N2 0.00027 -0.00071 -0.00064
N3 -0.00214 -0.00069 -0.00108
N4 -0.00074 0.00019 -0.00019
Al1 0.00035 0.00038 0.00000
Al2 0.05714 0.04007 0.02381
Al3 -0.00104 0.00058 0.00043
Al4 0.00062 -0.00099 -0.00027
Al5 -0.00211 0.00015 -0.00188
Al6 0.00054 -0.00131 -0.00051
Al7 0.04633 -0.03910 -0.02328
Al8 0.00046 0.00079 0.00083
Al9 -0.00128 -0.00109 0.00000
Al10 0.00207 0.00015 -0.00090
Te1 0.00132 0.00110 0.00098
Te2 -0.15336 -0.00351 -0.00620
Te3 0.00006 0.00183 -0.00118
Te4 0.00108 0.00056 0.00132
Te5 0.00036 -0.00134 -0.00047
Te6 0.00280 0.00324 -0.00545
Te7 0.00289 0.00340 0.00033
Te8 0.00078 -0.00153 0.00341
Te9 0.00255 -0.00518 -0.00239
Te10 0.00056 0.00158 -0.00281
Te11 -0.00015 0.00391 -0.00058
Te12 0.00148 0.00048 0.00224
Te13 -0.00066 0.00071 -0.00021
Te14 0.02627 -0.00397 0.00046
Te15 -0.00104 0.00130 0.00041
Te16 0.00037 -0.00098 0.00116
Te17 0.00011 -0.00107 0.00062
Te18 -0.00038 0.00028 0.00423
Te19 0.00168 -0.00188 -0.00187
Te20 -0.00071 -0.00157 0.00211
Te21 0.00199 0.00524 0.00667
Te22 0.00053 0.00091 -0.00053
Te23 0.00025 0.00050 -0.00197
Te24 0.00005 -0.00131 0.00083
Ta1 0.00147 0.00174 -0.00168
Ta2 -0.00083 -0.00115 -0.00105
Ta3 0.00698 -0.00185 0.00090
Ta4 0.00299 -0.00057 0.00037
Ta5 0.00036 -0.00210 0.00048
Ta6 0.00001 0.00003 0.00180

Te2 moved by -0.01500 -0.00004 0.00001
N1 0.00230 -0.00147 -0.00404
N2 -0.00058 -0.00038 -0.00082
N3 -0.00149 -0.00121 -0.00114
N4 0.00013 0.00041 -0.00038
Al1 -0.00042 -0.00038 0.00008
Al2 -0.06016 -0.04430 -0.02589
Al3 -0.00124 0.00061 0.00066
Al4 -0.00077 -0.00081 -0.00011
Al5 0.00263 -0.00007 -0.00124
Al6 -0.00057 -0.00049 -0.00009
Al7 -0.04419 0.03525 0.02206
Al8 0.00048 0.00088 0.00070
Al9 0.00122 -0.00084 0.00002
Al10 -0.00090 0.00129 -0.00128
Te1 0.00158 0.00093 0.00087
Te2 0.15674 0.00239 0.00961
Te3 0.00035 0.00202 -0.00087
Te4 0.00091 0.00033 0.00113
Te5 0.00086 -0.00153 -0.00007
Te6 -0.00333 -0.00231 0.00542
Te7 -0.00219 -0.00140 -0.00281
Te8 0.00080 -0.00155 0.00352
Te9 -0.00288 0.00278 0.00506
Te10 0.00053 0.00115 -0.00289
Te11 -0.00179 0.00505 -0.00222
Te12 -0.00118 -0.00164 -0.00140
Te13 -0.00073 0.00079 -0.00015
Te14 -0.02619 -0.00308 0.00076
Te15 -0.00121 0.00199 -0.00419
Te16 -0.00028 -0.00209 0.00083
Te17 -0.00016 -0.00089 0.00008
Te18 -0.00309 0.00205 -0.00229
Te19 -0.00145 0.00324 0.00045
Te20 -0.00112 -0.00183 0.00137
Te21 -0.00295 -0.00507 -0.00545
Te22 0.00142 0.00228 0.00034
Te23 -0.00267 0.00432 -0.00321
Te24 -0.00180 -0.00012 0.00266
Ta1 -0.00286 0.00053 0.00145
Ta2 -0.00055 0.00058 0.00025
Ta3 -0.00690 0.00501 0.00309
Ta4 0.00127 -0.00086 -0.00028
Ta5 0.00188 -0.00150 0.00087
Ta6 0.00055 -0.00006 -0.00045

Te2 moved by -0.00106 0.01496 0.00009
N1 0.00229 0.00006 0.00055
N2 -0.00016 -0.00044 0.00067
N3 -0.00203 -0.00105 -0.00076
N4 -0.00023 0.00060 0.00109
Al1 -0.00050 -0.00047 -0.00020
Al2 0.03367 0.02911 0.01638
Al3 -0.00152 0.00026 0.00004
Al4 -0.00020 -0.00039 -0.00077
Al5 0.00052 0.00027 -0.00564
Al6 0.00072 -0.00133 -0.00041
Al7 -0.03754 0.03703 0.02300
Al8 0.00064 0.00058 0.00025
Al9 0.00005 -0.00065 -0.00049
Al10 0.00059 -0.00014 -0.00336
Te1 0.00139 0.00124 0.00162
Te2 0.00920 -0.09168 -0.03758
Te3 0.00021 0.00167 -0.00104
Te4 0.00098 0.00043 0.00145
Te5 0.00088 -0.00154 -0.00011
Te6 0.00235 0.00169 -0.00349
Te7 0.00514 0.00478 0.00153
Te8 0.00082 -0.00165 0.00353
Te9 -0.00285 0.00193 0.00491
Te10 0.00039 0.00150 -0.00287
Te11 -0.00308 0.00638 -0.00133
Te12 0.00070 -0.00122 0.00095
Te13 -0.00072 0.00084 0.00023
Te14 -0.00136 -0.00773 -0.00044
Te15 -0.00130 0.00156 -0.00106
Te16 0.00021 -0.00071 0.00118
Te17 -0.00010 -0.00109 0.00056
Te18 -0.00359 0.00261 -0.00338
Te19 -0.00395 0.00551 0.00195
Te20 -0.00101 -0.00172 0.00178
Te21 0.00306 0.00416 0.00627
Te22 0.00063 0.00116 -0.00025
Te23 -0.00281 0.00410 -0.00264
Te24 -0.00120 -0.00091 0.00212
Ta1 0.00017 0.00108 0.00027
Ta2 -0.00052 0.00002 -0.00151
Ta3 -0.00296 0.00567 -0.00487
Ta4 0.00146 -0.00047 0.00109
Ta5 0.00098 -0.00170 0.00023
Ta6 0.00057 0.00067 0.00053

Te2 moved by 0.00106 -0.01496 -0.00009
N1 -0.00022 0.00124 -0.00279
N2 -0.00014 -0.00064 -0.00215
N3 -0.00160 -0.00084 -0.00147
N4 -0.00038 0.00000 -0.00165
Al1 0.00042 0.00047 0.00028
Al2 -0.03508 -0.03117 -0.01746
Al3 -0.00077 0.00092 0.00108
Al4 0.00005 -0.00140 0.00038
Al5 -0.00002 -0.00023 0.00253
Al6 -0.00074 -0.00046 -0.00019
Al7 0.03962 -0.03965 -0.02391
Al8 0.00029 0.00109 0.00127
Al9 -0.00012 -0.00127 0.00051
Al10 0.00062 0.00160 0.00119
Te1 0.00151 0.00079 0.00022
Te2 -0.00719 0.08713 0.03986
Te3 0.00019 0.00218 -0.00102
Te4 0.00100 0.00046 0.00099
Te5 0.00035 -0.00133 -0.00043
Te6 -0.00283 -0.00071 0.00337
Te7 -0.00450 -0.00281 -0.00403
Te8 0.00076 -0.00143 0.00341
Te9 0.00251 -0.00435 -0.00223
Te10 0.00069 0.00124 -0.00283
Te11 0.00107 0.00261 -0.00150
Te12 -0.00039 0.00007 -0.00007
Te13 -0.00066 0.00066 -0.00060
Te14 0.00124 0.00070 0.00170
Te15 -0.00094 0.00173 -0.00266
Te16 -0.00011 -0.00235 0.00081
Te17 0.00005 -0.00087 0.00015
Te18 0.00015 -0.00027 0.00531
Te19 0.00427 -0.00426 -0.00341
Te20 -0.00082 -0.00168 0.00170
Te21 -0.00393 -0.00403 -0.00503
Te22 0.00131 0.00201 0.00005
Te23 0.00036 0.00070 -0.00253
Te24 -0.00054 -0.00054 0.00136
Ta1 -0.00156 0.00121 -0.00052
Ta2 -0.00089 -0.00058 0.00068
Ta3 0.00299 -0.00239 0.00867
Ta4 0.00281 -0.00093 -0.00100
Ta5 0.00125 -0.00190 0.00111
Ta6 -0.00008 -0.00068 0.00083

Te2 moved by -0.00104 -0.00186 0.01485
N1 -0.00038 0.00160 0.01445
N2 -0.00032 0.00208 -0.00111
N3 -0.00134 -0.00103 -0.00133
N4 -0.00016 0.00232 -0.00011
Al1 -0.00036 -0.00036 -0.00002
Al2 0.01300 0.00923 0.01327
Al3 -0.00121 -0.00048 -0.00020
Al4 -0.00026 -0.00369 -0.00169
Al5 0.00087 -0.00050 -0.00084
Al6 0.00025 -0.00125 -0.00041
Al7 -0.01870 0.01736 0.01861
Al8 0.00055 -0.00046 0.00038
Al9 0.00040 -0.00599 0.00082
Al10 0.00006 -0.00027 -0.00075
Te1 0.00144 0.00149 0.00170
Te2 0.00432 -0.02950 -0.07810
Te3 0.00014 0.00203 -0.00090
Te4 0.00103 0.00021 0.00123
Te5 0.00072 -0.00131 -0.00013
Te6 -0.00621 -0.00291 0.00792
Te7 -0.00040 0.00022 -0.00234
Te8 0.00102 -0.00132 0.00395
Te9 -0.00395 0.00288 0.00373
Te10 0.00058 0.00141 -0.00304
Te11 -0.00058 0.00426 -0.00152
Te12 0.00688 0.00439 0.00680
Te13 -0.00071 0.00123 0.00023
Te14 -0.00197 -0.00400 -0.00239
Te15 -0.00117 0.00162 -0.00521
Te16 0.00007 -0.00125 0.00095
Te17 -0.00021 -0.00068 0.00017
Te18 0.00052 -0.00035 0.00608
Te19 -0.00016 0.00069 -0.00117
Te20 -0.00141 -0.00016 0.00346
Te21 0.00252 0.00463 0.00465
Te22 0.00157 0.00285 0.00055
Te23 -0.00001 0.00149 -0.00151
Te24 -0.00609 0.00358 0.00648
Ta1 -0.00230 0.00075 0.00044
Ta2 -0.00058 0.00031 -0.00124
Ta3 0.00678 -0.00743 0.00658
Ta4 0.00115 -0.00031 -0.00004
Ta5 0.00206 -0.00260 0.00027
Ta6 0.00254 -0.00079 0.00134

Te2 moved by 0.00104 0.00186 -0.01485
N1 0.00234 -0.00031 -0.01629
N2 0.00002 -0.00319 -0.00033
N3 -0.00227 -0.00087 -0.00088
N4 -0.00046 -0.00174 -0.00042
Al1 0.00029 0.00036 0.00011
Al2 -0.01354 -0.01129 -0.01359
Al3 -0.00106 0.00167 0.00128
Al4 0.00013 0.00189 0.00129
Al5 -0.00036 0.00059 -0.00232
Al6 -0.00027 -0.00056 -0.00019
Al7 0.01966 -0.01977 -0.01838
Al8 0.00038 0.00212 0.00113
Al9 -0.00049 0.00410 -0.00085
Al10 0.00112 0.00172 -0.00145
Te1 0.00147 0.00053 0.00016
Te2 -0.00231 0.02486 0.07672
Te3 0.00027 0.00184 -0.00115
Te4 0.00095 0.00067 0.00122
Te5 0.00050 -0.00157 -0.00040
Te6 0.00558 0.00380 -0.00786
Te7 0.00115 0.00184 -0.00012
Te8 0.00057 -0.00176 0.00299
Te9 0.00359 -0.00525 -0.00109
Te10 0.00050 0.00131 -0.00266
Te11 -0.00138 0.00471 -0.00126
Te12 -0.00666 -0.00560 -0.00603
Te13 -0.00068 0.00027 -0.00059
Te14 0.00184 -0.00298 0.00362
Te15 -0.00108 0.00166 0.00142
Te16 0.00002 -0.00181 0.00103
Te17 0.00016 -0.00126 0.00054
Te18 -0.00395 0.00265 -0.00408
Te19 0.00038 0.00069 -0.00022
Te20 -0.00042 -0.00324 0.00002
Te21 -0.00341 -0.00446 -0.00345
Te22 0.00040 0.00035 -0.00074
Te23 -0.00240 0.00329 -0.00364
Te24 0.00444 -0.00509 -0.00311
Ta1 0.00086 0.00153 -0.00069
Ta2 -0.00081 -0.00085 0.00042
Ta3 -0.00635 0.01049 -0.00133
Ta4 0.00307 -0.00111 0.00011
Ta5 0.00018 -0.00100 0.00106
Ta6 -0.00199 0.00077 0.00003

Te3 moved by 0.01500 0.00004 -0.00001
N1 0.00089 0.00241 0.00048
N2 -0.00012 -0.00042 -0.00141
N3 -0.00057 -0.00112 0.00060
N4 -0.00027 0.00005 -0.00062
Al1 0.00217 0.00245 0.00093
Al2 -0.00036 -0.00115 -0.00016
Al3 -0.00099 0.00022 0.00083
Al4 0.00001 -0.00077 -0.00065
Al5 0.00023 0.00012 -0.00123
Al6 -0.00371 0.00105 -0.00361
Al7 0.00026 -0.00119 0.00013
Al8 0.00008 0.00114 0.00050
Al9 -0.00053 -0.00072 0.00140
Al10 0.00056 0.00065 -0.00076
Te1 0.00192 0.00032 0.00094
Te2 0.00117 -0.00251 0.00034
Te3 -0.03854 -0.01529 0.00133
Te4 0.00713 -0.00141 0.00477
Te5 -0.00025 -0.00190 -0.00030
Te6 0.00040 0.00104 -0.00028
Te7 0.00039 0.00099 -0.00132
Te8 0.00457 -0.00091 0.00228
Te9 -0.00040 -0.00140 0.00110
Te10 0.00309 0.00317 -0.00139
Te11 -0.00098 0.00453 -0.00148
Te12 0.00018 -0.00056 0.00025
Te13 -0.00079 0.00058 -0.00004
Te14 0.00005 -0.00368 0.00063
Te15 0.01385 -0.00063 -0.00176
Te16 0.00091 -0.00192 0.00065
Te17 0.00025 -0.00217 0.00070
Te18 -0.00370 0.00295 -0.00193
Te19 0.00017 0.00088 -0.00061
Te20 0.00325 -0.00294 0.00492
Te21 0.00072 -0.00152 0.00128
Te22 0.00015 0.00175 -0.00121
Te23 -0.00120 0.00241 -0.00262
Te24 -0.00080 -0.00071 0.00163
Ta1 0.00197 0.00021 -0.00026
Ta2 -0.00136 -0.00126 -0.00204
Ta3 -0.00100 0.00032 0.00100
Ta4 0.00770 0.01799 -0.00344
Ta5 0.00193 -0.00003 0.00066
Ta6 0.00158 -0.00101 -0.00021

Te3 moved by -0.01500 -0.00004 0.00001
N1 0.00111 -0.00102 -0.00257
N2 -0.00018 -0.00066 -0.00008
N3 -0.00319 -0.00076 -0.00282
N4 -0.00035 0.00056 0.00004
Al1 -0.00218 -0.00247 -0.00090
Al2 -0.00025 -0.00095 -0.00044
Al3 -0.00129 0.00095 0.00028
Al4 -0.00015 -0.00102 0.00028
Al5 0.00029 -0.00005 -0.00188
Al6 0.00366 -0.00287 0.00302
Al7 0.00031 -0.00085 -0.00005
Al8 0.00086 0.00050 0.00104
Al9 0.00043 -0.00118 -0.00133
Al10 0.00062 0.00079 -0.00141
Te1 0.00098 0.00172 0.00091
Te2 0.00146 -0.00250 0.00050
Te3 0.03929 0.01889 -0.00374
Te4 -0.00520 0.00231 -0.00223
Te5 0.00147 -0.00095 -0.00025
Te6 -0.00086 -0.00008 0.00019
Te7 0.00033 0.00105 -0.00116
Te8 -0.00300 -0.00219 0.00472
Te9 0.00009 -0.00107 0.00151
Te10 -0.00190 -0.00027 -0.00427
Te11 -0.00097 0.00445 -0.00132
Te12 0.00014 -0.00059 0.00062
Te13 -0.00058 0.00093 -0.00033
Te14 -0.00015 -0.00333 0.00060
Te15 -0.01626 0.00411 -0.00210
Te16 -0.00078 -0.00115 0.00132
Te17 -0.00030 0.00021 0.00000
Te18 0.00017 -0.00063 0.00388
Te19 0.00007 0.00048 -0.00081
Te20 -0.00507 -0.00051 -0.00132
Te21 -0.00166 0.00163 -0.00012
Te22 0.00180 0.00143 0.00105
Te23 -0.00121 0.00235 -0.00253
Te24 -0.00095 -0.00074 0.00185
Ta1 -0.00340 0.00197 0.00000
Ta2 0.00004 0.00057 0.00117
Ta3 0.00108 0.00277 0.00282
Ta4 -0.00348 -0.01920 0.00356
Ta5 0.00023 -0.00357 0.00072
Ta6 -0.00106 0.00097 0.00161

Te3 moved by -0.00106 0.01496 0.00009
N1 -0.00303 0.00150 -0.00190
N2 -0.00019 -0.00036 -0.00171
N3 0.01028 0.00538 -0.00315
N4 -0.00022 0.00029 -0.00197
Al1 0.00755 0.00583 -0.00240
Al2 -0.00043 -0.00149 0.00000
Al3 -0.00109 0.00030 0.00101
Al4 -0.00026 -0.00022 0.00042
Al5 0.00025 0.00039 -0.00089
Al6 -0.00618 0.00584 -0.00008
Al7 0.00041 -0.00168 0.00051
Al8 0.00039 0.00013 0.00079
Al9 0.00051 -0.00115 0.00071
Al10 0.00040 0.00054 0.00008
Te1 0.00192 0.00020 0.00113
Te2 0.00123 -0.00277 0.00048
Te3 -0.01443 -0.08784 0.01835
Te4 -0.00022 0.00017 0.00762
Te5 -0.00014 -0.00222 -0.00015
Te6 0.00081 0.00101 0.00064
Te7 0.00040 0.00091 -0.00139
Te8 -0.00021 -0.00098 0.00243
Te9 -0.00130 -0.00184 0.00141
Te10 0.00015 0.00566 0.00778
Te11 -0.00093 0.00451 -0.00151
Te12 0.00024 -0.00061 0.00003
Te13 -0.00106 -0.00021 0.00007
Te14 0.00005 -0.00366 0.00058
Te15 -0.00028 -0.00057 -0.00169
Te16 -0.00145 -0.00177 0.00126
Te17 0.00051 -0.00324 -0.00002
Te18 -0.00039 0.00291 -0.00161
Te19 0.00025 0.00126 -0.00040
Te20 0.00014 -0.00124 0.00002
Te21 -0.00023 -0.00086 0.00096
Te22 0.00266 0.00102 -0.00092
Te23 -0.00120 0.00248 -0.00274
Te24 -0.00086 -0.00066 0.00087
Ta1 0.00055 0.00499 -0.00103
Ta2 -0.00375 0.00788 -0.00035
Ta3 -0.00388 0.00312 0.00051
Ta4 0.00814 0.05730 -0.02208
Ta5 0.00078 -0.00095 -0.00272
Ta6 0.00410 0.00067 0.00106

Te3 moved by 0.00106 -0.01496 -0.00009
N1 0.00498 -0.00011 -0.00025
N2 -0.00011 -0.00071 0.00021
N3 -0.01359 -0.00722 0.00085
N4 -0.00039 0.00031 0.00137
Al1 -0.00745 -0.00573 0.00232
Al2 -0.00019 -0.00062 -0.00060
Al3 -0.00118 0.00089 0.00010
Al4 0.00010 -0.00157 -0.00077
Al5 0.00025 -0.00031 -0.00221
Al6 0.00600 -0.00750 -0.00062
Al7 0.00016 -0.00038 -0.00041
Al8 0.00054 0.00151 0.00076
Al9 -0.00058 -0.00077 -0.00066
Al10 0.00078 0.00090 -0.00223
Te1 0.00097 0.00184 0.00072
Te2 0.00140 -0.00225 0.00036
Te3 0.01367 0.08759 -0.01868
Te4 0.00192 0.00008 -0.00571
Te5 0.00136 -0.00066 -0.00039
Te6 -0.00132 -0.00007 -0.00073
Te7 0.00031 0.00113 -0.00109
Te8 0.00174 -0.00203 0.00442
Te9 0.00094 -0.00067 0.00122
Te10 0.00109 -0.00244 -0.01310
Te11 -0.00102 0.00447 -0.00130
Te12 0.00009 -0.00054 0.00083
Te13 -0.00032 0.00172 -0.00042
Te14 -0.00015 -0.00336 0.00064
Te15 -0.00187 0.00368 -0.00205
Te16 0.00156 -0.00133 0.00072
Te17 -0.00052 0.00116 0.00076
Te18 -0.00306 -0.00066 0.00356
Te19 0.00000 0.00011 -0.00103
Te20 -0.00201 -0.00219 0.00355
Te21 -0.00065 0.00085 0.00022
Te22 -0.00070 0.00220 0.00075
Te23 -0.00121 0.00227 -0.00241
Te24 -0.00089 -0.00078 0.00259
Ta1 -0.00186 -0.00256 0.00070
Ta2 0.00231 -0.00832 -0.00045
Ta3 0.00386 0.00011 0.00327
Ta4 -0.00281 -0.05469 0.02086
Ta5 0.00142 -0.00270 0.00408
Ta6 -0.00354 -0.00062 0.00026

Te3 moved by -0.00104 -0.00186 0.01485
N1 0.00269 -0.00134 -0.00289
N2 -0.00015 -0.00107 -0.00060
N3 -0.00528 -0.00290 -0.00394
N4 -0.00030 -0.00080 0.00061
Al1 0.00704 0.00359 -0.00457
Al2 -0.00045 -0.00103 -0.00045
Al3 -0.00143 0.00097 0.00098
Al4 0.00016 -0.00115 -0.00192
Al5 0.00055 0.00009 -0.00144
Al6 -0.00523 0.00416 -0.00153
Al7 0.00041 -0.00078 -0.00005
Al8 0.00103 0.00333 0.00001
Al9 -0.00104 -0.00079 -0.00023
Al10 0.00038 0.00075 -0.00099
Te1 0.00199 -0.00001 0.00070
Te2 0.00118 -0.00249 0.00054
Te3 0.00745 0.03323 -0.07909
Te4 0.00285 0.00734 0.04108
Te5 0.00005 -0.00170 0.00005
Te6 -0.00143 -0.00012 0.00061
Te7 0.00033 0.00097 -0.00121
Te8 0.00317 -0.00416 0.00757
Te9 -0.00243 -0.00335 0.00195
Te10 -0.00238 0.00190 0.00609
Te11 -0.00095 0.00444 -0.00156
Te12 0.00019 -0.00057 0.00056
Te13 -0.00150 -0.00067 -0.00063
Te14 -0.00001 -0.00372 0.00084
Te15 -0.00226 0.00068 -0.00364
Te16 -0.00033 -0.00220 0.00166
Te17 0.00122 -0.00261 0.00125
Te18 -0.00513 -0.00571 0.01296
Te19 -0.00008 0.00059 -0.00025
Te20 -0.00158 -0.00237 0.00106
Te21 0.00068 -0.00131 0.00061
Te22 0.00249 0.00213 -0.00025
Te23 -0.00124 0.00230 -0.00262
Te24 -0.00093 -0.00071 0.00237
Ta1 -0.00144 0.00076 -0.00002
Ta2 -0.00170 0.00134 -0.00057
Ta3 -0.00022 0.00235 0.00290
Ta4 -0.00047 -0.02911 0.02702
Ta5 0.00195 -0.00297 -0.00176
Ta6 0.00211 0.00271 -0.00119

Te3 moved by 0.00104 0.00186 -0.01485
N1 -0.00061 0.00270 0.00081
N2 -0.00015 -0.00002 -0.00086
N3 0.00155 0.00099 0.00179
N4 -0.00032 0.00137 -0.00113
Al1 -0.00710 -0.00355 0.00463
Al2 -0.00015 -0.00108 -0.00017
Al3 -0.00085 0.00022 0.00012
Al4 -0.00029 -0.00066 0.00147
Al5 -0.00005 -0.00002 -0.00169
Al6 0.00517 -0.00595 0.00090
Al7 0.00015 -0.00127 0.00010
Al8 -0.00008 -0.00160 0.00149
Al9 0.00093 -0.00113 0.00024
Al10 0.00080 0.00070 -0.00120
Te1 0.00092 0.00202 0.00115
Te2 0.00145 -0.00252 0.00032
Te3 -0.00693 -0.02919 0.07891
Te4 -0.00129 -0.00762 -0.04010
Te5 0.00116 -0.00117 -0.00058
Te6 0.00094 0.00108 -0.00070
Te7 0.00039 0.00107 -0.00126
Te8 -0.00147 0.00098 -0.00051
Te9 0.00215 0.00091 0.00066
Te10 0.00335 0.00082 -0.01172
Te11 -0.00100 0.00454 -0.00125
Te12 0.00014 -0.00057 0.00032
Te13 0.00009 0.00215 0.00026
Te14 -0.00009 -0.00329 0.00043
Te15 0.00006 0.00253 -0.00009
Te16 0.00041 -0.00088 0.00032
Te17 -0.00126 0.00068 -0.00053
Te18 0.00173 0.00819 -0.01142
Te19 0.00033 0.00078 -0.00117
Te20 -0.00036 -0.00102 0.00234
Te21 -0.00161 0.00139 0.00054
Te22 -0.00053 0.00108 0.00006
Te23 -0.00118 0.00245 -0.00253
Te24 -0.00082 -0.00073 0.00114
Ta1 0.00008 0.00155 -0.00024
Ta2 0.00029 -0.00200 -0.00023
Ta3 0.00033 0.00078 0.00089
Ta4 0.00498 0.02870 -0.02720
Ta5 0.00044 -0.00065 0.00311
Ta6 -0.00167 -0.00277 0.00256

Te4 moved by 0.01500 0.00004 -0.00001
N1 0.00111 0.00045 -0.00206
N2 -0.00026 -0.00058 -0.00012
N3 -0.00180 -0.00113 -0.00142
N4 -0.00028 0.00037 0.00026
Al1 0.04633 0.03698 -0.01698
Al2 -0.00031 -0.00093 -0.00041
Al3 -0.00123 0.00070 0.00020
Al4 -0.00006 -0.00100 -0.00038
Al5 0.00054 -0.00011 -0.00187
Al6 0.05148 -0.04295 0.01571
Al7 0.00032 -0.00069 -0.00010
Al8 0.00072 0.00070 0.00075
Al9 0.00005 -0.00099 -0.00031
Al10 0.00032 0.00063 -0.00148
Te1 0.00121 0.00140 0.00108
Te2 0.00140 -0.00251 0.00047
Te3 0.00641 0.00132 0.00142
Te4 -0.13820 -0.00774 -0.00040
Te5 0.00288 0.00035 -0.00058
Te6 -0.00098 -0.00018 -0.00022
Te7 0.00039 0.00106 -0.00124
Te8 0.00103 -0.00160 0.00409
Te9 0.00111 0.00030 0.00174
Te10 -0.00006 0.00274 -0.00180
Te11 -0.00099 0.00448 -0.00136
Te12 0.00019 -0.00054 0.00058
Te13 -0.00024 0.00086 0.00003
Te14 -0.00017 -0.00355 0.00062
Te15 -0.00073 0.00301 -0.00181
Te16 0.02506 -0.00104 0.00130
Te17 0.00240 -0.00380 0.00173
Te18 0.00086 0.00879 -0.00113
Te19 0.00023 0.00089 -0.00063
Te20 -0.00065 -0.00167 0.00128
Te21 -0.00005 -0.00040 -0.00008
Te22 0.00076 0.00208 0.00039
Te23 -0.00116 0.00237 -0.00251
Te24 -0.00089 -0.00074 0.00198
Ta1 -0.00089 -0.00015 0.00006
Ta2 -0.00048 -0.00049 -0.00007
Ta3 0.00069 0.00137 0.00195
Ta4 0.00382 0.00177 -0.00072
Ta5 -0.00011 -0.00115 0.00119
Ta6 0.00024 0.00134 0.00085

Te4 moved by -0.01500 -0.00004 0.00001
N1 0.00091 0.00088 -0.00004
N2 -0.00004 -0.00051 -0.00135
N3 -0.00183 -0.00076 -0.00082
N4 -0.00033 0.00022 -0.00083
Al1 -0.04823 -0.03907 0.01769
Al2 -0.00029 -0.00118 -0.00020
Al3 -0.00104 0.00049 0.00090
Al4 -0.00009 -0.00080 -0.00001
Al5 -0.00002 0.00018 -0.00125
Al6 -0.04944 0.03902 -0.01561
Al7 0.00025 -0.00135 0.00018
Al8 0.00022 0.00096 0.00078
Al9 -0.00012 -0.00093 0.00034
Al10 0.00085 0.00081 -0.00070
Te1 0.00169 0.00062 0.00077
Te2 0.00123 -0.00250 0.00038
Te3 -0.00592 0.00263 -0.00345
Te4 0.14001 0.01280 0.00145
Te5 -0.00164 -0.00323 0.00006
Te6 0.00046 0.00116 0.00014
Te7 0.00032 0.00098 -0.00124
Te8 0.00057 -0.00149 0.00285
Te9 -0.00142 -0.00280 0.00087
Te10 0.00112 -0.00001 -0.00388
Te11 -0.00096 0.00450 -0.00144
Te12 0.00014 -0.00060 0.00029
Te13 -0.00115 0.00063 -0.00040
Te14 0.00006 -0.00346 0.00062
Te15 -0.00152 0.00031 -0.00193
Te16 -0.02499 -0.00210 0.00069
Te17 -0.00244 0.00181 -0.00098
Te18 -0.00435 -0.00634 0.00299
Te19 0.00002 0.00048 -0.00078
Te20 -0.00119 -0.00171 0.00219
Te21 -0.00091 0.00052 0.00121
Te22 0.00119 0.00112 -0.00059
Te23 -0.00125 0.00239 -0.00263
Te24 -0.00086 -0.00070 0.00151
Ta1 -0.00050 0.00240 -0.00033
Ta2 -0.00090 -0.00009 -0.00077
Ta3 -0.00063 0.00177 0.00184
Ta4 0.00043 -0.00321 0.00084
Ta5 0.00234 -0.00249 0.00017
Ta6 0.00027 -0.00136 0.00049

Te4 moved by -0.00106 0.01496 0.00009
N1 0.00110 0.00278 -0.00055
N2 -0.00023 -0.00039 -0.00026
N3 -0.00247 -0.00121 -0.00045
N4 -0.00028 0.00073 0.00027
Al1 0.03222 0.03327 -0.00887
Al2 -0.00005 -0.00089 -0.00032
Al3 -0.00146 0.00054 0.00037
Al4 -0.00013 -0.00113 -0.00005
Al5 0.00061 -0.00022 -0.00181
Al6 -0.03732 0.03621 -0.01390
Al7 0.00007 -0.00067 0.00008
Al8 0.00073 0.00050 0.00089
Al9 0.00008 -0.00092 -0.00014
Al10 0.00043 0.00073 -0.00159
Te1 0.00121 0.00194 0.00101
Te2 0.00142 -0.00251 0.00020
Te3 -0.00193 0.00210 0.00669
Te4 0.00033 -0.10568 0.01280
Te5 0.00372 0.00024 -0.00101
Te6 -0.00068 0.00116 -0.00052
Te7 0.00027 0.00112 -0.00111
Te8 0.00014 -0.00133 0.00325
Te9 0.00362 0.00281 0.00180
Te10 0.00314 0.00764 -0.00301
Te11 -0.00102 0.00455 -0.00142
Te12 0.00009 -0.00055 0.00055
Te13 -0.00060 0.00173 -0.00065
Te14 -0.00047 -0.00333 0.00073
Te15 -0.00103 0.00184 -0.00136
Te16 -0.00168 -0.00528 0.00181
Te17 -0.00465 0.00364 -0.00159
Te18 0.00438 0.01257 -0.00269
Te19 -0.00020 0.00067 -0.00005
Te20 -0.00039 -0.00195 0.00231
Te21 -0.00467 0.00525 0.00097
Te22 0.00049 0.00153 0.00017
Te23 -0.00121 0.00236 -0.00257
Te24 -0.00082 -0.00078 0.00185
Ta1 -0.00141 0.00001 0.00027
Ta2 0.00036 -0.00315 0.00051
Ta3 0.00167 -0.00219 0.00273
Ta4 0.00422 0.00623 0.00087
Ta5 0.00205 -0.00185 0.00051
Ta6 0.00034 0.00188 0.00328

Te4 moved by 0.00106 -0.01496 -0.00009
N1 0.00092 -0.00147 -0.00156
N2 -0.00008 -0.00070 -0.00120
N3 -0.00114 -0.00071 -0.00180
N4 -0.00033 -0.00013 -0.00083
Al1 -0.03347 -0.03388 0.00930
Al2 -0.00055 -0.00121 -0.00029
Al3 -0.00081 0.00065 0.00072
Al4 -0.00002 -0.00067 -0.00035
Al5 -0.00009 0.00029 -0.00132
Al6 0.03911 -0.03901 0.01375
Al7 0.00049 -0.00137 -0.00001
Al8 0.00020 0.00116 0.00063
Al9 -0.00016 -0.00101 0.00017
Al10 0.00074 0.00071 -0.00059
Te1 0.00169 0.00008 0.00084
Te2 0.00121 -0.00250 0.00065
Te3 0.00260 0.00220 -0.00822
Te4 0.00058 0.10750 -0.01172
Te5 -0.00254 -0.00314 0.00050
Te6 0.00016 -0.00017 0.00045
Te7 0.00044 0.00093 -0.00136
Te8 0.00144 -0.00175 0.00368
Te9 -0.00398 -0.00538 0.00078
Te10 -0.00205 -0.00479 -0.00265
Te11 -0.00094 0.00443 -0.00139
Te12 0.00024 -0.00060 0.00033
Te13 -0.00078 -0.00023 0.00029
Te14 0.00037 -0.00369 0.00052
Te15 -0.00119 0.00146 -0.00240
Te16 0.00175 0.00223 0.00014
Te17 0.00463 -0.00560 0.00235
Te18 -0.00767 -0.00998 0.00443
Te19 0.00043 0.00069 -0.00135
Te20 -0.00144 -0.00144 0.00118
Te21 0.00380 -0.00527 0.00012
Te22 0.00147 0.00166 -0.00036
Te23 -0.00120 0.00240 -0.00257
Te24 -0.00093 -0.00067 0.00164
Ta1 0.00004 0.00228 -0.00053
Ta2 -0.00172 0.00257 -0.00132
Ta3 -0.00158 0.00534 0.00107
Ta4 0.00000 -0.00760 -0.00066
Ta5 0.00019 -0.00177 0.00086
Ta6 0.00018 -0.00185 -0.00193

Te4 moved by -0.00104 -0.00186 0.01485
N1 0.00077 0.00091 -0.00026
N2 -0.00002 -0.00047 -0.00073
N3 -0.00124 -0.00197 0.00082
N4 -0.00050 0.00060 -0.00036
Al1 -0.02749 -0.02245 0.01473
Al2 -0.00016 -0.00125 -0.00038
Al3 -0.00105 0.00056 0.00027
Al4 0.00004 -0.00124 -0.00011
Al5 -0.00022 0.00004 -0.00165
Al6 0.01643 -0.01686 0.00766
Al7 0.00012 -0.00138 -0.00004
Al8 0.00031 0.00045 0.00080
Al9 -0.00002 -0.00118 -0.00006
Al10 0.00107 0.00091 -0.00139
Te1 0.00116 0.00135 0.00096
Te2 0.00138 -0.00227 0.00049
Te3 0.00367 0.00907 0.04020
Te4 0.01085 0.02643 -0.06232
Te5 -0.00351 -0.00497 0.00017
Te6 -0.00070 0.00076 -0.00077
Te7 0.00031 0.00119 -0.00121
Te8 0.00069 -0.00134 0.00338
Te9 0.00336 0.00130 0.00062
Te10 0.00234 0.00426 -0.00358
Te11 -0.00096 0.00449 -0.00136
Te12 0.00014 -0.00044 0.00060
Te13 -0.00017 0.00092 0.00035
Te14 -0.00016 -0.00300 0.00081
Te15 -0.00171 0.00233 -0.00092
Te16 -0.00174 0.00035 -0.00187
Te17 0.00390 -0.00443 0.00223
Te18 -0.00360 -0.00495 0.00029
Te19 -0.00016 0.00002 -0.00042
Te20 -0.00048 -0.00241 0.00177
Te21 -0.00293 0.00338 0.00049
Te22 0.00051 0.00070 -0.00003
Te23 -0.00130 0.00236 -0.00261
Te24 -0.00084 -0.00063 0.00196
Ta1 -0.00074 0.00166 0.00102
Ta2 -0.00058 0.00004 -0.00117
Ta3 0.00086 0.00161 0.00238
Ta4 0.00348 0.00557 -0.00467
Ta5 0.00160 0.00036 0.00226
Ta6 -0.00272 -0.00037 0.00163

Te4 moved by 0.00104 0.00186 -0.01485
N1 0.00127 0.00043 -0.00185
N2 -0.00029 -0.00062 -0.00074
N3 -0.00239 0.00009 -0.00307
N4 -0.00011 0.00000 -0.00019
Al1 0.02720 0.02237 -0.01498
Al2 -0.00045 -0.00085 -0.00023
Al3 -0.00123 0.00063 0.00082
Al4 -0.00018 -0.00056 -0.00029
Al5 0.00074 0.00003 -0.00148
Al6 -0.01661 0.01527 -0.00855
Al7 0.00045 -0.00066 0.00010
Al8 0.00061 0.00121 0.00071
Al9 -0.00006 -0.00074 0.00008
Al10 0.00010 0.00053 -0.00079
Te1 0.00174 0.00068 0.00089
Te2 0.00124 -0.00274 0.00036
Te3 -0.00287 -0.00429 -0.04095
Te4 -0.00891 -0.02656 0.06401
Te5 0.00468 0.00203 -0.00069
Te6 0.00021 0.00021 0.00069
Te7 0.00040 0.00086 -0.00127
Te8 0.00091 -0.00175 0.00356
Te9 -0.00362 -0.00373 0.00200
Te10 -0.00123 -0.00145 -0.00211
Te11 -0.00100 0.00449 -0.00144
Te12 0.00019 -0.00070 0.00027
Te13 -0.00121 0.00058 -0.00070
Te14 0.00006 -0.00400 0.00043
Te15 -0.00055 0.00095 -0.00284
Te16 0.00183 -0.00342 0.00389
Te17 -0.00390 0.00241 -0.00146
Te18 0.00005 0.00731 0.00169
Te19 0.00043 0.00138 -0.00104
Te20 -0.00137 -0.00098 0.00169
Te21 0.00198 -0.00328 0.00068
Te22 0.00144 0.00249 -0.00016
Te23 -0.00111 0.00240 -0.00254
Te24 -0.00091 -0.00081 0.00153
Ta1 -0.00066 0.00061 -0.00129
Ta2 -0.00081 -0.00064 0.00034
Ta3 -0.00079 0.00147 0.00142
Ta4 0.00076 -0.00697 0.00466
Ta5 0.00065 -0.00400 -0.00089
Ta6 0.00329 0.00034 -0.00027

Te5 moved by 0.01500 0.00004 -0.00001
N1 0.00544 -0.00589 -0.00427
N2 -0.00020 -0.00047 -0.00065
N3 0.00281 0.00593 0.00334
N4 -0.00018 0.00037 -0.00015
Al1 0.00940 -0.00138 0.00259
Al2 -0.00040 -0.00096 -0.00035
Al3 -0.00104 0.00044 0.00040
Al4 -0.00003 -0.00097 -0.00023
Al5 0.00016 0.00005 -0.00171
Al6 -0.00244 -0.00132 -0.00050
Al7 0.00052 -0.00106 0.00004
Al8 -0.00059 0.00062 0.00061
Al9 0.00000 -0.00096 -0.00006
Al10 0.00070 0.00061 -0.00116
Te1 0.00286 0.00032 0.00413
Te2 0.00106 -0.00226 0.00055
Te3 -0.00066 0.00111 -0.00175
Te4 0.00325 0.00379 -0.00235
Te5 -0.09491 -0.00300 -0.00188
Te6 -0.00025 0.00071 -0.00013
Te7 0.00035 0.00105 -0.00121
Te8 0.00015 -0.00166 0.00330
Te9 -0.00393 -0.00131 0.00115
Te10 0.00606 0.00128 -0.00182
Te11 -0.00089 0.00449 -0.00150
Te12 0.00017 -0.00058 0.00051
Te13 0.00090 0.00207 -0.00397
Te14 -0.00029 -0.00375 0.00065
Te15 -0.00067 0.00244 -0.00128
Te16 0.00233 -0.00469 0.00492
Te17 0.01735 0.00003 0.00076
Te18 -0.00152 0.00141 0.00073
Te19 0.00008 0.00074 -0.00069
Te20 -0.00083 -0.00180 0.00173
Te21 -0.00024 0.00017 0.00065
Te22 0.00102 0.00182 -0.00056
Te23 -0.00116 0.00242 -0.00253
Te24 -0.00096 -0.00070 0.00171
Ta1 0.00093 0.00092 0.00141
Ta2 0.02286 -0.01471 -0.00378
Ta3 0.00084 0.00127 0.00337
Ta4 0.00436 -0.00006 0.00039
Ta5 0.02730 0.01299 0.00082
Ta6 0.00028 0.00047 -0.00124

Te5 moved by -0.01500 -0.00004 0.00001
N1 -0.00332 0.00714 0.00220
N2 -0.00011 -0.00063 -0.00082
N3 -0.00656 -0.00792 -0.00559
N4 -0.00043 0.00021 -0.00040
Al1 -0.00944 0.00110 -0.00218
Al2 -0.00021 -0.00114 -0.00026
Al3 -0.00124 0.00076 0.00071
Al4 -0.00012 -0.00082 -0.00019
Al5 0.00036 0.00003 -0.00142
Al6 0.00242 -0.00047 -0.00020
Al7 0.00005 -0.00098 0.00003
Al8 0.00153 0.00108 0.00087
Al9 -0.00008 -0.00095 0.00009
Al10 0.00047 0.00084 -0.00102
Te1 0.00004 0.00169 -0.00227
Te2 0.00156 -0.00275 0.00030
Te3 0.00106 0.00273 -0.00030
Te4 -0.00125 -0.00287 0.00480
Te5 0.09619 0.00268 0.00034
Te6 -0.00025 0.00027 0.00007
Te7 0.00036 0.00099 -0.00126
Te8 0.00144 -0.00144 0.00366
Te9 0.00364 -0.00112 0.00152
Te10 -0.00496 0.00128 -0.00375
Te11 -0.00106 0.00448 -0.00131
Te12 0.00016 -0.00057 0.00038
Te13 -0.00228 -0.00059 0.00361
Te14 0.00019 -0.00326 0.00060
Te15 -0.00156 0.00088 -0.00244
Te16 -0.00226 0.00163 -0.00293
Te17 -0.01735 -0.00195 0.00007
Te18 -0.00196 0.00093 0.00117
Te19 0.00017 0.00063 -0.00073
Te20 -0.00099 -0.00159 0.00177
Te21 -0.00070 -0.00007 0.00052
Te22 0.00092 0.00139 0.00032
Te23 -0.00125 0.00234 -0.00262
Te24 -0.00079 -0.00075 0.00179
Ta1 -0.00230 0.00167 -0.00135
Ta2 -0.02292 0.01297 0.00299
Ta3 -0.00073 0.00185 0.00040
Ta4 -0.00010 -0.00137 -0.00034
Ta5 -0.02654 -0.01784 0.00060
Ta6 0.00021 -0.00048 0.00258

Te5 moved by -0.00106 0.01496 0.00009
N1 -0.00382 0.00570 0.00346
N2 -0.00014 -0.00101 -0.00105
N3 0.00393 0.00288 0.00424
N4 -0.00036 0.00022 -0.00043
Al1 -0.00234 0.01537 -0.03222
Al2 -0.00034 -0.00106 -0.00065
Al3 -0.00099 0.00122 0.00057
Al4 -0.00017 0.00009 -0.00033
Al5 0.00012 0.00024 -0.00126
Al6 0.00038 0.00063 -0.00031
Al7 0.00027 -0.00125 -0.00010
Al8 0.00052 0.00107 0.00141
Al9 -0.00003 -0.00058 0.00029
Al10 0.00072 0.00105 -0.00106
Te1 -0.00075 0.00091 -0.00191
Te2 0.00142 -0.00262 0.00054
Te3 -0.00022 0.00116 -0.00139
Te4 0.00265 0.00208 -0.00173
Te5 0.00478 -0.13650 0.02562
Te6 0.00075 0.00387 0.00145
Te7 0.00036 0.00106 -0.00110
Te8 0.00069 0.00457 0.01021
Te9 -0.00015 -0.00223 0.00291
Te10 -0.00041 0.00094 -0.00241
Te11 -0.00100 0.00447 -0.00153
Te12 0.00003 -0.00054 0.00083
Te13 0.00167 0.00040 -0.00297
Te14 -0.00004 -0.00364 0.00108
Te15 -0.00084 0.00367 0.00179
Te16 -0.00191 0.00076 -0.00234
Te17 -0.00066 -0.00416 0.00071
Te18 -0.00191 0.00182 0.00094
Te19 0.00016 0.00062 -0.00066
Te20 -0.00075 -0.00172 0.00121
Te21 -0.00036 -0.00030 0.00063
Te22 0.00095 0.01591 -0.00556
Te23 -0.00130 0.00226 -0.00258
Te24 -0.00072 -0.00073 0.00192
Ta1 -0.00320 0.04256 0.01367
Ta2 -0.01020 0.01990 -0.00663
Ta3 -0.00151 0.00192 -0.00007
Ta4 0.00172 -0.00042 0.00282
Ta5 0.01093 0.01893 -0.00753
Ta6 0.00207 0.00051 -0.00050

Te5 moved by 0.00106 -0.01496 -0.00009
N1 0.00590 -0.00441 -0.00565
N2 -0.00017 -0.00007 -0.00043
N3 -0.00756 -0.00473 -0.00655
N4 -0.00025 0.00038 -0.00015
Al1 0.00223 -0.01525 0.03154
Al2 -0.00027 -0.00104 0.00003
Al3 -0.00128 -0.00003 0.00054
Al4 0.00002 -0.00186 -0.00006
Al5 0.00039 -0.00017 -0.00186
Al6 -0.00040 -0.00240 -0.00029
Al7 0.00030 -0.00080 0.00018
Al8 0.00042 0.00060 0.00014
Al9 -0.00004 -0.00133 -0.00026
Al10 0.00046 0.00040 -0.00111
Te1 0.00364 0.00114 0.00376
Te2 0.00120 -0.00239 0.00031
Te3 0.00061 0.00266 -0.00069
Te4 -0.00059 -0.00111 0.00411
Te5 -0.00384 0.13734 -0.02447
Te6 -0.00127 -0.00303 -0.00157
Te7 0.00035 0.00099 -0.00138
Te8 0.00088 -0.00748 -0.00308
Te9 -0.00014 -0.00022 -0.00027
Te10 0.00152 0.00185 -0.00334
Te11 -0.00096 0.00450 -0.00127
Te12 0.00030 -0.00060 0.00006
Te13 -0.00303 0.00113 0.00259
Te14 -0.00006 -0.00337 0.00016
Te15 -0.00142 -0.00049 -0.00572
Te16 0.00193 -0.00377 0.00424
Te17 0.00058 0.00218 -0.00002
Te18 -0.00158 0.00053 0.00096
Te19 0.00008 0.00075 -0.00076
Te20 -0.00107 -0.00168 0.00226
Te21 -0.00057 0.00040 0.00052
Te22 0.00102 -0.01314 0.00556
Te23 -0.00111 0.00250 -0.00257
Te24 -0.00102 -0.00071 0.00158
Ta1 0.00183 -0.04289 -0.01532
Ta2 0.00961 -0.02112 0.00615
Ta3 0.00160 0.00119 0.00388
Ta4 0.00254 -0.00100 -0.00279
Ta5 -0.00922 -0.02288 0.00918
Ta6 -0.00158 -0.00054 0.00184

Te5 moved by -0.00104 -0.00186 0.01485
N1 -0.00393 0.00227 -0.00090
N2 -0.00004 0.00005 -0.00093
N3 0.00425 0.00149 -0.00118
N4 -0.00034 0.00027 -0.00038
Al1 0.00268 -0.03625 0.07415
Al2 -0.00032 -0.00123 -0.00054
Al3 -0.00151 -0.00114 0.00134
Al4 -0.00018 -0.00070 0.00008
Al5 0.00031 -0.00032 -0.00172
Al6 0.00009 -0.00128 0.00049
Al7 0.00030 -0.00122 0.00000
Al8 0.00074 0.00126 0.00293
Al9 0.00001 -0.00110 0.00035
Al10 0.00052 0.00041 -0.00110
Te1 0.00639 0.00055 0.00732
Te2 0.00112 -0.00237 0.00054
Te3 0.00030 0.00219 -0.00060
Te4 0.00031 -0.00076 0.00216
Te5 0.00651 0.04049 -0.13910
Te6 -0.00062 0.00001 -0.00001
Te7 0.00034 0.00112 -0.00117
Te8 0.00081 0.00192 0.00563
Te9 -0.00022 0.00245 0.01204
Te10 0.00040 0.00125 -0.00310
Te11 -0.00094 0.00459 -0.00093
Te12 0.00017 -0.00053 0.00053
Te13 -0.00711 -0.00097 0.00804
Te14 0.00017 -0.00326 0.00068
Te15 -0.00008 0.00273 -0.00439
Te16 0.00018 -0.00277 0.00107
Te17 -0.00168 0.00031 -0.00089
Te18 -0.00180 0.00135 0.00098
Te19 0.00011 0.00091 -0.00068
Te20 -0.00073 -0.00169 0.00131
Te21 -0.00041 -0.00002 0.00072
Te22 0.00073 -0.00968 -0.00015
Te23 -0.00105 0.00262 -0.00267
Te24 -0.00089 -0.00062 0.00185
Ta1 -0.00239 0.01494 0.02257
Ta2 -0.00317 -0.00488 0.00630
Ta3 0.00146 0.00092 0.00295
Ta4 0.00174 -0.00181 -0.00397
Ta5 -0.00091 -0.00997 0.00913
Ta6 -0.00133 -0.00154 0.00126

Te5 moved by 0.00104 0.00186 -0.01485
N1 0.00597 -0.00093 -0.00118
N2 -0.00027 -0.00113 -0.00053
N3 -0.00787 -0.00336 -0.00106
N4 -0.00028 0.00031 -0.00017
Al1 -0.00304 0.03876 -0.07777
Al2 -0.00028 -0.00086 -0.00008
Al3 -0.00078 0.00231 -0.00020
Al4 0.00002 -0.00108 -0.00049
Al5 0.00020 0.00039 -0.00140
Al6 -0.00012 -0.00052 -0.00109
Al7 0.00026 -0.00083 0.00007
Al8 0.00020 0.00047 -0.00136
Al9 -0.00009 -0.00082 -0.00033
Al10 0.00066 0.00102 -0.00108
Te1 -0.00334 0.00146 -0.00532
Te2 0.00150 -0.00265 0.00031
Te3 0.00011 0.00165 -0.00145
Te4 0.00169 0.00170 0.00025
Te5 -0.00484 -0.04519 0.14232
Te6 0.00013 0.00101 0.00001
Te7 0.00037 0.00092 -0.00131
Te8 0.00077 -0.00494 0.00135
Te9 -0.00007 -0.00504 -0.00973
Te10 0.00068 0.00150 -0.00264
Te11 -0.00101 0.00438 -0.00186
Te12 0.00016 -0.00061 0.00035
Te13 0.00552 0.00241 -0.00819
Te14 -0.00026 -0.00376 0.00057
Te15 -0.00218 0.00049 0.00072
Te16 -0.00009 -0.00028 0.00090
Te17 0.00162 -0.00226 0.00159
Te18 -0.00169 0.00099 0.00093
Te19 0.00013 0.00046 -0.00074
Te20 -0.00110 -0.00172 0.00218
Te21 -0.00053 0.00011 0.00045
Te22 0.00122 0.01274 -0.00013
Te23 -0.00135 0.00214 -0.00248
Te24 -0.00086 -0.00082 0.00165
Ta1 0.00101 -0.01308 -0.02315
Ta2 0.00174 0.00428 -0.00712
Ta3 -0.00140 0.00221 0.00083
Ta4 0.00252 0.00038 0.00404
Ta5 0.00308 0.00625 -0.00774
Ta6 0.00184 0.00155 0.00009

Te6 moved by 0.01500 0.00004 -0.00001
N1 0.00367 0.00534 0.00734
N2 -0.00035 -0.00069 -0.00092
N3 -0.00236 -0.00138 -0.00781
N4 -0.00017 0.00037 -0.00047
Al1 0.00057 0.00024 -0.00005
Al2 -0.00004 -0.00131 0.00000
Al3 -0.00054 0.00042 0.00064
Al4 -0.00016 -0.00099 -0.00009
Al5 0.00045 -0.00001 -0.00143
Al6 -0.00055 -0.00040 0.00040
Al7 -0.00064 -0.00101 0.00004
Al8 0.00027 0.00077 0.00091
Al9 -0.00005 -0.00083 0.00006
Al10 0.00026 0.00086 -0.00089
Te1 0.00058 0.00085 0.00087
Te2 0.00438 0.00036 -0.00498
Te3 0.00084 0.00309 -0.00202
Te4 0.00027 -0.00004 0.00064
Te5 0.00060 -0.00040 -0.00053
Te6 -0.09202 -0.01642 -0.00048
Te7 -0.00024 0.00103 -0.00126
Te8 0.00059 -0.00133 0.00358
Te9 0.00125 -0.00004 0.00113
Te10 0.00034 0.00187 -0.00325
Te11 -0.00112 0.00449 -0.00146
Te12 0.00022 -0.00055 0.00043
Te13 -0.00101 0.00100 -0.00015
Te14 0.00272 -0.00519 0.00581
Te15 -0.00079 0.00056 0.00126
Te16 0.00159 0.00308 -0.00012
Te17 0.00079 -0.00097 -0.00014
Te18 0.01985 0.00327 -0.00006
Te19 0.00011 0.00074 -0.00067
Te20 -0.00059 -0.00190 0.00195
Te21 0.00878 0.00163 -0.00008
Te22 -0.00328 0.00075 -0.00045
Te23 -0.00106 0.00224 -0.00258
Te24 -0.00047 -0.00074 0.00165
Ta1 0.00977 -0.00053 -0.00688
Ta2 -0.00071 -0.00222 -0.00436
Ta3 0.02697 0.02618 0.01102
Ta4 0.00270 -0.00216 0.00178
Ta5 -0.00114 -0.00305 0.00371
Ta6 0.01972 -0.01695 -0.00211

Te6 moved by -0.01500 -0.00004 0.00001
N1 -0.00170 -0.00380 -0.00926
N2 0.00004 -0.00042 -0.00056
N3 -0.00128 -0.00048 0.00563
N4 -0.00043 0.00023 -0.00009
Al1 -0.00060 -0.00026 0.00011
Al2 -0.00054 -0.00085 -0.00062
Al3 -0.00177 0.00077 0.00048
Al4 0.00001 -0.00083 -0.00031
Al5 0.00009 0.00008 -0.00168
Al6 0.00047 -0.00144 -0.00099
Al7 0.00118 -0.00109 0.00001
Al8 0.00068 0.00092 0.00061
Al9 -0.00001 -0.00110 -0.00006
Al10 0.00089 0.00059 -0.00129
Te1 0.00231 0.00118 0.00098
Te2 -0.00175 -0.00534 0.00582
Te3 -0.00041 0.00084 0.00001
Te4 0.00172 0.00089 0.00178
Te5 0.00061 -0.00245 -0.00002
Te6 0.09117 0.01424 -0.00001
Te7 0.00095 0.00101 -0.00124
Te8 0.00100 -0.00175 0.00336
Te9 -0.00158 -0.00241 0.00146
Te10 0.00075 0.00085 -0.00248
Te11 -0.00083 0.00447 -0.00135
Te12 0.00011 -0.00059 0.00045
Te13 -0.00034 0.00047 -0.00026
Te14 -0.00274 -0.00182 -0.00449
Te15 -0.00160 0.00270 -0.00480
Te16 -0.00143 -0.00608 0.00209
Te17 -0.00084 -0.00095 0.00084
Te18 -0.02342 -0.00088 0.00201
Te19 0.00014 0.00064 -0.00075
Te20 -0.00126 -0.00148 0.00155
Te21 -0.00968 -0.00129 0.00115
Te22 0.00532 0.00235 0.00017
Te23 -0.00135 0.00251 -0.00257
Te24 -0.00127 -0.00070 0.00186
Ta1 -0.01120 0.00254 0.00594
Ta2 -0.00040 0.00156 0.00345
Ta3 -0.02471 -0.02129 -0.00687
Ta4 0.00145 0.00059 -0.00152
Ta5 0.00321 -0.00061 -0.00244
Ta6 -0.02098 0.01848 0.00389

Te6 moved by -0.00106 0.01496 0.00009
N1 0.00572 0.00419 0.00541
N2 -0.00012 -0.00112 -0.00125
N3 -0.00588 0.00228 0.00593
N4 -0.00031 0.00017 -0.00048
Al1 0.00124 0.00135 -0.00090
Al2 -0.00056 -0.00234 -0.00227
Al3 -0.00146 0.00056 0.00125
Al4 0.00002 -0.00106 -0.00031
Al5 0.00076 0.00048 -0.00081
Al6 -0.00117 0.00005 0.00098
Al7 0.00044 -0.00103 -0.00052
Al8 0.00065 0.00132 0.00089
Al9 -0.00011 -0.00111 -0.00035
Al10 0.00016 0.00125 -0.00048
Te1 0.00111 0.00081 0.00075
Te2 0.00382 -0.00132 -0.00215
Te3 0.00073 0.00247 -0.00143
Te4 0.00037 0.00106 0.00156
Te5 0.00082 0.00197 -0.00032
Te6 -0.00862 -0.11830 -0.03978
Te7 0.00048 0.00292 0.00238
Te8 0.00084 -0.00159 0.00367
Te9 -0.00008 0.02310 0.00363
Te10 0.00091 0.00160 -0.00357
Te11 -0.00101 0.00453 -0.00169
Te12 0.00015 -0.00030 0.00084
Te13 0.00014 0.00016 -0.00090
Te14 -0.00266 -0.00239 -0.00271
Te15 -0.00314 -0.00231 0.00355
Te16 0.00423 0.00744 -0.00142
Te17 -0.00011 -0.00131 -0.00002
Te18 -0.00420 -0.00197 0.00070
Te19 0.00022 0.00084 -0.00069
Te20 -0.00107 -0.00157 0.00209
Te21 -0.00150 0.00076 -0.00063
Te22 0.00166 -0.00344 -0.00519
Te23 -0.00118 0.00224 -0.00263
Te24 -0.00093 -0.00075 0.00171
Ta1 -0.00136 0.02702 0.02834
Ta2 0.00197 -0.00034 -0.00232
Ta3 0.01471 0.03294 0.00333
Ta4 0.00289 -0.00383 0.00553
Ta5 -0.00218 -0.00162 -0.00220
Ta6 -0.00641 0.02620 0.00249

Te6 moved by 0.00106 -0.01496 -0.00009
N1 -0.00364 -0.00284 -0.00754
N2 -0.00019 0.00004 -0.00018
N3 0.00214 -0.00408 -0.00812
N4 -0.00030 0.00044 -0.00005
Al1 -0.00127 -0.00126 0.00101
Al2 -0.00004 0.00020 0.00164
Al3 -0.00083 0.00062 -0.00018
Al4 -0.00017 -0.00075 -0.00010
Al5 -0.00026 -0.00042 -0.00234
Al6 0.00111 -0.00184 -0.00154
Al7 0.00012 -0.00106 0.00058
Al8 0.00029 0.00033 0.00062
Al9 0.00005 -0.00083 0.00036
Al10 0.00102 0.00019 -0.00172
Te1 0.00180 0.00124 0.00112
Te2 -0.00122 -0.00370 0.00303
Te3 -0.00030 0.00144 -0.00060
Te4 0.00161 -0.00023 0.00087
Te5 0.00041 -0.00483 -0.00024
Te6 0.00840 0.11680 0.03818
Te7 0.00023 -0.00088 -0.00490
Te8 0.00075 -0.00149 0.00328
Te9 -0.00017 -0.02475 -0.00103
Te10 0.00019 0.00115 -0.00216
Te11 -0.00094 0.00444 -0.00110
Te12 0.00017 -0.00084 0.00005
Te13 -0.00153 0.00135 0.00055
Te14 0.00258 -0.00463 0.00398
Te15 0.00091 0.00551 -0.00757
Te16 -0.00428 -0.01068 0.00343
Te17 0.00007 -0.00065 0.00072
Te18 0.00071 0.00439 0.00125
Te19 0.00003 0.00054 -0.00071
Te20 -0.00076 -0.00182 0.00140
Te21 0.00055 -0.00074 0.00182
Te22 0.00035 0.00670 0.00503
Te23 -0.00123 0.00252 -0.00251
Te24 -0.00082 -0.00068 0.00179
Ta1 -0.00008 -0.02395 -0.02752
Ta2 -0.00338 -0.00029 0.00153
Ta3 -0.01376 -0.02943 0.00063
Ta4 0.00136 0.00232 -0.00538
Ta5 0.00442 -0.00204 0.00354
Ta6 0.00591 -0.02552 -0.00092

Te6 moved by -0.00104 -0.00186 0.01485
N1 0.00118 0.00102 0.00215
N2 -0.00006 0.00024 -0.00059
N3 0.00021 -0.00308 -0.00030
N4 -0.00032 0.00060 -0.00059
Al1 -0.00099 -0.00017 0.00147
Al2 -0.00010 -0.00224 0.00240
Al3 -0.00089 0.00054 -0.00043
Al4 -0.00030 -0.00098 0.00012
Al5 0.00049 0.00057 -0.00082
Al6 0.00104 -0.00100 -0.00050
Al7 0.00020 -0.00310 0.00064
Al8 0.00029 -0.00018 0.00069
Al9 0.00010 -0.00115 0.00092
Al10 0.00031 0.00109 -0.00022
Te1 0.00193 0.00128 0.00129
Te2 -0.00455 -0.00666 0.00814
Te3 -0.00014 0.00245 -0.00015
Te4 0.00095 -0.00010 0.00041
Te5 0.00048 -0.00043 -0.00006
Te6 0.00789 -0.02231 -0.10851
Te7 0.00047 0.00512 0.00313
Te8 0.00095 -0.00144 0.00338
Te9 0.00000 -0.00677 -0.00303
Te10 0.00047 0.00037 -0.00245
Te11 -0.00074 0.00446 -0.00131
Te12 0.00011 -0.00058 0.00008
Te13 -0.00153 0.00162 0.00081
Te14 0.00567 -0.00651 0.00756
Te15 -0.00195 -0.00323 0.01166
Te16 -0.00272 -0.00897 0.00083
Te17 -0.00020 -0.00050 -0.00024
Te18 -0.00236 0.00172 0.00177
Te19 0.00017 0.00066 -0.00091
Te20 -0.00059 -0.00158 0.00089
Te21 -0.00049 -0.00160 0.00057
Te22 0.00116 0.01090 0.00757
Te23 -0.00135 0.00252 -0.00272
Te24 -0.00095 -0.00033 0.00190
Ta1 -0.00103 0.03168 0.05338
Ta2 -0.00167 0.00110 0.00205
Ta3 0.00564 0.00171 0.00625
Ta4 0.00033 0.00109 -0.00286
Ta5 0.00345 -0.00132 0.00349
Ta6 -0.01054 0.00350 0.00216

Te6 moved by 0.00104 0.00186 -0.01485
N1 0.00077 0.00029 -0.00430
N2 -0.00025 -0.00129 -0.00086
N3 -0.00379 0.00112 -0.00199
N4 -0.00029 0.00001 0.00004
Al1 0.00091 0.00019 -0.00133
Al2 -0.00052 0.00013 -0.00312
Al3 -0.00139 0.00064 0.00149
Al4 0.00015 -0.00083 -0.00051
Al5 0.00003 -0.00050 -0.00235
Al6 -0.00106 -0.00078 -0.00012
Al7 0.00038 0.00106 -0.00060
Al8 0.00065 0.00181 0.00083
Al9 -0.00018 -0.00078 -0.00089
Al10 0.00085 0.00035 -0.00199
Te1 0.00099 0.00077 0.00058
Te2 0.00729 0.00173 -0.00742
Te3 0.00056 0.00143 -0.00186
Te4 0.00103 0.00097 0.00201
Te5 0.00074 -0.00240 -0.00045
Te6 -0.00815 0.02223 0.10629
Te7 0.00024 -0.00321 -0.00575
Te8 0.00063 -0.00163 0.00356
Te9 -0.00028 0.00405 0.00560
Te10 0.00061 0.00234 -0.00324
Te11 -0.00121 0.00450 -0.00148
Te12 0.00022 -0.00056 0.00079
Te13 0.00012 -0.00009 -0.00115
Te14 -0.00587 -0.00045 -0.00642
Te15 -0.00046 0.00609 -0.01481
Te16 0.00279 0.00578 0.00111
Te17 0.00016 -0.00144 0.00093
Te18 -0.00107 0.00065 0.00019
Te19 0.00007 0.00072 -0.00050
Te20 -0.00122 -0.00181 0.00258
Te21 -0.00043 0.00162 0.00062
Te22 0.00087 -0.00735 -0.00748
Te23 -0.00105 0.00223 -0.00242
Te24 -0.00080 -0.00111 0.00159
Ta1 -0.00040 -0.02771 -0.05178
Ta2 0.00022 -0.00167 -0.00279
Ta3 -0.00552 0.00130 -0.00251
Ta4 0.00384 -0.00254 0.00291
Ta5 -0.00112 -0.00230 -0.00206
Ta6 0.01095 -0.00356 -0.00094

Te7 moved by 0.01500 0.00004 -0.00001
N1 0.00093 0.00056 -0.00089
N2 0.00158 0.00103 0.00492
N3 -0.00189 -0.00083 -0.00117
N4 0.00138 -0.00069 -0.00560
Al1 -0.00010 0.00000 -0.00003
Al2 0.00666 0.00102 -0.00070
Al3 -0.00094 -0.00153 -0.00036
Al4 -0.00037 -0.00260 0.00045
Al5 0.03818 0.01219 0.03656
Al6 0.00021 -0.00095 -0.00038
Al7 -0.00164 -0.00089 0.00006
Al8 0.00098 0.00200 0.00198
Al9 0.00034 0.00134 -0.00103
Al10 0.02558 -0.01158 -0.03057
Te1 0.00176 0.00113 0.00104
Te2 0.00386 0.00254 0.00045
Te3 0.00023 0.00197 -0.00105
Te4 0.00103 0.00037 0.00118
Te5 0.00061 -0.00144 -0.00029
Te6 -0.00084 0.00056 0.00003
Te7 -0.10607 -0.00199 -0.00863
Te8 0.00064 -0.00145 0.00327
Te9 -0.00007 -0.00121 0.00130
Te10 0.00056 0.00132 -0.00286
Te11 0.00013 0.00703 -0.00061
Te12 -0.00106 -0.00040 0.00037
Te13 -0.00080 0.00082 -0.00009
Te14 0.00236 -0.00867 -0.00020
Te15 -0.00119 0.00159 -0.00201
Te16 0.00027 -0.00107 0.00018
Te17 -0.00002 -0.00099 0.00036
Te18 -0.00206 0.00119 0.00110
Te19 0.02845 0.00121 -0.00074
Te20 -0.00109 -0.00189 0.00179
Te21 -0.00038 0.00004 0.00069
Te22 0.00100 0.00160 -0.00007
Te23 0.00002 -0.00058 -0.00290
Te24 -0.00045 -0.00080 0.00170
Ta1 -0.00090 0.00125 -0.00004
Ta2 -0.00061 -0.00025 -0.00051
Ta3 0.00011 0.00149 0.00084
Ta4 0.00219 -0.00070 0.00006
Ta5 0.00110 -0.00184 0.00056
Ta6 0.00030 0.00010 0.00184

Te7 moved by -0.01500 -0.00004 0.00001
N1 0.00109 0.00078 -0.00120
N2 -0.00187 -0.00213 -0.00642
N3 -0.00174 -0.00107 -0.00108
N4 -0.00202 0.00128 0.00504
Al1 0.00003 0.00000 0.00010
Al2 -0.00730 -0.00355 0.00018
Al3 -0.00133 0.00271 0.00146
Al4 0.00024 0.00080 -0.00084
Al5 -0.03915 -0.01296 -0.04155
Al6 -0.00024 -0.00084 -0.00022
Al7 0.00221 -0.00116 0.00000
Al8 -0.00005 -0.00035 -0.00047
Al9 -0.00042 -0.00327 0.00105
Al10 -0.02356 0.01224 0.02709
Te1 0.00114 0.00090 0.00082
Te2 -0.00121 -0.00751 0.00041
Te3 0.00017 0.00187 -0.00101
Te4 0.00096 0.00052 0.00127
Te5 0.00061 -0.00144 -0.00026
Te6 0.00035 0.00039 -0.00015
Te7 0.10734 0.00618 0.00933
Te8 0.00094 -0.00162 0.00366
Te9 -0.00022 -0.00124 0.00131
Te10 0.00052 0.00141 -0.00284
Te11 -0.00204 0.00190 -0.00219
Te12 0.00138 -0.00077 0.00053
Te13 -0.00059 0.00068 -0.00027
Te14 -0.00246 0.00170 0.00146
Te15 -0.00105 0.00170 -0.00175
Te16 -0.00017 -0.00201 0.00181
Te17 -0.00002 -0.00096 0.00035
Te18 -0.00142 0.00116 0.00080
Te19 -0.02811 0.00009 -0.00073
Te20 -0.00073 -0.00151 0.00170
Te21 -0.00056 0.00005 0.00047
Te22 0.00095 0.00159 -0.00012
Te23 -0.00248 0.00536 -0.00225
Te24 -0.00130 -0.00065 0.00179
Ta1 -0.00049 0.00101 -0.00021
Ta2 -0.00078 -0.00033 -0.00033
Ta3 -0.00003 0.00163 0.00296
Ta4 0.00206 -0.00070 0.00002
Ta5 0.00115 -0.00176 0.00078
Ta6 0.00019 -0.00010 -0.00048

Te7 moved by -0.00106 0.01496 0.00009
N1 0.00096 0.00079 -0.00074
N2 0.00035 -0.00351 0.00153
N3 -0.00170 -0.00093 -0.00081
N4 -0.00148 -0.00195 0.00304
Al1 0.00000 -0.00012 -0.00001
Al2 0.00174 0.07509 -0.02674
Al3 -0.00122 0.00112 -0.00190
Al4 -0.00116 0.00196 -0.00013
Al5 0.00964 0.01054 0.00717
Al6 -0.00015 -0.00135 -0.00065
Al7 0.00063 0.00119 0.00058
Al8 0.00024 0.00065 -0.00059
Al9 0.00099 0.00147 0.00007
Al10 -0.01113 0.01396 0.01399
Te1 0.00160 0.00119 0.00161
Te2 0.00355 0.00116 0.00027
Te3 0.00017 0.00181 -0.00109
Te4 0.00103 0.00055 0.00141
Te5 0.00064 -0.00140 -0.00016
Te6 -0.00020 0.00238 0.00445
Te7 0.00378 -0.12942 -0.01112
Te8 0.00098 -0.00182 0.00370
Te9 -0.00010 -0.00120 0.00134
Te10 0.00060 0.00138 -0.00283
Te11 0.00093 0.01101 0.00322
Te12 0.00049 0.00194 -0.00321
Te13 -0.00087 0.00088 0.00052
Te14 -0.00334 0.00198 0.00118
Te15 -0.00115 0.00180 -0.00198
Te16 0.00060 -0.00112 -0.00003
Te17 0.00000 -0.00101 0.00044
Te18 -0.00165 0.00124 0.00089
Te19 -0.00227 -0.00215 -0.00057
Te20 -0.00108 -0.00201 0.00166
Te21 -0.00049 0.00046 0.00144
Te22 0.00097 0.00157 -0.00011
Te23 -0.00315 0.01328 0.00211
Te24 -0.00082 -0.00139 0.00152
Ta1 -0.00053 0.00171 0.00031
Ta2 -0.00061 -0.00053 -0.00098
Ta3 -0.00028 0.00150 0.00122
Ta4 0.00213 -0.00067 0.00028
Ta5 0.00103 -0.00200 0.00014
Ta6 0.00033 -0.00005 -0.00045

Te7 moved by 0.00106 -0.01496 -0.00009
N1 0.00107 0.00055 -0.00134
N2 -0.00062 0.00244 -0.00290
N3 -0.00193 -0.00096 -0.00142
N4 0.00083 0.00255 -0.00350
Al1 -0.00006 0.00011 0.00009
Al2 -0.00214 -0.07267 0.02460
Al3 -0.00105 0.00002 0.00299
Al4 0.00101 -0.00371 -0.00027
Al5 -0.00916 -0.01031 -0.01034
Al6 0.00012 -0.00045 0.00004
Al7 -0.00006 -0.00318 -0.00051
Al8 0.00068 0.00099 0.00208
Al9 -0.00105 -0.00335 -0.00006
Al10 0.01283 -0.01259 -0.01672
Te1 0.00130 0.00084 0.00025
Te2 -0.00087 -0.00609 0.00059
Te3 0.00023 0.00204 -0.00096
Te4 0.00095 0.00034 0.00104
Te5 0.00058 -0.00147 -0.00038
Te6 -0.00030 -0.00140 -0.00446
Te7 -0.00374 0.12688 0.01071
Te8 0.00061 -0.00126 0.00325
Te9 -0.00019 -0.00124 0.00126
Te10 0.00048 0.00135 -0.00287
Te11 -0.00297 -0.00219 -0.00612
Te12 -0.00016 -0.00306 0.00401
Te13 -0.00051 0.00063 -0.00087
Te14 0.00316 -0.00886 0.00010
Te15 -0.00109 0.00149 -0.00178
Te16 -0.00051 -0.00194 0.00201
Te17 -0.00005 -0.00094 0.00026
Te18 -0.00183 0.00112 0.00101
Te19 0.00253 0.00350 -0.00081
Te20 -0.00075 -0.00139 0.00183
Te21 -0.00044 -0.00036 -0.00027
Te22 0.00098 0.00161 -0.00008
Te23 0.00080 -0.00877 -0.00734
Te24 -0.00093 -0.00007 0.00197
Ta1 -0.00085 0.00059 -0.00053
Ta2 -0.00078 -0.00006 0.00013
Ta3 0.00033 0.00160 0.00256
Ta4 0.00212 -0.00074 -0.00020
Ta5 0.00121 -0.00162 0.00119
Ta6 0.00020 0.00002 0.00177

Te7 moved by -0.00104 -0.00186 0.01485
N1 0.00107 0.00079 -0.00058
N2 0.00441 0.00299 0.00567
N3 -0.00169 -0.00098 -0.00062
N4 -0.00490 0.00254 0.00685
Al1 0.00001 -0.00025 0.00004
Al2 -0.00119 -0.03773 0.01850
Al3 -0.00040 -0.00286 0.00088
Al4 0.00119 0.00065 -0.00100
Al5 0.03089 0.00996 0.03378
Al6 -0.00002 -0.00125 -0.00045
Al7 0.00043 -0.00132 0.00192
Al8 -0.00045 -0.00109 -0.00100
Al9 -0.00083 0.00064 -0.00137
Al10 -0.02403 0.01386 0.03385
Te1 0.00146 0.00192 0.00163
Te2 0.00238 -0.00049 -0.00021
Te3 0.00013 0.00178 -0.00102
Te4 0.00099 0.00056 0.00126
Te5 0.00063 -0.00130 -0.00020
Te6 -0.00023 0.00386 0.00431
Te7 -0.00077 0.00675 -0.10375
Te8 0.00116 -0.00160 0.00389
Te9 -0.00012 -0.00103 0.00107
Te10 0.00056 0.00147 -0.00285
Te11 -0.00110 0.00457 -0.00244
Te12 -0.00006 -0.00507 0.00432
Te13 -0.00062 0.00111 0.00015
Te14 -0.00157 -0.00070 0.00013
Te15 -0.00110 0.00179 -0.00226
Te16 -0.00070 -0.00217 0.00314
Te17 -0.00008 -0.00102 0.00038
Te18 -0.00168 0.00092 0.00038
Te19 -0.00246 0.00073 -0.00554
Te20 -0.00121 -0.00163 0.00217
Te21 -0.00048 0.00056 0.00099
Te22 0.00105 0.00182 0.00008
Te23 -0.00163 0.00276 -0.00366
Te24 -0.00094 -0.00096 0.00117
Ta1 -0.00056 0.00211 0.00045
Ta2 -0.00065 -0.00055 -0.00101
Ta3 -0.00088 0.00096 0.00111
Ta4 0.00222 -0.00054 0.00035
Ta5 0.00095 -0.00195 0.00019
Ta6 0.00081 -0.00063 -0.00067

Te7 moved by 0.00104 0.00186 -0.01485
N1 0.00096 0.00055 -0.00150
N2 -0.00479 -0.00411 -0.00721
N3 -0.00194 -0.00091 -0.00161
N4 0.00436 -0.00198 -0.00749
Al1 -0.00008 0.00024 0.00004
Al2 0.00060 0.03612 -0.01881
Al3 -0.00188 0.00405 0.00019
Al4 -0.00133 -0.00245 0.00058
Al5 -0.03142 -0.01043 -0.03730
Al6 -0.00001 -0.00055 -0.00015
Al7 0.00013 -0.00071 -0.00186
Al8 0.00139 0.00275 0.00251
Al9 0.00075 -0.00256 0.00136
Al10 0.02641 -0.01325 -0.03683
Te1 0.00144 0.00011 0.00023
Te2 0.00024 -0.00455 0.00105
Te3 0.00028 0.00207 -0.00103
Te4 0.00100 0.00033 0.00120
Te5 0.00059 -0.00157 -0.00035
Te6 -0.00027 -0.00282 -0.00435
Te7 0.00133 -0.00394 0.10234
Te8 0.00041 -0.00148 0.00305
Te9 -0.00017 -0.00142 0.00154
Te10 0.00053 0.00126 -0.00285
Te11 -0.00082 0.00442 -0.00035
Te12 0.00039 0.00401 -0.00353
Te13 -0.00077 0.00039 -0.00050
Te14 0.00151 -0.00636 0.00109
Te15 -0.00113 0.00151 -0.00148
Te16 0.00076 -0.00093 -0.00108
Te17 0.00004 -0.00092 0.00032
Te18 -0.00180 0.00143 0.00152
Te19 0.00267 0.00068 0.00415
Te20 -0.00062 -0.00177 0.00132
Te21 -0.00046 -0.00046 0.00017
Te22 0.00090 0.00136 -0.00028
Te23 -0.00081 0.00203 -0.00149
Te24 -0.00081 -0.00048 0.00233
Ta1 -0.00083 0.00021 -0.00067
Ta2 -0.00074 -0.00003 0.00017
Ta3 0.00092 0.00212 0.00269
Ta4 0.00203 -0.00087 -0.00027
Ta5 0.00128 -0.00167 0.00114
Ta6 -0.00028 0.00059 0.00203

Te8 moved by 0.01500 0.00004 -0.00001
N1 0.00104 0.00033 -0.00110
N2 -0.00026 -0.00153 0.00042
N3 -0.00190 -0.00182 -0.00111
N4 -0.00478 -0.00135 0.00360
Al1 -0.00045 -0.00027 0.00029
Al2 -0.00015 -0.00099 -0.00004
Al3 -0.00233 0.00131 0.00080
Al4 0.00582 -0.00299 0.00017
Al5 0.00029 0.00013 -0.00200
Al6 0.00049 -0.00125 -0.00035
Al7 0.00100 -0.00039 -0.00144
Al8 0.00798 0.00513 0.00003
Al9 0.00043 -0.00134 -0.00316
Al10 -0.00034 0.00096 -0.00192
Te1 0.00334 -0.00241 0.00156
Te2 0.00130 -0.00248 0.00065
Te3 0.00401 0.00119 0.00149
Te4 0.00123 -0.00019 0.00104
Te5 -0.00003 -0.00155 -0.00028
Te6 -0.00045 0.00051 0.00011
Te7 0.00020 0.00120 -0.00085
Te8 -0.10744 0.00876 -0.00254
Te9 0.00000 -0.00122 0.00129
Te10 0.00050 0.00086 -0.00245
Te11 -0.00078 0.00434 -0.00154
Te12 0.00128 -0.00100 -0.00084
Te13 0.00109 0.00236 -0.00155
Te14 0.00008 -0.00343 0.00148
Te15 -0.00090 -0.00027 -0.00046
Te16 -0.00006 -0.00160 0.00072
Te17 -0.00004 -0.00076 0.00087
Te18 -0.00173 0.00098 0.00090
Te19 -0.00003 0.00060 -0.00064
Te20 0.08764 -0.01097 -0.00151
Te21 -0.00051 0.00001 0.00061
Te22 0.00107 0.00171 -0.00021
Te23 -0.00125 0.00218 -0.00241
Te24 0.00108 0.00103 0.00706
Ta1 -0.00061 0.00213 -0.00037
Ta2 -0.00132 0.00069 0.00061
Ta3 0.00014 0.00177 0.00165
Ta4 0.00357 0.00098 0.00022
Ta5 0.00148 -0.00156 0.00127
Ta6 0.00028 0.00019 -0.00006

Te8 moved by -0.01500 -0.00004 0.00001
N1 0.00100 0.00099 -0.00100
N2 -0.00002 0.00043 -0.00188
N3 -0.00174 -0.00008 -0.00112
N4 0.00414 0.00197 -0.00421
Al1 0.00038 0.00026 -0.00019
Al2 -0.00047 -0.00113 -0.00056
Al3 0.00004 -0.00013 0.00029
Al4 -0.00598 0.00115 -0.00094
Al5 0.00023 -0.00006 -0.00112
Al6 -0.00051 -0.00056 -0.00026
Al7 -0.00043 -0.00164 0.00147
Al8 -0.00703 -0.00325 0.00131
Al9 -0.00073 -0.00056 0.00313
Al10 0.00151 0.00049 -0.00026
Te1 -0.00041 0.00437 0.00029
Te2 0.00132 -0.00254 0.00019
Te3 -0.00356 0.00264 -0.00352
Te4 0.00076 0.00107 0.00139
Te5 0.00125 -0.00129 -0.00022
Te6 -0.00005 0.00045 -0.00019
Te7 0.00051 0.00085 -0.00163
Te8 0.11514 -0.01299 0.01021
Te9 -0.00029 -0.00123 0.00131
Te10 0.00059 0.00187 -0.00324
Te11 -0.00118 0.00463 -0.00126
Te12 -0.00096 -0.00015 0.00165
Te13 -0.00251 -0.00088 0.00119
Te14 -0.00017 -0.00358 -0.00022
Te15 -0.00130 0.00352 -0.00326
Te16 0.00015 -0.00147 0.00127
Te17 0.00000 -0.00117 -0.00015
Te18 -0.00175 0.00137 0.00100
Te19 0.00027 0.00077 -0.00078
Te20 -0.09547 0.00852 0.00479
Te21 -0.00042 0.00008 0.00055
Te22 0.00087 0.00146 0.00002
Te23 -0.00116 0.00258 -0.00274
Te24 -0.00282 -0.00244 -0.00345
Ta1 -0.00077 0.00016 0.00011
Ta2 -0.00011 -0.00125 -0.00142
Ta3 -0.00006 0.00135 0.00214
Ta4 0.00072 -0.00233 -0.00015
Ta5 0.00078 -0.00205 0.00007
Ta6 0.00022 -0.00021 0.00140

Te8 moved by -0.00106 0.01496 0.00009
N1 0.00069 0.00075 -0.00089
N2 -0.00053 -0.00165 -0.00115
N3 -0.00205 -0.00107 -0.00111
N4 -0.00055 0.00131 -0.01072
Al1 0.00001 -0.00023 0.00040
Al2 -0.00120 -0.00009 -0.00189
Al3 -0.00196 0.00185 0.00201
Al4 -0.00215 0.00469 0.00764
Al5 0.00016 0.00037 -0.00160
Al6 -0.00009 -0.00082 -0.00026
Al7 0.00071 -0.00037 -0.00081
Al8 0.00363 0.02610 -0.01596
Al9 0.00076 0.00118 0.00017
Al10 0.00037 0.00044 -0.00025
Te1 0.00024 0.00280 0.00051
Te2 0.00132 -0.00262 0.00062
Te3 0.00057 0.00253 -0.00364
Te4 0.00092 0.00069 0.00146
Te5 0.00053 0.00455 0.00389
Te6 -0.00003 0.00045 0.00006
Te7 0.00045 0.00074 -0.00135
Te8 0.01961 -0.05714 0.01850
Te9 -0.00013 -0.00136 0.00104
Te10 -0.00003 0.00213 -0.00235
Te11 -0.00097 0.00425 -0.00163
Te12 -0.00089 -0.00042 0.00506
Te13 0.00221 0.00679 -0.00200
Te14 -0.00017 -0.00356 0.00177
Te15 -0.00262 0.00415 -0.00412
Te16 0.00008 -0.00138 0.00103
Te17 -0.00028 -0.00089 0.00074
Te18 -0.00172 0.00125 0.00093
Te19 -0.00025 0.00032 -0.00098
Te20 -0.01691 0.00107 0.00324
Te21 -0.00041 0.00012 0.00063
Te22 0.00018 0.00206 -0.00068
Te23 -0.00107 0.00251 -0.00274
Te24 -0.00034 -0.00146 0.00396
Ta1 -0.00083 0.00171 -0.00027
Ta2 -0.00015 -0.00041 -0.00157
Ta3 -0.00039 0.00166 0.00194
Ta4 0.00222 -0.00122 0.00103
Ta5 0.00086 -0.00212 -0.00101
Ta6 0.00018 0.00032 0.00038

Te8 moved by 0.00106 -0.01496 -0.00009
N1 0.00134 0.00058 -0.00119
N2 0.00021 0.00054 -0.00032
N3 -0.00158 -0.00082 -0.00113
N4 -0.00010 -0.00070 0.01009
Al1 -0.00008 0.00024 -0.00032
Al2 0.00058 -0.00200 0.00127
Al3 -0.00029 -0.00065 -0.00089
Al4 0.00202 -0.00665 -0.00829
Al5 0.00035 -0.00030 -0.00153
Al6 0.00006 -0.00097 -0.00035
Al7 -0.00015 -0.00167 0.00089
Al8 -0.00265 -0.02601 0.01902
Al9 -0.00084 -0.00308 -0.00021
Al10 0.00080 0.00100 -0.00190
Te1 0.00267 -0.00076 0.00132
Te2 0.00130 -0.00239 0.00023
Te3 -0.00016 0.00128 0.00162
Te4 0.00106 0.00019 0.00098
Te5 0.00069 -0.00754 -0.00455
Te6 -0.00047 0.00052 -0.00013
Te7 0.00026 0.00130 -0.00113
Te8 -0.01802 0.05611 -0.01264
Te9 -0.00016 -0.00109 0.00158
Te10 0.00113 0.00059 -0.00334
Te11 -0.00099 0.00472 -0.00118
Te12 0.00120 -0.00073 -0.00411
Te13 -0.00365 -0.00539 0.00166
Te14 0.00007 -0.00346 -0.00053
Te15 0.00035 -0.00082 0.00031
Te16 0.00001 -0.00170 0.00096
Te17 0.00024 -0.00105 -0.00002
Te18 -0.00176 0.00110 0.00098
Te19 0.00049 0.00105 -0.00044
Te20 0.01518 -0.00470 0.00027
Te21 -0.00053 -0.00003 0.00053
Te22 0.00173 0.00118 0.00046
Te23 -0.00134 0.00225 -0.00241
Te24 -0.00142 0.00002 -0.00047
Ta1 -0.00054 0.00053 0.00000
Ta2 -0.00126 -0.00017 0.00072
Ta3 0.00047 0.00145 0.00185
Ta4 0.00203 -0.00017 -0.00094
Ta5 0.00140 -0.00147 0.00235
Ta6 0.00032 -0.00034 0.00097

Te8 moved by -0.00104 -0.00186 0.01485
N1 0.00083 0.00047 -0.00111
N2 0.00046 -0.00062 -0.00217
N3 -0.00097 -0.00129 -0.00079
N4 0.00214 -0.01106 0.02491
Al1 -0.00017 0.00004 -0.00004
Al2 -0.00106 -0.00056 -0.00202
Al3 -0.00080 -0.00003 0.00109
Al4 0.00051 0.00610 0.06390
Al5 0.00027 0.00011 -0.00118
Al6 0.00012 -0.00108 -0.00062
Al7 0.00052 -0.00126 -0.00082
Al8 -0.00157 -0.02001 0.02417
Al9 -0.00411 0.00064 0.00194
Al10 0.00156 0.00100 -0.00296
Te1 0.00172 0.00044 0.00010
Te2 0.00126 -0.00244 0.00086
Te3 -0.00132 0.00077 0.00295
Te4 0.00159 0.00029 0.00114
Te5 0.00048 0.00436 0.00216
Te6 -0.00016 0.00069 -0.00012
Te7 0.00017 0.00125 -0.00083
Te8 0.00027 0.02068 -0.12743
Te9 -0.00013 -0.00141 0.00096
Te10 0.00044 0.00153 -0.00294
Te11 -0.00091 0.00447 -0.00146
Te12 -0.00216 0.00132 0.00560
Te13 -0.00175 -0.00162 -0.00045
Te14 -0.00019 -0.00335 0.00209
Te15 0.00040 -0.00073 0.00023
Te16 -0.00006 -0.00180 0.00072
Te17 -0.00036 -0.00167 0.00006
Te18 -0.00183 0.00130 0.00075
Te19 0.00085 0.00119 0.00008
Te20 0.00205 -0.00151 0.00454
Te21 -0.00051 -0.00007 0.00058
Te22 0.00149 0.00171 0.00048
Te23 -0.00164 0.00172 -0.00217
Te24 0.00062 0.00077 0.00442
Ta1 -0.00135 0.00142 0.00025
Ta2 0.00064 -0.00113 0.00089
Ta3 0.00013 0.00148 0.00101
Ta4 0.00230 0.00030 0.00010
Ta5 0.00007 -0.00238 0.00162
Ta6 0.00017 -0.00003 -0.00050

Te8 moved by 0.00104 0.00186 -0.01485
N1 0.00121 0.00086 -0.00098
N2 -0.00076 -0.00046 0.00072
N3 -0.00268 -0.00061 -0.00146
N4 -0.00264 0.01154 -0.02516
Al1 0.00009 -0.00004 0.00013
Al2 0.00046 -0.00153 0.00143
Al3 -0.00149 0.00123 0.00000
Al4 -0.00028 -0.00711 -0.06020
Al5 0.00024 -0.00004 -0.00194
Al6 -0.00015 -0.00072 0.00002
Al7 0.00003 -0.00079 0.00093
Al8 0.00259 0.02036 -0.02201
Al9 0.00405 -0.00259 -0.00201
Al10 -0.00037 0.00039 0.00090
Te1 0.00116 0.00160 0.00176
Te2 0.00137 -0.00257 -0.00002
Te3 0.00177 0.00300 -0.00496
Te4 0.00039 0.00059 0.00130
Te5 0.00075 -0.00729 -0.00270
Te6 -0.00035 0.00028 0.00004
Te7 0.00055 0.00079 -0.00166
Te8 0.00044 -0.02314 0.12928
Te9 -0.00016 -0.00104 0.00165
Te10 0.00065 0.00119 -0.00275
Te11 -0.00105 0.00451 -0.00134
Te12 0.00246 -0.00240 -0.00467
Te13 0.00038 0.00315 0.00007
Te14 0.00009 -0.00367 -0.00088
Te15 -0.00267 0.00408 -0.00404
Te16 0.00015 -0.00127 0.00126
Te17 0.00032 -0.00026 0.00066
Te18 -0.00165 0.00104 0.00116
Te19 -0.00060 0.00019 -0.00149
Te20 -0.00358 -0.00192 -0.00107
Te21 -0.00042 0.00017 0.00058
Te22 0.00045 0.00147 -0.00069
Te23 -0.00077 0.00304 -0.00298
Te24 -0.00238 -0.00221 -0.00098
Ta1 -0.00002 0.00083 -0.00051
Ta2 -0.00206 0.00058 -0.00176
Ta3 -0.00005 0.00163 0.00280
Ta4 0.00196 -0.00166 -0.00002
Ta5 0.00222 -0.00122 -0.00030
Ta6 0.00034 0.00001 0.00187

Te9 moved by 0.01500 0.00004 -0.00001
N1 0.00524 -0.00358 0.00424
N2 -0.00021 -0.00053 -0.00058
N3 0.00165 0.00298 -0.00756
N4 -0.00026 0.00033 -0.00015
Al1 0.00983 -0.00352 -0.00248
Al2 -0.00008 -0.00108 -0.00032
Al3 -0.00070 0.00059 0.00038
Al4 -0.00010 -0.00099 -0.00018
Al5 0.00022 0.00002 -0.00163
Al6 -0.00192 -0.00109 0.00003
Al7 -0.00040 -0.00104 -0.00006
Al8 0.00016 0.00082 0.00074
Al9 -0.00011 -0.00097 -0.00007
Al10 0.00061 0.00078 -0.00117
Te1 0.00101 0.00096 0.00056
Te2 0.00402 -0.00497 -0.00350
Te3 -0.00004 0.00081 -0.00350
Te4 0.00225 0.00432 0.00532
Te5 -0.00317 -0.00171 -0.00069
Te6 0.00116 0.00065 0.00024
Te7 0.00043 0.00107 -0.00120
Te8 0.00094 -0.00151 0.00350
Te9 -0.10580 -0.00003 0.00565
Te10 0.00091 0.00197 -0.00286
Te11 -0.00106 0.00449 -0.00126
Te12 0.00021 -0.00057 0.00046
Te13 -0.00114 0.00107 0.00041
Te14 0.00241 -0.00105 0.00428
Te15 -0.00044 0.00377 -0.00125
Te16 0.00263 -0.00730 -0.00133
Te17 0.00059 -0.00068 0.00030
Te18 0.00480 0.00174 0.00176
Te19 0.00013 0.00075 -0.00063
Te20 -0.00103 -0.00168 0.00155
Te21 0.01749 -0.00013 -0.00010
Te22 0.00056 0.00186 -0.00007
Te23 -0.00117 0.00239 -0.00264
Te24 -0.00049 -0.00070 0.00182
Ta1 0.00408 0.00067 -0.00116
Ta2 -0.00138 -0.00191 -0.00164
Ta3 0.02246 -0.01411 0.01258
Ta4 0.00523 -0.00070 0.00058
Ta5 0.00152 -0.00158 0.00242
Ta6 0.02897 0.01937 -0.01076

Te9 moved by -0.01500 -0.00004 0.00001
N1 -0.00316 0.00479 -0.00632
N2 -0.00010 -0.00056 -0.00089
N3 -0.00535 -0.00499 0.00537
N4 -0.00035 0.00028 -0.00043
Al1 -0.00984 0.00322 0.00242
Al2 -0.00052 -0.00104 -0.00029
Al3 -0.00158 0.00060 0.00073
Al4 -0.00005 -0.00081 -0.00021
Al5 0.00029 0.00005 -0.00149
Al6 0.00189 -0.00068 -0.00058
Al7 0.00097 -0.00104 0.00014
Al8 0.00078 0.00085 0.00079
Al9 0.00003 -0.00095 0.00009
Al10 0.00056 0.00064 -0.00101
Te1 0.00188 0.00105 0.00127
Te2 -0.00140 -0.00004 0.00434
Te3 0.00045 0.00306 0.00146
Te4 -0.00027 -0.00345 -0.00290
Te5 0.00440 -0.00117 0.00005
Te6 -0.00167 0.00023 -0.00027
Te7 0.00028 0.00098 -0.00127
Te8 0.00065 -0.00156 0.00344
Te9 0.10570 0.00066 -0.00329
Te10 0.00018 0.00077 -0.00284
Te11 -0.00089 0.00449 -0.00154
Te12 0.00012 -0.00057 0.00042
Te13 -0.00024 0.00042 -0.00079
Te14 -0.00249 -0.00595 -0.00305
Te15 -0.00177 -0.00045 -0.00258
Te16 -0.00254 0.00424 0.00330
Te17 -0.00063 -0.00126 0.00039
Te18 -0.00828 0.00044 0.00009
Te19 0.00012 0.00062 -0.00079
Te20 -0.00079 -0.00172 0.00194
Te21 -0.01833 0.00018 0.00114
Te22 0.00139 0.00133 -0.00014
Te23 -0.00123 0.00238 -0.00252
Te24 -0.00126 -0.00074 0.00167
Ta1 -0.00543 0.00172 0.00061
Ta2 0.00003 0.00134 0.00083
Ta3 -0.02108 0.01606 -0.00834
Ta4 -0.00098 -0.00073 -0.00045
Ta5 0.00066 -0.00201 -0.00105
Ta6 -0.03010 -0.02070 0.01253

Te9 moved by -0.00106 0.01496 0.00009
N1 -0.00167 0.00313 -0.00760
N2 -0.00016 -0.00029 -0.00059
N3 -0.00151 -0.00024 -0.00524
N4 -0.00026 0.00077 -0.00019
Al1 -0.00482 0.04208 0.03884
Al2 -0.00024 -0.00078 -0.00030
Al3 -0.00129 0.00033 0.00037
Al4 -0.00035 -0.00122 -0.00019
Al5 0.00030 -0.00019 -0.00170
Al6 0.00058 0.00020 -0.00006
Al7 0.00032 -0.00140 0.00081
Al8 0.00058 0.00043 0.00072
Al9 0.00025 -0.00127 -0.00007
Al10 0.00049 0.00023 -0.00149
Te1 0.00169 0.00117 0.00130
Te2 -0.00286 0.00053 0.00486
Te3 0.00006 0.00141 -0.00311
Te4 0.00245 0.00441 0.00415
Te5 0.00080 -0.00247 0.00348
Te6 0.00075 0.02418 -0.00241
Te7 0.00036 0.00104 -0.00104
Te8 0.00078 -0.00167 0.00327
Te9 0.00732 -0.13944 -0.02766
Te10 0.00052 0.00167 -0.00298
Te11 -0.00086 0.00459 -0.00127
Te12 0.00017 -0.00060 0.00036
Te13 -0.00090 0.00063 0.00012
Te14 0.00325 -0.00119 0.00370
Te15 -0.00158 0.00248 -0.00225
Te16 -0.00286 0.00403 0.00264
Te17 -0.00019 -0.00127 0.00010
Te18 -0.00258 0.00218 -0.00076
Te19 0.00016 0.00096 -0.00056
Te20 -0.00101 -0.00165 0.00180
Te21 -0.00039 -0.00279 0.00117
Te22 0.00110 0.00274 -0.00185
Te23 -0.00111 0.00311 -0.00337
Te24 -0.00088 -0.00037 0.00227
Ta1 -0.00098 0.01317 -0.00749
Ta2 -0.00169 0.00077 0.00081
Ta3 -0.01164 0.02166 0.00230
Ta4 0.00092 -0.00118 -0.00482
Ta5 0.00380 0.00021 0.00077
Ta6 0.01319 0.01996 0.00314

Te9 moved by 0.00106 -0.01496 -0.00009
N1 0.00369 -0.00179 0.00558
N2 -0.00015 -0.00079 -0.00088
N3 -0.00209 -0.00159 0.00301
N4 -0.00035 -0.00016 -0.00036
Al1 0.00457 -0.04016 -0.03680
Al2 -0.00037 -0.00135 -0.00033
Al3 -0.00098 0.00085 0.00073
Al4 0.00020 -0.00059 -0.00021
Al5 0.00022 0.00026 -0.00143
Al6 -0.00064 -0.00199 -0.00056
Al7 0.00025 -0.00067 -0.00076
Al8 0.00034 0.00123 0.00080
Al9 -0.00032 -0.00067 0.00009
Al10 0.00068 0.00119 -0.00070
Te1 0.00121 0.00086 0.00055
Te2 0.00552 -0.00553 -0.00407
Te3 0.00036 0.00242 0.00100
Te4 -0.00044 -0.00343 -0.00160
Te5 0.00044 -0.00045 -0.00398
Te6 -0.00127 -0.02385 0.00240
Te7 0.00035 0.00101 -0.00143
Te8 0.00080 -0.00140 0.00367
Te9 -0.00773 0.13741 0.02712
Te10 0.00057 0.00109 -0.00272
Te11 -0.00108 0.00439 -0.00153
Te12 0.00016 -0.00054 0.00052
Te13 -0.00049 0.00088 -0.00048
Te14 -0.00335 -0.00580 -0.00248
Te15 -0.00067 0.00078 -0.00138
Te16 0.00290 -0.00691 -0.00061
Te17 0.00015 -0.00067 0.00061
Te18 -0.00090 0.00029 0.00273
Te19 0.00009 0.00042 -0.00085
Te20 -0.00082 -0.00175 0.00168
Te21 -0.00060 0.00286 0.00000
Te22 0.00083 0.00040 0.00169
Te23 -0.00131 0.00166 -0.00181
Te24 -0.00087 -0.00106 0.00123
Ta1 -0.00044 -0.01151 0.00779
Ta2 0.00027 -0.00134 -0.00165
Ta3 0.01277 -0.01946 0.00160
Ta4 0.00336 -0.00022 0.00498
Ta5 -0.00153 -0.00382 0.00057
Ta6 -0.01331 -0.02051 -0.00175

Te9 moved by -0.00104 -0.00186 0.01485
N1 0.00880 -0.00167 0.00429
N2 -0.00023 -0.00017 -0.00064
N3 -0.00936 -0.00333 0.00429
N4 -0.00020 0.00037 -0.00007
Al1 -0.00376 0.03694 0.03116
Al2 -0.00035 -0.00077 -0.00016
Al3 -0.00116 0.00011 0.00053
Al4 -0.00034 -0.00110 -0.00016
Al5 0.00057 -0.00023 -0.00177
Al6 0.00022 -0.00077 -0.00008
Al7 0.00033 -0.00038 0.00086
Al8 0.00043 0.00058 0.00030
Al9 0.00021 -0.00122 0.00009
Al10 0.00018 0.00051 -0.00109
Te1 0.00180 0.00105 0.00128
Te2 -0.00204 0.00055 0.00272
Te3 0.00004 0.00216 0.00007
Te4 0.00114 0.00018 -0.00006
Te5 0.00071 0.00021 0.01048
Te6 -0.00065 -0.00012 -0.00379
Te7 0.00034 0.00106 -0.00149
Te8 0.00077 -0.00179 0.00310
Te9 0.01174 -0.01014 -0.09253
Te10 0.00048 0.00049 -0.00261
Te11 -0.00115 0.00468 -0.00146
Te12 0.00021 -0.00067 0.00035
Te13 -0.00105 0.00081 0.00006
Te14 0.00276 -0.00087 0.00177
Te15 -0.00130 -0.00066 -0.00051
Te16 0.00065 -0.00297 -0.00016
Te17 -0.00007 -0.00085 0.00041
Te18 -0.00181 0.00056 0.00127
Te19 0.00024 0.00127 -0.00041
Te20 -0.00087 -0.00166 0.00175
Te21 -0.00155 -0.00002 0.00063
Te22 0.00085 0.00021 0.00115
Te23 -0.00117 0.00184 -0.00129
Te24 -0.00092 -0.00051 0.00228
Ta1 -0.00109 -0.01213 0.03020
Ta2 -0.00133 0.00070 -0.00111
Ta3 0.00592 -0.00226 0.00666
Ta4 0.00245 -0.00103 -0.00205
Ta5 0.00080 -0.00159 0.00023
Ta6 -0.01126 -0.00734 0.00550

Te9 moved by 0.00104 0.00186 -0.01485
N1 -0.00670 0.00301 -0.00634
N2 -0.00008 -0.00091 -0.00082
N3 0.00557 0.00142 -0.00647
N4 -0.00041 0.00023 -0.00049
Al1 0.00361 -0.03584 -0.03089
Al2 -0.00026 -0.00134 -0.00046
Al3 -0.00112 0.00108 0.00056
Al4 0.00020 -0.00069 -0.00022
Al5 -0.00007 0.00030 -0.00136
Al6 -0.00026 -0.00105 -0.00054
Al7 0.00024 -0.00169 -0.00082
Al8 0.00050 0.00108 0.00123
Al9 -0.00029 -0.00070 -0.00006
Al10 0.00101 0.00093 -0.00109
Te1 0.00111 0.00099 0.00058
Te2 0.00473 -0.00562 -0.00190
Te3 0.00037 0.00170 -0.00211
Te4 0.00083 0.00068 0.00248
Te5 0.00052 -0.00309 -0.01079
Te6 0.00017 0.00123 0.00373
Te7 0.00037 0.00099 -0.00098
Te8 0.00081 -0.00129 0.00382
Te9 -0.01180 0.00803 0.09307
Te10 0.00061 0.00224 -0.00310
Te11 -0.00080 0.00430 -0.00134
Te12 0.00012 -0.00047 0.00052
Te13 -0.00034 0.00070 -0.00041
Te14 -0.00289 -0.00619 -0.00053
Te15 -0.00096 0.00385 -0.00325
Te16 -0.00054 -0.00010 0.00215
Te17 0.00003 -0.00109 0.00029
Te18 -0.00170 0.00188 0.00067
Te19 0.00001 0.00008 -0.00101
Te20 -0.00096 -0.00174 0.00173
Te21 0.00061 0.00011 0.00057
Te22 0.00109 0.00298 -0.00136
Te23 -0.00124 0.00295 -0.00392
Te24 -0.00083 -0.00094 0.00120
Ta1 -0.00032 0.01297 -0.02824
Ta2 -0.00005 -0.00128 0.00028
Ta3 -0.00606 0.00541 -0.00319
Ta4 0.00180 -0.00040 0.00217
Ta5 0.00145 -0.00202 0.00109
Ta6 0.01191 0.00734 -0.00443

Te10 moved by 0.01500 0.00004 -0.00001
N1 -0.00074 0.00106 0.00105
N2 0.00015 -0.00051 -0.00083
N3 -0.00303 -0.00104 -0.00237
N4 -0.00047 0.00036 -0.00001
Al1 -0.00057 -0.00021 0.00013
Al2 -0.00039 -0.00101 -0.00021
Al3 -0.00217 0.00040 0.00046
Al4 0.00005 -0.00109 -0.00029
Al5 0.00029 -0.00001 -0.00164
Al6 0.00046 -0.00102 0.00040
Al7 0.00036 -0.00101 -0.00003
Al8 0.00133 0.00072 0.00076
Al9 -0.00027 -0.00104 0.00039
Al10 0.00062 0.00071 -0.00126
Te1 0.00285 -0.00109 -0.00068
Te2 0.00133 -0.00266 0.00044
Te3 0.00263 0.00164 -0.00379
Te4 0.00043 0.00301 0.00332
Te5 0.00613 -0.00202 -0.00011
Te6 -0.00046 0.00080 -0.00008
Te7 0.00038 0.00108 -0.00122
Te8 0.00075 -0.00212 0.00328
Te9 0.00023 -0.00123 0.00127
Te10 -0.10372 0.00742 -0.00564
Te11 -0.00094 0.00451 -0.00144
Te12 0.00015 -0.00042 0.00034
Te13 0.00148 0.00309 0.00147
Te14 -0.00005 -0.00345 0.00049
Te15 -0.00050 0.00157 -0.00183
Te16 0.00024 -0.00171 0.00092
Te17 -0.00003 -0.00071 0.00017
Te18 -0.00300 0.00131 0.00052
Te19 0.00005 0.00071 -0.00073
Te20 0.00046 -0.00404 0.00189
Te21 -0.00051 0.00021 0.00044
Te22 0.01866 0.00082 -0.00133
Te23 -0.00122 0.00237 -0.00257
Te24 -0.00082 -0.00047 0.00102
Ta1 -0.00175 0.00029 0.00100
Ta2 0.04180 -0.04566 0.02412
Ta3 -0.00278 0.00167 0.00064
Ta4 0.00797 -0.00353 0.00065
Ta5 0.03626 0.04304 -0.02053
Ta6 -0.00165 -0.00075 0.00140

Te10 moved by -0.01500 -0.00004 0.00001
N1 0.00274 0.00031 -0.00320
N2 -0.00046 -0.00058 -0.00065
N3 -0.00060 -0.00085 0.00008
N4 -0.00015 0.00023 -0.00056
Al1 0.00049 0.00020 -0.00004
Al2 -0.00021 -0.00109 -0.00039
Al3 -0.00010 0.00080 0.00065
Al4 -0.00019 -0.00071 -0.00010
Al5 0.00022 0.00008 -0.00148
Al6 -0.00049 -0.00080 -0.00103
Al7 0.00021 -0.00103 0.00011
Al8 -0.00040 0.00096 0.00078
Al9 0.00020 -0.00087 -0.00036
Al10 0.00055 0.00073 -0.00091
Te1 0.00004 0.00314 0.00255
Te2 0.00130 -0.00236 0.00039
Te3 -0.00237 0.00219 0.00173
Te4 0.00161 -0.00211 -0.00087
Te5 -0.00490 -0.00086 -0.00045
Te6 -0.00006 0.00010 0.00001
Te7 0.00034 0.00096 -0.00126
Te8 0.00083 -0.00096 0.00364
Te9 -0.00050 -0.00123 0.00135
Te10 0.10499 -0.00798 0.00169
Te11 -0.00101 0.00446 -0.00137
Te12 0.00017 -0.00073 0.00052
Te13 -0.00286 -0.00156 -0.00181
Te14 -0.00005 -0.00356 0.00073
Te15 -0.00171 0.00172 -0.00199
Te16 -0.00015 -0.00137 0.00108
Te17 0.00000 -0.00118 0.00060
Te18 -0.00046 0.00104 0.00138
Te19 0.00019 0.00065 -0.00068
Te20 -0.00228 0.00056 0.00159
Te21 -0.00043 -0.00013 0.00073
Te22 -0.01668 0.00249 0.00119
Te23 -0.00119 0.00238 -0.00258
Te24 -0.00093 -0.00098 0.00247
Ta1 0.00035 0.00190 -0.00125
Ta2 -0.04423 0.04672 -0.02613
Ta3 0.00288 0.00149 0.00318
Ta4 -0.00364 0.00215 -0.00021
Ta5 -0.03319 -0.04512 0.02093
Ta6 0.00212 0.00078 -0.00005

Te10 moved by -0.00106 0.01496 0.00009
N1 -0.00024 -0.00220 -0.00559
N2 -0.00027 -0.00107 -0.00025
N3 -0.00167 -0.00573 -0.00423
N4 -0.00031 0.00059 0.00047
Al1 -0.00238 -0.00186 0.00233
Al2 -0.00015 -0.00102 -0.00059
Al3 -0.00099 0.00110 0.00055
Al4 0.00019 -0.00089 -0.00013
Al5 0.00035 0.00004 -0.00176
Al6 0.00205 -0.00296 0.00147
Al7 0.00015 -0.00084 -0.00061
Al8 0.00008 0.00122 0.00117
Al9 -0.00010 -0.00039 -0.00094
Al10 0.00056 0.00089 -0.00166
Te1 -0.00256 0.00554 0.00414
Te2 0.00153 -0.00235 0.00050
Te3 0.00174 0.00614 0.00045
Te4 0.00234 0.00641 0.00472
Te5 0.00022 -0.00184 -0.00047
Te6 0.00027 0.00071 -0.00096
Te7 0.00031 0.00103 -0.00114
Te8 0.00030 -0.00077 0.00370
Te9 0.00042 -0.00090 0.00052
Te10 0.01627 -0.13427 0.05572
Te11 -0.00101 0.00448 -0.00155
Te12 0.00005 -0.00063 0.00082
Te13 0.00337 0.00475 0.00259
Te14 -0.00019 -0.00329 0.00079
Te15 -0.00184 0.00230 -0.00029
Te16 0.00021 -0.00127 0.00063
Te17 -0.00091 0.00097 -0.00108
Te18 -0.00084 -0.00015 0.00011
Te19 0.00002 0.00050 -0.00043
Te20 -0.00388 0.00072 0.00172
Te21 -0.00099 0.00105 0.00026
Te22 -0.00030 -0.00175 -0.00039
Te23 -0.00117 0.00232 -0.00253
Te24 -0.00067 -0.00066 0.00154
Ta1 -0.00135 -0.00108 -0.00411
Ta2 -0.03577 0.06424 -0.03629
Ta3 -0.00056 0.00142 0.00450
Ta4 -0.00224 0.00177 -0.00092
Ta5 0.02910 0.05692 -0.02450
Ta6 0.00085 0.00080 0.00175

Te10 moved by 0.00106 -0.01496 -0.00009
N1 0.00231 0.00343 0.00350
N2 -0.00002 -0.00003 -0.00126
N3 -0.00194 0.00375 0.00198
N4 -0.00031 -0.00004 -0.00108
Al1 0.00240 0.00193 -0.00232
Al2 -0.00046 -0.00108 -0.00001
Al3 -0.00128 0.00011 0.00061
Al4 -0.00032 -0.00088 -0.00025
Al5 0.00015 0.00004 -0.00134
Al6 -0.00215 0.00124 -0.00212
Al7 0.00042 -0.00121 0.00069
Al8 0.00086 0.00051 0.00038
Al9 0.00002 -0.00151 0.00101
Al10 0.00062 0.00055 -0.00048
Te1 0.00543 -0.00349 -0.00225
Te2 0.00110 -0.00266 0.00034
Te3 -0.00133 -0.00234 -0.00243
Te4 -0.00047 -0.00581 -0.00250
Te5 0.00098 -0.00102 -0.00008
Te6 -0.00077 0.00024 0.00088
Te7 0.00040 0.00101 -0.00135
Te8 0.00130 -0.00233 0.00323
Te9 -0.00073 -0.00157 0.00210
Te10 -0.01460 0.13298 -0.05815
Te11 -0.00095 0.00449 -0.00127
Te12 0.00028 -0.00052 0.00004
Te13 -0.00475 -0.00324 -0.00293
Te14 0.00009 -0.00373 0.00045
Te15 -0.00039 0.00097 -0.00349
Te16 -0.00012 -0.00182 0.00137
Te17 0.00087 -0.00286 0.00175
Te18 -0.00265 0.00245 0.00179
Te19 0.00022 0.00086 -0.00099
Te20 0.00209 -0.00420 0.00175
Te21 0.00007 -0.00097 0.00089
Te22 0.00223 0.00492 0.00024
Te23 -0.00124 0.00243 -0.00262
Te24 -0.00109 -0.00078 0.00195
Ta1 -0.00008 0.00327 0.00378
Ta2 0.03220 -0.06249 0.03353
Ta3 0.00066 0.00170 -0.00068
Ta4 0.00646 -0.00288 0.00139
Ta5 -0.02517 -0.05863 0.02433
Ta6 -0.00035 -0.00080 -0.00037

Te10 moved by -0.00104 -0.00186 0.01485
N1 -0.00004 0.00044 0.00797
N2 -0.00031 -0.00021 -0.00053
N3 -0.00155 -0.00079 0.00487
N4 -0.00026 0.00131 0.00072
Al1 0.00024 0.00080 -0.00072
Al2 -0.00040 -0.00102 -0.00003
Al3 -0.00112 0.00078 0.00039
Al4 -0.00043 -0.00158 -0.00044
Al5 0.00044 0.00013 -0.00158
Al6 -0.00055 -0.00014 -0.00137
Al7 0.00024 -0.00096 0.00030
Al8 0.00075 0.00111 0.00102
Al9 0.00030 -0.00157 0.00004
Al10 0.00037 0.00088 -0.00144
Te1 -0.00142 0.00444 0.00215
Te2 0.00132 -0.00253 0.00023
Te3 0.00120 0.01171 0.00936
Te4 0.00188 -0.00062 -0.00008
Te5 0.00119 -0.00080 -0.00034
Te6 -0.00068 -0.00030 0.00035
Te7 0.00035 0.00104 -0.00125
Te8 0.00125 -0.00108 0.00345
Te9 -0.00026 -0.00140 0.00163
Te10 0.00278 0.07328 -0.15835
Te11 -0.00102 0.00438 -0.00146
Te12 0.00011 -0.00027 0.00024
Te13 0.00201 0.00390 0.00096
Te14 -0.00004 -0.00347 0.00041
Te15 -0.00135 0.00318 -0.00143
Te16 0.00004 -0.00202 0.00137
Te17 -0.00036 -0.00050 0.00007
Te18 -0.00093 0.00294 0.00245
Te19 0.00025 0.00092 -0.00018
Te20 -0.00076 -0.00232 0.00116
Te21 -0.00033 -0.00037 0.00036
Te22 -0.00106 0.00342 0.00075
Te23 -0.00117 0.00231 -0.00262
Te24 -0.00145 -0.00148 0.00400
Ta1 -0.00066 -0.00098 0.00027
Ta2 0.01983 -0.03816 0.02601
Ta3 0.00453 0.00145 0.00304
Ta4 0.00104 -0.01006 0.07089
Ta5 -0.02213 -0.04563 0.02786
Ta6 -0.00182 -0.00013 -0.00050

Te10 moved by 0.00104 0.00186 -0.01485
N1 0.00203 0.00091 -0.01016
N2 0.00001 -0.00087 -0.00094
N3 -0.00199 -0.00103 -0.00717
N4 -0.00035 -0.00069 -0.00127
Al1 -0.00030 -0.00079 0.00077
Al2 -0.00020 -0.00109 -0.00058
Al3 -0.00115 0.00040 0.00070
Al4 0.00027 -0.00023 0.00005
Al5 0.00006 -0.00005 -0.00155
Al6 0.00052 -0.00166 0.00075
Al7 0.00033 -0.00110 -0.00022
Al8 0.00019 0.00057 0.00049
Al9 -0.00036 -0.00036 -0.00002
Al10 0.00082 0.00057 -0.00075
Te1 0.00431 -0.00241 -0.00031
Te2 0.00130 -0.00248 0.00062
Te3 -0.00084 -0.00808 -0.01134
Te4 0.00007 0.00149 0.00250
Te5 0.00005 -0.00205 -0.00017
Te6 0.00018 0.00127 -0.00044
Te7 0.00036 0.00101 -0.00122
Te8 0.00034 -0.00202 0.00349
Te9 -0.00003 -0.00105 0.00098
Te10 -0.00195 -0.07297 0.15795
Te11 -0.00093 0.00459 -0.00134
Te12 0.00022 -0.00087 0.00064
Te13 -0.00340 -0.00240 -0.00133
Te14 -0.00006 -0.00354 0.00084
Te15 -0.00089 0.00009 -0.00231
Te16 0.00005 -0.00106 0.00062
Te17 0.00030 -0.00143 0.00068
Te18 -0.00257 -0.00069 -0.00065
Te19 -0.00001 0.00044 -0.00124
Te20 -0.00108 -0.00101 0.00232
Te21 -0.00060 0.00047 0.00080
Te22 0.00299 -0.00022 -0.00096
Te23 -0.00124 0.00245 -0.00253
Te24 -0.00033 0.00000 -0.00043
Ta1 -0.00072 0.00327 -0.00053
Ta2 -0.02187 0.03834 -0.02695
Ta3 -0.00452 0.00166 0.00073
Ta4 0.00331 0.00922 -0.07540
Ta5 0.02533 0.04329 -0.02698
Ta6 0.00235 0.00012 0.00187

Te11 moved by 0.01500 0.00004 -0.00001
N1 0.00093 0.00092 -0.00070
N2 -0.00466 -0.00323 0.00044
N3 -0.00172 -0.00103 -0.00097
N4 -0.00083 -0.00085 0.00053
Al1 0.00004 0.00003 0.00008
Al2 0.00042 -0.00183 0.00051
Al3 0.00624 0.00011 -0.00198
Al4 0.00014 -0.00059 -0.00037
Al5 0.00742 -0.00198 0.00061
Al6 0.00002 -0.00098 -0.00029
Al7 0.00046 0.00027 -0.00024
Al8 -0.00001 0.00054 0.00005
Al9 -0.00118 -0.00058 -0.00023
Al10 0.00227 0.00365 -0.00045
Te1 0.00371 0.00091 0.00489
Te2 0.00213 -0.00451 0.00064
Te3 0.00020 0.00197 -0.00099
Te4 0.00098 0.00040 0.00124
Te5 0.00070 -0.00145 -0.00023
Te6 -0.00039 0.00044 0.00018
Te7 0.00144 0.00305 -0.00104
Te8 0.00099 -0.00152 0.00355
Te9 -0.00023 -0.00111 0.00113
Te10 0.00058 0.00134 -0.00290
Te11 -0.11972 0.01425 -0.00952
Te12 -0.00006 -0.00083 0.00033
Te13 0.00126 0.00157 -0.00378
Te14 0.00036 -0.00436 0.00117
Te15 -0.00096 0.00167 -0.00218
Te16 0.00008 -0.00157 0.00098
Te17 0.00007 -0.00095 0.00017
Te18 -0.00179 0.00122 0.00126
Te19 0.00252 -0.00450 -0.00228
Te20 -0.00098 -0.00180 0.00203
Te21 -0.00041 0.00013 0.00034
Te22 0.00099 0.00178 -0.00003
Te23 0.09722 0.00110 0.00421
Te24 -0.00101 -0.00070 0.00183
Ta1 -0.00074 0.00086 0.00009
Ta2 -0.00058 -0.00067 -0.00094
Ta3 0.00020 0.00118 0.00157
Ta4 0.00228 -0.00082 0.00009
Ta5 0.00143 -0.00157 0.00073
Ta6 0.00019 0.00001 0.00047

Te11 moved by -0.01500 -0.00004 0.00001
N1 0.00110 0.00040 -0.00139
N2 0.00437 0.00205 -0.00186
N3 -0.00191 -0.00087 -0.00126
N4 0.00018 0.00144 -0.00110
Al1 -0.00011 -0.00003 -0.00001
Al2 -0.00103 -0.00026 -0.00114
Al3 -0.00850 0.00097 0.00321
Al4 -0.00028 -0.00121 -0.00001
Al5 -0.00687 0.00165 -0.00371
Al6 -0.00005 -0.00082 -0.00032
Al7 0.00013 -0.00235 0.00032
Al8 0.00094 0.00113 0.00147
Al9 0.00110 -0.00133 0.00026
Al10 -0.00088 -0.00227 -0.00171
Te1 -0.00083 0.00111 -0.00310
Te2 0.00047 -0.00047 0.00022
Te3 0.00021 0.00188 -0.00106
Te4 0.00100 0.00049 0.00121
Te5 0.00053 -0.00142 -0.00031
Te6 -0.00009 0.00053 -0.00027
Te7 -0.00073 -0.00105 -0.00143
Te8 0.00059 -0.00156 0.00338
Te9 -0.00005 -0.00133 0.00147
Te10 0.00051 0.00139 -0.00280
Te11 0.11151 -0.00446 0.00580
Te12 0.00039 -0.00031 0.00055
Te13 -0.00264 -0.00008 0.00341
Te14 -0.00046 -0.00263 0.00006
Te15 -0.00128 0.00162 -0.00156
Te16 0.00001 -0.00150 0.00101
Te17 -0.00012 -0.00100 0.00053
Te18 -0.00169 0.00113 0.00063
Te19 -0.00228 0.00598 0.00090
Te20 -0.00084 -0.00160 0.00146
Te21 -0.00052 -0.00004 0.00082
Te22 0.00096 0.00140 -0.00016
Te23 -0.09360 0.00339 -0.00860
Te24 -0.00074 -0.00074 0.00166
Ta1 -0.00064 0.00142 -0.00034
Ta2 -0.00082 0.00009 0.00010
Ta3 -0.00013 0.00195 0.00223
Ta4 0.00197 -0.00059 0.00000
Ta5 0.00081 -0.00204 0.00060
Ta6 0.00030 -0.00003 0.00087

Te11 moved by -0.00106 0.01496 0.00009
N1 0.00100 0.00070 -0.00111
N2 -0.00175 0.01744 -0.01129
N3 -0.00182 -0.00075 -0.00101
N4 -0.00080 -0.00081 -0.00057
Al1 -0.00003 0.00005 0.00008
Al2 -0.00002 -0.00256 0.00060
Al3 -0.00156 0.01589 -0.01260
Al4 -0.00008 -0.00054 0.00011
Al5 -0.00041 0.07632 -0.00060
Al6 -0.00003 -0.00087 -0.00022
Al7 0.00082 -0.00148 -0.00025
Al8 0.00075 0.00193 0.00115
Al9 -0.00108 -0.00254 0.00070
Al10 0.00455 0.00232 0.00002
Te1 0.00142 0.00031 0.00019
Te2 0.00068 -0.00051 0.00036
Te3 0.00024 0.00195 -0.00107
Te4 0.00098 0.00050 0.00123
Te5 0.00061 -0.00145 -0.00017
Te6 -0.00023 0.00053 -0.00007
Te7 0.00285 0.00773 -0.00012
Te8 0.00063 -0.00179 0.00340
Te9 -0.00014 -0.00113 0.00152
Te10 0.00056 0.00136 -0.00295
Te11 0.01719 -0.12657 0.02294
Te12 0.00054 -0.00065 0.00027
Te13 -0.00186 -0.00067 -0.00040
Te14 -0.00149 0.00221 -0.00301
Te15 -0.00112 0.00175 -0.00183
Te16 0.00004 -0.00156 0.00094
Te17 -0.00004 -0.00095 0.00045
Te18 -0.00182 0.00118 0.00063
Te19 -0.00206 0.00452 0.00050
Te20 -0.00047 -0.00154 0.00108
Te21 -0.00033 0.00025 0.00063
Te22 0.00103 0.00131 -0.00031
Te23 -0.01747 0.00926 -0.00387
Te24 -0.00138 -0.00018 0.00193
Ta1 -0.00072 0.00113 -0.00003
Ta2 -0.00066 -0.00027 -0.00038
Ta3 -0.00022 0.00144 0.00180
Ta4 0.00207 -0.00061 0.00007
Ta5 0.00108 -0.00199 0.00067
Ta6 0.00052 -0.00064 0.00059

Te11 moved by 0.00106 -0.01496 -0.00009
N1 0.00103 0.00062 -0.00099
N2 0.00139 -0.01823 0.00969
N3 -0.00180 -0.00114 -0.00123
N4 0.00019 0.00142 0.00002
Al1 -0.00004 -0.00006 -0.00001
Al2 -0.00059 0.00046 -0.00122
Al3 -0.00083 -0.01455 0.01321
Al4 -0.00007 -0.00126 -0.00050
Al5 0.00058 -0.07130 -0.00250
Al6 0.00000 -0.00094 -0.00039
Al7 -0.00023 -0.00054 0.00029
Al8 0.00019 -0.00027 0.00039
Al9 0.00100 0.00070 -0.00072
Al10 -0.00340 -0.00096 -0.00222
Te1 0.00149 0.00171 0.00165
Te2 0.00194 -0.00449 0.00047
Te3 0.00016 0.00190 -0.00098
Te4 0.00100 0.00038 0.00122
Te5 0.00061 -0.00142 -0.00037
Te6 -0.00027 0.00044 -0.00001
Te7 -0.00209 -0.00558 -0.00229
Te8 0.00095 -0.00129 0.00354
Te9 -0.00015 -0.00132 0.00108
Te10 0.00052 0.00137 -0.00275
Te11 -0.01845 0.13012 -0.02540
Te12 -0.00022 -0.00049 0.00061
Te13 0.00045 0.00217 0.00011
Te14 0.00142 -0.00937 0.00437
Te15 -0.00112 0.00154 -0.00192
Te16 0.00005 -0.00151 0.00104
Te17 -0.00001 -0.00099 0.00024
Te18 -0.00166 0.00117 0.00127
Te19 0.00228 -0.00318 -0.00187
Te20 -0.00135 -0.00186 0.00241
Te21 -0.00061 -0.00016 0.00053
Te22 0.00091 0.00187 0.00012
Te23 0.01488 -0.00443 -0.00123
Te24 -0.00038 -0.00126 0.00157
Ta1 -0.00066 0.00114 -0.00022
Ta2 -0.00073 -0.00031 -0.00045
Ta3 0.00029 0.00169 0.00201
Ta4 0.00218 -0.00080 0.00002
Ta5 0.00115 -0.00162 0.00067
Ta6 -0.00003 0.00064 0.00076

Te11 moved by -0.00104 -0.00186 0.01485
N1 0.00096 0.00053 -0.00075
N2 0.00116 -0.01510 0.00286
N3 -0.00160 -0.00048 -0.00102
N4 0.00027 0.00022 -0.00157
Al1 -0.00024 0.00020 -0.00026
Al2 0.00093 -0.00260 0.00059
Al3 -0.00488 -0.01249 0.02283
Al4 -0.00005 -0.00095 0.00039
Al5 0.00207 -0.00916 0.00337
Al6 0.00006 -0.00093 -0.00056
Al7 -0.00081 -0.00217 0.00095
Al8 0.00111 0.00214 0.00221
Al9 0.00074 0.00019 -0.00027
Al10 -0.00159 0.00049 0.00102
Te1 0.00227 0.00094 0.00287
Te2 0.00214 -0.00245 0.00036
Te3 0.00012 0.00181 -0.00120
Te4 0.00103 0.00043 0.00126
Te5 0.00051 -0.00157 0.00016
Te6 -0.00029 0.00018 -0.00001
Te7 0.00073 0.00473 -0.00180
Te8 0.00066 -0.00175 0.00337
Te9 0.00000 -0.00111 0.00125
Te10 0.00051 0.00123 -0.00291
Te11 -0.00159 0.04299 -0.05149
Te12 -0.00002 -0.00068 0.00012
Te13 -0.00468 0.00091 0.01135
Te14 0.00089 -0.00714 0.00249
Te15 -0.00130 0.00159 -0.00267
Te16 0.00009 -0.00157 0.00098
Te17 -0.00014 -0.00100 0.00006
Te18 -0.00179 0.00107 0.00075
Te19 -0.00033 0.00255 -0.00149
Te20 -0.00104 -0.00190 0.00189
Te21 -0.00089 -0.00030 0.00128
Te22 0.00115 0.00197 0.00012
Te23 0.00297 0.00136 0.00075
Te24 -0.00028 -0.00114 0.00138
Ta1 -0.00061 0.00105 -0.00004
Ta2 -0.00029 -0.00034 -0.00048
Ta3 -0.00002 0.00168 0.00136
Ta4 0.00216 -0.00030 0.00088
Ta5 -0.00009 -0.00343 -0.00074
Ta6 0.00000 0.00032 0.00037

Te11 moved by 0.00104 0.00186 -0.01485
N1 0.00106 0.00081 -0.00132
N2 -0.00147 0.01403 -0.00435
N3 -0.00202 -0.00142 -0.00121
N4 -0.00088 0.00037 0.00097
Al1 0.00017 -0.00020 0.00032
Al2 -0.00153 0.00049 -0.00120
Al3 0.00243 0.01507 -0.02364
Al4 -0.00009 -0.00085 -0.00077
Al5 -0.00162 0.00878 -0.00637
Al6 -0.00009 -0.00086 -0.00006
Al7 0.00138 0.00011 -0.00087
Al8 -0.00019 -0.00043 -0.00064
Al9 -0.00081 -0.00207 0.00029
Al10 0.00277 0.00087 -0.00315
Te1 0.00065 0.00107 -0.00098
Te2 0.00048 -0.00255 0.00049
Te3 0.00028 0.00204 -0.00086
Te4 0.00095 0.00046 0.00119
Te5 0.00071 -0.00130 -0.00069
Te6 -0.00021 0.00078 -0.00007
Te7 -0.00003 -0.00268 -0.00069
Te8 0.00092 -0.00134 0.00357
Te9 -0.00029 -0.00134 0.00135
Te10 0.00058 0.00150 -0.00279
Te11 0.00014 -0.03494 0.05082
Te12 0.00035 -0.00046 0.00075
Te13 0.00337 0.00057 -0.01194
Te14 -0.00098 0.00008 -0.00123
Te15 -0.00093 0.00170 -0.00109
Te16 0.00000 -0.00151 0.00100
Te17 0.00010 -0.00095 0.00064
Te18 -0.00170 0.00128 0.00115
Te19 0.00058 -0.00115 0.00007
Te20 -0.00079 -0.00151 0.00159
Te21 -0.00006 0.00038 -0.00009
Te22 0.00080 0.00122 -0.00031
Te23 -0.00575 0.00345 -0.00606
Te24 -0.00147 -0.00030 0.00210
Ta1 -0.00077 0.00122 -0.00020
Ta2 -0.00109 -0.00026 -0.00039
Ta3 0.00010 0.00143 0.00243
Ta4 0.00209 -0.00111 -0.00079
Ta5 0.00234 -0.00017 0.00207
Ta6 0.00049 -0.00034 0.00096

Te12 moved by 0.01500 0.00004 -0.00001
N1 0.00089 0.00046 -0.00029
N2 0.00159 0.00458 -0.00037
N3 -0.00198 -0.00098 -0.00195
N4 0.00087 -0.00504 -0.00128
Al1 -0.00010 0.00001 0.00009
Al2 0.00678 -0.00112 -0.00093
Al3 -0.00077 -0.00079 -0.00042
Al4 0.03709 -0.03998 -0.00813
Al5 0.00001 -0.00049 0.00020
Al6 0.00023 -0.00090 -0.00032
Al7 -0.00092 -0.00103 -0.00023
Al8 0.00081 0.00178 0.00260
Al9 0.02592 0.02898 0.00810
Al10 0.00091 0.00149 -0.00341
Te1 0.00168 0.00084 0.00089
Te2 0.00265 -0.00190 0.00746
Te3 0.00022 0.00200 -0.00099
Te4 0.00101 0.00037 0.00119
Te5 0.00062 -0.00157 -0.00028
Te6 -0.00019 0.00048 -0.00009
Te7 -0.00086 0.00129 -0.00154
Te8 0.00189 -0.00250 0.00108
Te9 -0.00010 -0.00121 0.00135
Te10 0.00053 0.00125 -0.00292
Te11 -0.00120 0.00485 -0.00156
Te12 -0.10693 0.00858 0.00143
Te13 -0.00074 0.00065 -0.00023
Te14 0.00142 -0.00421 -0.00657
Te15 -0.00110 0.00161 -0.00197
Te16 0.00007 -0.00143 0.00105
Te17 -0.00005 -0.00099 0.00029
Te18 -0.00179 0.00111 0.00097
Te19 0.00052 0.00073 -0.00067
Te20 0.00022 -0.00074 0.00523
Te21 -0.00042 0.00002 0.00060
Te22 0.00104 0.00171 -0.00019
Te23 -0.00132 0.00246 -0.00225
Te24 0.02747 -0.00090 0.00121
Ta1 -0.00064 0.00116 -0.00015
Ta2 -0.00067 -0.00013 -0.00039
Ta3 0.00084 0.00197 -0.00017
Ta4 0.00223 -0.00068 -0.00004
Ta5 0.00117 -0.00191 0.00066
Ta6 0.00107 0.00013 0.00295

Te12 moved by -0.01500 -0.00004 0.00001
N1 0.00114 0.00088 -0.00180
N2 -0.00189 -0.00568 -0.00111
N3 -0.00164 -0.00091 -0.00029
N4 -0.00150 0.00563 0.00071
Al1 0.00004 -0.00001 -0.00002
Al2 -0.00741 -0.00094 -0.00009
Al3 -0.00150 0.00196 0.00151
Al4 -0.03587 0.03631 0.00715
Al5 0.00049 0.00055 -0.00333
Al6 -0.00027 -0.00090 -0.00029
Al7 0.00148 -0.00103 0.00029
Al8 0.00011 -0.00012 -0.00108
Al9 -0.02698 -0.03239 -0.00873
Al10 0.00028 -0.00005 0.00123
Te1 0.00122 0.00119 0.00097
Te2 -0.00001 -0.00309 -0.00658
Te3 0.00018 0.00185 -0.00106
Te4 0.00097 0.00052 0.00126
Te5 0.00060 -0.00130 -0.00026
Te6 -0.00030 0.00049 0.00001
Te7 0.00158 0.00078 -0.00096
Te8 -0.00035 -0.00058 0.00582
Te9 -0.00019 -0.00124 0.00125
Te10 0.00055 0.00148 -0.00278
Te11 -0.00075 0.00412 -0.00124
Te12 0.10695 -0.00636 0.00116
Te13 -0.00065 0.00085 -0.00013
Te14 -0.00153 -0.00278 0.00787
Te15 -0.00114 0.00169 -0.00178
Te16 0.00002 -0.00164 0.00093
Te17 0.00001 -0.00096 0.00041
Te18 -0.00170 0.00124 0.00094
Te19 -0.00028 0.00064 -0.00074
Te20 -0.00200 -0.00267 -0.00174
Te21 -0.00052 0.00007 0.00056
Te22 0.00090 0.00147 0.00000
Te23 -0.00110 0.00229 -0.00290
Te24 -0.02925 -0.00060 0.00223
Ta1 -0.00075 0.00112 -0.00010
Ta2 -0.00072 -0.00045 -0.00045
Ta3 -0.00076 0.00114 0.00397
Ta4 0.00202 -0.00073 0.00012
Ta5 0.00107 -0.00170 0.00068
Ta6 -0.00057 -0.00015 -0.00160

Te12 moved by -0.00106 0.01496 0.00009
N1 0.00088 0.00082 -0.00018
N2 0.00426 0.00591 0.00015
N3 -0.00168 -0.00084 -0.00028
N4 -0.00500 0.00841 0.00164
Al1 0.00010 -0.00021 -0.00004
Al2 -0.00104 0.01024 -0.02225
Al3 -0.00035 -0.00125 -0.00088
Al4 -0.03777 0.04555 0.00926
Al5 -0.00063 -0.00039 0.00018
Al6 -0.00019 -0.00131 -0.00056
Al7 0.00045 0.00089 -0.00044
Al8 -0.00030 -0.00010 -0.00272
Al9 0.02525 0.03604 0.01004
Al10 0.00107 -0.00046 0.00175
Te1 0.00130 0.00170 0.00237
Te2 0.00229 -0.00315 0.00499
Te3 0.00021 0.00188 -0.00103
Te4 0.00102 0.00048 0.00136
Te5 0.00060 -0.00139 -0.00022
Te6 -0.00024 0.00076 -0.00002
Te7 0.00061 0.00350 -0.00542
Te8 0.00028 -0.00133 0.00552
Te9 -0.00015 -0.00126 0.00119
Te10 0.00070 0.00133 -0.00254
Te11 -0.00122 0.00436 -0.00153
Te12 0.01509 -0.10465 -0.00963
Te13 -0.00069 0.00104 0.00044
Te14 -0.00139 -0.00375 0.00610
Te15 -0.00111 0.00160 -0.00204
Te16 0.00014 -0.00127 0.00088
Te17 -0.00005 -0.00102 0.00034
Te18 -0.00171 0.00152 0.00109
Te19 0.00010 -0.00008 -0.00102
Te20 -0.00023 -0.00195 0.00454
Te21 -0.00051 0.00019 0.00084
Te22 0.00104 0.00166 -0.00003
Te23 -0.00077 0.00352 -0.00233
Te24 -0.00238 -0.00612 0.00200
Ta1 -0.00072 0.00115 -0.00019
Ta2 -0.00063 -0.00056 -0.00134
Ta3 0.00069 0.00144 0.00036
Ta4 0.00210 -0.00063 0.00057
Ta5 0.00103 -0.00193 0.00025
Ta6 -0.00047 -0.00036 -0.00118

Te12 moved by 0.00106 -0.01496 -0.00009
N1 0.00115 0.00051 -0.00191
N2 -0.00463 -0.00706 -0.00163
N3 -0.00194 -0.00105 -0.00195
N4 0.00447 -0.00794 -0.00222
Al1 -0.00016 0.00021 0.00011
Al2 0.00043 -0.01200 0.02137
Al3 -0.00193 0.00243 0.00198
Al4 0.03961 -0.04867 -0.01034
Al5 0.00112 0.00043 -0.00330
Al6 0.00016 -0.00049 -0.00004
Al7 0.00011 -0.00293 0.00054
Al8 0.00124 0.00174 0.00426
Al9 -0.02659 -0.03879 -0.01064
Al10 0.00012 0.00187 -0.00393
Te1 0.00160 0.00033 -0.00052
Te2 0.00033 -0.00188 -0.00416
Te3 0.00020 0.00196 -0.00102
Te4 0.00096 0.00041 0.00109
Te5 0.00062 -0.00147 -0.00032
Te6 -0.00026 0.00021 -0.00006
Te7 0.00009 -0.00149 0.00299
Te8 0.00129 -0.00175 0.00140
Te9 -0.00014 -0.00119 0.00141
Te10 0.00039 0.00140 -0.00316
Te11 -0.00073 0.00461 -0.00127
Te12 -0.01549 0.10561 0.01200
Te13 -0.00069 0.00047 -0.00080
Te14 0.00129 -0.00328 -0.00487
Te15 -0.00113 0.00170 -0.00171
Te16 -0.00005 -0.00181 0.00110
Te17 0.00001 -0.00093 0.00036
Te18 -0.00177 0.00083 0.00081
Te19 0.00015 0.00146 -0.00040
Te20 -0.00160 -0.00146 -0.00106
Te21 -0.00042 -0.00010 0.00031
Te22 0.00091 0.00151 -0.00015
Te23 -0.00163 0.00127 -0.00280
Te24 0.00065 0.00469 0.00153
Ta1 -0.00067 0.00112 -0.00006
Ta2 -0.00076 -0.00002 0.00051
Ta3 -0.00061 0.00166 0.00343
Ta4 0.00216 -0.00077 -0.00049
Ta5 0.00121 -0.00168 0.00109
Ta6 0.00097 0.00032 0.00253

Te12 moved by -0.00104 -0.00186 0.01485
N1 0.00083 0.00061 -0.00039
N2 -0.00090 -0.00086 -0.00388
N3 -0.00151 -0.00110 -0.00037
N4 0.00025 0.00090 -0.00451
Al1 -0.00019 -0.00001 -0.00041
Al2 -0.00185 -0.02279 0.08110
Al3 -0.00126 0.00034 0.00151
Al4 -0.00620 0.00459 0.00880
Al5 0.00196 0.00098 0.00039
Al6 0.00008 -0.00130 -0.00090
Al7 0.00024 -0.00116 0.00188
Al8 0.00080 -0.00132 0.00236
Al9 0.00325 0.00215 0.00824
Al10 -0.00095 0.00149 0.00138
Te1 0.00120 0.00133 0.00063
Te2 0.00292 -0.00186 0.00597
Te3 0.00002 0.00151 -0.00097
Te4 0.00113 0.00056 0.00140
Te5 0.00067 -0.00104 -0.00014
Te6 -0.00026 0.00084 -0.00034
Te7 0.00034 -0.00296 0.00281
Te8 -0.00045 0.00289 0.00895
Te9 -0.00013 -0.00131 0.00122
Te10 0.00044 0.00176 -0.00304
Te11 -0.00103 0.00430 -0.00172
Te12 0.00672 0.00237 -0.12514
Te13 -0.00048 0.00104 -0.00025
Te14 -0.00194 -0.00276 0.00686
Te15 -0.00108 0.00180 -0.00258
Te16 0.00007 -0.00152 0.00142
Te17 -0.00018 -0.00118 0.00017
Te18 -0.00176 0.00129 0.00071
Te19 -0.00001 0.00057 -0.00124
Te20 0.00041 0.00434 0.01231
Te21 -0.00046 0.00055 0.00125
Te22 0.00109 0.00187 0.00066
Te23 -0.00102 0.00252 -0.00266
Te24 -0.00272 0.00055 -0.00115
Ta1 -0.00078 0.00126 -0.00012
Ta2 -0.00061 -0.00084 -0.00042
Ta3 0.00022 0.00186 0.00029
Ta4 0.00224 -0.00012 0.00069
Ta5 0.00107 -0.00216 0.00061
Ta6 -0.00023 0.00006 -0.00138

Te12 moved by 0.00104 0.00186 -0.01485
N1 0.00120 0.00072 -0.00169
N2 0.00063 -0.00014 0.00239
N3 -0.00212 -0.00079 -0.00188
N4 -0.00090 -0.00021 0.00393
Al1 0.00012 0.00001 0.00048
Al2 0.00126 0.01966 -0.07664
Al3 -0.00101 0.00081 -0.00042
Al4 0.00594 -0.00629 -0.00902
Al5 -0.00144 -0.00091 -0.00347
Al6 -0.00011 -0.00050 0.00029
Al7 0.00032 -0.00089 -0.00178
Al8 0.00012 0.00298 -0.00088
Al9 -0.00327 -0.00400 -0.00809
Al10 0.00210 -0.00006 -0.00350
Te1 0.00170 0.00071 0.00123
Te2 -0.00025 -0.00312 -0.00504
Te3 0.00039 0.00233 -0.00108
Te4 0.00085 0.00033 0.00105
Te5 0.00055 -0.00183 -0.00041
Te6 -0.00023 0.00012 0.00027
Te7 0.00036 0.00492 -0.00521
Te8 0.00209 -0.00608 -0.00213
Te9 -0.00016 -0.00115 0.00138
Te10 0.00065 0.00097 -0.00266
Te11 -0.00092 0.00468 -0.00109
Te12 -0.00636 -0.00260 0.12064
Te13 -0.00091 0.00047 -0.00011
Te14 0.00180 -0.00422 -0.00553
Te15 -0.00116 0.00149 -0.00118
Te16 0.00002 -0.00156 0.00056
Te17 0.00014 -0.00076 0.00054
Te18 -0.00172 0.00107 0.00119
Te19 0.00025 0.00080 -0.00018
Te20 -0.00230 -0.00784 -0.00898
Te21 -0.00048 -0.00045 -0.00009
Te22 0.00086 0.00132 -0.00087
Te23 -0.00138 0.00225 -0.00250
Te24 0.00096 -0.00196 0.00463
Ta1 -0.00061 0.00101 -0.00013
Ta2 -0.00078 0.00026 -0.00043
Ta3 -0.00014 0.00125 0.00351
Ta4 0.00201 -0.00129 -0.00060
Ta5 0.00118 -0.00145 0.00073
Ta6 0.00073 -0.00007 0.00274

Te13 moved by 0.01500 0.00004 -0.00001
N1 0.00097 0.00061 -0.00102
N2 -0.00021 -0.00219 -0.00259
N3 -0.00401 -0.00152 0.00571
N4 0.00005 0.00165 0.00179
Al1 0.00020 -0.00085 0.00038
Al2 -0.00035 -0.00085 -0.00038
Al3 0.05086 -0.03161 -0.03250
Al4 -0.00004 -0.00186 -0.00092
Al5 0.00040 0.00059 -0.00084
Al6 0.00106 -0.00035 -0.00149
Al7 0.00036 -0.00080 -0.00011
Al8 0.04190 0.04365 0.01084
Al9 0.00012 0.00018 -0.00082
Al10 0.00064 0.00132 -0.00213
Te1 0.03018 0.00207 0.00241
Te2 0.00135 -0.00253 0.00040
Te3 0.00009 0.00156 -0.00189
Te4 0.00144 0.00057 0.00180
Te5 0.00220 0.00108 -0.00626
Te6 -0.00058 0.00131 -0.00079
Te7 0.00025 0.00083 -0.00119
Te8 0.00258 0.00155 0.00289
Te9 -0.00059 -0.00146 0.00088
Te10 0.00269 0.00554 0.00054
Te11 0.00099 0.00350 -0.00546
Te12 0.00012 -0.00058 0.00065
Te13 -0.14347 -0.01294 0.02500
Te14 -0.00022 -0.00347 0.00075
Te15 0.00025 0.00102 -0.00058
Te16 -0.00022 -0.00174 0.00101
Te17 0.00076 -0.00264 0.00522
Te18 -0.00204 0.00112 0.00114
Te19 0.00034 0.00047 -0.00067
Te20 -0.00074 -0.00255 0.00288
Te21 -0.00074 0.00034 0.00093
Te22 0.00182 -0.00604 -0.00433
Te23 -0.00115 0.00209 -0.00064
Te24 -0.00069 -0.00081 0.00200
Ta1 0.00010 0.00157 -0.00078
Ta2 -0.00014 0.00014 0.00016
Ta3 0.00028 0.00163 0.00099
Ta4 0.00313 -0.00196 0.00006
Ta5 0.00837 0.00248 -0.00264
Ta6 0.00169 -0.00012 -0.00041

Te13 moved by -0.01500 -0.00004 0.00001
N1 0.00107 0.00071 -0.00108
N2 -0.00009 0.00108 0.00111
N3 0.00042 -0.00029 -0.00779
N4 -0.00064 -0.00102 -0.00236
Al1 -0.00027 0.00085 -0.00031
Al2 -0.00025 -0.00125 -0.00022
Al3 -0.05503 0.03444 0.03555
Al4 -0.00011 0.00006 0.00054
Al5 0.00012 -0.00052 -0.00226
Al6 -0.00109 -0.00144 0.00087
Al7 0.00021 -0.00124 0.00019
Al8 -0.03947 -0.03994 -0.00857
Al9 -0.00019 -0.00209 0.00083
Al10 0.00054 0.00012 -0.00005
Te1 -0.02724 -0.00001 -0.00055
Te2 0.00128 -0.00248 0.00044
Te3 0.00031 0.00231 -0.00016
Te4 0.00054 0.00032 0.00065
Te5 -0.00097 -0.00392 0.00566
Te6 0.00009 -0.00033 0.00071
Te7 0.00046 0.00121 -0.00129
Te8 -0.00101 -0.00463 0.00403
Te9 0.00030 -0.00099 0.00172
Te10 -0.00163 -0.00289 -0.00629
Te11 -0.00292 0.00549 0.00266
Te12 0.00021 -0.00057 0.00022
Te13 0.14250 0.01079 -0.02788
Te14 0.00012 -0.00354 0.00049
Te15 -0.00248 0.00226 -0.00315
Te16 0.00030 -0.00135 0.00097
Te17 -0.00080 0.00070 -0.00456
Te18 -0.00144 0.00124 0.00077
Te19 -0.00010 0.00090 -0.00075
Te20 -0.00110 -0.00085 0.00061
Te21 -0.00020 -0.00025 0.00023
Te22 0.00010 0.00916 0.00414
Te23 -0.00127 0.00266 -0.00449
Te24 -0.00106 -0.00064 0.00149
Ta1 -0.00151 0.00071 0.00053
Ta2 -0.00127 -0.00071 -0.00099
Ta3 -0.00018 0.00148 0.00277
Ta4 0.00113 0.00054 0.00004
Ta5 -0.00616 -0.00616 0.00377
Ta6 -0.00119 0.00009 0.00176

Te13 moved by -0.00106 0.01496 0.00009
N1 0.00074 0.00007 -0.00113
N2 -0.00321 0.00234 0.00477
N3 -0.00409 0.00213 0.00562
N4 0.00193 0.00302 0.00283
Al1 -0.00019 0.00024 0.00024
Al2 -0.00034 -0.00135 -0.00084
Al3 -0.03298 0.02661 0.02568
Al4 0.00020 -0.00284 -0.00074
Al5 -0.00017 0.00132 -0.00405
Al6 -0.00044 -0.00147 0.00040
Al7 0.00033 -0.00153 -0.00063
Al8 0.03389 0.03687 0.01398
Al9 -0.00029 -0.00318 0.00075
Al10 0.00079 0.00164 -0.00306
Te1 -0.00185 -0.00317 -0.00058
Te2 0.00127 -0.00242 0.00092
Te3 0.00004 0.00101 -0.00251
Te4 0.00107 0.00140 0.00148
Te5 0.00179 -0.00190 -0.00142
Te6 0.00004 -0.00015 0.00082
Te7 0.00044 0.00117 -0.00086
Te8 0.00227 0.00450 0.00197
Te9 0.00021 -0.00130 0.00141
Te10 0.00268 0.00519 0.00074
Te11 -0.00030 0.00319 -0.00101
Te12 0.00007 -0.00030 0.00074
Te13 -0.00240 -0.08276 -0.05429
Te14 -0.00013 -0.00331 0.00126
Te15 -0.00242 0.00268 -0.00204
Te16 0.00023 -0.00134 0.00100
Te17 -0.00135 0.00039 -0.00294
Te18 -0.00153 0.00114 0.00052
Te19 0.00004 0.00081 0.00008
Te20 0.00070 -0.00083 0.00122
Te21 -0.00030 -0.00005 0.00023
Te22 -0.00252 0.00869 0.00493
Te23 -0.00219 0.00205 -0.00241
Te24 -0.00096 -0.00025 0.00213
Ta1 -0.00069 0.00021 -0.00008
Ta2 0.00035 0.00017 -0.00025
Ta3 -0.00063 0.00172 0.00184
Ta4 0.00290 -0.00008 0.00066
Ta5 0.00752 0.00002 0.00176
Ta6 -0.00050 -0.00034 0.00085

Te13 moved by 0.00106 -0.01496 -0.00009
N1 0.00128 0.00126 -0.00097
N2 0.00285 -0.00339 -0.00618
N3 0.00054 -0.00404 -0.00783
N4 -0.00249 -0.00238 -0.00337
Al1 0.00012 -0.00023 -0.00018
Al2 -0.00027 -0.00075 0.00023
Al3 0.02985 -0.02537 -0.02376
Al4 -0.00034 0.00104 0.00036
Al5 0.00068 -0.00123 0.00093
Al6 0.00043 -0.00031 -0.00104
Al7 0.00024 -0.00051 0.00071
Al8 -0.03148 -0.03444 -0.01183
Al9 0.00022 0.00127 -0.00072
Al10 0.00038 -0.00019 0.00088
Te1 0.00481 0.00519 0.00240
Te2 0.00135 -0.00260 -0.00007
Te3 0.00037 0.00288 0.00049
Te4 0.00091 -0.00055 0.00096
Te5 -0.00060 -0.00098 0.00094
Te6 -0.00055 0.00113 -0.00091
Te7 0.00027 0.00087 -0.00162
Te8 -0.00066 -0.00748 0.00493
Te9 -0.00051 -0.00114 0.00120
Te10 -0.00166 -0.00252 -0.00651
Te11 -0.00164 0.00578 -0.00182
Te12 0.00027 -0.00086 0.00014
Te13 0.00038 0.08349 0.05277
Te14 0.00004 -0.00370 -0.00002
Te15 0.00023 0.00057 -0.00172
Te16 -0.00014 -0.00176 0.00099
Te17 0.00129 -0.00236 0.00368
Te18 -0.00196 0.00122 0.00139
Te19 0.00021 0.00056 -0.00150
Te20 -0.00251 -0.00250 0.00224
Te21 -0.00064 0.00015 0.00094
Te22 0.00453 -0.00560 -0.00522
Te23 -0.00022 0.00270 -0.00275
Te24 -0.00079 -0.00120 0.00136
Ta1 -0.00072 0.00207 -0.00015
Ta2 -0.00172 -0.00077 -0.00059
Ta3 0.00076 0.00139 0.00193
Ta4 0.00133 -0.00136 -0.00057
Ta5 -0.00545 -0.00365 -0.00060
Ta6 0.00102 0.00030 0.00050

Te13 moved by -0.00104 -0.00186 0.01485
N1 0.00103 0.00049 -0.00182
N2 -0.00272 0.00444 0.00140
N3 -0.00085 0.00389 0.00945
N4 0.00374 0.00734 0.00152
Al1 -0.00089 0.00050 -0.00045
Al2 -0.00016 -0.00200 -0.00046
Al3 -0.03256 0.02522 0.02566
Al4 0.00040 -0.00333 0.00272
Al5 0.00002 -0.00140 -0.00376
Al6 0.00109 -0.00044 -0.00141
Al7 0.00011 -0.00212 -0.00009
Al8 -0.00105 0.00282 0.01050
Al9 -0.00051 -0.00340 0.00227
Al10 0.00065 0.00075 -0.00318
Te1 -0.00094 0.00021 -0.00308
Te2 0.00129 -0.00211 0.00081
Te3 0.00038 0.00233 -0.00116
Te4 0.00116 -0.00014 0.00162
Te5 -0.00334 -0.00461 0.00772
Te6 -0.00021 -0.00021 0.00079
Te7 0.00044 0.00171 -0.00088
Te8 -0.00088 -0.00445 0.00311
Te9 0.00043 -0.00086 0.00164
Te10 0.00172 0.00339 -0.00196
Te11 -0.00482 0.00413 0.01033
Te12 0.00013 0.00000 0.00038
Te13 0.03777 -0.03862 -0.09585
Te14 0.00007 -0.00278 0.00129
Te15 -0.00238 0.00246 -0.00251
Te16 0.00015 -0.00147 0.00116
Te17 0.00319 -0.00334 0.00706
Te18 -0.00160 0.00109 0.00068
Te19 0.00013 0.00129 -0.00025
Te20 -0.00072 -0.00121 0.00125
Te21 -0.00030 -0.00003 0.00093
Te22 -0.00179 0.00909 0.00322
Te23 -0.00190 0.00257 0.00133
Te24 -0.00074 0.00043 0.00150
Ta1 -0.00056 0.00047 -0.00006
Ta2 0.00045 -0.00058 0.00232
Ta3 -0.00020 0.00173 0.00148
Ta4 0.00183 -0.00110 0.00134
Ta5 0.00484 -0.00122 0.01364
Ta6 -0.00186 -0.00093 -0.00021

Te13 moved by 0.00104 0.00186 -0.01485
N1 0.00099 0.00086 -0.00025
N2 0.00241 -0.00554 -0.00294
N3 -0.00279 -0.00588 -0.01180
N4 -0.00436 -0.00676 -0.00214
Al1 0.00084 -0.00049 0.00051
Al2 -0.00045 -0.00009 -0.00013
Al3 0.02914 -0.02328 -0.02423
Al4 -0.00054 0.00157 -0.00311
Al5 0.00049 0.00147 0.00067
Al6 -0.00114 -0.00137 0.00079
Al7 0.00047 0.00009 0.00018
Al8 0.00181 -0.00133 -0.00914
Al9 0.00043 0.00151 -0.00226
Al10 0.00053 0.00070 0.00105
Te1 0.00381 0.00181 0.00496
Te2 0.00134 -0.00291 0.00002
Te3 0.00003 0.00153 -0.00086
Te4 0.00082 0.00103 0.00081
Te5 0.00468 0.00181 -0.00846
Te6 -0.00030 0.00120 -0.00090
Te7 0.00027 0.00032 -0.00161
Te8 0.00247 0.00134 0.00385
Te9 -0.00074 -0.00160 0.00096
Te10 -0.00063 -0.00069 -0.00376
Te11 0.00276 0.00480 -0.01287
Te12 0.00020 -0.00116 0.00049
Te13 -0.03744 0.04032 0.09701
Te14 -0.00017 -0.00424 -0.00006
Te15 0.00018 0.00077 -0.00124
Te16 -0.00007 -0.00162 0.00083
Te17 -0.00337 0.00145 -0.00653
Te18 -0.00189 0.00127 0.00124
Te19 0.00012 0.00006 -0.00118
Te20 -0.00113 -0.00220 0.00224
Te21 -0.00064 0.00012 0.00022
Te22 0.00376 -0.00603 -0.00345
Te23 -0.00049 0.00217 -0.00634
Te24 -0.00101 -0.00188 0.00198
Ta1 -0.00086 0.00180 -0.00015
Ta2 -0.00185 -0.00002 -0.00326
Ta3 0.00033 0.00137 0.00232
Ta4 0.00240 -0.00032 -0.00130
Ta5 -0.00288 -0.00290 -0.01368
Ta6 0.00245 0.00092 0.00155

Te14 moved by 0.01500 0.00004 -0.00001
N1 0.00070 0.00042 -0.00131
N2 -0.00048 -0.00093 -0.00062
N3 -0.00313 -0.00371 -0.00462
N4 0.00030 0.00044 -0.00048
Al1 0.00028 -0.00027 0.00004
Al2 0.06194 -0.04428 -0.02636
Al3 -0.00124 0.00051 0.00034
Al4 -0.00151 -0.00060 -0.00028
Al5 0.00189 0.00044 -0.00118
Al6 0.00082 -0.00027 0.00008
Al7 0.04409 0.03422 0.02099
Al8 0.00049 0.00088 0.00086
Al9 0.00077 -0.00080 0.00023
Al10 -0.00196 0.00061 -0.00091
Te1 0.00149 0.00102 0.00087
Te2 0.02745 -0.00198 0.00039
Te3 0.00031 0.00203 -0.00096
Te4 0.00088 0.00002 0.00105
Te5 0.00037 -0.00145 -0.00007
Te6 0.00250 -0.00200 0.00569
Te7 0.00276 -0.00205 -0.00300
Te8 0.00092 -0.00165 0.00332
Te9 0.00232 0.00227 0.00480
Te10 0.00054 0.00123 -0.00286
Te11 -0.00055 0.00305 -0.00061
Te12 0.00166 -0.00181 -0.00152
Te13 -0.00086 0.00065 -0.00008
Te14 -0.15589 0.00707 0.00881
Te15 -0.00069 0.00165 -0.00315
Te16 -0.00007 -0.00173 0.00088
Te17 0.00013 -0.00095 0.00005
Te18 -0.00018 0.00212 -0.00321
Te19 0.00198 0.00285 0.00052
Te20 -0.00082 -0.00174 0.00164
Te21 0.00189 -0.00473 -0.00453
Te22 0.00089 0.00247 0.00037
Te23 -0.00038 0.00248 -0.00323
Te24 -0.00007 -0.00017 0.00283
Ta1 0.00156 0.00031 0.00087
Ta2 -0.00127 -0.00034 -0.00001
Ta3 -0.00076 0.00175 0.00084
Ta4 0.00274 -0.00045 -0.00031
Ta5 0.00127 -0.00122 0.00164
Ta6 0.00695 0.00464 0.00217

Te14 moved by -0.01500 -0.00004 0.00001
N1 0.00133 0.00091 -0.00076
N2 0.00018 -0.00017 -0.00085
N3 -0.00048 0.00178 0.00219
N4 -0.00091 0.00017 -0.00009
Al1 -0.00034 0.00027 0.00004
Al2 -0.05998 0.04001 0.02423
Al3 -0.00104 0.00067 0.00074
Al4 0.00135 -0.00120 -0.00010
Al5 -0.00138 -0.00036 -0.00193
Al6 -0.00085 -0.00153 -0.00068
Al7 -0.04516 -0.03805 -0.02219
Al8 0.00044 0.00078 0.00067
Al9 -0.00083 -0.00112 -0.00020
Al10 0.00314 0.00082 -0.00128
Te1 0.00141 0.00101 0.00098
Te2 -0.02500 -0.00306 0.00044
Te3 0.00010 0.00182 -0.00109
Te4 0.00110 0.00088 0.00139
Te5 0.00085 -0.00143 -0.00047
Te6 -0.00296 0.00293 -0.00571
Te7 -0.00206 0.00407 0.00052
Te8 0.00066 -0.00143 0.00361
Te9 -0.00257 -0.00466 -0.00213
Te10 0.00055 0.00150 -0.00285
Te11 -0.00138 0.00588 -0.00218
Te12 -0.00131 0.00065 0.00236
Te13 -0.00053 0.00085 -0.00028
Te14 0.15498 -0.01012 -0.00495
Te15 -0.00155 0.00164 -0.00062
Te16 0.00017 -0.00134 0.00110
Te17 -0.00018 -0.00100 0.00066
Te18 -0.00331 0.00021 0.00514
Te19 -0.00175 -0.00150 -0.00194
Te20 -0.00101 -0.00166 0.00185
Te21 -0.00281 0.00488 0.00574
Te22 0.00105 0.00072 -0.00056
Te23 -0.00201 0.00231 -0.00192
Te24 -0.00167 -0.00126 0.00066
Ta1 -0.00293 0.00195 -0.00111
Ta2 -0.00011 -0.00022 -0.00083
Ta3 0.00078 0.00135 0.00295
Ta4 0.00151 -0.00098 0.00040
Ta5 0.00097 -0.00237 -0.00028
Ta6 -0.00648 -0.00457 -0.00067

Te14 moved by -0.00106 0.01496 0.00009
N1 0.00120 0.00081 -0.00070
N2 -0.00039 0.00108 -0.00012
N3 -0.00293 -0.00121 0.00181
N4 -0.00018 0.00023 0.00136
Al1 0.00064 -0.00034 -0.00015
Al2 -0.04346 0.03343 0.02087
Al3 -0.00082 0.00087 0.00048
Al4 -0.00014 -0.00075 -0.00064
Al5 0.00054 -0.00136 -0.00447
Al6 -0.00114 -0.00154 -0.00061
Al7 0.03012 0.03056 0.01888
Al8 0.00032 0.00047 0.00008
Al9 0.00007 -0.00079 -0.00078
Al10 0.00041 0.00133 -0.00535
Te1 0.00146 0.00116 0.00143
Te2 -0.00096 -0.00681 -0.00066
Te3 0.00002 0.00176 -0.00128
Te4 0.00096 0.00065 0.00176
Te5 0.00038 -0.00159 -0.00007
Te6 -0.00209 0.00166 -0.00345
Te7 -0.00496 0.00622 0.00199
Te8 0.00086 -0.00157 0.00364
Te9 0.00216 0.00101 0.00425
Te10 0.00060 0.00160 -0.00278
Te11 -0.00190 0.01040 -0.00449
Te12 -0.00069 -0.00075 0.00125
Te13 -0.00065 0.00095 0.00058
Te14 0.01953 -0.09372 -0.03325
Te15 -0.00121 0.00174 -0.00154
Te16 0.00007 -0.00129 0.00102
Te17 -0.00003 -0.00105 0.00065
Te18 0.00032 0.00258 -0.00365
Te19 0.00350 0.00352 0.00184
Te20 -0.00098 -0.00165 0.00177
Te21 -0.00406 0.00444 0.00616
Te22 0.00104 0.00111 -0.00030
Te23 -0.00114 0.00376 -0.00179
Te24 -0.00022 -0.00090 0.00252
Ta1 -0.00164 0.00121 0.00030
Ta2 -0.00035 -0.00029 -0.00103
Ta3 -0.00041 0.00207 0.00210
Ta4 0.00285 -0.00027 0.00085
Ta5 0.00081 -0.00147 -0.00039
Ta6 0.00245 0.00273 -0.00808

Te14 moved by 0.00106 -0.01496 -0.00009
N1 0.00083 0.00052 -0.00139
N2 0.00008 -0.00215 -0.00136
N3 -0.00073 -0.00072 -0.00420
N4 -0.00043 0.00036 -0.00193
Al1 -0.00070 0.00034 0.00022
Al2 0.04420 -0.03575 -0.02223
Al3 -0.00145 0.00033 0.00063
Al4 -0.00001 -0.00104 0.00025
Al5 -0.00003 0.00144 0.00133
Al6 0.00109 -0.00026 0.00001
Al7 -0.03050 -0.03277 -0.01942
Al8 0.00061 0.00120 0.00144
Al9 -0.00014 -0.00113 0.00080
Al10 0.00077 0.00010 0.00320
Te1 0.00144 0.00087 0.00042
Te2 0.00361 0.00176 0.00153
Te3 0.00038 0.00209 -0.00078
Te4 0.00103 0.00025 0.00069
Te5 0.00083 -0.00128 -0.00047
Te6 0.00161 -0.00069 0.00337
Te7 0.00577 -0.00430 -0.00450
Te8 0.00072 -0.00151 0.00329
Te9 -0.00241 -0.00345 -0.00160
Te10 0.00049 0.00113 -0.00292
Te11 -0.00009 -0.00125 0.00156
Te12 0.00104 -0.00040 -0.00039
Te13 -0.00074 0.00054 -0.00094
Te14 -0.02010 0.08688 0.03599
Te15 -0.00103 0.00155 -0.00219
Te16 0.00002 -0.00179 0.00096
Te17 -0.00001 -0.00090 0.00006
Te18 -0.00384 -0.00024 0.00556
Te19 -0.00331 -0.00221 -0.00328
Te20 -0.00085 -0.00175 0.00172
Te21 0.00305 -0.00430 -0.00491
Te22 0.00091 0.00206 0.00010
Te23 -0.00125 0.00100 -0.00337
Te24 -0.00154 -0.00055 0.00097
Ta1 0.00026 0.00107 -0.00053
Ta2 -0.00103 -0.00029 0.00019
Ta3 0.00050 0.00105 0.00171
Ta4 0.00138 -0.00113 -0.00074
Ta5 0.00144 -0.00213 0.00174
Ta6 -0.00190 -0.00256 0.00941

Te14 moved by -0.00104 -0.00186 0.01485
N1 0.00081 0.00086 -0.00164
N2 -0.00006 0.00103 -0.00003
N3 -0.00064 0.00228 0.01507
N4 -0.00027 0.00293 -0.00046
Al1 0.00020 -0.00028 -0.00005
Al2 -0.02179 0.01614 0.01617
Al3 -0.00107 -0.00071 -0.00040
Al4 -0.00012 -0.00591 0.00075
Al5 -0.00024 -0.00043 -0.00088
Al6 -0.00063 -0.00132 -0.00052
Al7 0.01308 0.01153 0.01556
Al8 0.00043 -0.00081 0.00041
Al9 0.00022 -0.00381 -0.00176
Al10 0.00103 -0.00048 -0.00087
Te1 0.00143 0.00157 0.00144
Te2 -0.00059 -0.00306 -0.00260
Te3 0.00024 0.00191 -0.00080
Te4 0.00100 0.00055 0.00138
Te5 0.00068 -0.00096 -0.00020
Te6 0.00495 -0.00251 0.00698
Te7 -0.00001 0.00111 -0.00196
Te8 0.00161 -0.00034 0.00515
Te9 0.00302 0.00156 0.00249
Te10 0.00042 0.00151 -0.00306
Te11 -0.00034 0.00027 0.00037
Te12 -0.00694 0.00441 0.00674
Te13 -0.00056 0.00137 0.00049
Te14 0.01653 -0.02619 -0.08649
Te15 -0.00075 0.00142 -0.00340
Te16 0.00007 -0.00157 0.00088
Te17 -0.00004 -0.00079 0.00018
Te18 -0.00453 -0.00048 0.00808
Te19 -0.00020 0.00032 -0.00144
Te20 -0.00136 -0.00092 0.00215
Te21 -0.00319 0.00477 0.00470
Te22 0.00119 0.00300 0.00058
Te23 -0.00105 0.00278 -0.00212
Te24 0.00442 0.00360 0.00740
Ta1 -0.00003 0.00090 -0.00054
Ta2 -0.00138 -0.00159 -0.00081
Ta3 -0.00256 0.00064 0.00311
Ta4 0.00232 -0.00021 0.00023
Ta5 0.00111 -0.00201 0.00019
Ta6 -0.00638 -0.01210 0.00952

Te14 moved by 0.00104 0.00186 -0.01485
N1 0.00122 0.00046 -0.00046
N2 -0.00025 -0.00213 -0.00141
N3 -0.00292 -0.00417 -0.01703
N4 -0.00034 -0.00235 -0.00007
Al1 -0.00026 0.00028 0.00013
Al2 0.02145 -0.01845 -0.01656
Al3 -0.00121 0.00190 0.00146
Al4 -0.00002 0.00414 -0.00117
Al5 0.00074 0.00051 -0.00226
Al6 0.00058 -0.00048 -0.00009
Al7 -0.01260 -0.01368 -0.01523
Al8 0.00050 0.00248 0.00110
Al9 -0.00029 0.00189 0.00177
Al10 0.00016 0.00194 -0.00136
Te1 0.00148 0.00045 0.00042
Te2 0.00323 -0.00193 0.00343
Te3 0.00018 0.00195 -0.00125
Te4 0.00098 0.00034 0.00107
Te5 0.00054 -0.00191 -0.00034
Te6 -0.00531 0.00340 -0.00693
Te7 0.00068 0.00097 -0.00048
Te8 -0.00003 -0.00275 0.00178
Te9 -0.00327 -0.00398 0.00011
Te10 0.00067 0.00122 -0.00264
Te11 -0.00163 0.00877 -0.00316
Te12 0.00740 -0.00563 -0.00599
Te13 -0.00083 0.00013 -0.00084
Te14 -0.01654 0.01945 0.08521
Te15 -0.00148 0.00187 -0.00036
Te16 0.00002 -0.00151 0.00110
Te17 0.00000 -0.00115 0.00053
Te18 0.00096 0.00276 -0.00603
Te19 0.00046 0.00105 0.00004
Te20 -0.00047 -0.00248 0.00134
Te21 0.00221 -0.00457 -0.00347
Te22 0.00076 0.00020 -0.00076
Te23 -0.00136 0.00199 -0.00302
Te24 -0.00625 -0.00510 -0.00402
Ta1 -0.00133 0.00137 0.00026
Ta2 -0.00002 0.00100 -0.00003
Ta3 0.00257 0.00248 0.00072
Ta4 0.00192 -0.00120 -0.00016
Ta5 0.00113 -0.00158 0.00118
Ta6 0.00655 0.01205 -0.00652

Te15 moved by 0.01500 0.00004 -0.00001
N1 0.00725 -0.00288 -0.00243
N2 0.00019 -0.00078 -0.00061
N3 -0.00069 -0.00900 0.00171
N4 -0.00050 0.00050 -0.00098
Al1 -0.00337 0.00026 -0.00089
Al2 -0.00003 -0.00111 -0.00052
Al3 -0.00289 0.00075 0.00074
Al4 0.00001 -0.00054 0.00024
Al5 0.00033 0.00008 -0.00151
Al6 0.00274 -0.00008 -0.00092
Al7 -0.00002 -0.00113 0.00007
Al8 0.00141 0.00054 0.00078
Al9 0.00025 -0.00108 -0.00070
Al10 0.00053 0.00074 -0.00095
Te1 0.00279 0.00185 0.00189
Te2 0.00140 -0.00268 0.00036
Te3 0.01530 0.00369 -0.00088
Te4 0.00137 0.00055 0.00066
Te5 0.00105 -0.00111 0.00085
Te6 0.00022 -0.00152 -0.00098
Te7 0.00029 0.00098 -0.00123
Te8 0.00098 -0.00300 0.00483
Te9 0.00052 -0.00163 0.00114
Te10 0.00111 0.00070 -0.00310
Te11 -0.00082 0.00450 -0.00158
Te12 0.00019 -0.00056 0.00048
Te13 0.00067 -0.00048 -0.00154
Te14 0.00039 -0.00357 0.00101
Te15 -0.02604 -0.00582 -0.00832
Te16 0.00063 -0.00450 0.00269
Te17 -0.00058 -0.00155 0.00034
Te18 -0.00071 0.00096 0.00193
Te19 0.00012 0.00064 -0.00075
Te20 -0.00044 0.00049 0.00017
Te21 -0.00134 -0.00067 0.00105
Te22 0.00832 0.00828 0.00783
Te23 -0.00120 0.00243 -0.00260
Te24 -0.00084 -0.00076 0.00183
Ta1 -0.00004 0.00689 -0.00058
Ta2 -0.00098 0.00219 0.00185
Ta3 0.00253 0.00465 0.00208
Ta4 -0.00885 0.00854 -0.00326
Ta5 -0.00041 -0.00441 -0.00059
Ta6 -0.00084 -0.00135 0.00037

Te15 moved by -0.01500 -0.00004 0.00001
N1 -0.00513 0.00431 0.00030
N2 -0.00049 -0.00030 -0.00087
N3 -0.00297 0.00722 -0.00405
N4 -0.00011 0.00010 0.00041
Al1 0.00331 -0.00028 0.00099
Al2 -0.00057 -0.00099 -0.00008
Al3 0.00060 0.00043 0.00037
Al4 -0.00016 -0.00125 -0.00062
Al5 0.00018 -0.00001 -0.00161
Al6 -0.00276 -0.00174 0.00031
Al7 0.00058 -0.00091 0.00001
Al8 -0.00047 0.00110 0.00075
Al9 -0.00033 -0.00083 0.00074
Al10 0.00065 0.00070 -0.00122
Te1 0.00012 0.00019 -0.00003
Te2 0.00124 -0.00233 0.00047
Te3 -0.01479 -0.00002 -0.00111
Te4 0.00057 0.00033 0.00176
Te5 0.00016 -0.00175 -0.00142
Te6 -0.00058 0.00250 0.00102
Te7 0.00042 0.00106 -0.00124
Te8 0.00058 -0.00006 0.00209
Te9 -0.00083 -0.00082 0.00150
Te10 -0.00011 0.00206 -0.00257
Te11 -0.00113 0.00448 -0.00122
Te12 0.00014 -0.00059 0.00039
Te13 -0.00205 0.00197 0.00116
Te14 -0.00048 -0.00345 0.00023
Te15 0.02345 0.00972 0.00450
Te16 -0.00058 0.00151 -0.00071
Te17 0.00054 -0.00040 0.00036
Te18 -0.00281 0.00139 -0.00005
Te19 0.00012 0.00073 -0.00066
Te20 -0.00137 -0.00390 0.00331
Te21 0.00040 0.00078 0.00011
Te22 -0.00637 -0.00520 -0.00814
Te23 -0.00120 0.00232 -0.00255
Te24 -0.00091 -0.00069 0.00166
Ta1 -0.00146 -0.00513 0.00037
Ta2 -0.00047 -0.00276 -0.00267
Ta3 -0.00248 -0.00153 0.00167
Ta4 0.01350 -0.01009 0.00340
Ta5 0.00267 0.00076 0.00188
Ta6 0.00135 0.00137 0.00109

Te15 moved by -0.00106 0.01496 0.00009
N1 0.00681 0.00125 -0.00100
N2 -0.00032 -0.00063 -0.00154
N3 -0.01441 0.00927 -0.00482
N4 -0.00030 0.00031 -0.00121
Al1 -0.00582 0.00368 -0.00100
Al2 -0.00023 -0.00120 -0.00032
Al3 -0.00005 0.00019 0.00106
Al4 -0.00001 -0.00061 -0.00030
Al5 0.00018 0.00000 -0.00108
Al6 0.00606 0.00318 -0.00402
Al7 0.00027 -0.00120 0.00029
Al8 0.00026 0.00063 0.00111
Al9 0.00017 -0.00040 -0.00015
Al10 0.00060 0.00074 -0.00076
Te1 0.00050 0.00064 0.00066
Te2 0.00099 -0.00259 0.00034
Te3 -0.00321 -0.00039 -0.00243
Te4 0.00231 0.00072 0.00207
Te5 0.00134 0.00073 0.00107
Te6 -0.00126 -0.00327 -0.00522
Te7 0.00031 0.00117 -0.00109
Te8 -0.00110 0.00090 0.00115
Te9 0.00189 -0.00016 -0.00073
Te10 0.00041 0.00206 -0.00119
Te11 -0.00097 0.00459 -0.00143
Te12 0.00013 -0.00062 0.00058
Te13 -0.00141 0.00185 0.00085
Te14 -0.00008 -0.00340 0.00037
Te15 -0.00747 -0.16604 -0.00485
Te16 -0.00075 -0.00789 0.00517
Te17 -0.00001 -0.00309 0.00147
Te18 -0.00123 0.00024 0.00035
Te19 0.00012 0.00070 -0.00079
Te20 0.00102 -0.00033 -0.00022
Te21 -0.00133 -0.00237 0.00059
Te22 0.00314 0.03377 0.04609
Te23 -0.00130 0.00248 -0.00275
Te24 -0.00084 -0.00074 0.00168
Ta1 0.01386 0.10268 -0.02906
Ta2 0.00370 0.00239 -0.00423
Ta3 0.00178 0.00402 0.00387
Ta4 0.00309 0.00793 -0.00002
Ta5 -0.00286 0.00369 -0.00100
Ta6 -0.00397 0.00514 0.00244

Te15 moved by 0.00106 -0.01496 -0.00009
N1 -0.00464 0.00011 -0.00110
N2 0.00001 -0.00046 0.00011
N3 0.01056 -0.01097 0.00254
N4 -0.00031 0.00029 0.00067
Al1 0.00593 -0.00384 0.00112
Al2 -0.00037 -0.00088 -0.00028
Al3 -0.00224 0.00101 0.00003
Al4 -0.00014 -0.00120 -0.00007
Al5 0.00033 0.00007 -0.00206
Al6 -0.00627 -0.00512 0.00349
Al7 0.00029 -0.00083 -0.00021
Al8 0.00067 0.00103 0.00043
Al9 -0.00024 -0.00156 0.00017
Al10 0.00057 0.00069 -0.00143
Te1 0.00243 0.00141 0.00120
Te2 0.00166 -0.00241 0.00048
Te3 0.00363 0.00443 0.00037
Te4 -0.00032 0.00016 0.00033
Te5 -0.00015 -0.00352 -0.00164
Te6 0.00089 0.00430 0.00500
Te7 0.00040 0.00087 -0.00139
Te8 0.00270 -0.00401 0.00584
Te9 -0.00222 -0.00223 0.00323
Te10 0.00065 0.00064 -0.00450
Te11 -0.00099 0.00438 -0.00137
Te12 0.00021 -0.00052 0.00030
Te13 0.00001 -0.00033 -0.00120
Te14 -0.00002 -0.00361 0.00086
Te15 0.00372 0.16115 0.00135
Te16 0.00098 0.00516 -0.00320
Te17 -0.00003 0.00115 -0.00078
Te18 -0.00226 0.00210 0.00158
Te19 0.00012 0.00067 -0.00062
Te20 -0.00286 -0.00305 0.00377
Te21 0.00044 0.00256 0.00056
Te22 -0.00066 -0.02946 -0.04468
Te23 -0.00110 0.00227 -0.00240
Te24 -0.00091 -0.00071 0.00180
Ta1 -0.01394 -0.09416 0.02708
Ta2 -0.00510 -0.00294 0.00339
Ta3 -0.00178 -0.00093 -0.00009
Ta4 0.00077 -0.00923 0.00008
Ta5 0.00506 -0.00729 0.00233
Ta6 0.00451 -0.00518 -0.00111

Te15 moved by -0.00104 -0.00186 0.01485
N1 -0.00049 0.00428 0.00184
N2 -0.00042 -0.00183 -0.00279
N3 0.00126 -0.00280 -0.00083
N4 -0.00014 -0.00001 -0.00165
Al1 -0.00039 0.00108 -0.00153
Al2 0.00015 -0.00057 0.00265
Al3 -0.00054 0.00078 0.00278
Al4 0.00012 -0.00073 0.00080
Al5 0.00068 0.00004 -0.00017
Al6 0.00001 -0.00079 -0.00180
Al7 -0.00023 0.00096 0.00119
Al8 0.00037 0.00178 0.00239
Al9 -0.00051 -0.00041 0.00078
Al10 0.00024 0.00088 0.00005
Te1 -0.00067 0.00037 -0.00015
Te2 0.00359 -0.00152 -0.00256
Te3 -0.00036 0.00229 -0.00260
Te4 0.00086 0.00092 0.00219
Te5 0.00105 0.00205 -0.00253
Te6 0.00279 0.00678 0.01464
Te7 0.00024 0.00090 -0.00166
Te8 0.00243 -0.00388 0.00566
Te9 0.00022 -0.00167 0.00295
Te10 0.00058 0.00291 -0.00237
Te11 -0.00129 0.00450 -0.00218
Te12 0.00008 -0.00072 -0.00031
Te13 0.00052 0.00069 -0.00072
Te14 -0.00131 -0.00327 -0.00095
Te15 -0.00501 0.01826 -0.06677
Te16 0.00449 0.00847 0.00827
Te17 0.00015 -0.00298 0.00085
Te18 -0.00175 0.00150 0.00056
Te19 0.00017 0.00045 -0.00103
Te20 -0.00386 -0.00477 0.00480
Te21 -0.00081 0.00266 -0.00006
Te22 0.00196 0.02168 0.02782
Te23 -0.00111 0.00190 -0.00272
Te24 -0.00073 -0.00117 0.00085
Ta1 -0.00533 -0.04048 0.01259
Ta2 0.00994 -0.00056 -0.00567
Ta3 -0.01377 -0.00512 -0.00035
Ta4 0.00276 -0.00472 0.00874
Ta5 -0.00674 -0.00171 -0.00218
Ta6 0.01079 -0.00641 0.00118

Te15 moved by 0.00104 0.00186 -0.01485
N1 0.00254 -0.00292 -0.00400
N2 0.00011 0.00080 0.00141
N3 -0.00486 0.00084 -0.00141
N4 -0.00048 0.00063 0.00113
Al1 0.00022 -0.00103 0.00161
Al2 -0.00077 -0.00155 -0.00334
Al3 -0.00173 0.00040 -0.00177
Al4 -0.00027 -0.00109 -0.00119
Al5 -0.00018 0.00003 -0.00301
Al6 0.00006 -0.00094 0.00116
Al7 0.00081 -0.00307 -0.00113
Al8 0.00055 -0.00017 -0.00088
Al9 0.00044 -0.00157 -0.00073
Al10 0.00095 0.00056 -0.00226
Te1 0.00363 0.00172 0.00205
Te2 -0.00103 -0.00351 0.00348
Te3 0.00080 0.00159 0.00055
Te4 0.00114 -0.00003 0.00026
Te5 0.00018 -0.00493 0.00207
Te6 -0.00340 -0.00577 -0.01513
Te7 0.00047 0.00115 -0.00080
Te8 -0.00080 0.00072 0.00135
Te9 -0.00049 -0.00070 -0.00031
Te10 0.00050 -0.00020 -0.00329
Te11 -0.00065 0.00447 -0.00060
Te12 0.00025 -0.00041 0.00119
Te13 -0.00200 0.00090 0.00044
Te14 0.00125 -0.00374 0.00221
Te15 0.00249 -0.01726 0.06186
Te16 -0.00454 -0.01202 -0.00640
Te17 -0.00021 0.00108 -0.00014
Te18 -0.00173 0.00085 0.00133
Te19 0.00007 0.00093 -0.00037
Te20 0.00195 0.00128 -0.00120
Te21 -0.00014 -0.00265 0.00124
Te22 0.00037 -0.01679 -0.02685
Te23 -0.00130 0.00287 -0.00242
Te24 -0.00103 -0.00025 0.00265
Ta1 0.00409 0.04360 -0.01305
Ta2 -0.01158 -0.00007 0.00493
Ta3 0.01428 0.00836 0.00426
Ta4 0.00128 0.00337 -0.00881
Ta5 0.00925 -0.00196 0.00363
Ta6 -0.01053 0.00648 0.00028

Te16 moved by 0.01500 0.00004 -0.00001
N1 0.00139 0.00080 -0.00074
N2 -0.00023 -0.00058 -0.00062
N3 -0.00196 -0.00106 -0.00134
N4 -0.00023 0.00024 -0.00010
Al1 0.05890 -0.05123 0.01983
Al2 -0.00043 -0.00112 -0.00039
Al3 -0.00095 0.00058 0.00056
Al4 -0.00011 -0.00088 -0.00033
Al5 0.00031 0.00008 -0.00180
Al6 0.05750 0.04795 -0.01743
Al7 0.00037 -0.00089 -0.00006
Al8 0.00029 0.00102 0.00058
Al9 -0.00003 -0.00103 -0.00006
Al10 0.00052 0.00064 -0.00122
Te1 0.00191 0.00107 0.00055
Te2 0.00164 -0.00232 0.00049
Te3 0.00103 0.00048 -0.00152
Te4 0.02604 0.00048 0.00121
Te5 0.00290 -0.00320 -0.00019
Te6 0.00125 0.00491 -0.00218
Te7 0.00057 0.00160 -0.00189
Te8 0.00069 -0.00151 0.00335
Te9 0.00244 -0.00394 0.00175
Te10 0.00073 0.00155 -0.00282
Te11 -0.00094 0.00448 -0.00135
Te12 0.00019 -0.00047 0.00048
Te13 -0.00095 0.00092 -0.00007
Te14 -0.00017 -0.00349 0.00064
Te15 -0.00049 0.00082 0.00263
Te16 -0.15591 -0.00458 -0.00106
Te17 0.00226 0.00286 -0.00111
Te18 -0.00077 -0.00034 0.00132
Te19 0.00008 0.00065 -0.00081
Te20 -0.00076 -0.00156 0.00218
Te21 0.00209 0.00518 0.00092
Te22 0.00060 0.00211 -0.00082
Te23 -0.00118 0.00243 -0.00256
Te24 -0.00088 -0.00076 0.00177
Ta1 -0.00007 0.00165 -0.00007
Ta2 -0.00274 -0.00106 -0.00080
Ta3 -0.00219 0.00106 0.00133
Ta4 0.00252 -0.00056 0.00015
Ta5 0.00259 -0.00261 0.00108
Ta6 0.00217 -0.00037 0.00048

Te16 moved by -0.01500 -0.00004 0.00001
N1 0.00063 0.00053 -0.00134
N2 -0.00008 -0.00051 -0.00085
N3 -0.00167 -0.00084 -0.00092
N4 -0.00039 0.00036 -0.00046
Al1 -0.05670 0.04865 -0.01882
Al2 -0.00018 -0.00098 -0.00022
Al3 -0.00132 0.00061 0.00054
Al4 -0.00004 -0.00091 -0.00006
Al5 0.00020 -0.00001 -0.00133
Al6 -0.05993 -0.05242 0.01766
Al7 0.00020 -0.00115 0.00014
Al8 0.00063 0.00064 0.00094
Al9 -0.00004 -0.00089 0.00008
Al10 0.00066 0.00079 -0.00096
Te1 0.00099 0.00095 0.00129
Te2 0.00099 -0.00269 0.00035
Te3 -0.00067 0.00337 -0.00053
Te4 -0.02402 0.00039 0.00129
Te5 -0.00167 0.00031 -0.00033
Te6 -0.00177 -0.00392 0.00211
Te7 0.00013 0.00044 -0.00058
Te8 0.00090 -0.00157 0.00358
Te9 -0.00272 0.00145 0.00086
Te10 0.00035 0.00118 -0.00289
Te11 -0.00101 0.00449 -0.00145
Te12 0.00014 -0.00067 0.00040
Te13 -0.00043 0.00058 -0.00029
Te14 0.00008 -0.00352 0.00060
Te15 -0.00170 0.00256 -0.00641
Te16 0.15618 0.00677 0.00121
Te17 -0.00229 -0.00483 0.00184
Te18 -0.00274 0.00274 0.00057
Te19 0.00016 0.00072 -0.00061
Te20 -0.00107 -0.00184 0.00130
Te21 -0.00303 -0.00512 0.00022
Te22 0.00131 0.00105 0.00064
Te23 -0.00123 0.00233 -0.00259
Te24 -0.00087 -0.00068 0.00172
Ta1 -0.00131 0.00061 -0.00020
Ta2 0.00136 0.00047 -0.00005
Ta3 0.00228 0.00204 0.00246
Ta4 0.00174 -0.00084 -0.00006
Ta5 -0.00035 -0.00100 0.00027
Ta6 -0.00170 0.00036 0.00087

Te16 moved by -0.00106 0.01496 0.00009
N1 0.00142 0.00170 -0.00144
N2 -0.00022 -0.00055 -0.00043
N3 -0.00198 0.00034 -0.00037
N4 -0.00019 0.00019 -0.00035
Al1 -0.05017 0.05285 -0.01759
Al2 -0.00058 -0.00156 -0.00056
Al3 -0.00102 0.00096 0.00040
Al4 -0.00013 -0.00110 -0.00022
Al5 0.00036 0.00026 -0.00163
Al6 0.04379 0.04534 -0.01406
Al7 0.00056 -0.00131 -0.00021
Al8 0.00027 0.00109 0.00087
Al9 0.00001 -0.00133 -0.00018
Al10 0.00041 0.00113 -0.00117
Te1 0.00194 0.00138 0.00037
Te2 0.00184 -0.00166 0.00085
Te3 -0.00023 0.00180 -0.00169
Te4 -0.00024 -0.00330 0.00266
Te5 -0.00268 0.00072 -0.00148
Te6 0.00421 0.00968 -0.00589
Te7 0.00081 0.00141 -0.00172
Te8 0.00073 -0.00138 0.00323
Te9 -0.00608 0.00400 0.00003
Te10 0.00035 0.00161 -0.00332
Te11 -0.00101 0.00446 -0.00144
Te12 0.00027 -0.00031 0.00050
Te13 -0.00088 0.00094 -0.00010
Te14 -0.00023 -0.00327 0.00060
Te15 -0.00420 -0.00521 0.00717
Te16 0.00544 -0.11777 0.03048
Te17 0.00311 0.00190 -0.00085
Te18 -0.00331 0.00234 0.00031
Te19 0.00019 0.00089 -0.00043
Te20 -0.00099 -0.00153 0.00195
Te21 0.00514 0.00780 0.00118
Te22 0.00295 0.00522 -0.00103
Te23 -0.00120 0.00237 -0.00262
Te24 -0.00094 -0.00061 0.00188
Ta1 -0.00100 -0.00004 0.00098
Ta2 -0.00088 -0.00177 -0.00042
Ta3 -0.00016 0.00106 0.00342
Ta4 0.00190 -0.00133 0.00060
Ta5 0.00097 -0.00309 0.00109
Ta6 0.00169 -0.00433 0.00064

Te16 moved by 0.00106 -0.01496 -0.00009
N1 0.00061 -0.00036 -0.00065
N2 -0.00009 -0.00053 -0.00102
N3 -0.00167 -0.00221 -0.00185
N4 -0.00042 0.00041 -0.00020
Al1 0.05257 -0.05415 0.01849
Al2 -0.00003 -0.00054 -0.00005
Al3 -0.00126 0.00023 0.00068
Al4 -0.00001 -0.00070 -0.00017
Al5 0.00015 -0.00019 -0.00151
Al6 -0.04561 -0.04790 0.01401
Al7 0.00001 -0.00073 0.00028
Al8 0.00067 0.00056 0.00065
Al9 -0.00008 -0.00060 0.00021
Al10 0.00076 0.00031 -0.00102
Te1 0.00097 0.00066 0.00148
Te2 0.00079 -0.00335 0.00000
Te3 0.00065 0.00208 -0.00033
Te4 0.00221 0.00416 -0.00026
Te5 0.00391 -0.00360 0.00096
Te6 -0.00464 -0.00851 0.00568
Te7 -0.00009 0.00062 -0.00076
Te8 0.00085 -0.00169 0.00371
Te9 0.00585 -0.00654 0.00254
Te10 0.00072 0.00111 -0.00238
Te11 -0.00094 0.00451 -0.00136
Te12 0.00006 -0.00084 0.00038
Te13 -0.00052 0.00057 -0.00025
Te14 0.00014 -0.00374 0.00063
Te15 0.00182 0.00820 -0.01082
Te16 -0.00597 0.11680 -0.02981
Te17 -0.00316 -0.00382 0.00158
Te18 -0.00020 0.00005 0.00158
Te19 0.00006 0.00048 -0.00098
Te20 -0.00082 -0.00186 0.00155
Te21 -0.00615 -0.00779 -0.00008
Te22 -0.00091 -0.00188 0.00088
Te23 -0.00120 0.00239 -0.00252
Te24 -0.00081 -0.00084 0.00161
Ta1 -0.00038 0.00230 -0.00125
Ta2 -0.00056 0.00117 -0.00040
Ta3 0.00023 0.00205 0.00035
Ta4 0.00237 -0.00007 -0.00051
Ta5 0.00130 -0.00054 0.00024
Ta6 -0.00117 0.00429 0.00072

Te16 moved by -0.00104 -0.00186 0.01485
N1 0.00086 0.00030 -0.00137
N2 -0.00010 -0.00037 -0.00047
N3 -0.00168 -0.00144 -0.00054
N4 -0.00044 0.00050 0.00018
Al1 0.02042 -0.02031 0.01092
Al2 -0.00052 -0.00075 -0.00010
Al3 -0.00140 0.00043 -0.00002
Al4 -0.00002 -0.00098 -0.00045
Al5 0.00021 0.00003 -0.00197
Al6 -0.02821 -0.02782 0.01121
Al7 0.00041 -0.00099 -0.00008
Al8 0.00066 0.00041 0.00046
Al9 -0.00004 -0.00104 -0.00019
Al10 0.00073 0.00042 -0.00125
Te1 0.00128 0.00098 0.00192
Te2 0.00138 -0.00243 0.00036
Te3 -0.00013 0.00230 -0.00022
Te4 -0.00051 0.00178 -0.00169
Te5 0.00475 -0.00458 -0.00013
Te6 -0.00200 -0.00345 0.00033
Te7 -0.00051 -0.00013 0.00075
Te8 0.00053 -0.00154 0.00322
Te9 -0.00191 -0.00020 0.00029
Te10 0.00048 0.00094 -0.00247
Te11 -0.00099 0.00444 -0.00142
Te12 0.00021 -0.00072 0.00085
Te13 -0.00063 0.00072 -0.00003
Te14 -0.00012 -0.00352 0.00050
Te15 0.00092 0.00688 0.00467
Te16 0.01038 0.04340 -0.03133
Te17 -0.00468 -0.00630 0.00270
Te18 -0.00117 0.00096 0.00082
Te19 -0.00002 0.00069 -0.00080
Te20 -0.00078 -0.00187 0.00148
Te21 0.00101 0.00251 0.00031
Te22 0.00115 0.00210 -0.00063
Te23 -0.00116 0.00240 -0.00256
Te24 -0.00091 -0.00071 0.00189
Ta1 -0.00011 0.00394 0.00118
Ta2 -0.00123 0.00105 0.00122
Ta3 0.00061 0.00241 0.00281
Ta4 0.00182 -0.00033 -0.00117
Ta5 0.00135 -0.00011 0.00001
Ta6 0.00012 0.00000 0.00083

Te16 moved by 0.00104 0.00186 -0.01485
N1 0.00116 0.00103 -0.00072
N2 -0.00020 -0.00072 -0.00099
N3 -0.00195 -0.00046 -0.00171
N4 -0.00018 0.00009 -0.00074
Al1 -0.02054 0.02044 -0.01126
Al2 -0.00009 -0.00134 -0.00052
Al3 -0.00087 0.00075 0.00112
Al4 -0.00013 -0.00081 0.00006
Al5 0.00030 0.00003 -0.00116
Al6 0.02797 0.02590 -0.01227
Al7 0.00015 -0.00106 0.00015
Al8 0.00027 0.00125 0.00106
Al9 -0.00003 -0.00087 0.00021
Al10 0.00045 0.00102 -0.00094
Te1 0.00162 0.00104 -0.00007
Te2 0.00124 -0.00258 0.00049
Te3 0.00055 0.00156 -0.00182
Te4 0.00250 -0.00088 0.00418
Te5 -0.00351 0.00167 -0.00039
Te6 0.00151 0.00446 -0.00038
Te7 0.00125 0.00222 -0.00330
Te8 0.00105 -0.00154 0.00371
Te9 0.00159 -0.00223 0.00231
Te10 0.00061 0.00179 -0.00323
Te11 -0.00096 0.00454 -0.00138
Te12 0.00012 -0.00043 0.00003
Te13 -0.00075 0.00078 -0.00033
Te14 0.00003 -0.00350 0.00074
Te15 -0.00308 -0.00337 -0.00836
Te16 -0.01011 -0.04666 0.03405
Te17 0.00459 0.00428 -0.00193
Te18 -0.00231 0.00139 0.00110
Te19 0.00026 0.00068 -0.00061
Te20 -0.00105 -0.00154 0.00201
Te21 -0.00191 -0.00238 0.00086
Te22 0.00079 0.00105 0.00044
Te23 -0.00125 0.00236 -0.00259
Te24 -0.00084 -0.00074 0.00161
Ta1 -0.00128 -0.00166 -0.00146
Ta2 -0.00014 -0.00165 -0.00206
Ta3 -0.00053 0.00067 0.00100
Ta4 0.00243 -0.00109 0.00127
Ta5 0.00087 -0.00348 0.00132
Ta6 0.00039 -0.00004 0.00052

Te17 moved by 0.01500 0.00004 -0.00001
N1 0.00257 0.00431 0.00170
N2 -0.00012 -0.00035 -0.00096
N3 -0.00019 -0.00493 -0.00609
N4 -0.00041 0.00045 -0.00049
Al1 -0.00169 0.00003 -0.00008
Al2 -0.00015 -0.00113 -0.00022
Al3 -0.00153 0.00042 0.00069
Al4 -0.00018 -0.00095 0.00019
Al5 0.00032 0.00006 -0.00146
Al6 0.00358 -0.00025 -0.00142
Al7 0.00009 -0.00102 0.00018
Al8 0.00116 0.00064 0.00106
Al9 -0.00014 -0.00083 0.00068
Al10 0.00049 0.00077 -0.00101
Te1 0.00229 0.00275 -0.00247
Te2 0.00145 -0.00257 0.00023
Te3 0.00047 0.00243 0.00031
Te4 0.00342 -0.00402 0.00476
Te5 0.01792 -0.00090 -0.00062
Te6 0.00055 0.00043 -0.00016
Te7 0.00036 0.00105 -0.00130
Te8 0.00077 -0.00180 0.00308
Te9 0.00047 -0.00135 0.00128
Te10 0.00053 0.00047 -0.00326
Te11 -0.00088 0.00448 -0.00152
Te12 0.00013 -0.00060 0.00027
Te13 0.00009 -0.00054 0.00302
Te14 0.00011 -0.00351 0.00061
Te15 -0.00168 0.00163 -0.00175
Te16 0.00232 0.00182 -0.00313
Te17 -0.09854 -0.00514 -0.00007
Te18 -0.00141 0.00122 0.00114
Te19 0.00015 0.00069 -0.00078
Te20 -0.00091 0.00220 0.00429
Te21 -0.00070 -0.00017 0.00074
Te22 0.00784 0.00156 0.00009
Te23 -0.00113 0.00238 -0.00258
Te24 -0.00084 -0.00074 0.00152
Ta1 -0.00076 0.00085 0.00047
Ta2 0.03253 0.04463 -0.00362
Ta3 -0.00163 0.00191 0.00238
Ta4 0.00084 -0.00255 0.00004
Ta5 0.03299 -0.04468 0.00317
Ta6 -0.00057 0.00086 0.00110

Te17 moved by -0.01500 -0.00004 0.00001
N1 -0.00056 -0.00296 -0.00384
N2 -0.00018 -0.00075 -0.00051
N3 -0.00343 0.00297 0.00378
N4 -0.00021 0.00014 -0.00008
Al1 0.00163 -0.00003 0.00010
Al2 -0.00046 -0.00097 -0.00039
Al3 -0.00075 0.00078 0.00042
Al4 0.00003 -0.00085 -0.00057
Al5 0.00019 0.00001 -0.00166
Al6 -0.00361 -0.00172 0.00120
Al7 0.00048 -0.00101 -0.00009
Al8 -0.00023 0.00104 0.00048
Al9 0.00007 -0.00108 -0.00065
Al10 0.00068 0.00067 -0.00117
Te1 0.00060 -0.00074 0.00432
Te2 0.00118 -0.00244 0.00061
Te3 -0.00006 0.00139 -0.00235
Te4 -0.00143 0.00495 -0.00231
Te5 -0.01678 -0.00210 0.00012
Te6 -0.00107 0.00049 0.00009
Te7 0.00035 0.00100 -0.00118
Te8 0.00081 -0.00128 0.00384
Te9 -0.00075 -0.00110 0.00133
Te10 0.00056 0.00224 -0.00238
Te11 -0.00108 0.00449 -0.00129
Te12 0.00020 -0.00054 0.00061
Te13 -0.00146 0.00202 -0.00337
Te14 -0.00020 -0.00351 0.00062
Te15 -0.00055 0.00170 -0.00202
Te16 -0.00223 -0.00486 0.00511
Te17 0.09847 0.00680 -0.00002
Te18 -0.00206 0.00111 0.00075
Te19 0.00009 0.00068 -0.00064
Te20 -0.00097 -0.00561 -0.00081
Te21 -0.00024 0.00026 0.00049
Te22 -0.00587 0.00163 -0.00030
Te23 -0.00128 0.00237 -0.00257
Te24 -0.00091 -0.00071 0.00197
Ta1 -0.00063 0.00139 -0.00076
Ta2 -0.03471 -0.04691 0.00298
Ta3 0.00172 0.00122 0.00144
Ta4 0.00340 0.00126 0.00008
Ta5 -0.02983 0.03939 -0.00164
Ta6 0.00106 -0.00086 0.00026

Te17 moved by -0.00106 0.01496 0.00009
N1 0.00143 0.00316 0.00663
N2 -0.00015 -0.00034 -0.00154
N3 -0.00382 0.00220 0.00542
N4 -0.00027 0.00038 -0.00074
Al1 -0.00055 0.00230 -0.00052
Al2 -0.00023 -0.00132 -0.00015
Al3 -0.00107 0.00014 0.00109
Al4 -0.00017 -0.00089 0.00022
Al5 0.00040 0.00013 -0.00116
Al6 0.00010 0.00141 -0.01696
Al7 0.00028 -0.00107 0.00024
Al8 0.00049 0.00053 0.00110
Al9 -0.00010 -0.00040 0.00066
Al10 0.00044 0.00093 -0.00075
Te1 0.00273 0.00172 -0.00163
Te2 0.00122 -0.00262 0.00071
Te3 -0.00100 -0.00035 -0.00316
Te4 -0.00202 0.00522 -0.00214
Te5 0.00040 -0.00455 0.00071
Te6 -0.00032 0.00015 0.00040
Te7 0.00034 0.00099 -0.00129
Te8 0.00100 -0.00142 0.00280
Te9 0.00010 -0.00149 0.00141
Te10 0.00077 0.00331 -0.00209
Te11 -0.00096 0.00451 -0.00141
Te12 0.00015 -0.00061 0.00023
Te13 -0.00238 0.00210 -0.00273
Te14 -0.00004 -0.00357 0.00079
Te15 -0.00165 -0.00048 -0.00422
Te16 0.00373 0.00140 -0.00342
Te17 0.00126 -0.16833 0.03717
Te18 -0.00172 0.00100 0.00015
Te19 0.00015 0.00072 -0.00066
Te20 0.00310 0.00728 0.00814
Te21 -0.00015 -0.00027 -0.00049
Te22 0.00037 0.00250 0.00174
Te23 -0.00121 0.00231 -0.00263
Te24 -0.00086 -0.00074 0.00153
Ta1 -0.00135 0.00170 0.00054
Ta2 0.03301 0.06633 -0.01493
Ta3 0.00041 0.00279 -0.00040
Ta4 0.00259 0.00811 0.00391
Ta5 -0.03414 0.06434 -0.01095
Ta6 -0.00032 0.00082 -0.00162

Te17 moved by 0.00106 -0.01496 -0.00009
N1 0.00057 -0.00188 -0.00892
N2 -0.00015 -0.00073 0.00006
N3 0.00023 -0.00412 -0.00785
N4 -0.00034 0.00023 0.00017
Al1 0.00049 -0.00229 0.00059
Al2 -0.00037 -0.00079 -0.00046
Al3 -0.00121 0.00103 0.00000
Al4 0.00002 -0.00091 -0.00060
Al5 0.00012 -0.00006 -0.00196
Al6 -0.00013 -0.00320 0.01634
Al7 0.00029 -0.00097 -0.00016
Al8 0.00044 0.00111 0.00043
Al9 0.00001 -0.00152 -0.00061
Al10 0.00073 0.00051 -0.00143
Te1 0.00016 0.00032 0.00350
Te2 0.00141 -0.00239 0.00014
Te3 0.00139 0.00428 0.00107
Te4 0.00394 -0.00426 0.00451
Te5 0.00084 0.00175 -0.00127
Te6 -0.00018 0.00082 -0.00048
Te7 0.00037 0.00106 -0.00118
Te8 0.00058 -0.00166 0.00412
Te9 -0.00040 -0.00096 0.00119
Te10 0.00032 -0.00065 -0.00359
Te11 -0.00100 0.00446 -0.00139
Te12 0.00018 -0.00053 0.00064
Te13 0.00101 -0.00060 0.00238
Te14 -0.00006 -0.00344 0.00044
Te15 -0.00059 0.00379 0.00050
Te16 -0.00358 -0.00443 0.00532
Te17 -0.00174 0.17251 -0.03755
Te18 -0.00177 0.00135 0.00178
Te19 0.00009 0.00065 -0.00075
Te20 -0.00484 -0.01054 -0.00451
Te21 -0.00079 0.00038 0.00171
Te22 0.00159 0.00064 -0.00192
Te23 -0.00120 0.00245 -0.00251
Te24 -0.00089 -0.00070 0.00196
Ta1 -0.00002 0.00058 -0.00081
Ta2 -0.03640 -0.06981 0.01480
Ta3 -0.00035 0.00027 0.00425
Ta4 0.00164 -0.00975 -0.00392
Ta5 0.03870 -0.07113 0.01297
Ta6 0.00088 -0.00087 0.00303

Te17 moved by -0.00104 -0.00186 0.01485
N1 0.00100 0.00244 -0.00217
N2 -0.00010 -0.00030 -0.00085
N3 -0.00211 0.00288 0.00038
N4 -0.00035 0.00050 -0.00043
Al1 0.00046 -0.00119 0.00057
Al2 -0.00037 -0.00093 -0.00013
Al3 -0.00104 0.00022 0.00106
Al4 0.00003 -0.00098 -0.00005
Al5 0.00013 -0.00006 -0.00163
Al6 -0.00155 -0.02395 0.08243
Al7 0.00031 -0.00100 0.00011
Al8 0.00032 -0.00008 0.00100
Al9 -0.00026 -0.00096 0.00067
Al10 0.00072 0.00039 -0.00120
Te1 -0.00336 -0.00210 0.01023
Te2 0.00158 -0.00227 0.00026
Te3 0.00068 0.00180 -0.00001
Te4 0.00251 -0.00163 0.00306
Te5 -0.00037 -0.00069 -0.00152
Te6 -0.00079 0.00011 -0.00075
Te7 0.00036 0.00111 -0.00119
Te8 0.00127 -0.00112 0.00337
Te9 -0.00026 -0.00143 0.00132
Te10 0.00031 -0.00023 -0.00340
Te11 -0.00117 0.00458 -0.00169
Te12 0.00011 -0.00058 0.00029
Te13 0.00437 -0.00233 0.00672
Te14 -0.00036 -0.00323 0.00044
Te15 -0.00102 0.00302 -0.00097
Te16 -0.00202 -0.00344 0.00389
Te17 0.00730 0.05737 -0.12433
Te18 -0.00171 0.00113 0.00057
Te19 0.00008 0.00071 -0.00077
Te20 0.00144 0.00328 0.00356
Te21 -0.00085 0.00239 0.00490
Te22 -0.00023 0.00314 -0.00146
Te23 -0.00113 0.00247 -0.00244
Te24 -0.00086 -0.00073 0.00164
Ta1 0.00007 0.00033 -0.00320
Ta2 -0.01031 -0.02392 0.00774
Ta3 -0.00047 0.00079 0.00386
Ta4 0.00202 0.00105 -0.00117
Ta5 0.00366 -0.01441 0.00949
Ta6 0.00197 -0.00214 0.00182

Te17 moved by 0.00104 0.00186 -0.01485
N1 0.00099 -0.00115 0.00007
N2 -0.00022 -0.00081 -0.00064
N3 -0.00146 -0.00484 -0.00263
N4 -0.00026 0.00008 -0.00015
Al1 -0.00052 0.00119 -0.00052
Al2 -0.00024 -0.00116 -0.00048
Al3 -0.00122 0.00098 0.00012
Al4 -0.00017 -0.00080 -0.00034
Al5 0.00038 0.00013 -0.00148
Al6 0.00155 0.02399 -0.08810
Al7 0.00026 -0.00103 -0.00002
Al8 0.00059 0.00179 0.00053
Al9 0.00020 -0.00094 -0.00066
Al10 0.00045 0.00106 -0.00097
Te1 0.00614 0.00404 -0.00820
Te2 0.00105 -0.00275 0.00058
Te3 -0.00028 0.00204 -0.00206
Te4 -0.00055 0.00259 -0.00063
Te5 0.00160 -0.00216 0.00101
Te6 0.00029 0.00082 0.00068
Te7 0.00035 0.00093 -0.00129
Te8 0.00031 -0.00196 0.00357
Te9 -0.00002 -0.00102 0.00130
Te10 0.00078 0.00296 -0.00229
Te11 -0.00079 0.00440 -0.00113
Te12 0.00022 -0.00057 0.00059
Te13 -0.00564 0.00376 -0.00695
Te14 0.00027 -0.00379 0.00080
Te15 -0.00121 0.00026 -0.00281
Te16 0.00215 0.00044 -0.00194
Te17 -0.00731 -0.06150 0.13043
Te18 -0.00178 0.00120 0.00132
Te19 0.00017 0.00066 -0.00065
Te20 -0.00323 -0.00662 -0.00007
Te21 -0.00007 -0.00239 -0.00384
Te22 0.00218 0.00006 0.00129
Te23 -0.00127 0.00228 -0.00271
Te24 -0.00089 -0.00072 0.00185
Ta1 -0.00145 0.00194 0.00284
Ta2 0.00895 0.02340 -0.00885
Ta3 0.00054 0.00237 -0.00006
Ta4 0.00224 -0.00241 0.00129
Ta5 -0.00161 0.01110 -0.00832
Ta6 -0.00150 0.00218 -0.00047

Te18 moved by 0.01500 0.00004 -0.00001
N1 -0.00116 0.00209 -0.00170
N2 -0.00009 -0.00060 -0.00103
N3 -0.00361 -0.00299 -0.00101
N4 -0.00038 0.00030 -0.00045
Al1 0.00077 0.00024 -0.00063
Al2 0.00049 -0.00124 -0.00033
Al3 -0.00094 0.00066 0.00065
Al4 -0.00005 -0.00097 -0.00005
Al5 -0.00017 0.00024 -0.00136
Al6 -0.00081 -0.00065 -0.00072
Al7 -0.00089 -0.00158 0.00024
Al8 0.00029 0.00082 0.00083
Al9 -0.00010 -0.00105 0.00015
Al10 0.00098 0.00076 -0.00101
Te1 0.00127 0.00094 0.00082
Te2 0.00267 -0.00427 0.00254
Te3 -0.00171 0.00315 -0.00450
Te4 0.00361 0.00667 0.00034
Te5 0.00084 -0.00159 -0.00033
Te6 0.02142 -0.00046 0.00066
Te7 0.00004 0.00109 -0.00119
Te8 0.00081 -0.00152 0.00338
Te9 0.00639 -0.00159 0.00167
Te10 -0.00072 0.00218 -0.00203
Te11 -0.00103 0.00440 -0.00146
Te12 0.00012 -0.00054 0.00042
Te13 -0.00100 0.00095 -0.00003
Te14 0.00151 -0.00128 -0.00177
Te15 -0.00008 0.00227 -0.00170
Te16 0.00104 -0.00305 0.00145
Te17 0.00030 -0.00092 0.00042
Te18 -0.11176 -0.01771 0.00738
Te19 -0.00034 0.00120 -0.00013
Te20 -0.00085 -0.00177 0.00156
Te21 0.00035 -0.00056 0.00037
Te22 0.00068 0.00214 -0.00005
Te23 -0.00127 0.00238 -0.00254
Te24 -0.00068 -0.00061 0.00169
Ta1 0.00010 -0.00052 -0.00016
Ta2 -0.00263 -0.00030 0.00000
Ta3 0.03905 -0.04550 0.00306
Ta4 0.00831 -0.00103 -0.00503
Ta5 -0.00111 -0.00299 0.00235
Ta6 0.04033 0.06282 -0.00073

Te18 moved by -0.01500 -0.00004 0.00001
N1 0.00325 -0.00070 -0.00033
N2 -0.00022 -0.00048 -0.00043
N3 -0.00005 0.00120 -0.00118
N4 -0.00023 0.00030 -0.00010
Al1 -0.00086 -0.00027 0.00072
Al2 -0.00109 -0.00088 -0.00029
Al3 -0.00134 0.00052 0.00044
Al4 -0.00010 -0.00084 -0.00035
Al5 0.00067 -0.00017 -0.00177
Al6 0.00079 -0.00117 0.00014
Al7 0.00145 -0.00049 -0.00016
Al8 0.00064 0.00085 0.00069
Al9 0.00003 -0.00088 -0.00013
Al10 0.00021 0.00068 -0.00117
Te1 0.00163 0.00109 0.00104
Te2 -0.00003 -0.00071 -0.00171
Te3 0.00216 0.00069 0.00244
Te4 -0.00161 -0.00585 0.00213
Te5 0.00040 -0.00129 -0.00022
Te6 -0.02187 0.00143 -0.00083
Te7 0.00068 0.00096 -0.00128
Te8 0.00078 -0.00156 0.00356
Te9 -0.00670 -0.00082 0.00097
Te10 0.00182 0.00056 -0.00372
Te11 -0.00092 0.00457 -0.00134
Te12 0.00021 -0.00060 0.00046
Te13 -0.00040 0.00056 -0.00032
Te14 -0.00162 -0.00571 0.00302
Te15 -0.00216 0.00109 -0.00198
Te16 -0.00092 -0.00006 0.00055
Te17 -0.00035 -0.00102 0.00029
Te18 0.10849 0.01596 -0.00589
Te19 0.00059 0.00019 -0.00126
Te20 -0.00099 -0.00163 0.00191
Te21 -0.00128 0.00065 0.00071
Te22 0.00128 0.00104 -0.00015
Te23 -0.00114 0.00237 -0.00260
Te24 -0.00107 -0.00083 0.00181
Ta1 -0.00148 0.00267 -0.00002
Ta2 0.00119 -0.00029 -0.00085
Ta3 -0.04043 0.05080 0.00111
Ta4 -0.00399 -0.00056 0.00478
Ta5 0.00336 -0.00066 -0.00100
Ta6 -0.03880 -0.06069 0.00236

Te18 moved by -0.00106 0.01496 0.00009
N1 0.00099 0.00084 0.00413
N2 0.00016 -0.00050 -0.00126
N3 -0.00215 0.00007 0.00504
N4 -0.00064 0.00039 -0.00110
Al1 -0.00032 0.00085 -0.00120
Al2 0.00005 -0.00240 -0.00088
Al3 -0.00120 0.00083 0.00065
Al4 -0.00004 -0.00145 -0.00002
Al5 -0.00108 0.00041 -0.00111
Al6 -0.00022 -0.00061 -0.00045
Al7 -0.00016 -0.00336 -0.00214
Al8 0.00047 0.00094 0.00109
Al9 -0.00005 -0.00151 0.00012
Al10 0.00189 0.00110 -0.00055
Te1 0.00152 0.00101 0.00088
Te2 0.00036 -0.00102 -0.00108
Te3 0.00211 0.00382 -0.00735
Te4 0.00819 0.01166 -0.00285
Te5 0.00082 -0.00077 0.00002
Te6 0.00029 -0.00250 0.00020
Te7 0.00039 0.00108 -0.00149
Te8 0.00060 -0.00148 0.00360
Te9 0.00004 -0.00018 0.00076
Te10 0.00077 -0.00002 -0.00121
Te11 -0.00092 0.00450 -0.00150
Te12 0.00010 -0.00023 0.00059
Te13 -0.00073 0.00069 -0.00029
Te14 0.00075 -0.00220 -0.00053
Te15 -0.00140 0.00065 -0.00169
Te16 -0.00153 -0.00041 0.00076
Te17 0.00001 -0.00115 0.00029
Te18 -0.01008 -0.21894 -0.05435
Te19 0.00074 0.00215 0.00194
Te20 -0.00069 -0.00159 0.00188
Te21 -0.00081 0.00222 0.00086
Te22 0.00113 0.00133 0.00088
Te23 -0.00119 0.00258 -0.00271
Te24 -0.00085 -0.00026 0.00202
Ta1 -0.00166 0.00206 0.00234
Ta2 0.00013 -0.00072 -0.00265
Ta3 -0.04669 0.08295 0.01479
Ta4 -0.00042 0.02089 0.02931
Ta5 0.00229 -0.00036 -0.00122
Ta6 0.04900 0.09862 0.01548

Te18 moved by 0.00106 -0.01496 -0.00009
N1 0.00107 0.00048 -0.00613
N2 -0.00047 -0.00058 -0.00020
N3 -0.00149 -0.00194 -0.00718
N4 0.00003 0.00021 0.00055
Al1 0.00026 -0.00090 0.00130
Al2 -0.00066 0.00025 0.00026
Al3 -0.00108 0.00035 0.00044
Al4 -0.00010 -0.00035 -0.00037
Al5 0.00160 -0.00035 -0.00202
Al6 0.00018 -0.00118 -0.00013
Al7 0.00074 0.00127 0.00225
Al8 0.00046 0.00072 0.00042
Al9 -0.00002 -0.00042 -0.00011
Al10 -0.00072 0.00033 -0.00163
Te1 0.00139 0.00102 0.00097
Te2 0.00230 -0.00399 0.00197
Te3 -0.00168 0.00013 0.00529
Te4 -0.00645 -0.01108 0.00537
Te5 0.00039 -0.00212 -0.00055
Te6 -0.00080 0.00345 -0.00031
Te7 0.00032 0.00097 -0.00098
Te8 0.00098 -0.00160 0.00334
Te9 -0.00034 -0.00220 0.00180
Te10 0.00032 0.00270 -0.00445
Te11 -0.00103 0.00447 -0.00130
Te12 0.00023 -0.00090 0.00029
Te13 -0.00066 0.00081 -0.00007
Te14 -0.00088 -0.00480 0.00182
Te15 -0.00085 0.00263 -0.00204
Te16 0.00168 -0.00269 0.00122
Te17 -0.00006 -0.00079 0.00041
Te18 0.00672 0.21433 0.05365
Te19 -0.00050 -0.00078 -0.00336
Te20 -0.00115 -0.00181 0.00162
Te21 -0.00013 -0.00202 0.00030
Te22 0.00083 0.00184 -0.00106
Te23 -0.00122 0.00218 -0.00244
Te24 -0.00091 -0.00119 0.00148
Ta1 0.00025 0.00018 -0.00254
Ta2 -0.00149 0.00014 0.00177
Ta3 0.04378 -0.07661 -0.01016
Ta4 0.00465 -0.02205 -0.02875
Ta5 -0.00006 -0.00324 0.00252
Ta6 -0.04541 -0.09485 -0.01326

Te18 moved by -0.00104 -0.00186 0.01485
N1 0.00078 0.00265 0.00184
N2 0.00001 -0.00095 -0.00152
N3 -0.00121 0.00192 0.00283
N4 -0.00034 -0.00010 -0.00086
Al1 -0.00002 0.00001 0.00137
Al2 -0.00066 -0.00191 0.00007
Al3 -0.00113 0.00082 0.00086
Al4 0.00018 -0.00081 0.00014
Al5 -0.00061 0.00075 -0.00039
Al6 0.00031 -0.00090 -0.00039
Al7 0.00079 -0.00270 0.00379
Al8 0.00048 0.00101 0.00095
Al9 -0.00029 -0.00090 0.00038
Al10 0.00103 0.00165 0.00027
Te1 0.00134 0.00075 0.00079
Te2 0.00453 -0.00664 0.00521
Te3 -0.00281 -0.00130 0.01193
Te4 -0.00213 -0.00510 0.00046
Te5 0.00035 -0.00153 -0.00029
Te6 -0.00305 0.00059 0.00053
Te7 0.00052 0.00096 -0.00177
Te8 0.00076 -0.00157 0.00324
Te9 0.00016 -0.00300 0.00148
Te10 0.00019 0.00059 -0.00168
Te11 -0.00067 0.00419 -0.00159
Te12 0.00019 -0.00047 0.00020
Te13 -0.00048 0.00032 -0.00050
Te14 -0.00434 -0.00869 0.00705
Te15 -0.00018 0.00118 -0.00229
Te16 0.00054 -0.00216 0.00079
Te17 0.00015 -0.00174 -0.00011
Te18 0.01473 -0.02343 -0.11224
Te19 0.00153 0.00559 0.00570
Te20 -0.00107 -0.00188 0.00167
Te21 -0.00050 -0.00151 0.00095
Te22 0.00112 0.00141 -0.00004
Te23 -0.00137 0.00221 -0.00270
Te24 -0.00096 -0.00079 0.00127
Ta1 -0.00056 0.00422 -0.00435
Ta2 -0.00229 0.00228 0.00076
Ta3 -0.00439 0.01026 0.00555
Ta4 -0.00049 0.02421 0.06521
Ta5 0.00226 0.00127 0.00121
Ta6 -0.00241 -0.00075 0.00421

Te18 moved by 0.00104 0.00186 -0.01485
N1 0.00123 -0.00133 -0.00398
N2 -0.00031 -0.00013 0.00007
N3 -0.00234 -0.00381 -0.00509
N4 -0.00028 0.00071 0.00029
Al1 -0.00008 -0.00005 -0.00128
Al2 0.00006 -0.00020 -0.00070
Al3 -0.00115 0.00037 0.00023
Al4 -0.00032 -0.00099 -0.00054
Al5 0.00112 -0.00068 -0.00275
Al6 -0.00032 -0.00092 -0.00020
Al7 -0.00023 0.00065 -0.00383
Al8 0.00045 0.00065 0.00057
Al9 0.00021 -0.00102 -0.00037
Al10 0.00016 -0.00023 -0.00248
Te1 0.00156 0.00128 0.00107
Te2 -0.00198 0.00168 -0.00442
Te3 0.00309 0.00502 -0.01347
Te4 0.00415 0.00605 0.00191
Te5 0.00087 -0.00133 -0.00025
Te6 0.00251 0.00039 -0.00063
Te7 0.00019 0.00108 -0.00069
Te8 0.00082 -0.00150 0.00369
Te9 -0.00044 0.00054 0.00111
Te10 0.00089 0.00213 -0.00397
Te11 -0.00129 0.00478 -0.00120
Te12 0.00014 -0.00067 0.00068
Te13 -0.00090 0.00118 0.00013
Te14 0.00434 0.00177 -0.00593
Te15 -0.00205 0.00210 -0.00145
Te16 -0.00045 -0.00090 0.00118
Te17 -0.00019 -0.00020 0.00080
Te18 -0.01787 0.02506 0.11116
Te19 -0.00134 -0.00441 -0.00735
Te20 -0.00077 -0.00152 0.00182
Te21 -0.00043 0.00160 0.00019
Te22 0.00084 0.00177 -0.00016
Te23 -0.00103 0.00254 -0.00245
Te24 -0.00079 -0.00065 0.00222
Ta1 -0.00083 -0.00192 0.00411
Ta2 0.00083 -0.00284 -0.00155
Ta3 0.00482 -0.00754 -0.00189
Ta4 0.00462 -0.02379 -0.06188
Ta5 -0.00001 -0.00487 0.00016
Ta6 0.00252 0.00016 -0.00287

Te19 moved by 0.01500 0.00004 -0.00001
N1 0.00115 0.00076 -0.00129
N2 0.00250 -0.00163 -0.00662
N3 -0.00185 -0.00097 -0.00090
N4 0.00273 0.00088 0.00794
Al1 0.00010 -0.00002 -0.00004
Al2 -0.00182 -0.00129 -0.00006
Al3 -0.00063 0.00290 0.00131
Al4 0.00016 0.00182 -0.00091
Al5 0.05169 -0.01009 -0.04076
Al6 -0.00015 -0.00089 -0.00026
Al7 0.00933 0.00208 0.00030
Al8 0.00091 -0.00085 -0.00094
Al9 -0.00033 -0.00327 0.00089
Al10 0.02681 0.00952 0.02288
Te1 0.00129 0.00103 0.00095
Te2 0.00289 -0.00650 -0.00024
Te3 0.00025 0.00205 -0.00121
Te4 0.00110 0.00014 0.00090
Te5 0.00057 -0.00140 -0.00028
Te6 -0.00026 0.00058 0.00002
Te7 0.02860 0.00063 -0.00189
Te8 0.00064 -0.00193 0.00414
Te9 -0.00014 -0.00119 0.00142
Te10 0.00047 0.00126 -0.00274
Te11 0.00142 0.00247 -0.00194
Te12 0.00057 -0.00057 0.00033
Te13 -0.00047 0.00068 -0.00017
Te14 0.00182 0.00006 0.00087
Te15 -0.00112 0.00165 -0.00183
Te16 0.00001 -0.00148 0.00086
Te17 0.00001 -0.00094 0.00031
Te18 -0.00221 0.00175 0.00243
Te19 -0.12596 0.00109 0.01349
Te20 -0.00093 -0.00143 0.00133
Te21 -0.00041 0.00007 0.00060
Te22 0.00096 0.00156 -0.00008
Te23 0.00062 0.00202 -0.00287
Te24 -0.00227 -0.00060 0.00162
Ta1 -0.00061 0.00122 -0.00021
Ta2 -0.00066 -0.00040 -0.00044
Ta3 -0.00002 0.00161 0.00279
Ta4 0.00190 -0.00023 0.00025
Ta5 0.00119 -0.00180 0.00065
Ta6 0.00018 -0.00037 -0.00060

Te19 moved by -0.01500 -0.00004 0.00001
N1 0.00088 0.00058 -0.00080
N2 -0.00280 0.00052 0.00511
N3 -0.00177 -0.00093 -0.00134
N4 -0.00332 -0.00030 -0.00851
Al1 -0.00017 0.00002 0.00012
Al2 0.00120 -0.00083 -0.00055
Al3 -0.00165 -0.00172 -0.00022
Al4 -0.00031 -0.00361 0.00053
Al5 -0.04872 0.00946 0.03549
Al6 0.00011 -0.00090 -0.00034
Al7 -0.00876 -0.00440 -0.00018
Al8 0.00003 0.00249 0.00245
Al9 0.00027 0.00134 -0.00086
Al10 -0.02712 -0.00880 -0.02647
Te1 0.00161 0.00099 0.00089
Te2 -0.00025 0.00149 0.00109
Te3 0.00015 0.00179 -0.00084
Te4 0.00088 0.00075 0.00156
Te5 0.00065 -0.00147 -0.00026
Te6 -0.00023 0.00038 -0.00010
Te7 -0.02796 0.00144 -0.00057
Te8 0.00094 -0.00115 0.00279
Te9 -0.00015 -0.00126 0.00118
Te10 0.00062 0.00147 -0.00297
Te11 -0.00336 0.00647 -0.00086
Te12 -0.00023 -0.00058 0.00054
Te13 -0.00091 0.00082 -0.00019
Te14 -0.00190 -0.00704 0.00039
Te15 -0.00112 0.00165 -0.00192
Te16 0.00009 -0.00160 0.00113
Te17 -0.00005 -0.00101 0.00039
Te18 -0.00129 0.00059 -0.00058
Te19 0.12529 0.00207 -0.01133
Te20 -0.00090 -0.00197 0.00216
Te21 -0.00052 0.00002 0.00056
Te22 0.00099 0.00162 -0.00011
Te23 -0.00305 0.00272 -0.00228
Te24 0.00052 -0.00087 0.00188
Ta1 -0.00078 0.00105 -0.00003
Ta2 -0.00073 -0.00017 -0.00040
Ta3 0.00010 0.00151 0.00102
Ta4 0.00235 -0.00119 -0.00018
Ta5 0.00106 -0.00181 0.00069
Ta6 0.00033 0.00036 0.00195

Te19 moved by -0.00106 0.01496 0.00009
N1 0.00107 0.00072 -0.00072
N2 -0.00088 -0.00450 0.00191
N3 -0.00189 -0.00090 -0.00091
N4 0.00079 -0.00416 0.00241
Al1 0.00001 -0.00035 -0.00017
Al2 -0.00030 0.00072 0.00053
Al3 -0.00109 0.00098 -0.00197
Al4 0.00186 0.00223 0.00004
Al5 -0.01141 0.01157 0.00994
Al6 -0.00006 -0.00110 -0.00027
Al7 0.00313 0.05311 -0.01792
Al8 0.00037 0.00056 -0.00079
Al9 -0.00166 0.00201 -0.00018
Al10 0.00296 0.01384 0.00370
Te1 0.00167 0.00127 0.00199
Te2 -0.00139 0.00253 0.00089
Te3 0.00040 0.00251 -0.00102
Te4 0.00119 0.00048 0.00058
Te5 0.00067 -0.00150 -0.00005
Te6 -0.00020 0.00063 -0.00005
Te7 -0.00107 -0.00177 -0.00151
Te8 0.00072 -0.00189 0.00388
Te9 -0.00008 -0.00095 0.00194
Te10 0.00058 0.00120 -0.00263
Te11 -0.00637 0.00808 0.00055
Te12 0.00019 -0.00134 0.00023
Te13 -0.00092 0.00087 0.00045
Te14 0.00201 -0.00069 0.00078
Te15 -0.00117 0.00166 -0.00213
Te16 0.00002 -0.00134 0.00103
Te17 -0.00002 -0.00094 0.00038
Te18 -0.00120 0.00262 0.00618
Te19 0.00864 -0.08944 -0.00786
Te20 -0.00090 -0.00191 0.00194
Te21 -0.00050 -0.00006 0.00080
Te22 0.00105 0.00167 -0.00004
Te23 0.00245 0.00244 -0.00031
Te24 -0.00064 0.00136 -0.00197
Ta1 -0.00070 0.00125 -0.00024
Ta2 -0.00041 -0.00079 -0.00107
Ta3 0.00010 0.00140 0.00074
Ta4 0.00224 0.00050 0.00098
Ta5 0.00084 -0.00211 0.00023
Ta6 -0.00008 -0.00044 -0.00026

Te19 moved by 0.00106 -0.01496 -0.00009
N1 0.00096 0.00061 -0.00136
N2 0.00054 0.00342 -0.00330
N3 -0.00175 -0.00099 -0.00133
N4 -0.00135 0.00476 -0.00285
Al1 -0.00007 0.00035 0.00024
Al2 -0.00032 -0.00278 -0.00114
Al3 -0.00119 0.00017 0.00306
Al4 -0.00199 -0.00398 -0.00043
Al5 0.01198 -0.01127 -0.01311
Al6 0.00003 -0.00070 -0.00033
Al7 -0.00222 -0.05158 0.01688
Al8 0.00057 0.00107 0.00229
Al9 0.00158 -0.00389 0.00019
Al10 -0.00193 -0.01234 -0.00595
Te1 0.00123 0.00077 -0.00013
Te2 0.00397 -0.00746 -0.00002
Te3 0.00001 0.00134 -0.00103
Te4 0.00079 0.00041 0.00187
Te5 0.00055 -0.00138 -0.00049
Te6 -0.00030 0.00034 -0.00003
Te7 0.00179 0.00375 -0.00098
Te8 0.00086 -0.00120 0.00307
Te9 -0.00021 -0.00149 0.00067
Te10 0.00051 0.00153 -0.00306
Te11 0.00446 0.00084 -0.00338
Te12 0.00015 0.00019 0.00064
Te13 -0.00047 0.00064 -0.00079
Te14 -0.00207 -0.00626 0.00048
Te15 -0.00107 0.00164 -0.00162
Te16 0.00008 -0.00173 0.00096
Te17 -0.00002 -0.00101 0.00032
Te18 -0.00228 -0.00027 -0.00421
Te19 -0.00872 0.08689 0.00751
Te20 -0.00093 -0.00149 0.00155
Te21 -0.00043 0.00015 0.00035
Te22 0.00090 0.00151 -0.00015
Te23 -0.00485 0.00229 -0.00485
Te24 -0.00110 -0.00278 0.00539
Ta1 -0.00069 0.00102 -0.00001
Ta2 -0.00098 0.00021 0.00023
Ta3 -0.00001 0.00171 0.00304
Ta4 0.00201 -0.00187 -0.00087
Ta5 0.00140 -0.00150 0.00110
Ta6 0.00057 0.00040 0.00159

Te19 moved by -0.00104 -0.00186 0.01485
N1 0.00111 0.00055 -0.00083
N2 -0.00628 0.00191 0.00622
N3 -0.00186 -0.00094 -0.00101
N4 0.00556 0.00235 0.00743
Al1 -0.00009 -0.00032 -0.00017
Al2 -0.00026 -0.00197 0.00132
Al3 -0.00209 -0.00328 0.00078
Al4 -0.00117 0.00042 -0.00049
Al5 -0.03588 0.00768 0.03405
Al6 0.00008 -0.00111 -0.00042
Al7 -0.00078 -0.02661 0.01570
Al8 0.00142 -0.00138 -0.00063
Al9 0.00127 0.00128 -0.00108
Al10 0.02064 0.00602 0.02481
Te1 0.00137 0.00136 0.00094
Te2 0.00037 -0.00025 0.00019
Te3 0.00028 0.00216 -0.00049
Te4 0.00103 0.00112 0.00174
Te5 0.00063 -0.00138 -0.00026
Te6 -0.00021 0.00047 -0.00024
Te7 -0.00167 0.00155 -0.00603
Te8 0.00088 -0.00174 0.00412
Te9 -0.00008 -0.00111 0.00154
Te10 0.00052 0.00167 -0.00231
Te11 -0.00209 0.00527 -0.00236
Te12 0.00017 -0.00078 -0.00009
Te13 -0.00065 0.00153 0.00031
Te14 0.00076 -0.00151 0.00026
Te15 -0.00116 0.00156 -0.00219
Te16 -0.00005 -0.00130 0.00093
Te17 -0.00009 -0.00094 0.00028
Te18 -0.00122 0.00362 0.00713
Te19 0.02072 0.00558 -0.09510
Te20 -0.00135 -0.00185 0.00203
Te21 -0.00049 0.00013 0.00047
Te22 0.00104 0.00180 0.00011
Te23 -0.00125 0.00306 -0.00305
Te24 -0.00105 -0.00480 0.00535
Ta1 -0.00078 0.00131 -0.00046
Ta2 -0.00042 -0.00054 -0.00054
Ta3 -0.00002 0.00143 0.00059
Ta4 0.00214 0.00034 0.00128
Ta5 0.00099 -0.00205 0.00053
Ta6 0.00002 -0.00028 -0.00033

Te19 moved by 0.00104 0.00186 -0.01485
N1 0.00093 0.00078 -0.00125
N2 0.00607 -0.00302 -0.00777
N3 -0.00177 -0.00095 -0.00122
N4 -0.00624 -0.00177 -0.00804
Al1 0.00002 0.00032 0.00025
Al2 -0.00035 -0.00013 -0.00194
Al3 -0.00018 0.00446 0.00029
Al4 0.00100 -0.00219 0.00006
Al5 0.03778 -0.00805 -0.03756
Al6 -0.00011 -0.00069 -0.00018
Al7 0.00137 0.02490 -0.01537
Al8 -0.00050 0.00303 0.00212
Al9 -0.00133 -0.00320 0.00108
Al10 -0.02013 -0.00491 -0.02706
Te1 0.00153 0.00067 0.00092
Te2 0.00226 -0.00479 0.00065
Te3 0.00013 0.00170 -0.00154
Te4 0.00095 -0.00022 0.00074
Te5 0.00060 -0.00149 -0.00028
Te6 -0.00028 0.00049 0.00017
Te7 0.00240 0.00051 0.00346
Te8 0.00070 -0.00134 0.00282
Te9 -0.00021 -0.00133 0.00106
Te10 0.00057 0.00106 -0.00337
Te11 0.00009 0.00372 -0.00044
Te12 0.00016 -0.00037 0.00097
Te13 -0.00074 -0.00002 -0.00067
Te14 -0.00086 -0.00552 0.00098
Te15 -0.00108 0.00173 -0.00156
Te16 0.00014 -0.00177 0.00106
Te17 0.00005 -0.00101 0.00041
Te18 -0.00226 -0.00120 -0.00514
Te19 -0.02125 -0.00392 0.09411
Te20 -0.00048 -0.00155 0.00145
Te21 -0.00044 -0.00003 0.00069
Te22 0.00091 0.00138 -0.00030
Te23 -0.00114 0.00171 -0.00208
Te24 -0.00070 0.00343 -0.00193
Ta1 -0.00061 0.00097 0.00020
Ta2 -0.00095 -0.00004 -0.00030
Ta3 0.00011 0.00167 0.00319
Ta4 0.00212 -0.00170 -0.00118
Ta5 0.00124 -0.00156 0.00081
Ta6 0.00048 0.00025 0.00167

Te20 moved by 0.01500 0.00004 -0.00001
N1 0.00160 0.00078 -0.00070
N2 -0.00172 0.00191 -0.00587
N3 -0.00141 -0.00007 -0.00083
N4 -0.00035 0.00208 -0.00271
Al1 0.00020 0.00038 -0.00035
Al2 0.00016 -0.00101 -0.00017
Al3 -0.00114 -0.00188 0.00051
Al4 0.00170 0.00016 0.00456
Al5 -0.00006 -0.00014 -0.00045
Al6 -0.00033 -0.00039 -0.00016
Al7 0.00097 -0.00154 0.00185
Al8 0.00142 -0.00380 0.00213
Al9 0.01226 -0.00150 -0.01035
Al10 0.00050 0.00053 -0.00054
Te1 0.00188 0.00150 0.00173
Te2 0.00151 -0.00258 -0.00007
Te3 0.00432 0.00327 -0.00117
Te4 0.00125 0.00097 0.00174
Te5 0.00069 -0.00126 -0.00005
Te6 0.00009 0.00034 0.00029
Te7 0.00018 0.00085 -0.00157
Te8 0.09538 -0.01175 0.01180
Te9 -0.00026 -0.00132 0.00132
Te10 0.00192 -0.00150 -0.00295
Te11 -0.00105 0.00493 -0.00148
Te12 0.00126 0.00018 0.00194
Te13 -0.00053 0.00238 0.00024
Te14 0.00005 -0.00356 0.00017
Te15 -0.00066 0.00363 -0.00454
Te16 0.00020 -0.00161 0.00112
Te17 0.00003 0.00302 0.00323
Te18 -0.00167 0.00141 0.00084
Te19 0.00011 0.00069 -0.00115
Te20 -0.12025 0.00636 0.00482
Te21 -0.00039 0.00010 0.00047
Te22 0.00200 0.00232 0.00012
Te23 -0.00103 0.00243 -0.00255
Te24 0.00112 -0.00164 -0.00257
Ta1 -0.00054 0.00051 -0.00030
Ta2 -0.00165 -0.00193 -0.00055
Ta3 0.00041 0.00147 0.00189
Ta4 0.00042 -0.00184 -0.00072
Ta5 0.00141 -0.00260 -0.00018
Ta6 0.00001 -0.00029 0.00119

Te20 moved by -0.01500 -0.00004 0.00001
N1 0.00043 0.00055 -0.00140
N2 0.00147 -0.00299 0.00437
N3 -0.00222 -0.00184 -0.00142
N4 -0.00030 -0.00150 0.00221
Al1 -0.00027 -0.00039 0.00044
Al2 -0.00077 -0.00111 -0.00042
Al3 -0.00116 0.00305 0.00057
Al4 -0.00169 -0.00200 -0.00503
Al5 0.00059 0.00021 -0.00267
Al6 0.00031 -0.00141 -0.00044
Al7 -0.00041 -0.00049 -0.00182
Al8 -0.00036 0.00554 -0.00069
Al9 -0.01232 -0.00041 0.01039
Al10 0.00068 0.00092 -0.00166
Te1 0.00105 0.00046 0.00012
Te2 0.00111 -0.00243 0.00091
Te3 -0.00398 0.00052 -0.00087
Te4 0.00072 -0.00011 0.00068
Te5 0.00054 -0.00159 -0.00047
Te6 -0.00058 0.00062 -0.00036
Te7 0.00053 0.00120 -0.00091
Te8 -0.08774 0.00759 -0.00428
Te9 -0.00002 -0.00113 0.00128
Te10 -0.00083 0.00428 -0.00274
Te11 -0.00090 0.00405 -0.00133
Te12 -0.00096 -0.00132 -0.00116
Te13 -0.00088 -0.00086 -0.00061
Te14 -0.00014 -0.00345 0.00107
Te15 -0.00159 -0.00037 0.00078
Te16 -0.00011 -0.00146 0.00086
Te17 -0.00002 -0.00496 -0.00252
Te18 -0.00181 0.00093 0.00107
Te19 0.00014 0.00067 -0.00026
Te20 0.11212 -0.00880 -0.00188
Te21 -0.00055 -0.00001 0.00070
Te22 -0.00003 0.00088 -0.00030
Te23 -0.00138 0.00233 -0.00259
Te24 -0.00290 0.00023 0.00618
Ta1 -0.00083 0.00179 0.00003
Ta2 0.00024 0.00140 -0.00024
Ta3 -0.00035 0.00165 0.00191
Ta4 0.00387 0.00046 0.00083
Ta5 0.00083 -0.00100 0.00153
Ta6 0.00049 0.00028 0.00016

Te20 moved by -0.00106 0.01496 0.00009
N1 0.00134 0.00047 -0.00017
N2 0.00181 -0.00018 -0.00782
N3 -0.00201 -0.00119 -0.00017
N4 0.00008 -0.00114 0.00021
Al1 -0.00013 0.00010 0.00020
Al2 0.00072 -0.00009 -0.00209
Al3 -0.00135 -0.00131 0.00195
Al4 0.00056 0.00028 -0.00202
Al5 0.00071 0.00024 -0.00111
Al6 0.00009 -0.00107 -0.00012
Al7 0.00012 -0.00024 -0.00116
Al8 -0.00269 0.00251 0.00050
Al9 -0.00304 0.00399 0.00057
Al10 0.00067 0.00090 -0.00129
Te1 0.00077 0.00158 0.00041
Te2 0.00143 -0.00252 0.00203
Te3 -0.00128 0.00222 -0.00177
Te4 0.00097 0.00015 0.00041
Te5 0.00050 -0.00147 -0.00028
Te6 -0.00048 0.00061 0.00005
Te7 0.00018 0.00071 -0.00119
Te8 -0.01546 0.00147 0.00268
Te9 -0.00012 -0.00117 0.00135
Te10 -0.00187 0.00390 -0.00339
Te11 -0.00107 0.00461 -0.00158
Te12 0.00107 -0.00083 0.00658
Te13 -0.00153 0.00136 0.00032
Te14 -0.00009 -0.00346 0.00144
Te15 0.00104 0.00301 -0.00440
Te16 0.00018 -0.00135 0.00085
Te17 0.00382 0.00788 0.00652
Te18 -0.00182 0.00127 0.00079
Te19 0.00039 0.00049 -0.00083
Te20 0.01504 -0.02668 0.00088
Te21 -0.00055 0.00028 0.00056
Te22 0.00225 0.00260 -0.00005
Te23 -0.00126 0.00224 -0.00258
Te24 -0.00081 -0.00071 0.00438
Ta1 -0.00112 0.00174 -0.00021
Ta2 -0.00292 0.00024 -0.00118
Ta3 0.00044 0.00182 0.00050
Ta4 0.00183 0.00108 0.00078
Ta5 0.00317 -0.00403 -0.00037
Ta6 0.00042 -0.00031 -0.00021

Te20 moved by 0.00106 -0.01496 -0.00009
N1 0.00069 0.00087 -0.00191
N2 -0.00212 -0.00088 0.00630
N3 -0.00161 -0.00069 -0.00209
N4 -0.00069 0.00172 -0.00074
Al1 0.00009 -0.00008 -0.00015
Al2 -0.00133 -0.00202 0.00149
Al3 -0.00091 0.00247 -0.00086
Al4 -0.00071 -0.00211 0.00157
Al5 -0.00020 -0.00017 -0.00199
Al6 -0.00013 -0.00069 -0.00052
Al7 0.00044 -0.00179 0.00122
Al8 0.00362 -0.00081 0.00104
Al9 0.00297 -0.00584 -0.00092
Al10 0.00051 0.00055 -0.00089
Te1 0.00214 0.00044 0.00144
Te2 0.00119 -0.00249 -0.00118
Te3 0.00170 0.00164 -0.00035
Te4 0.00097 0.00071 0.00198
Te5 0.00072 -0.00139 -0.00025
Te6 -0.00002 0.00036 -0.00013
Te7 0.00053 0.00133 -0.00129
Te8 0.01693 -0.00430 0.00418
Te9 -0.00018 -0.00128 0.00126
Te10 0.00293 -0.00111 -0.00233
Te11 -0.00088 0.00437 -0.00122
Te12 -0.00074 -0.00033 -0.00569
Te13 0.00017 0.00005 -0.00069
Te14 0.00000 -0.00355 -0.00020
Te15 -0.00324 0.00025 0.00059
Te16 -0.00009 -0.00172 0.00114
Te17 -0.00396 -0.00992 -0.00593
Te18 -0.00167 0.00108 0.00112
Te19 -0.00015 0.00088 -0.00058
Te20 -0.01663 0.02308 0.00330
Te21 -0.00038 -0.00018 0.00061
Te22 -0.00028 0.00062 -0.00015
Te23 -0.00115 0.00251 -0.00257
Te24 -0.00095 -0.00073 -0.00085
Ta1 -0.00027 0.00056 -0.00004
Ta2 0.00145 -0.00082 0.00035
Ta3 -0.00036 0.00128 0.00329
Ta4 0.00235 -0.00251 -0.00067
Ta5 -0.00087 0.00039 0.00177
Ta6 0.00011 0.00028 0.00156

Te20 moved by -0.00104 -0.00186 0.01485
N1 0.00087 0.00091 -0.00043
N2 -0.00366 -0.00621 0.01109
N3 -0.00140 -0.00095 -0.00057
N4 -0.00077 0.00062 -0.00281
Al1 0.00027 0.00049 -0.00076
Al2 0.00106 -0.00001 -0.00273
Al3 -0.00080 0.00474 0.00211
Al4 0.00181 0.00008 0.00477
Al5 -0.00009 0.00013 -0.00339
Al6 -0.00042 -0.00064 -0.00049
Al7 0.00018 -0.00131 0.00037
Al8 0.00224 -0.00157 0.00347
Al9 -0.01018 -0.00531 0.07583
Al10 0.00011 0.00084 -0.00056
Te1 0.00109 0.00085 0.00024
Te2 0.00165 -0.00244 0.00201
Te3 0.00314 0.00023 -0.00146
Te4 0.00053 0.00096 0.00135
Te5 0.00060 -0.00196 -0.00078
Te6 -0.00005 0.00084 -0.00085
Te7 0.00044 0.00099 -0.00080
Te8 -0.00758 0.00013 0.00570
Te9 -0.00033 -0.00118 0.00129
Te10 0.00088 0.00128 -0.00334
Te11 -0.00067 0.00380 -0.00128
Te12 0.00345 0.00241 0.01090
Te13 0.00052 0.00011 -0.00074
Te14 -0.00015 -0.00349 0.00095
Te15 -0.00296 -0.00079 0.00122
Te16 0.00045 -0.00133 0.00079
Te17 0.00200 0.00405 0.00217
Te18 -0.00190 0.00126 0.00091
Te19 -0.00032 0.00087 -0.00037
Te20 0.01014 0.00032 -0.10695
Te21 -0.00046 0.00019 0.00043
Te22 0.00029 0.00148 -0.00008
Te23 -0.00117 0.00239 -0.00270
Te24 -0.00074 0.00021 0.00131
Ta1 -0.00077 0.00101 0.00083
Ta2 -0.00047 -0.00110 0.00019
Ta3 0.00036 0.00134 0.00069
Ta4 0.00045 -0.00173 0.00108
Ta5 0.00167 -0.00216 0.00113
Ta6 0.00069 -0.00038 0.00028

Te20 moved by 0.00104 0.00186 -0.01485
N1 0.00117 0.00042 -0.00166
N2 0.00328 0.00510 -0.01242
N3 -0.00224 -0.00096 -0.00168
N4 0.00016 -0.00003 0.00227
Al1 -0.00035 -0.00051 0.00086
Al2 -0.00167 -0.00208 0.00213
Al3 -0.00147 -0.00358 -0.00101
Al4 -0.00196 -0.00193 -0.00522
Al5 0.00060 -0.00007 0.00030
Al6 0.00042 -0.00117 -0.00012
Al7 0.00040 -0.00074 -0.00025
Al8 -0.00130 0.00327 -0.00198
Al9 0.00887 0.00341 -0.07112
Al10 0.00106 0.00060 -0.00163
Te1 0.00181 0.00118 0.00161
Te2 0.00098 -0.00257 -0.00118
Te3 -0.00276 0.00358 -0.00043
Te4 0.00148 -0.00008 0.00109
Te5 0.00062 -0.00091 0.00025
Te6 -0.00045 0.00013 0.00080
Te7 0.00027 0.00106 -0.00168
Te8 0.00894 -0.00313 0.00129
Te9 0.00005 -0.00127 0.00131
Te10 0.00020 0.00146 -0.00234
Te11 -0.00127 0.00517 -0.00152
Te12 -0.00305 -0.00344 -0.00987
Te13 -0.00191 0.00137 0.00039
Te14 0.00006 -0.00352 0.00029
Te15 0.00074 0.00408 -0.00508
Te16 -0.00037 -0.00176 0.00118
Te17 -0.00205 -0.00600 -0.00143
Te18 -0.00157 0.00109 0.00099
Te19 0.00056 0.00051 -0.00104
Te20 -0.01062 -0.00395 0.10536
Te21 -0.00047 -0.00010 0.00073
Te22 0.00167 0.00174 -0.00008
Te23 -0.00124 0.00236 -0.00245
Te24 -0.00099 -0.00163 0.00213
Ta1 -0.00061 0.00129 -0.00112
Ta2 -0.00093 0.00051 -0.00103
Ta3 -0.00028 0.00179 0.00312
Ta4 0.00383 0.00041 -0.00104
Ta5 0.00058 -0.00144 0.00021
Ta6 -0.00020 0.00037 0.00107

Te21 moved by 0.01500 0.00004 -0.00001
N1 0.00182 0.00210 -0.00490
N2 -0.00018 -0.00052 -0.00059
N3 -0.00080 -0.00299 0.00306
N4 -0.00031 0.00031 -0.00024
Al1 -0.00084 -0.00026 -0.00002
Al2 0.00024 -0.00091 -0.00035
Al3 -0.00111 0.00059 0.00041
Al4 -0.00013 -0.00090 -0.00020
Al5 0.00027 0.00006 -0.00167
Al6 0.00272 -0.00112 0.00013
Al7 -0.00042 -0.00089 0.00010
Al8 0.00051 0.00077 0.00072
Al9 -0.00004 -0.00102 0.00000
Al10 0.00055 0.00071 -0.00112
Te1 0.00151 0.00105 0.00099
Te2 0.00379 0.00115 0.00405
Te3 0.00139 0.00222 0.00026
Te4 0.00143 -0.00373 -0.00175
Te5 0.00084 -0.00132 -0.00018
Te6 0.00900 0.00010 0.00053
Te7 0.00044 0.00100 -0.00125
Te8 0.00074 -0.00148 0.00343
Te9 0.01770 0.00010 0.00163
Te10 0.00051 0.00083 -0.00279
Te11 -0.00092 0.00463 -0.00180
Te12 0.00022 -0.00061 0.00045
Te13 -0.00097 0.00090 -0.00001
Te14 0.00230 -0.00689 -0.00236
Te15 -0.00199 0.00070 -0.00238
Te16 0.00260 0.00433 0.00338
Te17 -0.00025 -0.00068 -0.00004
Te18 -0.00093 0.00090 0.00093
Te19 0.00018 0.00065 -0.00073
Te20 -0.00083 -0.00178 0.00174
Te21 -0.08737 0.00313 -0.00191
Te22 0.00117 0.00227 -0.00005
Te23 -0.00134 0.00230 -0.00262
Te24 -0.00070 -0.00072 0.00176
Ta1 -0.00019 0.00011 0.00019
Ta2 -0.00157 -0.00156 -0.00100
Ta3 0.02130 0.03139 -0.00896
Ta4 -0.00029 -0.00202 -0.00005
Ta5 0.00164 -0.00169 0.00059
Ta6 0.02828 -0.03123 0.01263

Te21 moved by -0.01500 -0.00004 0.00001
N1 0.00023 -0.00073 0.00286
N2 -0.00013 -0.00056 -0.00086
N3 -0.00284 0.00111 -0.00522
N4 -0.00031 0.00029 -0.00031
Al1 0.00080 0.00026 0.00014
Al2 -0.00085 -0.00121 -0.00028
Al3 -0.00117 0.00060 0.00068
Al4 -0.00002 -0.00090 -0.00019
Al5 0.00025 0.00001 -0.00147
Al6 -0.00275 -0.00098 -0.00098
Al7 0.00098 -0.00117 -0.00003
Al8 0.00042 0.00090 0.00080
Al9 -0.00003 -0.00091 0.00002
Al10 0.00063 0.00073 -0.00107
Te1 0.00139 0.00099 0.00087
Te2 -0.00115 -0.00618 -0.00323
Te3 -0.00098 0.00165 -0.00229
Te4 0.00055 0.00463 0.00418
Te5 0.00038 -0.00155 -0.00036
Te6 -0.00947 0.00085 -0.00060
Te7 0.00027 0.00104 -0.00123
Te8 0.00084 -0.00160 0.00351
Te9 -0.01811 -0.00262 0.00096
Te10 0.00058 0.00189 -0.00292
Te11 -0.00104 0.00434 -0.00100
Te12 0.00011 -0.00053 0.00043
Te13 -0.00043 0.00061 -0.00035
Te14 -0.00238 -0.00015 0.00359
Te15 -0.00025 0.00261 -0.00136
Te16 -0.00251 -0.00736 -0.00141
Te17 0.00021 -0.00129 0.00069
Te18 -0.00257 0.00146 0.00097
Te19 0.00007 0.00072 -0.00068
Te20 -0.00100 -0.00162 0.00174
Te21 0.08626 0.00015 0.00241
Te22 0.00079 0.00092 -0.00014
Te23 -0.00107 0.00246 -0.00253
Te24 -0.00105 -0.00072 0.00173
Ta1 -0.00119 0.00214 -0.00040
Ta2 0.00015 0.00094 0.00014
Ta3 -0.02193 -0.02956 0.01313
Ta4 0.00454 0.00060 0.00010
Ta5 0.00061 -0.00195 0.00074
Ta6 -0.02682 0.02970 -0.01077

Te21 moved by -0.00106 0.01496 0.00009
N1 0.00134 0.00006 -0.00527
N2 -0.00011 -0.00039 -0.00051
N3 -0.00300 -0.00099 -0.00572
N4 -0.00034 0.00048 -0.00008
Al1 -0.00057 0.00184 0.00021
Al2 -0.00005 -0.00011 0.00005
Al3 -0.00111 0.00042 0.00045
Al4 0.00010 -0.00112 -0.00033
Al5 -0.00006 -0.00024 -0.00176
Al6 -0.00184 0.03074 0.03938
Al7 0.00018 -0.00070 0.00007
Al8 0.00045 0.00060 0.00070
Al9 -0.00014 -0.00116 -0.00029
Al10 0.00089 0.00045 -0.00133
Te1 0.00110 0.00087 0.00100
Te2 0.00627 0.00169 0.00566
Te3 -0.00146 0.00096 -0.00271
Te4 0.00046 0.00601 0.00545
Te5 0.00072 -0.00178 -0.00038
Te6 0.00056 0.00133 -0.00149
Te7 0.00034 0.00143 -0.00067
Te8 0.00076 -0.00147 0.00336
Te9 -0.00155 -0.00413 0.00083
Te10 0.00071 0.00243 -0.00313
Te11 -0.00090 0.00469 -0.00168
Te12 0.00013 -0.00043 0.00096
Te13 -0.00038 0.00066 -0.00025
Te14 -0.00500 0.00074 0.00569
Te15 -0.00177 -0.00083 0.00044
Te16 0.00501 0.00626 0.00469
Te17 -0.00021 -0.00135 0.00273
Te18 -0.00241 0.00323 -0.00039
Te19 0.00015 0.00058 -0.00064
Te20 -0.00086 -0.00146 0.00192
Te21 0.00738 -0.16976 -0.01732
Te22 0.00094 0.00117 -0.00097
Te23 -0.00118 0.00259 -0.00235
Te24 -0.00090 -0.00077 0.00188
Ta1 -0.00243 0.00117 -0.00133
Ta2 0.00108 0.00224 0.00111
Ta3 0.02112 0.05565 -0.01294
Ta4 0.00215 0.00135 -0.00396
Ta5 0.00012 0.00034 0.00199
Ta6 -0.02567 0.05669 -0.01307

Te21 moved by 0.00106 -0.01496 -0.00009
N1 0.00066 0.00129 0.00331
N2 -0.00020 -0.00069 -0.00095
N3 -0.00060 -0.00087 0.00360
N4 -0.00027 0.00012 -0.00048
Al1 0.00052 -0.00185 -0.00013
Al2 -0.00056 -0.00202 -0.00068
Al3 -0.00116 0.00076 0.00064
Al4 -0.00025 -0.00068 -0.00005
Al5 0.00057 0.00031 -0.00137
Al6 0.00182 -0.03126 -0.03802
Al7 0.00038 -0.00136 -0.00001
Al8 0.00048 0.00107 0.00083
Al9 0.00007 -0.00076 0.00031
Al10 0.00028 0.00099 -0.00084
Te1 0.00180 0.00116 0.00085
Te2 -0.00372 -0.00672 -0.00487
Te3 0.00183 0.00290 0.00065
Te4 0.00149 -0.00500 -0.00293
Te5 0.00050 -0.00109 -0.00017
Te6 -0.00103 -0.00043 0.00141
Te7 0.00037 0.00061 -0.00181
Te8 0.00082 -0.00161 0.00358
Te9 0.00127 0.00172 0.00175
Te10 0.00038 0.00030 -0.00256
Te11 -0.00105 0.00429 -0.00113
Te12 0.00020 -0.00072 -0.00009
Te13 -0.00101 0.00085 -0.00011
Te14 0.00500 -0.00779 -0.00452
Te15 -0.00047 0.00409 -0.00424
Te16 -0.00487 -0.00920 -0.00265
Te17 0.00017 -0.00059 -0.00208
Te18 -0.00107 -0.00099 0.00230
Te19 0.00010 0.00079 -0.00077
Te20 -0.00097 -0.00194 0.00156
Te21 -0.00878 0.17312 0.01461
Te22 0.00100 0.00203 0.00080
Te23 -0.00123 0.00217 -0.00279
Te24 -0.00085 -0.00067 0.00161
Ta1 0.00107 0.00111 0.00115
Ta2 -0.00250 -0.00287 -0.00199
Ta3 -0.02252 -0.05470 0.01752
Ta4 0.00209 -0.00277 0.00411
Ta5 0.00216 -0.00399 -0.00068
Ta6 0.02806 -0.05913 0.01533

Te21 moved by -0.00104 -0.00186 0.01485
N1 0.00097 -0.00007 0.00269
N2 -0.00005 -0.00032 -0.00070
N3 -0.00054 -0.00358 0.00514
N4 -0.00039 0.00054 -0.00020
Al1 0.00011 -0.00018 -0.00012
Al2 -0.00034 -0.00015 0.00064
Al3 -0.00123 0.00050 0.00039
Al4 0.00020 -0.00126 -0.00033
Al5 -0.00005 -0.00017 -0.00179
Al6 -0.00035 0.04029 0.04805
Al7 0.00031 -0.00095 0.00007
Al8 0.00050 0.00056 0.00069
Al9 -0.00033 -0.00130 -0.00005
Al10 0.00085 0.00053 -0.00135
Te1 0.00132 0.00091 0.00137
Te2 0.00645 0.00265 0.00469
Te3 0.00101 0.00244 -0.00078
Te4 0.00039 0.00045 0.00085
Te5 0.00064 -0.00134 -0.00012
Te6 -0.00169 -0.00089 -0.00013
Te7 0.00045 0.00182 -0.00079
Te8 0.00083 -0.00150 0.00349
Te9 -0.00199 -0.00042 0.00137
Te10 0.00038 0.00095 -0.00309
Te11 -0.00122 0.00448 -0.00068
Te12 0.00019 -0.00033 0.00106
Te13 -0.00036 0.00042 0.00016
Te14 -0.00467 0.00129 0.00456
Te15 -0.00050 0.00207 -0.00275
Te16 -0.00042 -0.00231 0.00019
Te17 0.00015 -0.00207 0.00436
Te18 -0.00189 0.00120 0.00151
Te19 0.00014 0.00092 -0.00080
Te20 -0.00104 -0.00176 0.00156
Te21 0.00322 0.00521 -0.09593
Te22 0.00103 0.00136 -0.00073
Te23 -0.00133 0.00259 -0.00257
Te24 -0.00087 -0.00080 0.00170
Ta1 -0.00100 0.00066 -0.00284
Ta2 0.00116 0.00099 -0.00023
Ta3 -0.01552 -0.02714 0.01645
Ta4 0.00223 -0.00587 0.00317
Ta5 -0.00103 0.00040 -0.00064
Ta6 0.01427 -0.02083 0.01246

Te21 moved by 0.00104 0.00186 -0.01485
N1 0.00103 0.00137 -0.00466
N2 -0.00026 -0.00077 -0.00077
N3 -0.00303 0.00160 -0.00724
N4 -0.00022 0.00006 -0.00037
Al1 -0.00018 0.00019 0.00020
Al2 -0.00026 -0.00197 -0.00127
Al3 -0.00104 0.00069 0.00071
Al4 -0.00035 -0.00053 -0.00005
Al5 0.00057 0.00025 -0.00133
Al6 0.00034 -0.04025 -0.04771
Al7 0.00026 -0.00109 0.00000
Al8 0.00043 0.00111 0.00084
Al9 0.00026 -0.00061 0.00008
Al10 0.00032 0.00091 -0.00082
Te1 0.00158 0.00112 0.00048
Te2 -0.00390 -0.00774 -0.00388
Te3 -0.00060 0.00141 -0.00127
Te4 0.00161 0.00041 0.00160
Te5 0.00058 -0.00153 -0.00042
Te6 0.00116 0.00179 0.00005
Te7 0.00026 0.00021 -0.00170
Te8 0.00075 -0.00158 0.00344
Te9 0.00169 -0.00201 0.00121
Te10 0.00070 0.00177 -0.00261
Te11 -0.00072 0.00449 -0.00215
Te12 0.00014 -0.00082 -0.00021
Te13 -0.00102 0.00108 -0.00052
Te14 0.00465 -0.00839 -0.00338
Te15 -0.00173 0.00121 -0.00101
Te16 0.00051 -0.00077 0.00181
Te17 -0.00019 0.00010 -0.00359
Te18 -0.00159 0.00115 0.00037
Te19 0.00011 0.00044 -0.00062
Te20 -0.00079 -0.00165 0.00192
Te21 -0.00403 -0.00625 0.09654
Te22 0.00092 0.00183 0.00053
Te23 -0.00108 0.00216 -0.00258
Te24 -0.00088 -0.00065 0.00179
Ta1 -0.00039 0.00159 0.00261
Ta2 -0.00255 -0.00159 -0.00061
Ta3 0.01536 0.02999 -0.01294
Ta4 0.00202 0.00436 -0.00301
Ta5 0.00327 -0.00400 0.00197
Ta6 -0.01370 0.02089 -0.01143

Te22 moved by 0.01500 0.00004 -0.00001
N1 0.00228 -0.00095 -0.00570
N2 -0.00038 -0.00026 -0.00052
N3 -0.00185 0.00009 0.00288
N4 0.00000 0.00029 0.00009
Al1 0.00095 -0.00030 0.00055
Al2 -0.00045 -0.00118 -0.00082
Al3 0.00091 0.00017 -0.00035
Al4 -0.00028 -0.00095 -0.00032
Al5 0.00020 0.00000 -0.00177
Al6 -0.00103 -0.00104 0.00023
Al7 0.00051 -0.00127 -0.00012
Al8 -0.00138 0.00054 0.00016
Al9 0.00024 -0.00076 0.00015
Al10 0.00060 0.00071 -0.00127
Te1 0.00243 0.00294 0.00308
Te2 0.00086 -0.00289 0.00094
Te3 -0.00064 0.00353 0.00063
Te4 0.00079 -0.00004 0.00068
Te5 0.00066 -0.00146 -0.00055
Te6 -0.00455 0.00080 -0.00009
Te7 0.00038 0.00102 -0.00116
Te8 0.00089 -0.00231 0.00391
Te9 -0.00056 -0.00112 0.00116
Te10 0.01818 0.00137 -0.00366
Te11 -0.00096 0.00455 -0.00121
Te12 0.00024 -0.00050 0.00057
Te13 0.00019 -0.00271 -0.00337
Te14 -0.00012 -0.00345 0.00084
Te15 0.00623 0.00422 -0.00026
Te16 -0.00032 0.00038 0.00138
Te17 0.00683 -0.00096 -0.00040
Te18 -0.00204 0.00130 0.00110
Te19 0.00011 0.00076 -0.00063
Te20 0.00010 -0.00037 0.00128
Te21 -0.00027 0.00002 0.00065
Te22 -0.07691 -0.00098 -0.00184
Te23 -0.00123 0.00245 -0.00253
Te24 -0.00092 -0.00058 0.00176
Ta1 0.00091 0.00180 0.00034
Ta2 0.02071 0.00774 -0.01205
Ta3 0.00069 0.00302 0.00400
Ta4 0.00283 -0.00036 0.00024
Ta5 0.02479 -0.01081 0.01389
Ta6 0.00034 -0.00242 -0.00188

Te22 moved by -0.01500 -0.00004 0.00001
N1 -0.00025 0.00229 0.00350
N2 0.00008 -0.00085 -0.00097
N3 -0.00175 -0.00197 -0.00515
N4 -0.00062 0.00029 -0.00066
Al1 -0.00104 0.00028 -0.00044
Al2 -0.00016 -0.00092 0.00020
Al3 -0.00322 0.00102 0.00149
Al4 0.00012 -0.00084 -0.00008
Al5 0.00031 0.00007 -0.00133
Al6 0.00101 -0.00078 -0.00081
Al7 0.00006 -0.00077 0.00020
Al8 0.00232 0.00114 0.00135
Al9 -0.00031 -0.00114 -0.00012
Al10 0.00058 0.00074 -0.00090
Te1 0.00045 -0.00092 -0.00124
Te2 0.00175 -0.00213 -0.00009
Te3 0.00102 0.00030 -0.00272
Te4 0.00122 0.00096 0.00178
Te5 0.00056 -0.00149 0.00000
Te6 0.00405 0.00011 0.00009
Te7 0.00033 0.00102 -0.00131
Te8 0.00069 -0.00077 0.00303
Te9 0.00027 -0.00134 0.00145
Te10 -0.01716 0.00142 -0.00204
Te11 -0.00099 0.00443 -0.00159
Te12 0.00009 -0.00065 0.00031
Te13 -0.00151 0.00417 0.00295
Te14 0.00004 -0.00357 0.00040
Te15 -0.00848 -0.00074 -0.00359
Te16 0.00040 -0.00346 0.00059
Te17 -0.00689 -0.00072 0.00110
Te18 -0.00144 0.00105 0.00082
Te19 0.00014 0.00061 -0.00079
Te20 -0.00193 -0.00305 0.00220
Te21 -0.00066 0.00006 0.00051
Te22 0.07908 0.00226 0.00287
Te23 -0.00119 0.00231 -0.00262
Te24 -0.00083 -0.00087 0.00173
Ta1 -0.00231 0.00035 -0.00007
Ta2 -0.02073 -0.00757 0.01051
Ta3 -0.00048 0.00015 -0.00019
Ta4 0.00141 -0.00106 -0.00023
Ta5 -0.02409 0.00813 -0.01339
Ta6 0.00006 0.00245 0.00324

Te22 moved by -0.00106 0.01496 0.00009
N1 0.00331 -0.00127 -0.00530
N2 -0.00008 0.00046 0.00100
N3 -0.00388 -0.00212 -0.00740
N4 -0.00033 -0.00028 0.00061
Al1 0.00139 0.00030 0.00173
Al2 -0.00026 -0.00123 -0.00181
Al3 -0.00175 0.00200 0.00041
Al4 -0.00025 -0.00090 -0.00095
Al5 0.00006 0.00030 -0.00254
Al6 -0.00151 -0.00166 0.00074
Al7 0.00025 -0.00188 -0.00075
Al8 0.00062 0.00214 0.00007
Al9 0.00017 -0.00152 -0.00036
Al10 0.00074 0.00072 -0.00151
Te1 0.00741 0.00484 0.00587
Te2 0.00065 -0.00297 0.00154
Te3 0.00041 0.00121 -0.00068
Te4 0.00149 0.00046 0.00039
Te5 0.00078 0.01333 -0.00985
Te6 -0.00072 -0.00475 0.00853
Te7 0.00036 0.00100 -0.00101
Te8 0.00091 -0.00107 0.00362
Te9 0.00014 -0.00005 0.00010
Te10 -0.00153 -0.00204 -0.00144
Te11 -0.00078 0.00421 -0.00106
Te12 0.00028 -0.00050 0.00073
Te13 -0.00846 0.00764 0.00805
Te14 0.00084 -0.00393 0.00203
Te15 0.00488 0.03316 0.02126
Te16 0.00056 0.00184 0.00195
Te17 -0.00054 -0.00007 0.00206
Te18 -0.00118 0.00095 0.00078
Te19 0.00009 0.00076 -0.00049
Te20 -0.00027 -0.00075 0.00181
Te21 0.00018 -0.00035 0.00034
Te22 0.00550 -0.09178 -0.00838
Te23 -0.00118 0.00252 -0.00257
Te24 -0.00090 -0.00057 0.00232
Ta1 -0.00064 0.00270 -0.00839
Ta2 -0.00508 0.01622 -0.00488
Ta3 0.00176 0.00319 0.00409
Ta4 0.00450 -0.00030 -0.00269
Ta5 -0.00250 0.01679 -0.00940
Ta6 -0.00545 0.00325 0.00145

Te22 moved by 0.00106 -0.01496 -0.00009
N1 -0.00124 0.00260 0.00319
N2 -0.00022 -0.00155 -0.00248
N3 0.00022 0.00024 0.00508
N4 -0.00029 0.00087 -0.00119
Al1 -0.00150 -0.00022 -0.00171
Al2 -0.00035 -0.00087 0.00119
Al3 -0.00055 -0.00080 0.00073
Al4 0.00010 -0.00089 0.00057
Al5 0.00046 -0.00023 -0.00058
Al6 0.00152 -0.00010 -0.00142
Al7 0.00032 -0.00017 0.00082
Al8 0.00032 -0.00044 0.00146
Al9 -0.00024 -0.00039 0.00041
Al10 0.00043 0.00073 -0.00066
Te1 -0.00440 -0.00276 -0.00394
Te2 0.00196 -0.00206 -0.00069
Te3 -0.00002 0.00262 -0.00137
Te4 0.00050 0.00044 0.00205
Te5 0.00045 -0.01578 0.00904
Te6 0.00023 0.00571 -0.00855
Te7 0.00035 0.00104 -0.00147
Te8 0.00068 -0.00206 0.00332
Te9 -0.00044 -0.00240 0.00252
Te10 0.00262 0.00477 -0.00427
Te11 -0.00117 0.00476 -0.00174
Te12 0.00005 -0.00065 0.00015
Te13 0.00692 -0.00603 -0.00826
Te14 -0.00093 -0.00309 -0.00079
Te15 -0.00748 -0.03092 -0.02662
Te16 -0.00052 -0.00504 -0.00001
Te17 0.00050 -0.00194 -0.00136
Te18 -0.00231 0.00139 0.00114
Te19 0.00015 0.00061 -0.00092
Te20 -0.00156 -0.00265 0.00164
Te21 -0.00114 0.00042 0.00083
Te22 -0.00276 0.09474 0.01041
Te23 -0.00124 0.00224 -0.00258
Te24 -0.00085 -0.00087 0.00116
Ta1 -0.00074 -0.00038 0.00820
Ta2 0.00388 -0.01650 0.00385
Ta3 -0.00165 -0.00007 -0.00029
Ta4 -0.00025 -0.00114 0.00276
Ta5 0.00420 -0.01990 0.01036
Ta6 0.00598 -0.00326 -0.00002

Te22 moved by -0.00104 -0.00186 0.01485
N1 0.00148 0.00149 0.00570
N2 -0.00018 0.00009 0.00037
N3 -0.00316 0.00210 0.00259
N4 -0.00034 0.00004 0.00037
Al1 -0.00074 0.00039 0.00137
Al2 -0.00028 -0.00118 -0.00091
Al3 -0.00151 0.00223 0.00116
Al4 -0.00004 -0.00097 -0.00092
Al5 0.00022 0.00022 -0.00196
Al6 0.00068 -0.00035 0.00067
Al7 0.00023 -0.00139 -0.00033
Al8 0.00055 0.00205 0.00034
Al9 0.00001 -0.00122 -0.00057
Al10 0.00064 0.00093 -0.00130
Te1 0.00394 0.00307 0.00239
Te2 0.00101 -0.00260 0.00083
Te3 -0.00087 0.00101 -0.00155
Te4 0.00142 0.00077 0.00150
Te5 0.00017 -0.00882 0.00029
Te6 -0.00013 -0.00399 0.00574
Te7 0.00038 0.00101 -0.00109
Te8 0.00065 -0.00212 0.00391
Te9 -0.00012 -0.00308 0.00246
Te10 -0.00181 0.00141 -0.00228
Te11 -0.00094 0.00430 -0.00127
Te12 0.00005 -0.00054 0.00117
Te13 -0.00401 0.00490 0.00266
Te14 0.00031 -0.00363 0.00111
Te15 0.00520 0.04217 0.02830
Te16 -0.00071 -0.00313 0.00014
Te17 -0.00031 0.00075 -0.00092
Te18 -0.00175 0.00215 0.00115
Te19 0.00014 0.00072 -0.00053
Te20 -0.00087 -0.00187 0.00179
Te21 -0.00052 -0.00077 -0.00013
Te22 0.00421 0.00463 -0.13009
Te23 -0.00119 0.00227 -0.00254
Te24 -0.00101 -0.00051 0.00196
Ta1 -0.00225 -0.01327 0.05926
Ta2 -0.01339 -0.01249 0.00686
Ta3 -0.00091 0.00039 0.00319
Ta4 0.00469 -0.00046 -0.00025
Ta5 0.01020 -0.01644 0.00627
Ta6 0.00084 -0.00026 0.00307

Te22 moved by 0.00104 0.00186 -0.01485
N1 0.00057 -0.00014 -0.00785
N2 -0.00012 -0.00115 -0.00183
N3 -0.00051 -0.00396 -0.00486
N4 -0.00028 0.00057 -0.00094
Al1 0.00066 -0.00040 -0.00141
Al2 -0.00033 -0.00092 0.00031
Al3 -0.00080 -0.00102 -0.00003
Al4 -0.00010 -0.00083 0.00054
Al5 0.00030 -0.00015 -0.00117
Al6 -0.00070 -0.00146 -0.00132
Al7 0.00034 -0.00065 0.00041
Al8 0.00040 -0.00039 0.00121
Al9 -0.00008 -0.00072 0.00060
Al10 0.00054 0.00051 -0.00087
Te1 -0.00101 -0.00102 -0.00055
Te2 0.00163 -0.00240 0.00000
Te3 0.00128 0.00290 -0.00051
Te4 0.00054 0.00010 0.00095
Te5 0.00106 0.00589 -0.00063
Te6 -0.00034 0.00503 -0.00589
Te7 0.00033 0.00104 -0.00138
Te8 0.00092 -0.00097 0.00302
Te9 -0.00018 0.00074 0.00006
Te10 0.00292 0.00137 -0.00349
Te11 -0.00102 0.00467 -0.00153
Te12 0.00028 -0.00061 -0.00027
Te13 0.00263 -0.00338 -0.00308
Te14 -0.00041 -0.00338 0.00012
Te15 -0.00772 -0.04033 -0.03267
Te16 0.00080 0.00002 0.00187
Te17 0.00026 -0.00271 0.00166
Te18 -0.00174 0.00019 0.00076
Te19 0.00010 0.00065 -0.00089
Te20 -0.00096 -0.00154 0.00170
Te21 -0.00042 0.00088 0.00130
Te22 -0.00218 -0.00137 0.13433
Te23 -0.00122 0.00249 -0.00261
Te24 -0.00074 -0.00094 0.00152
Ta1 0.00091 0.01660 -0.06338
Ta2 0.01241 0.01205 -0.00753
Ta3 0.00097 0.00270 0.00055
Ta4 -0.00046 -0.00102 0.00033
Ta5 -0.00825 0.01288 -0.00481
Ta6 -0.00029 0.00019 -0.00173

Te23 moved by 0.01500 0.00004 -0.00001
N1 0.00098 0.00066 -0.00135
N2 -0.00003 0.00068 -0.00200
N3 -0.00184 -0.00113 -0.00111
N4 -0.00184 0.00482 -0.00272
Al1 0.00008 0.00010 -0.00002
Al2 -0.00079 -0.00109 -0.00073
Al3 -0.00021 0.00105 0.00304
Al4 -0.00016 -0.00190 0.00003
Al5 0.00143 -0.00294 -0.00221
Al6 -0.00007 -0.00082 -0.00034
Al7 0.00168 -0.00279 0.00025
Al8 0.00043 0.00149 0.00308
Al9 -0.00037 -0.00120 0.00011
Al10 0.01241 0.01130 -0.00299
Te1 0.00237 0.00051 0.00062
Te2 0.00278 -0.00401 0.00156
Te3 0.00020 0.00193 -0.00106
Te4 0.00104 0.00044 0.00113
Te5 0.00065 -0.00153 -0.00013
Te6 -0.00010 0.00052 -0.00018
Te7 0.00162 -0.00088 -0.00179
Te8 0.00075 -0.00141 0.00304
Te9 -0.00011 -0.00112 0.00134
Te10 0.00053 0.00140 -0.00281
Te11 0.09146 -0.00470 0.00805
Te12 0.00006 -0.00014 0.00067
Te13 -0.00062 -0.00023 -0.00099
Te14 0.00076 -0.00339 0.00085
Te15 -0.00112 0.00154 -0.00179
Te16 0.00007 -0.00154 0.00104
Te17 0.00005 -0.00098 0.00042
Te18 -0.00181 0.00119 0.00077
Te19 0.00196 0.00451 -0.00014
Te20 -0.00074 -0.00174 0.00178
Te21 -0.00060 0.00006 0.00044
Te22 0.00095 0.00162 -0.00008
Te23 -0.11306 -0.00026 -0.01060
Te24 -0.00102 -0.00034 0.00170
Ta1 -0.00063 0.00138 -0.00022
Ta2 -0.00047 -0.00044 -0.00037
Ta3 0.00006 0.00174 0.00232
Ta4 0.00211 -0.00056 -0.00005
Ta5 0.00120 -0.00152 0.00091
Ta6 -0.00001 -0.00027 0.00053

Te23 moved by -0.01500 -0.00004 0.00001
N1 0.00105 0.00066 -0.00074
N2 -0.00024 -0.00174 0.00053
N3 -0.00179 -0.00075 -0.00112
N4 0.00119 -0.00424 0.00216
Al1 -0.00014 -0.00010 0.00009
Al2 0.00018 -0.00098 0.00009
Al3 -0.00216 0.00008 -0.00189
Al4 0.00001 0.00011 -0.00042
Al5 -0.00106 0.00298 -0.00093
Al6 0.00004 -0.00098 -0.00027
Al7 -0.00110 0.00072 -0.00016
Al8 0.00052 0.00017 -0.00156
Al9 0.00030 -0.00073 -0.00008
Al10 -0.01130 -0.00990 0.00080
Te1 0.00052 0.00151 0.00116
Te2 -0.00015 -0.00103 -0.00068
Te3 0.00020 0.00192 -0.00100
Te4 0.00094 0.00045 0.00131
Te5 0.00057 -0.00134 -0.00041
Te6 -0.00039 0.00045 0.00009
Te7 -0.00088 0.00284 -0.00068
Te8 0.00083 -0.00167 0.00389
Te9 -0.00017 -0.00132 0.00125
Te10 0.00056 0.00133 -0.00289
Te11 -0.09941 0.01432 -0.01174
Te12 0.00028 -0.00100 0.00021
Te13 -0.00075 0.00173 0.00068
Te14 -0.00087 -0.00363 0.00039
Te15 -0.00112 0.00175 -0.00195
Te16 0.00002 -0.00154 0.00095
Te17 -0.00009 -0.00097 0.00028
Te18 -0.00167 0.00117 0.00112
Te19 -0.00169 -0.00306 -0.00124
Te20 -0.00109 -0.00166 0.00171
Te21 -0.00033 0.00003 0.00071
Te22 0.00099 0.00156 -0.00011
Te23 0.11690 0.00452 0.00629
Te24 -0.00073 -0.00110 0.00178
Ta1 -0.00075 0.00090 -0.00003
Ta2 -0.00092 -0.00012 -0.00046
Ta3 0.00002 0.00138 0.00147
Ta4 0.00214 -0.00084 0.00013
Ta5 0.00104 -0.00210 0.00042
Ta6 0.00050 0.00024 0.00083

Te23 moved by -0.00106 0.01496 0.00009
N1 0.00073 0.00092 -0.00076
N2 0.00041 -0.00243 -0.00051
N3 -0.00166 -0.00094 -0.00103
N4 0.00264 0.00856 -0.00525
Al1 -0.00007 0.00013 0.00002
Al2 -0.00089 -0.00290 0.00166
Al3 -0.00219 0.00305 -0.00162
Al4 0.00028 -0.00224 -0.00003
Al5 -0.00273 0.00430 -0.00074
Al6 -0.00004 -0.00084 -0.00035
Al7 -0.00055 -0.00033 0.00034
Al8 0.00019 0.00275 0.00345
Al9 0.00013 -0.00049 0.00000
Al10 0.00984 0.07861 -0.01263
Te1 0.00194 0.00079 0.00167
Te2 -0.00068 -0.00083 -0.00049
Te3 0.00023 0.00203 -0.00109
Te4 0.00098 0.00043 0.00121
Te5 0.00065 -0.00155 -0.00005
Te6 -0.00039 0.00033 0.00008
Te7 -0.00277 0.01213 0.00037
Te8 0.00059 -0.00143 0.00283
Te9 -0.00014 -0.00051 0.00084
Te10 0.00054 0.00131 -0.00293
Te11 -0.00871 0.01188 -0.00237
Te12 0.00025 0.00050 0.00069
Te13 -0.00097 0.00047 0.00005
Te14 -0.00005 -0.00214 0.00119
Te15 -0.00107 0.00177 -0.00235
Te16 0.00009 -0.00155 0.00101
Te17 -0.00002 -0.00104 0.00043
Te18 -0.00173 0.00138 0.00082
Te19 -0.00038 0.00045 -0.00007
Te20 -0.00087 -0.00183 0.00174
Te21 -0.00053 0.00025 0.00083
Te22 0.00104 0.00173 -0.00018
Te23 0.00409 -0.10960 0.00985
Te24 -0.00044 -0.00072 0.00167
Ta1 -0.00084 0.00085 0.00027
Ta2 -0.00044 -0.00066 -0.00076
Ta3 0.00040 0.00062 0.00130
Ta4 0.00203 -0.00060 0.00014
Ta5 0.00099 -0.00199 0.00043
Ta6 0.00013 -0.00063 0.00033

Te23 moved by 0.00106 -0.01496 -0.00009
N1 0.00130 0.00041 -0.00134
N2 -0.00072 0.00135 -0.00096
N3 -0.00197 -0.00095 -0.00121
N4 -0.00320 -0.00791 0.00466
Al1 0.00000 -0.00013 0.00006
Al2 0.00024 0.00077 -0.00227
Al3 -0.00011 -0.00187 0.00276
Al4 -0.00044 0.00046 -0.00036
Al5 0.00324 -0.00426 -0.00243
Al6 0.00001 -0.00096 -0.00025
Al7 0.00115 -0.00170 -0.00029
Al8 0.00074 -0.00107 -0.00194
Al9 -0.00018 -0.00144 0.00004
Al10 -0.00742 -0.07280 0.00975
Te1 0.00096 0.00123 0.00016
Te2 0.00334 -0.00417 0.00134
Te3 0.00017 0.00182 -0.00097
Te4 0.00101 0.00046 0.00124
Te5 0.00057 -0.00132 -0.00049
Te6 -0.00010 0.00063 -0.00017
Te7 0.00340 -0.00981 -0.00274
Te8 0.00099 -0.00165 0.00410
Te9 -0.00014 -0.00194 0.00176
Te10 0.00054 0.00142 -0.00277
Te11 0.00698 -0.00298 -0.00045
Te12 0.00007 -0.00170 0.00016
Te13 -0.00041 0.00102 -0.00039
Te14 -0.00009 -0.00490 0.00006
Te15 -0.00117 0.00153 -0.00139
Te16 0.00000 -0.00153 0.00098
Te17 -0.00002 -0.00090 0.00027
Te18 -0.00175 0.00097 0.00108
Te19 0.00058 0.00087 -0.00132
Te20 -0.00095 -0.00157 0.00174
Te21 -0.00040 -0.00016 0.00033
Te22 0.00091 0.00145 -0.00001
Te23 -0.00785 0.10985 -0.01434
Te24 -0.00131 -0.00072 0.00182
Ta1 -0.00054 0.00143 -0.00052
Ta2 -0.00096 0.00009 -0.00007
Ta3 -0.00033 0.00250 0.00251
Ta4 0.00222 -0.00081 -0.00006
Ta5 0.00125 -0.00162 0.00091
Ta6 0.00038 0.00062 0.00101

Te23 moved by -0.00104 -0.00186 0.01485
N1 0.00114 0.00079 -0.00091
N2 -0.00071 -0.00088 -0.00148
N3 -0.00205 -0.00085 -0.00055
N4 -0.00287 -0.01008 0.00270
Al1 -0.00005 0.00005 -0.00027
Al2 -0.00143 -0.00221 -0.00013
Al3 0.00195 0.00093 0.00068
Al4 -0.00066 0.00043 0.00000
Al5 -0.00008 -0.00117 0.00009
Al6 0.00007 -0.00080 -0.00050
Al7 0.00078 -0.00184 0.00025
Al8 0.00070 0.00137 -0.00253
Al9 -0.00006 -0.00081 0.00028
Al10 -0.00055 -0.01677 0.00772
Te1 0.00196 0.00119 0.00253
Te2 0.00207 -0.00262 0.00157
Te3 0.00016 0.00174 -0.00109
Te4 0.00105 0.00045 0.00120
Te5 0.00064 -0.00142 -0.00041
Te6 -0.00025 0.00044 -0.00020
Te7 0.00031 0.00445 -0.00192
Te8 0.00098 -0.00172 0.00398
Te9 -0.00020 -0.00212 0.00259
Te10 0.00055 0.00141 -0.00288
Te11 -0.00089 0.00337 0.00179
Te12 0.00048 -0.00049 0.00036
Te13 0.00122 0.00114 0.00377
Te14 -0.00077 -0.00296 0.00103
Te15 -0.00115 0.00146 -0.00200
Te16 0.00005 -0.00159 0.00100
Te17 -0.00003 -0.00102 0.00046
Te18 -0.00171 0.00102 0.00084
Te19 -0.00025 0.00266 -0.00106
Te20 -0.00091 -0.00168 0.00162
Te21 -0.00049 0.00024 0.00059
Te22 0.00101 0.00158 -0.00005
Te23 -0.00162 0.02780 -0.02184
Te24 -0.00119 -0.00105 0.00161
Ta1 -0.00066 0.00106 -0.00018
Ta2 -0.00063 -0.00072 -0.00096
Ta3 -0.00039 0.00187 0.00201
Ta4 0.00219 -0.00064 0.00049
Ta5 0.00163 -0.00236 -0.00048
Ta6 0.00066 0.00034 0.00028

Te23 moved by 0.00104 0.00186 -0.01485
N1 0.00088 0.00055 -0.00117
N2 0.00041 -0.00019 -0.00001
N3 -0.00157 -0.00104 -0.00171
N4 0.00229 0.01072 -0.00326
Al1 -0.00002 -0.00005 0.00035
Al2 0.00083 0.00014 -0.00048
Al3 -0.00420 0.00029 0.00043
Al4 0.00052 -0.00219 -0.00039
Al5 0.00059 0.00119 -0.00322
Al6 -0.00011 -0.00100 -0.00010
Al7 -0.00020 -0.00021 -0.00017
Al8 0.00021 0.00030 0.00405
Al9 -0.00002 -0.00111 -0.00027
Al10 0.00175 0.01814 -0.00959
Te1 0.00094 0.00084 -0.00065
Te2 0.00057 -0.00241 -0.00070
Te3 0.00025 0.00210 -0.00097
Te4 0.00093 0.00044 0.00124
Te5 0.00058 -0.00145 -0.00014
Te6 -0.00025 0.00053 0.00012
Te7 0.00042 -0.00245 -0.00057
Te8 0.00060 -0.00136 0.00297
Te9 -0.00009 -0.00035 0.00006
Te10 0.00053 0.00131 -0.00282
Te11 -0.00062 0.00549 -0.00439
Te12 -0.00015 -0.00066 0.00052
Te13 -0.00266 0.00035 -0.00432
Te14 0.00067 -0.00407 0.00022
Te15 -0.00109 0.00183 -0.00176
Te16 0.00004 -0.00149 0.00099
Te17 -0.00001 -0.00092 0.00024
Te18 -0.00177 0.00133 0.00106
Te19 0.00050 -0.00126 -0.00036
Te20 -0.00091 -0.00172 0.00187
Te21 -0.00044 -0.00014 0.00057
Te22 0.00094 0.00160 -0.00014
Te23 -0.00127 -0.02287 0.01631
Te24 -0.00056 -0.00039 0.00188
Ta1 -0.00073 0.00120 -0.00006
Ta2 -0.00075 0.00012 0.00010
Ta3 0.00047 0.00123 0.00179
Ta4 0.00206 -0.00077 -0.00040
Ta5 0.00060 -0.00123 0.00184
Ta6 -0.00015 -0.00036 0.00107

Te24 moved by 0.01500 0.00004 -0.00001
N1 0.00091 0.00091 -0.00150
N2 0.00250 -0.00825 -0.00067
N3 -0.00191 -0.00114 -0.00065
N4 0.00193 0.00538 0.00032
Al1 0.00014 -0.00001 0.00001
Al2 -0.00126 -0.00127 -0.00001
Al3 -0.00058 0.00232 0.00198
Al4 0.04354 0.03466 0.00439
Al5 0.00044 0.00039 -0.00413
Al6 -0.00011 -0.00090 -0.00028
Al7 0.00910 -0.00161 -0.00191
Al8 0.00078 -0.00015 -0.00123
Al9 0.03147 -0.02966 -0.00679
Al10 0.00036 0.00004 0.00123
Te1 0.00135 0.00096 0.00091
Te2 0.00223 -0.00273 -0.00483
Te3 0.00028 0.00195 -0.00107
Te4 0.00097 0.00050 0.00126
Te5 0.00052 -0.00129 -0.00028
Te6 0.00015 0.00046 -0.00009
Te7 0.00078 0.00110 -0.00126
Te8 0.00274 -0.00088 0.00519
Te9 0.00024 -0.00120 0.00128
Te10 0.00060 0.00158 -0.00339
Te11 -0.00111 0.00398 -0.00087
Te12 0.02852 -0.00009 0.00064
Te13 -0.00051 0.00068 -0.00003
Te14 0.00075 -0.00281 0.00616
Te15 -0.00108 0.00168 -0.00172
Te16 0.00004 -0.00160 0.00095
Te17 0.00001 -0.00096 0.00037
Te18 -0.00154 0.00122 0.00089
Te19 -0.00127 0.00083 -0.00099
Te20 0.00111 -0.00149 0.00203
Te21 -0.00029 0.00003 0.00059
Te22 0.00093 0.00157 -0.00024
Te23 -0.00135 0.00281 -0.00285
Te24 -0.12415 -0.00678 0.00397
Ta1 -0.00045 0.00114 -0.00022
Ta2 -0.00069 -0.00058 -0.00034
Ta3 0.00022 0.00126 0.00328
Ta4 0.00209 -0.00063 -0.00002
Ta5 0.00109 -0.00166 0.00069
Ta6 0.00052 0.00027 -0.00076

Te24 moved by -0.01500 -0.00004 0.00001
N1 0.00112 0.00043 -0.00059
N2 -0.00282 0.00715 -0.00082
N3 -0.00171 -0.00076 -0.00159
N4 -0.00254 -0.00481 -0.00089
Al1 -0.00021 0.00001 0.00006
Al2 0.00066 -0.00084 -0.00061
Al3 -0.00170 -0.00115 -0.00090
Al4 -0.04585 -0.03855 -0.00523
Al5 0.00009 -0.00032 0.00101
Al6 0.00008 -0.00090 -0.00033
Al7 -0.00853 -0.00042 0.00168
Al8 0.00016 0.00181 0.00275
Al9 -0.02992 0.02612 0.00627
Al10 0.00081 0.00140 -0.00342
Te1 0.00155 0.00107 0.00095
Te2 0.00039 -0.00226 0.00571
Te3 0.00013 0.00191 -0.00098
Te4 0.00101 0.00039 0.00118
Te5 0.00070 -0.00158 -0.00026
Te6 -0.00065 0.00051 0.00001
Te7 -0.00007 0.00094 -0.00122
Te8 -0.00116 -0.00221 0.00171
Te9 -0.00053 -0.00125 0.00132
Te10 0.00049 0.00114 -0.00231
Te11 -0.00084 0.00500 -0.00193
Te12 -0.02820 -0.00103 0.00026
Te13 -0.00088 0.00083 -0.00032
Te14 -0.00085 -0.00418 -0.00491
Te15 -0.00115 0.00161 -0.00203
Te16 0.00005 -0.00148 0.00104
Te17 -0.00005 -0.00099 0.00033
Te18 -0.00194 0.00113 0.00102
Te19 0.00152 0.00056 -0.00045
Te20 -0.00291 -0.00191 0.00144
Te21 -0.00064 0.00006 0.00057
Te22 0.00101 0.00161 0.00004
Te23 -0.00106 0.00195 -0.00230
Te24 0.12296 0.00903 0.00090
Ta1 -0.00094 0.00113 -0.00003
Ta2 -0.00069 0.00000 -0.00050
Ta3 -0.00014 0.00185 0.00051
Ta4 0.00216 -0.00077 0.00010
Ta5 0.00114 -0.00195 0.00064
Ta6 -0.00002 -0.00029 0.00213

Te24 moved by -0.00106 0.01496 0.00009
N1 0.00107 0.00052 -0.00050
N2 -0.00684 0.00955 -0.00105
N3 -0.00188 -0.00097 -0.00059
N4 0.00498 0.00614 0.00058
Al1 -0.00005 -0.00032 -0.00011
Al2 -0.00014 0.00067 -0.00138
Al3 -0.00224 -0.00177 -0.00178
Al4 0.03021 0.03487 0.00484
Al5 0.00079 0.00003 0.00106
Al6 0.00001 -0.00108 -0.00035
Al7 -0.00060 0.00951 -0.01714
Al8 0.00116 -0.00001 -0.00248
Al9 -0.02763 0.03376 0.00672
Al10 -0.00010 0.00000 0.00142
Te1 0.00161 0.00124 0.00167
Te2 0.00065 -0.00274 0.00513
Te3 0.00021 0.00198 -0.00100
Te4 0.00097 0.00038 0.00131
Te5 0.00064 -0.00145 -0.00017
Te6 -0.00030 0.00045 0.00036
Te7 0.00025 0.00035 -0.00157
Te8 0.00243 -0.00220 0.00492
Te9 -0.00015 -0.00088 0.00157
Te10 0.00079 0.00143 -0.00352
Te11 -0.00095 0.00507 -0.00179
Te12 -0.00198 -0.00607 0.00099
Te13 -0.00079 0.00122 0.00103
Te14 0.00045 -0.00372 0.00466
Te15 -0.00116 0.00163 -0.00236
Te16 0.00001 -0.00142 0.00102
Te17 -0.00004 -0.00100 0.00034
Te18 -0.00165 0.00165 0.00095
Te19 0.00034 0.00274 -0.00453
Te20 -0.00203 -0.00175 0.00257
Te21 -0.00047 0.00000 0.00050
Te22 0.00112 0.00175 0.00016
Te23 -0.00082 0.00238 -0.00286
Te24 0.00009 -0.09204 0.00182
Ta1 -0.00066 0.00110 0.00004
Ta2 -0.00067 -0.00034 -0.00083
Ta3 -0.00060 0.00177 0.00058
Ta4 0.00210 -0.00066 0.00034
Ta5 0.00108 -0.00180 0.00003
Ta6 0.00080 0.00001 -0.00055

Te24 moved by 0.00106 -0.01496 -0.00009
N1 0.00096 0.00081 -0.00158
N2 0.00663 -0.01073 -0.00041
N3 -0.00175 -0.00092 -0.00164
N4 -0.00566 -0.00560 -0.00113
Al1 -0.00001 0.00031 0.00019
Al2 -0.00046 -0.00277 0.00078
Al3 -0.00003 0.00292 0.00287
Al4 -0.03149 -0.03701 -0.00548
Al5 -0.00025 0.00001 -0.00416
Al6 -0.00004 -0.00072 -0.00026
Al7 0.00117 -0.01126 0.01696
Al8 -0.00023 0.00166 0.00400
Al9 0.02898 -0.03632 -0.00714
Al10 0.00126 0.00143 -0.00360
Te1 0.00129 0.00079 0.00018
Te2 0.00197 -0.00228 -0.00427
Te3 0.00019 0.00187 -0.00105
Te4 0.00101 0.00050 0.00114
Te5 0.00058 -0.00142 -0.00038
Te6 -0.00020 0.00052 -0.00043
Te7 0.00046 0.00170 -0.00090
Te8 -0.00083 -0.00088 0.00203
Te9 -0.00014 -0.00157 0.00103
Te10 0.00030 0.00129 -0.00218
Te11 -0.00101 0.00391 -0.00100
Te12 0.00229 0.00483 -0.00010
Te13 -0.00060 0.00028 -0.00139
Te14 -0.00054 -0.00331 -0.00343
Te15 -0.00108 0.00167 -0.00139
Te16 0.00009 -0.00166 0.00096
Te17 0.00000 -0.00095 0.00036
Te18 -0.00183 0.00071 0.00095
Te19 -0.00011 -0.00140 0.00315
Te20 0.00018 -0.00164 0.00091
Te21 -0.00046 0.00009 0.00066
Te22 0.00083 0.00143 -0.00035
Te23 -0.00159 0.00238 -0.00229
Te24 -0.00213 0.09165 0.00251
Ta1 -0.00073 0.00117 -0.00028
Ta2 -0.00071 -0.00024 -0.00001
Ta3 0.00068 0.00134 0.00322
Ta4 0.00215 -0.00074 -0.00026
Ta5 0.00116 -0.00180 0.00131
Ta6 -0.00030 -0.00004 0.00190

Te24 moved by -0.00104 -0.00186 0.01485
N1 0.00104 0.00043 -0.00044
N2 0.00020 -0.00011 -0.00571
N3 -0.00179 -0.00136 -0.00073
N4 -0.00137 -0.00001 -0.00463
Al1 0.00000 -0.00035 -0.00037
Al2 -0.00020 -0.00084 0.00125
Al3 -0.00088 -0.00046 0.00131
Al4 -0.00295 -0.00214 0.00805
Al5 -0.00174 0.00056 0.00118
Al6 -0.00004 -0.00113 -0.00085
Al7 -0.00198 -0.01739 0.06563
Al8 0.00027 -0.00099 0.00271
Al9 -0.00240 0.00251 0.01193
Al10 0.00232 0.00118 0.00086
Te1 0.00126 0.00150 0.00075
Te2 0.00040 -0.00216 0.00507
Te3 0.00009 0.00105 -0.00053
Te4 0.00122 0.00057 0.00146
Te5 0.00058 -0.00128 -0.00017
Te6 -0.00038 0.00044 0.00005
Te7 0.00029 0.00088 -0.00181
Te8 0.00562 0.00102 0.00652
Te9 -0.00010 -0.00075 0.00188
Te10 -0.00019 0.00109 -0.00064
Te11 -0.00088 0.00464 -0.00173
Te12 -0.00230 0.00028 -0.00257
Te13 -0.00044 0.00110 -0.00051
Te14 0.00092 -0.00271 0.00560
Te15 -0.00103 0.00160 -0.00273
Te16 0.00008 -0.00141 0.00115
Te17 -0.00025 -0.00120 0.00020
Te18 -0.00183 0.00138 0.00051
Te19 0.00008 -0.00331 0.00300
Te20 -0.00526 0.00057 0.00118
Te21 -0.00047 0.00019 0.00056
Te22 0.00097 0.00214 0.00018
Te23 -0.00128 0.00227 -0.00266
Te24 0.01005 0.01186 -0.09557
Ta1 -0.00076 0.00140 -0.00016
Ta2 -0.00074 -0.00049 -0.00062
Ta3 -0.00041 0.00189 0.00018
Ta4 0.00228 -0.00033 0.00127
Ta5 0.00115 -0.00230 0.00101
Ta6 0.00084 0.00019 -0.00109

Te24 moved by 0.00104 0.00186 -0.01485
N1 0.00099 0.00090 -0.00166
N2 -0.00056 -0.00087 0.00420
N3 -0.00184 -0.00053 -0.00152
N4 0.00079 0.00066 0.00405
Al1 -0.00007 0.00035 0.00045
Al2 -0.00040 -0.00126 -0.00185
Al3 -0.00141 0.00161 -0.00024
Al4 0.00307 0.00058 -0.00834
Al5 0.00224 -0.00049 -0.00425
Al6 0.00001 -0.00066 0.00024
Al7 0.00238 0.01452 -0.06122
Al8 0.00067 0.00265 -0.00122
Al9 0.00234 -0.00438 -0.01182
Al10 -0.00113 0.00025 -0.00299
Te1 0.00164 0.00053 0.00110
Te2 0.00219 -0.00282 -0.00413
Te3 0.00031 0.00280 -0.00152
Te4 0.00076 0.00032 0.00099
Te5 0.00064 -0.00159 -0.00038
Te6 -0.00012 0.00053 -0.00014
Te7 0.00042 0.00117 -0.00067
Te8 -0.00406 -0.00414 0.00039
Te9 -0.00019 -0.00169 0.00072
Te10 0.00131 0.00168 -0.00515
Te11 -0.00107 0.00434 -0.00108
Te12 0.00260 -0.00143 0.00339
Te13 -0.00094 0.00040 0.00015
Te14 -0.00098 -0.00427 -0.00432
Te15 -0.00121 0.00170 -0.00102
Te16 0.00001 -0.00166 0.00083
Te17 0.00020 -0.00074 0.00050
Te18 -0.00165 0.00097 0.00140
Te19 0.00015 0.00459 -0.00435
Te20 0.00346 -0.00400 0.00229
Te21 -0.00047 -0.00010 0.00059
Te22 0.00098 0.00104 -0.00037
Te23 -0.00113 0.00249 -0.00249
Te24 -0.01190 -0.01284 0.09452
Ta1 -0.00063 0.00087 -0.00009
Ta2 -0.00064 -0.00010 -0.00021
Ta3 0.00049 0.00121 0.00361
Ta4 0.00197 -0.00107 -0.00119
Ta5 0.00109 -0.00130 0.00032
Ta6 -0.00034 -0.00021 0.00246

Ta1 moved by 0.01500 0.00004 -0.00001
N1 0.04786 -0.00128 -0.00020
N2 0.00013 -0.00070 -0.00066
N3 0.05108 -0.01929 -0.00323
N4 -0.00036 0.00011 -0.00002
Al1 0.00050 0.00120 -0.00049
Al2 0.00075 -0.00098 -0.00051
Al3 -0.00128 0.00050 0.00038
Al4 -0.00008 -0.00119 -0.00008
Al5 0.00002 0.00011 -0.00150
Al6 0.00101 -0.00022 -0.00072
Al7 -0.00082 -0.00119 0.00003
Al8 0.00038 0.00091 0.00088
Al9 -0.00019 -0.00114 0.00004
Al10 0.00086 0.00077 -0.00108
Te1 0.00240 0.00108 0.00090
Te2 0.00347 -0.00148 -0.00086
Te3 0.00288 0.00333 -0.00143
Te4 0.00080 -0.00029 0.00111
Te5 0.00222 -0.00397 -0.00226
Te6 0.01024 0.00065 0.00072
Te7 0.00015 0.00117 -0.00109
Te8 0.00089 -0.00169 0.00277
Te9 0.00462 -0.00132 0.00147
Te10 -0.00051 0.00059 -0.00300
Te11 -0.00103 0.00445 -0.00133
Te12 0.00022 -0.00059 0.00035
Te13 0.00012 0.00079 0.00001
Te14 0.00221 -0.00430 0.00137
Te15 -0.00054 0.01582 -0.00497
Te16 0.00069 -0.00181 0.00162
Te17 -0.00010 -0.00162 0.00094
Te18 -0.00093 0.00019 0.00105
Te19 0.00021 0.00069 -0.00078
Te20 -0.00078 -0.00211 0.00160
Te21 0.00002 -0.00160 0.00020
Te22 0.00264 0.00179 -0.00189
Te23 -0.00114 0.00222 -0.00255
Te24 -0.00063 -0.00067 0.00171
Ta1 -0.17569 -0.00069 0.00019
Ta2 0.01307 0.01315 0.04124
Ta3 0.00397 -0.00561 -0.03907
Ta4 0.01269 -0.00122 0.00085
Ta5 0.01410 -0.00797 -0.03281
Ta6 0.00391 0.01341 0.04110

Ta1 moved by -0.01500 -0.00004 0.00001
N1 -0.03971 0.00263 -0.00198
N2 -0.00043 -0.00042 -0.00081
N3 -0.06061 0.01851 0.00059
N4 -0.00026 0.00046 -0.00051
Al1 -0.00060 -0.00108 0.00054
Al2 -0.00135 -0.00115 -0.00012
Al3 -0.00100 0.00070 0.00075
Al4 -0.00007 -0.00063 -0.00033
Al5 0.00048 -0.00004 -0.00161
Al6 -0.00103 -0.00154 0.00004
Al7 0.00137 -0.00090 0.00004
Al8 0.00056 0.00081 0.00065
Al9 0.00013 -0.00078 -0.00004
Al10 0.00033 0.00069 -0.00109
Te1 0.00048 0.00091 0.00091
Te2 -0.00085 -0.00353 0.00177
Te3 -0.00248 0.00050 -0.00063
Te4 0.00119 0.00119 0.00140
Te5 -0.00103 0.00058 0.00146
Te6 -0.01072 0.00035 -0.00027
Te7 0.00056 0.00089 -0.00137
Te8 0.00072 -0.00141 0.00414
Te9 -0.00489 -0.00153 0.00166
Te10 0.00159 0.00202 -0.00272
Te11 -0.00093 0.00452 -0.00147
Te12 0.00011 -0.00056 0.00052
Te13 -0.00150 0.00066 -0.00042
Te14 -0.00229 -0.00270 -0.00005
Te15 -0.00192 -0.01274 0.00112
Te16 -0.00057 -0.00127 0.00040
Te17 0.00003 -0.00028 -0.00041
Te18 -0.00251 0.00199 0.00088
Te19 0.00004 0.00068 -0.00063
Te20 -0.00107 -0.00129 0.00185
Te21 -0.00098 0.00183 0.00117
Te22 -0.00059 0.00142 0.00118
Te23 -0.00127 0.00252 -0.00259
Te24 -0.00112 -0.00077 0.00179
Ta1 0.17462 0.00213 -0.00001
Ta2 -0.01335 -0.01312 -0.04052
Ta3 -0.00282 0.00877 0.04128
Ta4 -0.00826 -0.00037 -0.00066
Ta5 -0.01311 0.00485 0.03560
Ta6 -0.00491 -0.01351 -0.04146

Ta1 moved by -0.00106 0.01496 0.00009
N1 -0.00332 0.00420 0.00028
N2 -0.00022 -0.00077 0.00003
N3 -0.01285 0.00351 -0.00181
N4 -0.00035 -0.00019 0.00063
Al1 -0.00029 0.00953 -0.00274
Al2 -0.00033 -0.00100 -0.00012
Al3 -0.00111 0.00172 0.00023
Al4 -0.00018 -0.00103 -0.00082
Al5 -0.00002 0.00014 -0.00195
Al6 0.00018 -0.00005 -0.00065
Al7 0.00036 -0.00056 -0.00024
Al8 0.00052 0.00169 0.00110
Al9 0.00012 -0.00093 -0.00057
Al10 0.00084 0.00092 -0.00134
Te1 0.00074 0.00035 -0.00033
Te2 0.00174 -0.00261 0.00019
Te3 -0.00079 0.00554 -0.00098
Te4 -0.00027 -0.00073 0.00153
Te5 0.00002 0.04266 0.02019
Te6 -0.00260 0.02529 0.03263
Te7 0.00049 0.00156 -0.00022
Te8 0.00176 -0.00087 0.00397
Te9 -0.00104 0.01150 -0.01008
Te10 -0.00016 -0.00086 -0.00532
Te11 -0.00125 0.00446 -0.00152
Te12 0.00018 -0.00055 0.00058
Te13 -0.00030 -0.00017 -0.00098
Te14 -0.00101 -0.00344 0.00030
Te15 0.00384 0.09627 -0.03022
Te16 0.00055 -0.00260 0.00367
Te17 -0.00031 -0.00034 -0.00046
Te18 -0.00335 0.00205 0.00404
Te19 0.00020 0.00080 -0.00051
Te20 -0.00154 -0.00112 0.00165
Te21 -0.00151 0.00013 0.00005
Te22 0.00158 0.00312 -0.01422
Te23 -0.00097 0.00212 -0.00267
Te24 -0.00088 -0.00076 0.00202
Ta1 0.01135 -0.19508 -0.01240
Ta2 0.01008 0.00221 0.01024
Ta3 0.00430 -0.00067 -0.00223
Ta4 0.00308 -0.00475 0.00152
Ta5 -0.00645 0.00301 0.01484
Ta6 -0.00082 -0.00371 -0.00730

Ta1 moved by 0.00106 -0.01496 -0.00009
N1 0.00478 -0.00326 -0.00231
N2 -0.00009 -0.00034 -0.00154
N3 0.01017 -0.00642 -0.00021
N4 -0.00026 0.00077 -0.00123
Al1 0.00025 -0.00953 0.00274
Al2 -0.00028 -0.00113 -0.00052
Al3 -0.00119 -0.00052 0.00091
Al4 0.00003 -0.00075 0.00043
Al5 0.00055 -0.00006 -0.00115
Al6 -0.00025 -0.00177 0.00005
Al7 0.00021 -0.00152 0.00031
Al8 0.00043 0.00000 0.00044
Al9 -0.00018 -0.00098 0.00060
Al10 0.00032 0.00052 -0.00083
Te1 0.00215 0.00166 0.00216
Te2 0.00086 -0.00242 0.00071
Te3 0.00136 -0.00168 -0.00106
Te4 0.00224 0.00161 0.00092
Te5 0.00120 -0.04299 -0.01924
Te6 0.00213 -0.02537 -0.03388
Te7 0.00022 0.00046 -0.00228
Te8 -0.00019 -0.00220 0.00298
Te9 0.00076 -0.01312 0.01184
Te10 0.00127 0.00352 -0.00040
Te11 -0.00070 0.00450 -0.00129
Te12 0.00015 -0.00059 0.00031
Te13 -0.00105 0.00163 0.00055
Te14 0.00094 -0.00358 0.00100
Te15 -0.00749 -0.09944 0.02840
Te16 -0.00041 -0.00035 -0.00168
Te17 0.00022 -0.00154 0.00118
Te18 -0.00007 0.00027 -0.00207
Te19 0.00004 0.00057 -0.00091
Te20 -0.00024 -0.00227 0.00185
Te21 0.00059 -0.00002 0.00110
Te22 0.00039 -0.00010 0.01444
Te23 -0.00144 0.00264 -0.00249
Te24 -0.00087 -0.00068 0.00148
Ta1 -0.01160 0.20300 0.00990
Ta2 -0.01169 -0.00292 -0.01129
Ta3 -0.00429 0.00401 0.00626
Ta4 0.00074 0.00329 -0.00143
Ta5 0.00888 -0.00666 -0.01336
Ta6 0.00138 0.00376 0.00860

Ta1 moved by -0.00104 -0.00186 0.01485
N1 -0.00678 0.00015 -0.00374
N2 -0.00004 -0.00009 -0.00048
N3 -0.00052 -0.00223 -0.00549
N4 -0.00036 0.00073 -0.00041
Al1 0.00036 -0.00594 -0.00755
Al2 -0.00052 -0.00119 -0.00089
Al3 -0.00138 0.00032 0.00046
Al4 -0.00003 -0.00123 -0.00003
Al5 -0.00014 -0.00025 -0.00172
Al6 -0.00032 -0.00164 0.00097
Al7 0.00052 -0.00180 0.00023
Al8 0.00044 0.00029 0.00070
Al9 0.00003 -0.00148 -0.00022
Al10 0.00095 0.00024 -0.00131
Te1 0.00231 0.00122 0.00119
Te2 -0.00046 -0.00228 0.00106
Te3 0.00003 0.00054 -0.00100
Te4 0.00133 0.00104 0.00240
Te5 0.00190 0.00823 0.02250
Te6 -0.00709 0.02353 0.05033
Te7 0.00044 0.00136 -0.00076
Te8 0.00042 -0.00176 0.00382
Te9 -0.00124 -0.00982 0.02966
Te10 0.00185 -0.00218 -0.00255
Te11 -0.00073 0.00460 -0.00129
Te12 0.00013 -0.00063 0.00043
Te13 -0.00142 0.00081 -0.00015
Te14 0.00088 -0.00296 0.00034
Te15 -0.00242 -0.04013 0.01156
Te16 0.00002 -0.00025 0.00207
Te17 0.00064 -0.00027 -0.00248
Te18 -0.00170 0.00357 -0.00332
Te19 0.00002 0.00055 -0.00108
Te20 -0.00100 -0.00185 0.00273
Te21 -0.00007 -0.00104 -0.00220
Te22 0.00104 -0.00786 0.06422
Te23 -0.00133 0.00281 -0.00259
Te24 -0.00098 -0.00057 0.00170
Ta1 0.01162 0.01715 -0.24956
Ta2 0.00105 0.00414 0.01443
Ta3 -0.00097 0.00672 0.02946
Ta4 0.00111 0.00463 0.00062
Ta5 -0.00629 0.00471 0.01960
Ta6 0.00869 0.00011 0.02833

Ta1 moved by 0.00104 0.00186 -0.01485
N1 0.00760 0.00088 0.00196
N2 -0.00028 -0.00103 -0.00099
N3 -0.00178 -0.00020 0.00344
N4 -0.00024 -0.00015 -0.00014
Al1 -0.00041 0.00581 0.00771
Al2 -0.00009 -0.00093 0.00032
Al3 -0.00091 0.00089 0.00066
Al4 -0.00013 -0.00056 -0.00037
Al5 0.00068 0.00033 -0.00140
Al6 0.00027 -0.00016 -0.00152
Al7 0.00005 -0.00024 -0.00016
Al8 0.00050 0.00141 0.00080
Al9 -0.00010 -0.00044 0.00024
Al10 0.00020 0.00120 -0.00088
Te1 0.00054 0.00077 0.00061
Te2 0.00309 -0.00271 -0.00019
Te3 0.00043 0.00339 -0.00103
Te4 0.00060 -0.00017 0.00001
Te5 -0.00067 -0.01016 -0.02243
Te6 0.00676 -0.02409 -0.05243
Te7 0.00027 0.00067 -0.00173
Te8 0.00115 -0.00131 0.00315
Te9 0.00096 0.00890 -0.02947
Te10 -0.00074 0.00484 -0.00319
Te11 -0.00123 0.00437 -0.00152
Te12 0.00019 -0.00051 0.00045
Te13 0.00009 0.00063 -0.00029
Te14 -0.00097 -0.00403 0.00091
Te15 -0.00014 0.04228 -0.01476
Te16 0.00011 -0.00278 -0.00010
Te17 -0.00066 -0.00168 0.00319
Te18 -0.00183 -0.00123 0.00532
Te19 0.00023 0.00082 -0.00034
Te20 -0.00081 -0.00157 0.00078
Te21 -0.00085 0.00110 0.00330
Te22 0.00093 0.00972 -0.06018
Te23 -0.00107 0.00195 -0.00257
Te24 -0.00076 -0.00088 0.00180
Ta1 -0.01283 -0.01325 0.24839
Ta2 -0.00188 -0.00432 -0.01487
Ta3 0.00132 -0.00355 -0.02655
Ta4 0.00308 -0.00625 -0.00051
Ta5 0.00784 -0.00781 -0.01767
Ta6 -0.00850 0.00004 -0.02774

Ta2 moved by 0.01500 0.00004 -0.00001
N1 0.02913 -0.00032 0.01308
N2 -0.00005 0.00016 -0.00040
N3 0.00491 -0.00653 -0.00806
N4 0.00054 -0.00080 -0.00059
Al1 -0.00279 -0.00381 0.00636
Al2 -0.00069 -0.00109 -0.00021
Al3 -0.00168 0.00032 0.00155
Al4 -0.00031 -0.00021 -0.00128
Al5 0.00052 -0.00023 -0.00172
Al6 0.00090 0.00238 -0.00691
Al7 0.00061 -0.00094 0.00041
Al8 -0.00163 0.00183 -0.00207
Al9 -0.00001 -0.00157 0.00055
Al10 0.00029 0.00024 -0.00060
Te1 0.00890 -0.00318 -0.00223
Te2 0.00116 -0.00231 0.00056
Te3 -0.00050 -0.00111 -0.00240
Te4 0.00120 0.00147 0.00148
Te5 0.02281 -0.00921 -0.00233
Te6 -0.00044 0.00303 -0.00068
Te7 0.00045 0.00111 -0.00118
Te8 0.00019 -0.00105 0.00483
Te9 -0.00087 -0.00226 0.00052
Te10 0.04411 -0.03062 0.01779
Te11 -0.00086 0.00453 -0.00099
Te12 0.00019 -0.00051 0.00052
Te13 -0.00009 0.00181 0.00114
Te14 -0.00063 -0.00321 -0.00006
Te15 -0.00139 0.00589 0.00944
Te16 -0.00200 -0.00183 0.00026
Te17 0.03413 0.03727 -0.00249
Te18 -0.00373 0.00184 -0.00068
Te19 0.00016 0.00098 -0.00040
Te20 -0.00187 -0.00396 0.00162
Te21 -0.00134 0.00178 0.00263
Te22 0.02099 -0.00164 -0.01188
Te23 -0.00098 0.00265 -0.00247
Te24 -0.00088 -0.00070 0.00169
Ta1 0.01241 0.01292 0.00373
Ta2 -0.20448 0.01583 -0.01467
Ta3 -0.00581 0.00039 -0.00060
Ta4 0.01352 -0.01769 -0.00788
Ta5 0.02313 -0.00199 0.00205
Ta6 0.01279 0.00035 0.00257

Ta2 moved by -0.01500 -0.00004 0.00001
N1 -0.02731 0.00182 -0.01434
N2 -0.00026 -0.00127 -0.00109
N3 -0.00833 0.00440 0.00562
N4 -0.00115 0.00139 0.00001
Al1 0.00269 0.00386 -0.00629
Al2 0.00010 -0.00103 -0.00041
Al3 -0.00061 0.00088 -0.00046
Al4 0.00016 -0.00160 0.00091
Al5 0.00001 0.00031 -0.00138
Al6 -0.00090 -0.00419 0.00623
Al7 -0.00005 -0.00112 -0.00032
Al8 0.00256 -0.00016 0.00361
Al9 -0.00006 -0.00035 -0.00053
Al10 0.00087 0.00121 -0.00156
Te1 -0.00595 0.00508 0.00392
Te2 0.00145 -0.00267 0.00030
Te3 0.00088 0.00500 0.00046
Te4 0.00079 -0.00061 0.00096
Te5 -0.02293 0.00728 0.00152
Te6 -0.00011 -0.00232 0.00057
Te7 0.00027 0.00093 -0.00131
Te8 0.00140 -0.00206 0.00206
Te9 0.00054 -0.00020 0.00215
Te10 -0.04183 0.03127 -0.02235
Te11 -0.00110 0.00444 -0.00182
Te12 0.00014 -0.00064 0.00034
Te13 -0.00122 -0.00034 -0.00153
Te14 0.00055 -0.00381 0.00133
Te15 -0.00088 -0.00279 -0.01337
Te16 0.00210 -0.00122 0.00172
Te17 -0.03316 -0.03749 0.00303
Te18 0.00009 0.00047 0.00256
Te19 0.00009 0.00040 -0.00101
Te20 0.00002 0.00055 0.00185
Te21 0.00040 -0.00167 -0.00143
Te22 -0.02051 0.00416 0.01210
Te23 -0.00143 0.00210 -0.00269
Te24 -0.00087 -0.00074 0.00179
Ta1 -0.01398 -0.01074 -0.00406
Ta2 0.20217 -0.01560 0.01330
Ta3 0.00640 0.00275 0.00431
Ta4 -0.00855 0.01573 0.00738
Ta5 -0.01996 -0.00132 -0.00093
Ta6 -0.01253 -0.00012 -0.00114

Ta2 moved by -0.00106 0.01496 0.00009
N1 -0.00658 0.02437 0.04726
N2 -0.00060 -0.00126 -0.00169
N3 -0.00282 0.00753 -0.00352
N4 -0.00011 -0.00032 -0.00079
Al1 0.00146 0.00268 -0.00324
Al2 -0.00123 -0.00078 0.00038
Al3 0.00385 0.00270 0.00230
Al4 0.00023 -0.00061 0.00041
Al5 0.00009 0.00056 -0.00065
Al6 -0.00162 0.00459 -0.00680
Al7 0.00125 -0.00103 0.00050
Al8 -0.00292 0.00357 0.00236
Al9 -0.00038 -0.00048 0.00080
Al10 0.00068 0.00152 -0.00025
Te1 -0.00161 0.00012 -0.00272
Te2 0.00047 -0.00229 0.00095
Te3 -0.00075 0.01011 0.00168
Te4 0.00083 -0.00251 0.00120
Te5 -0.01525 0.01904 -0.00341
Te6 -0.00218 0.00010 0.00125
Te7 0.00039 0.00078 -0.00154
Te8 0.00182 -0.00164 0.00256
Te9 -0.00172 -0.00023 0.00239
Te10 -0.04731 0.06247 -0.03745
Te11 -0.00137 0.00448 -0.00151
Te12 0.00032 -0.00084 -0.00016
Te13 -0.00032 0.00118 -0.00048
Te14 -0.00007 -0.00352 -0.00066
Te15 0.00138 0.00418 -0.00239
Te16 -0.00058 -0.00304 0.00216
Te17 0.04418 0.06904 -0.01131
Te18 -0.00160 0.00064 0.00357
Te19 0.00001 0.00015 -0.00106
Te20 -0.00254 -0.00115 0.00084
Te21 -0.00165 0.00243 0.00195
Te22 0.00676 0.01854 -0.00888
Te23 -0.00138 0.00197 -0.00307
Te24 -0.00117 -0.00079 0.00151
Ta1 0.01187 0.00375 0.00531
Ta2 0.02762 -0.23072 -0.01469
Ta3 0.00445 -0.00039 0.00639
Ta4 -0.00646 0.02107 0.00612
Ta5 -0.00422 -0.00894 0.00552
Ta6 -0.00125 -0.00701 0.00884

Ta2 moved by 0.00106 -0.01496 -0.00009
N1 0.00872 -0.02343 -0.05032
N2 0.00029 0.00016 0.00020
N3 -0.00095 -0.00913 0.00140
N4 -0.00049 0.00089 0.00020
Al1 -0.00161 -0.00261 0.00334
Al2 0.00061 -0.00131 -0.00096
Al3 -0.00607 -0.00147 -0.00113
Al4 -0.00037 -0.00118 -0.00079
Al5 0.00042 -0.00049 -0.00246
Al6 0.00158 -0.00626 0.00596
Al7 -0.00068 -0.00099 -0.00040
Al8 0.00378 -0.00182 -0.00080
Al9 0.00029 -0.00145 -0.00076
Al10 0.00049 -0.00007 -0.00189
Te1 0.00458 0.00174 0.00432
Te2 0.00219 -0.00272 -0.00013
Te3 0.00104 -0.00636 -0.00376
Te4 0.00124 0.00338 0.00130
Te5 0.01573 -0.02115 0.00252
Te6 0.00162 0.00083 -0.00135
Te7 0.00032 0.00126 -0.00095
Te8 -0.00021 -0.00146 0.00435
Te9 0.00144 -0.00225 0.00028
Te10 0.05104 -0.06212 0.03357
Te11 -0.00059 0.00450 -0.00131
Te12 0.00001 -0.00031 0.00101
Te13 -0.00109 0.00032 0.00006
Te14 -0.00004 -0.00349 0.00187
Te15 -0.00360 -0.00084 -0.00128
Te16 0.00065 -0.00002 -0.00019
Te17 -0.04197 -0.06824 0.01168
Te18 -0.00187 0.00164 -0.00171
Te19 0.00024 0.00121 -0.00036
Te20 0.00066 -0.00230 0.00257
Te21 0.00074 -0.00226 -0.00082
Te22 -0.00534 -0.01572 0.00878
Te23 -0.00103 0.00278 -0.00209
Te24 -0.00059 -0.00065 0.00196
Ta1 -0.01292 -0.00165 -0.00558
Ta2 -0.03355 0.22991 0.01461
Ta3 -0.00440 0.00380 -0.00249
Ta4 0.01117 -0.02291 -0.00671
Ta5 0.00683 0.00523 -0.00431
Ta6 0.00166 0.00704 -0.00744

Ta2 moved by -0.00104 -0.00186 0.01485
N1 0.01238 0.01758 0.14170
N2 -0.00240 -0.00339 -0.00231
N3 -0.00691 -0.00003 -0.00198
N4 0.00211 -0.00377 -0.00195
Al1 0.00195 -0.00183 0.00108
Al2 -0.00034 -0.00028 -0.00011
Al3 0.00936 0.00215 0.00380
Al4 -0.00003 0.00104 -0.00151
Al5 0.00023 0.00035 0.00023
Al6 -0.00219 -0.00520 0.00088
Al7 0.00028 -0.00025 0.00038
Al8 -0.00911 0.00656 -0.00114
Al9 0.00033 0.00119 -0.00179
Al10 0.00030 0.00109 0.00102
Te1 0.00345 -0.00335 0.00123
Te2 0.00080 -0.00369 -0.00065
Te3 -0.00123 0.00103 -0.00153
Te4 0.00135 0.00165 0.00061
Te5 -0.00259 -0.00986 0.00586
Te6 -0.00388 -0.00191 0.00175
Te7 0.00026 0.00049 -0.00188
Te8 0.00175 -0.00265 0.00473
Te9 -0.00111 -0.00015 0.00063
Te10 0.02872 -0.03749 0.02425
Te11 -0.00145 0.00448 -0.00150
Te12 0.00018 -0.00146 0.00039
Te13 -0.00021 0.00081 0.00258
Te14 0.00041 -0.00410 0.00038
Te15 0.00082 -0.00262 -0.00831
Te16 -0.00008 -0.00136 0.00249
Te17 -0.01119 -0.02727 0.00824
Te18 -0.00114 -0.00101 0.00168
Te19 0.00012 0.00008 -0.00090
Te20 -0.00082 -0.00237 0.00235
Te21 -0.00081 0.00114 0.00058
Te22 -0.01261 -0.00554 0.00770
Te23 -0.00116 0.00206 -0.00310
Te24 -0.00076 -0.00112 0.00152
Ta1 0.03696 0.01321 0.01775
Ta2 -0.00266 0.01641 -0.26386
Ta3 0.00128 0.01430 0.03442
Ta4 -0.03479 0.02817 0.01854
Ta5 -0.00344 0.00627 0.00260
Ta6 -0.00214 0.00066 0.00315

Ta2 moved by 0.00104 0.00186 -0.01485
N1 -0.01132 -0.02163 -0.15632
N2 0.00207 0.00226 0.00077
N3 0.00329 -0.00181 -0.00031
N4 -0.00271 0.00433 0.00133
Al1 -0.00209 0.00190 -0.00100
Al2 -0.00028 -0.00182 -0.00047
Al3 -0.01150 -0.00093 -0.00248
Al4 -0.00012 -0.00282 0.00112
Al5 0.00027 -0.00028 -0.00331
Al6 0.00222 0.00338 -0.00147
Al7 0.00030 -0.00178 -0.00027
Al8 0.00987 -0.00476 0.00276
Al9 -0.00040 -0.00309 0.00180
Al10 0.00088 0.00037 -0.00315
Te1 -0.00052 0.00563 0.00132
Te2 0.00184 -0.00136 0.00154
Te3 0.00162 0.00272 -0.00049
Te4 0.00064 -0.00079 0.00186
Te5 0.00379 0.00707 -0.00648
Te6 0.00334 0.00280 -0.00177
Te7 0.00045 0.00155 -0.00061
Te8 -0.00012 -0.00045 0.00219
Te9 0.00084 -0.00234 0.00204
Te10 -0.02677 0.03922 -0.02966
Te11 -0.00050 0.00448 -0.00130
Te12 0.00015 0.00031 0.00047
Te13 -0.00116 0.00070 -0.00300
Te14 -0.00050 -0.00292 0.00083
Te15 -0.00310 0.00586 0.00453
Te16 0.00019 -0.00169 -0.00055
Te17 0.01121 0.02565 -0.00743
Te18 -0.00226 0.00331 0.00026
Te19 0.00012 0.00127 -0.00054
Te20 -0.00106 -0.00104 0.00111
Te21 -0.00011 -0.00101 0.00056
Te22 0.01443 0.00857 -0.00791
Te23 -0.00126 0.00268 -0.00206
Te24 -0.00099 -0.00033 0.00195
Ta1 -0.03880 -0.01117 -0.01864
Ta2 0.00114 -0.01027 0.27670
Ta3 -0.00116 -0.01106 -0.03140
Ta4 0.03955 -0.03002 -0.01935
Ta5 0.00591 -0.01006 -0.00149
Ta6 0.00260 -0.00066 -0.00165

Ta3 moved by 0.01500 0.00004 -0.00001
N1 0.02555 -0.00816 -0.01437
N2 -0.00027 -0.00055 -0.00111
N3 0.00826 -0.00732 0.01050
N4 -0.00013 0.00014 -0.00066
Al1 -0.00319 -0.00557 -0.00505
Al2 -0.00331 -0.00316 0.00190
Al3 -0.00193 0.00093 0.00101
Al4 0.00037 -0.00083 -0.00034
Al5 0.00148 0.00030 -0.00152
Al6 0.00169 0.00340 0.00345
Al7 0.00116 0.00030 -0.00201
Al8 0.00097 0.00128 0.00078
Al9 -0.00063 -0.00122 0.00009
Al10 -0.00067 0.00061 -0.00087
Te1 0.00266 0.00125 0.00165
Te2 0.00821 -0.00504 0.00746
Te3 -0.00085 -0.00199 -0.00180
Te4 0.00164 0.00204 0.00230
Te5 0.00137 -0.00291 0.00100
Te6 0.02436 0.01563 0.00940
Te7 0.00043 0.00072 -0.00219
Te8 0.00091 -0.00197 0.00353
Te9 0.02091 -0.01126 0.00740
Te10 -0.00235 0.00053 0.00137
Te11 -0.00080 0.00424 -0.00148
Te12 0.00097 0.00013 0.00077
Te13 -0.00038 -0.00002 -0.00061
Te14 -0.00080 -0.00396 -0.00209
Te15 0.00131 0.00356 -0.01556
Te16 -0.00216 -0.00185 0.00137
Te17 -0.00174 -0.00068 -0.00029
Te18 0.03885 -0.04225 -0.00624
Te19 0.00006 0.00074 -0.00077
Te20 -0.00056 -0.00125 0.00216
Te21 0.02164 0.02435 -0.01081
Te22 0.00165 0.00320 -0.00085
Te23 -0.00119 0.00274 -0.00296
Te24 -0.00070 -0.00134 0.00124
Ta1 0.00238 0.00578 -0.00059
Ta2 -0.00625 0.00377 0.00106
Ta3 -0.20193 0.02865 0.00072
Ta4 0.01933 -0.00156 0.00980
Ta5 0.01334 0.00251 -0.00176
Ta6 0.03033 -0.00395 0.00495

Ta3 moved by -0.01500 -0.00004 0.00001
N1 -0.02418 0.00907 0.01139
N2 -0.00004 -0.00062 -0.00039
N3 -0.01159 0.00531 -0.01218
N4 -0.00049 0.00044 0.00014
Al1 0.00312 0.00566 0.00511
Al2 0.00262 0.00099 -0.00261
Al3 -0.00041 0.00031 0.00017
Al4 -0.00053 -0.00097 -0.00011
Al5 -0.00095 -0.00023 -0.00157
Al6 -0.00179 -0.00522 -0.00402
Al7 -0.00048 -0.00248 0.00207
Al8 0.00001 0.00047 0.00073
Al9 0.00058 -0.00068 -0.00015
Al10 0.00184 0.00086 -0.00131
Te1 0.00022 0.00075 0.00010
Te2 -0.00567 -0.00001 -0.00608
Te3 0.00122 0.00589 -0.00012
Te4 0.00033 -0.00127 0.00012
Te5 -0.00020 0.00011 -0.00161
Te6 -0.02737 -0.01665 -0.00956
Te7 0.00029 0.00132 -0.00030
Te8 0.00071 -0.00112 0.00344
Te9 -0.02261 0.01009 -0.00505
Te10 0.00330 0.00221 -0.00716
Te11 -0.00114 0.00473 -0.00132
Te12 -0.00064 -0.00128 0.00011
Te13 -0.00085 0.00135 0.00007
Te14 0.00075 -0.00298 0.00333
Te15 -0.00369 -0.00053 0.01195
Te16 0.00231 -0.00114 0.00061
Te17 0.00161 -0.00122 0.00091
Te18 -0.04058 0.04229 0.00806
Te19 0.00018 0.00064 -0.00064
Te20 -0.00131 -0.00210 0.00136
Te21 -0.02163 -0.02291 0.01161
Te22 0.00048 -0.00031 0.00055
Te23 -0.00123 0.00201 -0.00219
Te24 -0.00107 -0.00009 0.00229
Ta1 -0.00438 -0.00330 0.00013
Ta2 0.00599 -0.00422 -0.00161
Ta3 0.20252 -0.02292 0.00278
Ta4 -0.01408 -0.00041 -0.00865
Ta5 -0.01174 -0.00599 0.00291
Ta6 -0.02941 0.00418 -0.00330

Ta3 moved by -0.00106 0.01496 0.00009
N1 -0.01297 0.02037 0.01611
N2 -0.00026 -0.00091 -0.00106
N3 0.00274 0.00002 -0.00118
N4 -0.00021 -0.00009 -0.00038
Al1 0.00136 0.00348 0.00090
Al2 -0.00024 0.00022 0.00134
Al3 -0.00034 0.00113 0.00046
Al4 -0.00006 -0.00094 -0.00039
Al5 0.00023 0.00027 -0.00147
Al6 -0.00072 0.00627 0.00184
Al7 0.00087 -0.00074 0.00177
Al8 -0.00017 0.00145 0.00041
Al9 -0.00004 -0.00106 0.00000
Al10 0.00063 0.00127 -0.00079
Te1 0.00116 0.00010 -0.00068
Te2 -0.00259 0.00141 -0.00861
Te3 -0.00093 0.00369 -0.00006
Te4 0.00076 -0.00352 0.00071
Te5 0.00028 -0.00100 -0.00099
Te6 0.02110 0.03187 0.00528
Te7 0.00027 0.00099 -0.00178
Te8 0.00099 -0.00138 0.00342
Te9 -0.01720 0.01952 -0.00159
Te10 0.00087 0.00131 -0.00329
Te11 -0.00137 0.00434 -0.00131
Te12 0.00052 -0.00070 0.00074
Te13 -0.00064 0.00098 0.00005
Te14 0.00019 -0.00293 -0.00002
Te15 0.00174 0.00425 -0.00716
Te16 -0.00031 -0.00202 0.00173
Te17 0.00044 0.00034 -0.00020
Te18 -0.05125 0.07902 0.01646
Te19 0.00018 0.00053 -0.00084
Te20 -0.00103 -0.00145 0.00153
Te21 0.02913 0.05669 -0.01854
Te22 0.00239 0.00325 -0.00087
Te23 -0.00103 0.00142 -0.00233
Te24 -0.00118 -0.00049 0.00213
Ta1 -0.00815 -0.00215 0.00427
Ta2 -0.00146 -0.00279 0.01202
Ta3 0.03872 -0.21200 -0.00291
Ta4 0.00978 0.01101 -0.00802
Ta5 -0.00280 -0.00896 -0.00036
Ta6 -0.00940 -0.01208 -0.00634

Ta3 moved by 0.00106 -0.01496 -0.00009
N1 0.01487 -0.02006 -0.01895
N2 -0.00005 -0.00017 -0.00036
N3 -0.00649 -0.00160 -0.00117
N4 -0.00040 0.00070 -0.00013
Al1 -0.00148 -0.00341 -0.00087
Al2 -0.00044 -0.00240 -0.00197
Al3 -0.00193 0.00006 0.00058
Al4 -0.00009 -0.00089 -0.00003
Al5 0.00031 -0.00019 -0.00168
Al6 0.00064 -0.00797 -0.00228
Al7 -0.00022 -0.00136 -0.00175
Al8 0.00109 0.00020 0.00108
Al9 -0.00002 -0.00089 -0.00002
Al10 0.00054 0.00018 -0.00141
Te1 0.00176 0.00192 0.00251
Te2 0.00527 -0.00654 0.00989
Te3 0.00138 0.00032 -0.00195
Te4 0.00122 0.00427 0.00169
Te5 0.00094 -0.00189 0.00043
Te6 -0.02252 -0.03153 -0.00540
Te7 0.00044 0.00106 -0.00070
Te8 0.00059 -0.00168 0.00353
Te9 0.01596 -0.02101 0.00417
Te10 0.00031 0.00143 -0.00247
Te11 -0.00058 0.00462 -0.00147
Te12 -0.00018 -0.00042 0.00016
Te13 -0.00074 0.00054 -0.00040
Te14 -0.00031 -0.00405 0.00128
Te15 -0.00405 -0.00094 0.00340
Te16 0.00035 -0.00102 0.00023
Te17 -0.00048 -0.00217 0.00091
Te18 0.05087 -0.07968 -0.01495
Te19 0.00006 0.00085 -0.00056
Te20 -0.00080 -0.00191 0.00200
Te21 -0.02818 -0.05467 0.01870
Te22 -0.00040 0.00000 0.00070
Te23 -0.00139 0.00334 -0.00282
Te24 -0.00058 -0.00094 0.00139
Ta1 0.00711 0.00432 -0.00468
Ta2 0.00004 0.00222 -0.01301
Ta3 -0.04245 0.21681 0.00819
Ta4 -0.00511 -0.01278 0.00862
Ta5 0.00488 0.00515 0.00166
Ta6 0.01022 0.01220 0.00791

Ta3 moved by -0.00104 -0.00186 0.01485
N1 -0.01134 0.03083 0.15295
N2 0.00007 -0.00116 -0.00172
N3 0.00187 -0.00483 -0.00177
N4 -0.00038 -0.00022 -0.00177
Al1 -0.00240 -0.00074 -0.00045
Al2 0.00818 0.00329 0.00095
Al3 -0.00154 0.00099 0.00215
Al4 -0.00011 0.00054 0.00152
Al5 -0.00003 -0.00042 -0.00061
Al6 0.00296 -0.00189 -0.00400
Al7 -0.00771 0.00334 0.00289
Al8 0.00096 0.00121 0.00171
Al9 -0.00026 0.00095 0.00121
Al10 0.00082 0.00043 -0.00030
Te1 0.00202 0.00125 -0.00038
Te2 0.00016 -0.00969 0.00341
Te3 -0.00048 0.00058 -0.00030
Te4 0.00100 0.00161 0.00179
Te5 0.00209 -0.00327 0.00063
Te6 0.00381 -0.00283 0.00385
Te7 -0.00068 0.00032 -0.00204
Te8 0.00052 -0.00149 0.00256
Te9 0.01054 -0.00183 0.00703
Te10 -0.00052 0.00390 -0.00176
Te11 -0.00127 0.00440 -0.00197
Te12 -0.00199 -0.00227 -0.00159
Te13 -0.00159 0.00067 -0.00069
Te14 -0.00102 -0.00341 0.00207
Te15 -0.00148 0.00317 -0.00228
Te16 -0.00030 0.00003 0.00193
Te17 0.00052 -0.00342 0.00217
Te18 0.00241 0.00700 0.00489
Te19 0.00100 -0.00036 -0.00204
Te20 -0.00095 -0.00314 0.00035
Te21 -0.01646 -0.02446 0.01582
Te22 0.00286 0.00358 0.00181
Te23 -0.00081 0.00189 -0.00251
Te24 0.00053 -0.00191 -0.00003
Ta1 -0.04017 -0.00598 0.02412
Ta2 -0.00251 0.00403 0.03167
Ta3 0.01002 0.02116 -0.28705
Ta4 0.03882 -0.02672 0.04130
Ta5 0.00311 0.00453 0.00609
Ta6 -0.00028 0.00037 -0.00156

Ta3 moved by 0.00104 0.00186 -0.01485
N1 0.01234 -0.02788 -0.13971
N2 -0.00037 0.00005 0.00028
N3 -0.00543 0.00307 -0.00050
N4 -0.00024 0.00080 0.00124
Al1 0.00230 0.00079 0.00049
Al2 -0.00887 -0.00543 -0.00168
Al3 -0.00077 0.00022 -0.00108
Al4 -0.00004 -0.00234 -0.00192
Al5 0.00054 0.00052 -0.00254
Al6 -0.00296 0.00021 0.00341
Al7 0.00832 -0.00543 -0.00293
Al8 -0.00001 0.00047 -0.00019
Al9 0.00018 -0.00286 -0.00121
Al10 0.00035 0.00104 -0.00189
Te1 0.00092 0.00078 0.00226
Te2 0.00239 0.00453 -0.00389
Te3 0.00087 0.00326 -0.00172
Te4 0.00095 -0.00074 0.00066
Te5 -0.00083 0.00033 -0.00120
Te6 -0.00444 0.00369 -0.00383
Te7 0.00141 0.00174 -0.00041
Te8 0.00107 -0.00159 0.00437
Te9 -0.01089 -0.00055 -0.00428
Te10 0.00163 -0.00120 -0.00395
Te11 -0.00069 0.00457 -0.00081
Te12 0.00231 0.00112 0.00246
Te13 0.00022 0.00082 0.00030
Te14 0.00101 -0.00357 -0.00078
Te15 -0.00077 0.00015 -0.00165
Te16 0.00039 -0.00311 0.00007
Te17 -0.00057 0.00150 -0.00148
Te18 -0.00595 -0.00471 -0.00301
Te19 -0.00076 0.00175 0.00066
Te20 -0.00090 -0.00026 0.00313
Te21 0.01580 0.02497 -0.01444
Te22 -0.00084 -0.00036 -0.00201
Te23 -0.00160 0.00285 -0.00264
Te24 -0.00227 0.00046 0.00352
Ta1 0.03797 0.00826 -0.02351
Ta2 0.00120 -0.00407 -0.03156
Ta3 -0.00918 -0.02007 0.27321
Ta4 -0.03353 0.02464 -0.03917
Ta5 -0.00099 -0.00821 -0.00474
Ta6 0.00069 -0.00020 0.00271

Ta4 moved by 0.01500 0.00004 -0.00001
N1 0.09575 -0.05561 0.00785
N2 -0.00030 -0.00062 -0.00060
N3 0.07892 0.06761 -0.01322
N4 0.00002 0.00022 -0.00022
Al1 0.00262 0.00046 0.00059
Al2 -0.00111 -0.00099 -0.00028
Al3 -0.00028 0.00058 0.00035
Al4 0.00007 -0.00086 -0.00044
Al5 0.00030 0.00004 -0.00162
Al6 -0.00212 -0.00099 0.00037
Al7 0.00104 -0.00078 -0.00021
Al8 -0.00100 0.00080 0.00061
Al9 -0.00029 -0.00075 -0.00012
Al10 0.00059 0.00086 -0.00117
Te1 0.00233 0.00007 0.00184
Te2 0.00220 -0.00312 -0.00056
Te3 0.00570 0.00766 -0.00267
Te4 0.00270 0.00269 0.00305
Te5 0.00284 -0.00171 -0.00054
Te6 0.00036 0.00127 -0.00171
Te7 0.00042 0.00103 -0.00114
Te8 0.00222 -0.00135 0.00375
Te9 0.00296 -0.00224 0.00172
Te10 0.00631 -0.00269 -0.00436
Te11 -0.00083 0.00445 -0.00136
Te12 0.00027 -0.00060 0.00056
Te13 0.00028 0.00161 -0.00030
Te14 0.00055 -0.00273 0.00096
Te15 -0.01250 0.00212 -0.00195
Te16 0.00043 -0.00176 0.00069
Te17 -0.00133 -0.00053 0.00018
Te18 0.00439 -0.00090 -0.00121
Te19 -0.00010 0.00080 -0.00068
Te20 -0.00265 -0.00206 -0.00014
Te21 -0.00289 -0.00008 0.00049
Te22 0.00171 0.00408 0.00292
Te23 -0.00122 0.00228 -0.00252
Te24 -0.00091 -0.00075 0.00189
Ta1 0.00965 0.00307 -0.00016
Ta2 0.00987 -0.00770 -0.03771
Ta3 0.01626 0.01029 0.04004
Ta4 -0.25204 -0.03115 0.00913
Ta5 0.01707 0.01028 0.03111
Ta6 0.01173 -0.00228 -0.03322

Ta4 moved by -0.01500 -0.00004 0.00001
N1 -0.09981 0.06160 -0.01075
N2 0.00000 -0.00046 -0.00086
N3 -0.07902 -0.06532 0.01014
N4 -0.00063 0.00038 -0.00033
Al1 -0.00271 -0.00045 -0.00053
Al2 0.00050 -0.00112 -0.00032
Al3 -0.00202 0.00062 0.00075
Al4 -0.00022 -0.00093 0.00006
Al5 0.00023 0.00003 -0.00152
Al6 0.00208 -0.00086 -0.00100
Al7 -0.00047 -0.00123 0.00028
Al8 0.00195 0.00087 0.00092
Al9 0.00021 -0.00116 0.00014
Al10 0.00056 0.00057 -0.00101
Te1 0.00061 0.00199 0.00002
Te2 0.00047 -0.00190 0.00141
Te3 -0.00556 -0.00445 0.00073
Te4 -0.00069 -0.00181 -0.00054
Te5 -0.00162 -0.00120 0.00001
Te6 -0.00088 -0.00035 0.00154
Te7 0.00029 0.00101 -0.00134
Te8 -0.00064 -0.00174 0.00315
Te9 -0.00325 -0.00023 0.00088
Te10 -0.00531 0.00519 -0.00175
Te11 -0.00113 0.00453 -0.00144
Te12 0.00006 -0.00055 0.00031
Te13 -0.00171 -0.00011 -0.00008
Te14 -0.00068 -0.00429 0.00028
Te15 0.00980 0.00132 -0.00196
Te16 -0.00034 -0.00134 0.00131
Te17 0.00124 -0.00135 0.00047
Te18 -0.00792 0.00319 0.00353
Te19 0.00035 0.00059 -0.00071
Te20 0.00080 -0.00133 0.00362
Te21 0.00194 0.00019 0.00068
Te22 0.00030 -0.00075 -0.00300
Te23 -0.00119 0.00248 -0.00262
Te24 -0.00084 -0.00069 0.00159
Ta1 -0.01128 -0.00074 -0.00014
Ta2 -0.01213 0.00786 0.03767
Ta3 -0.01712 -0.00663 -0.03733
Ta4 0.26036 0.01898 -0.00674
Ta5 -0.01413 -0.01320 -0.02928
Ta6 -0.01049 0.00280 0.03374

Ta4 moved by -0.00106 0.01496 0.00009
N1 -0.05790 0.04773 -0.01263
N2 -0.00047 -0.00056 0.00052
N3 0.03728 0.04421 -0.01229
N4 -0.00003 0.00025 0.00149
Al1 -0.00208 -0.00079 0.00052
Al2 -0.00009 -0.00086 -0.00087
Al3 -0.00119 0.00042 0.00019
Al4 -0.00032 -0.00124 -0.00155
Al5 0.00122 -0.00032 -0.00227
Al6 0.00154 -0.00091 0.00042
Al7 0.00022 -0.00013 -0.00026
Al8 0.00095 0.00141 -0.00011
Al9 0.00015 -0.00118 -0.00117
Al10 -0.00054 0.00050 -0.00195
Te1 0.00212 0.00162 0.00022
Te2 0.00141 -0.00222 0.00094
Te3 0.01752 0.05710 -0.02090
Te4 0.00328 0.00715 0.00838
Te5 0.00110 -0.00104 -0.00128
Te6 -0.00166 -0.00274 0.00141
Te7 0.00035 0.00105 -0.00107
Te8 0.00233 -0.00195 0.00449
Te9 -0.00036 -0.00170 0.00087
Te10 -0.00266 0.00380 -0.01201
Te11 -0.00109 0.00457 -0.00099
Te12 0.00018 -0.00050 0.00103
Te13 -0.00202 0.00125 -0.00057
Te14 0.00017 -0.00311 0.00118
Te15 0.00881 0.01079 -0.00414
Te16 0.00015 -0.00216 0.00132
Te17 -0.00186 0.00784 0.00311
Te18 -0.00250 0.02256 0.02794
Te19 0.00061 0.00189 0.00051
Te20 -0.00193 0.00004 0.00095
Te21 -0.00161 0.00200 -0.00444
Te22 0.00127 0.00185 0.00005
Te23 -0.00107 0.00250 -0.00249
Te24 -0.00081 -0.00067 0.00212
Ta1 -0.00181 -0.00293 0.00483
Ta2 -0.01871 0.02135 0.03350
Ta3 -0.00176 0.01304 -0.02529
Ta4 -0.00292 -0.25890 0.00169
Ta5 0.02356 0.02402 0.03572
Ta6 0.00113 0.00495 -0.02716

Ta4 moved by 0.00106 -0.01496 -0.00009
N1 0.05656 -0.04516 0.01025
N2 0.00017 -0.00052 -0.00200
N3 -0.03812 -0.04445 0.00962
N4 -0.00059 0.00035 -0.00209
Al1 0.00209 0.00081 -0.00049
Al2 -0.00052 -0.00126 0.00026
Al3 -0.00109 0.00075 0.00091
Al4 0.00018 -0.00056 0.00118
Al5 -0.00072 0.00040 -0.00084
Al6 -0.00162 -0.00084 -0.00108
Al7 0.00034 -0.00195 0.00035
Al8 -0.00002 0.00022 0.00165
Al9 -0.00023 -0.00075 0.00123
Al10 0.00172 0.00094 -0.00022
Te1 0.00080 0.00041 0.00164
Te2 0.00124 -0.00280 -0.00008
Te3 -0.01843 -0.05663 0.01991
Te4 -0.00142 -0.00664 -0.00608
Te5 0.00011 -0.00180 0.00075
Te6 0.00114 0.00367 -0.00146
Te7 0.00036 0.00099 -0.00140
Te8 -0.00078 -0.00112 0.00242
Te9 0.00004 -0.00084 0.00171
Te10 0.00385 -0.00108 0.00624
Te11 -0.00085 0.00440 -0.00181
Te12 0.00014 -0.00064 -0.00017
Te13 0.00063 0.00026 0.00022
Te14 -0.00027 -0.00391 0.00008
Te15 -0.01125 -0.00765 0.00031
Te16 -0.00007 -0.00095 0.00066
Te17 0.00181 -0.00970 -0.00232
Te18 -0.00101 -0.02066 -0.02681
Te19 -0.00038 -0.00053 -0.00193
Te20 0.00014 -0.00347 0.00256
Te21 0.00067 -0.00196 0.00552
Te22 0.00066 0.00133 -0.00026
Te23 -0.00134 0.00225 -0.00266
Te24 -0.00094 -0.00077 0.00136
Ta1 0.00048 0.00548 -0.00507
Ta2 0.01637 -0.02108 -0.03352
Ta3 0.00171 -0.00966 0.02855
Ta4 0.00944 0.25670 -0.00171
Ta5 -0.02053 -0.02683 -0.03360
Ta6 -0.00048 -0.00476 0.02823

Ta4 moved by -0.00104 -0.00186 0.01485
N1 0.01224 -0.00786 -0.01182
N2 -0.00033 -0.00021 0.00061
N3 -0.02206 -0.02286 -0.01190
N4 -0.00012 0.00108 0.00162
Al1 0.00014 0.00062 0.00274
Al2 0.00000 -0.00232 -0.00126
Al3 -0.00050 -0.00069 -0.00162
Al4 0.00003 -0.00158 -0.00069
Al5 0.00060 -0.00015 -0.00243
Al6 -0.00026 -0.00072 0.00208
Al7 -0.00008 -0.00206 -0.00167
Al8 -0.00029 -0.00093 -0.00059
Al9 -0.00005 -0.00148 -0.00065
Al10 0.00020 0.00072 -0.00231
Te1 0.00130 0.00107 0.00102
Te2 0.00155 -0.00144 0.00049
Te3 -0.00597 -0.02788 0.02600
Te4 -0.00023 0.00019 -0.00443
Te5 0.00073 0.00137 -0.00377
Te6 0.00150 0.00634 -0.00216
Te7 0.00037 0.00126 -0.00092
Te8 0.00070 -0.00051 0.00350
Te9 0.00015 -0.00585 -0.00134
Te10 0.00099 -0.00029 0.07391
Te11 -0.00092 0.00450 -0.00061
Te12 0.00007 -0.00007 0.00106
Te13 -0.00060 0.00121 0.00126
Te14 -0.00047 -0.00287 0.00078
Te15 -0.00475 0.00011 0.00695
Te16 0.00010 -0.00087 -0.00017
Te17 0.00030 0.00173 -0.00069
Te18 -0.00700 0.02577 0.06286
Te19 0.00029 0.00143 0.00048
Te20 -0.00148 -0.00123 0.00307
Te21 -0.00021 -0.00423 0.00378
Te22 0.00112 -0.00130 -0.00098
Te23 -0.00131 0.00246 -0.00214
Te24 -0.00095 -0.00044 0.00295
Ta1 -0.00055 0.00302 0.00000
Ta2 -0.00718 0.00375 0.01781
Ta3 0.00758 -0.00794 0.04141
Ta4 0.03021 0.03769 -0.27795
Ta5 0.01059 0.00914 0.02434
Ta6 -0.01545 -0.00766 0.05135

Ta4 moved by 0.00104 0.00186 -0.01485
N1 -0.00966 0.00846 0.00990
N2 0.00003 -0.00089 -0.00208
N3 0.01822 0.02039 0.00989
N4 -0.00050 -0.00050 -0.00218
Al1 -0.00019 -0.00062 -0.00268
Al2 -0.00061 0.00024 0.00063
Al3 -0.00180 0.00188 0.00272
Al4 -0.00016 -0.00022 0.00030
Al5 -0.00012 0.00022 -0.00070
Al6 0.00025 -0.00100 -0.00267
Al7 0.00065 0.00001 0.00174
Al8 0.00123 0.00263 0.00213
Al9 -0.00004 -0.00043 0.00067
Al10 0.00101 0.00073 0.00012
Te1 0.00162 0.00093 0.00083
Te2 0.00107 -0.00359 0.00031
Te3 0.00616 0.03058 -0.02766
Te4 0.00217 0.00078 0.00691
Te5 0.00049 -0.00424 0.00319
Te6 -0.00199 -0.00542 0.00210
Te7 0.00034 0.00079 -0.00155
Te8 0.00095 -0.00257 0.00341
Te9 -0.00046 0.00350 0.00398
Te10 0.00016 0.00277 -0.07463
Te11 -0.00102 0.00446 -0.00219
Te12 0.00026 -0.00108 -0.00019
Te13 -0.00078 0.00026 -0.00165
Te14 0.00038 -0.00418 0.00044
Te15 0.00259 0.00313 -0.01063
Te16 -0.00002 -0.00219 0.00215
Te17 -0.00030 -0.00382 0.00145
Te18 0.00359 -0.02542 -0.06425
Te19 -0.00005 -0.00010 -0.00193
Te20 -0.00047 -0.00218 0.00039
Te21 -0.00074 0.00428 -0.00264
Te22 0.00083 0.00451 0.00073
Te23 -0.00111 0.00229 -0.00301
Te24 -0.00081 -0.00100 0.00054
Ta1 -0.00070 -0.00074 -0.00037
Ta2 0.00531 -0.00363 -0.01804
Ta3 -0.00861 0.01190 -0.03909
Ta4 -0.02671 -0.03792 0.27753
Ta5 -0.00790 -0.01178 -0.02195
Ta6 0.01745 0.00875 -0.05198

Ta5 moved by 0.01500 0.00004 -0.00001
N1 0.00588 0.00962 0.00335
N2 0.00012 -0.00135 -0.00108
N3 0.02967 0.00364 -0.02430
N4 0.00010 0.00129 -0.00008
Al1 -0.00251 0.00245 -0.00571
Al2 -0.00025 -0.00090 -0.00048
Al3 -0.00201 0.00101 -0.00055
Al4 0.00023 -0.00139 0.00060
Al5 0.00012 0.00029 -0.00143
Al6 -0.00044 -0.00504 0.00684
Al7 0.00033 -0.00105 -0.00021
Al8 -0.00075 -0.00040 0.00331
Al9 0.00006 -0.00032 -0.00093
Al10 0.00074 0.00091 -0.00154
Te1 0.00210 -0.00028 -0.00038
Te2 0.00053 -0.00272 0.00132
Te3 0.00098 0.00164 -0.00018
Te4 -0.00020 0.00131 0.00174
Te5 0.02827 0.01120 0.00095
Te6 -0.00250 -0.00311 0.00170
Te7 0.00033 0.00093 -0.00143
Te8 0.00116 -0.00179 0.00236
Te9 0.00026 0.00150 0.00137
Te10 0.03485 0.03031 -0.02027
Te11 -0.00066 0.00448 -0.00262
Te12 0.00021 -0.00066 0.00037
Te13 0.00656 0.00765 0.00499
Te14 0.00011 -0.00379 0.00057
Te15 -0.00269 -0.00246 -0.01063
Te16 0.00151 -0.00162 0.00135
Te17 0.03081 -0.03416 0.00080
Te18 -0.00390 0.00221 0.00210
Te19 0.00019 0.00041 -0.00086
Te20 -0.00066 0.00034 0.00254
Te21 0.00003 -0.00093 -0.00166
Te22 0.02624 -0.00045 0.01098
Te23 -0.00113 0.00225 -0.00207
Te24 -0.00090 -0.00076 0.00176
Ta1 0.01297 -0.00549 -0.00715
Ta2 0.02040 -0.00431 -0.00427
Ta3 0.01286 -0.00132 0.00453
Ta4 0.01725 0.02215 0.01305
Ta5 -0.20640 -0.03149 0.01546
Ta6 -0.00989 0.00022 0.00581

Ta5 moved by -0.01500 -0.00004 0.00001
N1 -0.00400 -0.00842 -0.00572
N2 -0.00042 0.00024 -0.00041
N3 -0.03309 -0.00533 0.02259
N4 -0.00071 -0.00070 -0.00049
Al1 0.00247 -0.00244 0.00577
Al2 -0.00038 -0.00120 -0.00013
Al3 -0.00028 0.00020 0.00166
Al4 -0.00038 -0.00041 -0.00098
Al5 0.00039 -0.00021 -0.00168
Al6 0.00038 0.00323 -0.00756
Al7 0.00026 -0.00102 0.00030
Al8 0.00171 0.00210 -0.00175
Al9 -0.00014 -0.00160 0.00097
Al10 0.00043 0.00053 -0.00062
Te1 0.00073 0.00229 0.00223
Te2 0.00205 -0.00233 -0.00042
Te3 -0.00073 0.00217 -0.00175
Te4 0.00225 -0.00038 0.00073
Te5 -0.02559 -0.01295 -0.00176
Te6 0.00184 0.00382 -0.00174
Te7 0.00038 0.00111 -0.00106
Te8 0.00046 -0.00130 0.00455
Te9 -0.00059 -0.00392 0.00129
Te10 -0.03468 -0.02957 0.01558
Te11 -0.00129 0.00450 -0.00020
Te12 0.00012 -0.00048 0.00049
Te13 -0.00797 -0.00634 -0.00557
Te14 -0.00019 -0.00319 0.00065
Te15 0.00039 0.00557 0.00675
Te16 -0.00143 -0.00149 0.00067
Te17 -0.03197 0.03402 -0.00029
Te18 0.00058 0.00017 -0.00016
Te19 0.00006 0.00096 -0.00055
Te20 -0.00123 -0.00374 0.00089
Te21 -0.00101 0.00100 0.00284
Te22 -0.02259 0.00284 -0.01059
Te23 -0.00129 0.00250 -0.00308
Te24 -0.00085 -0.00068 0.00172
Ta1 -0.01426 0.00786 0.00688
Ta2 -0.02270 0.00375 0.00313
Ta3 -0.01230 0.00467 -0.00066
Ta4 -0.01386 -0.02421 -0.01366
Ta5 0.20946 0.02858 -0.01439
Ta6 0.00997 -0.00020 -0.00442

Ta5 moved by -0.00106 0.01496 0.00009
N1 0.00212 0.00582 -0.00399
N2 0.00010 -0.00116 -0.00112
N3 0.00629 0.02690 0.04314
N4 -0.00044 0.00035 -0.00062
Al1 -0.00058 0.00062 -0.00197
Al2 0.00003 -0.00055 0.00022
Al3 -0.00502 0.00323 0.00319
Al4 -0.00005 -0.00096 0.00037
Al5 0.00007 0.00064 -0.00105
Al6 0.00190 0.00466 -0.00805
Al7 -0.00022 -0.00082 0.00086
Al8 0.00287 0.00392 0.00284
Al9 -0.00012 -0.00104 0.00042
Al10 0.00083 0.00111 -0.00073
Te1 0.00171 0.00190 0.00038
Te2 0.00107 -0.00241 -0.00047
Te3 0.00184 0.00284 -0.00198
Te4 0.00179 0.00040 0.00345
Te5 0.01430 0.01997 -0.00476
Te6 -0.00130 0.00079 0.00025
Te7 0.00031 0.00083 -0.00140
Te8 0.00102 -0.00185 0.00294
Te9 0.00004 0.00060 0.00180
Te10 0.04082 0.05923 -0.03484
Te11 -0.00076 0.00433 -0.00299
Te12 0.00005 -0.00070 0.00006
Te13 0.00308 0.00227 0.00080
Te14 0.00052 -0.00312 0.00049
Te15 -0.00363 0.00729 -0.00062
Te16 -0.00086 -0.00289 0.00247
Te17 -0.04567 0.06764 -0.00751
Te18 -0.00269 0.00241 0.00406
Te19 0.00012 0.00039 -0.00098
Te20 -0.00177 -0.00410 0.00097
Te21 -0.00040 0.00231 0.00321
Te22 -0.00968 0.01913 -0.01384
Te23 -0.00092 0.00222 -0.00319
Te24 -0.00073 -0.00071 0.00125
Ta1 -0.00839 0.00604 0.00687
Ta2 -0.00264 -0.00720 0.00708
Ta3 0.00348 -0.00504 0.00770
Ta4 0.01236 0.02382 0.01346
Ta5 -0.01129 -0.23058 -0.02192
Ta6 0.00043 -0.00852 0.00376

Ta5 moved by 0.00106 -0.01496 -0.00009
N1 -0.00006 -0.00404 0.00199
N2 -0.00039 0.00005 -0.00039
N3 -0.00979 -0.02908 -0.04570
N4 -0.00019 0.00022 0.00003
Al1 0.00053 -0.00062 0.00205
Al2 -0.00062 -0.00154 -0.00081
Al3 0.00266 -0.00200 -0.00201
Al4 -0.00009 -0.00082 -0.00075
Al5 0.00045 -0.00056 -0.00205
Al6 -0.00189 -0.00632 0.00717
Al7 0.00077 -0.00120 -0.00077
Al8 -0.00186 -0.00217 -0.00129
Al9 0.00004 -0.00086 -0.00039
Al10 0.00034 0.00033 -0.00142
Te1 0.00121 0.00013 0.00142
Te2 0.00156 -0.00260 0.00129
Te3 -0.00157 0.00083 0.00001
Te4 0.00028 0.00053 -0.00098
Te5 -0.01252 -0.02227 0.00402
Te6 0.00080 0.00009 -0.00038
Te7 0.00039 0.00121 -0.00108
Te8 0.00057 -0.00126 0.00399
Te9 -0.00033 -0.00307 0.00084
Te10 -0.04163 -0.05840 0.03054
Te11 -0.00119 0.00464 0.00015
Te12 0.00027 -0.00045 0.00081
Te13 -0.00447 -0.00102 -0.00143
Te14 -0.00062 -0.00389 0.00075
Te15 0.00134 -0.00386 -0.00303
Te16 0.00094 -0.00022 -0.00043
Te17 0.04302 -0.06666 0.00784
Te18 -0.00071 -0.00010 -0.00215
Te19 0.00012 0.00097 -0.00044
Te20 -0.00013 0.00072 0.00248
Te21 -0.00057 -0.00216 -0.00208
Te22 0.01261 -0.01651 0.01405
Te23 -0.00149 0.00253 -0.00196
Te24 -0.00102 -0.00074 0.00223
Ta1 0.00673 -0.00372 -0.00714
Ta2 0.00102 0.00647 -0.00810
Ta3 -0.00324 0.00814 -0.00372
Ta4 -0.00908 -0.02569 -0.01428
Ta5 0.01783 0.22611 0.02345
Ta6 -0.00004 0.00887 -0.00230

Ta5 moved by -0.00104 -0.00186 0.01485
N1 0.00687 0.00317 -0.00124
N2 0.00151 -0.00306 -0.00253
N3 -0.01385 0.00223 0.15113
N4 -0.00250 -0.00360 -0.00177
Al1 -0.00280 -0.00155 0.00165
Al2 0.00000 -0.00041 -0.00014
Al3 -0.01038 0.00226 0.00543
Al4 -0.00019 0.00085 -0.00159
Al5 0.00034 0.00040 -0.00008
Al6 0.00273 -0.00417 0.00086
Al7 -0.00010 -0.00063 0.00007
Al8 0.01001 0.00805 -0.00175
Al9 -0.00009 0.00073 -0.00099
Al10 0.00071 0.00114 0.00075
Te1 0.00096 0.00143 0.00365
Te2 0.00121 -0.00295 -0.00002
Te3 -0.00012 -0.00155 -0.00378
Te4 0.00151 0.00025 0.00250
Te5 -0.00292 -0.01325 0.00756
Te6 0.00311 -0.00199 0.00246
Te7 0.00025 0.00052 -0.00176
Te8 0.00135 -0.00314 0.00442
Te9 0.00153 -0.00145 0.00100
Te10 -0.02827 -0.03479 0.02573
Te11 -0.00096 0.00451 -0.00250
Te12 0.00016 -0.00097 0.00037
Te13 -0.00486 0.00113 0.01353
Te14 0.00082 -0.00454 0.00012
Te15 -0.00192 -0.00044 -0.00462
Te16 0.00045 -0.00092 0.00022
Te17 0.00551 -0.01840 0.00891
Te18 0.00019 -0.00081 0.00094
Te19 0.00010 0.00030 -0.00087
Te20 -0.00171 -0.00268 0.00203
Te21 -0.00059 0.00117 -0.00072
Te22 0.01406 -0.00943 0.00619
Te23 -0.00101 0.00219 -0.00372
Te24 -0.00086 -0.00136 0.00206
Ta1 -0.03436 0.01250 0.01688
Ta2 -0.00074 0.00565 0.00153
Ta3 -0.00367 0.00140 0.00620
Ta4 0.02909 0.03048 0.02649
Ta5 0.03370 0.01227 -0.29519
Ta6 -0.00426 0.01948 0.03055

Ta5 moved by 0.00104 0.00186 -0.01485
N1 -0.00493 -0.00165 -0.00085
N2 -0.00179 0.00192 0.00099
N3 0.01150 -0.00868 -0.16695
N4 0.00186 0.00416 0.00116
Al1 0.00278 0.00162 -0.00160
Al2 -0.00058 -0.00168 -0.00046
Al3 0.00800 -0.00103 -0.00410
Al4 0.00005 -0.00263 0.00119
Al5 0.00016 -0.00032 -0.00300
Al6 -0.00280 0.00238 -0.00149
Al7 0.00065 -0.00141 0.00003
Al8 -0.00893 -0.00624 0.00338
Al9 0.00001 -0.00261 0.00098
Al10 0.00048 0.00031 -0.00288
Te1 0.00189 0.00059 -0.00186
Te2 0.00142 -0.00206 0.00083
Te3 0.00049 0.00538 0.00183
Te4 0.00049 0.00066 -0.00006
Te5 0.00434 0.01054 -0.00813
Te6 -0.00361 0.00285 -0.00251
Te7 0.00045 0.00151 -0.00073
Te8 0.00026 0.00001 0.00252
Te9 -0.00180 -0.00102 0.00169
Te10 0.02829 0.03613 -0.03073
Te11 -0.00099 0.00445 -0.00028
Te12 0.00016 -0.00018 0.00049
Te13 0.00354 0.00088 -0.01248
Te14 -0.00092 -0.00251 0.00118
Te15 -0.00034 0.00376 0.00074
Te16 -0.00035 -0.00217 0.00178
Te17 -0.00544 0.01646 -0.00813
Te18 -0.00374 0.00314 0.00104
Te19 0.00015 0.00105 -0.00057
Te20 -0.00018 -0.00072 0.00145
Te21 -0.00033 -0.00108 0.00188
Te22 -0.01196 0.01251 -0.00633
Te23 -0.00141 0.00255 -0.00146
Te24 -0.00088 -0.00009 0.00141
Ta1 0.03368 -0.01034 -0.01793
Ta2 -0.00076 -0.00661 -0.00270
Ta3 0.00376 0.00169 -0.00218
Ta4 -0.02544 -0.03246 -0.02758
Ta5 -0.03178 -0.00953 0.31080
Ta6 0.00453 -0.01954 -0.03039

Ta6 moved by 0.01500 0.00004 -0.00001
N1 0.00936 0.00646 -0.00502
N2 0.00005 -0.00058 -0.00108
N3 0.02594 0.01389 0.00858
N4 -0.00061 0.00031 -0.00020
Al1 -0.00238 0.00519 0.00504
Al2 -0.00281 0.00093 -0.00181
Al3 -0.00162 0.00070 0.00148
Al4 -0.00067 -0.00074 -0.00017
Al5 -0.00060 -0.00040 -0.00146
Al6 -0.00102 -0.00676 -0.00488
Al7 0.00058 -0.00218 0.00234
Al8 0.00077 0.00115 0.00094
Al9 0.00046 -0.00077 -0.00007
Al10 0.00172 0.00076 -0.00101
Te1 0.00117 0.00111 0.00052
Te2 0.00102 -0.00218 0.00272
Te3 0.00151 0.00589 0.00154
Te4 0.00098 0.00048 -0.00183
Te5 0.00066 0.00043 -0.00166
Te6 0.02103 -0.00493 -0.01013
Te7 0.00040 0.00109 -0.00068
Te8 0.00084 -0.00161 0.00340
Te9 0.03020 0.01503 -0.00664
Te10 -0.00126 0.00187 -0.00507
Te11 -0.00103 0.00475 -0.00162
Te12 0.00098 -0.00123 -0.00007
Te13 0.00075 0.00011 -0.00236
Te14 0.00674 -0.00079 -0.00484
Te15 -0.00222 -0.00276 0.00834
Te16 0.00199 0.00001 0.00116
Te17 -0.00081 -0.00162 0.00194
Te18 0.03718 0.05039 0.00746
Te19 0.00005 0.00036 -0.00098
Te20 -0.00116 -0.00155 0.00219
Te21 0.02647 -0.02409 0.01320
Te22 0.00114 -0.00417 -0.00023
Te23 -0.00146 0.00222 -0.00220
Te24 -0.00059 -0.00014 0.00245
Ta1 0.00406 0.00023 0.00868
Ta2 0.01212 -0.00097 -0.00209
Ta3 0.02956 -0.00606 0.00288
Ta4 0.01282 0.00070 -0.01513
Ta5 -0.00927 -0.00226 -0.00435
Ta6 -0.20305 -0.04829 0.00073

Ta6 moved by -0.01500 -0.00004 0.00001
N1 -0.00733 -0.00509 0.00297
N2 -0.00037 -0.00054 -0.00036
N3 -0.02897 -0.01610 -0.01176
N4 0.00001 0.00030 -0.00031
Al1 0.00241 -0.00509 -0.00492
Al2 0.00230 -0.00312 0.00113
Al3 -0.00065 0.00050 -0.00041
Al4 0.00050 -0.00110 -0.00026
Al5 0.00112 0.00049 -0.00166
Al6 0.00090 0.00502 0.00438
Al7 -0.00015 -0.00001 -0.00228
Al8 0.00017 0.00054 0.00056
Al9 -0.00051 -0.00116 0.00003
Al10 -0.00055 0.00070 -0.00118
Te1 0.00166 0.00090 0.00131
Te2 0.00157 -0.00277 -0.00189
Te3 -0.00111 -0.00193 -0.00346
Te4 0.00101 0.00028 0.00422
Te5 0.00060 -0.00326 0.00109
Te6 -0.01960 0.00430 0.00988
Te7 0.00030 0.00095 -0.00181
Te8 0.00077 -0.00147 0.00359
Te9 -0.02889 -0.01594 0.00882
Te10 0.00252 0.00091 -0.00071
Te11 -0.00092 0.00422 -0.00118
Te12 -0.00067 0.00009 0.00096
Te13 -0.00214 0.00140 0.00196
Te14 -0.00671 -0.00619 0.00668
Te15 -0.00005 0.00598 -0.01192
Te16 -0.00187 -0.00310 0.00077
Te17 0.00080 -0.00029 -0.00128
Te18 -0.04201 -0.05031 -0.00573
Te19 0.00020 0.00102 -0.00042
Te20 -0.00069 -0.00182 0.00130
Te21 -0.02861 0.02568 -0.01255
Te22 0.00085 0.00725 0.00004
Te23 -0.00095 0.00252 -0.00294
Te24 -0.00113 -0.00127 0.00108
Ta1 -0.00479 0.00192 -0.00908
Ta2 -0.01319 0.00019 0.00108
Ta3 -0.03023 0.00947 0.00162
Ta4 -0.00940 -0.00273 0.01621
Ta5 0.01058 -0.00133 0.00597
Ta6 0.20319 0.04999 0.00049

Ta6 moved by -0.00106 0.01496 0.00009
N1 -0.00288 0.00182 -0.00204
N2 -0.00024 -0.00080 -0.00100
N3 0.00786 0.02809 0.01326
N4 -0.00033 -0.00007 -0.00065
Al1 -0.00052 0.00286 0.00028
Al2 -0.00138 0.00082 0.00148
Al3 -0.00115 0.00130 0.00024
Al4 -0.00016 -0.00092 -0.00024
Al5 0.00045 0.00036 -0.00139
Al6 0.00068 0.00729 0.00272
Al7 0.00067 -0.00009 0.00189
Al8 0.00054 0.00137 0.00079
Al9 -0.00006 -0.00085 0.00023
Al10 0.00061 0.00131 -0.00088
Te1 0.00120 0.00109 0.00072
Te2 0.00140 -0.00182 -0.00043
Te3 -0.00087 0.00225 0.00158
Te4 0.00235 0.00240 0.00140
Te5 0.00108 -0.00101 -0.00163
Te6 -0.01877 0.02495 0.00606
Te7 0.00046 0.00099 -0.00189
Te8 0.00099 -0.00119 0.00352
Te9 0.01797 0.01966 -0.00147
Te10 -0.00008 0.00210 -0.00280
Te11 -0.00095 0.00382 -0.00112
Te12 0.00025 -0.00086 0.00051
Te13 -0.00093 0.00048 -0.00101
Te14 0.00408 -0.00080 -0.01014
Te15 -0.00245 0.00711 -0.00855
Te16 -0.00045 -0.00600 0.00041
Te17 0.00088 0.00002 -0.00176
Te18 0.05521 0.09697 0.01679
Te19 -0.00024 0.00026 -0.00104
Te20 -0.00119 -0.00201 0.00129
Te21 -0.03404 0.05863 -0.01692
Te22 -0.00146 0.00512 -0.00006
Te23 -0.00143 0.00174 -0.00234
Te24 -0.00062 -0.00072 0.00192
Ta1 0.01256 -0.00165 -0.00004
Ta2 -0.00134 -0.00736 -0.00056
Ta3 -0.00640 -0.01034 0.00043
Ta4 -0.00163 0.00362 -0.00626
Ta5 0.00205 -0.01054 0.01981
Ta6 -0.03173 -0.22942 -0.01110

Ta6 moved by 0.00106 -0.01496 -0.00009
N1 0.00508 -0.00025 -0.00016
N2 -0.00007 -0.00030 -0.00040
N3 -0.01108 -0.03101 -0.01638
N4 -0.00029 0.00068 0.00014
Al1 0.00050 -0.00282 -0.00022
Al2 0.00086 -0.00298 -0.00215
Al3 -0.00113 -0.00012 0.00077
Al4 0.00001 -0.00091 -0.00019
Al5 0.00006 -0.00028 -0.00176
Al6 -0.00069 -0.00890 -0.00314
Al7 -0.00021 -0.00203 -0.00188
Al8 0.00042 0.00028 0.00070
Al9 0.00000 -0.00109 -0.00026
Al10 0.00057 0.00015 -0.00133
Te1 0.00168 0.00097 0.00116
Te2 0.00127 -0.00315 0.00128
Te3 0.00131 0.00168 -0.00358
Te4 -0.00034 -0.00154 0.00099
Te5 0.00017 -0.00188 0.00108
Te6 0.01960 -0.02489 -0.00618
Te7 0.00025 0.00106 -0.00058
Te8 0.00061 -0.00188 0.00345
Te9 -0.01756 -0.02150 0.00397
Te10 0.00117 0.00067 -0.00293
Te11 -0.00100 0.00514 -0.00166
Te12 0.00007 -0.00027 0.00039
Te13 -0.00051 0.00103 0.00066
Te14 -0.00414 -0.00638 0.01190
Te15 0.00015 -0.00372 0.00477
Te16 0.00052 0.00288 0.00153
Te17 -0.00095 -0.00188 0.00247
Te18 -0.06188 -0.09809 -0.01536
Te19 0.00050 0.00112 -0.00036
Te20 -0.00065 -0.00135 0.00223
Te21 0.03085 -0.05644 0.01710
Te22 0.00347 -0.00186 -0.00008
Te23 -0.00097 0.00301 -0.00280
Te24 -0.00112 -0.00071 0.00160
Ta1 -0.01416 0.00387 -0.00040
Ta2 -0.00008 0.00647 -0.00043
Ta3 0.00583 0.01347 0.00365
Ta4 0.00541 -0.00525 0.00669
Ta5 0.00011 0.00692 -0.01843
Ta6 0.03635 0.23207 0.01413

Ta6 moved by -0.00104 -0.00186 0.01485
N1 -0.00535 -0.00393 0.00174
N2 -0.00035 -0.00061 -0.00234
N3 -0.00918 0.03875 0.16448
N4 -0.00012 -0.00052 -0.00211
Al1 0.00202 -0.00088 -0.00066
Al2 -0.00899 0.00298 0.00190
Al3 -0.00015 0.00098 0.00285
Al4 0.00004 0.00138 0.00068
Al5 0.00066 -0.00012 -0.00088
Al6 -0.00211 -0.00193 -0.00272
Al7 0.00827 0.00354 0.00260
Al8 -0.00015 0.00145 0.00189
Al9 -0.00031 0.00042 0.00217
Al10 0.00032 0.00019 0.00053
Te1 0.00126 0.00028 -0.00036
Te2 0.00241 -0.00267 0.00110
Te3 -0.00069 0.00191 -0.00344
Te4 0.00100 0.00278 0.00273
Te5 -0.00133 -0.00296 0.00028
Te6 -0.00229 -0.00088 0.00149
Te7 0.00148 0.00002 -0.00258
Te8 0.00005 -0.00192 0.00219
Te9 -0.01612 -0.00338 0.00667
Te10 0.00149 0.00234 -0.00370
Te11 -0.00118 0.00443 -0.00172
Te12 0.00235 -0.00216 -0.00165
Te13 -0.00187 0.00094 -0.00082
Te14 0.00044 -0.01276 0.00874
Te15 -0.00125 0.00309 -0.00128
Te16 -0.00024 -0.00118 0.00117
Te17 0.00036 -0.00331 0.00137
Te18 -0.01360 -0.00073 0.00356
Te19 -0.00107 -0.00022 -0.00183
Te20 -0.00036 -0.00250 0.00129
Te21 0.01300 -0.01846 0.01289
Te22 -0.00125 0.00218 0.00221
Te23 -0.00130 0.00212 -0.00307
Te24 -0.00236 -0.00208 -0.00037
Ta1 0.03862 -0.00353 0.02981
Ta2 0.00024 0.00876 0.00328
Ta3 0.00260 -0.00310 -0.00062
Ta4 -0.03197 -0.03183 0.04886
Ta5 0.00674 0.00276 0.03046
Ta6 0.02025 0.02035 -0.30677

Ta6 moved by 0.00104 0.00186 -0.01485
N1 0.00725 0.00529 -0.00403
N2 0.00004 -0.00051 0.00091
N3 0.00588 -0.03811 -0.15101
N4 -0.00050 0.00110 0.00158
Al1 -0.00205 0.00097 0.00073
Al2 0.00847 -0.00510 -0.00265
Al3 -0.00212 0.00021 -0.00182
Al4 -0.00019 -0.00317 -0.00109
Al5 -0.00015 0.00021 -0.00226
Al6 0.00205 0.00024 0.00213
Al7 -0.00777 -0.00563 -0.00264
Al8 0.00108 0.00021 -0.00038
Al9 0.00024 -0.00234 -0.00216
Al10 0.00085 0.00128 -0.00275
Te1 0.00162 0.00174 0.00221
Te2 0.00016 -0.00231 -0.00020
Te3 0.00105 0.00191 0.00138
Te4 0.00099 -0.00191 -0.00027
Te5 0.00255 0.00003 -0.00086
Te6 0.00205 0.00165 -0.00160
Te7 -0.00079 0.00205 0.00014
Te8 0.00155 -0.00116 0.00474
Te9 0.01597 0.00097 -0.00393
Te10 -0.00039 0.00038 -0.00203
Te11 -0.00078 0.00451 -0.00105
Te12 -0.00201 0.00100 0.00252
Te13 0.00045 0.00056 0.00052
Te14 -0.00036 0.00559 -0.00899
Te15 -0.00102 0.00028 -0.00263
Te16 0.00032 -0.00194 0.00080
Te17 -0.00038 0.00138 -0.00068
Te18 0.01027 0.00312 -0.00182
Te19 0.00134 0.00162 0.00047
Te20 -0.00149 -0.00088 0.00218
Te21 -0.01402 0.01863 -0.01152
Te22 0.00323 0.00108 -0.00239
Te23 -0.00110 0.00263 -0.00206
Te24 0.00060 0.00063 0.00386
Ta1 -0.03920 0.00599 -0.02930
Ta2 -0.00158 -0.00944 -0.00409
Ta3 -0.00249 0.00627 0.00447
Ta4 0.03499 0.02976 -0.04642
Ta5 -0.00473 -0.00587 -0.02808
Ta6 -0.01989 -0.02293 0.29008
```

### The stretched cell

Its vectors, as rows in Å, are:

```
 7.8865  -0.0089   0.0072
-0.7963  10.7043  -0.0274
-1.0553  -2.0775  15.6764
```

It returned this stress in GPa, positive in tension:

```
0.1981  0.0003  0.0002
0.0003  0.1959  0.0016
0.0002  0.0016  0.1965
```

So its pressure is -0.1967 GPa from the relaxed cell's -0.0002, at a volume +1.20% from it. The largest force left on an atom is 4.2 meV/Å. Its displaced cells returned these forces in eV/Å, with the shifts in Å:

```
at rest
N1 0.00095 0.00060 -0.00088
N2 -0.00020 -0.00052 -0.00031
N3 -0.00181 -0.00082 -0.00100
N4 -0.00027 0.00049 -0.00004
Al1 0.00017 0.00001 -0.00009
Al2 -0.00024 -0.00099 -0.00024
Al3 -0.00112 0.00079 0.00052
Al4 0.00002 -0.00097 -0.00012
Al5 0.00021 0.00014 -0.00189
Al6 -0.00005 -0.00092 -0.00048
Al7 0.00031 -0.00092 0.00010
Al8 0.00040 0.00072 0.00106
Al9 -0.00002 -0.00098 -0.00007
Al10 0.00054 0.00075 -0.00142
Te1 0.00141 0.00092 0.00108
Te2 0.00108 -0.00225 0.00017
Te3 -0.00011 0.00192 -0.00107
Te4 0.00080 0.00036 0.00124
Te5 0.00051 -0.00125 -0.00022
Te6 0.00005 0.00053 -0.00040
Te7 0.00038 0.00094 -0.00110
Te8 0.00084 -0.00150 0.00306
Te9 -0.00029 -0.00082 0.00097
Te10 0.00047 0.00113 -0.00238
Te11 -0.00098 0.00393 -0.00125
Te12 0.00009 -0.00041 0.00014
Te13 -0.00052 0.00077 -0.00003
Te14 -0.00011 -0.00322 0.00038
Te15 -0.00131 0.00130 -0.00104
Te16 -0.00008 -0.00117 0.00090
Te17 -0.00010 -0.00101 0.00040
Te18 -0.00146 0.00088 0.00089
Te19 0.00017 0.00057 -0.00059
Te20 -0.00078 -0.00162 0.00164
Te21 -0.00040 0.00021 0.00044
Te22 0.00091 0.00100 -0.00004
Te23 -0.00109 0.00206 -0.00213
Te24 -0.00088 -0.00054 0.00137
Ta1 -0.00076 0.00109 -0.00022
Ta2 -0.00043 0.00003 -0.00041
Ta3 -0.00009 0.00150 0.00157
Ta4 0.00243 -0.00080 0.00013
Ta5 0.00102 -0.00167 0.00083
Ta6 0.00037 -0.00024 0.00051

N1 moved by 0.01500 -0.00002 0.00001
N1 -0.23630 0.06290 -0.01665
N2 -0.00020 -0.00046 -0.00017
N3 0.01166 0.00343 0.00126
N4 -0.00052 0.00094 0.00024
Al1 -0.00006 0.00229 -0.00039
Al2 0.00037 -0.00058 0.00006
Al3 -0.00149 0.00107 0.00006
Al4 -0.00006 -0.00119 0.00020
Al5 0.00036 0.00022 -0.00193
Al6 0.00046 -0.00154 0.00026
Al7 0.00016 -0.00060 0.00051
Al8 0.00130 0.00041 0.00194
Al9 0.00016 -0.00093 -0.00001
Al10 0.00041 0.00096 -0.00161
Te1 -0.00055 0.00248 0.00082
Te2 -0.00024 -0.00105 -0.00096
Te3 -0.00046 -0.00254 0.00017
Te4 0.00095 0.00047 0.00099
Te5 0.00489 -0.00582 -0.00554
Te6 0.00259 0.00531 0.00050
Te7 0.00030 0.00087 -0.00107
Te8 0.00085 -0.00177 0.00281
Te9 0.00396 -0.00318 0.00894
Te10 -0.00136 -0.00020 -0.00371
Te11 -0.00103 0.00390 -0.00130
Te12 -0.00004 -0.00054 -0.00006
Te13 -0.00054 0.00047 -0.00006
Te14 -0.00037 -0.00308 0.00019
Te15 0.00480 0.00774 -0.00184
Te16 0.00029 -0.00070 0.00078
Te17 0.00142 -0.00051 0.00051
Te18 -0.00387 0.00085 0.00051
Te19 0.00030 0.00063 -0.00048
Te20 -0.00031 -0.00132 0.00162
Te21 0.00037 0.00067 0.00044
Te22 0.00211 0.00346 0.00096
Te23 -0.00113 0.00184 -0.00208
Te24 -0.00100 -0.00049 0.00143
Ta1 0.03977 0.00042 -0.00463
Ta2 0.02822 -0.00521 0.01389
Ta3 0.02522 -0.01075 -0.01079
Ta4 0.10471 -0.05482 0.01268
Ta5 0.00553 -0.00032 0.00689
Ta6 0.00837 -0.00373 -0.00539

N1 moved by -0.01500 0.00002 -0.00001
N1 0.23821 -0.05799 0.01428
N2 -0.00021 -0.00060 -0.00047
N3 -0.01557 -0.00500 -0.00331
N4 -0.00002 0.00002 -0.00032
Al1 0.00041 -0.00227 0.00021
Al2 -0.00089 -0.00141 -0.00056
Al3 -0.00072 0.00052 0.00100
Al4 0.00010 -0.00074 -0.00045
Al5 0.00007 0.00006 -0.00183
Al6 -0.00060 -0.00031 -0.00124
Al7 0.00049 -0.00127 -0.00030
Al8 -0.00051 0.00106 0.00018
Al9 -0.00020 -0.00103 -0.00014
Al10 0.00067 0.00053 -0.00122
Te1 0.00332 -0.00071 0.00126
Te2 0.00236 -0.00343 0.00140
Te3 0.00008 0.00632 -0.00230
Te4 0.00064 0.00022 0.00148
Te5 -0.00386 0.00341 0.00518
Te6 -0.00257 -0.00439 -0.00127
Te7 0.00046 0.00100 -0.00114
Te8 0.00084 -0.00125 0.00329
Te9 -0.00457 0.00155 -0.00711
Te10 0.00214 0.00246 -0.00103
Te11 -0.00094 0.00397 -0.00119
Te12 0.00021 -0.00028 0.00034
Te13 -0.00048 0.00104 -0.00002
Te14 0.00015 -0.00337 0.00057
Te15 -0.00751 -0.00545 -0.00023
Te16 -0.00045 -0.00165 0.00103
Te17 -0.00169 -0.00156 0.00030
Te18 0.00078 0.00086 0.00119
Te19 0.00003 0.00053 -0.00069
Te20 -0.00126 -0.00192 0.00166
Te21 -0.00124 -0.00030 0.00047
Te22 -0.00030 -0.00149 -0.00108
Te23 -0.00105 0.00228 -0.00219
Te24 -0.00078 -0.00059 0.00132
Ta1 -0.04665 0.00153 0.00433
Ta2 -0.02848 0.00606 -0.01383
Ta3 -0.02463 0.01403 0.01285
Ta4 -0.09434 0.04906 -0.01166
Ta5 -0.00367 -0.00292 -0.00523
Ta6 -0.00780 0.00343 0.00648

N1 moved by -0.00111 0.01496 -0.00004
N1 0.07739 -0.10895 -0.06399
N2 0.00032 0.00009 -0.00019
N3 -0.00627 -0.00573 0.00092
N4 -0.00071 0.00113 -0.00002
Al1 -0.00040 -0.00184 0.00055
Al2 0.00026 -0.00123 -0.00019
Al3 -0.00376 0.00019 0.00074
Al4 0.00003 -0.00113 0.00024
Al5 0.00016 -0.00010 -0.00219
Al6 0.00112 -0.00256 0.00053
Al7 -0.00047 -0.00065 -0.00001
Al8 0.00240 -0.00030 0.00159
Al9 -0.00012 -0.00112 0.00025
Al10 0.00063 0.00044 -0.00179
Te1 0.00202 0.00483 0.00720
Te2 0.00329 -0.00284 0.00160
Te3 0.00210 0.00277 -0.00273
Te4 0.00062 0.00226 0.00164
Te5 -0.00638 0.00347 0.00198
Te6 0.00390 0.00396 0.00048
Te7 0.00029 0.00106 -0.00095
Te8 0.00064 -0.00151 0.00292
Te9 -0.00475 0.00135 -0.00192
Te10 0.00104 -0.00188 -0.00278
Te11 -0.00075 0.00398 -0.00134
Te12 -0.00009 -0.00024 0.00013
Te13 -0.00059 0.00015 -0.00027
Te14 -0.00039 -0.00313 0.00057
Te15 -0.00431 0.00151 0.00210
Te16 0.00001 -0.00026 0.00065
Te17 0.00347 0.00165 0.00292
Te18 0.00027 0.00103 0.00323
Te19 0.00024 0.00065 -0.00066
Te20 -0.00076 -0.00167 0.00180
Te21 0.00110 -0.00035 -0.00045
Te22 -0.00059 -0.00098 0.00056
Te23 -0.00106 0.00229 -0.00201
Te24 -0.00066 -0.00064 0.00118
Ta1 -0.00474 0.00471 -0.00018
Ta2 -0.00441 0.02488 0.02085
Ta3 -0.01137 0.02364 0.03420
Ta4 -0.06386 0.04571 -0.00783
Ta5 0.00955 0.00394 0.00407
Ta6 0.00557 0.00146 -0.00340

N1 moved by 0.00111 -0.01496 0.00004
N1 -0.07825 0.10987 0.06114
N2 -0.00073 -0.00113 -0.00043
N3 0.00286 0.00417 -0.00299
N4 0.00018 -0.00018 -0.00006
Al1 0.00079 0.00189 -0.00073
Al2 -0.00080 -0.00079 -0.00030
Al3 0.00156 0.00139 0.00030
Al4 0.00001 -0.00080 -0.00050
Al5 0.00027 0.00039 -0.00158
Al6 -0.00126 0.00068 -0.00149
Al7 0.00113 -0.00123 0.00020
Al8 -0.00164 0.00176 0.00050
Al9 0.00007 -0.00086 -0.00040
Al10 0.00045 0.00106 -0.00104
Te1 0.00086 -0.00310 -0.00516
Te2 -0.00108 -0.00168 -0.00110
Te3 -0.00233 0.00101 0.00065
Te4 0.00098 -0.00162 0.00082
Te5 0.00734 -0.00592 -0.00230
Te6 -0.00382 -0.00293 -0.00128
Te7 0.00047 0.00082 -0.00125
Te8 0.00106 -0.00149 0.00320
Te9 0.00422 -0.00309 0.00383
Te10 0.00000 0.00406 -0.00194
Te11 -0.00122 0.00387 -0.00114
Te12 0.00027 -0.00056 0.00015
Te13 -0.00046 0.00138 0.00022
Te14 0.00016 -0.00333 0.00020
Te15 0.00175 0.00106 -0.00425
Te16 -0.00016 -0.00209 0.00115
Te17 -0.00356 -0.00360 -0.00197
Te18 -0.00317 0.00065 -0.00152
Te19 0.00009 0.00051 -0.00051
Te20 -0.00081 -0.00157 0.00147
Te21 -0.00181 0.00074 0.00125
Te22 0.00249 0.00303 -0.00063
Te23 -0.00112 0.00184 -0.00226
Te24 -0.00111 -0.00043 0.00158
Ta1 0.00439 -0.00254 -0.00026
Ta2 0.00272 -0.02433 -0.02094
Ta3 0.01065 -0.01953 -0.03082
Ta4 0.07117 -0.04840 0.00825
Ta5 -0.00763 -0.00726 -0.00257
Ta6 -0.00497 -0.00172 0.00453

N1 moved by -0.00100 -0.00197 0.01484
N1 -0.00736 -0.05522 -0.34114
N2 0.00020 0.00022 0.00027
N3 -0.00366 0.00186 -0.00439
N4 -0.00101 0.00177 0.00081
Al1 0.00009 0.00055 -0.00103
Al2 -0.00277 -0.00261 -0.00052
Al3 -0.00321 0.00032 -0.00031
Al4 0.00000 -0.00189 -0.00033
Al5 0.00006 0.00011 -0.00246
Al6 -0.00012 -0.00061 0.00178
Al7 0.00270 -0.00262 -0.00058
Al8 0.00255 -0.00094 0.00209
Al9 0.00002 -0.00193 -0.00039
Al10 0.00079 0.00076 -0.00223
Te1 -0.00216 0.00672 0.01277
Te2 0.00361 -0.00068 0.01540
Te3 0.00104 0.00160 -0.00288
Te4 -0.00018 0.00053 0.00196
Te5 -0.00212 0.00272 0.00033
Te6 0.00690 0.00643 0.00373
Te7 0.00055 0.00126 -0.00061
Te8 0.00082 -0.00136 0.00304
Te9 0.00510 -0.00697 0.00557
Te10 0.00281 -0.00286 0.00665
Te11 -0.00073 0.00393 -0.00095
Te12 0.00086 0.00051 0.00095
Te13 -0.00053 0.00081 -0.00074
Te14 -0.00034 -0.00289 -0.00016
Te15 -0.00282 0.00086 0.00109
Te16 0.00019 -0.00168 0.00058
Te17 0.00211 0.00635 -0.00004
Te18 -0.00220 0.00585 0.00403
Te19 -0.00009 0.00089 -0.00037
Te20 -0.00051 -0.00080 0.00238
Te21 -0.00459 -0.00423 0.00347
Te22 -0.00349 -0.00363 0.00569
Te23 -0.00132 0.00228 -0.00201
Te24 -0.00135 -0.00001 0.00202
Ta1 -0.00311 0.00166 -0.00284
Ta2 0.01253 0.04907 0.15806
Ta3 -0.01238 0.01489 0.13926
Ta4 0.01367 -0.01423 -0.01171
Ta5 0.00408 -0.00507 -0.00039
Ta6 -0.00459 -0.00167 0.00414

N1 moved by 0.00100 0.00197 -0.01484
N1 0.00698 0.05355 0.34154
N2 -0.00059 -0.00126 -0.00091
N3 0.00019 -0.00375 0.00259
N4 0.00045 -0.00078 -0.00091
Al1 0.00022 -0.00050 0.00086
Al2 0.00233 0.00064 0.00003
Al3 0.00088 0.00125 0.00136
Al4 0.00004 -0.00005 0.00012
Al5 0.00035 0.00016 -0.00132
Al6 0.00008 -0.00126 -0.00271
Al7 -0.00214 0.00080 0.00079
Al8 -0.00168 0.00235 0.00006
Al9 -0.00007 -0.00003 0.00027
Al10 0.00030 0.00072 -0.00062
Te1 0.00497 -0.00480 -0.01028
Te2 -0.00143 -0.00393 -0.01535
Te3 -0.00116 0.00239 0.00074
Te4 0.00175 0.00017 0.00048
Te5 0.00312 -0.00519 -0.00084
Te6 -0.00699 -0.00548 -0.00459
Te7 0.00021 0.00062 -0.00159
Te8 0.00086 -0.00164 0.00305
Te9 -0.00582 0.00546 -0.00366
Te10 -0.00174 0.00481 -0.01117
Te11 -0.00123 0.00393 -0.00155
Te12 -0.00071 -0.00133 -0.00069
Te13 -0.00051 0.00072 0.00063
Te14 0.00011 -0.00353 0.00095
Te15 0.00024 0.00183 -0.00308
Te16 -0.00032 -0.00063 0.00119
Te17 -0.00230 -0.00818 0.00078
Te18 -0.00040 -0.00432 -0.00219
Te19 0.00043 0.00025 -0.00083
Te20 -0.00104 -0.00245 0.00089
Te21 0.00387 0.00476 -0.00270
Te22 0.00513 0.00550 -0.00558
Te23 -0.00086 0.00185 -0.00225
Te24 -0.00040 -0.00107 0.00071
Ta1 0.00124 0.00038 0.00232
Ta2 -0.01263 -0.04380 -0.14709
Ta3 0.01264 -0.01349 -0.15028
Ta4 -0.00807 0.01225 0.01213
Ta5 -0.00190 0.00184 0.00193
Ta6 0.00559 0.00123 -0.00324

N2 moved by 0.01500 -0.00002 0.00001
N1 0.00095 0.00112 -0.00041
N2 -0.05004 -0.02949 0.01457
N3 -0.00168 -0.00102 -0.00120
N4 0.00978 0.00066 -0.00024
Al1 0.00011 0.00008 -0.00014
Al2 -0.00049 -0.00273 -0.00205
Al3 0.01520 0.00625 0.00321
Al4 -0.00560 -0.00222 0.00001
Al5 0.01714 0.00182 -0.00668
Al6 -0.00001 -0.00089 -0.00043
Al7 0.00030 0.00120 0.00220
Al8 -0.00374 0.00202 0.00225
Al9 0.01766 0.02098 -0.00947
Al10 -0.00506 0.00143 -0.00314
Te1 0.00229 0.00468 0.00520
Te2 0.00155 -0.00226 0.00006
Te3 -0.00009 0.00190 -0.00109
Te4 0.00071 0.00029 0.00134
Te5 0.00049 -0.00126 -0.00011
Te6 -0.00012 0.00056 -0.00034
Te7 0.00206 0.00154 0.00382
Te8 0.00065 -0.00188 0.00358
Te9 -0.00035 -0.00083 0.00089
Te10 0.00076 0.00105 -0.00252
Te11 -0.00539 0.00191 -0.00041
Te12 0.00185 0.00425 0.00017
Te13 -0.00055 -0.00225 -0.00312
Te14 -0.00047 -0.00343 0.00041
Te15 -0.00092 0.00118 -0.00127
Te16 -0.00015 -0.00124 0.00094
Te17 -0.00007 -0.00101 0.00047
Te18 -0.00141 0.00117 0.00109
Te19 0.00287 0.00005 -0.00673
Te20 -0.00233 0.00026 -0.00152
Te21 -0.00041 0.00025 0.00055
Te22 0.00066 0.00104 -0.00008
Te23 -0.00103 0.00267 -0.00262
Te24 0.00179 -0.00698 0.00108
Ta1 -0.00051 0.00103 -0.00008
Ta2 -0.00029 -0.00046 -0.00280
Ta3 -0.00020 0.00138 0.00176
Ta4 0.00225 -0.00114 -0.00008
Ta5 0.00127 -0.00136 0.00258
Ta6 0.00057 -0.00030 0.00032

N2 moved by -0.01500 0.00002 -0.00001
N1 0.00095 0.00007 -0.00135
N2 0.04988 0.02807 -0.01496
N3 -0.00194 -0.00061 -0.00080
N4 -0.01026 0.00031 0.00015
Al1 0.00023 -0.00006 -0.00003
Al2 0.00001 0.00074 0.00155
Al3 -0.01729 -0.00327 -0.00152
Al4 0.00564 0.00023 -0.00023
Al5 -0.01659 -0.00109 0.00125
Al6 -0.00010 -0.00095 -0.00054
Al7 0.00032 -0.00305 -0.00199
Al8 0.00454 -0.00053 -0.00008
Al9 -0.01826 -0.02451 0.01003
Al10 0.00612 0.00010 0.00023
Te1 0.00052 -0.00289 -0.00307
Te2 0.00061 -0.00223 0.00027
Te3 -0.00013 0.00195 -0.00105
Te4 0.00089 0.00042 0.00113
Te5 0.00054 -0.00124 -0.00034
Te6 0.00022 0.00051 -0.00046
Te7 -0.00128 0.00035 -0.00596
Te8 0.00104 -0.00113 0.00253
Te9 -0.00023 -0.00081 0.00105
Te10 0.00018 0.00122 -0.00224
Te11 0.00344 0.00599 -0.00209
Te12 -0.00166 -0.00501 0.00012
Te13 -0.00049 0.00376 0.00303
Te14 0.00024 -0.00300 0.00035
Te15 -0.00170 0.00140 -0.00082
Te16 -0.00002 -0.00111 0.00086
Te17 -0.00013 -0.00101 0.00034
Te18 -0.00151 0.00059 0.00070
Te19 -0.00256 0.00111 0.00560
Te20 0.00074 -0.00351 0.00480
Te21 -0.00038 0.00016 0.00034
Te22 0.00116 0.00097 0.00002
Te23 -0.00115 0.00145 -0.00164
Te24 -0.00356 0.00594 0.00168
Ta1 -0.00102 0.00115 -0.00035
Ta2 -0.00058 0.00053 0.00199
Ta3 0.00002 0.00162 0.00139
Ta4 0.00260 -0.00045 0.00034
Ta5 0.00077 -0.00197 -0.00091
Ta6 0.00017 -0.00018 0.00070

N2 moved by -0.00111 0.01496 -0.00004
N1 0.00102 0.00117 -0.00009
N2 -0.02669 -0.50402 0.07670
N3 -0.00199 -0.00012 -0.00070
N4 -0.00097 -0.00720 0.00032
Al1 0.00023 0.00035 -0.00016
Al2 -0.00021 -0.00074 -0.00704
Al3 0.00305 0.19179 0.08058
Al4 0.00129 0.00567 0.00230
Al5 0.00068 0.04120 -0.05692
Al6 -0.00010 -0.00062 -0.00039
Al7 0.00051 -0.00037 -0.00789
Al8 0.00066 0.00675 0.00220
Al9 0.02212 0.22771 -0.09312
Al10 0.00144 0.00612 -0.00116
Te1 0.00367 0.00334 0.00712
Te2 0.00095 -0.00234 0.00286
Te3 0.00002 0.00215 -0.00155
Te4 0.00076 0.00049 0.00130
Te5 0.00061 -0.00174 0.00038
Te6 -0.00001 -0.00001 0.00024
Te7 0.00172 -0.00219 0.00165
Te8 -0.00007 -0.00264 0.00273
Te9 -0.00026 -0.00059 0.00136
Te10 0.00050 0.00063 -0.00218
Te11 -0.00322 0.02225 -0.01344
Te12 0.00520 0.00620 0.00121
Te13 -0.00212 0.00353 0.00548
Te14 -0.00044 -0.00202 0.00221
Te15 -0.00152 0.00131 -0.00226
Te16 -0.00009 -0.00115 0.00105
Te17 0.00010 -0.00082 0.00070
Te18 -0.00150 0.00093 0.00051
Te19 -0.00109 -0.00371 0.00165
Te20 0.00170 -0.00092 -0.00368
Te21 -0.00038 0.00035 0.00069
Te22 0.00117 0.00193 0.00059
Te23 -0.00010 0.00031 -0.00264
Te24 -0.00880 0.00938 0.00268
Ta1 -0.00087 0.00082 0.00022
Ta2 0.00028 -0.00066 -0.00322
Ta3 -0.00009 0.00116 0.00079
Ta4 0.00237 -0.00086 0.00058
Ta5 0.00020 -0.00237 -0.00194
Ta6 0.00026 -0.00042 0.00023

N2 moved by 0.00111 -0.01496 0.00004
N1 0.00088 0.00002 -0.00167
N2 0.02474 0.49962 -0.05838
N3 -0.00163 -0.00152 -0.00131
N4 0.00039 0.00814 -0.00037
Al1 0.00011 -0.00034 -0.00001
Al2 -0.00028 -0.00118 0.00649
Al3 -0.00614 -0.20410 -0.08841
Al4 -0.00124 -0.00749 -0.00254
Al5 -0.00034 -0.03977 0.05225
Al6 -0.00001 -0.00122 -0.00057
Al7 0.00013 -0.00141 0.00802
Al8 0.00014 -0.00532 -0.00012
Al9 -0.01976 -0.21346 0.08393
Al10 -0.00036 -0.00469 -0.00169
Te1 -0.00088 -0.00151 -0.00499
Te2 0.00121 -0.00216 -0.00251
Te3 -0.00023 0.00170 -0.00058
Te4 0.00083 0.00022 0.00117
Te5 0.00042 -0.00076 -0.00083
Te6 0.00011 0.00108 -0.00104
Te7 -0.00102 0.00402 -0.00395
Te8 0.00175 -0.00038 0.00337
Te9 -0.00031 -0.00106 0.00057
Te10 0.00044 0.00164 -0.00258
Te11 0.00138 -0.01479 0.01130
Te12 -0.00491 -0.00690 -0.00091
Te13 0.00110 -0.00201 -0.00559
Te14 0.00021 -0.00442 -0.00144
Te15 -0.00109 0.00127 0.00017
Te16 -0.00008 -0.00119 0.00075
Te17 -0.00030 -0.00120 0.00010
Te18 -0.00141 0.00085 0.00129
Te19 0.00150 0.00481 -0.00297
Te20 -0.00322 -0.00232 0.00687
Te21 -0.00042 0.00006 0.00019
Te22 0.00065 0.00008 -0.00065
Te23 -0.00210 0.00381 -0.00161
Te24 0.00686 -0.01030 0.00009
Ta1 -0.00066 0.00136 -0.00065
Ta2 -0.00115 0.00073 0.00239
Ta3 -0.00008 0.00185 0.00235
Ta4 0.00248 -0.00074 -0.00033
Ta5 0.00184 -0.00095 0.00360
Ta6 0.00047 -0.00005 0.00078

N2 moved by -0.00100 -0.00197 0.01484
N1 0.00109 0.00061 -0.00040
N2 0.02206 0.13551 -0.40980
N3 -0.00176 -0.00097 -0.00046
N4 -0.00110 0.00188 -0.00859
Al1 0.00017 0.00002 -0.00046
Al2 -0.00089 -0.00703 0.00299
Al3 -0.00025 0.05786 0.05657
Al4 0.00001 -0.00119 0.00327
Al5 -0.00586 -0.06088 0.24980
Al6 -0.00016 -0.00097 -0.00122
Al7 0.00060 -0.00736 0.00397
Al8 0.00108 0.00100 0.00448
Al9 -0.01317 -0.11843 0.07335
Al10 0.00002 0.00125 0.00577
Te1 0.00350 0.00553 0.00213
Te2 0.00113 -0.00066 -0.00032
Te3 -0.00069 0.00097 -0.00111
Te4 0.00136 0.00081 0.00131
Te5 0.00059 -0.00147 -0.00047
Te6 -0.00004 0.00006 -0.00037
Te7 0.00568 0.00391 0.00550
Te8 0.00201 -0.00163 0.00156
Te9 -0.00014 -0.00073 0.00111
Te10 0.00035 0.00167 -0.00215
Te11 0.00087 -0.00886 0.00247
Te12 -0.00024 -0.00055 -0.00309
Te13 -0.00208 0.00590 0.00237
Te14 0.00003 -0.00241 0.00087
Te15 -0.00130 0.00039 -0.00298
Te16 0.00003 -0.00089 0.00119
Te17 -0.00030 -0.00176 0.00017
Te18 -0.00172 0.00037 0.00007
Te19 -0.00581 0.00344 0.00653
Te20 -0.00559 -0.00951 0.01246
Te21 -0.00029 0.00040 0.00048
Te22 0.00113 0.00268 0.00119
Te23 -0.00236 0.00234 -0.00290
Te24 0.00000 -0.00147 -0.00381
Ta1 -0.00069 0.00200 -0.00003
Ta2 -0.00020 -0.00075 -0.00159
Ta3 -0.00042 0.00113 0.00052
Ta4 0.00255 0.00042 0.00151
Ta5 0.00077 -0.00203 -0.00082
Ta6 0.00005 -0.00058 -0.00109

N2 moved by 0.00100 0.00197 -0.01484
N1 0.00081 0.00059 -0.00136
N2 -0.02239 -0.13525 0.38649
N3 -0.00186 -0.00067 -0.00153
N4 0.00052 -0.00092 0.00848
Al1 0.00017 0.00000 0.00029
Al2 0.00040 0.00500 -0.00345
Al3 -0.00215 -0.05720 -0.05453
Al4 0.00002 -0.00072 -0.00353
Al5 0.00590 0.05577 -0.23227
Al6 0.00005 -0.00087 0.00026
Al7 0.00003 0.00547 -0.00373
Al8 -0.00028 0.00045 -0.00239
Al9 0.01350 0.12166 -0.07338
Al10 0.00108 0.00026 -0.00851
Te1 -0.00069 -0.00369 0.00011
Te2 0.00104 -0.00381 0.00066
Te3 0.00048 0.00287 -0.00102
Te4 0.00024 -0.00010 0.00115
Te5 0.00044 -0.00103 0.00003
Te6 0.00014 0.00098 -0.00045
Te7 -0.00482 -0.00198 -0.00757
Te8 -0.00034 -0.00137 0.00455
Te9 -0.00044 -0.00092 0.00083
Te10 0.00059 0.00060 -0.00261
Te11 -0.00277 0.01649 -0.00496
Te12 0.00040 -0.00029 0.00336
Te13 0.00107 -0.00438 -0.00238
Te14 -0.00026 -0.00401 -0.00010
Te15 -0.00132 0.00218 0.00087
Te16 -0.00019 -0.00146 0.00060
Te17 0.00011 -0.00025 0.00064
Te18 -0.00120 0.00138 0.00170
Te19 0.00602 -0.00225 -0.00758
Te20 0.00411 0.00634 -0.00934
Te21 -0.00050 0.00001 0.00040
Te22 0.00069 -0.00066 -0.00124
Te23 0.00017 0.00177 -0.00138
Te24 -0.00175 0.00033 0.00656
Ta1 -0.00084 0.00019 -0.00040
Ta2 -0.00066 0.00081 0.00074
Ta3 0.00025 0.00187 0.00262
Ta4 0.00230 -0.00201 -0.00124
Ta5 0.00127 -0.00131 0.00246
Ta6 0.00069 0.00010 0.00211

N3 moved by 0.01500 -0.00002 0.00001
N1 0.01477 -0.00294 -0.00243
N2 -0.00007 -0.00069 -0.00028
N3 -0.23375 -0.04837 0.01659
N4 -0.00065 -0.00016 0.00004
Al1 -0.00037 -0.00177 0.00018
Al2 0.00013 -0.00133 -0.00079
Al3 -0.00179 0.00068 0.00083
Al4 0.00008 -0.00083 -0.00069
Al5 0.00001 0.00015 -0.00185
Al6 0.00124 0.00027 -0.00117
Al7 0.00024 -0.00126 -0.00035
Al8 0.00147 0.00160 -0.00003
Al9 -0.00010 -0.00098 -0.00031
Al10 0.00075 0.00070 -0.00137
Te1 0.00153 0.00121 0.00116
Te2 0.00080 -0.00247 0.00053
Te3 0.00088 0.01380 -0.00296
Te4 0.00080 -0.00045 0.00170
Te5 0.00510 0.00475 0.00685
Te6 -0.00024 -0.00359 0.00088
Te7 0.00032 0.00105 -0.00097
Te8 0.00082 -0.00171 0.00376
Te9 0.00336 -0.00018 -0.00639
Te10 -0.00077 0.00111 -0.00212
Te11 -0.00093 0.00393 -0.00105
Te12 -0.00008 -0.00029 0.00042
Te13 -0.00274 -0.00171 0.00041
Te14 -0.00145 -0.00443 0.00120
Te15 0.00022 -0.01078 0.00087
Te16 -0.00027 -0.00139 0.00099
Te17 0.00139 -0.00285 0.00013
Te18 -0.00348 0.00032 0.00108
Te19 0.00014 0.00050 -0.00065
Te20 -0.00054 -0.00177 0.00198
Te21 0.00065 -0.00104 0.00157
Te22 0.00098 -0.00118 -0.00173
Te23 -0.00110 0.00217 -0.00230
Te24 -0.00099 -0.00061 0.00137
Ta1 0.05614 -0.00657 0.00384
Ta2 0.00581 -0.00033 -0.00466
Ta3 0.00947 0.00663 0.00623
Ta4 0.08248 0.04093 -0.00882
Ta5 0.03219 0.00853 -0.00949
Ta6 0.02756 0.01138 -0.00221

N3 moved by -0.01500 0.00002 -0.00001
N1 -0.01245 0.00418 0.00058
N2 -0.00033 -0.00035 -0.00035
N3 0.22899 0.05097 -0.01985
N4 0.00011 0.00113 -0.00012
Al1 0.00072 0.00179 -0.00035
Al2 -0.00060 -0.00067 0.00029
Al3 -0.00050 0.00091 0.00021
Al4 -0.00004 -0.00111 0.00043
Al5 0.00042 0.00013 -0.00191
Al6 -0.00134 -0.00208 0.00020
Al7 0.00036 -0.00061 0.00056
Al8 -0.00064 -0.00013 0.00214
Al9 0.00006 -0.00098 0.00016
Al10 0.00032 0.00079 -0.00148
Te1 0.00129 0.00062 0.00101
Te2 0.00135 -0.00203 -0.00019
Te3 -0.00121 -0.01014 0.00092
Te4 0.00080 0.00110 0.00075
Te5 -0.00403 -0.00710 -0.00716
Te6 0.00035 0.00449 -0.00169
Te7 0.00044 0.00083 -0.00123
Te8 0.00088 -0.00130 0.00235
Te9 -0.00388 -0.00146 0.00818
Te10 0.00187 0.00116 -0.00263
Te11 -0.00103 0.00393 -0.00146
Te12 0.00025 -0.00053 -0.00014
Te13 0.00175 0.00318 -0.00057
Te14 0.00126 -0.00197 -0.00034
Te15 -0.00293 0.01307 -0.00292
Te16 0.00011 -0.00096 0.00081
Te17 -0.00155 0.00077 0.00068
Te18 0.00083 0.00137 0.00065
Te19 0.00019 0.00066 -0.00052
Te20 -0.00104 -0.00148 0.00130
Te21 -0.00139 0.00138 -0.00068
Te22 0.00093 0.00316 0.00169
Te23 -0.00107 0.00196 -0.00197
Te24 -0.00077 -0.00046 0.00138
Ta1 -0.05254 0.00794 -0.00400
Ta2 -0.00660 0.00046 0.00393
Ta3 -0.00954 -0.00336 -0.00303
Ta4 -0.08140 -0.04621 0.00996
Ta5 -0.03089 -0.01142 0.01186
Ta6 -0.02747 -0.01161 0.00252

N3 moved by -0.00111 0.01496 -0.00004
N1 0.00400 -0.00374 0.00168
N2 -0.00041 0.00017 -0.00039
N3 -0.03316 -0.12669 -0.05680
N4 -0.00004 0.00101 -0.00026
Al1 0.00049 -0.00132 0.00049
Al2 -0.00029 -0.00149 0.00021
Al3 0.00071 0.00002 0.00034
Al4 0.00020 -0.00106 0.00045
Al5 0.00023 -0.00015 -0.00201
Al6 -0.00137 -0.00352 0.00068
Al7 0.00068 -0.00079 0.00013
Al8 -0.00090 -0.00078 0.00139
Al9 -0.00022 -0.00116 0.00051
Al10 0.00047 0.00056 -0.00138
Te1 0.00132 0.00033 0.00134
Te2 0.00138 -0.00229 0.00005
Te3 -0.00110 0.00674 -0.00202
Te4 0.00064 0.00006 0.00010
Te5 0.00702 0.00246 0.00251
Te6 -0.00040 0.00404 -0.00210
Te7 0.00048 0.00097 -0.00111
Te8 0.00019 -0.00159 0.00259
Te9 0.00344 0.00016 -0.00039
Te10 0.00050 -0.00364 -0.00295
Te11 -0.00108 0.00408 -0.00076
Te12 0.00007 -0.00030 -0.00001
Te13 -0.00094 0.00410 0.00519
Te14 -0.00260 -0.00358 0.00339
Te15 -0.00928 0.01028 -0.00215
Te16 -0.00018 0.00009 0.00054
Te17 -0.00411 0.00199 0.00423
Te18 -0.00331 0.00175 0.00376
Te19 0.00016 0.00064 -0.00057
Te20 -0.00011 -0.00173 0.00157
Te21 -0.00255 0.00012 -0.00236
Te22 0.00185 0.00009 0.00310
Te23 -0.00125 0.00208 -0.00204
Te24 -0.00104 -0.00055 0.00099
Ta1 -0.02242 0.00610 -0.00268
Ta2 -0.00653 0.00777 0.00158
Ta3 -0.00745 0.00131 -0.00307
Ta4 0.06100 0.04254 -0.00918
Ta5 0.00295 0.02601 0.01274
Ta6 0.01294 0.02893 0.04266

N3 moved by 0.00111 -0.01496 0.00004
N1 -0.00236 0.00501 -0.00355
N2 0.00002 -0.00123 -0.00023
N3 0.03183 0.12394 0.05421
N4 -0.00052 -0.00006 0.00018
Al1 -0.00020 0.00136 -0.00069
Al2 -0.00013 -0.00053 -0.00071
Al3 -0.00301 0.00157 0.00069
Al4 -0.00016 -0.00088 -0.00070
Al5 0.00019 0.00044 -0.00175
Al6 0.00130 0.00165 -0.00166
Al7 -0.00012 -0.00109 0.00007
Al8 0.00178 0.00227 0.00070
Al9 0.00019 -0.00081 -0.00068
Al10 0.00061 0.00094 -0.00145
Te1 0.00150 0.00150 0.00083
Te2 0.00078 -0.00221 0.00029
Te3 0.00093 -0.00295 -0.00004
Te4 0.00095 0.00064 0.00239
Te5 -0.00596 -0.00498 -0.00280
Te6 0.00049 -0.00308 0.00133
Te7 0.00027 0.00090 -0.00109
Te8 0.00150 -0.00142 0.00353
Te9 -0.00407 -0.00189 0.00229
Te10 0.00033 0.00586 -0.00180
Te11 -0.00089 0.00378 -0.00174
Te12 0.00008 -0.00050 0.00030
Te13 -0.00018 -0.00271 -0.00538
Te14 0.00238 -0.00288 -0.00244
Te15 0.00690 -0.00789 0.00009
Te16 0.00003 -0.00246 0.00126
Te17 0.00380 -0.00393 -0.00325
Te18 0.00035 -0.00011 -0.00209
Te19 0.00018 0.00052 -0.00061
Te20 -0.00147 -0.00150 0.00173
Te21 0.00167 0.00027 0.00311
Te22 -0.00009 0.00195 -0.00320
Te23 -0.00092 0.00205 -0.00223
Te24 -0.00071 -0.00052 0.00177
Ta1 0.02033 -0.00335 0.00218
Ta2 0.00582 -0.00780 -0.00252
Ta3 0.00751 0.00190 0.00640
Ta4 -0.05846 -0.04500 0.00957
Ta5 -0.00032 -0.02872 -0.01078
Ta6 -0.01211 -0.02800 -0.04151

N3 moved by -0.00100 -0.00197 0.01484
N1 0.00159 0.00341 -0.00413
N2 -0.00039 -0.00031 0.00024
N3 0.03977 -0.03600 -0.35280
N4 0.00022 0.00187 0.00067
Al1 0.00020 -0.00025 -0.00150
Al2 0.00212 -0.00249 -0.00021
Al3 -0.00007 0.00043 -0.00028
Al4 0.00005 -0.00204 -0.00002
Al5 0.00009 0.00007 -0.00219
Al6 0.00033 -0.00061 0.00025
Al7 -0.00184 -0.00228 -0.00008
Al8 -0.00135 -0.00126 0.00243
Al9 0.00024 -0.00155 -0.00096
Al10 0.00061 0.00060 -0.00213
Te1 0.00159 0.00088 0.00086
Te2 0.00111 -0.00188 -0.00005
Te3 0.00165 -0.00120 -0.00384
Te4 0.00046 0.00111 0.00320
Te5 0.00354 0.00331 -0.00017
Te6 -0.00625 0.00666 0.00098
Te7 0.00031 0.00124 -0.00061
Te8 0.00087 -0.00146 0.00339
Te9 -0.00728 -0.00552 0.00589
Te10 -0.00090 -0.00166 0.00360
Te11 -0.00083 0.00400 -0.00116
Te12 -0.00072 0.00034 0.00088
Te13 0.00623 0.00752 0.01142
Te14 -0.00279 -0.00072 0.01569
Te15 0.00220 -0.00213 -0.00105
Te16 -0.00026 -0.00063 0.00155
Te17 -0.00440 0.00513 0.00143
Te18 -0.00078 0.00672 0.00513
Te19 0.00040 0.00080 -0.00044
Te20 -0.00062 -0.00067 0.00232
Te21 0.00397 -0.00420 0.00639
Te22 0.00500 -0.00464 0.00337
Te23 -0.00108 0.00214 -0.00157
Te24 -0.00039 0.00002 0.00194
Ta1 -0.00379 0.00050 -0.00513
Ta2 -0.00647 -0.00395 -0.00216
Ta3 0.01071 0.00157 0.00263
Ta4 -0.02451 -0.02163 -0.01061
Ta5 -0.02483 0.03990 0.16891
Ta6 0.00629 0.00883 0.14791

N3 moved by 0.00100 0.00197 -0.01484
N1 -0.00003 -0.00248 0.00243
N2 -0.00002 -0.00073 -0.00090
N3 -0.04065 0.03289 0.35219
N4 -0.00076 -0.00089 -0.00080
Al1 0.00017 0.00025 0.00128
Al2 -0.00265 0.00053 -0.00027
Al3 -0.00210 0.00113 0.00133
Al4 0.00000 0.00013 -0.00018
Al5 0.00032 0.00020 -0.00156
Al6 -0.00048 -0.00129 -0.00118
Al7 0.00250 0.00044 0.00031
Al8 0.00212 0.00264 -0.00026
Al9 -0.00028 -0.00040 0.00085
Al10 0.00048 0.00089 -0.00070
Te1 0.00121 0.00093 0.00123
Te2 0.00106 -0.00262 0.00040
Te3 -0.00189 0.00528 0.00164
Te4 0.00109 -0.00036 -0.00077
Te5 -0.00252 -0.00578 -0.00031
Te6 0.00659 -0.00579 -0.00189
Te7 0.00045 0.00063 -0.00161
Te8 0.00078 -0.00156 0.00271
Te9 0.00690 0.00404 -0.00408
Te10 0.00173 0.00364 -0.00816
Te11 -0.00114 0.00386 -0.00132
Te12 0.00091 -0.00116 -0.00063
Te13 -0.00718 -0.00591 -0.01105
Te14 0.00261 -0.00586 -0.01517
Te15 -0.00499 0.00482 -0.00109
Te16 0.00009 -0.00171 0.00023
Te17 0.00416 -0.00694 -0.00070
Te18 -0.00248 -0.00520 -0.00322
Te19 -0.00007 0.00033 -0.00077
Te20 -0.00091 -0.00256 0.00099
Te21 -0.00483 0.00468 -0.00564
Te22 -0.00303 0.00651 -0.00319
Te23 -0.00110 0.00199 -0.00269
Te24 -0.00139 -0.00111 0.00078
Ta1 0.00251 0.00218 0.00444
Ta2 0.00563 0.00399 0.00126
Ta3 -0.01094 0.00148 0.00051
Ta4 0.02777 0.01910 0.01086
Ta5 0.02584 -0.03862 -0.15390
Ta6 -0.00546 -0.01158 -0.16141

N4 moved by 0.01500 -0.00002 0.00001
N1 0.00070 0.00013 -0.00170
N2 0.00979 -0.00045 -0.00045
N3 -0.00219 -0.00061 -0.00050
N4 -0.05088 -0.02292 0.01890
Al1 0.00024 0.00000 -0.00009
Al2 -0.00031 0.00082 0.00123
Al3 -0.00543 -0.00031 -0.00044
Al4 0.01829 0.00982 -0.00337
Al5 -0.00493 0.00010 -0.00044
Al6 -0.00011 -0.00092 -0.00050
Al7 0.00010 -0.00312 -0.00199
Al8 0.01732 0.00299 0.00399
Al9 -0.00578 0.00089 -0.00093
Al10 0.01755 0.00818 -0.02006
Te1 0.00212 -0.00226 -0.00404
Te2 0.00065 -0.00219 0.00027
Te3 -0.00006 0.00200 -0.00105
Te4 0.00080 0.00037 0.00107
Te5 0.00064 -0.00130 -0.00024
Te6 0.00017 0.00053 -0.00040
Te7 0.00204 0.00001 -0.00570
Te8 -0.00349 -0.00215 0.00529
Te9 -0.00024 -0.00078 0.00109
Te10 0.00032 0.00112 -0.00233
Te11 -0.00152 0.00340 -0.00076
Te12 0.00129 -0.00510 0.00010
Te13 -0.00018 0.00298 0.00441
Te14 0.00049 -0.00307 0.00048
Te15 -0.00152 0.00129 -0.00092
Te16 -0.00001 -0.00107 0.00080
Te17 -0.00020 -0.00099 0.00036
Te18 -0.00152 0.00057 0.00080
Te19 0.00317 0.00175 0.00570
Te20 -0.00084 -0.00124 0.00120
Te21 -0.00040 0.00017 0.00036
Te22 0.00122 0.00101 -0.00003
Te23 -0.00263 0.00486 -0.00442
Te24 0.00143 0.00508 0.00122
Ta1 -0.00080 0.00105 -0.00029
Ta2 0.00040 0.00033 0.00218
Ta3 0.00006 0.00162 0.00153
Ta4 0.00277 -0.00051 0.00038
Ta5 0.00145 -0.00180 -0.00138
Ta6 0.00010 -0.00027 0.00066

N4 moved by -0.01500 0.00002 -0.00001
N1 0.00120 0.00106 -0.00006
N2 -0.01025 -0.00060 -0.00017
N3 -0.00143 -0.00103 -0.00150
N4 0.05018 0.02399 -0.01919
Al1 0.00010 0.00002 -0.00009
Al2 -0.00017 -0.00282 -0.00171
Al3 0.00320 0.00195 0.00152
Al4 -0.01856 -0.01330 0.00364
Al5 0.00536 0.00019 -0.00339
Al6 0.00000 -0.00092 -0.00046
Al7 0.00052 0.00127 0.00219
Al8 -0.01645 -0.00081 -0.00058
Al9 0.00575 -0.00291 0.00083
Al10 -0.01603 -0.00603 0.01553
Te1 0.00070 0.00405 0.00618
Te2 0.00152 -0.00230 0.00006
Te3 -0.00016 0.00185 -0.00108
Te4 0.00079 0.00034 0.00140
Te5 0.00039 -0.00120 -0.00021
Te6 -0.00007 0.00054 -0.00041
Te7 -0.00130 0.00188 0.00355
Te8 0.00518 -0.00087 0.00087
Te9 -0.00033 -0.00086 0.00085
Te10 0.00062 0.00114 -0.00242
Te11 -0.00044 0.00446 -0.00173
Te12 -0.00113 0.00434 0.00018
Te13 -0.00086 -0.00147 -0.00449
Te14 -0.00071 -0.00337 0.00028
Te15 -0.00109 0.00130 -0.00117
Te16 -0.00015 -0.00128 0.00099
Te17 0.00000 -0.00104 0.00045
Te18 -0.00140 0.00120 0.00098
Te19 -0.00283 -0.00058 -0.00684
Te20 -0.00072 -0.00200 0.00206
Te21 -0.00040 0.00024 0.00053
Te22 0.00060 0.00098 -0.00004
Te23 0.00047 -0.00072 0.00014
Te24 -0.00318 -0.00610 0.00153
Ta1 -0.00073 0.00113 -0.00014
Ta2 -0.00126 -0.00026 -0.00300
Ta3 -0.00024 0.00138 0.00162
Ta4 0.00208 -0.00108 -0.00011
Ta5 0.00059 -0.00153 0.00305
Ta6 0.00065 -0.00022 0.00036

N4 moved by -0.00111 0.01496 -0.00004
N1 0.00142 0.00132 0.00058
N2 -0.00076 -0.00819 0.00013
N3 -0.00242 -0.00035 0.00037
N4 -0.02112 -0.39587 0.06255
Al1 0.00000 0.00028 0.00021
Al2 0.00015 -0.00074 -0.00678
Al3 -0.00090 0.00453 0.00190
Al4 0.01190 0.23643 -0.06436
Al5 0.00085 0.00334 -0.00154
Al6 0.00008 -0.00071 -0.00066
Al7 0.00019 0.00045 -0.00632
Al8 0.00086 0.07932 0.08896
Al9 0.00132 0.00550 0.00169
Al10 0.00586 0.05327 -0.07939
Te1 -0.00073 0.00421 0.01013
Te2 0.00105 -0.00203 0.00224
Te3 -0.00030 0.00187 -0.00211
Te4 0.00088 0.00077 0.00160
Te5 0.00057 -0.00132 -0.00022
Te6 0.00012 0.00042 -0.00010
Te7 -0.00061 -0.00143 0.00099
Te8 -0.00046 -0.00022 -0.00863
Te9 -0.00025 -0.00042 0.00110
Te10 0.00053 0.00143 -0.00142
Te11 -0.00198 0.00268 -0.00155
Te12 -0.00545 0.00781 0.00160
Te13 0.00070 0.00324 0.00729
Te14 -0.00006 -0.00336 0.00307
Te15 -0.00111 0.00136 -0.00133
Te16 -0.00014 -0.00127 0.00106
Te17 0.00006 -0.00094 0.00067
Te18 -0.00144 0.00102 0.00056
Te19 0.00045 -0.00405 0.00031
Te20 0.00083 -0.00297 0.00192
Te21 -0.00039 0.00039 0.00072
Te22 0.00089 0.00040 -0.00041
Te23 0.00328 0.01051 -0.01096
Te24 0.00414 0.00531 0.00242
Ta1 -0.00089 0.00064 0.00014
Ta2 -0.00157 -0.00071 -0.00482
Ta3 -0.00033 0.00116 0.00085
Ta4 0.00239 -0.00090 0.00094
Ta5 0.00197 -0.00161 -0.00290
Ta6 0.00043 -0.00057 -0.00050

N4 moved by 0.00111 -0.01496 0.00004
N1 0.00048 -0.00014 -0.00235
N2 0.00039 0.00713 -0.00075
N3 -0.00120 -0.00129 -0.00237
N4 0.01931 0.37725 -0.05253
Al1 0.00034 -0.00027 -0.00038
Al2 -0.00064 -0.00121 0.00623
Al3 -0.00134 -0.00298 -0.00086
Al4 -0.01016 -0.21955 0.05758
Al5 -0.00043 -0.00308 -0.00222
Al6 -0.00018 -0.00113 -0.00030
Al7 0.00043 -0.00227 0.00648
Al8 -0.00022 -0.07850 -0.09130
Al9 -0.00135 -0.00736 -0.00181
Al10 -0.00495 -0.05050 0.07772
Te1 0.00358 -0.00237 -0.00799
Te2 0.00111 -0.00247 -0.00190
Te3 0.00007 0.00197 -0.00002
Te4 0.00072 -0.00006 0.00087
Te5 0.00046 -0.00118 -0.00022
Te6 -0.00002 0.00065 -0.00070
Te7 0.00139 0.00327 -0.00322
Te8 0.00211 -0.00284 0.01460
Te9 -0.00032 -0.00122 0.00084
Te10 0.00041 0.00084 -0.00333
Te11 0.00003 0.00518 -0.00093
Te12 0.00549 -0.00846 -0.00129
Te13 -0.00177 -0.00171 -0.00737
Te14 -0.00016 -0.00309 -0.00229
Te15 -0.00149 0.00122 -0.00076
Te16 -0.00002 -0.00107 0.00074
Te17 -0.00026 -0.00109 0.00014
Te18 -0.00148 0.00076 0.00122
Te19 -0.00016 0.00516 -0.00157
Te20 -0.00239 -0.00028 0.00135
Te21 -0.00040 0.00002 0.00017
Te22 0.00092 0.00160 0.00035
Te23 -0.00554 -0.00648 0.00676
Te24 -0.00579 -0.00629 0.00033
Ta1 -0.00064 0.00154 -0.00058
Ta2 0.00070 0.00079 0.00399
Ta3 0.00016 0.00185 0.00229
Ta4 0.00246 -0.00070 -0.00068
Ta5 0.00007 -0.00172 0.00455
Ta6 0.00031 0.00009 0.00152

N4 moved by -0.00100 -0.00197 0.01484
N1 0.00118 0.00058 -0.00013
N2 -0.00106 0.00081 -0.00889
N3 -0.00163 -0.00111 -0.00050
N4 0.02661 0.11755 -0.51327
Al1 -0.00023 0.00003 -0.00091
Al2 -0.00007 -0.00734 0.00212
Al3 -0.00033 0.00218 0.00790
Al4 -0.00681 -0.09339 0.05396
Al5 -0.00007 0.00191 0.00453
Al6 0.00021 -0.00107 -0.00113
Al7 -0.00005 -0.00799 0.00395
Al8 0.00057 0.07656 0.16186
Al9 -0.00039 -0.00161 0.00560
Al10 -0.02003 -0.09086 0.25045
Te1 -0.00123 0.00496 0.00303
Te2 0.00118 -0.00082 0.00029
Te3 -0.00045 0.00031 -0.00058
Te4 0.00125 0.00090 0.00127
Te5 0.00062 -0.00129 -0.00034
Te6 -0.00012 0.00038 -0.00077
Te7 -0.00486 0.00410 0.00620
Te8 0.00495 -0.01203 0.02724
Te9 -0.00017 -0.00078 0.00121
Te10 0.00072 0.00193 -0.00139
Te11 -0.00006 0.00395 -0.00254
Te12 -0.00037 0.00096 -0.00420
Te13 0.00135 0.00352 0.00122
Te14 -0.00035 -0.00149 0.00003
Te15 -0.00192 0.00038 -0.00253
Te16 0.00011 -0.00119 0.00131
Te17 -0.00029 -0.00145 0.00014
Te18 -0.00162 0.00015 0.00024
Te19 0.00807 0.00421 0.00754
Te20 -0.00293 -0.00123 -0.00092
Te21 -0.00038 0.00039 0.00052
Te22 0.00123 0.00196 0.00078
Te23 -0.00380 -0.00442 0.00127
Te24 -0.00107 -0.00073 -0.00318
Ta1 -0.00058 0.00201 -0.00028
Ta2 -0.00070 -0.00042 -0.00194
Ta3 -0.00048 0.00133 0.00009
Ta4 0.00242 0.00080 0.00210
Ta5 0.00108 -0.00196 -0.00012
Ta6 0.00048 -0.00063 -0.00123

N4 moved by 0.00100 0.00197 -0.01484
N1 0.00072 0.00062 -0.00163
N2 0.00069 -0.00180 0.00822
N3 -0.00200 -0.00053 -0.00149
N4 -0.02514 -0.10204 0.50082
Al1 0.00057 -0.00001 0.00074
Al2 -0.00042 0.00529 -0.00253
Al3 -0.00191 -0.00064 -0.00686
Al4 0.00690 0.09346 -0.05312
Al5 0.00050 -0.00163 -0.00818
Al6 -0.00032 -0.00076 0.00017
Al7 0.00067 0.00609 -0.00367
Al8 -0.00012 -0.08289 -0.16870
Al9 0.00034 -0.00037 -0.00580
Al10 0.01949 0.08361 -0.23299
Te1 0.00407 -0.00315 -0.00079
Te2 0.00098 -0.00366 0.00003
Te3 0.00022 0.00353 -0.00155
Te4 0.00035 -0.00018 0.00119
Te5 0.00041 -0.00120 -0.00010
Te6 0.00022 0.00068 -0.00005
Te7 0.00550 -0.00215 -0.00825
Te8 -0.00340 0.00933 -0.02165
Te9 -0.00041 -0.00086 0.00073
Te10 0.00022 0.00035 -0.00336
Te11 -0.00190 0.00390 0.00004
Te12 0.00060 -0.00189 0.00445
Te13 -0.00241 -0.00197 -0.00121
Te14 0.00012 -0.00493 0.00072
Te15 -0.00068 0.00220 0.00044
Te16 -0.00027 -0.00116 0.00048
Te17 0.00009 -0.00057 0.00067
Te18 -0.00130 0.00160 0.00152
Te19 -0.00757 -0.00298 -0.00857
Te20 0.00138 -0.00200 0.00418
Te21 -0.00042 0.00002 0.00036
Te22 0.00058 0.00003 -0.00085
Te23 0.00157 0.00841 -0.00550
Te24 -0.00076 -0.00045 0.00592
Ta1 -0.00095 0.00017 -0.00016
Ta2 -0.00018 0.00048 0.00109
Ta3 0.00030 0.00167 0.00306
Ta4 0.00243 -0.00239 -0.00183
Ta5 0.00097 -0.00137 0.00175
Ta6 0.00026 0.00015 0.00225

Al1 moved by 0.01500 -0.00002 0.00001
N1 0.00072 -0.00002 -0.00105
N2 -0.00026 -0.00046 -0.00031
N3 -0.00236 -0.00051 -0.00099
N4 -0.00020 0.00032 -0.00047
Al1 -0.13253 0.01312 -0.00249
Al2 0.00025 -0.00146 -0.00035
Al3 -0.00176 0.00087 0.00062
Al4 -0.00011 -0.00094 0.00002
Al5 0.00059 0.00012 -0.00162
Al6 0.01865 0.00127 -0.00107
Al7 -0.00037 -0.00086 0.00013
Al8 0.00096 0.00076 0.00117
Al9 0.00011 -0.00103 -0.00007
Al10 0.00015 0.00099 -0.00123
Te1 0.00198 0.00077 0.00198
Te2 0.00144 -0.00267 -0.00017
Te3 0.00185 0.00982 0.00719
Te4 0.04846 0.03612 -0.01870
Te5 0.01018 -0.00249 0.00234
Te6 0.00052 0.00188 -0.00108
Te7 0.00033 0.00096 -0.00107
Te8 0.00051 -0.00150 0.00293
Te9 0.00970 -0.00414 -0.00194
Te10 0.00002 -0.00144 -0.00248
Te11 -0.00090 0.00394 -0.00144
Te12 0.00001 -0.00029 0.00000
Te13 -0.00031 0.00062 -0.00088
Te14 0.00019 -0.00255 0.00074
Te15 -0.00454 -0.00482 -0.00228
Te16 0.05561 -0.04684 0.01921
Te17 -0.00182 -0.00168 0.00069
Te18 -0.00077 0.00059 0.00098
Te19 0.00029 0.00062 -0.00062
Te20 -0.00059 -0.00172 0.00187
Te21 -0.00128 -0.00047 0.00045
Te22 0.00191 0.00256 -0.00046
Te23 -0.00098 0.00205 -0.00215
Te24 -0.00072 -0.00054 0.00141
Ta1 -0.00023 0.00086 0.00009
Ta2 -0.00327 0.00141 0.00163
Ta3 -0.00328 0.00260 -0.00094
Ta4 0.00523 -0.00278 0.00029
Ta5 -0.00150 -0.00229 -0.00224
Ta6 -0.00184 -0.00076 0.00234

Al1 moved by -0.01500 0.00002 -0.00001
N1 0.00119 0.00120 -0.00072
N2 -0.00014 -0.00058 -0.00031
N3 -0.00128 -0.00112 -0.00102
N4 -0.00034 0.00065 0.00038
Al1 0.13318 -0.01847 0.00416
Al2 -0.00074 -0.00052 -0.00013
Al3 -0.00048 0.00071 0.00043
Al4 0.00016 -0.00099 -0.00026
Al5 -0.00017 0.00016 -0.00215
Al6 -0.01881 -0.00309 0.00009
Al7 0.00099 -0.00099 0.00007
Al8 -0.00015 0.00069 0.00094
Al9 -0.00015 -0.00094 -0.00007
Al10 0.00093 0.00050 -0.00161
Te1 0.00084 0.00106 0.00018
Te2 0.00072 -0.00182 0.00051
Te3 -0.00200 -0.00587 -0.00929
Te4 -0.04486 -0.03333 0.02046
Te5 -0.00917 0.00027 -0.00324
Te6 -0.00044 -0.00083 0.00029
Te7 0.00043 0.00091 -0.00113
Te8 0.00118 -0.00152 0.00318
Te9 -0.01032 0.00284 0.00415
Te10 0.00091 0.00370 -0.00228
Te11 -0.00107 0.00392 -0.00105
Te12 0.00016 -0.00053 0.00027
Te13 -0.00074 0.00092 0.00083
Te14 -0.00041 -0.00388 0.00002
Te15 0.00193 0.00740 0.00017
Te16 -0.05797 0.04712 -0.01838
Te17 0.00162 -0.00032 0.00013
Te18 -0.00215 0.00118 0.00080
Te19 0.00004 0.00053 -0.00056
Te20 -0.00098 -0.00152 0.00141
Te21 0.00048 0.00090 0.00042
Te22 -0.00010 -0.00055 0.00040
Te23 -0.00119 0.00208 -0.00212
Te24 -0.00105 -0.00054 0.00133
Ta1 -0.00130 0.00133 -0.00054
Ta2 0.00238 -0.00137 -0.00244
Ta3 0.00310 0.00038 0.00408
Ta4 -0.00036 0.00116 -0.00002
Ta5 0.00356 -0.00109 0.00391
Ta6 0.00259 0.00026 -0.00130

Al1 moved by -0.00111 0.01496 -0.00004
N1 0.00324 -0.00105 -0.00041
N2 -0.00013 -0.00018 -0.00025
N3 -0.00356 -0.00231 -0.00157
N4 -0.00029 0.00077 0.00004
Al1 0.02606 -0.15403 0.02620
Al2 -0.00032 -0.00010 0.00044
Al3 -0.00110 -0.00004 0.00058
Al4 0.00023 -0.00065 0.00015
Al5 0.00011 -0.00029 -0.00218
Al6 -0.00318 -0.01656 0.00399
Al7 0.00039 -0.00018 0.00020
Al8 0.00030 0.00015 0.00035
Al9 -0.00024 -0.00086 0.00020
Al10 0.00060 0.00012 -0.00156
Te1 0.00222 0.00102 0.00150
Te2 0.00146 -0.00263 -0.00020
Te3 0.00204 0.00732 0.00268
Te4 0.03432 0.03284 -0.01234
Te5 -0.00126 0.01403 -0.03509
Te6 0.00028 0.00180 -0.00032
Te7 0.00039 0.00083 -0.00132
Te8 0.00066 -0.00173 0.00301
Te9 -0.00389 0.03891 0.04082
Te10 0.00037 -0.00066 -0.00184
Te11 -0.00098 0.00399 -0.00102
Te12 0.00010 -0.00062 0.00009
Te13 -0.00140 0.00096 0.00049
Te14 -0.00042 -0.00363 0.00000
Te15 -0.00086 0.00527 0.00058
Te16 -0.05463 0.05311 -0.01889
Te17 0.00009 0.00145 -0.00055
Te18 -0.00124 0.00162 0.00105
Te19 0.00013 0.00023 -0.00092
Te20 -0.00051 -0.00151 0.00205
Te21 -0.00057 0.00222 0.00043
Te22 0.00058 0.00112 0.00031
Te23 -0.00101 0.00219 -0.00206
Te24 -0.00091 -0.00084 0.00095
Ta1 0.00023 0.01081 -0.00488
Ta2 -0.00402 0.00220 -0.00244
Ta3 -0.00543 0.00432 0.00096
Ta4 0.00270 -0.00143 0.00077
Ta5 0.00367 -0.00079 -0.00022
Ta6 0.00574 0.00283 0.00020

Al1 moved by 0.00111 -0.01496 0.00004
N1 -0.00134 0.00225 -0.00136
N2 -0.00027 -0.00086 -0.00037
N3 -0.00008 0.00069 -0.00044
N4 -0.00026 0.00020 -0.00013
Al1 -0.02480 0.15468 -0.02414
Al2 -0.00016 -0.00188 -0.00093
Al3 -0.00114 0.00161 0.00046
Al4 -0.00019 -0.00129 -0.00040
Al5 0.00030 0.00057 -0.00159
Al6 0.00305 0.01466 -0.00491
Al7 0.00023 -0.00167 0.00001
Al8 0.00051 0.00130 0.00177
Al9 0.00019 -0.00111 -0.00034
Al10 0.00048 0.00137 -0.00128
Te1 0.00061 0.00081 0.00067
Te2 0.00071 -0.00187 0.00053
Te3 -0.00223 -0.00345 -0.00484
Te4 -0.03159 -0.03161 0.01449
Te5 0.00232 -0.01665 0.03555
Te6 -0.00019 -0.00078 -0.00045
Te7 0.00037 0.00105 -0.00087
Te8 0.00103 -0.00128 0.00310
Te9 0.00355 -0.04266 -0.04097
Te10 0.00057 0.00294 -0.00293
Te11 -0.00099 0.00388 -0.00147
Te12 0.00007 -0.00019 0.00018
Te13 0.00035 0.00059 -0.00054
Te14 0.00020 -0.00280 0.00076
Te15 -0.00176 -0.00270 -0.00269
Te16 0.05216 -0.05420 0.01989
Te17 -0.00029 -0.00344 0.00136
Te18 -0.00168 0.00016 0.00075
Te19 0.00020 0.00092 -0.00026
Te20 -0.00107 -0.00173 0.00123
Te21 -0.00023 -0.00175 0.00044
Te22 0.00123 0.00088 -0.00040
Te23 -0.00117 0.00194 -0.00220
Te24 -0.00086 -0.00024 0.00179
Ta1 -0.00174 -0.00866 0.00448
Ta2 0.00312 -0.00216 0.00166
Ta3 0.00523 -0.00138 0.00214
Ta4 0.00217 -0.00016 -0.00049
Ta5 -0.00161 -0.00258 0.00192
Ta6 -0.00500 -0.00337 0.00079

Al1 moved by -0.00100 -0.00197 0.01484
N1 0.00036 0.00148 -0.00182
N2 -0.00026 -0.00065 -0.00071
N3 -0.00127 -0.00002 -0.00223
N4 -0.00027 0.00075 -0.00081
Al1 0.00355 0.04534 -0.12269
Al2 -0.00026 -0.00105 0.00001
Al3 -0.00097 0.00143 0.00099
Al4 0.00021 -0.00086 0.00067
Al5 0.00033 0.00027 -0.00159
Al6 0.00023 0.00400 -0.00171
Al7 0.00034 -0.00075 0.00035
Al8 0.00046 0.00076 0.00212
Al9 -0.00008 -0.00094 0.00021
Al10 0.00041 0.00063 -0.00101
Te1 0.00075 0.00107 0.00033
Te2 0.00096 -0.00240 0.00014
Te3 0.00048 -0.00175 -0.00694
Te4 -0.02421 -0.01642 0.01710
Te5 0.00212 -0.03528 0.07663
Te6 -0.00007 -0.00079 0.00085
Te7 0.00033 0.00089 -0.00112
Te8 0.00105 -0.00115 0.00298
Te9 -0.00262 0.02983 0.03005
Te10 0.00052 0.00396 -0.00291
Te11 -0.00095 0.00396 -0.00154
Te12 0.00014 -0.00046 -0.00028
Te13 -0.00007 0.00099 -0.00046
Te14 -0.00009 -0.00341 0.00029
Te15 -0.00201 0.00014 -0.00293
Te16 0.02188 -0.02155 0.01293
Te17 -0.00010 -0.00186 0.00096
Te18 -0.00213 -0.00042 0.00190
Te19 0.00010 0.00042 -0.00077
Te20 -0.00113 -0.00149 0.00085
Te21 -0.00040 0.00017 0.00027
Te22 0.00135 0.00260 0.00166
Te23 -0.00116 0.00205 -0.00245
Te24 -0.00091 -0.00064 0.00100
Ta1 -0.00141 -0.00285 -0.00748
Ta2 0.00646 -0.00325 0.00087
Ta3 -0.00418 0.00158 0.00109
Ta4 0.00266 -0.00008 0.00289
Ta5 -0.00482 -0.00423 0.00215
Ta6 0.00470 -0.00004 0.00015

Al1 moved by 0.00100 0.00197 -0.01484
N1 0.00152 -0.00027 0.00005
N2 -0.00014 -0.00039 0.00008
N3 -0.00234 -0.00158 0.00021
N4 -0.00027 0.00023 0.00071
Al1 -0.00374 -0.04175 0.11820
Al2 -0.00023 -0.00092 -0.00049
Al3 -0.00127 0.00013 0.00005
Al4 -0.00017 -0.00108 -0.00090
Al5 0.00008 0.00000 -0.00218
Al6 -0.00035 -0.00584 0.00070
Al7 0.00028 -0.00109 -0.00014
Al8 0.00035 0.00067 -0.00002
Al9 0.00003 -0.00103 -0.00035
Al10 0.00068 0.00085 -0.00184
Te1 0.00209 0.00077 0.00185
Te2 0.00121 -0.00210 0.00019
Te3 -0.00069 0.00566 0.00481
Te4 0.02592 0.01715 -0.01433
Te5 -0.00080 0.03027 -0.07320
Te6 0.00017 0.00188 -0.00163
Te7 0.00043 0.00099 -0.00107
Te8 0.00064 -0.00185 0.00313
Te9 0.00210 -0.03243 -0.02841
Te10 0.00042 -0.00169 -0.00186
Te11 -0.00102 0.00391 -0.00094
Te12 0.00003 -0.00036 0.00055
Te13 -0.00099 0.00055 0.00042
Te14 -0.00014 -0.00303 0.00047
Te15 -0.00060 0.00244 0.00086
Te16 -0.02192 0.01906 -0.01074
Te17 -0.00011 -0.00014 -0.00016
Te18 -0.00079 0.00218 -0.00010
Te19 0.00023 0.00072 -0.00041
Te20 -0.00044 -0.00175 0.00243
Te21 -0.00040 0.00025 0.00062
Te22 0.00046 -0.00063 -0.00175
Te23 -0.00101 0.00209 -0.00181
Te24 -0.00085 -0.00044 0.00174
Ta1 -0.00011 0.00506 0.00700
Ta2 -0.00735 0.00327 -0.00162
Ta3 0.00398 0.00141 0.00202
Ta4 0.00221 -0.00154 -0.00262
Ta5 0.00687 0.00085 -0.00041
Ta6 -0.00393 -0.00046 0.00085

Al2 moved by 0.01500 -0.00002 0.00001
N1 0.00158 0.00117 -0.00335
N2 -0.00046 -0.00052 -0.00097
N3 -0.00144 -0.00086 0.00142
N4 -0.00033 0.00086 0.00019
Al1 0.00066 -0.00003 -0.00007
Al2 -0.14435 -0.00454 -0.00088
Al3 -0.00089 0.00104 0.00067
Al4 -0.00014 0.00053 -0.00339
Al5 0.00045 0.00338 -0.00392
Al6 -0.00105 -0.00093 -0.00054
Al7 0.01887 -0.00118 0.00020
Al8 0.00031 0.00085 0.00094
Al9 -0.00055 -0.00282 0.00278
Al10 -0.00025 -0.00167 0.00075
Te1 0.00143 0.00093 0.00100
Te2 0.06043 0.03642 0.02319
Te3 -0.00015 0.00181 -0.00124
Te4 0.00079 0.00061 0.00141
Te5 0.00042 -0.00130 -0.00025
Te6 0.00032 0.00032 -0.00024
Te7 0.00756 0.00325 -0.00121
Te8 0.00101 -0.00239 0.00215
Te9 -0.00009 -0.00075 0.00096
Te10 0.00040 0.00127 -0.00245
Te11 -0.00040 0.00443 0.00001
Te12 0.00729 -0.00064 -0.00087
Te13 -0.00057 0.00073 0.00010
Te14 0.05789 -0.04078 -0.02072
Te15 -0.00103 0.00138 -0.00062
Te16 -0.00021 -0.00147 0.00068
Te17 0.00006 -0.00094 0.00037
Te18 -0.00070 0.00124 0.00067
Te19 -0.00139 0.00052 -0.00064
Te20 -0.00031 -0.00058 0.00321
Te21 0.00013 0.00048 0.00051
Te22 0.00076 0.00105 0.00001
Te23 -0.00131 0.00119 -0.00332
Te24 -0.00186 -0.00045 0.00142
Ta1 0.00028 0.00115 -0.00034
Ta2 -0.00088 -0.00088 -0.00053
Ta3 -0.00290 0.00154 0.01003
Ta4 0.00168 -0.00066 0.00032
Ta5 0.00102 -0.00129 0.00114
Ta6 -0.00207 -0.00144 -0.00859

Al2 moved by -0.01500 0.00002 -0.00001
N1 0.00032 0.00002 0.00157
N2 0.00004 -0.00054 0.00035
N3 -0.00217 -0.00078 -0.00344
N4 -0.00019 0.00009 -0.00028
Al1 -0.00033 0.00006 -0.00010
Al2 0.14394 -0.00213 -0.00299
Al3 -0.00135 0.00054 0.00036
Al4 0.00013 -0.00246 0.00315
Al5 0.00001 -0.00309 0.00014
Al6 0.00094 -0.00093 -0.00043
Al7 -0.01825 -0.00069 -0.00004
Al8 0.00050 0.00060 0.00117
Al9 0.00055 0.00085 -0.00291
Al10 0.00129 0.00317 -0.00360
Te1 0.00139 0.00090 0.00117
Te2 -0.05580 -0.03880 -0.02137
Te3 -0.00007 0.00204 -0.00090
Te4 0.00080 0.00010 0.00106
Te5 0.00061 -0.00120 -0.00020
Te6 -0.00021 0.00077 -0.00058
Te7 -0.00678 -0.00087 -0.00108
Te8 0.00067 -0.00062 0.00396
Te9 -0.00049 -0.00092 0.00095
Te10 0.00054 0.00100 -0.00231
Te11 -0.00157 0.00341 -0.00249
Te12 -0.00713 -0.00024 0.00164
Te13 -0.00048 0.00081 -0.00015
Te14 -0.06068 0.03648 0.02300
Te15 -0.00158 0.00122 -0.00147
Te16 0.00005 -0.00088 0.00112
Te17 -0.00026 -0.00109 0.00044
Te18 -0.00221 0.00053 0.00110
Te19 0.00172 0.00063 -0.00052
Te20 -0.00126 -0.00267 0.00006
Te21 -0.00092 -0.00005 0.00040
Te22 0.00105 0.00095 -0.00008
Te23 -0.00086 0.00293 -0.00095
Te24 0.00010 -0.00061 0.00133
Ta1 -0.00181 0.00101 -0.00009
Ta2 0.00001 0.00095 -0.00029
Ta3 0.00275 0.00149 -0.00683
Ta4 0.00317 -0.00095 -0.00006
Ta5 0.00101 -0.00204 0.00053
Ta6 0.00278 0.00099 0.00966

Al2 moved by -0.00111 0.01496 -0.00004
N1 0.00132 0.00036 -0.00234
N2 -0.00190 -0.00043 -0.00641
N3 -0.00217 -0.00133 -0.00280
N4 0.00154 0.00082 -0.00623
Al1 -0.00034 0.00086 -0.00007
Al2 0.00951 -0.14788 -0.00231
Al3 -0.00109 0.00183 0.00278
Al4 0.00089 -0.00528 0.00350
Al5 0.01119 0.00618 0.00786
Al6 0.00047 -0.00040 -0.00025
Al7 -0.00133 -0.01195 -0.00681
Al8 0.00068 0.00097 0.00295
Al9 -0.00112 -0.00520 0.00321
Al10 -0.00908 0.00856 0.00790
Te1 0.00116 0.00039 -0.00004
Te2 0.03803 0.02716 0.01594
Te3 -0.00017 0.00156 -0.00106
Te4 0.00091 0.00048 0.00102
Te5 0.00061 -0.00126 -0.00042
Te6 -0.00020 -0.00063 -0.00178
Te7 0.00147 0.07292 -0.02692
Te8 0.00089 -0.00048 0.00377
Te9 -0.00033 -0.00054 0.00131
Te10 0.00050 0.00114 -0.00232
Te11 -0.00180 0.00224 -0.00318
Te12 -0.00054 0.01113 -0.01997
Te13 -0.00029 0.00046 -0.00110
Te14 -0.04633 0.03156 0.02026
Te15 -0.00137 0.00115 -0.00066
Te16 -0.00012 -0.00166 0.00108
Te17 -0.00018 -0.00126 0.00046
Te18 -0.00169 -0.00044 -0.00013
Te19 0.00005 0.00245 -0.00123
Te20 -0.00075 -0.00079 0.00268
Te21 -0.00033 0.00109 0.00148
Te22 0.00080 0.00080 -0.00014
Te23 -0.00098 0.00000 -0.00351
Te24 -0.00103 0.00120 0.00180
Ta1 -0.00077 0.00115 -0.00035
Ta2 -0.00044 0.00041 0.00050
Ta3 -0.00191 0.00269 0.00534
Ta4 0.00253 -0.00062 -0.00115
Ta5 0.00116 -0.00117 0.00158
Ta6 0.00256 0.00177 0.00577

Al2 moved by 0.00111 -0.01496 0.00004
N1 0.00058 0.00083 0.00058
N2 0.00151 -0.00062 0.00584
N3 -0.00146 -0.00031 0.00079
N4 -0.00210 0.00014 0.00620
Al1 0.00068 -0.00085 -0.00010
Al2 -0.00912 0.15074 -0.00090
Al3 -0.00115 -0.00027 -0.00176
Al4 -0.00086 0.00341 -0.00373
Al5 -0.01082 -0.00596 -0.01167
Al6 -0.00058 -0.00145 -0.00071
Al7 0.00194 0.01014 0.00696
Al8 0.00013 0.00046 -0.00086
Al9 0.00110 0.00329 -0.00334
Al10 0.01022 -0.00713 -0.01079
Te1 0.00167 0.00144 0.00222
Te2 -0.03518 -0.03173 -0.01522
Te3 -0.00005 0.00228 -0.00107
Te4 0.00069 0.00024 0.00145
Te5 0.00042 -0.00123 -0.00002
Te6 0.00031 0.00171 0.00095
Te7 -0.00096 -0.07583 0.02623
Te8 0.00081 -0.00254 0.00235
Te9 -0.00024 -0.00111 0.00063
Te10 0.00043 0.00113 -0.00244
Te11 -0.00015 0.00561 0.00070
Te12 0.00071 -0.01222 0.02049
Te13 -0.00076 0.00109 0.00106
Te14 0.04477 -0.03775 -0.01880
Te15 -0.00124 0.00144 -0.00144
Te16 -0.00005 -0.00068 0.00072
Te17 -0.00001 -0.00076 0.00035
Te18 -0.00122 0.00221 0.00189
Te19 0.00029 -0.00129 0.00008
Te20 -0.00082 -0.00246 0.00060
Te21 -0.00047 -0.00066 -0.00058
Te22 0.00101 0.00120 0.00007
Te23 -0.00122 0.00411 -0.00077
Te24 -0.00074 -0.00229 0.00096
Ta1 -0.00076 0.00103 -0.00008
Ta2 -0.00043 -0.00035 -0.00132
Ta3 0.00171 0.00034 -0.00221
Ta4 0.00233 -0.00097 0.00141
Ta5 0.00088 -0.00216 0.00008
Ta6 -0.00181 -0.00222 -0.00476

Al2 moved by -0.00100 -0.00197 0.01484
N1 0.00116 0.00066 -0.00075
N2 -0.00174 -0.00735 0.00273
N3 -0.00233 -0.00034 -0.00090
N4 0.00093 -0.00590 0.00233
Al1 0.00009 0.00057 0.00024
Al2 0.01082 0.01743 -0.12549
Al3 -0.00137 0.00260 -0.00071
Al4 -0.01099 0.00984 0.00498
Al5 -0.00301 0.00169 -0.00823
Al6 0.00005 -0.00063 -0.00017
Al7 -0.00103 -0.00613 -0.00803
Al8 0.00026 0.00299 0.00139
Al9 0.01016 0.00988 0.00521
Al10 0.00370 0.00224 -0.00849
Te1 0.00161 0.00024 0.00077
Te2 0.01625 0.00930 0.01413
Te3 0.00004 0.00230 -0.00111
Te4 0.00069 0.00030 0.00115
Te5 0.00046 -0.00158 -0.00046
Te6 0.00032 -0.00139 0.00201
Te7 -0.00064 -0.03340 0.01714
Te8 0.00113 -0.00313 0.00111
Te9 -0.00032 -0.00080 0.00110
Te10 0.00054 0.00084 -0.00218
Te11 -0.00027 0.00505 -0.00003
Te12 -0.00084 -0.02347 0.07520
Te13 -0.00064 0.00022 -0.00017
Te14 -0.02306 0.01435 0.01667
Te15 -0.00148 0.00125 0.00164
Te16 -0.00011 -0.00132 0.00099
Te17 -0.00001 -0.00084 0.00060
Te18 -0.00151 0.00046 0.00129
Te19 0.00051 0.00120 0.00129
Te20 -0.00083 -0.00350 -0.00128
Te21 -0.00047 0.00047 0.00135
Te22 0.00051 -0.00044 -0.00081
Te23 -0.00136 0.00415 -0.00145
Te24 -0.00049 -0.00175 0.00281
Ta1 -0.00101 0.00132 -0.00081
Ta2 -0.00027 0.00075 -0.00019
Ta3 0.00254 0.00313 0.00213
Ta4 0.00246 -0.00135 -0.00068
Ta5 0.00081 -0.00123 0.00095
Ta6 -0.00128 0.00134 0.00271

Al2 moved by 0.00100 0.00197 -0.01484
N1 0.00074 0.00053 -0.00102
N2 0.00135 0.00635 -0.00337
N3 -0.00130 -0.00130 -0.00110
N4 -0.00149 0.00692 -0.00243
Al1 0.00025 -0.00055 -0.00042
Al2 -0.01105 -0.02014 0.13127
Al3 -0.00087 -0.00104 0.00176
Al4 0.01109 -0.01181 -0.00527
Al5 0.00344 -0.00139 0.00452
Al6 -0.00016 -0.00121 -0.00079
Al7 0.00165 0.00429 0.00831
Al8 0.00055 -0.00156 0.00071
Al9 -0.01027 -0.01191 -0.00541
Al10 -0.00262 -0.00074 0.00571
Te1 0.00120 0.00160 0.00139
Te2 -0.01423 -0.01384 -0.01419
Te3 -0.00027 0.00155 -0.00103
Te4 0.00091 0.00041 0.00132
Te5 0.00057 -0.00092 0.00002
Te6 -0.00020 0.00234 -0.00284
Te7 0.00140 0.03484 -0.01962
Te8 0.00054 0.00012 0.00499
Te9 -0.00025 -0.00083 0.00084
Te10 0.00040 0.00142 -0.00258
Te11 -0.00170 0.00281 -0.00247
Te12 0.00108 0.02375 -0.08014
Te13 -0.00040 0.00132 0.00011
Te14 0.02266 -0.02062 -0.01625
Te15 -0.00114 0.00132 -0.00369
Te16 -0.00005 -0.00102 0.00081
Te17 -0.00018 -0.00119 0.00021
Te18 -0.00140 0.00131 0.00050
Te19 -0.00018 -0.00006 -0.00249
Te20 -0.00074 0.00024 0.00455
Te21 -0.00033 -0.00006 -0.00045
Te22 0.00130 0.00242 0.00073
Te23 -0.00081 -0.00003 -0.00282
Te24 -0.00127 0.00070 -0.00006
Ta1 -0.00052 0.00090 0.00034
Ta2 -0.00060 -0.00068 -0.00063
Ta3 -0.00266 -0.00009 0.00102
Ta4 0.00239 -0.00024 0.00095
Ta5 0.00123 -0.00210 0.00071
Ta6 0.00197 -0.00178 -0.00169

Al3 moved by 0.01500 -0.00002 0.00001
N1 0.00056 -0.00210 -0.00331
N2 0.01596 0.00424 0.00200
N3 -0.00246 0.00101 0.00025
N4 -0.00459 0.00035 0.00044
Al1 -0.00048 -0.00001 0.00001
Al2 -0.00001 -0.00095 -0.00047
Al3 -0.13355 0.00508 0.00961
Al4 0.00006 -0.00105 -0.00020
Al5 -0.00420 0.00107 -0.00221
Al6 0.00063 -0.00093 -0.00031
Al7 0.00007 -0.00086 0.00022
Al8 0.01981 0.00028 0.00002
Al9 -0.00072 -0.00015 0.00009
Al10 0.00171 0.00092 -0.00127
Te1 0.04744 0.01825 0.02061
Te2 0.00115 -0.00257 0.00006
Te3 0.00003 0.00195 -0.00132
Te4 0.00072 0.00006 0.00131
Te5 0.00051 -0.00110 -0.00058
Te6 0.00063 0.00027 -0.00016
Te7 0.00059 0.00083 -0.00035
Te8 -0.00029 -0.00252 0.00322
Te9 0.00016 -0.00095 0.00096
Te10 -0.00060 0.00118 -0.00240
Te11 0.00653 0.00435 -0.00450
Te12 0.00046 0.00041 0.00016
Te13 0.05197 -0.02593 -0.03139
Te14 -0.00019 -0.00294 0.00047
Te15 -0.00316 0.00219 -0.00055
Te16 0.00011 -0.00102 0.00065
Te17 -0.00049 -0.00097 0.00048
Te18 -0.00129 0.00085 0.00090
Te19 0.00067 0.00067 -0.00151
Te20 -0.00082 -0.00178 0.00192
Te21 -0.00039 0.00024 0.00037
Te22 0.00307 0.00056 -0.00031
Te23 -0.00004 0.00094 0.00089
Te24 -0.00033 -0.00161 0.00155
Ta1 -0.00090 0.00112 -0.00045
Ta2 -0.00108 0.00512 0.01081
Ta3 -0.00078 0.00224 0.00121
Ta4 0.00336 -0.00076 0.00077
Ta5 0.00022 -0.00566 -0.00917
Ta6 -0.00008 -0.00031 0.00146

Al3 moved by -0.01500 0.00002 -0.00001
N1 0.00134 0.00330 0.00159
N2 -0.01653 -0.00708 -0.00359
N3 -0.00117 -0.00264 -0.00220
N4 0.00404 0.00055 -0.00056
Al1 0.00081 0.00003 -0.00019
Al2 -0.00048 -0.00104 -0.00001
Al3 0.13186 0.00122 -0.00349
Al4 -0.00002 -0.00081 -0.00005
Al5 0.00461 -0.00091 -0.00169
Al6 -0.00073 -0.00091 -0.00067
Al7 0.00055 -0.00099 -0.00001
Al8 -0.01899 0.00120 0.00202
Al9 0.00066 -0.00184 -0.00027
Al10 -0.00062 0.00056 -0.00147
Te1 -0.04686 -0.01772 -0.02023
Te2 0.00101 -0.00192 0.00027
Te3 -0.00025 0.00189 -0.00082
Te4 0.00088 0.00065 0.00116
Te5 0.00052 -0.00140 0.00014
Te6 -0.00053 0.00082 -0.00065
Te7 0.00019 0.00105 -0.00185
Te8 0.00199 -0.00050 0.00290
Te9 -0.00074 -0.00070 0.00098
Te10 0.00154 0.00111 -0.00235
Te11 -0.00854 0.00360 0.00187
Te12 -0.00028 -0.00123 0.00012
Te13 -0.05116 0.02590 0.02938
Te14 -0.00003 -0.00350 0.00029
Te15 0.00055 0.00038 -0.00152
Te16 -0.00028 -0.00134 0.00115
Te17 0.00028 -0.00107 0.00035
Te18 -0.00163 0.00092 0.00089
Te19 -0.00035 0.00047 0.00033
Te20 -0.00074 -0.00146 0.00135
Te21 -0.00041 0.00018 0.00052
Te22 -0.00126 0.00143 0.00025
Te23 -0.00209 0.00320 -0.00514
Te24 -0.00146 0.00054 0.00119
Ta1 -0.00064 0.00105 0.00002
Ta2 0.00018 -0.00507 -0.01172
Ta3 0.00061 0.00077 0.00192
Ta4 0.00150 -0.00087 -0.00049
Ta5 0.00184 0.00233 0.01074
Ta6 0.00083 -0.00017 -0.00045

Al3 moved by -0.00111 0.01496 -0.00004
N1 0.00126 0.00021 -0.00123
N2 0.00388 0.20435 0.08842
N3 -0.00188 -0.00174 -0.00155
N4 -0.00108 0.00417 0.00172
Al1 0.00029 -0.00081 0.00045
Al2 -0.00002 0.00007 0.00177
Al3 0.00964 -0.27294 -0.13646
Al4 -0.00037 -0.00081 -0.00108
Al5 0.00123 -0.00985 0.02421
Al6 -0.00014 -0.00125 -0.00048
Al7 0.00005 0.00003 0.00248
Al8 -0.00006 -0.01077 -0.00663
Al9 0.00222 0.02673 -0.00175
Al10 0.00085 -0.00420 -0.00042
Te1 0.02137 0.01871 0.01634
Te2 0.00106 -0.00249 -0.00096
Te3 -0.00046 0.00158 -0.00076
Te4 0.00093 0.00037 0.00121
Te5 0.00036 -0.00065 -0.00189
Te6 -0.00016 0.00047 -0.00042
Te7 -0.00167 0.00147 -0.00473
Te8 0.00160 -0.00010 0.00262
Te9 -0.00033 -0.00108 0.00048
Te10 0.00039 0.00161 -0.00213
Te11 -0.00204 0.01946 -0.01223
Te12 -0.00128 -0.00234 -0.00053
Te13 -0.03522 0.02498 0.02648
Te14 -0.00015 -0.00317 -0.00086
Te15 -0.00104 0.00073 -0.00097
Te16 -0.00012 -0.00085 0.00080
Te17 -0.00022 -0.00141 -0.00002
Te18 -0.00141 0.00111 0.00112
Te19 0.00245 0.00124 -0.00420
Te20 -0.00311 -0.00389 0.00527
Te21 -0.00040 0.00005 0.00031
Te22 0.00033 0.00250 0.00177
Te23 -0.00060 0.00461 -0.00154
Te24 0.00081 -0.00263 0.00012
Ta1 -0.00085 0.00226 -0.00041
Ta2 -0.00066 0.00161 0.00030
Ta3 0.00025 0.00194 0.00214
Ta4 0.00230 -0.00091 -0.00122
Ta5 0.00150 0.00122 0.00348
Ta6 0.00048 0.00043 0.00096

Al3 moved by 0.00111 -0.01496 0.00004
N1 0.00064 0.00098 -0.00054
N2 -0.00352 -0.19141 -0.08029
N3 -0.00174 0.00010 -0.00045
N4 0.00053 -0.00319 -0.00184
Al1 0.00005 0.00082 -0.00063
Al2 -0.00048 -0.00206 -0.00225
Al3 -0.01348 0.26044 0.12867
Al4 0.00040 -0.00111 0.00086
Al5 -0.00079 0.01009 -0.02808
Al6 0.00004 -0.00060 -0.00049
Al7 0.00058 -0.00188 -0.00225
Al8 0.00085 0.01219 0.00880
Al9 -0.00222 -0.02835 0.00182
Al10 0.00022 0.00567 -0.00241
Te1 -0.01865 -0.01666 -0.01430
Te2 0.00110 -0.00200 0.00128
Te3 0.00023 0.00226 -0.00137
Te4 0.00066 0.00034 0.00126
Te5 0.00066 -0.00184 0.00144
Te6 0.00026 0.00060 -0.00039
Te7 0.00245 0.00040 0.00254
Te8 0.00009 -0.00293 0.00349
Te9 -0.00025 -0.00056 0.00146
Te10 0.00055 0.00066 -0.00264
Te11 0.00015 -0.01187 0.01042
Te12 0.00147 0.00154 0.00079
Te13 0.03499 -0.02347 -0.02726
Te14 -0.00008 -0.00327 0.00161
Te15 -0.00157 0.00184 -0.00110
Te16 -0.00004 -0.00150 0.00099
Te17 0.00002 -0.00062 0.00083
Te18 -0.00151 0.00065 0.00067
Te19 -0.00211 -0.00010 0.00301
Te20 0.00150 0.00058 -0.00194
Te21 -0.00040 0.00036 0.00057
Te22 0.00147 -0.00051 -0.00183
Te23 -0.00156 -0.00050 -0.00271
Te24 -0.00258 0.00156 0.00260
Ta1 -0.00068 -0.00007 -0.00002
Ta2 -0.00021 -0.00153 -0.00110
Ta3 -0.00042 0.00107 0.00099
Ta4 0.00256 -0.00069 0.00149
Ta5 0.00054 -0.00454 -0.00180
Ta6 0.00028 -0.00091 0.00006

Al3 moved by -0.00100 -0.00197 0.01484
N1 0.00047 0.00103 -0.00149
N2 0.00051 0.05733 0.05488
N3 -0.00144 -0.00099 -0.00182
N4 -0.00081 0.00132 0.00717
Al1 0.00029 0.00018 0.00032
Al2 -0.00014 0.00113 -0.00142
Al3 0.01343 -0.09503 -0.14854
Al4 -0.00047 -0.00184 -0.00312
Al5 -0.00018 0.02754 0.02610
Al6 -0.00013 -0.00104 0.00088
Al7 0.00029 0.00146 -0.00113
Al8 -0.00119 -0.00975 -0.00617
Al9 0.00038 -0.00047 -0.00664
Al10 0.00173 0.00540 -0.00416
Te1 0.02033 0.01261 0.01876
Te2 0.00100 -0.00296 -0.00061
Te3 0.00017 0.00244 -0.00052
Te4 0.00046 0.00017 0.00091
Te5 0.00040 -0.00135 0.00074
Te6 0.00004 0.00124 -0.00128
Te7 -0.00029 -0.00177 -0.00084
Te8 0.00116 -0.00016 0.00397
Te9 -0.00050 -0.00093 0.00088
Te10 0.00049 0.00103 -0.00258
Te11 -0.00366 -0.01115 0.02181
Te12 -0.00077 -0.00182 0.00096
Te13 -0.03281 0.02076 0.02458
Te14 -0.00030 -0.00354 -0.00053
Te15 -0.00099 0.00176 0.00107
Te16 -0.00009 -0.00139 0.00035
Te17 0.00002 -0.00046 0.00084
Te18 -0.00140 0.00093 0.00121
Te19 0.00059 -0.00219 -0.00014
Te20 -0.00069 0.00002 0.00304
Te21 -0.00053 0.00008 0.00030
Te22 -0.00008 0.00064 0.00037
Te23 0.00093 -0.00001 -0.00240
Te24 0.00032 -0.00249 0.00216
Ta1 -0.00092 0.00052 -0.00029
Ta2 0.00058 0.00113 0.00204
Ta3 0.00036 0.00145 0.00325
Ta4 0.00219 -0.00111 -0.00189
Ta5 -0.00001 0.00066 0.00621
Ta6 0.00125 -0.00036 0.00276

Al3 moved by 0.00100 0.00197 -0.01484
N1 0.00142 0.00015 -0.00027
N2 -0.00079 -0.05781 -0.05619
N3 -0.00217 -0.00065 -0.00017
N4 0.00027 -0.00036 -0.00727
Al1 0.00005 -0.00017 -0.00050
Al2 -0.00035 -0.00311 0.00093
Al3 -0.01674 0.09769 0.14775
Al4 0.00052 -0.00009 0.00289
Al5 0.00063 -0.02659 -0.02915
Al6 0.00003 -0.00080 -0.00186
Al7 0.00033 -0.00330 0.00132
Al8 0.00199 0.01125 0.00831
Al9 -0.00044 -0.00156 0.00658
Al10 -0.00064 -0.00390 0.00130
Te1 -0.01778 -0.01101 -0.01653
Te2 0.00115 -0.00152 0.00094
Te3 -0.00039 0.00141 -0.00161
Te4 0.00114 0.00054 0.00156
Te5 0.00062 -0.00114 -0.00119
Te6 0.00006 -0.00017 0.00046
Te7 0.00105 0.00362 -0.00134
Te8 0.00053 -0.00285 0.00214
Te9 -0.00009 -0.00071 0.00105
Te10 0.00044 0.00124 -0.00218
Te11 0.00183 0.01785 -0.02238
Te12 0.00095 0.00102 -0.00068
Te13 0.03275 -0.01998 -0.02494
Te14 0.00008 -0.00289 0.00128
Te15 -0.00162 0.00081 -0.00315
Te16 -0.00008 -0.00097 0.00144
Te17 -0.00023 -0.00157 -0.00009
Te18 -0.00152 0.00084 0.00058
Te19 -0.00027 0.00332 -0.00102
Te20 -0.00090 -0.00334 0.00028
Te21 -0.00028 0.00033 0.00058
Te22 0.00188 0.00134 -0.00044
Te23 -0.00300 0.00413 -0.00184
Te24 -0.00211 0.00143 0.00058
Ta1 -0.00062 0.00166 -0.00013
Ta2 -0.00146 -0.00108 -0.00285
Ta3 -0.00051 0.00157 -0.00011
Ta4 0.00266 -0.00049 0.00216
Ta5 0.00208 -0.00400 -0.00451
Ta6 -0.00049 -0.00011 -0.00174

Al4 moved by 0.01500 -0.00002 0.00001
N1 0.00087 0.00060 -0.00091
N2 -0.00582 0.00035 -0.00059
N3 -0.00175 -0.00063 -0.00094
N4 0.01832 0.01354 -0.00425
Al1 0.00004 0.00021 0.00012
Al2 -0.00037 -0.00014 -0.01129
Al3 -0.00108 0.00037 -0.00004
Al4 -0.12197 -0.01698 0.00222
Al5 0.00256 0.00018 -0.00138
Al6 0.00004 -0.00096 -0.00051
Al7 -0.00022 -0.00124 0.01363
Al8 -0.00351 0.00288 0.00091
Al9 0.02402 -0.00127 0.00132
Al10 -0.00173 0.00172 -0.00230
Te1 0.00189 0.00042 0.00035
Te2 0.00183 -0.00234 -0.00002
Te3 -0.00005 0.00179 -0.00092
Te4 0.00081 0.00031 0.00134
Te5 0.00055 -0.00132 -0.00032
Te6 -0.00003 0.00062 -0.00062
Te7 0.00005 -0.00021 0.00003
Te8 0.00707 -0.00324 0.00400
Te9 -0.00032 -0.00110 0.00066
Te10 0.00054 0.00134 -0.00264
Te11 -0.00077 0.00395 -0.00121
Te12 0.03594 -0.03525 -0.00820
Te13 -0.00050 0.00099 0.00051
Te14 -0.00156 -0.00337 0.00019
Te15 -0.00122 0.00135 -0.00085
Te16 -0.00010 -0.00123 0.00093
Te17 -0.00020 -0.00110 0.00048
Te18 -0.00144 0.00092 0.00114
Te19 0.00040 0.00259 -0.00145
Te20 0.00099 -0.00090 0.00387
Te21 -0.00045 0.00037 0.00073
Te22 0.00076 0.00083 -0.00006
Te23 -0.00118 0.00237 -0.00269
Te24 0.04503 0.03382 0.00618
Ta1 -0.00078 0.00098 -0.00019
Ta2 -0.00062 0.00027 -0.00032
Ta3 0.00037 0.00153 0.00161
Ta4 0.00254 -0.00104 0.00018
Ta5 0.00130 -0.00162 0.00069
Ta6 -0.00024 -0.00035 0.00060

Al4 moved by -0.01500 0.00002 -0.00001
N1 0.00103 0.00059 -0.00086
N2 0.00541 -0.00133 -0.00005
N3 -0.00187 -0.00101 -0.00105
N4 -0.01853 -0.01060 0.00362
Al1 0.00031 -0.00019 -0.00029
Al2 -0.00012 -0.00184 0.01083
Al3 -0.00116 0.00115 0.00106
Al4 0.12074 0.00883 -0.00358
Al5 -0.00213 0.00008 -0.00234
Al6 -0.00015 -0.00088 -0.00046
Al7 0.00083 -0.00061 -0.01338
Al8 0.00435 -0.00127 0.00122
Al9 -0.02415 -0.00067 -0.00151
Al10 0.00284 -0.00018 -0.00056
Te1 0.00094 0.00141 0.00181
Te2 0.00034 -0.00216 0.00031
Te3 -0.00017 0.00205 -0.00121
Te4 0.00079 0.00040 0.00113
Te5 0.00048 -0.00117 -0.00012
Te6 0.00013 0.00045 -0.00018
Te7 0.00070 0.00209 -0.00223
Te8 -0.00522 0.00027 0.00244
Te9 -0.00025 -0.00055 0.00128
Te10 0.00040 0.00092 -0.00212
Te11 -0.00120 0.00392 -0.00129
Te12 -0.03720 0.03634 0.00921
Te13 -0.00055 0.00054 -0.00057
Te14 0.00134 -0.00306 0.00059
Te15 -0.00138 0.00124 -0.00123
Te16 -0.00006 -0.00112 0.00087
Te17 0.00000 -0.00092 0.00033
Te18 -0.00147 0.00085 0.00065
Te19 -0.00005 -0.00143 0.00026
Te20 -0.00264 -0.00233 -0.00057
Te21 -0.00035 0.00004 0.00015
Te22 0.00106 0.00117 -0.00001
Te23 -0.00101 0.00173 -0.00156
Te24 -0.04445 -0.03279 -0.00289
Ta1 -0.00075 0.00119 -0.00025
Ta2 -0.00025 -0.00021 -0.00050
Ta3 -0.00055 0.00147 0.00155
Ta4 0.00231 -0.00055 0.00008
Ta5 0.00075 -0.00171 0.00098
Ta6 0.00097 -0.00014 0.00042

Al4 moved by -0.00111 0.01496 -0.00004
N1 0.00073 0.00041 -0.00184
N2 -0.00100 0.00592 0.00024
N3 -0.00167 -0.00091 -0.00210
N4 0.00945 0.21912 -0.05992
Al1 0.00021 0.00031 0.00005
Al2 0.00126 -0.00526 0.01102
Al3 -0.00123 0.00095 -0.00030
Al4 -0.00295 -0.33486 0.02997
Al5 -0.00030 -0.00028 -0.00184
Al6 -0.00004 -0.00052 -0.00020
Al7 -0.00113 -0.00513 0.00805
Al8 0.00271 0.03243 0.02239
Al9 0.00000 -0.01864 -0.00777
Al10 0.00250 0.01320 -0.02171
Te1 0.00249 -0.00140 -0.00180
Te2 0.00091 -0.00168 -0.00258
Te3 0.00002 0.00258 -0.00110
Te4 0.00071 0.00010 0.00085
Te5 0.00045 -0.00039 0.00002
Te6 -0.00002 0.00036 -0.00051
Te7 -0.00129 0.00375 0.00060
Te8 -0.00162 0.00435 0.00900
Te9 -0.00038 -0.00110 0.00074
Te10 0.00029 0.00106 -0.00297
Te11 -0.00072 0.00431 -0.00123
Te12 -0.04138 0.04674 0.01009
Te13 -0.00143 -0.00120 -0.00297
Te14 0.00031 -0.00292 -0.00462
Te15 -0.00102 0.00157 -0.00077
Te16 -0.00008 -0.00137 0.00078
Te17 -0.00016 -0.00100 0.00028
Te18 -0.00151 0.00035 0.00086
Te19 0.00285 0.00375 0.00142
Te20 -0.00006 -0.00035 0.00251
Te21 -0.00039 -0.00004 0.00004
Te22 0.00085 0.00098 -0.00008
Te23 -0.00203 0.00055 -0.00097
Te24 0.03189 0.03448 0.00733
Ta1 -0.00099 0.00097 -0.00058
Ta2 0.00026 0.00036 0.00169
Ta3 -0.00002 0.00149 0.00308
Ta4 0.00245 -0.00105 -0.00063
Ta5 0.00053 -0.00173 0.00262
Ta6 0.00055 -0.00024 0.00283

Al4 moved by 0.00111 -0.01496 0.00004
N1 0.00117 0.00078 0.00009
N2 0.00060 -0.00692 -0.00087
N3 -0.00195 -0.00072 0.00010
N4 -0.01159 -0.23677 0.06613
Al1 0.00013 -0.00030 -0.00022
Al2 -0.00173 0.00330 -0.01151
Al3 -0.00100 0.00061 0.00135
Al4 0.00567 0.35076 -0.03764
Al5 0.00072 0.00054 -0.00191
Al6 -0.00007 -0.00132 -0.00076
Al7 0.00173 0.00330 -0.00787
Al8 -0.00199 -0.03175 -0.02051
Al9 0.00000 0.01665 0.00757
Al10 -0.00145 -0.01190 0.01892
Te1 0.00031 0.00324 0.00399
Te2 0.00125 -0.00281 0.00291
Te3 -0.00024 0.00126 -0.00104
Te4 0.00089 0.00061 0.00162
Te5 0.00057 -0.00211 -0.00046
Te6 0.00012 0.00070 -0.00029
Te7 0.00206 -0.00187 -0.00283
Te8 0.00333 -0.00726 -0.00248
Te9 -0.00020 -0.00055 0.00120
Te10 0.00064 0.00121 -0.00179
Te11 -0.00125 0.00355 -0.00127
Te12 0.03958 -0.04622 -0.00908
Te13 0.00039 0.00275 0.00292
Te14 -0.00054 -0.00352 0.00540
Te15 -0.00159 0.00100 -0.00132
Te16 -0.00009 -0.00098 0.00101
Te17 -0.00004 -0.00102 0.00052
Te18 -0.00140 0.00142 0.00093
Te19 -0.00254 -0.00260 -0.00264
Te20 -0.00152 -0.00291 0.00078
Te21 -0.00041 0.00045 0.00085
Te22 0.00096 0.00103 0.00001
Te23 -0.00016 0.00354 -0.00326
Te24 -0.03266 -0.03524 -0.00435
Ta1 -0.00053 0.00121 0.00014
Ta2 -0.00113 -0.00030 -0.00252
Ta3 -0.00016 0.00151 0.00006
Ta4 0.00240 -0.00054 0.00090
Ta5 0.00151 -0.00160 -0.00096
Ta6 0.00019 -0.00025 -0.00182

Al4 moved by -0.00100 -0.00197 0.01484
N1 0.00131 0.00101 -0.00090
N2 0.00045 0.00098 0.00338
N3 -0.00239 -0.00029 -0.00075
N4 -0.00667 -0.09197 0.05332
Al1 0.00031 0.00024 0.00072
Al2 -0.00367 0.00288 0.00447
Al3 -0.00118 -0.00017 -0.00246
Al4 0.01327 0.08014 -0.13371
Al5 0.00022 -0.00095 -0.00278
Al6 -0.00016 -0.00055 -0.00012
Al7 0.00437 0.00394 0.00201
Al8 0.00026 0.01618 -0.01474
Al9 -0.00165 -0.00547 -0.00840
Al10 -0.00112 -0.01462 0.01039
Te1 0.00173 0.00130 0.00440
Te2 0.00095 -0.00291 -0.00107
Te3 -0.00042 0.00240 -0.00236
Te4 0.00068 0.00050 0.00135
Te5 0.00045 -0.00153 0.00002
Te6 0.00015 0.00042 -0.00008
Te7 0.00125 0.00083 -0.00212
Te8 0.00168 0.00358 0.06103
Te9 -0.00025 -0.00076 0.00103
Te10 0.00039 0.00110 -0.00251
Te11 -0.00120 0.00415 -0.00061
Te12 -0.00546 0.00587 0.00946
Te13 -0.00120 0.00032 0.00310
Te14 -0.00013 -0.00373 0.00191
Te15 -0.00095 0.00121 -0.00010
Te16 -0.00023 -0.00119 0.00064
Te17 0.00028 -0.00059 0.00066
Te18 -0.00130 0.00109 0.00121
Te19 -0.00091 0.00024 -0.00106
Te20 0.00301 -0.00331 0.00615
Te21 -0.00040 0.00009 0.00033
Te22 0.00080 0.00025 -0.00083
Te23 -0.00078 0.00235 -0.00191
Te24 -0.00363 -0.00221 0.00990
Ta1 -0.00059 0.00058 -0.00007
Ta2 -0.00152 0.00045 -0.00194
Ta3 -0.00022 0.00135 0.00310
Ta4 0.00224 -0.00190 -0.00054
Ta5 0.00185 -0.00108 -0.00057
Ta6 0.00040 -0.00024 0.00107

Al4 moved by 0.00100 0.00197 -0.01484
N1 0.00059 0.00018 -0.00086
N2 -0.00085 -0.00204 -0.00398
N3 -0.00124 -0.00134 -0.00126
N4 0.00605 0.09081 -0.05436
Al1 0.00003 -0.00022 -0.00088
Al2 0.00317 -0.00483 -0.00495
Al3 -0.00106 0.00176 0.00351
Al4 -0.01242 -0.07859 0.13876
Al5 0.00020 0.00121 -0.00104
Al6 0.00005 -0.00129 -0.00085
Al7 -0.00373 -0.00576 -0.00180
Al8 0.00057 -0.01468 0.01709
Al9 0.00161 0.00353 0.00829
Al10 0.00219 0.01583 -0.01323
Te1 0.00109 0.00053 -0.00225
Te2 0.00121 -0.00159 0.00141
Te3 0.00020 0.00144 0.00026
Te4 0.00092 0.00020 0.00112
Te5 0.00058 -0.00096 -0.00046
Te6 -0.00005 0.00064 -0.00072
Te7 -0.00048 0.00106 -0.00006
Te8 -0.00047 -0.00740 -0.05914
Te9 -0.00032 -0.00089 0.00091
Te10 0.00055 0.00116 -0.00225
Te11 -0.00077 0.00371 -0.00187
Te12 0.00580 -0.00683 -0.00941
Te13 0.00015 0.00122 -0.00318
Te14 -0.00010 -0.00271 -0.00114
Te15 -0.00165 0.00137 -0.00199
Te16 0.00006 -0.00115 0.00115
Te17 -0.00048 -0.00143 0.00015
Te18 -0.00161 0.00068 0.00057
Te19 0.00123 0.00092 -0.00011
Te20 -0.00465 0.00009 -0.00289
Te21 -0.00040 0.00032 0.00055
Te22 0.00102 0.00174 0.00076
Te23 -0.00141 0.00177 -0.00234
Te24 0.00150 0.00086 -0.00732
Ta1 -0.00093 0.00159 -0.00037
Ta2 0.00064 -0.00037 0.00113
Ta3 0.00004 0.00166 0.00005
Ta4 0.00262 0.00031 0.00080
Ta5 0.00020 -0.00225 0.00224
Ta6 0.00034 -0.00025 -0.00004

Al5 moved by 0.01500 -0.00002 0.00001
N1 0.00110 0.00055 -0.00103
N2 0.01659 0.00091 -0.00356
N3 -0.00201 -0.00081 -0.00113
N4 -0.00542 0.00073 -0.00061
Al1 0.00055 -0.00006 0.00006
Al2 -0.00001 0.01007 -0.00203
Al3 -0.00552 0.00152 0.00000
Al4 0.00237 -0.00128 -0.00001
Al5 -0.12458 -0.00094 -0.00076
Al6 -0.00043 -0.00085 -0.00062
Al7 -0.00060 -0.01419 0.00147
Al8 0.00023 0.00098 0.00113
Al9 -0.00210 -0.00027 -0.00132
Al10 0.02332 -0.00080 -0.00122
Te1 0.00182 0.00148 0.00152
Te2 -0.00140 -0.00203 0.00058
Te3 -0.00014 0.00194 -0.00084
Te4 0.00101 0.00067 0.00084
Te5 0.00042 -0.00137 -0.00019
Te6 0.00020 0.00102 -0.00010
Te7 0.03942 0.01259 0.03499
Te8 0.00086 -0.00159 0.00306
Te9 -0.00033 -0.00079 0.00131
Te10 0.00049 0.00121 -0.00217
Te11 0.00628 0.00395 0.00104
Te12 -0.00016 -0.00134 0.00175
Te13 -0.00039 0.00036 -0.00031
Te14 0.00157 -0.00291 0.00014
Te15 -0.00122 0.00124 -0.00064
Te16 -0.00004 -0.00107 0.00087
Te17 -0.00004 -0.00088 0.00030
Te18 -0.00181 -0.00035 -0.00015
Te19 0.04811 -0.00678 -0.03304
Te20 -0.00107 -0.00119 0.00138
Te21 -0.00039 -0.00011 0.00011
Te22 0.00085 0.00082 -0.00010
Te23 0.00035 -0.00090 -0.00274
Te24 -0.00069 0.00005 -0.00063
Ta1 -0.00095 0.00083 -0.00065
Ta2 -0.00021 -0.00010 -0.00045
Ta3 0.00106 0.00153 0.00139
Ta4 0.00245 0.00012 0.00062
Ta5 0.00091 -0.00186 0.00090
Ta6 -0.00046 -0.00010 0.00082

Al5 moved by -0.01500 0.00002 -0.00001
N1 0.00080 0.00064 -0.00073
N2 -0.01715 -0.00241 0.00503
N3 -0.00161 -0.00082 -0.00087
N4 0.00487 0.00023 0.00059
Al1 -0.00021 0.00008 -0.00023
Al2 -0.00047 -0.01203 0.00154
Al3 0.00329 0.00009 0.00123
Al4 -0.00232 -0.00061 -0.00026
Al5 0.12621 -0.00050 -0.00935
Al6 0.00032 -0.00099 -0.00034
Al7 0.00123 0.01239 -0.00128
Al8 0.00057 0.00043 0.00093
Al9 0.00203 -0.00171 0.00124
Al10 -0.02215 0.00224 -0.00161
Te1 0.00099 0.00035 0.00065
Te2 0.00357 -0.00245 -0.00024
Te3 -0.00008 0.00190 -0.00130
Te4 0.00059 0.00004 0.00162
Te5 0.00061 -0.00113 -0.00026
Te6 -0.00009 0.00004 -0.00073
Te7 -0.03712 -0.00978 -0.03529
Te8 0.00083 -0.00142 0.00306
Te9 -0.00025 -0.00086 0.00063
Te10 0.00045 0.00106 -0.00260
Te11 -0.00842 0.00429 -0.00352
Te12 0.00034 0.00052 -0.00146
Te13 -0.00065 0.00117 0.00024
Te14 -0.00179 -0.00355 0.00063
Te15 -0.00139 0.00136 -0.00144
Te16 -0.00012 -0.00127 0.00093
Te17 -0.00016 -0.00114 0.00051
Te18 -0.00111 0.00211 0.00191
Te19 -0.05037 0.00875 0.03401
Te20 -0.00049 -0.00204 0.00188
Te21 -0.00041 0.00052 0.00078
Te22 0.00096 0.00118 0.00003
Te23 -0.00246 0.00505 -0.00152
Te24 -0.00109 -0.00113 0.00339
Ta1 -0.00058 0.00135 0.00022
Ta2 -0.00066 0.00016 -0.00037
Ta3 -0.00123 0.00147 0.00174
Ta4 0.00240 -0.00171 -0.00035
Ta5 0.00113 -0.00147 0.00077
Ta6 0.00121 -0.00038 0.00021

Al5 moved by -0.00111 0.01496 -0.00004
N1 0.00102 0.00036 -0.00092
N2 0.00014 0.03937 -0.05349
N3 -0.00179 -0.00111 -0.00109
N4 0.00007 0.00368 0.00219
Al1 0.00012 -0.00041 -0.00002
Al2 0.00298 0.00448 0.00252
Al3 0.00015 -0.00905 0.02644
Al4 -0.00011 -0.00137 -0.00127
Al5 0.00886 -0.13520 0.02032
Al6 0.00004 -0.00139 -0.00056
Al7 -0.00347 0.00538 0.00345
Al8 0.00039 -0.00180 0.00026
Al9 0.00132 0.00629 -0.01328
Al10 -0.00187 -0.01010 -0.00838
Te1 0.00127 0.00223 0.00046
Te2 0.00132 -0.00172 -0.00035
Te3 -0.00006 0.00219 -0.00099
Te4 0.00067 0.00012 0.00127
Te5 0.00053 -0.00105 -0.00057
Te6 0.00000 0.00091 0.00009
Te7 0.00920 0.01104 0.00822
Te8 0.00093 -0.00114 0.00317
Te9 -0.00030 -0.00104 0.00069
Te10 0.00044 0.00113 -0.00230
Te11 -0.00372 0.07195 -0.00097
Te12 -0.00045 -0.00076 0.00086
Te13 0.00008 0.00210 -0.00129
Te14 0.00015 -0.00453 -0.00022
Te15 -0.00127 0.00126 -0.00100
Te16 -0.00005 -0.00097 0.00092
Te17 -0.00008 -0.00092 0.00032
Te18 -0.00124 0.00133 0.00168
Te19 -0.01292 0.01219 0.01024
Te20 -0.00092 -0.00145 0.00176
Te21 -0.00037 -0.00003 0.00023
Te22 0.00086 0.00125 0.00017
Te23 -0.00381 0.00609 -0.00295
Te24 -0.00054 -0.00058 0.00210
Ta1 -0.00070 0.00123 -0.00044
Ta2 -0.00071 0.00056 -0.00003
Ta3 0.00009 0.00172 0.00123
Ta4 0.00240 -0.00119 -0.00020
Ta5 0.00129 -0.00099 0.00132
Ta6 0.00004 -0.00002 0.00040

Al5 moved by 0.00111 -0.01496 0.00004
N1 0.00088 0.00083 -0.00084
N2 -0.00047 -0.04158 0.05354
N3 -0.00183 -0.00052 -0.00091
N4 -0.00061 -0.00271 -0.00229
Al1 0.00022 0.00043 -0.00016
Al2 -0.00346 -0.00647 -0.00299
Al3 -0.00242 0.01085 -0.02557
Al4 0.00015 -0.00060 0.00102
Al5 -0.00894 0.14193 -0.02403
Al6 -0.00015 -0.00044 -0.00040
Al7 0.00407 -0.00718 -0.00322
Al8 0.00041 0.00326 0.00188
Al9 -0.00134 -0.00831 0.01297
Al10 0.00293 0.01164 0.00553
Te1 0.00154 -0.00043 0.00170
Te2 0.00085 -0.00275 0.00068
Te3 -0.00016 0.00166 -0.00115
Te4 0.00093 0.00060 0.00120
Te5 0.00050 -0.00145 0.00012
Te6 0.00011 0.00016 -0.00090
Te7 -0.00855 -0.00941 -0.01049
Te8 0.00076 -0.00187 0.00294
Te9 -0.00027 -0.00061 0.00124
Te10 0.00049 0.00113 -0.00246
Te11 0.00222 -0.06904 -0.00189
Te12 0.00062 -0.00003 -0.00058
Te13 -0.00114 -0.00059 0.00124
Te14 -0.00038 -0.00189 0.00100
Te15 -0.00135 0.00133 -0.00108
Te16 -0.00012 -0.00138 0.00087
Te17 -0.00012 -0.00110 0.00048
Te18 -0.00168 0.00044 0.00010
Te19 0.01331 -0.01133 -0.01142
Te20 -0.00064 -0.00178 0.00151
Te21 -0.00042 0.00044 0.00065
Te22 0.00095 0.00074 -0.00024
Te23 0.00169 -0.00200 -0.00130
Te24 -0.00122 -0.00048 0.00065
Ta1 -0.00082 0.00095 0.00001
Ta2 -0.00015 -0.00050 -0.00078
Ta3 -0.00027 0.00129 0.00191
Ta4 0.00245 -0.00040 0.00047
Ta5 0.00075 -0.00235 0.00034
Ta6 0.00070 -0.00047 0.00062

Al5 moved by -0.00100 -0.00197 0.01484
N1 0.00088 0.00032 -0.00147
N2 -0.00555 -0.05728 0.23007
N3 -0.00177 -0.00091 -0.00131
N4 0.00152 0.00052 0.00624
Al1 0.00041 -0.00021 0.00017
Al2 -0.00269 0.00695 -0.00570
Al3 -0.00122 0.02790 0.02789
Al4 0.00033 -0.00082 -0.00082
Al5 0.01318 0.03673 -0.33746
Al6 -0.00021 -0.00091 0.00008
Al7 0.00291 0.00726 -0.00585
Al8 0.00018 0.00082 0.00131
Al9 -0.00202 -0.02141 0.01593
Al10 -0.00290 -0.00533 -0.01654
Te1 0.00020 -0.00183 -0.00192
Te2 0.00090 -0.00639 0.00040
Te3 0.00017 0.00253 -0.00084
Te4 0.00052 0.00011 0.00110
Te5 0.00037 -0.00098 -0.00036
Te6 0.00012 0.00113 0.00028
Te7 0.03476 0.00971 0.03469
Te8 0.00044 -0.00160 0.00340
Te9 -0.00035 -0.00091 0.00072
Te10 0.00041 0.00092 -0.00247
Te11 0.00091 -0.00355 0.00387
Te12 0.00191 0.00151 0.00234
Te13 0.00008 -0.00177 -0.00237
Te14 0.00009 -0.00571 0.00087
Te15 -0.00125 0.00178 0.00029
Te16 -0.00030 -0.00128 0.00049
Te17 -0.00003 -0.00066 0.00040
Te18 -0.00128 0.00129 0.00203
Te19 -0.03897 0.00837 0.03423
Te20 0.00030 -0.00102 -0.00008
Te21 -0.00049 0.00007 0.00024
Te22 0.00073 0.00002 -0.00054
Te23 -0.00144 0.00247 -0.00025
Te24 -0.00351 0.00176 0.00440
Ta1 -0.00073 0.00071 -0.00032
Ta2 -0.00058 0.00091 0.00146
Ta3 -0.00013 0.00159 0.00263
Ta4 0.00240 -0.00145 -0.00080
Ta5 0.00113 -0.00122 0.00229
Ta6 0.00059 -0.00012 0.00128

Al5 moved by 0.00100 0.00197 -0.01484
N1 0.00101 0.00087 -0.00028
N2 0.00549 0.06147 -0.25178
N3 -0.00185 -0.00073 -0.00069
N4 -0.00208 0.00047 -0.00630
Al1 -0.00007 0.00022 -0.00034
Al2 0.00218 -0.00896 0.00525
Al3 -0.00105 -0.02658 -0.02744
Al4 -0.00029 -0.00110 0.00056
Al5 -0.01279 -0.04281 0.35486
Al6 0.00010 -0.00093 -0.00104
Al7 -0.00225 -0.00914 0.00608
Al8 0.00063 0.00062 0.00078
Al9 0.00197 0.01953 -0.01634
Al10 0.00393 0.00677 0.01372
Te1 0.00263 0.00367 0.00411
Te2 0.00126 0.00191 -0.00006
Te3 -0.00039 0.00131 -0.00129
Te4 0.00108 0.00060 0.00137
Te5 0.00065 -0.00152 -0.00009
Te6 -0.00002 -0.00007 -0.00109
Te7 -0.03296 -0.00731 -0.03645
Te8 0.00125 -0.00141 0.00272
Te9 -0.00022 -0.00074 0.00121
Te10 0.00053 0.00135 -0.00229
Te11 -0.00287 0.01188 -0.00644
Te12 -0.00175 -0.00235 -0.00206
Te13 -0.00113 0.00331 0.00233
Te14 -0.00032 -0.00071 -0.00011
Te15 -0.00136 0.00081 -0.00239
Te16 0.00014 -0.00107 0.00130
Te17 -0.00017 -0.00136 0.00041
Te18 -0.00163 0.00047 -0.00026
Te19 0.03803 -0.00678 -0.03501
Te20 -0.00184 -0.00219 0.00332
Te21 -0.00031 0.00035 0.00065
Te22 0.00109 0.00199 0.00048
Te23 -0.00074 0.00165 -0.00403
Te24 0.00176 -0.00288 -0.00164
Ta1 -0.00080 0.00148 -0.00012
Ta2 -0.00028 -0.00084 -0.00229
Ta3 -0.00004 0.00141 0.00050
Ta4 0.00245 -0.00014 0.00107
Ta5 0.00091 -0.00212 -0.00064
Ta6 0.00016 -0.00036 -0.00026

Al6 moved by 0.01500 -0.00002 0.00001
N1 0.00148 0.00183 -0.00079
N2 -0.00016 -0.00056 -0.00042
N3 -0.00052 -0.00206 -0.00067
N4 -0.00033 0.00061 0.00024
Al1 0.01893 -0.00169 0.00123
Al2 -0.00124 -0.00054 -0.00015
Al3 -0.00044 0.00075 0.00048
Al4 0.00011 -0.00095 -0.00022
Al5 -0.00016 0.00021 -0.00206
Al6 -0.13130 -0.01720 0.00559
Al7 0.00101 -0.00097 0.00015
Al8 -0.00035 0.00068 0.00101
Al9 -0.00016 -0.00092 0.00003
Al10 0.00087 0.00052 -0.00146
Te1 0.00183 0.00130 -0.00038
Te2 0.00164 -0.00149 0.00057
Te3 -0.00359 -0.00445 -0.00730
Te4 0.04960 -0.03268 0.01690
Te5 -0.00198 -0.00103 -0.00024
Te6 -0.00034 -0.00069 0.00039
Te7 0.00060 0.00083 -0.00112
Te8 0.00124 -0.00154 0.00317
Te9 -0.00223 -0.00031 0.00107
Te10 0.00090 0.00339 -0.00259
Te11 -0.00096 0.00392 -0.00117
Te12 0.00034 -0.00057 0.00021
Te13 0.00058 0.00041 0.00115
Te14 0.00073 -0.00427 -0.00032
Te15 0.00129 0.00763 -0.00010
Te16 0.05918 0.04831 -0.01774
Te17 0.00372 -0.00036 -0.00153
Te18 -0.00217 0.00064 0.00109
Te19 0.00006 0.00052 -0.00054
Te20 -0.00104 -0.00153 0.00132
Te21 0.00250 -0.00074 0.00090
Te22 -0.00010 -0.00067 0.00039
Te23 -0.00114 0.00203 -0.00204
Te24 -0.00098 -0.00053 0.00133
Ta1 0.00026 0.00145 -0.00036
Ta2 0.00052 -0.00149 -0.00275
Ta3 0.00183 0.00104 0.00458
Ta4 0.00026 0.00071 -0.00011
Ta5 0.00055 0.00007 0.00378
Ta6 -0.00084 0.00038 -0.00156

Al6 moved by -0.01500 0.00002 -0.00001
N1 0.00041 -0.00065 -0.00099
N2 -0.00024 -0.00048 -0.00020
N3 -0.00310 0.00041 -0.00134
N4 -0.00022 0.00036 -0.00032
Al1 -0.01852 0.00173 -0.00142
Al2 0.00075 -0.00145 -0.00034
Al3 -0.00180 0.00083 0.00056
Al4 -0.00007 -0.00099 -0.00002
Al5 0.00058 0.00007 -0.00172
Al6 0.13089 0.00987 -0.00484
Al7 -0.00039 -0.00087 0.00006
Al8 0.00116 0.00077 0.00110
Al9 0.00012 -0.00105 -0.00017
Al10 0.00021 0.00097 -0.00138
Te1 0.00099 0.00053 0.00254
Te2 0.00053 -0.00300 -0.00023
Te3 0.00342 0.00840 0.00525
Te4 -0.05017 0.03555 -0.01518
Te5 0.00301 -0.00146 -0.00019
Te6 0.00042 0.00177 -0.00118
Te7 0.00016 0.00105 -0.00108
Te8 0.00045 -0.00147 0.00294
Te9 0.00164 -0.00132 0.00085
Te10 0.00003 -0.00114 -0.00218
Te11 -0.00101 0.00394 -0.00132
Te12 -0.00017 -0.00025 0.00007
Te13 -0.00162 0.00113 -0.00120
Te14 -0.00095 -0.00216 0.00108
Te15 -0.00389 -0.00505 -0.00201
Te16 -0.05697 -0.04798 0.01864
Te17 -0.00389 -0.00147 0.00180
Te18 -0.00076 0.00110 0.00071
Te19 0.00028 0.00062 -0.00065
Te20 -0.00054 -0.00172 0.00195
Te21 -0.00330 0.00154 0.00039
Te22 0.00192 0.00267 -0.00046
Te23 -0.00104 0.00210 -0.00222
Te24 -0.00079 -0.00055 0.00141
Ta1 -0.00178 0.00071 -0.00009
Ta2 -0.00134 0.00157 0.00194
Ta3 -0.00196 0.00198 -0.00143
Ta4 0.00458 -0.00235 0.00038
Ta5 0.00145 -0.00339 -0.00212
Ta6 0.00155 -0.00084 0.00259

Al6 moved by -0.00111 0.01496 -0.00004
N1 0.00029 -0.00117 -0.00084
N2 -0.00017 -0.00022 -0.00032
N3 -0.00073 -0.00323 -0.00093
N4 -0.00027 0.00068 -0.00019
Al1 0.00094 -0.01533 0.00289
Al2 -0.00017 -0.00050 0.00011
Al3 -0.00118 0.00047 0.00035
Al4 -0.00003 -0.00057 0.00031
Al5 0.00031 -0.00033 -0.00192
Al6 -0.00379 -0.13310 0.00832
Al7 0.00024 -0.00019 0.00059
Al8 0.00053 -0.00008 0.00117
Al9 -0.00003 -0.00076 0.00035
Al10 0.00044 0.00021 -0.00137
Te1 0.00076 0.00036 0.00197
Te2 0.00061 -0.00280 -0.00031
Te3 0.00192 0.00934 0.00537
Te4 -0.04389 0.03758 -0.01491
Te5 0.00029 0.00030 -0.00046
Te6 0.00052 0.00165 -0.00049
Te7 0.00031 0.00050 -0.00150
Te8 0.00054 -0.00146 0.00286
Te9 -0.00038 0.00027 0.00116
Te10 0.00040 -0.00126 -0.00188
Te11 -0.00106 0.00396 -0.00129
Te12 0.00007 -0.00079 -0.00035
Te13 -0.00006 0.00023 0.00033
Te14 0.00044 -0.00375 -0.00002
Te15 -0.00075 0.00488 -0.00044
Te16 0.04533 0.04496 -0.01521
Te17 0.00047 0.00170 -0.02313
Te18 -0.00118 0.00117 0.00095
Te19 0.00018 0.00038 -0.00080
Te20 -0.00039 -0.00176 0.00187
Te21 -0.00030 0.03046 0.04324
Te22 0.00088 0.00030 0.00041
Te23 -0.00102 0.00210 -0.00203
Te24 -0.00087 -0.00072 0.00110
Ta1 -0.00026 0.00205 -0.00076
Ta2 0.00282 0.00574 -0.00368
Ta3 0.00426 0.00891 0.00133
Ta4 0.00259 -0.00093 0.00034
Ta5 -0.00316 0.00348 -0.00234
Ta6 -0.00544 0.00730 0.00012

Al6 moved by 0.00111 -0.01496 0.00004
N1 0.00160 0.00235 -0.00093
N2 -0.00023 -0.00083 -0.00031
N3 -0.00288 0.00158 -0.00106
N4 -0.00027 0.00029 0.00010
Al1 -0.00060 0.01531 -0.00304
Al2 -0.00032 -0.00148 -0.00060
Al3 -0.00106 0.00111 0.00068
Al4 0.00007 -0.00136 -0.00054
Al5 0.00011 0.00062 -0.00185
Al6 0.00408 0.13087 -0.00644
Al7 0.00038 -0.00165 -0.00037
Al8 0.00028 0.00152 0.00095
Al9 -0.00001 -0.00121 -0.00048
Al10 0.00064 0.00129 -0.00147
Te1 0.00205 0.00147 0.00020
Te2 0.00155 -0.00170 0.00063
Te3 -0.00210 -0.00550 -0.00747
Te4 0.04363 -0.03593 0.01683
Te5 0.00074 -0.00278 0.00001
Te6 -0.00043 -0.00059 -0.00031
Te7 0.00045 0.00137 -0.00070
Te8 0.00115 -0.00155 0.00325
Te9 -0.00021 -0.00190 0.00077
Te10 0.00054 0.00352 -0.00287
Te11 -0.00090 0.00390 -0.00120
Te12 0.00010 -0.00002 0.00062
Te13 -0.00098 0.00131 -0.00038
Te14 -0.00066 -0.00269 0.00078
Te15 -0.00186 -0.00231 -0.00167
Te16 -0.04396 -0.04672 0.01655
Te17 -0.00070 -0.00354 0.02402
Te18 -0.00174 0.00059 0.00083
Te19 0.00015 0.00076 -0.00038
Te20 -0.00119 -0.00149 0.00140
Te21 -0.00057 -0.03134 -0.04428
Te22 0.00093 0.00171 -0.00047
Te23 -0.00116 0.00202 -0.00224
Te24 -0.00089 -0.00036 0.00164
Ta1 -0.00125 0.00012 0.00032
Ta2 -0.00366 -0.00566 0.00289
Ta3 -0.00440 -0.00589 0.00176
Ta4 0.00227 -0.00066 -0.00008
Ta5 0.00518 -0.00678 0.00403
Ta6 0.00614 -0.00777 0.00084

Al6 moved by -0.00100 -0.00197 0.01484
N1 0.00173 0.00179 0.00152
N2 -0.00015 -0.00047 -0.00103
N3 -0.00272 0.00068 -0.00023
N4 -0.00028 0.00027 -0.00072
Al1 -0.00192 0.00653 -0.00127
Al2 -0.00023 -0.00086 0.00004
Al3 -0.00099 0.00085 0.00192
Al4 -0.00001 -0.00074 0.00023
Al5 0.00009 0.00011 -0.00133
Al6 0.01568 0.02670 -0.15118
Al7 0.00023 -0.00093 0.00060
Al8 0.00033 0.00161 0.00146
Al9 -0.00016 -0.00089 0.00068
Al10 0.00065 0.00086 -0.00086
Te1 0.00230 0.00125 -0.00034
Te2 0.00089 -0.00238 0.00004
Te3 -0.00341 0.00127 -0.00304
Te4 0.01882 -0.01479 0.01032
Te5 0.00062 -0.00146 0.00060
Te6 0.00061 0.00178 -0.00041
Te7 0.00031 0.00068 -0.00127
Te8 0.00087 -0.00148 0.00277
Te9 0.00012 -0.00075 0.00121
Te10 0.00112 0.00320 -0.00323
Te11 -0.00096 0.00400 -0.00146
Te12 0.00006 -0.00060 -0.00043
Te13 -0.00180 0.00150 -0.00125
Te14 0.00008 -0.00335 0.00027
Te15 -0.00212 -0.00349 -0.00311
Te16 -0.02779 -0.02603 0.01356
Te17 -0.00223 -0.01892 0.08767
Te18 -0.00190 0.00073 0.00077
Te19 0.00020 0.00060 -0.00070
Te20 -0.00072 -0.00147 0.00138
Te21 0.00028 0.03300 0.04510
Te22 0.00146 0.00231 0.00105
Te23 -0.00113 0.00201 -0.00237
Te24 -0.00085 -0.00057 0.00088
Ta1 -0.00127 0.00056 0.00108
Ta2 -0.00743 -0.00727 0.00021
Ta3 0.00294 0.00268 -0.00176
Ta4 0.00325 -0.00014 0.00254
Ta5 0.00871 -0.00950 0.00181
Ta6 -0.00327 0.00114 -0.00175

Al6 moved by 0.00100 0.00197 -0.01484
N1 0.00015 -0.00062 -0.00332
N2 -0.00025 -0.00057 0.00040
N3 -0.00088 -0.00236 -0.00179
N4 -0.00026 0.00071 0.00063
Al1 0.00228 -0.00651 0.00104
Al2 -0.00026 -0.00112 -0.00052
Al3 -0.00126 0.00072 -0.00089
Al4 0.00005 -0.00119 -0.00047
Al5 0.00033 0.00017 -0.00244
Al6 -0.01596 -0.02480 0.14538
Al7 0.00039 -0.00091 -0.00038
Al8 0.00048 -0.00019 0.00066
Al9 0.00012 -0.00108 -0.00081
Al10 0.00042 0.00063 -0.00198
Te1 0.00050 0.00057 0.00254
Te2 0.00126 -0.00212 0.00028
Te3 0.00320 0.00258 0.00089
Te4 -0.01705 0.01530 -0.00758
Te5 0.00040 -0.00103 -0.00103
Te6 -0.00051 -0.00075 -0.00039
Te7 0.00045 0.00119 -0.00093
Te8 0.00082 -0.00153 0.00333
Te9 -0.00070 -0.00090 0.00073
Te10 -0.00019 -0.00094 -0.00153
Te11 -0.00101 0.00387 -0.00103
Te12 0.00011 -0.00022 0.00070
Te13 0.00078 0.00003 0.00122
Te14 -0.00030 -0.00310 0.00048
Te15 -0.00049 0.00607 0.00100
Te16 0.02773 0.02376 -0.01135
Te17 0.00195 0.01486 -0.08165
Te18 -0.00102 0.00102 0.00102
Te19 0.00013 0.00055 -0.00048
Te20 -0.00086 -0.00179 0.00189
Te21 -0.00112 -0.03433 -0.04522
Te22 0.00036 -0.00031 -0.00111
Te23 -0.00105 0.00212 -0.00189
Te24 -0.00092 -0.00051 0.00186
Ta1 -0.00025 0.00161 -0.00156
Ta2 0.00660 0.00743 -0.00095
Ta3 -0.00311 0.00043 0.00487
Ta4 0.00162 -0.00146 -0.00227
Ta5 -0.00670 0.00626 -0.00009
Ta6 0.00399 -0.00153 0.00274

Al7 moved by 0.01500 -0.00002 0.00001
N1 0.00078 -0.00022 0.00143
N2 -0.00020 -0.00034 0.00001
N3 -0.00187 -0.00043 -0.00316
N4 -0.00049 0.00034 -0.00044
Al1 -0.00050 0.00003 -0.00010
Al2 0.01832 -0.00122 -0.00037
Al3 -0.00136 0.00051 0.00044
Al4 -0.00047 -0.00243 0.00374
Al5 -0.00072 -0.00371 0.00013
Al6 0.00064 -0.00093 -0.00051
Al7 -0.12088 -0.00311 0.00054
Al8 0.00055 0.00056 0.00124
Al9 -0.00012 0.00034 -0.00333
Al10 0.00065 0.00352 -0.00322
Te1 0.00140 0.00092 0.00119
Te2 0.04483 -0.03539 -0.01957
Te3 -0.00015 0.00203 -0.00092
Te4 0.00082 0.00015 0.00105
Te5 0.00075 -0.00124 -0.00019
Te6 -0.00089 0.00064 -0.00053
Te7 -0.00159 0.00115 -0.00106
Te8 0.00159 -0.00106 0.00340
Te9 -0.00100 -0.00084 0.00097
Te10 0.00053 0.00101 -0.00240
Te11 -0.00064 0.00425 -0.00215
Te12 -0.00115 -0.00031 0.00001
Te13 -0.00045 0.00083 -0.00020
Te14 0.04480 0.02994 0.02125
Te15 -0.00162 0.00126 -0.00152
Te16 0.00000 -0.00089 0.00105
Te17 -0.00030 -0.00103 0.00040
Te18 -0.00256 0.00042 0.00118
Te19 0.00949 0.00388 -0.00067
Te20 -0.00004 -0.00173 0.00160
Te21 -0.00110 0.00007 0.00037
Te22 0.00113 0.00097 -0.00008
Te23 0.00011 0.00153 -0.00173
Te24 0.00808 -0.00072 -0.00019
Ta1 -0.00188 0.00107 -0.00008
Ta2 -0.00005 0.00101 -0.00030
Ta3 0.00063 0.00200 -0.00652
Ta4 0.00312 -0.00084 -0.00010
Ta5 0.00111 -0.00219 0.00046
Ta6 0.00071 0.00023 0.00887

Al7 moved by -0.01500 0.00002 -0.00001
N1 0.00112 0.00140 -0.00323
N2 -0.00018 -0.00071 -0.00064
N3 -0.00176 -0.00122 0.00113
N4 -0.00007 0.00063 0.00034
Al1 0.00085 -0.00003 -0.00007
Al2 -0.01881 -0.00071 -0.00009
Al3 -0.00088 0.00107 0.00060
Al4 0.00057 0.00048 -0.00399
Al5 0.00109 0.00399 -0.00391
Al6 -0.00075 -0.00089 -0.00044
Al7 0.12145 -0.00253 -0.00328
Al8 0.00026 0.00089 0.00088
Al9 0.00003 -0.00232 0.00318
Al10 0.00047 -0.00204 0.00036
Te1 0.00142 0.00091 0.00098
Te2 -0.04427 0.03265 0.02121
Te3 -0.00007 0.00182 -0.00121
Te4 0.00077 0.00056 0.00142
Te5 0.00027 -0.00126 -0.00025
Te6 0.00099 0.00043 -0.00029
Te7 0.00235 0.00073 -0.00112
Te8 0.00009 -0.00195 0.00270
Te9 0.00042 -0.00079 0.00099
Te10 0.00040 0.00126 -0.00236
Te11 -0.00132 0.00360 -0.00034
Te12 0.00132 -0.00049 0.00027
Te13 -0.00059 0.00071 0.00015
Te14 -0.04337 -0.03463 -0.01920
Te15 -0.00099 0.00133 -0.00056
Te16 -0.00017 -0.00146 0.00074
Te17 0.00010 -0.00099 0.00040
Te18 -0.00035 0.00136 0.00059
Te19 -0.00913 -0.00241 -0.00055
Te20 -0.00153 -0.00151 0.00169
Te21 0.00030 0.00031 0.00047
Te22 0.00069 0.00103 0.00001
Te23 -0.00229 0.00260 -0.00253
Te24 -0.00985 -0.00040 0.00330
Ta1 0.00035 0.00112 -0.00036
Ta2 -0.00081 -0.00094 -0.00051
Ta3 -0.00082 0.00102 0.00973
Ta4 0.00173 -0.00076 0.00037
Ta5 0.00093 -0.00114 0.00121
Ta6 0.00004 -0.00069 -0.00778

Al7 moved by -0.00111 0.01496 -0.00004
N1 0.00130 0.00096 -0.00272
N2 0.00191 0.00014 -0.00656
N3 -0.00213 -0.00073 -0.00222
N4 -0.00243 0.00169 -0.00709
Al1 0.00029 0.00075 0.00018
Al2 -0.00187 -0.01203 -0.00699
Al3 -0.00104 0.00176 0.00305
Al4 -0.00028 -0.00508 0.00391
Al5 -0.01295 0.00570 0.00604
Al6 -0.00016 -0.00019 -0.00040
Al7 0.00933 -0.12827 -0.01665
Al8 0.00028 0.00130 0.00344
Al9 0.00123 -0.00531 0.00413
Al10 0.01241 0.00401 0.00700
Te1 0.00117 0.00050 -0.00031
Te2 -0.03874 0.03511 0.02221
Te3 -0.00024 0.00135 -0.00094
Te4 0.00107 0.00071 0.00093
Te5 0.00046 -0.00147 -0.00047
Te6 0.00016 0.00050 -0.00250
Te7 0.00075 0.00320 -0.00101
Te8 0.00134 -0.00085 0.00292
Te9 -0.00025 -0.00120 0.00165
Te10 0.00045 0.00129 -0.00220
Te11 0.00014 0.00345 -0.00230
Te12 0.00018 0.00153 0.00024
Te13 -0.00029 0.00025 -0.00127
Te14 0.03174 0.02758 0.01830
Te15 -0.00136 0.00108 0.00089
Te16 0.00001 -0.00148 0.00087
Te17 -0.00008 -0.00106 0.00039
Te18 -0.00184 -0.00119 -0.00113
Te19 0.00229 0.05085 -0.01834
Te20 -0.00130 -0.00087 0.00139
Te21 -0.00024 0.00054 0.00062
Te22 0.00067 0.00018 -0.00047
Te23 -0.00272 0.00252 -0.00299
Te24 -0.00206 0.01000 -0.01305
Ta1 -0.00079 0.00161 -0.00101
Ta2 -0.00041 0.00001 0.00042
Ta3 0.00129 0.00192 0.00683
Ta4 0.00253 0.00003 -0.00074
Ta5 0.00102 -0.00142 0.00140
Ta6 -0.00084 0.00062 0.00453

Al7 moved by 0.00111 -0.01496 0.00004
N1 0.00061 0.00023 0.00094
N2 -0.00233 -0.00119 0.00597
N3 -0.00150 -0.00092 0.00022
N4 0.00190 -0.00073 0.00704
Al1 0.00005 -0.00074 -0.00036
Al2 0.00138 0.01006 0.00642
Al3 -0.00120 -0.00020 -0.00203
Al4 0.00036 0.00321 -0.00412
Al5 0.01344 -0.00548 -0.00985
Al6 0.00005 -0.00165 -0.00057
Al7 -0.00779 0.12971 0.01421
Al8 0.00053 0.00013 -0.00134
Al9 -0.00129 0.00340 -0.00427
Al10 -0.01137 -0.00258 -0.00987
Te1 0.00165 0.00133 0.00247
Te2 0.03953 -0.03908 -0.02097
Te3 0.00001 0.00249 -0.00119
Te4 0.00053 0.00001 0.00154
Te5 0.00057 -0.00103 0.00002
Te6 -0.00005 0.00057 0.00166
Te7 0.00003 -0.00130 -0.00116
Te8 0.00035 -0.00217 0.00319
Te9 -0.00033 -0.00043 0.00031
Te10 0.00048 0.00097 -0.00256
Te11 -0.00212 0.00442 -0.00019
Te12 -0.00001 -0.00235 0.00005
Te13 -0.00076 0.00129 0.00123
Te14 -0.03119 -0.03389 -0.01700
Te15 -0.00125 0.00151 -0.00297
Te16 -0.00018 -0.00086 0.00093
Te17 -0.00012 -0.00096 0.00041
Te18 -0.00107 0.00297 0.00288
Te19 -0.00231 -0.05348 0.01820
Te20 -0.00027 -0.00238 0.00189
Te21 -0.00055 -0.00012 0.00027
Te22 0.00114 0.00182 0.00040
Te23 0.00055 0.00161 -0.00127
Te24 0.00028 -0.01130 0.01602
Ta1 -0.00074 0.00057 0.00056
Ta2 -0.00046 0.00005 -0.00124
Ta3 -0.00147 0.00112 -0.00365
Ta4 0.00232 -0.00162 0.00102
Ta5 0.00102 -0.00191 0.00026
Ta6 0.00158 -0.00108 -0.00351

Al7 moved by -0.00100 -0.00197 0.01484
N1 0.00132 0.00053 -0.00149
N2 0.00158 -0.00833 0.00344
N3 -0.00221 -0.00087 -0.00091
N4 -0.00204 -0.00614 0.00372
Al1 0.00024 0.00000 0.00014
Al2 -0.00133 -0.00636 -0.00839
Al3 -0.00099 0.00302 -0.00071
Al4 0.01343 0.00857 0.00303
Al5 0.00337 0.00311 -0.00848
Al6 -0.00004 -0.00053 0.00007
Al7 0.01050 0.00017 -0.11361
Al8 0.00034 0.00292 0.00077
Al9 -0.01243 0.00850 0.00232
Al10 -0.00323 0.00371 -0.00793
Te1 0.00157 0.00037 0.00121
Te2 -0.01954 0.01677 0.01903
Te3 0.00002 0.00246 -0.00106
Te4 0.00065 0.00035 0.00116
Te5 0.00050 -0.00137 -0.00023
Te6 0.00009 -0.00004 0.00036
Te7 0.00051 0.00126 0.00093
Te8 -0.00052 -0.00256 0.00196
Te9 -0.00035 0.00003 0.00181
Te10 0.00042 0.00051 -0.00225
Te11 -0.00151 0.00372 -0.00022
Te12 -0.00015 -0.00111 0.00193
Te13 -0.00073 0.00011 -0.00014
Te14 0.01378 0.01041 0.01645
Te15 -0.00122 0.00159 -0.00012
Te16 -0.00020 -0.00140 0.00072
Te17 0.00004 -0.00080 0.00052
Te18 -0.00118 -0.00104 0.00432
Te19 -0.00060 -0.02294 0.01473
Te20 0.00088 -0.00275 0.00202
Te21 -0.00031 0.00023 0.00050
Te22 0.00076 0.00032 -0.00044
Te23 -0.00073 0.00224 -0.00176
Te24 -0.00319 -0.01849 0.06041
Ta1 -0.00066 0.00078 -0.00001
Ta2 -0.00015 0.00052 -0.00007
Ta3 -0.00233 0.00303 0.00438
Ta4 0.00215 -0.00121 -0.00142
Ta5 0.00077 -0.00089 0.00098
Ta6 0.00274 0.00160 0.00230

Al7 moved by 0.00100 0.00197 -0.01484
N1 0.00058 0.00066 -0.00029
N2 -0.00199 0.00733 -0.00409
N3 -0.00140 -0.00077 -0.00110
N4 0.00151 0.00714 -0.00382
Al1 0.00010 0.00001 -0.00031
Al2 0.00084 0.00437 0.00795
Al3 -0.00125 -0.00146 0.00175
Al4 -0.01346 -0.01054 -0.00329
Al5 -0.00297 -0.00279 0.00476
Al6 -0.00006 -0.00131 -0.00103
Al7 -0.00972 -0.00291 0.11894
Al8 0.00047 -0.00148 0.00133
Al9 0.01246 -0.01050 -0.00251
Al10 0.00432 -0.00221 0.00514
Te1 0.00125 0.00146 0.00096
Te2 0.02136 -0.02092 -0.01890
Te3 -0.00025 0.00138 -0.00107
Te4 0.00095 0.00037 0.00131
Te5 0.00053 -0.00113 -0.00021
Te6 0.00001 0.00111 -0.00117
Te7 0.00025 0.00061 -0.00314
Te8 0.00222 -0.00045 0.00415
Te9 -0.00023 -0.00167 0.00013
Te10 0.00052 0.00175 -0.00251
Te11 -0.00046 0.00413 -0.00228
Te12 0.00032 0.00032 -0.00165
Te13 -0.00032 0.00143 0.00009
Te14 -0.01396 -0.01677 -0.01601
Te15 -0.00139 0.00100 -0.00197
Te16 0.00004 -0.00094 0.00107
Te17 -0.00024 -0.00122 0.00029
Te18 -0.00172 0.00271 -0.00249
Te19 0.00092 0.02377 -0.01613
Te20 -0.00246 -0.00050 0.00126
Te21 -0.00049 0.00018 0.00039
Te22 0.00106 0.00168 0.00037
Te23 -0.00144 0.00188 -0.00251
Te24 0.00160 0.01819 -0.06211
Ta1 -0.00086 0.00140 -0.00043
Ta2 -0.00072 -0.00045 -0.00074
Ta3 0.00212 0.00001 -0.00123
Ta4 0.00269 -0.00038 0.00168
Ta5 0.00127 -0.00243 0.00068
Ta6 -0.00198 -0.00205 -0.00126

Al8 moved by 0.01500 -0.00002 0.00001
N1 0.00185 0.00271 0.00160
N2 -0.00434 -0.00058 0.00006
N3 -0.00075 -0.00208 -0.00285
N4 0.01660 0.00175 0.00090
Al1 0.00073 -0.00005 0.00000
Al2 -0.00034 -0.00072 -0.00036
Al3 0.01827 0.00171 0.00038
Al4 -0.00392 0.00102 -0.00035
Al5 0.00004 0.00011 -0.00209
Al6 -0.00081 -0.00085 -0.00061
Al7 0.00046 -0.00104 0.00003
Al8 -0.11740 -0.00402 -0.00184
Al9 0.00104 -0.00147 -0.00042
Al10 -0.00027 0.00047 -0.00149
Te1 0.04536 -0.03146 -0.00351
Te2 0.00107 -0.00209 0.00027
Te3 -0.00051 0.00186 -0.00061
Te4 0.00105 0.00062 0.00112
Te5 -0.00048 -0.00126 -0.00009
Te6 -0.00017 0.00068 -0.00056
Te7 0.00088 0.00077 -0.00202
Te8 0.00850 0.00208 0.00211
Te9 -0.00060 -0.00073 0.00091
Te10 0.00138 0.00088 -0.00213
Te11 -0.00146 0.00413 -0.00058
Te12 0.00042 -0.00116 0.00042
Te13 0.03915 0.03494 0.00582
Te14 -0.00009 -0.00336 0.00033
Te15 -0.00030 0.00116 -0.00104
Te16 -0.00028 -0.00139 0.00107
Te17 0.00057 -0.00095 0.00034
Te18 -0.00162 0.00088 0.00090
Te19 0.00063 0.00048 0.00043
Te20 0.00022 -0.00481 0.00310
Te21 -0.00036 0.00019 0.00048
Te22 -0.00098 0.00102 -0.00006
Te23 -0.00117 0.00181 -0.00194
Te24 -0.00056 0.00020 0.00127
Ta1 -0.00084 0.00114 -0.00024
Ta2 -0.00254 -0.00351 -0.01083
Ta3 0.00038 0.00091 0.00204
Ta4 0.00087 -0.00048 -0.00062
Ta5 -0.00032 0.00065 0.01072
Ta6 0.00067 -0.00013 -0.00008

Al8 moved by -0.01500 0.00002 -0.00001
N1 0.00004 -0.00150 -0.00335
N2 0.00395 -0.00048 -0.00075
N3 -0.00286 0.00046 0.00085
N4 -0.01718 -0.00184 -0.00266
Al1 -0.00038 0.00007 -0.00017
Al2 -0.00015 -0.00126 -0.00012
Al3 -0.02053 -0.00027 0.00071
Al4 0.00394 -0.00307 0.00002
Al5 0.00038 0.00016 -0.00161
Al6 0.00070 -0.00099 -0.00036
Al7 0.00017 -0.00081 0.00018
Al8 0.11776 0.01099 0.00691
Al9 -0.00109 -0.00042 0.00027
Al10 0.00136 0.00099 -0.00138
Te1 -0.04053 0.03131 0.00506
Te2 0.00109 -0.00240 0.00006
Te3 0.00030 0.00201 -0.00150
Te4 0.00055 0.00007 0.00134
Te5 0.00151 -0.00124 -0.00034
Te6 0.00027 0.00038 -0.00023
Te7 -0.00014 0.00111 -0.00018
Te8 -0.00674 -0.00529 0.00412
Te9 0.00002 -0.00092 0.00102
Te10 -0.00045 0.00137 -0.00266
Te11 -0.00051 0.00374 -0.00192
Te12 -0.00026 0.00035 -0.00014
Te13 -0.04167 -0.03537 -0.00660
Te14 -0.00013 -0.00308 0.00044
Te15 -0.00231 0.00142 -0.00108
Te16 0.00011 -0.00096 0.00073
Te17 -0.00077 -0.00108 0.00048
Te18 -0.00130 0.00089 0.00089
Te19 -0.00027 0.00067 -0.00160
Te20 -0.00185 0.00157 0.00019
Te21 -0.00044 0.00022 0.00040
Te22 0.00280 0.00102 0.00002
Te23 -0.00102 0.00230 -0.00231
Te24 -0.00119 -0.00127 0.00147
Ta1 -0.00069 0.00103 -0.00020
Ta2 0.00170 0.00353 0.00997
Ta3 -0.00056 0.00209 0.00111
Ta4 0.00398 -0.00112 0.00088
Ta5 0.00233 -0.00403 -0.00909
Ta6 0.00007 -0.00035 0.00110

Al8 moved by -0.00111 0.01496 -0.00004
N1 0.00056 -0.00062 -0.00290
N2 0.00138 0.00560 0.00081
N3 -0.00102 -0.00219 -0.00297
N4 0.00047 0.07986 0.09229
Al1 0.00017 -0.00056 -0.00012
Al2 -0.00011 -0.00075 0.00211
Al3 -0.00299 -0.01079 -0.01155
Al4 0.00245 0.03152 0.02019
Al5 0.00049 -0.00236 -0.00207
Al6 -0.00005 -0.00172 0.00032
Al7 0.00013 -0.00035 0.00239
Al8 0.00125 -0.20003 -0.11570
Al9 -0.00148 -0.00214 0.00271
Al10 0.00022 -0.00503 0.00546
Te1 -0.03710 0.03608 0.00947
Te2 0.00105 -0.00252 -0.00127
Te3 0.00011 0.00131 0.00103
Te4 0.00063 0.00002 0.00082
Te5 0.00041 -0.00101 0.00010
Te6 -0.00003 0.00099 -0.00129
Te7 0.00148 0.00094 -0.00288
Te8 0.00385 0.02437 -0.01319
Te9 -0.00030 -0.00120 0.00066
Te10 0.00035 0.00155 -0.00209
Te11 -0.00125 0.00500 0.00010
Te12 0.00099 -0.00111 -0.00223
Te13 0.03705 0.03573 0.00940
Te14 -0.00006 -0.00358 -0.00141
Te15 -0.00161 0.00105 -0.00024
Te16 0.00012 -0.00091 0.00054
Te17 -0.00036 -0.00129 -0.00061
Te18 -0.00149 0.00096 0.00111
Te19 -0.00150 0.00030 -0.00304
Te20 -0.00493 -0.00017 -0.00080
Te21 -0.00046 -0.00005 0.00012
Te22 0.00075 0.00236 0.00144
Te23 -0.00045 0.00403 -0.00127
Te24 -0.00184 -0.00138 -0.00082
Ta1 -0.00078 0.00181 -0.00071
Ta2 0.00072 0.00300 0.00635
Ta3 0.00031 0.00216 0.00219
Ta4 0.00242 -0.00029 -0.00151
Ta5 -0.00021 0.00109 0.00759
Ta6 0.00065 0.00032 0.00148

Al8 moved by 0.00111 -0.01496 0.00004
N1 0.00134 0.00182 0.00113
N2 -0.00178 -0.00666 -0.00146
N3 -0.00260 0.00056 0.00096
N4 -0.00083 -0.07798 -0.08843
Al1 0.00018 0.00057 -0.00005
Al2 -0.00037 -0.00124 -0.00258
Al3 0.00080 0.01240 0.01268
Al4 -0.00232 -0.03266 -0.01986
Al5 -0.00007 0.00266 -0.00168
Al6 -0.00006 -0.00011 -0.00130
Al7 0.00049 -0.00151 -0.00218
Al8 -0.00101 0.19972 0.11569
Al9 0.00142 0.00018 -0.00284
Al10 0.00087 0.00659 -0.00838
Te1 0.04161 -0.03512 -0.00786
Te2 0.00111 -0.00198 0.00159
Te3 -0.00032 0.00254 -0.00311
Te4 0.00096 0.00067 0.00164
Te5 0.00061 -0.00149 -0.00052
Te6 0.00012 0.00007 0.00049
Te7 -0.00073 0.00094 0.00069
Te8 -0.00218 -0.02572 0.01806
Te9 -0.00028 -0.00044 0.00128
Te10 0.00058 0.00070 -0.00269
Te11 -0.00071 0.00286 -0.00260
Te12 -0.00082 0.00030 0.00248
Te13 -0.03945 -0.03491 -0.01004
Te14 -0.00017 -0.00286 0.00216
Te15 -0.00099 0.00152 -0.00184
Te16 -0.00029 -0.00144 0.00126
Te17 0.00015 -0.00075 0.00146
Te18 -0.00143 0.00081 0.00068
Te19 0.00185 0.00084 0.00187
Te20 0.00326 -0.00303 0.00405
Te21 -0.00034 0.00047 0.00077
Te22 0.00105 -0.00037 -0.00150
Te23 -0.00171 0.00011 -0.00304
Te24 0.00007 0.00031 0.00355
Ta1 -0.00075 0.00037 0.00027
Ta2 -0.00158 -0.00297 -0.00717
Ta3 -0.00047 0.00084 0.00096
Ta4 0.00244 -0.00130 0.00177
Ta5 0.00224 -0.00447 -0.00591
Ta6 0.00009 -0.00081 -0.00044

Al8 moved by -0.00100 -0.00197 0.01484
N1 0.00180 0.00120 0.00034
N2 0.00107 -0.00008 0.00320
N3 -0.00306 -0.00027 0.00070
N4 0.00074 0.08383 0.16982
Al1 0.00025 -0.00059 0.00089
Al2 -0.00036 0.00084 0.00004
Al3 -0.00334 -0.00551 -0.00626
Al4 -0.00011 0.01575 -0.01587
Al5 0.00029 -0.00031 -0.00168
Al6 -0.00004 -0.00072 -0.00017
Al7 0.00050 0.00140 -0.00015
Al8 0.00478 -0.09290 -0.21812
Al9 -0.00029 -0.00005 -0.00551
Al10 -0.00036 0.00275 0.02496
Te1 -0.00468 0.01026 0.01324
Te2 0.00114 -0.00274 -0.00013
Te3 -0.00027 0.00202 -0.00191
Te4 0.00081 0.00049 0.00134
Te5 0.00044 -0.00083 0.00166
Te6 0.00019 0.00059 -0.00033
Te7 0.00142 -0.00027 -0.00265
Te8 -0.00038 -0.02057 0.02461
Te9 -0.00028 -0.00084 0.00055
Te10 0.00039 0.00142 -0.00215
Te11 -0.00159 0.00403 0.00001
Te12 0.00178 -0.00367 0.00171
Te13 0.00163 0.00748 0.01101
Te14 -0.00002 -0.00386 0.00016
Te15 -0.00131 0.00167 0.00043
Te16 -0.00028 -0.00112 0.00064
Te17 0.00015 -0.00065 0.00087
Te18 -0.00137 0.00116 0.00110
Te19 -0.00135 -0.00105 -0.00210
Te20 0.00059 -0.00156 0.00447
Te21 -0.00043 0.00018 0.00040
Te22 0.00054 0.00011 -0.00070
Te23 0.00107 0.00472 -0.00499
Te24 -0.00281 -0.00392 0.00309
Ta1 -0.00064 0.00132 -0.00014
Ta2 -0.00310 0.00111 -0.00244
Ta3 -0.00019 0.00118 0.00238
Ta4 0.00245 -0.00164 -0.00107
Ta5 0.00374 -0.00014 -0.00283
Ta6 0.00050 -0.00025 0.00156

Al8 moved by 0.00100 0.00197 -0.01484
N1 0.00010 -0.00001 -0.00211
N2 -0.00146 -0.00097 -0.00379
N3 -0.00055 -0.00136 -0.00271
N4 -0.00092 -0.07524 -0.16076
Al1 0.00010 0.00063 -0.00108
Al2 -0.00012 -0.00282 -0.00053
Al3 0.00111 0.00708 0.00719
Al4 0.00015 -0.01794 0.01557
Al5 0.00013 0.00062 -0.00210
Al6 -0.00007 -0.00112 -0.00079
Al7 0.00012 -0.00324 0.00034
Al8 -0.00436 0.08476 0.21130
Al9 0.00025 -0.00192 0.00536
Al10 0.00145 -0.00100 -0.02748
Te1 0.00725 -0.00822 -0.01083
Te2 0.00102 -0.00175 0.00047
Te3 0.00006 0.00184 -0.00021
Te4 0.00079 0.00021 0.00113
Te5 0.00059 -0.00165 -0.00210
Te6 -0.00009 0.00047 -0.00047
Te7 -0.00067 0.00213 0.00047
Te8 0.00199 0.01900 -0.01923
Te9 -0.00030 -0.00080 0.00140
Te10 0.00055 0.00084 -0.00262
Te11 -0.00039 0.00381 -0.00251
Te12 -0.00163 0.00286 -0.00144
Te13 -0.00235 -0.00563 -0.01086
Te14 -0.00020 -0.00258 0.00060
Te15 -0.00129 0.00094 -0.00251
Te16 0.00011 -0.00123 0.00115
Te17 -0.00035 -0.00137 -0.00006
Te18 -0.00154 0.00060 0.00068
Te19 0.00170 0.00218 0.00094
Te20 -0.00220 -0.00167 -0.00121
Te21 -0.00037 0.00023 0.00049
Te22 0.00127 0.00187 0.00063
Te23 -0.00321 -0.00054 0.00062
Te24 0.00104 0.00284 -0.00034
Ta1 -0.00089 0.00081 -0.00031
Ta2 0.00226 -0.00107 0.00163
Ta3 0.00002 0.00182 0.00077
Ta4 0.00240 0.00005 0.00133
Ta5 -0.00173 -0.00321 0.00451
Ta6 0.00024 -0.00024 -0.00053

Al9 moved by 0.01500 -0.00002 0.00001
N1 0.00113 0.00052 -0.00083
N2 0.01801 0.02241 -0.00989
N3 -0.00189 -0.00103 -0.00078
N4 -0.00606 0.00142 -0.00068
Al1 0.00030 -0.00020 -0.00016
Al2 -0.00080 -0.00212 0.00990
Al3 -0.00180 0.00297 0.00116
Al4 0.02415 0.00087 0.00009
Al5 -0.00184 0.00132 -0.00387
Al6 -0.00020 -0.00094 -0.00063
Al7 0.00023 0.00032 -0.01231
Al8 0.00148 -0.00067 0.00064
Al9 -0.10165 -0.02977 0.01918
Al10 0.00217 0.00036 -0.00047
Te1 0.00093 0.00103 0.00118
Te2 -0.00021 -0.00223 0.00046
Te3 -0.00049 0.00234 -0.00181
Te4 0.00090 0.00046 0.00127
Te5 0.00055 -0.00124 -0.00016
Te6 0.00002 0.00047 -0.00026
Te7 0.00077 0.00203 -0.00176
Te8 0.00196 -0.00056 -0.00098
Te9 -0.00035 -0.00056 0.00126
Te10 0.00028 0.00111 -0.00214
Te11 -0.00214 0.00276 -0.00070
Te12 0.02682 0.02755 0.00934
Te13 -0.00039 0.00056 -0.00052
Te14 0.00071 -0.00305 0.00072
Te15 -0.00110 0.00140 -0.00139
Te16 -0.00009 -0.00114 0.00090
Te17 -0.00017 -0.00104 0.00018
Te18 -0.00150 0.00087 0.00064
Te19 -0.00013 -0.00114 0.00048
Te20 0.01086 -0.00343 -0.00680
Te21 -0.00040 0.00010 0.00014
Te22 0.00114 0.00122 0.00006
Te23 -0.00143 0.00223 -0.00214
Te24 0.02804 -0.02509 -0.00155
Ta1 -0.00090 0.00124 -0.00016
Ta2 -0.00046 -0.00025 -0.00009
Ta3 -0.00072 0.00147 0.00132
Ta4 0.00225 -0.00058 0.00009
Ta5 0.00115 -0.00173 0.00084
Ta6 0.00086 -0.00024 0.00024

Al9 moved by -0.01500 0.00002 -0.00001
N1 0.00077 0.00067 -0.00092
N2 -0.01790 -0.02147 0.00843
N3 -0.00173 -0.00061 -0.00123
N4 0.00548 -0.00039 0.00058
Al1 0.00004 0.00021 -0.00001
Al2 0.00032 0.00012 -0.01037
Al3 -0.00043 -0.00132 -0.00013
Al4 -0.02402 -0.00273 -0.00033
Al5 0.00228 -0.00099 0.00006
Al6 0.00009 -0.00090 -0.00033
Al7 0.00037 -0.00216 0.01255
Al8 -0.00066 0.00207 0.00142
Al9 0.10193 0.02262 -0.01995
Al10 -0.00110 0.00111 -0.00230
Te1 0.00188 0.00080 0.00098
Te2 0.00238 -0.00226 -0.00011
Te3 0.00028 0.00149 -0.00030
Te4 0.00070 0.00025 0.00120
Te5 0.00048 -0.00126 -0.00029
Te6 0.00008 0.00060 -0.00054
Te7 0.00000 -0.00015 -0.00044
Te8 -0.00017 -0.00247 0.00709
Te9 -0.00022 -0.00109 0.00068
Te10 0.00066 0.00116 -0.00262
Te11 0.00018 0.00507 -0.00178
Te12 -0.02566 -0.02690 -0.00837
Te13 -0.00065 0.00097 0.00046
Te14 -0.00093 -0.00338 0.00001
Te15 -0.00152 0.00118 -0.00070
Te16 -0.00007 -0.00121 0.00090
Te17 -0.00002 -0.00097 0.00063
Te18 -0.00142 0.00090 0.00115
Te19 0.00045 0.00230 -0.00166
Te20 -0.01270 0.00023 0.01021
Te21 -0.00040 0.00031 0.00075
Te22 0.00067 0.00078 -0.00014
Te23 -0.00075 0.00190 -0.00213
Te24 -0.03157 0.02559 0.00494
Ta1 -0.00063 0.00094 -0.00028
Ta2 -0.00041 0.00032 -0.00073
Ta3 0.00054 0.00153 0.00181
Ta4 0.00261 -0.00101 0.00017
Ta5 0.00089 -0.00160 0.00082
Ta6 -0.00011 -0.00024 0.00080

Al9 moved by -0.00111 0.01496 -0.00004
N1 0.00099 0.00047 -0.00185
N2 0.02036 0.21206 -0.08553
N3 -0.00180 -0.00098 -0.00161
N4 0.00205 0.00699 0.00037
Al1 0.00011 0.00015 -0.00002
Al2 -0.00206 -0.00526 0.00926
Al3 -0.00023 0.02806 0.00483
Al4 -0.00210 -0.01876 -0.00705
Al5 0.00109 0.00733 -0.02138
Al6 0.00003 -0.00069 -0.00034
Al7 0.00164 -0.00524 0.01012
Al8 -0.00019 -0.00038 0.00184
Al9 -0.01773 -0.30680 0.07819
Al10 -0.00047 0.00061 -0.00174
Te1 -0.00021 -0.00163 -0.00234
Te2 0.00102 -0.00181 -0.00493
Te3 0.00007 0.00174 -0.00084
Te4 0.00075 0.00037 0.00102
Te5 0.00049 -0.00088 -0.00041
Te6 0.00016 0.00044 -0.00072
Te7 0.00265 0.00349 0.00109
Te8 0.00033 0.00059 0.00523
Te9 -0.00029 -0.00112 0.00063
Te10 0.00042 0.00155 -0.00277
Te11 -0.00051 0.00232 -0.00032
Te12 0.02878 0.03664 0.01028
Te13 0.00065 -0.00135 -0.00278
Te14 -0.00002 -0.00293 -0.00249
Te15 -0.00134 0.00191 -0.00033
Te16 -0.00015 -0.00152 0.00076
Te17 -0.00001 -0.00049 0.00044
Te18 -0.00154 0.00035 0.00088
Te19 -0.00215 0.00364 0.00178
Te20 -0.00185 0.00382 -0.00335
Te21 -0.00045 0.00002 0.00010
Te22 0.00104 0.00038 -0.00032
Te23 -0.00120 0.00245 -0.00191
Te24 -0.03086 0.03427 0.00735
Ta1 -0.00096 0.00103 -0.00066
Ta2 -0.00102 0.00052 0.00179
Ta3 -0.00026 0.00141 0.00356
Ta4 0.00263 -0.00098 -0.00041
Ta5 0.00163 -0.00164 0.00257
Ta6 0.00054 -0.00012 0.00200

Al9 moved by 0.00111 -0.01496 0.00004
N1 0.00091 0.00072 0.00010
N2 -0.02313 -0.22923 0.09374
N3 -0.00182 -0.00065 -0.00039
N4 -0.00262 -0.00601 -0.00045
Al1 0.00023 -0.00013 -0.00015
Al2 0.00156 0.00331 -0.00977
Al3 -0.00208 -0.02685 -0.00365
Al4 0.00210 0.01683 0.00674
Al5 -0.00071 -0.00717 0.01764
Al6 -0.00013 -0.00115 -0.00062
Al7 -0.00101 0.00343 -0.00993
Al8 0.00102 0.00183 0.00026
Al9 0.02047 0.31997 -0.08884
Al10 0.00155 0.00085 -0.00108
Te1 0.00304 0.00348 0.00451
Te2 0.00114 -0.00268 0.00528
Te3 -0.00029 0.00211 -0.00129
Te4 0.00085 0.00034 0.00145
Te5 0.00053 -0.00162 -0.00004
Te6 -0.00006 0.00062 -0.00008
Te7 -0.00190 -0.00161 -0.00332
Te8 0.00138 -0.00359 0.00086
Te9 -0.00028 -0.00053 0.00130
Te10 0.00051 0.00072 -0.00199
Te11 -0.00143 0.00548 -0.00214
Te12 -0.02742 -0.03665 -0.00939
Te13 -0.00170 0.00291 0.00274
Te14 -0.00020 -0.00351 0.00326
Te15 -0.00127 0.00066 -0.00177
Te16 -0.00002 -0.00083 0.00104
Te17 -0.00018 -0.00152 0.00037
Te18 -0.00138 0.00142 0.00091
Te19 0.00250 -0.00249 -0.00299
Te20 0.00017 -0.00716 0.00716
Te21 -0.00035 0.00040 0.00079
Te22 0.00078 0.00163 0.00026
Te23 -0.00097 0.00167 -0.00236
Te24 0.02771 -0.03461 -0.00413
Ta1 -0.00058 0.00116 0.00023
Ta2 0.00015 -0.00045 -0.00261
Ta3 0.00009 0.00159 -0.00043
Ta4 0.00222 -0.00062 0.00068
Ta5 0.00041 -0.00170 -0.00092
Ta6 0.00020 -0.00036 -0.00098

Al9 moved by -0.00100 -0.00197 0.01484
N1 0.00100 0.00095 -0.00104
N2 -0.01443 -0.12195 0.07321
N3 -0.00203 -0.00020 -0.00178
N4 -0.00101 0.00124 0.00582
Al1 0.00017 0.00028 0.00022
Al2 0.00286 0.00314 0.00369
Al3 -0.00101 -0.00474 -0.00689
Al4 -0.00016 -0.00630 -0.00847
Al5 -0.00106 -0.01414 0.01521
Al6 0.00005 -0.00053 0.00032
Al7 -0.00308 0.00349 0.00247
Al8 0.00006 0.00369 -0.00409
Al9 0.02942 0.12873 -0.17948
Al10 0.00144 -0.00005 -0.00214
Te1 0.00289 0.00172 0.00478
Te2 0.00117 -0.00286 0.00152
Te3 0.00107 0.00261 -0.00099
Te4 0.00049 0.00017 0.00113
Te5 0.00044 -0.00110 0.00012
Te6 0.00009 0.00021 0.00037
Te7 -0.00094 0.00053 -0.00274
Te8 -0.00204 -0.00171 0.00491
Te9 -0.00035 -0.00087 0.00101
Te10 0.00080 0.00025 -0.00242
Te11 -0.00116 0.00484 -0.00154
Te12 0.00282 0.00371 0.00860
Te13 -0.00150 0.00164 0.00269
Te14 0.00003 -0.00405 -0.00110
Te15 -0.00177 0.00134 -0.00040
Te16 -0.00013 -0.00129 0.00070
Te17 0.00047 -0.00047 0.00120
Te18 -0.00132 0.00103 0.00129
Te19 0.00135 0.00018 -0.00194
Te20 -0.01077 -0.00442 0.07316
Te21 -0.00039 -0.00004 0.00042
Te22 0.00089 0.00051 -0.00070
Te23 -0.00101 0.00199 -0.00181
Te24 -0.00548 0.00299 0.01325
Ta1 -0.00068 0.00043 -0.00036
Ta2 0.00018 0.00075 -0.00236
Ta3 0.00006 0.00158 0.00255
Ta4 0.00233 -0.00192 -0.00053
Ta5 0.00003 -0.00133 -0.00037
Ta6 0.00024 -0.00003 0.00249

Al9 moved by 0.00100 0.00197 -0.01484
N1 0.00090 0.00025 -0.00072
N2 0.01362 0.11590 -0.07371
N3 -0.00159 -0.00143 -0.00022
N4 0.00047 -0.00028 -0.00589
Al1 0.00017 -0.00026 -0.00040
Al2 -0.00332 -0.00510 -0.00417
Al3 -0.00123 0.00635 0.00799
Al4 0.00017 0.00434 0.00824
Al5 0.00145 0.01410 -0.01885
Al6 -0.00015 -0.00130 -0.00128
Al7 0.00369 -0.00532 -0.00223
Al8 0.00074 -0.00224 0.00624
Al9 -0.03036 -0.12517 0.18408
Al10 -0.00035 0.00153 -0.00072
Te1 -0.00008 0.00012 -0.00263
Te2 0.00100 -0.00163 -0.00119
Te3 -0.00129 0.00123 -0.00115
Te4 0.00110 0.00054 0.00134
Te5 0.00059 -0.00140 -0.00056
Te6 0.00001 0.00085 -0.00116
Te7 0.00170 0.00135 0.00055
Te8 0.00380 -0.00128 0.00117
Te9 -0.00022 -0.00077 0.00092
Te10 0.00014 0.00202 -0.00234
Te11 -0.00079 0.00299 -0.00092
Te12 -0.00281 -0.00468 -0.00852
Te13 0.00046 -0.00009 -0.00275
Te14 -0.00026 -0.00239 0.00186
Te15 -0.00085 0.00123 -0.00170
Te16 -0.00004 -0.00106 0.00110
Te17 -0.00065 -0.00153 -0.00038
Te18 -0.00159 0.00073 0.00050
Te19 -0.00101 0.00097 0.00077
Te20 0.01049 0.00121 -0.07469
Te21 -0.00041 0.00045 0.00047
Te22 0.00093 0.00149 0.00064
Te23 -0.00116 0.00214 -0.00245
Te24 0.00389 -0.00418 -0.01068
Ta1 -0.00085 0.00175 -0.00008
Ta2 -0.00106 -0.00070 0.00155
Ta3 -0.00024 0.00143 0.00061
Ta4 0.00251 0.00031 0.00080
Ta5 0.00202 -0.00201 0.00203
Ta6 0.00051 -0.00045 -0.00146

Al10 moved by 0.01500 -0.00002 0.00001
N1 0.00082 0.00068 -0.00063
N2 -0.00577 -0.00005 -0.00113
N3 -0.00160 -0.00087 -0.00092
N4 0.01632 0.00661 -0.01662
Al1 -0.00022 0.00004 -0.00024
Al2 -0.00103 -0.01072 0.00160
Al3 0.00004 0.00117 0.00182
Al4 -0.00227 0.00079 -0.00166
Al5 0.02290 -0.00056 -0.00387
Al6 0.00028 -0.00099 -0.00035
Al7 0.00043 0.01102 -0.00213
Al8 -0.00041 0.00034 0.00009
Al9 0.00162 -0.00184 0.00081
Al10 -0.09356 -0.01630 0.01916
Te1 0.00115 0.00081 0.00101
Te2 0.00265 -0.00234 -0.00018
Te3 -0.00012 0.00174 -0.00126
Te4 0.00059 0.00020 0.00164
Te5 0.00063 -0.00113 -0.00027
Te6 -0.00024 0.00011 -0.00074
Te7 0.02353 -0.00775 -0.02441
Te8 -0.00008 -0.00181 0.00395
Te9 -0.00027 -0.00091 0.00056
Te10 0.00051 0.00112 -0.00262
Te11 0.00097 0.00801 -0.00276
Te12 0.00039 0.00015 -0.00134
Te13 -0.00048 0.00097 0.00006
Te14 -0.00268 -0.00357 0.00054
Te15 -0.00136 0.00130 -0.00141
Te16 -0.00013 -0.00133 0.00100
Te17 -0.00019 -0.00115 0.00051
Te18 -0.00113 0.00210 0.00155
Te19 0.02711 0.00454 0.02231
Te20 -0.00090 -0.00154 0.00115
Te21 -0.00043 0.00051 0.00074
Te22 0.00092 0.00115 0.00004
Te23 0.01058 0.01131 -0.00125
Te24 -0.00110 -0.00126 0.00310
Ta1 -0.00055 0.00135 0.00019
Ta2 -0.00070 0.00008 -0.00069
Ta3 -0.00125 0.00144 0.00168
Ta4 0.00244 -0.00183 -0.00039
Ta5 0.00115 -0.00141 0.00098
Ta6 0.00145 -0.00019 0.00037

Al10 moved by -0.01500 0.00002 -0.00001
N1 0.00108 0.00051 -0.00113
N2 0.00541 -0.00101 0.00056
N3 -0.00203 -0.00077 -0.00107
N4 -0.01726 -0.00637 0.01866
Al1 0.00056 -0.00002 0.00007
Al2 0.00053 0.00874 -0.00209
Al3 -0.00229 0.00035 -0.00083
Al4 0.00230 -0.00276 0.00147
Al5 -0.02258 0.00086 0.00018
Al6 -0.00039 -0.00085 -0.00061
Al7 0.00022 -0.01284 0.00234
Al8 0.00122 0.00109 0.00209
Al9 -0.00165 -0.00005 -0.00099
Al10 0.09414 0.01682 -0.02695
Te1 0.00168 0.00101 0.00115
Te2 -0.00049 -0.00217 0.00051
Te3 -0.00010 0.00211 -0.00088
Te4 0.00100 0.00051 0.00083
Te5 0.00040 -0.00137 -0.00018
Te6 0.00033 0.00094 -0.00008
Te7 -0.02359 0.01039 0.02350
Te8 0.00176 -0.00118 0.00213
Te9 -0.00031 -0.00074 0.00138
Te10 0.00043 0.00115 -0.00215
Te11 -0.00302 -0.00015 0.00026
Te12 -0.00023 -0.00095 0.00162
Te13 -0.00057 0.00057 -0.00011
Te14 0.00245 -0.00285 0.00023
Te15 -0.00125 0.00129 -0.00068
Te16 -0.00003 -0.00102 0.00079
Te17 -0.00001 -0.00088 0.00030
Te18 -0.00178 -0.00034 0.00021
Te19 -0.02516 -0.00259 -0.02209
Te20 -0.00067 -0.00171 0.00214
Te21 -0.00036 -0.00010 0.00015
Te22 0.00089 0.00085 -0.00011
Te23 -0.01250 -0.00706 -0.00299
Te24 -0.00065 0.00018 -0.00035
Ta1 -0.00098 0.00084 -0.00063
Ta2 -0.00017 -0.00002 -0.00014
Ta3 0.00107 0.00156 0.00148
Ta4 0.00241 0.00025 0.00066
Ta5 0.00089 -0.00192 0.00068
Ta6 -0.00070 -0.00030 0.00063

Al10 moved by -0.00111 0.01496 -0.00004
N1 0.00117 0.00030 -0.00090
N2 0.00089 0.00491 0.00100
N3 -0.00187 -0.00101 -0.00118
N4 0.00583 0.05187 -0.08027
Al1 0.00044 -0.00060 -0.00025
Al2 -0.00262 0.00740 0.00201
Al3 -0.00103 -0.00414 0.00448
Al4 0.00119 0.01157 -0.01377
Al5 -0.00299 -0.01079 -0.00938
Al6 -0.00030 -0.00147 -0.00046
Al7 0.00309 0.00169 0.00392
Al8 0.00019 -0.00505 0.00219
Al9 -0.00052 -0.00107 -0.00098
Al10 -0.00855 -0.16079 0.07513
Te1 0.00044 0.00222 0.00057
Te2 0.00052 -0.00323 -0.00086
Te3 -0.00018 0.00172 -0.00107
Te4 0.00075 0.00041 0.00137
Te5 0.00040 -0.00096 -0.00050
Te6 0.00020 0.00106 -0.00001
Te7 -0.01223 0.01350 0.01415
Te8 0.00110 -0.00171 0.00325
Te9 -0.00025 -0.00122 0.00080
Te10 0.00046 0.00132 -0.00217
Te11 0.00156 0.00572 -0.00096
Te12 0.00089 -0.00153 0.00088
Te13 0.00009 0.00170 0.00009
Te14 -0.00001 -0.00254 -0.00067
Te15 -0.00128 0.00129 -0.00082
Te16 -0.00016 -0.00081 0.00070
Te17 -0.00005 -0.00081 0.00009
Te18 -0.00146 0.00114 0.00171
Te19 0.00646 0.01390 0.00511
Te20 -0.00092 -0.00146 0.00178
Te21 -0.00041 -0.00007 0.00019
Te22 0.00088 0.00098 0.00016
Te23 0.00753 0.07570 -0.00913
Te24 -0.00158 -0.00123 0.00155
Ta1 -0.00078 0.00131 -0.00068
Ta2 -0.00089 0.00078 0.00004
Ta3 -0.00002 0.00192 0.00138
Ta4 0.00252 -0.00089 0.00008
Ta5 0.00123 -0.00120 0.00134
Ta6 0.00026 0.00020 0.00008

Al10 moved by 0.00111 -0.01496 0.00004
N1 0.00072 0.00090 -0.00086
N2 -0.00129 -0.00594 -0.00163
N3 -0.00175 -0.00062 -0.00082
N4 -0.00621 -0.05198 0.07908
Al1 -0.00010 0.00062 0.00008
Al2 0.00209 -0.00934 -0.00246
Al3 -0.00120 0.00576 -0.00343
Al4 -0.00110 -0.01344 0.01328
Al5 0.00342 0.01108 0.00556
Al6 0.00019 -0.00037 -0.00050
Al7 -0.00244 -0.00351 -0.00370
Al8 0.00061 0.00658 -0.00003
Al9 0.00047 -0.00091 0.00083
Al10 0.01121 0.16773 -0.07761
Te1 0.00239 -0.00040 0.00162
Te2 0.00165 -0.00127 0.00119
Te3 -0.00004 0.00213 -0.00107
Te4 0.00085 0.00030 0.00109
Te5 0.00063 -0.00153 0.00006
Te6 -0.00010 0.00000 -0.00080
Te7 0.01265 -0.01161 -0.01594
Te8 0.00057 -0.00128 0.00283
Te9 -0.00033 -0.00042 0.00113
Te10 0.00047 0.00095 -0.00259
Te11 -0.00359 0.00212 -0.00152
Te12 -0.00072 0.00073 -0.00060
Te13 -0.00114 -0.00017 -0.00013
Te14 -0.00023 -0.00388 0.00144
Te15 -0.00133 0.00131 -0.00127
Te16 -0.00001 -0.00153 0.00109
Te17 -0.00015 -0.00121 0.00072
Te18 -0.00146 0.00062 0.00007
Te19 -0.00622 -0.01291 -0.00632
Te20 -0.00065 -0.00178 0.00150
Te21 -0.00039 0.00048 0.00070
Te22 0.00093 0.00101 -0.00023
Te23 -0.01099 -0.07604 0.00545
Te24 -0.00018 0.00017 0.00120
Ta1 -0.00075 0.00087 0.00025
Ta2 0.00002 -0.00073 -0.00087
Ta3 -0.00016 0.00108 0.00176
Ta4 0.00234 -0.00070 0.00019
Ta5 0.00081 -0.00214 0.00032
Ta6 0.00049 -0.00070 0.00093

Al10 moved by -0.00100 -0.00197 0.01484
N1 0.00074 0.00024 -0.00176
N2 -0.00158 -0.00110 0.00662
N3 -0.00176 -0.00075 -0.00168
N4 -0.01945 -0.08132 0.23176
Al1 0.00035 -0.00003 0.00036
Al2 0.00230 0.00805 -0.00637
Al3 -0.00112 0.00239 -0.00269
Al4 -0.00084 -0.02290 0.01075
Al5 -0.00089 -0.00532 -0.01677
Al6 -0.00009 -0.00079 0.00007
Al7 -0.00182 0.00603 -0.00577
Al8 0.00044 0.00848 0.02793
Al9 0.00082 -0.00116 -0.00072
Al10 0.03165 0.09540 -0.32297
Te1 0.00307 -0.00183 -0.00179
Te2 0.00117 -0.00437 0.00046
Te3 0.00021 0.00308 -0.00071
Te4 0.00047 -0.00015 0.00081
Te5 0.00045 -0.00129 -0.00020
Te6 0.00021 0.00104 0.00047
Te7 -0.02795 0.01242 0.03362
Te8 0.00015 -0.00061 0.00100
Te9 -0.00038 -0.00108 0.00089
Te10 0.00032 0.00052 -0.00284
Te11 -0.00086 0.00460 0.00118
Te12 -0.00236 0.00228 0.00293
Te13 -0.00164 -0.00140 -0.00254
Te14 0.00027 -0.00756 0.00035
Te15 -0.00116 0.00163 0.00008
Te16 -0.00018 -0.00127 0.00071
Te17 -0.00003 -0.00070 0.00037
Te18 -0.00142 0.00122 0.00208
Te19 0.02140 0.00467 0.02519
Te20 -0.00036 -0.00179 0.00219
Te21 -0.00040 -0.00002 0.00017
Te22 0.00075 0.00058 -0.00033
Te23 -0.00485 -0.01974 0.00569
Te24 0.00153 0.00219 0.00387
Ta1 -0.00078 0.00078 -0.00040
Ta2 0.00013 0.00080 0.00180
Ta3 0.00029 0.00174 0.00250
Ta4 0.00233 -0.00148 -0.00114
Ta5 0.00055 -0.00138 0.00260
Ta6 0.00032 -0.00009 0.00221

Al10 moved by 0.00100 0.00197 -0.01484
N1 0.00116 0.00095 0.00001
N2 0.00119 0.00008 -0.00725
N3 -0.00186 -0.00088 -0.00031
N4 0.02054 0.09087 -0.25197
Al1 -0.00001 0.00005 -0.00053
Al2 -0.00276 -0.01006 0.00591
Al3 -0.00112 -0.00082 0.00374
Al4 0.00090 0.02104 -0.01119
Al5 0.00134 0.00554 0.01302
Al6 -0.00002 -0.00105 -0.00103
Al7 0.00243 -0.00790 0.00602
Al8 0.00039 -0.00694 -0.02619
Al9 -0.00086 -0.00080 0.00055
Al10 -0.03169 -0.10384 0.34006
Te1 -0.00026 0.00368 0.00400
Te2 0.00099 -0.00012 -0.00013
Te3 -0.00043 0.00077 -0.00142
Te4 0.00113 0.00086 0.00166
Te5 0.00058 -0.00121 -0.00025
Te6 -0.00012 0.00002 -0.00128
Te7 0.02752 -0.00973 -0.03498
Te8 0.00152 -0.00236 0.00502
Te9 -0.00020 -0.00057 0.00105
Te10 0.00061 0.00174 -0.00192
Te11 -0.00112 0.00324 -0.00366
Te12 0.00254 -0.00312 -0.00265
Te13 0.00060 0.00296 0.00252
Te14 -0.00049 0.00113 0.00042
Te15 -0.00145 0.00096 -0.00217
Te16 0.00001 -0.00108 0.00109
Te17 -0.00017 -0.00132 0.00044
Te18 -0.00149 0.00054 -0.00030
Te19 -0.02048 -0.00321 -0.02622
Te20 -0.00122 -0.00146 0.00110
Te21 -0.00040 0.00044 0.00072
Te22 0.00107 0.00142 0.00026
Te23 0.00269 0.02402 -0.01023
Te24 -0.00331 -0.00330 -0.00112
Ta1 -0.00074 0.00141 -0.00003
Ta2 -0.00100 -0.00074 -0.00265
Ta3 -0.00047 0.00126 0.00064
Ta4 0.00252 -0.00011 0.00141
Ta5 0.00150 -0.00195 -0.00097
Ta6 0.00043 -0.00040 -0.00120

Te1 moved by 0.01500 -0.00002 0.00001
N1 -0.00098 0.00107 -0.00445
N2 0.00069 0.00184 0.00218
N3 -0.00170 -0.00090 -0.00081
N4 0.00043 -0.00162 -0.00297
Al1 0.00074 0.00085 -0.00062
Al2 -0.00023 -0.00125 -0.00006
Al3 0.04711 0.02509 0.02697
Al4 0.00050 0.00017 0.00038
Al5 0.00063 0.00002 -0.00309
Al6 0.00036 -0.00153 0.00036
Al7 0.00030 -0.00116 0.00024
Al8 0.04237 -0.03458 -0.00657
Al9 -0.00050 -0.00265 0.00118
Al10 0.00027 -0.00026 0.00012
Te1 -0.13985 0.01715 -0.01864
Te2 0.00095 -0.00227 0.00013
Te3 0.00036 0.00247 -0.00045
Te4 0.00055 0.00007 0.00089
Te5 0.00204 -0.00332 0.00459
Te6 -0.00071 0.00016 -0.00005
Te7 0.00070 0.00113 -0.00104
Te8 0.00272 -0.00249 0.00329
Te9 -0.00072 -0.00060 0.00134
Te10 0.00182 -0.00261 -0.00553
Te11 0.00116 0.00407 -0.00039
Te12 0.00034 -0.00053 -0.00014
Te13 0.02764 -0.00061 -0.00070
Te14 -0.00007 -0.00320 0.00035
Te15 0.00008 0.00048 -0.00298
Te16 0.00038 -0.00067 0.00081
Te17 0.00082 0.00035 -0.00421
Te18 -0.00161 0.00095 0.00078
Te19 0.00000 0.00081 -0.00066
Te20 -0.00027 -0.00234 0.00119
Te21 -0.00033 -0.00016 0.00027
Te22 0.00170 0.00678 0.00310
Te23 -0.00013 0.00260 -0.00148
Te24 -0.00100 -0.00036 0.00117
Ta1 0.00023 0.00046 0.00063
Ta2 0.00711 -0.00269 0.00175
Ta3 0.00110 0.00122 0.00219
Ta4 0.00327 -0.00010 0.00009
Ta5 0.00168 -0.00138 0.00053
Ta6 0.00007 -0.00051 0.00030

Te1 moved by -0.01500 0.00002 -0.00001
N1 0.00288 0.00021 0.00289
N2 -0.00108 -0.00288 -0.00280
N3 -0.00194 -0.00074 -0.00120
N4 -0.00098 0.00260 0.00286
Al1 -0.00040 -0.00084 0.00044
Al2 -0.00026 -0.00074 -0.00042
Al3 -0.04720 -0.02219 -0.02420
Al4 -0.00045 -0.00209 -0.00063
Al5 -0.00021 0.00024 -0.00067
Al6 -0.00047 -0.00030 -0.00134
Al7 0.00032 -0.00069 -0.00002
Al8 -0.04352 0.03807 0.00935
Al9 0.00045 0.00068 -0.00132
Al10 0.00081 0.00173 -0.00295
Te1 0.14251 -0.01862 0.01863
Te2 0.00122 -0.00221 0.00021
Te3 -0.00058 0.00138 -0.00168
Te4 0.00105 0.00064 0.00158
Te5 -0.00103 0.00084 -0.00509
Te6 0.00082 0.00092 -0.00076
Te7 0.00006 0.00074 -0.00116
Te8 -0.00103 -0.00049 0.00281
Te9 0.00016 -0.00105 0.00060
Te10 -0.00087 0.00482 0.00074
Te11 -0.00311 0.00380 -0.00207
Te12 -0.00017 -0.00029 0.00041
Te13 -0.02874 0.00212 0.00061
Te14 -0.00016 -0.00324 0.00041
Te15 -0.00270 0.00211 0.00091
Te16 -0.00056 -0.00168 0.00099
Te17 -0.00103 -0.00236 0.00501
Te18 -0.00130 0.00082 0.00101
Te19 0.00033 0.00034 -0.00052
Te20 -0.00130 -0.00090 0.00209
Te21 -0.00046 0.00056 0.00062
Te22 0.00011 -0.00483 -0.00317
Te23 -0.00204 0.00153 -0.00277
Te24 -0.00077 -0.00071 0.00158
Ta1 -0.00176 0.00171 -0.00107
Ta2 -0.00799 0.00266 -0.00286
Ta3 -0.00127 0.00177 0.00092
Ta4 0.00160 -0.00151 0.00017
Ta5 0.00041 -0.00195 0.00116
Ta6 0.00068 0.00004 0.00071

Te1 moved by -0.00111 0.01496 -0.00004
N1 0.00266 0.00463 0.00581
N2 0.00352 0.00201 0.00478
N3 -0.00153 -0.00136 -0.00109
N4 -0.00349 0.00371 0.00447
Al1 -0.00002 0.00004 0.00010
Al2 -0.00023 -0.00149 -0.00101
Al3 0.01335 0.01796 0.01432
Al4 -0.00051 -0.00340 -0.00013
Al5 0.00075 0.00152 -0.00434
Al6 0.00029 -0.00139 -0.00026
Al7 0.00032 -0.00132 -0.00051
Al8 -0.03491 0.03712 0.01354
Al9 0.00013 -0.00340 0.00030
Al10 0.00047 0.00212 -0.00414
Te1 0.03056 -0.06482 -0.03361
Te2 0.00117 -0.00198 0.00074
Te3 -0.00075 0.00101 -0.00217
Te4 0.00119 0.00129 0.00169
Te5 -0.00027 -0.00132 -0.00111
Te6 0.00000 0.00037 -0.00022
Te7 0.00047 0.00110 -0.00014
Te8 -0.00243 -0.00005 0.00247
Te9 -0.00028 -0.00070 0.00102
Te10 -0.00160 0.00556 0.00145
Te11 -0.00135 0.00324 -0.00149
Te12 -0.00010 0.00028 0.00058
Te13 -0.00203 -0.00307 -0.00132
Te14 -0.00011 -0.00306 0.00100
Te15 -0.00055 0.00110 -0.00136
Te16 -0.00007 -0.00089 0.00093
Te17 0.00158 -0.00036 -0.00190
Te18 -0.00150 0.00088 0.00064
Te19 0.00020 0.00079 -0.00018
Te20 -0.00051 -0.00087 0.00164
Te21 -0.00038 0.00011 0.00034
Te22 0.00271 0.00439 0.00227
Te23 -0.00162 0.00172 -0.00213
Te24 -0.00090 -0.00040 0.00199
Ta1 -0.00070 0.00053 -0.00014
Ta2 -0.00509 -0.00081 -0.00575
Ta3 0.00001 0.00068 0.00159
Ta4 0.00141 -0.00041 0.00022
Ta5 -0.00028 -0.00088 0.00134
Ta6 0.00045 -0.00017 -0.00026

Te1 moved by 0.00111 -0.01496 0.00004
N1 -0.00081 -0.00348 -0.00758
N2 -0.00388 -0.00305 -0.00537
N3 -0.00210 -0.00026 -0.00092
N4 0.00288 -0.00269 -0.00451
Al1 0.00037 -0.00002 -0.00029
Al2 -0.00026 -0.00049 0.00052
Al3 -0.01542 -0.01657 -0.01305
Al4 0.00055 0.00147 -0.00012
Al5 -0.00033 -0.00123 0.00057
Al6 -0.00042 -0.00043 -0.00073
Al7 0.00031 -0.00053 0.00072
Al8 0.03396 -0.03483 -0.01083
Al9 -0.00017 0.00144 -0.00045
Al10 0.00062 -0.00062 0.00130
Te1 -0.02609 0.06607 0.03513
Te2 0.00099 -0.00251 -0.00041
Te3 0.00055 0.00286 0.00005
Te4 0.00040 -0.00060 0.00077
Te5 0.00131 -0.00119 0.00068
Te6 0.00010 0.00069 -0.00058
Te7 0.00029 0.00077 -0.00206
Te8 0.00408 -0.00293 0.00363
Te9 -0.00029 -0.00095 0.00092
Te10 0.00260 -0.00338 -0.00630
Te11 -0.00063 0.00463 -0.00101
Te12 0.00027 -0.00109 -0.00031
Te13 0.00091 0.00465 0.00125
Te14 -0.00011 -0.00338 -0.00024
Te15 -0.00208 0.00149 -0.00073
Te16 -0.00011 -0.00147 0.00088
Te17 -0.00179 -0.00169 0.00276
Te18 -0.00142 0.00089 0.00115
Te19 0.00014 0.00035 -0.00100
Te20 -0.00106 -0.00235 0.00165
Te21 -0.00042 0.00031 0.00055
Te22 -0.00091 -0.00242 -0.00238
Te23 -0.00055 0.00240 -0.00214
Te24 -0.00087 -0.00068 0.00076
Ta1 -0.00082 0.00165 -0.00030
Ta2 0.00429 0.00085 0.00480
Ta3 -0.00019 0.00233 0.00155
Ta4 0.00348 -0.00121 0.00004
Ta5 0.00234 -0.00248 0.00032
Ta6 0.00029 -0.00032 0.00129

Te1 moved by -0.00100 -0.00197 0.01484
N1 0.00065 0.00613 0.01075
N2 0.00334 0.00528 0.00091
N3 -0.00178 -0.00048 -0.00115
N4 -0.00495 0.00885 0.00227
Al1 0.00103 0.00042 -0.00071
Al2 -0.00033 -0.00203 -0.00061
Al3 0.01380 0.01356 0.01801
Al4 -0.00067 -0.00364 0.00273
Al5 0.00053 -0.00064 -0.00452
Al6 -0.00156 -0.00006 -0.00201
Al7 0.00041 -0.00222 0.00013
Al8 -0.00253 0.00703 0.01282
Al9 0.00009 -0.00390 0.00305
Al10 0.00050 0.00010 -0.00413
Te1 -0.01034 -0.02732 -0.05832
Te2 0.00111 -0.00150 0.00105
Te3 -0.00003 0.00222 -0.00116
Te4 0.00090 0.00033 0.00125
Te5 0.00369 -0.00364 0.00563
Te6 0.00009 0.00040 -0.00012
Te7 0.00047 0.00163 -0.00036
Te8 0.00174 -0.00186 0.00220
Te9 -0.00060 -0.00052 0.00136
Te10 -0.00081 0.00370 -0.00126
Te11 0.00252 0.00362 0.00059
Te12 0.00006 0.00099 0.00000
Te13 -0.00089 -0.00010 -0.00405
Te14 -0.00017 -0.00272 0.00093
Te15 -0.00048 0.00122 -0.00181
Te16 -0.00049 -0.00179 0.00178
Te17 -0.00381 -0.00396 0.00959
Te18 -0.00152 0.00085 0.00078
Te19 0.00020 0.00165 -0.00045
Te20 -0.00007 -0.00207 0.00096
Te21 -0.00035 0.00036 0.00091
Te22 0.00263 0.00506 0.00162
Te23 -0.00125 0.00266 -0.00062
Te24 -0.00091 0.00023 0.00122
Ta1 -0.00078 0.00010 -0.00015
Ta2 -0.00315 -0.00362 -0.00204
Ta3 0.00057 0.00013 0.00003
Ta4 0.00329 -0.00158 0.00019
Ta5 -0.00012 -0.00232 0.00351
Ta6 -0.00001 -0.00053 -0.00079

Te1 moved by 0.00100 0.00197 -0.01484
N1 0.00126 -0.00503 -0.01269
N2 -0.00374 -0.00632 -0.00162
N3 -0.00184 -0.00115 -0.00085
N4 0.00440 -0.00785 -0.00242
Al1 -0.00071 -0.00040 0.00053
Al2 -0.00015 0.00006 0.00014
Al3 -0.01557 -0.01178 -0.01691
Al4 0.00072 0.00174 -0.00297
Al5 -0.00013 0.00090 0.00078
Al6 0.00149 -0.00180 0.00106
Al7 0.00020 0.00038 0.00009
Al8 0.00343 -0.00566 -0.01089
Al9 -0.00013 0.00197 -0.00319
Al10 0.00058 0.00137 0.00133
Te1 0.01235 0.02943 0.06208
Te2 0.00106 -0.00299 -0.00073
Te3 -0.00018 0.00163 -0.00097
Te4 0.00069 0.00037 0.00122
Te5 -0.00274 0.00118 -0.00620
Te6 0.00002 0.00068 -0.00069
Te7 0.00029 0.00024 -0.00186
Te8 -0.00002 -0.00117 0.00392
Te9 0.00004 -0.00113 0.00058
Te10 0.00175 -0.00145 -0.00352
Te11 -0.00446 0.00423 -0.00305
Te12 0.00011 -0.00181 0.00028
Te13 -0.00014 0.00164 0.00403
Te14 -0.00006 -0.00372 -0.00018
Te15 -0.00216 0.00137 -0.00026
Te16 0.00033 -0.00055 0.00000
Te17 0.00377 0.00205 -0.00905
Te18 -0.00140 0.00091 0.00101
Te19 0.00014 -0.00050 -0.00074
Te20 -0.00151 -0.00118 0.00233
Te21 -0.00045 0.00006 -0.00005
Te22 -0.00081 -0.00311 -0.00171
Te23 -0.00092 0.00147 -0.00362
Te24 -0.00085 -0.00132 0.00152
Ta1 -0.00075 0.00207 -0.00027
Ta2 0.00237 0.00329 0.00044
Ta3 -0.00078 0.00290 0.00310
Ta4 0.00156 0.00000 0.00008
Ta5 0.00219 -0.00102 -0.00193
Ta6 0.00075 0.00005 0.00183

Te2 moved by 0.01500 -0.00002 0.00001
N1 -0.00036 0.00269 0.00178
N2 0.00027 -0.00062 -0.00025
N3 -0.00209 -0.00054 -0.00095
N4 -0.00071 0.00042 0.00001
Al1 0.00053 0.00041 -0.00013
Al2 0.05666 0.03905 0.02380
Al3 -0.00105 0.00078 0.00045
Al4 0.00076 -0.00109 -0.00021
Al5 -0.00227 0.00019 -0.00222
Al6 0.00050 -0.00135 -0.00069
Al7 0.04565 -0.03782 -0.02301
Al8 0.00040 0.00069 0.00112
Al9 -0.00131 -0.00115 -0.00009
Al10 0.00211 0.00030 -0.00128
Te1 0.00128 0.00100 0.00111
Te2 -0.15122 -0.00432 -0.00602
Te3 -0.00025 0.00182 -0.00121
Te4 0.00088 0.00048 0.00133
Te5 0.00026 -0.00117 -0.00043
Te6 0.00297 0.00308 -0.00562
Te7 0.00295 0.00333 0.00055
Te8 0.00084 -0.00149 0.00300
Te9 0.00239 -0.00465 -0.00268
Te10 0.00048 0.00134 -0.00234
Te11 -0.00034 0.00359 -0.00053
Te12 0.00145 0.00066 0.00199
Te13 -0.00049 0.00073 -0.00004
Te14 0.02562 -0.00381 0.00030
Te15 -0.00118 0.00093 0.00104
Te16 0.00024 -0.00066 0.00104
Te17 0.00004 -0.00111 0.00068
Te18 -0.00011 0.00009 0.00402
Te19 0.00182 -0.00194 -0.00183
Te20 -0.00057 -0.00148 0.00203
Te21 0.00211 0.00525 0.00643
Te22 0.00052 0.00038 -0.00042
Te23 -0.00007 0.00094 -0.00180
Te24 0.00000 -0.00110 0.00048
Ta1 0.00136 0.00173 -0.00171
Ta2 -0.00061 -0.00083 -0.00102
Ta3 0.00698 -0.00190 0.00066
Ta4 0.00325 -0.00066 0.00043
Ta5 0.00029 -0.00195 0.00064
Ta6 0.00002 -0.00024 0.00157

Te2 moved by -0.01500 0.00002 -0.00001
N1 0.00225 -0.00152 -0.00372
N2 -0.00067 -0.00043 -0.00037
N3 -0.00154 -0.00110 -0.00103
N4 0.00016 0.00055 -0.00011
Al1 -0.00019 -0.00039 -0.00004
Al2 -0.05957 -0.04312 -0.02576
Al3 -0.00119 0.00080 0.00059
Al4 -0.00073 -0.00085 -0.00002
Al5 0.00270 0.00010 -0.00155
Al6 -0.00061 -0.00049 -0.00027
Al7 -0.04345 0.03421 0.02192
Al8 0.00041 0.00076 0.00100
Al9 0.00128 -0.00082 -0.00005
Al10 -0.00104 0.00119 -0.00156
Te1 0.00154 0.00083 0.00105
Te2 0.15414 0.00366 0.00892
Te3 0.00003 0.00203 -0.00092
Te4 0.00072 0.00023 0.00114
Te5 0.00077 -0.00133 -0.00002
Te6 -0.00290 -0.00204 0.00486
Te7 -0.00220 -0.00149 -0.00275
Te8 0.00085 -0.00152 0.00311
Te9 -0.00300 0.00305 0.00468
Te10 0.00045 0.00093 -0.00243
Te11 -0.00162 0.00426 -0.00196
Te12 -0.00131 -0.00149 -0.00175
Te13 -0.00056 0.00081 -0.00001
Te14 -0.02569 -0.00267 0.00044
Te15 -0.00143 0.00166 -0.00315
Te16 -0.00040 -0.00169 0.00076
Te17 -0.00024 -0.00092 0.00013
Te18 -0.00279 0.00166 -0.00220
Te19 -0.00149 0.00308 0.00065
Te20 -0.00100 -0.00177 0.00125
Te21 -0.00293 -0.00477 -0.00548
Te22 0.00130 0.00162 0.00035
Te23 -0.00212 0.00322 -0.00248
Te24 -0.00177 0.00003 0.00227
Ta1 -0.00290 0.00044 0.00129
Ta2 -0.00025 0.00090 0.00024
Ta3 -0.00715 0.00496 0.00269
Ta4 0.00160 -0.00095 -0.00017
Ta5 0.00174 -0.00137 0.00103
Ta6 0.00078 -0.00026 -0.00055

Te2 moved by -0.00111 0.01496 -0.00004
N1 0.00226 -0.00006 0.00046
N2 -0.00025 -0.00060 0.00125
N3 -0.00201 -0.00089 -0.00065
N4 -0.00019 0.00071 0.00142
Al1 -0.00028 -0.00043 -0.00032
Al2 0.03253 0.02824 0.01612
Al3 -0.00145 0.00052 -0.00024
Al4 -0.00012 -0.00040 -0.00071
Al5 0.00060 0.00064 -0.00595
Al6 0.00066 -0.00138 -0.00061
Al7 -0.03613 0.03608 0.02255
Al8 0.00056 0.00047 0.00053
Al9 0.00009 -0.00052 -0.00063
Al10 0.00035 -0.00020 -0.00371
Te1 0.00139 0.00117 0.00186
Te2 0.00808 -0.08759 -0.03690
Te3 -0.00010 0.00166 -0.00110
Te4 0.00080 0.00035 0.00146
Te5 0.00078 -0.00139 -0.00005
Te6 0.00249 0.00168 -0.00362
Te7 0.00515 0.00453 0.00172
Te8 0.00088 -0.00162 0.00313
Te9 -0.00286 0.00216 0.00442
Te10 0.00034 0.00127 -0.00240
Te11 -0.00244 0.00543 -0.00094
Te12 0.00050 -0.00118 0.00055
Te13 -0.00058 0.00088 0.00043
Te14 -0.00157 -0.00747 -0.00068
Te15 -0.00146 0.00119 -0.00035
Te16 0.00007 -0.00037 0.00108
Te17 -0.00017 -0.00113 0.00062
Te18 -0.00320 0.00226 -0.00331
Te19 -0.00397 0.00521 0.00219
Te20 -0.00086 -0.00166 0.00166
Te21 0.00298 0.00404 0.00583
Te22 0.00061 0.00063 -0.00017
Te23 -0.00214 0.00318 -0.00187
Te24 -0.00110 -0.00085 0.00167
Ta1 0.00008 0.00105 0.00024
Ta2 -0.00033 0.00028 -0.00149
Ta3 -0.00332 0.00583 -0.00534
Ta4 0.00179 -0.00057 0.00117
Ta5 0.00087 -0.00157 0.00037
Ta6 0.00068 0.00045 0.00033

Te2 moved by 0.00111 -0.01496 0.00004
N1 -0.00032 0.00122 -0.00236
N2 -0.00015 -0.00043 -0.00189
N3 -0.00161 -0.00074 -0.00134
N4 -0.00036 0.00026 -0.00151
Al1 0.00061 0.00045 0.00014
Al2 -0.03375 -0.03013 -0.01705
Al3 -0.00079 0.00106 0.00131
Al4 0.00017 -0.00154 0.00046
Al5 -0.00020 -0.00040 0.00220
Al6 -0.00076 -0.00045 -0.00035
Al7 0.03817 -0.03842 -0.02330
Al8 0.00025 0.00098 0.00159
Al9 -0.00013 -0.00144 0.00049
Al10 0.00075 0.00171 0.00087
Te1 0.00143 0.00065 0.00030
Te2 -0.00655 0.08347 0.03860
Te3 -0.00012 0.00219 -0.00104
Te4 0.00080 0.00036 0.00101
Te5 0.00025 -0.00111 -0.00039
Te6 -0.00238 -0.00060 0.00278
Te7 -0.00446 -0.00272 -0.00393
Te8 0.00081 -0.00139 0.00298
Te9 0.00224 -0.00379 -0.00241
Te10 0.00060 0.00100 -0.00236
Te11 0.00044 0.00245 -0.00157
Te12 -0.00035 0.00036 -0.00027
Te13 -0.00046 0.00065 -0.00049
Te14 0.00131 0.00101 0.00147
Te15 -0.00115 0.00139 -0.00171
Te16 -0.00024 -0.00196 0.00072
Te17 -0.00003 -0.00090 0.00020
Te18 0.00033 -0.00050 0.00513
Te19 0.00438 -0.00417 -0.00341
Te20 -0.00071 -0.00158 0.00162
Te21 -0.00372 -0.00360 -0.00487
Te22 0.00120 0.00135 0.00009
Te23 -0.00007 0.00098 -0.00241
Te24 -0.00066 -0.00023 0.00107
Ta1 -0.00161 0.00114 -0.00068
Ta2 -0.00056 -0.00020 0.00069
Ta3 0.00309 -0.00265 0.00851
Ta4 0.00308 -0.00102 -0.00089
Ta5 0.00116 -0.00176 0.00129
Ta6 0.00005 -0.00092 0.00070

Te2 moved by -0.00100 -0.00197 0.01484
N1 -0.00033 0.00179 0.01431
N2 -0.00033 0.00214 -0.00065
N3 -0.00140 -0.00093 -0.00125
N4 -0.00014 0.00252 0.00018
Al1 -0.00014 -0.00035 -0.00015
Al2 0.01301 0.00918 0.01374
Al3 -0.00118 -0.00029 -0.00031
Al4 -0.00017 -0.00377 -0.00166
Al5 0.00075 -0.00041 -0.00115
Al6 0.00021 -0.00127 -0.00059
Al7 -0.01816 0.01670 0.01912
Al8 0.00048 -0.00065 0.00063
Al9 0.00033 -0.00606 0.00069
Al10 0.00011 -0.00013 -0.00101
Te1 0.00139 0.00144 0.00194
Te2 0.00412 -0.02867 -0.07633
Te3 -0.00019 0.00200 -0.00096
Te4 0.00083 0.00014 0.00125
Te5 0.00062 -0.00107 -0.00007
Te6 -0.00562 -0.00262 0.00722
Te7 -0.00033 0.00020 -0.00225
Te8 0.00101 -0.00126 0.00355
Te9 -0.00402 0.00319 0.00331
Te10 0.00053 0.00119 -0.00257
Te11 -0.00067 0.00378 -0.00129
Te12 0.00681 0.00455 0.00649
Te13 -0.00053 0.00129 0.00044
Te14 -0.00186 -0.00370 -0.00270
Te15 -0.00145 0.00127 -0.00406
Te16 -0.00004 -0.00088 0.00090
Te17 -0.00029 -0.00073 0.00021
Te18 0.00066 -0.00055 0.00577
Te19 -0.00010 0.00056 -0.00112
Te20 -0.00120 -0.00014 0.00336
Te21 0.00257 0.00468 0.00446
Te22 0.00142 0.00218 0.00054
Te23 -0.00036 0.00165 -0.00137
Te24 -0.00591 0.00363 0.00596
Ta1 -0.00238 0.00055 0.00036
Ta2 -0.00021 0.00054 -0.00134
Ta3 0.00611 -0.00787 0.00465
Ta4 0.00147 -0.00036 0.00010
Ta5 0.00200 -0.00248 0.00037
Ta6 0.00261 -0.00097 0.00125

Te2 moved by 0.00100 0.00197 -0.01484
N1 0.00217 -0.00064 -0.01583
N2 -0.00007 -0.00321 0.00006
N3 -0.00221 -0.00071 -0.00073
N4 -0.00041 -0.00156 -0.00024
Al1 0.00047 0.00037 -0.00002
Al2 -0.01344 -0.01114 -0.01394
Al3 -0.00106 0.00187 0.00134
Al4 0.00023 0.00184 0.00140
Al5 -0.00033 0.00070 -0.00266
Al6 -0.00031 -0.00058 -0.00036
Al7 0.01918 -0.01891 -0.01878
Al8 0.00032 0.00210 0.00147
Al9 -0.00039 0.00412 -0.00087
Al10 0.00098 0.00163 -0.00185
Te1 0.00144 0.00039 0.00023
Te2 -0.00256 0.02459 0.07455
Te3 -0.00003 0.00187 -0.00117
Te4 0.00076 0.00057 0.00122
Te5 0.00042 -0.00143 -0.00037
Te6 0.00559 0.00360 -0.00789
Te7 0.00113 0.00169 0.00007
Te8 0.00069 -0.00174 0.00257
Te9 0.00337 -0.00476 -0.00134
Te10 0.00041 0.00106 -0.00219
Te11 -0.00130 0.00409 -0.00119
Te12 -0.00675 -0.00542 -0.00633
Te13 -0.00051 0.00025 -0.00049
Te14 0.00161 -0.00271 0.00345
Te15 -0.00118 0.00131 0.00194
Te16 -0.00012 -0.00145 0.00089
Te17 0.00009 -0.00129 0.00060
Te18 -0.00352 0.00227 -0.00390
Te19 0.00041 0.00060 -0.00004
Te20 -0.00037 -0.00311 -0.00008
Te21 -0.00332 -0.00419 -0.00353
Te22 0.00041 -0.00017 -0.00061
Te23 -0.00182 0.00250 -0.00290
Te24 0.00424 -0.00477 -0.00332
Ta1 0.00080 0.00162 -0.00080
Ta2 -0.00065 -0.00044 0.00054
Ta3 -0.00596 0.01081 -0.00013
Ta4 0.00335 -0.00124 0.00015
Ta5 0.00005 -0.00084 0.00128
Ta6 -0.00182 0.00049 -0.00020

Te3 moved by 0.01500 -0.00002 0.00001
N1 0.00067 0.00283 0.00050
N2 -0.00018 -0.00039 -0.00089
N3 -0.00085 -0.00176 0.00075
N4 -0.00022 0.00031 -0.00041
Al1 0.00212 0.00228 0.00092
Al2 -0.00028 -0.00105 -0.00009
Al3 -0.00098 0.00045 0.00077
Al4 0.00008 -0.00083 -0.00041
Al5 0.00018 0.00019 -0.00160
Al6 -0.00356 0.00081 -0.00382
Al7 0.00027 -0.00105 0.00022
Al8 0.00000 0.00090 0.00089
Al9 -0.00042 -0.00083 0.00113
Al10 0.00053 0.00067 -0.00111
Te1 0.00188 0.00030 0.00111
Te2 0.00095 -0.00224 0.00007
Te3 -0.03583 -0.01299 0.00019
Te4 0.00732 -0.00118 0.00490
Te5 -0.00038 -0.00171 -0.00026
Te6 0.00069 0.00102 -0.00064
Te7 0.00040 0.00091 -0.00118
Te8 0.00354 -0.00111 0.00217
Te9 -0.00056 -0.00100 0.00076
Te10 0.00346 0.00284 -0.00097
Te11 -0.00099 0.00398 -0.00132
Te12 0.00010 -0.00041 -0.00005
Te13 -0.00058 0.00064 0.00011
Te14 -0.00002 -0.00340 0.00036
Te15 0.01326 -0.00135 -0.00083
Te16 0.00065 -0.00154 0.00065
Te17 0.00007 -0.00208 0.00071
Te18 -0.00354 0.00248 -0.00163
Te19 0.00019 0.00071 -0.00052
Te20 0.00252 -0.00270 0.00453
Te21 0.00074 -0.00136 0.00114
Te22 0.00002 0.00109 -0.00110
Te23 -0.00109 0.00209 -0.00217
Te24 -0.00083 -0.00053 0.00125
Ta1 0.00212 0.00074 -0.00039
Ta2 -0.00098 -0.00120 -0.00225
Ta3 -0.00096 0.00038 0.00070
Ta4 0.00740 0.01616 -0.00303
Ta5 0.00175 0.00020 0.00125
Ta6 0.00134 -0.00124 -0.00041

Te3 moved by -0.01500 0.00002 -0.00001
N1 0.00119 -0.00158 -0.00227
N2 -0.00022 -0.00064 0.00024
N3 -0.00290 0.00012 -0.00273
N4 -0.00032 0.00068 0.00031
Al1 -0.00173 -0.00229 -0.00113
Al2 -0.00020 -0.00093 -0.00038
Al3 -0.00126 0.00112 0.00028
Al4 -0.00004 -0.00110 0.00018
Al5 0.00023 0.00009 -0.00217
Al6 0.00344 -0.00268 0.00288
Al7 0.00035 -0.00079 -0.00001
Al8 0.00081 0.00053 0.00124
Al9 0.00036 -0.00113 -0.00124
Al10 0.00056 0.00082 -0.00173
Te1 0.00093 0.00154 0.00106
Te2 0.00122 -0.00225 0.00025
Te3 0.03594 0.01667 -0.00268
Te4 -0.00576 0.00193 -0.00231
Te5 0.00141 -0.00077 -0.00020
Te6 -0.00056 0.00004 -0.00017
Te7 0.00036 0.00097 -0.00102
Te8 -0.00186 -0.00192 0.00398
Te9 -0.00003 -0.00066 0.00118
Te10 -0.00243 -0.00043 -0.00375
Te11 -0.00097 0.00389 -0.00118
Te12 0.00006 -0.00041 0.00032
Te13 -0.00045 0.00091 -0.00017
Te14 -0.00021 -0.00304 0.00040
Te15 -0.01604 0.00411 -0.00136
Te16 -0.00078 -0.00080 0.00113
Te17 -0.00027 0.00005 0.00010
Te18 0.00060 -0.00076 0.00347
Te19 0.00014 0.00043 -0.00066
Te20 -0.00408 -0.00058 -0.00116
Te21 -0.00155 0.00179 -0.00025
Te22 0.00178 0.00090 0.00107
Te23 -0.00109 0.00204 -0.00210
Te24 -0.00094 -0.00055 0.00149
Ta1 -0.00369 0.00135 -0.00006
Ta2 0.00018 0.00117 0.00140
Ta3 0.00079 0.00262 0.00247
Ta4 -0.00258 -0.01765 0.00334
Ta5 0.00022 -0.00352 0.00046
Ta6 -0.00060 0.00075 0.00147

Te3 moved by -0.00111 0.01496 -0.00004
N1 -0.00349 0.00101 -0.00162
N2 -0.00023 -0.00030 -0.00122
N3 0.01022 0.00500 -0.00285
N4 -0.00020 0.00046 -0.00166
Al1 0.00792 0.00584 -0.00264
Al2 -0.00036 -0.00136 0.00007
Al3 -0.00110 0.00047 0.00098
Al4 -0.00012 -0.00032 0.00048
Al5 0.00023 0.00040 -0.00125
Al6 -0.00625 0.00595 -0.00045
Al7 0.00042 -0.00148 0.00058
Al8 0.00036 0.00007 0.00109
Al9 0.00043 -0.00115 0.00056
Al10 0.00036 0.00053 -0.00031
Te1 0.00191 0.00008 0.00130
Te2 0.00099 -0.00253 0.00019
Te3 -0.01290 -0.08644 0.01846
Te4 -0.00068 -0.00024 0.00747
Te5 -0.00021 -0.00203 -0.00003
Te6 0.00105 0.00110 0.00024
Te7 0.00043 0.00084 -0.00126
Te8 -0.00017 -0.00108 0.00226
Te9 -0.00147 -0.00141 0.00112
Te10 -0.00003 0.00571 0.00852
Te11 -0.00094 0.00397 -0.00135
Te12 0.00015 -0.00045 -0.00028
Te13 -0.00095 -0.00020 0.00022
Te14 -0.00001 -0.00340 0.00030
Te15 -0.00088 -0.00093 -0.00077
Te16 -0.00156 -0.00158 0.00112
Te17 0.00062 -0.00372 0.00007
Te18 -0.00019 0.00288 -0.00160
Te19 0.00025 0.00107 -0.00030
Te20 0.00001 -0.00121 0.00019
Te21 -0.00010 -0.00084 0.00086
Te22 0.00252 0.00042 -0.00098
Te23 -0.00109 0.00217 -0.00227
Te24 -0.00087 -0.00049 0.00054
Ta1 0.00047 0.00510 -0.00118
Ta2 -0.00355 0.00767 -0.00046
Ta3 -0.00423 0.00276 0.00021
Ta4 0.00799 0.05833 -0.02240
Ta5 0.00087 -0.00089 -0.00278
Ta6 0.00438 0.00022 0.00081

Te3 moved by 0.00111 -0.01496 0.00004
N1 0.00530 0.00023 -0.00019
N2 -0.00017 -0.00073 0.00056
N3 -0.01352 -0.00659 0.00079
N4 -0.00035 0.00052 0.00154
Al1 -0.00742 -0.00573 0.00232
Al2 -0.00013 -0.00063 -0.00055
Al3 -0.00114 0.00110 0.00007
Al4 0.00015 -0.00161 -0.00070
Al5 0.00019 -0.00012 -0.00250
Al6 0.00599 -0.00765 -0.00061
Al7 0.00020 -0.00038 -0.00036
Al8 0.00045 0.00135 0.00105
Al9 -0.00047 -0.00082 -0.00067
Al10 0.00072 0.00096 -0.00251
Te1 0.00090 0.00175 0.00087
Te2 0.00118 -0.00198 0.00014
Te3 0.01162 0.08612 -0.01881
Te4 0.00200 0.00027 -0.00555
Te5 0.00124 -0.00047 -0.00041
Te6 -0.00096 -0.00005 -0.00105
Te7 0.00033 0.00104 -0.00094
Te8 0.00182 -0.00188 0.00379
Te9 0.00083 -0.00028 0.00085
Te10 0.00109 -0.00293 -0.01289
Te11 -0.00102 0.00389 -0.00115
Te12 0.00002 -0.00037 0.00054
Te13 -0.00009 0.00175 -0.00026
Te14 -0.00021 -0.00305 0.00045
Te15 -0.00164 0.00332 -0.00130
Te16 0.00141 -0.00080 0.00068
Te17 -0.00080 0.00158 0.00077
Te18 -0.00270 -0.00121 0.00343
Te19 0.00008 0.00008 -0.00089
Te20 -0.00162 -0.00206 0.00315
Te21 -0.00065 0.00115 0.00004
Te22 -0.00070 0.00162 0.00092
Te23 -0.00109 0.00196 -0.00199
Te24 -0.00090 -0.00059 0.00219
Ta1 -0.00192 -0.00274 0.00065
Ta2 0.00263 -0.00747 -0.00033
Ta3 0.00394 0.00036 0.00292
Ta4 -0.00214 -0.05579 0.02130
Ta5 0.00113 -0.00249 0.00445
Ta6 -0.00357 -0.00065 0.00018

Te3 moved by -0.00100 -0.00197 0.01484
N1 0.00280 -0.00120 -0.00282
N2 -0.00022 -0.00104 -0.00026
N3 -0.00541 -0.00264 -0.00387
N4 -0.00028 -0.00054 0.00056
Al1 0.00718 0.00341 -0.00460
Al2 -0.00039 -0.00095 -0.00035
Al3 -0.00138 0.00115 0.00101
Al4 0.00019 -0.00109 -0.00150
Al5 0.00043 0.00020 -0.00174
Al6 -0.00519 0.00396 -0.00184
Al7 0.00044 -0.00071 0.00006
Al8 0.00089 0.00291 0.00051
Al9 -0.00081 -0.00081 -0.00019
Al10 0.00038 0.00077 -0.00125
Te1 0.00192 0.00001 0.00086
Te2 0.00096 -0.00225 0.00026
Te3 0.00578 0.03284 -0.07838
Te4 0.00242 0.00796 0.04058
Te5 -0.00002 -0.00150 0.00009
Te6 -0.00107 -0.00003 0.00021
Te7 0.00036 0.00088 -0.00111
Te8 0.00282 -0.00348 0.00621
Te9 -0.00261 -0.00288 0.00166
Te10 -0.00214 0.00156 0.00618
Te11 -0.00096 0.00389 -0.00141
Te12 0.00013 -0.00041 0.00024
Te13 -0.00127 -0.00054 -0.00045
Te14 -0.00008 -0.00345 0.00052
Te15 -0.00227 0.00059 -0.00325
Te16 -0.00034 -0.00186 0.00149
Te17 0.00096 -0.00253 0.00126
Te18 -0.00444 -0.00590 0.01253
Te19 0.00002 0.00046 -0.00029
Te20 -0.00071 -0.00240 0.00158
Te21 0.00077 -0.00131 0.00046
Te22 0.00234 0.00146 -0.00008
Te23 -0.00111 0.00200 -0.00219
Te24 -0.00095 -0.00056 0.00189
Ta1 -0.00158 0.00043 0.00019
Ta2 -0.00134 0.00155 -0.00085
Ta3 -0.00012 0.00244 0.00254
Ta4 -0.00008 -0.03021 0.02826
Ta5 0.00192 -0.00249 -0.00160
Ta6 0.00207 0.00233 -0.00113

Te3 moved by 0.00100 0.00197 -0.01484
N1 -0.00085 0.00242 0.00108
N2 -0.00018 -0.00001 -0.00036
N3 0.00170 0.00100 0.00195
N4 -0.00027 0.00149 -0.00062
Al1 -0.00683 -0.00336 0.00441
Al2 -0.00009 -0.00104 -0.00015
Al3 -0.00086 0.00044 0.00004
Al4 -0.00013 -0.00086 0.00121
Al5 -0.00002 0.00008 -0.00204
Al6 0.00505 -0.00579 0.00086
Al7 0.00018 -0.00114 0.00013
Al8 -0.00007 -0.00140 0.00158
Al9 0.00074 -0.00116 0.00004
Al10 0.00071 0.00073 -0.00160
Te1 0.00091 0.00181 0.00130
Te2 0.00121 -0.00224 0.00008
Te3 -0.00592 -0.02889 0.07798
Te4 -0.00122 -0.00839 -0.03946
Te5 0.00104 -0.00100 -0.00053
Te6 0.00117 0.00108 -0.00102
Te7 0.00040 0.00099 -0.00109
Te8 -0.00103 0.00039 0.00000
Te9 0.00205 0.00123 0.00028
Te10 0.00298 0.00070 -0.01089
Te11 -0.00101 0.00398 -0.00108
Te12 0.00004 -0.00040 0.00005
Te13 0.00020 0.00207 0.00039
Te14 -0.00015 -0.00299 0.00027
Te15 -0.00030 0.00192 0.00119
Te16 0.00017 -0.00050 0.00030
Te17 -0.00115 0.00052 -0.00044
Te18 0.00160 0.00779 -0.01110
Te19 0.00032 0.00069 -0.00089
Te20 -0.00093 -0.00083 0.00164
Te21 -0.00157 0.00171 0.00042
Te22 -0.00052 0.00057 0.00001
Te23 -0.00107 0.00213 -0.00207
Te24 -0.00082 -0.00051 0.00088
Ta1 0.00008 0.00179 -0.00065
Ta2 0.00044 -0.00155 0.00007
Ta3 -0.00002 0.00059 0.00060
Ta4 0.00516 0.02966 -0.02827
Ta5 0.00026 -0.00087 0.00328
Ta6 -0.00140 -0.00284 0.00218

Te4 moved by 0.01500 -0.00002 0.00001
N1 0.00110 0.00042 -0.00187
N2 -0.00029 -0.00056 0.00023
N3 -0.00181 -0.00098 -0.00134
N4 -0.00027 0.00057 0.00042
Al1 0.04590 0.03542 -0.01711
Al2 -0.00025 -0.00089 -0.00034
Al3 -0.00120 0.00092 0.00019
Al4 0.00003 -0.00106 -0.00026
Al5 0.00042 0.00003 -0.00216
Al6 0.05087 -0.04216 0.01607
Al7 0.00034 -0.00065 -0.00001
Al8 0.00066 0.00058 0.00106
Al9 0.00007 -0.00103 -0.00038
Al10 0.00034 0.00068 -0.00177
Te1 0.00116 0.00129 0.00122
Te2 0.00116 -0.00224 0.00021
Te3 0.00647 0.00113 0.00114
Te4 -0.13563 -0.00577 -0.00083
Te5 0.00284 0.00052 -0.00050
Te6 -0.00082 0.00015 -0.00059
Te7 0.00037 0.00100 -0.00113
Te8 0.00100 -0.00157 0.00355
Te9 0.00095 0.00064 0.00138
Te10 -0.00045 0.00248 -0.00137
Te11 -0.00099 0.00392 -0.00121
Te12 0.00011 -0.00038 0.00028
Te13 -0.00009 0.00087 0.00020
Te14 -0.00020 -0.00324 0.00040
Te15 -0.00088 0.00300 -0.00098
Te16 0.02451 -0.00077 0.00123
Te17 0.00234 -0.00389 0.00176
Te18 0.00049 0.00757 -0.00101
Te19 0.00025 0.00070 -0.00047
Te20 -0.00054 -0.00158 0.00134
Te21 0.00004 -0.00027 -0.00024
Te22 0.00073 0.00154 0.00041
Te23 -0.00105 0.00205 -0.00208
Te24 -0.00090 -0.00056 0.00159
Ta1 -0.00084 -0.00043 -0.00004
Ta2 -0.00022 -0.00015 -0.00002
Ta3 0.00043 0.00149 0.00169
Ta4 0.00383 0.00160 -0.00067
Ta5 -0.00015 -0.00121 0.00133
Ta6 0.00019 0.00083 0.00067

Te4 moved by -0.01500 0.00002 -0.00001
N1 0.00079 0.00077 0.00010
N2 -0.00011 -0.00048 -0.00087
N3 -0.00181 -0.00066 -0.00066
N4 -0.00028 0.00040 -0.00051
Al1 -0.04742 -0.03744 0.01758
Al2 -0.00024 -0.00110 -0.00014
Al3 -0.00104 0.00066 0.00086
Al4 0.00001 -0.00088 0.00001
Al5 0.00000 0.00025 -0.00160
Al6 -0.04889 0.03821 -0.01631
Al7 0.00028 -0.00120 0.00022
Al8 0.00016 0.00087 0.00105
Al9 -0.00012 -0.00094 0.00024
Al10 0.00074 0.00081 -0.00106
Te1 0.00166 0.00054 0.00094
Te2 0.00100 -0.00225 0.00013
Te3 -0.00661 0.00282 -0.00326
Te4 0.13707 0.01062 0.00188
Te5 -0.00179 -0.00303 0.00007
Te6 0.00090 0.00092 -0.00021
Te7 0.00039 0.00088 -0.00106
Te8 0.00070 -0.00144 0.00256
Te9 -0.00154 -0.00233 0.00056
Te10 0.00136 -0.00022 -0.00337
Te11 -0.00098 0.00395 -0.00128
Te12 0.00006 -0.00043 -0.00001
Te13 -0.00096 0.00067 -0.00026
Te14 -0.00003 -0.00320 0.00037
Te15 -0.00173 -0.00039 -0.00110
Te16 -0.02470 -0.00163 0.00057
Te17 -0.00253 0.00182 -0.00092
Te18 -0.00342 -0.00574 0.00277
Te19 0.00008 0.00045 -0.00071
Te20 -0.00104 -0.00165 0.00193
Te21 -0.00086 0.00070 0.00110
Te22 0.00109 0.00047 -0.00049
Te23 -0.00113 0.00208 -0.00219
Te24 -0.00087 -0.00052 0.00116
Ta1 -0.00068 0.00259 -0.00042
Ta2 -0.00064 0.00021 -0.00080
Ta3 -0.00063 0.00155 0.00145
Ta4 0.00102 -0.00324 0.00098
Ta5 0.00217 -0.00216 0.00035
Ta6 0.00056 -0.00132 0.00034

Te4 moved by -0.00111 0.01496 -0.00004
N1 0.00106 0.00255 -0.00037
N2 -0.00026 -0.00039 0.00012
N3 -0.00258 -0.00116 -0.00034
N4 -0.00025 0.00090 0.00052
Al1 0.03087 0.03184 -0.00864
Al2 0.00001 -0.00086 -0.00026
Al3 -0.00141 0.00077 0.00034
Al4 -0.00002 -0.00122 0.00000
Al5 0.00051 -0.00007 -0.00212
Al6 -0.03685 0.03579 -0.01440
Al7 0.00010 -0.00061 0.00014
Al8 0.00066 0.00043 0.00117
Al9 0.00008 -0.00096 -0.00022
Al10 0.00040 0.00079 -0.00191
Te1 0.00115 0.00181 0.00116
Te2 0.00120 -0.00224 -0.00004
Te3 -0.00203 0.00187 0.00702
Te4 0.00206 -0.10333 0.01252
Te5 0.00355 0.00033 -0.00091
Te6 -0.00021 0.00091 -0.00084
Te7 0.00031 0.00102 -0.00096
Te8 0.00034 -0.00131 0.00287
Te9 0.00354 0.00307 0.00138
Te10 0.00294 0.00787 -0.00243
Te11 -0.00102 0.00396 -0.00125
Te12 0.00001 -0.00038 0.00025
Te13 -0.00041 0.00176 -0.00049
Te14 -0.00052 -0.00301 0.00049
Te15 -0.00112 0.00142 -0.00062
Te16 -0.00199 -0.00490 0.00181
Te17 -0.00463 0.00369 -0.00146
Te18 0.00399 0.01184 -0.00277
Te19 -0.00008 0.00056 -0.00003
Te20 -0.00038 -0.00176 0.00210
Te21 -0.00463 0.00555 0.00083
Te22 0.00044 0.00100 0.00029
Te23 -0.00109 0.00204 -0.00213
Te24 -0.00084 -0.00059 0.00149
Ta1 -0.00143 0.00003 0.00018
Ta2 0.00053 -0.00281 0.00066
Ta3 0.00145 -0.00209 0.00242
Ta4 0.00419 0.00635 0.00068
Ta5 0.00211 -0.00196 0.00079
Ta6 0.00024 0.00151 0.00293

Te4 moved by 0.00111 -0.01496 0.00004
N1 0.00083 -0.00138 -0.00141
N2 -0.00014 -0.00065 -0.00074
N3 -0.00103 -0.00050 -0.00167
N4 -0.00029 0.00007 -0.00061
Al1 -0.03164 -0.03238 0.00881
Al2 -0.00050 -0.00112 -0.00023
Al3 -0.00083 0.00080 0.00070
Al4 0.00006 -0.00071 -0.00025
Al5 -0.00009 0.00035 -0.00165
Al6 0.03855 -0.03863 0.01390
Al7 0.00052 -0.00124 0.00007
Al8 0.00015 0.00102 0.00094
Al9 -0.00012 -0.00101 0.00008
Al10 0.00068 0.00070 -0.00093
Te1 0.00167 0.00002 0.00101
Te2 0.00096 -0.00225 0.00038
Te3 0.00207 0.00247 -0.00862
Te4 -0.00158 0.10492 -0.01143
Te5 -0.00257 -0.00286 0.00049
Te6 0.00029 0.00016 0.00005
Te7 0.00045 0.00085 -0.00123
Te8 0.00135 -0.00169 0.00324
Te9 -0.00420 -0.00484 0.00053
Te10 -0.00200 -0.00547 -0.00229
Te11 -0.00095 0.00390 -0.00124
Te12 0.00016 -0.00044 0.00003
Te13 -0.00063 -0.00022 0.00044
Te14 0.00029 -0.00343 0.00028
Te15 -0.00146 0.00118 -0.00147
Te16 0.00180 0.00258 -0.00005
Te17 0.00445 -0.00573 0.00232
Te18 -0.00673 -0.00983 0.00439
Te19 0.00041 0.00058 -0.00115
Te20 -0.00119 -0.00147 0.00118
Te21 0.00390 -0.00526 -0.00001
Te22 0.00138 0.00100 -0.00036
Te23 -0.00109 0.00209 -0.00214
Te24 -0.00093 -0.00049 0.00126
Ta1 -0.00008 0.00217 -0.00063
Ta2 -0.00137 0.00286 -0.00144
Ta3 -0.00162 0.00513 0.00073
Ta4 0.00064 -0.00790 -0.00029
Ta5 -0.00007 -0.00139 0.00091
Ta6 0.00052 -0.00194 -0.00191

Te4 moved by -0.00100 -0.00197 0.01484
N1 0.00068 0.00075 -0.00011
N2 -0.00008 -0.00046 -0.00031
N3 -0.00125 -0.00185 0.00080
N4 -0.00044 0.00077 -0.00007
Al1 -0.02701 -0.02175 0.01467
Al2 -0.00010 -0.00122 -0.00034
Al3 -0.00100 0.00076 0.00024
Al4 0.00013 -0.00130 -0.00006
Al5 -0.00023 0.00018 -0.00199
Al6 0.01687 -0.01719 0.00808
Al7 0.00015 -0.00130 -0.00002
Al8 0.00024 0.00036 0.00108
Al9 -0.00001 -0.00119 -0.00016
Al10 0.00097 0.00091 -0.00171
Te1 0.00113 0.00120 0.00111
Te2 0.00116 -0.00201 0.00024
Te3 0.00338 0.00932 0.03947
Te4 0.00968 0.02580 -0.06169
Te5 -0.00362 -0.00470 0.00015
Te6 -0.00039 0.00078 -0.00106
Te7 0.00030 0.00112 -0.00110
Te8 0.00084 -0.00133 0.00300
Te9 0.00309 0.00152 0.00027
Te10 0.00212 0.00418 -0.00302
Te11 -0.00096 0.00392 -0.00120
Te12 0.00006 -0.00028 0.00031
Te13 0.00001 0.00094 0.00051
Te14 -0.00021 -0.00274 0.00061
Te15 -0.00184 0.00185 -0.00011
Te16 -0.00173 0.00076 -0.00193
Te17 0.00390 -0.00463 0.00232
Te18 -0.00323 -0.00541 0.00040
Te19 0.00005 0.00012 -0.00062
Te20 -0.00048 -0.00214 0.00162
Te21 -0.00278 0.00352 0.00034
Te22 0.00047 0.00015 0.00002
Te23 -0.00117 0.00205 -0.00216
Te24 -0.00085 -0.00043 0.00157
Ta1 -0.00081 0.00167 0.00076
Ta2 -0.00026 0.00048 -0.00110
Ta3 0.00074 0.00167 0.00208
Ta4 0.00336 0.00518 -0.00488
Ta5 0.00151 0.00033 0.00250
Ta6 -0.00239 -0.00037 0.00148

Te4 moved by 0.00100 0.00197 -0.01484
N1 0.00123 0.00046 -0.00167
N2 -0.00032 -0.00058 -0.00031
N3 -0.00238 0.00023 -0.00282
N4 -0.00011 0.00020 -0.00001
Al1 0.02711 0.02168 -0.01518
Al2 -0.00039 -0.00077 -0.00015
Al3 -0.00124 0.00082 0.00080
Al4 -0.00008 -0.00063 -0.00019
Al5 0.00065 0.00010 -0.00178
Al6 -0.01709 0.01554 -0.00934
Al7 0.00047 -0.00054 0.00022
Al8 0.00056 0.00108 0.00103
Al9 -0.00004 -0.00077 0.00002
Al10 0.00010 0.00058 -0.00114
Te1 0.00170 0.00063 0.00106
Te2 0.00101 -0.00248 0.00009
Te3 -0.00324 -0.00454 -0.04043
Te4 -0.00811 -0.02607 0.06351
Te5 0.00460 0.00213 -0.00057
Te6 0.00049 0.00029 0.00024
Te7 0.00046 0.00076 -0.00110
Te8 0.00086 -0.00168 0.00312
Te9 -0.00364 -0.00314 0.00168
Te10 -0.00116 -0.00184 -0.00173
Te11 -0.00100 0.00394 -0.00129
Te12 0.00011 -0.00054 -0.00003
Te13 -0.00105 0.00061 -0.00056
Te14 -0.00002 -0.00369 0.00016
Te15 -0.00079 0.00072 -0.00197
Te16 0.00156 -0.00310 0.00376
Te17 -0.00405 0.00253 -0.00145
Te18 0.00026 0.00720 0.00146
Te19 0.00030 0.00105 -0.00058
Te20 -0.00111 -0.00110 0.00164
Te21 0.00196 -0.00311 0.00056
Te22 0.00135 0.00186 -0.00009
Te23 -0.00101 0.00208 -0.00211
Te24 -0.00092 -0.00065 0.00117
Ta1 -0.00073 0.00050 -0.00121
Ta2 -0.00061 -0.00044 0.00028
Ta3 -0.00093 0.00130 0.00107
Ta4 0.00149 -0.00677 0.00506
Ta5 0.00052 -0.00370 -0.00081
Ta6 0.00320 -0.00013 -0.00044

Te5 moved by 0.01500 -0.00002 0.00001
N1 0.00537 -0.00601 -0.00410
N2 -0.00023 -0.00043 -0.00022
N3 0.00270 0.00599 0.00327
N4 -0.00015 0.00054 0.00009
Al1 0.00985 -0.00125 0.00216
Al2 -0.00034 -0.00090 -0.00029
Al3 -0.00112 0.00065 0.00040
Al4 0.00006 -0.00102 -0.00020
Al5 0.00011 0.00015 -0.00203
Al6 -0.00255 -0.00134 -0.00064
Al7 0.00055 -0.00096 0.00009
Al8 -0.00059 0.00056 0.00087
Al9 0.00001 -0.00100 -0.00014
Al10 0.00066 0.00064 -0.00149
Te1 0.00295 0.00024 0.00436
Te2 0.00083 -0.00199 0.00028
Te3 -0.00101 0.00112 -0.00177
Te4 0.00313 0.00360 -0.00233
Te5 -0.09271 -0.00189 -0.00170
Te6 0.00006 0.00074 -0.00049
Te7 0.00038 0.00096 -0.00107
Te8 0.00034 -0.00167 0.00291
Te9 -0.00413 -0.00087 0.00082
Te10 0.00597 0.00104 -0.00149
Te11 -0.00089 0.00394 -0.00136
Te12 0.00009 -0.00042 0.00022
Te13 0.00111 0.00204 -0.00374
Te14 -0.00035 -0.00346 0.00041
Te15 -0.00092 0.00207 -0.00048
Te16 0.00221 -0.00427 0.00479
Te17 0.01669 -0.00018 0.00078
Te18 -0.00130 0.00115 0.00067
Te19 0.00012 0.00063 -0.00057
Te20 -0.00071 -0.00171 0.00166
Te21 -0.00015 0.00033 0.00052
Te22 0.00104 0.00121 -0.00046
Te23 -0.00105 0.00209 -0.00208
Te24 -0.00097 -0.00052 0.00137
Ta1 0.00097 0.00092 0.00118
Ta2 0.02224 -0.01367 -0.00369
Ta3 0.00070 0.00121 0.00307
Ta4 0.00484 -0.00026 0.00049
Ta5 0.02581 0.01180 0.00134
Ta6 0.00041 0.00020 -0.00138

Te5 moved by -0.01500 0.00002 -0.00001
N1 -0.00338 0.00712 0.00236
N2 -0.00017 -0.00062 -0.00040
N3 -0.00644 -0.00773 -0.00527
N4 -0.00040 0.00042 -0.00016
Al1 -0.00950 0.00099 -0.00201
Al2 -0.00015 -0.00108 -0.00020
Al3 -0.00112 0.00095 0.00066
Al4 -0.00002 -0.00090 -0.00007
Al5 0.00031 0.00013 -0.00174
Al6 0.00244 -0.00050 -0.00042
Al7 0.00007 -0.00088 0.00011
Al8 0.00140 0.00091 0.00120
Al9 -0.00006 -0.00096 0.00000
Al10 0.00042 0.00085 -0.00135
Te1 -0.00012 0.00158 -0.00219
Te2 0.00133 -0.00249 0.00005
Te3 0.00078 0.00271 -0.00036
Te4 -0.00151 -0.00286 0.00481
Te5 0.09380 0.00187 0.00028
Te6 0.00003 0.00033 -0.00029
Te7 0.00038 0.00092 -0.00112
Te8 0.00136 -0.00136 0.00322
Te9 0.00356 -0.00075 0.00120
Te10 -0.00502 0.00106 -0.00313
Te11 -0.00108 0.00392 -0.00113
Te12 0.00008 -0.00040 0.00007
Te13 -0.00214 -0.00051 0.00369
Te14 0.00013 -0.00297 0.00036
Te15 -0.00168 0.00055 -0.00157
Te16 -0.00239 0.00194 -0.00299
Te17 -0.01685 -0.00182 0.00016
Te18 -0.00162 0.00060 0.00111
Te19 0.00021 0.00052 -0.00061
Te20 -0.00086 -0.00153 0.00162
Te21 -0.00065 0.00009 0.00038
Te22 0.00076 0.00081 0.00033
Te23 -0.00113 0.00203 -0.00218
Te24 -0.00080 -0.00056 0.00139
Ta1 -0.00248 0.00157 -0.00132
Ta2 -0.02179 0.01260 0.00291
Ta3 -0.00084 0.00181 0.00006
Ta4 0.00002 -0.00136 -0.00027
Ta5 -0.02521 -0.01633 0.00040
Ta6 0.00032 -0.00067 0.00240

Te5 moved by -0.00111 0.01496 -0.00004
N1 -0.00394 0.00542 0.00356
N2 -0.00021 -0.00102 -0.00061
N3 0.00374 0.00286 0.00418
N4 -0.00033 0.00041 -0.00012
Al1 -0.00190 0.01541 -0.03190
Al2 -0.00029 -0.00102 -0.00058
Al3 -0.00097 0.00142 0.00052
Al4 -0.00006 -0.00010 -0.00030
Al5 0.00010 0.00033 -0.00159
Al6 0.00035 0.00068 -0.00047
Al7 0.00031 -0.00114 -0.00005
Al8 0.00047 0.00098 0.00153
Al9 -0.00001 -0.00061 0.00014
Al10 0.00065 0.00105 -0.00141
Te1 -0.00080 0.00075 -0.00178
Te2 0.00118 -0.00240 0.00033
Te3 -0.00052 0.00115 -0.00143
Te4 0.00244 0.00187 -0.00163
Te5 0.00524 -0.13298 0.02759
Te6 0.00093 0.00386 0.00107
Te7 0.00038 0.00097 -0.00098
Te8 0.00068 0.00352 0.00882
Te9 -0.00024 -0.00188 0.00239
Te10 -0.00048 0.00076 -0.00187
Te11 -0.00099 0.00391 -0.00139
Te12 -0.00003 -0.00039 0.00049
Te13 0.00185 0.00040 -0.00284
Te14 -0.00010 -0.00336 0.00082
Te15 -0.00109 0.00333 0.00242
Te16 -0.00206 0.00112 -0.00248
Te17 -0.00099 -0.00420 0.00081
Te18 -0.00158 0.00146 0.00090
Te19 0.00020 0.00051 -0.00055
Te20 -0.00064 -0.00161 0.00117
Te21 -0.00030 -0.00017 0.00047
Te22 0.00099 0.01563 -0.00540
Te23 -0.00118 0.00197 -0.00216
Te24 -0.00075 -0.00055 0.00155
Ta1 -0.00300 0.04140 0.01261
Ta2 -0.00948 0.01999 -0.00664
Ta3 -0.00172 0.00200 -0.00038
Ta4 0.00204 -0.00033 0.00298
Ta5 0.00987 0.01825 -0.00718
Ta6 0.00227 0.00033 -0.00067

Te5 moved by 0.00111 -0.01496 0.00004
N1 0.00589 -0.00427 -0.00543
N2 -0.00019 -0.00002 -0.00003
N3 -0.00736 -0.00445 -0.00625
N4 -0.00022 0.00056 0.00002
Al1 0.00221 -0.01525 0.03096
Al2 -0.00020 -0.00097 0.00009
Al3 -0.00127 0.00018 0.00053
Al4 0.00010 -0.00181 0.00005
Al5 0.00032 -0.00005 -0.00218
Al6 -0.00045 -0.00249 -0.00048
Al7 0.00032 -0.00071 0.00026
Al8 0.00034 0.00047 0.00061
Al9 -0.00003 -0.00135 -0.00027
Al10 0.00043 0.00045 -0.00143
Te1 0.00360 0.00110 0.00394
Te2 0.00098 -0.00209 0.00001
Te3 0.00029 0.00267 -0.00074
Te4 -0.00077 -0.00109 0.00403
Te5 -0.00451 0.13414 -0.02635
Te6 -0.00085 -0.00291 -0.00191
Te7 0.00038 0.00091 -0.00122
Te8 0.00100 -0.00638 -0.00254
Te9 -0.00034 0.00023 -0.00041
Te10 0.00144 0.00155 -0.00294
Te11 -0.00097 0.00395 -0.00110
Te12 0.00020 -0.00043 -0.00021
Te13 -0.00287 0.00117 0.00277
Te14 -0.00012 -0.00307 -0.00005
Te15 -0.00153 -0.00086 -0.00467
Te16 0.00183 -0.00340 0.00419
Te17 0.00076 0.00214 -0.00001
Te18 -0.00133 0.00031 0.00088
Te19 0.00013 0.00064 -0.00063
Te20 -0.00092 -0.00163 0.00210
Te21 -0.00050 0.00058 0.00041
Te22 0.00083 -0.01406 0.00551
Te23 -0.00100 0.00216 -0.00210
Te24 -0.00101 -0.00053 0.00120
Ta1 0.00147 -0.04177 -0.01440
Ta2 0.00941 -0.02056 0.00618
Ta3 0.00157 0.00100 0.00355
Ta4 0.00281 -0.00129 -0.00276
Ta5 -0.00833 -0.02190 0.00915
Ta6 -0.00154 -0.00083 0.00168

Te5 moved by -0.00100 -0.00197 0.01484
N1 -0.00403 0.00219 -0.00076
N2 -0.00008 0.00014 -0.00044
N3 0.00404 0.00134 -0.00106
N4 -0.00029 0.00048 -0.00016
Al1 0.00224 -0.03535 0.07254
Al2 -0.00026 -0.00119 -0.00047
Al3 -0.00150 -0.00097 0.00127
Al4 -0.00007 -0.00084 0.00016
Al5 0.00027 -0.00023 -0.00209
Al6 0.00006 -0.00133 0.00031
Al7 0.00033 -0.00113 0.00008
Al8 0.00060 0.00105 0.00296
Al9 0.00004 -0.00121 0.00023
Al10 0.00047 0.00043 -0.00143
Te1 0.00643 0.00047 0.00745
Te2 0.00089 -0.00209 0.00029
Te3 -0.00002 0.00227 -0.00063
Te4 0.00014 -0.00078 0.00211
Te5 0.00636 0.04192 -0.13650
Te6 -0.00026 0.00004 -0.00040
Te7 0.00038 0.00105 -0.00103
Te8 0.00075 0.00132 0.00481
Te9 -0.00040 0.00299 0.01198
Te10 0.00031 0.00102 -0.00265
Te11 -0.00097 0.00403 -0.00073
Te12 0.00010 -0.00035 0.00021
Te13 -0.00682 -0.00080 0.00794
Te14 0.00011 -0.00298 0.00044
Te15 -0.00033 0.00229 -0.00356
Te16 0.00006 -0.00241 0.00102
Te17 -0.00154 0.00033 -0.00079
Te18 -0.00151 0.00109 0.00091
Te19 0.00016 0.00082 -0.00055
Te20 -0.00063 -0.00160 0.00135
Te21 -0.00034 0.00013 0.00056
Te22 0.00065 -0.01065 -0.00010
Te23 -0.00094 0.00228 -0.00217
Te24 -0.00091 -0.00042 0.00147
Ta1 -0.00218 0.01354 0.02175
Ta2 -0.00271 -0.00475 0.00662
Ta3 0.00136 0.00085 0.00261
Ta4 0.00203 -0.00193 -0.00396
Ta5 -0.00073 -0.00940 0.00926
Ta6 -0.00123 -0.00167 0.00115

Te5 moved by 0.00100 0.00197 -0.01484
N1 0.00594 -0.00099 -0.00099
N2 -0.00031 -0.00118 -0.00019
N3 -0.00766 -0.00295 -0.00094
N4 -0.00025 0.00047 0.00008
Al1 -0.00214 0.03785 -0.07637
Al2 -0.00023 -0.00078 -0.00002
Al3 -0.00075 0.00253 -0.00019
Al4 0.00011 -0.00108 -0.00042
Al5 0.00015 0.00050 -0.00168
Al6 -0.00017 -0.00051 -0.00126
Al7 0.00029 -0.00071 0.00012
Al8 0.00022 0.00045 -0.00080
Al9 -0.00008 -0.00076 -0.00037
Al10 0.00061 0.00106 -0.00141
Te1 -0.00347 0.00135 -0.00514
Te2 0.00128 -0.00240 0.00004
Te3 -0.00020 0.00157 -0.00150
Te4 0.00149 0.00154 0.00033
Te5 -0.00493 -0.04624 0.13979
Te6 0.00037 0.00107 -0.00033
Te7 0.00038 0.00083 -0.00117
Te8 0.00093 -0.00428 0.00134
Te9 -0.00017 -0.00479 -0.01034
Te10 0.00061 0.00127 -0.00215
Te11 -0.00100 0.00383 -0.00175
Te12 0.00007 -0.00046 0.00008
Te13 0.00558 0.00229 -0.00779
Te14 -0.00033 -0.00346 0.00033
Te15 -0.00230 0.00022 0.00154
Te16 -0.00023 0.00009 0.00076
Te17 0.00133 -0.00236 0.00159
Te18 -0.00141 0.00067 0.00089
Te19 0.00018 0.00033 -0.00063
Te20 -0.00094 -0.00164 0.00193
Te21 -0.00046 0.00027 0.00034
Te22 0.00117 0.01253 -0.00006
Te23 -0.00123 0.00185 -0.00209
Te24 -0.00086 -0.00066 0.00128
Ta1 0.00066 -0.01173 -0.02250
Ta2 0.00181 0.00478 -0.00741
Ta3 -0.00155 0.00218 0.00052
Ta4 0.00283 0.00031 0.00421
Ta5 0.00270 0.00595 -0.00754
Ta6 0.00198 0.00122 -0.00014

Te6 moved by 0.01500 -0.00002 0.00001
N1 0.00349 0.00477 0.00693
N2 -0.00037 -0.00061 -0.00043
N3 -0.00210 -0.00129 -0.00755
N4 -0.00015 0.00057 -0.00020
Al1 0.00067 0.00027 -0.00014
Al2 0.00003 -0.00125 0.00001
Al3 -0.00055 0.00063 0.00053
Al4 -0.00006 -0.00105 -0.00004
Al5 0.00037 0.00010 -0.00180
Al6 -0.00046 -0.00049 0.00012
Al7 -0.00064 -0.00091 0.00008
Al8 0.00019 0.00064 0.00117
Al9 -0.00005 -0.00088 -0.00003
Al10 0.00024 0.00088 -0.00126
Te1 0.00065 0.00081 0.00105
Te2 0.00402 0.00041 -0.00494
Te3 0.00053 0.00302 -0.00200
Te4 -0.00006 0.00002 0.00068
Te5 0.00052 -0.00035 -0.00042
Te6 -0.08990 -0.01441 -0.00098
Te7 -0.00010 0.00093 -0.00116
Te8 0.00073 -0.00132 0.00317
Te9 0.00118 0.00029 0.00082
Te10 0.00024 0.00158 -0.00273
Te11 -0.00107 0.00393 -0.00126
Te12 0.00013 -0.00038 0.00014
Te13 -0.00089 0.00104 0.00007
Te14 0.00254 -0.00491 0.00522
Te15 -0.00065 0.00005 0.00173
Te16 0.00101 0.00268 -0.00013
Te17 0.00074 -0.00100 -0.00007
Te18 0.01976 0.00276 0.00011
Te19 0.00015 0.00062 -0.00055
Te20 -0.00055 -0.00179 0.00180
Te21 0.00891 0.00153 -0.00013
Te22 -0.00348 0.00050 -0.00011
Te23 -0.00098 0.00196 -0.00214
Te24 -0.00050 -0.00055 0.00130
Ta1 0.01009 -0.00011 -0.00618
Ta2 -0.00113 -0.00190 -0.00407
Ta3 0.02608 0.02510 0.01049
Ta4 0.00335 -0.00213 0.00152
Ta5 -0.00140 -0.00258 0.00390
Ta6 0.01950 -0.01716 -0.00254

Te6 moved by -0.01500 0.00002 -0.00001
N1 -0.00165 -0.00339 -0.00853
N2 -0.00003 -0.00046 -0.00021
N3 -0.00153 -0.00031 0.00560
N4 -0.00039 0.00041 0.00011
Al1 -0.00029 -0.00027 -0.00004
Al2 -0.00049 -0.00078 -0.00050
Al3 -0.00171 0.00096 0.00052
Al4 0.00010 -0.00090 -0.00021
Al5 0.00008 0.00018 -0.00196
Al6 0.00030 -0.00139 -0.00107
Al7 0.00124 -0.00099 0.00011
Al8 0.00063 0.00083 0.00094
Al9 0.00001 -0.00110 -0.00014
Al10 0.00081 0.00062 -0.00159
Te1 0.00217 0.00102 0.00111
Te2 -0.00186 -0.00487 0.00527
Te3 -0.00073 0.00092 -0.00010
Te4 0.00166 0.00065 0.00177
Te5 0.00049 -0.00213 -0.00003
Te6 0.08968 0.01236 -0.00023
Te7 0.00086 0.00094 -0.00106
Te8 0.00097 -0.00169 0.00295
Te9 -0.00179 -0.00195 0.00111
Te10 0.00071 0.00068 -0.00207
Te11 -0.00089 0.00393 -0.00123
Te12 0.00004 -0.00043 0.00015
Te13 -0.00012 0.00047 -0.00016
Te14 -0.00269 -0.00152 -0.00439
Te15 -0.00210 0.00249 -0.00359
Te16 -0.00111 -0.00495 0.00191
Te17 -0.00095 -0.00100 0.00087
Te18 -0.02276 -0.00096 0.00172
Te19 0.00019 0.00054 -0.00063
Te20 -0.00103 -0.00144 0.00149
Te21 -0.00967 -0.00087 0.00094
Te22 0.00537 0.00142 -0.00005
Te23 -0.00120 0.00216 -0.00213
Te24 -0.00126 -0.00052 0.00146
Ta1 -0.01165 0.00204 0.00505
Ta2 0.00053 0.00188 0.00319
Ta3 -0.02410 -0.02036 -0.00699
Ta4 0.00143 0.00036 -0.00108
Ta5 0.00327 -0.00081 -0.00229
Ta6 -0.02053 0.01823 0.00398

Te6 moved by -0.00111 0.01496 -0.00004
N1 0.00561 0.00412 0.00535
N2 -0.00017 -0.00106 -0.00083
N3 -0.00587 0.00255 0.00595
N4 -0.00028 0.00037 -0.00018
Al1 0.00151 0.00142 -0.00114
Al2 -0.00049 -0.00218 -0.00233
Al3 -0.00144 0.00071 0.00119
Al4 0.00011 -0.00114 -0.00026
Al5 0.00068 0.00055 -0.00121
Al6 -0.00127 0.00009 0.00083
Al7 0.00048 -0.00098 -0.00048
Al8 0.00057 0.00120 0.00118
Al9 -0.00008 -0.00110 -0.00042
Al10 0.00015 0.00124 -0.00090
Te1 0.00109 0.00074 0.00090
Te2 0.00342 -0.00112 -0.00224
Te3 0.00035 0.00249 -0.00144
Te4 0.00047 0.00070 0.00154
Te5 0.00072 0.00209 -0.00028
Te6 -0.00655 -0.11673 -0.03908
Te7 0.00046 0.00246 0.00196
Te8 0.00089 -0.00155 0.00327
Te9 -0.00010 0.02396 0.00358
Te10 0.00085 0.00143 -0.00315
Te11 -0.00100 0.00396 -0.00149
Te12 0.00007 -0.00014 0.00054
Te13 0.00030 0.00022 -0.00073
Te14 -0.00259 -0.00207 -0.00277
Te15 -0.00336 -0.00268 0.00451
Te16 0.00355 0.00740 -0.00153
Te17 -0.00016 -0.00132 -0.00001
Te18 -0.00399 -0.00228 0.00069
Te19 0.00025 0.00073 -0.00056
Te20 -0.00090 -0.00148 0.00196
Te21 -0.00149 0.00082 -0.00075
Te22 0.00174 -0.00404 -0.00498
Te23 -0.00108 0.00193 -0.00219
Te24 -0.00094 -0.00055 0.00136
Ta1 -0.00156 0.02678 0.02706
Ta2 0.00224 -0.00012 -0.00230
Ta3 0.01344 0.03189 0.00309
Ta4 0.00315 -0.00397 0.00564
Ta5 -0.00225 -0.00165 -0.00195
Ta6 -0.00655 0.02628 0.00260

Te6 moved by 0.00111 -0.01496 0.00004
N1 -0.00366 -0.00291 -0.00715
N2 -0.00024 0.00003 0.00023
N3 0.00215 -0.00409 -0.00790
N4 -0.00026 0.00062 0.00012
Al1 -0.00114 -0.00131 0.00100
Al2 0.00000 0.00016 0.00182
Al3 -0.00080 0.00086 -0.00017
Al4 -0.00007 -0.00082 0.00000
Al5 -0.00027 -0.00028 -0.00258
Al6 0.00113 -0.00192 -0.00174
Al7 0.00014 -0.00092 0.00067
Al8 0.00024 0.00024 0.00093
Al9 0.00005 -0.00089 0.00027
Al10 0.00093 0.00025 -0.00197
Te1 0.00174 0.00110 0.00128
Te2 -0.00128 -0.00338 0.00261
Te3 -0.00055 0.00142 -0.00069
Te4 0.00112 -0.00004 0.00091
Te5 0.00031 -0.00457 -0.00019
Te6 0.00700 0.11538 0.03679
Te7 0.00031 -0.00058 -0.00419
Te8 0.00080 -0.00145 0.00285
Te9 -0.00043 -0.02480 -0.00164
Te10 0.00009 0.00086 -0.00164
Te11 -0.00097 0.00390 -0.00100
Te12 0.00010 -0.00067 -0.00024
Te13 -0.00135 0.00133 0.00068
Te14 0.00239 -0.00437 0.00356
Te15 0.00076 0.00516 -0.00685
Te16 -0.00385 -0.00992 0.00336
Te17 -0.00005 -0.00071 0.00081
Te18 0.00108 0.00412 0.00115
Te19 0.00008 0.00043 -0.00061
Te20 -0.00067 -0.00175 0.00133
Te21 0.00068 -0.00049 0.00167
Te22 0.00012 0.00612 0.00494
Te23 -0.00110 0.00219 -0.00207
Te24 -0.00083 -0.00051 0.00141
Ta1 -0.00002 -0.02384 -0.02648
Ta2 -0.00312 0.00014 0.00152
Ta3 -0.01281 -0.02854 0.00021
Ta4 0.00171 0.00226 -0.00532
Ta5 0.00429 -0.00174 0.00363
Ta6 0.00626 -0.02606 -0.00135

Te6 moved by -0.00100 -0.00197 0.01484
N1 0.00098 0.00076 0.00202
N2 -0.00013 0.00021 -0.00010
N3 0.00003 -0.00285 -0.00013
N4 -0.00028 0.00080 -0.00033
Al1 -0.00073 -0.00017 0.00128
Al2 -0.00008 -0.00216 0.00222
Al3 -0.00088 0.00081 -0.00044
Al4 -0.00020 -0.00107 0.00017
Al5 0.00045 0.00060 -0.00123
Al6 0.00091 -0.00111 -0.00066
Al7 0.00025 -0.00299 0.00065
Al8 0.00024 -0.00024 0.00097
Al9 0.00013 -0.00129 0.00071
Al10 0.00028 0.00104 -0.00062
Te1 0.00187 0.00116 0.00146
Te2 -0.00459 -0.00611 0.00755
Te3 -0.00045 0.00242 -0.00025
Te4 0.00071 -0.00014 0.00050
Te5 0.00038 -0.00026 -0.00004
Te6 0.00758 -0.02163 -0.10581
Te7 0.00044 0.00451 0.00276
Te8 0.00096 -0.00140 0.00297
Te9 -0.00017 -0.00648 -0.00345
Te10 0.00041 0.00015 -0.00195
Te11 -0.00083 0.00390 -0.00116
Te12 0.00004 -0.00041 -0.00019
Te13 -0.00131 0.00155 0.00093
Te14 0.00526 -0.00614 0.00689
Te15 -0.00150 -0.00242 0.01126
Te16 -0.00253 -0.00824 0.00094
Te17 -0.00028 -0.00052 -0.00018
Te18 -0.00206 0.00144 0.00169
Te19 0.00020 0.00058 -0.00078
Te20 -0.00062 -0.00159 0.00101
Te21 -0.00041 -0.00136 0.00040
Te22 0.00092 0.00994 0.00733
Te23 -0.00116 0.00217 -0.00226
Te24 -0.00096 -0.00014 0.00156
Ta1 -0.00104 0.03076 0.05293
Ta2 -0.00134 0.00137 0.00199
Ta3 0.00544 0.00168 0.00608
Ta4 0.00090 0.00091 -0.00274
Ta5 0.00307 -0.00115 0.00356
Ta6 -0.00991 0.00312 0.00246

Te6 moved by 0.00100 0.00197 -0.01484
N1 0.00084 0.00041 -0.00384
N2 -0.00027 -0.00122 -0.00051
N3 -0.00360 0.00115 -0.00193
N4 -0.00027 0.00019 0.00025
Al1 0.00105 0.00020 -0.00140
Al2 -0.00043 0.00017 -0.00280
Al3 -0.00136 0.00077 0.00145
Al4 0.00025 -0.00087 -0.00042
Al5 -0.00003 -0.00033 -0.00258
Al6 -0.00101 -0.00071 -0.00031
Al7 0.00039 0.00114 -0.00048
Al8 0.00057 0.00165 0.00114
Al9 -0.00017 -0.00069 -0.00084
Al10 0.00079 0.00045 -0.00226
Te1 0.00097 0.00069 0.00073
Te2 0.00686 0.00169 -0.00734
Te3 0.00023 0.00147 -0.00185
Te4 0.00088 0.00082 0.00195
Te5 0.00064 -0.00219 -0.00038
Te6 -0.00729 0.02164 0.10290
Te7 0.00032 -0.00276 -0.00509
Te8 0.00073 -0.00160 0.00315
Te9 -0.00040 0.00458 0.00535
Te10 0.00052 0.00209 -0.00281
Te11 -0.00114 0.00395 -0.00131
Te12 0.00014 -0.00040 0.00047
Te13 0.00025 0.00001 -0.00096
Te14 -0.00558 -0.00024 -0.00622
Te15 -0.00123 0.00463 -0.01280
Te16 0.00234 0.00577 0.00082
Te17 0.00008 -0.00149 0.00098
Te18 -0.00081 0.00035 0.00015
Te19 0.00013 0.00058 -0.00040
Te20 -0.00094 -0.00165 0.00225
Te21 -0.00038 0.00170 0.00052
Te22 0.00095 -0.00759 -0.00713
Te23 -0.00102 0.00195 -0.00200
Te24 -0.00081 -0.00093 0.00119
Ta1 -0.00053 -0.02692 -0.05154
Ta2 0.00042 -0.00130 -0.00272
Ta3 -0.00557 0.00123 -0.00300
Ta4 0.00388 -0.00255 0.00298
Ta5 -0.00094 -0.00220 -0.00182
Ta6 0.01057 -0.00364 -0.00156

Te7 moved by 0.01500 -0.00002 0.00001
N1 0.00087 0.00050 -0.00073
N2 0.00148 0.00099 0.00529
N3 -0.00187 -0.00071 -0.00106
N4 0.00139 -0.00041 -0.00528
Al1 0.00011 0.00001 -0.00014
Al2 0.00692 0.00043 -0.00047
Al3 -0.00091 -0.00127 -0.00041
Al4 -0.00029 -0.00267 0.00050
Al5 0.03774 0.01158 0.03560
Al6 0.00017 -0.00097 -0.00054
Al7 -0.00166 -0.00072 0.00013
Al8 0.00091 0.00187 0.00229
Al9 0.00036 0.00132 -0.00107
Al10 0.02451 -0.01042 -0.02992
Te1 0.00173 0.00103 0.00121
Te2 0.00367 0.00279 0.00027
Te3 -0.00009 0.00197 -0.00108
Te4 0.00079 0.00029 0.00115
Te5 0.00051 -0.00125 -0.00023
Te6 -0.00043 0.00056 -0.00039
Te7 -0.10398 -0.00164 -0.00942
Te8 0.00070 -0.00141 0.00287
Te9 -0.00021 -0.00082 0.00095
Te10 0.00048 0.00109 -0.00240
Te11 0.00015 0.00645 -0.00043
Te12 -0.00117 -0.00020 0.00003
Te13 -0.00063 0.00084 0.00007
Te14 0.00217 -0.00830 -0.00030
Te15 -0.00137 0.00125 -0.00116
Te16 0.00006 -0.00084 0.00039
Te17 -0.00011 -0.00103 0.00041
Te18 -0.00178 0.00090 0.00102
Te19 0.02793 0.00088 -0.00053
Te20 -0.00097 -0.00182 0.00167
Te21 -0.00029 0.00020 0.00053
Te22 0.00093 0.00101 -0.00001
Te23 0.00008 -0.00091 -0.00253
Te24 -0.00045 -0.00062 0.00135
Ta1 -0.00097 0.00118 -0.00015
Ta2 -0.00033 0.00006 -0.00050
Ta3 -0.00002 0.00141 0.00053
Ta4 0.00249 -0.00080 0.00016
Ta5 0.00100 -0.00171 0.00073
Ta6 0.00039 -0.00011 0.00160

Te7 moved by -0.01500 0.00002 -0.00001
N1 0.00103 0.00069 -0.00104
N2 -0.00186 -0.00204 -0.00595
N3 -0.00175 -0.00092 -0.00094
N4 -0.00195 0.00137 0.00520
Al1 0.00022 0.00001 -0.00003
Al2 -0.00742 -0.00285 0.00007
Al3 -0.00132 0.00285 0.00145
Al4 0.00035 0.00073 -0.00074
Al5 -0.03880 -0.01211 -0.04121
Al6 -0.00027 -0.00087 -0.00042
Al7 0.00229 -0.00114 0.00007
Al8 -0.00011 -0.00043 -0.00019
Al9 -0.00041 -0.00329 0.00094
Al10 -0.02261 0.01118 0.02581
Te1 0.00109 0.00080 0.00096
Te2 -0.00149 -0.00723 0.00007
Te3 -0.00013 0.00187 -0.00106
Te4 0.00081 0.00042 0.00132
Te5 0.00052 -0.00125 -0.00022
Te6 0.00053 0.00048 -0.00045
Te7 0.10530 0.00558 0.01036
Te8 0.00099 -0.00160 0.00324
Te9 -0.00037 -0.00083 0.00099
Te10 0.00045 0.00118 -0.00237
Te11 -0.00207 0.00137 -0.00207
Te12 0.00134 -0.00064 0.00027
Te13 -0.00041 0.00070 -0.00012
Te14 -0.00240 0.00190 0.00108
Te15 -0.00124 0.00134 -0.00093
Te16 -0.00022 -0.00151 0.00141
Te17 -0.00009 -0.00100 0.00040
Te18 -0.00113 0.00086 0.00076
Te19 -0.02750 0.00021 -0.00071
Te20 -0.00060 -0.00142 0.00161
Te21 -0.00050 0.00021 0.00035
Te22 0.00088 0.00098 -0.00006
Te23 -0.00231 0.00505 -0.00174
Te24 -0.00131 -0.00046 0.00140
Ta1 -0.00056 0.00099 -0.00029
Ta2 -0.00054 0.00000 -0.00032
Ta3 -0.00015 0.00160 0.00262
Ta4 0.00237 -0.00079 0.00011
Ta5 0.00104 -0.00162 0.00093
Ta6 0.00034 -0.00037 -0.00057

Te7 moved by -0.00111 0.01496 -0.00004
N1 0.00089 0.00072 -0.00056
N2 0.00027 -0.00369 0.00190
N3 -0.00170 -0.00078 -0.00067
N4 -0.00134 -0.00186 0.00314
Al1 0.00020 -0.00010 -0.00014
Al2 0.00148 0.07571 -0.02538
Al3 -0.00124 0.00145 -0.00207
Al4 -0.00111 0.00190 0.00000
Al5 0.00843 0.01039 0.00595
Al6 -0.00018 -0.00136 -0.00080
Al7 0.00067 0.00136 0.00074
Al8 0.00019 0.00061 -0.00027
Al9 0.00105 0.00149 0.00001
Al10 -0.00995 0.01340 0.01244
Te1 0.00158 0.00109 0.00182
Te2 0.00332 0.00122 0.00008
Te3 -0.00014 0.00182 -0.00114
Te4 0.00086 0.00045 0.00144
Te5 0.00054 -0.00122 -0.00011
Te6 0.00008 0.00206 0.00348
Te7 0.00411 -0.12836 -0.00961
Te8 0.00101 -0.00181 0.00327
Te9 -0.00025 -0.00080 0.00097
Te10 0.00052 0.00115 -0.00237
Te11 0.00094 0.01043 0.00344
Te12 0.00045 0.00234 -0.00366
Te13 -0.00072 0.00090 0.00074
Te14 -0.00315 0.00193 0.00087
Te15 -0.00135 0.00140 -0.00120
Te16 0.00031 -0.00080 0.00017
Te17 -0.00008 -0.00106 0.00051
Te18 -0.00138 0.00097 0.00087
Te19 -0.00233 -0.00231 -0.00047
Te20 -0.00094 -0.00196 0.00155
Te21 -0.00043 0.00059 0.00126
Te22 0.00092 0.00101 -0.00003
Te23 -0.00316 0.01304 0.00253
Te24 -0.00082 -0.00123 0.00115
Ta1 -0.00062 0.00159 0.00015
Ta2 -0.00035 -0.00023 -0.00099
Ta3 -0.00035 0.00147 0.00089
Ta4 0.00243 -0.00078 0.00040
Ta5 0.00092 -0.00189 0.00026
Ta6 0.00043 -0.00027 -0.00056

Te7 moved by 0.00111 -0.01496 0.00004
N1 0.00101 0.00048 -0.00119
N2 -0.00063 0.00266 -0.00243
N3 -0.00192 -0.00085 -0.00132
N4 0.00076 0.00284 -0.00313
Al1 0.00014 0.00011 -0.00003
Al2 -0.00178 -0.07311 0.02346
Al3 -0.00099 0.00008 0.00310
Al4 0.00114 -0.00379 -0.00025
Al5 -0.00802 -0.00996 -0.00974
Al6 0.00007 -0.00049 -0.00017
Al7 -0.00005 -0.00315 -0.00053
Al8 0.00061 0.00081 0.00235
Al9 -0.00108 -0.00341 -0.00016
Al10 0.01150 -0.01196 -0.01578
Te1 0.00124 0.00075 0.00036
Te2 -0.00110 -0.00564 0.00027
Te3 -0.00008 0.00203 -0.00100
Te4 0.00074 0.00026 0.00103
Te5 0.00049 -0.00128 -0.00034
Te6 0.00002 -0.00098 -0.00423
Te7 -0.00399 0.12558 0.00933
Te8 0.00068 -0.00121 0.00285
Te9 -0.00033 -0.00085 0.00097
Te10 0.00042 0.00112 -0.00239
Te11 -0.00298 -0.00272 -0.00603
Te12 -0.00027 -0.00312 0.00387
Te13 -0.00032 0.00065 -0.00078
Te14 0.00284 -0.00824 -0.00007
Te15 -0.00127 0.00120 -0.00090
Te16 -0.00048 -0.00154 0.00163
Te17 -0.00012 -0.00097 0.00030
Te18 -0.00154 0.00081 0.00092
Te19 0.00267 0.00344 -0.00068
Te20 -0.00063 -0.00129 0.00174
Te21 -0.00037 -0.00017 -0.00037
Te22 0.00090 0.00099 -0.00004
Te23 0.00104 -0.00915 -0.00688
Te24 -0.00094 0.00014 0.00160
Ta1 -0.00090 0.00061 -0.00057
Ta2 -0.00051 0.00028 0.00016
Ta3 0.00014 0.00152 0.00224
Ta4 0.00242 -0.00081 -0.00013
Ta5 0.00112 -0.00145 0.00139
Ta6 0.00034 -0.00022 0.00156

Te7 moved by -0.00100 -0.00197 0.01484
N1 0.00100 0.00074 -0.00042
N2 0.00441 0.00292 0.00621
N3 -0.00170 -0.00083 -0.00053
N4 -0.00480 0.00261 0.00705
Al1 0.00020 -0.00020 -0.00012
Al2 -0.00111 -0.03698 0.01803
Al3 -0.00038 -0.00269 0.00075
Al4 0.00132 0.00057 -0.00092
Al5 0.03040 0.00960 0.03343
Al6 -0.00007 -0.00126 -0.00066
Al7 0.00044 -0.00115 0.00206
Al8 -0.00052 -0.00120 -0.00074
Al9 -0.00084 0.00065 -0.00142
Al10 -0.02296 0.01275 0.03290
Te1 0.00142 0.00184 0.00186
Te2 0.00223 -0.00017 -0.00049
Te3 -0.00019 0.00177 -0.00110
Te4 0.00076 0.00048 0.00123
Te5 0.00054 -0.00113 -0.00015
Te6 0.00003 0.00342 0.00343
Te7 -0.00192 0.00790 -0.10127
Te8 0.00119 -0.00156 0.00346
Te9 -0.00026 -0.00065 0.00076
Te10 0.00049 0.00125 -0.00237
Te11 -0.00108 0.00409 -0.00227
Te12 -0.00016 -0.00514 0.00412
Te13 -0.00045 0.00116 0.00032
Te14 -0.00165 -0.00041 -0.00018
Te15 -0.00130 0.00138 -0.00144
Te16 -0.00051 -0.00155 0.00238
Te17 -0.00015 -0.00105 0.00042
Te18 -0.00140 0.00065 0.00036
Te19 -0.00233 0.00063 -0.00538
Te20 -0.00103 -0.00155 0.00208
Te21 -0.00041 0.00069 0.00082
Te22 0.00097 0.00124 0.00012
Te23 -0.00156 0.00256 -0.00320
Te24 -0.00094 -0.00079 0.00075
Ta1 -0.00063 0.00201 0.00029
Ta2 -0.00040 -0.00026 -0.00104
Ta3 -0.00094 0.00096 0.00079
Ta4 0.00250 -0.00064 0.00045
Ta5 0.00088 -0.00183 0.00037
Ta6 0.00092 -0.00083 -0.00075

Te7 moved by 0.00100 0.00197 -0.01484
N1 0.00090 0.00046 -0.00134
N2 -0.00488 -0.00399 -0.00691
N3 -0.00192 -0.00080 -0.00146
N4 0.00433 -0.00168 -0.00722
Al1 0.00014 0.00021 -0.00005
Al2 0.00063 0.03544 -0.01820
Al3 -0.00186 0.00427 0.00027
Al4 -0.00127 -0.00251 0.00065
Al5 -0.03102 -0.00985 -0.03760
Al6 -0.00004 -0.00058 -0.00030
Al7 0.00018 -0.00069 -0.00186
Al8 0.00133 0.00264 0.00283
Al9 0.00079 -0.00262 0.00125
Al10 0.02522 -0.01205 -0.03654
Te1 0.00140 -0.00002 0.00031
Te2 -0.00007 -0.00435 0.00082
Te3 -0.00003 0.00208 -0.00104
Te4 0.00084 0.00023 0.00124
Te5 0.00049 -0.00137 -0.00030
Te6 0.00007 -0.00229 -0.00420
Te7 0.00255 -0.00525 0.10016
Te8 0.00049 -0.00144 0.00266
Te9 -0.00031 -0.00100 0.00118
Te10 0.00045 0.00102 -0.00239
Te11 -0.00086 0.00379 -0.00021
Te12 0.00034 0.00441 -0.00393
Te13 -0.00060 0.00039 -0.00037
Te14 0.00145 -0.00608 0.00093
Te15 -0.00131 0.00122 -0.00064
Te16 0.00033 -0.00082 -0.00053
Te17 -0.00005 -0.00097 0.00038
Te18 -0.00152 0.00111 0.00142
Te19 0.00263 0.00056 0.00422
Te20 -0.00054 -0.00169 0.00121
Te21 -0.00039 -0.00027 0.00006
Te22 0.00084 0.00075 -0.00020
Te23 -0.00065 0.00161 -0.00106
Te24 -0.00083 -0.00029 0.00201
Ta1 -0.00089 0.00021 -0.00070
Ta2 -0.00047 0.00032 0.00022
Ta3 0.00073 0.00202 0.00236
Ta4 0.00235 -0.00096 -0.00019
Ta5 0.00116 -0.00151 0.00128
Ta6 -0.00015 0.00032 0.00177

Te8 moved by 0.01500 -0.00002 0.00001
N1 0.00096 0.00039 -0.00093
N2 -0.00038 -0.00144 0.00074
N3 -0.00185 -0.00148 -0.00104
N4 -0.00462 -0.00111 0.00367
Al1 -0.00017 -0.00020 0.00008
Al2 -0.00008 -0.00095 0.00008
Al3 -0.00227 0.00146 0.00085
Al4 0.00616 -0.00300 0.00097
Al5 0.00023 0.00023 -0.00228
Al6 0.00034 -0.00120 -0.00047
Al7 0.00106 -0.00037 -0.00118
Al8 0.00802 0.00437 0.00081
Al9 0.00093 -0.00143 -0.00303
Al10 -0.00038 0.00095 -0.00215
Te1 0.00329 -0.00224 0.00168
Te2 0.00107 -0.00221 0.00033
Te3 0.00260 0.00112 0.00097
Te4 0.00095 -0.00014 0.00116
Te5 0.00001 -0.00144 -0.00036
Te6 -0.00007 0.00057 -0.00029
Te7 0.00023 0.00110 -0.00074
Te8 -0.10886 0.00991 -0.00304
Te9 -0.00016 -0.00082 0.00096
Te10 0.00042 0.00073 -0.00210
Te11 -0.00079 0.00381 -0.00140
Te12 0.00118 -0.00078 -0.00117
Te13 0.00136 0.00256 -0.00136
Te14 0.00001 -0.00316 0.00113
Te15 -0.00118 0.00000 -0.00011
Te16 -0.00015 -0.00122 0.00067
Te17 -0.00017 -0.00085 0.00082
Te18 -0.00152 0.00072 0.00089
Te19 0.00002 0.00050 -0.00055
Te20 0.08968 -0.01172 -0.00140
Te21 -0.00044 0.00017 0.00044
Te22 0.00103 0.00104 -0.00015
Te23 -0.00112 0.00186 -0.00198
Te24 0.00104 0.00109 0.00632
Ta1 -0.00070 0.00188 -0.00040
Ta2 -0.00089 0.00082 0.00046
Ta3 -0.00004 0.00166 0.00138
Ta4 0.00354 0.00037 0.00044
Ta5 0.00124 -0.00144 0.00129
Ta6 0.00047 -0.00005 -0.00002

Te8 moved by -0.01500 0.00002 -0.00001
N1 0.00095 0.00080 -0.00084
N2 0.00001 0.00040 -0.00137
N3 -0.00178 -0.00016 -0.00095
N4 0.00405 0.00211 -0.00382
Al1 0.00051 0.00021 -0.00024
Al2 -0.00042 -0.00105 -0.00055
Al3 0.00002 0.00012 0.00019
Al4 -0.00613 0.00104 -0.00157
Al5 0.00019 0.00005 -0.00149
Al6 -0.00044 -0.00065 -0.00049
Al7 -0.00044 -0.00146 0.00135
Al8 -0.00721 -0.00273 0.00115
Al9 -0.00119 -0.00052 0.00285
Al10 0.00146 0.00055 -0.00069
Te1 -0.00045 0.00401 0.00048
Te2 0.00109 -0.00228 0.00000
Te3 -0.00279 0.00271 -0.00308
Te4 0.00065 0.00084 0.00130
Te5 0.00102 -0.00103 -0.00005
Te6 0.00017 0.00050 -0.00052
Te7 0.00053 0.00078 -0.00146
Te8 0.11671 -0.01411 0.00981
Te9 -0.00042 -0.00082 0.00098
Te10 0.00052 0.00153 -0.00266
Te11 -0.00118 0.00406 -0.00109
Te12 -0.00101 -0.00004 0.00139
Te13 -0.00244 -0.00105 0.00131
Te14 -0.00024 -0.00327 -0.00035
Te15 -0.00140 0.00255 -0.00195
Te16 -0.00002 -0.00112 0.00112
Te17 -0.00003 -0.00115 0.00000
Te18 -0.00139 0.00104 0.00090
Te19 0.00032 0.00065 -0.00063
Te20 -0.09726 0.00948 0.00451
Te21 -0.00036 0.00025 0.00045
Te22 0.00078 0.00095 0.00008
Te23 -0.00106 0.00227 -0.00229
Te24 -0.00279 -0.00213 -0.00345
Ta1 -0.00082 0.00031 -0.00004
Ta2 -0.00001 -0.00073 -0.00125
Ta3 -0.00014 0.00135 0.00177
Ta4 0.00135 -0.00192 -0.00019
Ta5 0.00083 -0.00190 0.00038
Ta6 0.00028 -0.00043 0.00103

Te8 moved by -0.00111 0.01496 -0.00004
N1 0.00070 0.00058 -0.00076
N2 -0.00056 -0.00162 -0.00070
N3 -0.00201 -0.00086 -0.00097
N4 -0.00060 0.00188 -0.01105
Al1 0.00021 -0.00020 0.00023
Al2 -0.00114 -0.00003 -0.00184
Al3 -0.00203 0.00209 0.00197
Al4 -0.00217 0.00479 0.00564
Al5 0.00013 0.00049 -0.00191
Al6 -0.00011 -0.00085 -0.00045
Al7 0.00070 -0.00027 -0.00074
Al8 0.00359 0.02498 -0.01459
Al9 0.00086 0.00122 0.00025
Al10 0.00028 0.00049 -0.00052
Te1 0.00028 0.00252 0.00080
Te2 0.00109 -0.00236 0.00038
Te3 0.00010 0.00239 -0.00308
Te4 0.00072 0.00058 0.00143
Te5 0.00040 0.00365 0.00320
Te6 0.00024 0.00050 -0.00030
Te7 0.00049 0.00063 -0.00122
Te8 0.02112 -0.05508 0.01976
Te9 -0.00027 -0.00094 0.00076
Te10 -0.00012 0.00169 -0.00189
Te11 -0.00096 0.00369 -0.00148
Te12 -0.00091 -0.00040 0.00472
Te13 0.00249 0.00706 -0.00178
Te14 -0.00024 -0.00328 0.00151
Te15 -0.00245 0.00318 -0.00270
Te16 -0.00005 -0.00103 0.00093
Te17 -0.00031 -0.00094 0.00073
Te18 -0.00143 0.00094 0.00086
Te19 -0.00022 0.00018 -0.00089
Te20 -0.01869 0.00203 0.00257
Te21 -0.00035 0.00028 0.00050
Te22 0.00031 0.00120 -0.00057
Te23 -0.00095 0.00221 -0.00232
Te24 -0.00043 -0.00141 0.00342
Ta1 -0.00084 0.00157 -0.00035
Ta2 -0.00006 0.00000 -0.00147
Ta3 -0.00047 0.00162 0.00157
Ta4 0.00263 -0.00123 0.00105
Ta5 0.00078 -0.00196 -0.00090
Ta6 0.00027 0.00005 0.00018

Te8 moved by 0.00111 -0.01496 0.00004
N1 0.00121 0.00061 -0.00100
N2 0.00015 0.00056 0.00007
N3 -0.00161 -0.00077 -0.00103
N4 0.00003 -0.00090 0.01091
Al1 0.00014 0.00023 -0.00040
Al2 0.00064 -0.00194 0.00134
Al3 -0.00018 -0.00050 -0.00091
Al4 0.00224 -0.00687 -0.00618
Al5 0.00030 -0.00021 -0.00186
Al6 0.00001 -0.00098 -0.00051
Al7 -0.00008 -0.00157 0.00095
Al8 -0.00272 -0.02513 0.01819
Al9 -0.00091 -0.00316 -0.00045
Al10 0.00078 0.00100 -0.00230
Te1 0.00254 -0.00067 0.00135
Te2 0.00107 -0.00213 -0.00004
Te3 -0.00032 0.00143 0.00097
Te4 0.00087 0.00013 0.00103
Te5 0.00063 -0.00625 -0.00375
Te6 -0.00014 0.00057 -0.00050
Te7 0.00028 0.00124 -0.00098
Te8 -0.01941 0.05413 -0.01470
Te9 -0.00030 -0.00070 0.00119
Te10 0.00107 0.00057 -0.00287
Te11 -0.00100 0.00417 -0.00101
Te12 0.00107 -0.00041 -0.00438
Te13 -0.00359 -0.00561 0.00174
Te14 0.00001 -0.00316 -0.00074
Te15 -0.00019 -0.00056 0.00057
Te16 -0.00011 -0.00132 0.00087
Te17 0.00012 -0.00107 0.00009
Te18 -0.00149 0.00082 0.00093
Te19 0.00055 0.00097 -0.00029
Te20 0.01717 -0.00552 0.00073
Te21 -0.00045 0.00013 0.00038
Te22 0.00147 0.00084 0.00046
Te23 -0.00123 0.00191 -0.00195
Te24 -0.00136 0.00033 -0.00067
Ta1 -0.00068 0.00059 -0.00010
Ta2 -0.00083 0.00006 0.00063
Ta3 0.00029 0.00138 0.00157
Ta4 0.00222 -0.00035 -0.00078
Ta5 0.00128 -0.00136 0.00257
Ta6 0.00047 -0.00053 0.00084

Te8 moved by -0.00100 -0.00197 0.01484
N1 0.00075 0.00046 -0.00093
N2 0.00039 -0.00058 -0.00183
N3 -0.00110 -0.00117 -0.00067
N4 0.00230 -0.01093 0.02435
Al1 0.00006 0.00000 -0.00022
Al2 -0.00103 -0.00048 -0.00196
Al3 -0.00076 0.00016 0.00117
Al4 0.00077 0.00467 0.06191
Al5 0.00022 0.00020 -0.00150
Al6 0.00004 -0.00110 -0.00078
Al7 0.00054 -0.00116 -0.00075
Al8 -0.00157 -0.01898 0.02331
Al9 -0.00420 0.00063 0.00192
Al10 0.00155 0.00101 -0.00333
Te1 0.00165 0.00039 0.00016
Te2 0.00103 -0.00217 0.00062
Te3 -0.00123 0.00107 0.00200
Te4 0.00129 0.00022 0.00117
Te5 0.00042 0.00372 0.00180
Te6 0.00014 0.00075 -0.00047
Te7 0.00020 0.00116 -0.00070
Te8 0.00009 0.02138 -0.12302
Te9 -0.00026 -0.00099 0.00067
Te10 0.00045 0.00132 -0.00250
Te11 -0.00093 0.00393 -0.00132
Te12 -0.00223 0.00138 0.00544
Te13 -0.00156 -0.00163 -0.00040
Te14 -0.00027 -0.00308 0.00185
Te15 -0.00018 -0.00046 0.00050
Te16 -0.00016 -0.00141 0.00068
Te17 -0.00047 -0.00165 0.00012
Te18 -0.00155 0.00100 0.00072
Te19 0.00089 0.00107 0.00020
Te20 0.00256 -0.00191 0.00546
Te21 -0.00044 0.00011 0.00044
Te22 0.00134 0.00121 0.00052
Te23 -0.00150 0.00140 -0.00176
Te24 0.00052 0.00084 0.00406
Ta1 -0.00137 0.00127 0.00009
Ta2 0.00075 -0.00074 0.00087
Ta3 -0.00008 0.00144 0.00070
Ta4 0.00259 0.00012 0.00031
Ta5 0.00003 -0.00222 0.00175
Ta6 0.00031 -0.00024 -0.00066

Te8 moved by 0.00100 0.00197 -0.01484
N1 0.00116 0.00074 -0.00083
N2 -0.00078 -0.00045 0.00122
N3 -0.00255 -0.00046 -0.00133
N4 -0.00275 0.01179 -0.02414
Al1 0.00027 0.00002 0.00007
Al2 0.00055 -0.00149 0.00150
Al3 -0.00149 0.00144 -0.00013
Al4 -0.00033 -0.00592 -0.05814
Al5 0.00020 0.00008 -0.00227
Al6 -0.00014 -0.00074 -0.00018
Al7 0.00006 -0.00069 0.00100
Al8 0.00248 0.01918 -0.02061
Al9 0.00417 -0.00262 -0.00214
Al10 -0.00045 0.00043 0.00061
Te1 0.00116 0.00145 0.00201
Te2 0.00114 -0.00233 -0.00030
Te3 0.00104 0.00271 -0.00409
Te4 0.00031 0.00049 0.00130
Te5 0.00061 -0.00626 -0.00225
Te6 -0.00005 0.00032 -0.00033
Te7 0.00057 0.00072 -0.00151
Te8 0.00067 -0.02374 0.12421
Te9 -0.00031 -0.00066 0.00128
Te10 0.00049 0.00093 -0.00225
Te11 -0.00103 0.00393 -0.00117
Te12 0.00237 -0.00213 -0.00511
Te13 0.00053 0.00320 0.00033
Te14 0.00004 -0.00336 -0.00112
Te15 -0.00246 0.00310 -0.00264
Te16 -0.00001 -0.00094 0.00111
Te17 0.00027 -0.00036 0.00070
Te18 -0.00136 0.00076 0.00107
Te19 -0.00055 0.00008 -0.00138
Te20 -0.00381 -0.00137 -0.00220
Te21 -0.00036 0.00031 0.00045
Te22 0.00046 0.00078 -0.00061
Te23 -0.00068 0.00273 -0.00251
Te24 -0.00230 -0.00191 -0.00136
Ta1 -0.00015 0.00089 -0.00055
Ta2 -0.00165 0.00083 -0.00172
Ta3 -0.00009 0.00157 0.00246
Ta4 0.00227 -0.00168 -0.00005
Ta5 0.00205 -0.00110 -0.00011
Ta6 0.00043 -0.00024 0.00170

Te9 moved by 0.01500 -0.00002 0.00001
N1 0.00524 -0.00364 0.00439
N2 -0.00026 -0.00050 -0.00017
N3 0.00178 0.00314 -0.00736
N4 -0.00023 0.00053 0.00008
Al1 0.01020 -0.00313 -0.00227
Al2 -0.00004 -0.00103 -0.00027
Al3 -0.00067 0.00079 0.00035
Al4 -0.00001 -0.00106 -0.00010
Al5 0.00017 0.00012 -0.00195
Al6 -0.00199 -0.00114 -0.00020
Al7 -0.00040 -0.00095 0.00000
Al8 0.00009 0.00070 0.00104
Al9 -0.00008 -0.00100 -0.00014
Al10 0.00056 0.00078 -0.00150
Te1 0.00096 0.00088 0.00071
Te2 0.00378 -0.00461 -0.00371
Te3 -0.00037 0.00075 -0.00359
Te4 0.00205 0.00433 0.00524
Te5 -0.00333 -0.00148 -0.00067
Te6 0.00152 0.00074 -0.00013
Te7 0.00046 0.00099 -0.00106
Te8 0.00097 -0.00148 0.00309
Te9 -0.10404 0.00121 0.00453
Te10 0.00081 0.00180 -0.00238
Te11 -0.00106 0.00394 -0.00112
Te12 0.00013 -0.00040 0.00016
Te13 -0.00097 0.00108 0.00058
Te14 0.00238 -0.00085 0.00403
Te15 -0.00066 0.00342 -0.00040
Te16 0.00253 -0.00694 -0.00131
Te17 0.00055 -0.00072 0.00036
Te18 0.00510 0.00146 0.00171
Te19 0.00017 0.00062 -0.00052
Te20 -0.00085 -0.00160 0.00147
Te21 0.01696 -0.00009 -0.00010
Te22 0.00051 0.00122 -0.00001
Te23 -0.00105 0.00208 -0.00218
Te24 -0.00049 -0.00052 0.00145
Ta1 0.00395 0.00064 -0.00119
Ta2 -0.00125 -0.00162 -0.00162
Ta3 0.02217 -0.01401 0.01208
Ta4 0.00565 -0.00082 0.00071
Ta5 0.00128 -0.00146 0.00259
Ta6 0.02777 0.01783 -0.01063

Te9 moved by -0.01500 0.00002 -0.00001
N1 -0.00329 0.00471 -0.00614
N2 -0.00014 -0.00055 -0.00047
N3 -0.00546 -0.00489 0.00540
N4 -0.00032 0.00045 -0.00018
Al1 -0.00981 0.00286 0.00196
Al2 -0.00044 -0.00097 -0.00022
Al3 -0.00157 0.00080 0.00071
Al4 0.00005 -0.00088 -0.00014
Al5 0.00025 0.00016 -0.00181
Al6 0.00188 -0.00068 -0.00071
Al7 0.00102 -0.00093 0.00021
Al8 0.00071 0.00076 0.00108
Al9 0.00004 -0.00097 0.00000
Al10 0.00052 0.00070 -0.00134
Te1 0.00184 0.00094 0.00143
Te2 -0.00162 0.00012 0.00403
Te3 0.00016 0.00311 0.00147
Te4 -0.00045 -0.00363 -0.00279
Te5 0.00436 -0.00102 0.00013
Te6 -0.00144 0.00024 -0.00063
Te7 0.00030 0.00089 -0.00114
Te8 0.00071 -0.00153 0.00302
Te9 0.10364 0.00018 -0.00282
Te10 0.00013 0.00048 -0.00239
Te11 -0.00091 0.00393 -0.00137
Te12 0.00004 -0.00041 0.00012
Te13 -0.00008 0.00045 -0.00065
Te14 -0.00260 -0.00558 -0.00328
Te15 -0.00193 -0.00080 -0.00176
Te16 -0.00270 0.00460 0.00309
Te17 -0.00075 -0.00129 0.00043
Te18 -0.00802 0.00013 0.00002
Te19 0.00016 0.00052 -0.00067
Te20 -0.00072 -0.00164 0.00181
Te21 -0.01767 0.00045 0.00087
Te22 0.00130 0.00079 -0.00008
Te23 -0.00112 0.00206 -0.00209
Te24 -0.00128 -0.00056 0.00130
Ta1 -0.00544 0.00165 0.00046
Ta2 0.00043 0.00169 0.00083
Ta3 -0.02107 0.01587 -0.00849
Ta4 -0.00080 -0.00080 -0.00040
Ta5 0.00070 -0.00185 -0.00089
Ta6 -0.02863 -0.01958 0.01206

Te9 moved by -0.00111 0.01496 -0.00004
N1 -0.00174 0.00294 -0.00740
N2 -0.00021 -0.00028 -0.00020
N3 -0.00141 -0.00003 -0.00517
N4 -0.00023 0.00089 0.00005
Al1 -0.00411 0.04170 0.03749
Al2 -0.00017 -0.00071 -0.00019
Al3 -0.00127 0.00052 0.00038
Al4 -0.00025 -0.00126 -0.00012
Al5 0.00025 -0.00008 -0.00200
Al6 0.00058 0.00022 -0.00024
Al7 0.00034 -0.00132 0.00090
Al8 0.00052 0.00035 0.00099
Al9 0.00025 -0.00126 -0.00013
Al10 0.00045 0.00032 -0.00174
Te1 0.00166 0.00106 0.00145
Te2 -0.00294 0.00063 0.00453
Te3 -0.00025 0.00141 -0.00308
Te4 0.00220 0.00418 0.00398
Te5 0.00074 -0.00231 0.00357
Te6 0.00108 0.02465 -0.00263
Te7 0.00038 0.00096 -0.00092
Te8 0.00084 -0.00162 0.00288
Te9 0.00770 -0.13770 -0.02680
Te10 0.00042 0.00143 -0.00251
Te11 -0.00089 0.00404 -0.00115
Te12 0.00010 -0.00043 0.00007
Te13 -0.00072 0.00066 0.00027
Te14 0.00307 -0.00104 0.00345
Te15 -0.00179 0.00225 -0.00120
Te16 -0.00302 0.00438 0.00252
Te17 -0.00027 -0.00129 0.00015
Te18 -0.00223 0.00191 -0.00089
Te19 0.00019 0.00081 -0.00047
Te20 -0.00086 -0.00156 0.00168
Te21 -0.00051 -0.00266 0.00102
Te22 0.00102 0.00212 -0.00173
Te23 -0.00103 0.00260 -0.00253
Te24 -0.00089 -0.00020 0.00187
Ta1 -0.00086 0.01304 -0.00828
Ta2 -0.00154 0.00118 0.00091
Ta3 -0.01215 0.02170 0.00194
Ta4 0.00131 -0.00141 -0.00472
Ta5 0.00368 0.00025 0.00100
Ta6 0.01255 0.01899 0.00298

Te9 moved by 0.00111 -0.01496 0.00004
N1 0.00364 -0.00174 0.00571
N2 -0.00020 -0.00075 -0.00042
N3 -0.00219 -0.00156 0.00318
N4 -0.00031 0.00009 -0.00012
Al1 0.00430 -0.03977 -0.03575
Al2 -0.00032 -0.00130 -0.00032
Al3 -0.00096 0.00105 0.00067
Al4 0.00029 -0.00068 -0.00014
Al5 0.00017 0.00035 -0.00178
Al6 -0.00071 -0.00206 -0.00072
Al7 0.00028 -0.00055 -0.00071
Al8 0.00028 0.00109 0.00111
Al9 -0.00029 -0.00071 -0.00001
Al10 0.00062 0.00115 -0.00111
Te1 0.00116 0.00077 0.00072
Te2 0.00513 -0.00510 -0.00425
Te3 0.00004 0.00241 0.00088
Te4 -0.00058 -0.00338 -0.00141
Te5 0.00030 -0.00024 -0.00398
Te6 -0.00100 -0.02422 0.00190
Te7 0.00038 0.00092 -0.00128
Te8 0.00085 -0.00138 0.00324
Te9 -0.00847 0.13649 0.02562
Te10 0.00052 0.00086 -0.00224
Te11 -0.00107 0.00383 -0.00134
Te12 0.00007 -0.00037 0.00021
Te13 -0.00033 0.00088 -0.00032
Te14 -0.00330 -0.00537 -0.00270
Te15 -0.00083 0.00031 -0.00077
Te16 0.00279 -0.00654 -0.00069
Te17 0.00007 -0.00073 0.00066
Te18 -0.00068 -0.00003 0.00274
Te19 0.00014 0.00035 -0.00070
Te20 -0.00072 -0.00168 0.00160
Te21 -0.00033 0.00305 -0.00014
Te22 0.00078 -0.00016 0.00170
Te23 -0.00115 0.00154 -0.00175
Te24 -0.00088 -0.00086 0.00089
Ta1 -0.00071 -0.01149 0.00843
Ta2 0.00064 -0.00111 -0.00174
Ta3 0.01304 -0.01961 0.00131
Ta4 0.00357 -0.00018 0.00506
Ta5 -0.00160 -0.00359 0.00065
Ta6 -0.01241 -0.01997 -0.00193

Te9 moved by -0.00100 -0.00197 0.01484
N1 0.00895 -0.00164 0.00445
N2 -0.00028 -0.00017 -0.00015
N3 -0.00943 -0.00308 0.00431
N4 -0.00017 0.00057 0.00020
Al1 -0.00307 0.03579 0.02970
Al2 -0.00026 -0.00069 -0.00008
Al3 -0.00114 0.00034 0.00041
Al4 -0.00025 -0.00117 -0.00012
Al5 0.00054 -0.00008 -0.00212
Al6 0.00011 -0.00086 -0.00026
Al7 0.00035 -0.00022 0.00092
Al8 0.00036 0.00046 0.00060
Al9 0.00023 -0.00126 -0.00003
Al10 0.00015 0.00060 -0.00151
Te1 0.00178 0.00098 0.00149
Te2 -0.00220 0.00065 0.00237
Te3 -0.00028 0.00220 0.00008
Te4 0.00092 0.00000 -0.00006
Te5 0.00058 0.00030 0.01076
Te6 -0.00033 -0.00006 -0.00418
Te7 0.00036 0.00093 -0.00133
Te8 0.00082 -0.00171 0.00274
Te9 0.01037 -0.00854 -0.09119
Te10 0.00041 0.00024 -0.00215
Te11 -0.00112 0.00408 -0.00125
Te12 0.00012 -0.00051 0.00006
Te13 -0.00089 0.00087 0.00028
Te14 0.00264 -0.00072 0.00158
Te15 -0.00135 -0.00128 0.00047
Te16 0.00060 -0.00267 -0.00029
Te17 -0.00014 -0.00089 0.00045
Te18 -0.00153 0.00028 0.00130
Te19 0.00025 0.00115 -0.00028
Te20 -0.00076 -0.00160 0.00167
Te21 -0.00135 0.00020 0.00059
Te22 0.00078 -0.00041 0.00108
Te23 -0.00102 0.00176 -0.00153
Te24 -0.00093 -0.00033 0.00193
Ta1 -0.00149 -0.01199 0.03024
Ta2 -0.00099 0.00093 -0.00124
Ta3 0.00581 -0.00254 0.00633
Ta4 0.00275 -0.00110 -0.00185
Ta5 0.00068 -0.00150 0.00032
Ta6 -0.01061 -0.00729 0.00527

Te9 moved by 0.00100 0.00197 -0.01484
N1 -0.00697 0.00284 -0.00617
N2 -0.00012 -0.00087 -0.00047
N3 0.00565 0.00144 -0.00626
N4 -0.00038 0.00041 -0.00029
Al1 0.00335 -0.03476 -0.02973
Al2 -0.00023 -0.00130 -0.00042
Al3 -0.00109 0.00124 0.00063
Al4 0.00030 -0.00076 -0.00012
Al5 -0.00013 0.00036 -0.00165
Al6 -0.00023 -0.00100 -0.00071
Al7 0.00027 -0.00165 -0.00074
Al8 0.00045 0.00098 0.00152
Al9 -0.00028 -0.00071 -0.00011
Al10 0.00094 0.00089 -0.00134
Te1 0.00104 0.00085 0.00068
Te2 0.00442 -0.00520 -0.00206
Te3 0.00006 0.00165 -0.00221
Te4 0.00066 0.00069 0.00250
Te5 0.00045 -0.00282 -0.01097
Te6 0.00045 0.00127 0.00340
Te7 0.00041 0.00095 -0.00085
Te8 0.00086 -0.00131 0.00336
Te9 -0.01074 0.00734 0.09106
Te10 0.00053 0.00203 -0.00263
Te11 -0.00084 0.00379 -0.00123
Te12 0.00005 -0.00030 0.00022
Te13 -0.00017 0.00068 -0.00032
Te14 -0.00290 -0.00576 -0.00081
Te15 -0.00127 0.00376 -0.00257
Te16 -0.00074 0.00032 0.00209
Te17 -0.00006 -0.00113 0.00036
Te18 -0.00141 0.00158 0.00053
Te19 0.00008 -0.00001 -0.00090
Te20 -0.00081 -0.00164 0.00161
Te21 0.00055 0.00021 0.00034
Te22 0.00103 0.00241 -0.00117
Te23 -0.00116 0.00238 -0.00277
Te24 -0.00083 -0.00075 0.00080
Ta1 -0.00007 0.01273 -0.02845
Ta2 0.00013 -0.00086 0.00043
Ta3 -0.00620 0.00558 -0.00351
Ta4 0.00211 -0.00052 0.00214
Ta5 0.00136 -0.00183 0.00132
Ta6 0.01151 0.00681 -0.00454

Te10 moved by 0.01500 -0.00002 0.00001
N1 -0.00081 0.00101 0.00134
N2 0.00009 -0.00047 -0.00041
N3 -0.00313 -0.00083 -0.00244
N4 -0.00043 0.00054 0.00020
Al1 -0.00028 -0.00013 -0.00008
Al2 -0.00032 -0.00096 -0.00017
Al3 -0.00219 0.00063 0.00046
Al4 0.00009 -0.00114 -0.00022
Al5 0.00023 0.00012 -0.00194
Al6 0.00038 -0.00097 0.00019
Al7 0.00038 -0.00093 0.00006
Al8 0.00132 0.00068 0.00104
Al9 -0.00022 -0.00104 0.00025
Al10 0.00058 0.00074 -0.00156
Te1 0.00275 -0.00109 -0.00038
Te2 0.00110 -0.00237 0.00020
Te3 0.00276 0.00157 -0.00351
Te4 -0.00008 0.00277 0.00316
Te5 0.00601 -0.00180 -0.00009
Te6 -0.00019 0.00086 -0.00042
Te7 0.00040 0.00099 -0.00108
Te8 0.00079 -0.00210 0.00295
Te9 0.00006 -0.00085 0.00093
Te10 -0.10328 0.00597 -0.00538
Te11 -0.00095 0.00396 -0.00129
Te12 0.00006 -0.00030 0.00006
Te13 0.00161 0.00308 0.00164
Te14 -0.00011 -0.00316 0.00028
Te15 -0.00105 0.00136 -0.00101
Te16 0.00009 -0.00136 0.00084
Te17 -0.00012 -0.00077 0.00026
Te18 -0.00286 0.00103 0.00046
Te19 0.00011 0.00059 -0.00061
Te20 0.00043 -0.00338 0.00182
Te21 -0.00044 0.00041 0.00031
Te22 0.01831 0.00030 -0.00115
Te23 -0.00110 0.00206 -0.00213
Te24 -0.00083 -0.00041 0.00099
Ta1 -0.00185 0.00018 0.00081
Ta2 0.04141 -0.04477 0.02400
Ta3 -0.00288 0.00154 0.00025
Ta4 0.00840 -0.00328 0.00103
Ta5 0.03720 0.04267 -0.02097
Ta6 -0.00143 -0.00094 0.00126

Te10 moved by -0.01500 0.00002 -0.00001
N1 0.00269 0.00021 -0.00315
N2 -0.00049 -0.00057 -0.00023
N3 -0.00050 -0.00081 0.00039
N4 -0.00012 0.00043 -0.00030
Al1 0.00060 0.00013 -0.00008
Al2 -0.00017 -0.00102 -0.00031
Al3 -0.00005 0.00095 0.00060
Al4 -0.00005 -0.00079 -0.00002
Al5 0.00019 0.00016 -0.00182
Al6 -0.00048 -0.00090 -0.00117
Al7 0.00025 -0.00091 0.00015
Al8 -0.00051 0.00078 0.00109
Al9 0.00017 -0.00092 -0.00038
Al10 0.00050 0.00075 -0.00127
Te1 0.00006 0.00294 0.00256
Te2 0.00107 -0.00212 0.00012
Te3 -0.00313 0.00225 0.00134
Te4 0.00173 -0.00204 -0.00067
Te5 -0.00497 -0.00070 -0.00037
Te6 0.00028 0.00014 -0.00038
Te7 0.00037 0.00089 -0.00113
Te8 0.00089 -0.00091 0.00316
Te9 -0.00062 -0.00081 0.00101
Te10 0.10437 -0.00698 0.00239
Te11 -0.00102 0.00391 -0.00121
Te12 0.00011 -0.00052 0.00021
Te13 -0.00265 -0.00151 -0.00167
Te14 -0.00011 -0.00328 0.00047
Te15 -0.00153 0.00122 -0.00114
Te16 -0.00025 -0.00099 0.00096
Te17 -0.00006 -0.00119 0.00062
Te18 -0.00004 0.00073 0.00133
Te19 0.00022 0.00056 -0.00057
Te20 -0.00199 0.00007 0.00146
Te21 -0.00036 0.00000 0.00059
Te22 -0.01647 0.00182 0.00113
Te23 -0.00108 0.00207 -0.00214
Te24 -0.00094 -0.00066 0.00175
Ta1 0.00031 0.00191 -0.00124
Ta2 -0.04330 0.04646 -0.02597
Ta3 0.00273 0.00151 0.00291
Ta4 -0.00347 0.00171 -0.00042
Ta5 -0.03431 -0.04448 0.02166
Ta6 0.00214 0.00051 -0.00025

Te10 moved by -0.00111 0.01496 -0.00004
N1 -0.00022 -0.00257 -0.00543
N2 -0.00030 -0.00104 0.00013
N3 -0.00174 -0.00562 -0.00421
N4 -0.00027 0.00075 0.00074
Al1 -0.00231 -0.00194 0.00229
Al2 -0.00010 -0.00098 -0.00053
Al3 -0.00101 0.00129 0.00052
Al4 0.00023 -0.00100 -0.00013
Al5 0.00028 0.00015 -0.00208
Al6 0.00213 -0.00310 0.00139
Al7 0.00018 -0.00078 -0.00051
Al8 0.00009 0.00117 0.00140
Al9 -0.00004 -0.00055 -0.00091
Al10 0.00053 0.00093 -0.00199
Te1 -0.00240 0.00527 0.00411
Te2 0.00128 -0.00209 0.00026
Te3 0.00130 0.00633 0.00025
Te4 0.00216 0.00682 0.00500
Te5 0.00008 -0.00160 -0.00042
Te6 0.00052 0.00082 -0.00130
Te7 0.00034 0.00094 -0.00099
Te8 0.00045 -0.00094 0.00330
Te9 0.00034 -0.00050 0.00017
Te10 0.01474 -0.13355 0.05652
Te11 -0.00099 0.00393 -0.00138
Te12 -0.00001 -0.00043 0.00051
Te13 0.00354 0.00467 0.00270
Te14 -0.00026 -0.00300 0.00058
Te15 -0.00191 0.00180 0.00045
Te16 0.00009 -0.00086 0.00052
Te17 -0.00093 0.00109 -0.00101
Te18 -0.00065 -0.00041 0.00009
Te19 0.00011 0.00040 -0.00035
Te20 -0.00322 0.00031 0.00160
Te21 -0.00095 0.00132 0.00012
Te22 -0.00043 -0.00238 -0.00035
Te23 -0.00107 0.00201 -0.00208
Te24 -0.00077 -0.00053 0.00151
Ta1 -0.00129 -0.00104 -0.00411
Ta2 -0.03521 0.06489 -0.03620
Ta3 -0.00074 0.00137 0.00402
Ta4 -0.00141 0.00172 -0.00113
Ta5 0.02878 0.05641 -0.02466
Ta6 0.00106 0.00049 0.00158

Te10 moved by 0.00111 -0.01496 0.00004
N1 0.00216 0.00365 0.00367
N2 -0.00009 -0.00001 -0.00080
N3 -0.00187 0.00390 0.00221
N4 -0.00028 0.00018 -0.00088
Al1 0.00275 0.00202 -0.00253
Al2 -0.00039 -0.00101 0.00005
Al3 -0.00123 0.00031 0.00058
Al4 -0.00018 -0.00091 -0.00010
Al5 0.00013 0.00013 -0.00167
Al6 -0.00232 0.00133 -0.00240
Al7 0.00044 -0.00107 0.00072
Al8 0.00072 0.00034 0.00074
Al9 -0.00002 -0.00139 0.00082
Al10 0.00056 0.00056 -0.00082
Te1 0.00519 -0.00341 -0.00191
Te2 0.00088 -0.00240 0.00007
Te3 -0.00152 -0.00255 -0.00234
Te4 -0.00067 -0.00639 -0.00276
Te5 0.00092 -0.00088 -0.00004
Te6 -0.00042 0.00023 0.00050
Te7 0.00043 0.00093 -0.00121
Te8 0.00125 -0.00209 0.00281
Te9 -0.00094 -0.00117 0.00179
Te10 -0.01320 0.13184 -0.05797
Te11 -0.00097 0.00393 -0.00112
Te12 0.00018 -0.00039 -0.00025
Te13 -0.00457 -0.00312 -0.00274
Te14 0.00003 -0.00344 0.00018
Te15 -0.00069 0.00076 -0.00256
Te16 -0.00026 -0.00150 0.00129
Te17 0.00073 -0.00305 0.00179
Te18 -0.00226 0.00212 0.00170
Te19 0.00023 0.00074 -0.00084
Te20 0.00169 -0.00363 0.00167
Te21 0.00017 -0.00092 0.00075
Te22 0.00223 0.00437 0.00031
Te23 -0.00111 0.00212 -0.00219
Te24 -0.00100 -0.00055 0.00123
Ta1 -0.00027 0.00314 0.00359
Ta2 0.03215 -0.06247 0.03344
Ta3 0.00059 0.00164 -0.00085
Ta4 0.00623 -0.00301 0.00176
Ta5 -0.02507 -0.05791 0.02483
Ta6 -0.00032 -0.00096 -0.00053

Te10 moved by -0.00100 -0.00197 0.01484
N1 -0.00012 0.00049 0.00825
N2 -0.00034 -0.00027 -0.00012
N3 -0.00143 -0.00069 0.00532
N4 -0.00022 0.00140 0.00095
Al1 0.00045 0.00082 -0.00088
Al2 -0.00032 -0.00094 -0.00001
Al3 -0.00107 0.00099 0.00036
Al4 -0.00027 -0.00156 -0.00035
Al5 0.00040 0.00023 -0.00192
Al6 -0.00058 -0.00015 -0.00159
Al7 0.00030 -0.00077 0.00034
Al8 0.00064 0.00100 0.00131
Al9 0.00023 -0.00141 -0.00006
Al10 0.00031 0.00091 -0.00178
Te1 -0.00129 0.00412 0.00219
Te2 0.00110 -0.00227 -0.00004
Te3 0.00084 0.01200 0.00905
Te4 0.00165 -0.00070 -0.00002
Te5 0.00097 -0.00056 -0.00031
Te6 -0.00033 -0.00030 0.00002
Te7 0.00037 0.00094 -0.00111
Te8 0.00119 -0.00104 0.00300
Te9 -0.00040 -0.00100 0.00130
Te10 0.00278 0.07295 -0.15667
Te11 -0.00102 0.00381 -0.00131
Te12 0.00002 -0.00017 -0.00005
Te13 0.00220 0.00386 0.00114
Te14 -0.00010 -0.00319 0.00019
Te15 -0.00136 0.00282 -0.00068
Te16 -0.00009 -0.00162 0.00129
Te17 -0.00037 -0.00061 0.00013
Te18 -0.00071 0.00260 0.00237
Te19 0.00027 0.00081 -0.00014
Te20 -0.00058 -0.00225 0.00122
Te21 -0.00026 -0.00023 0.00025
Te22 -0.00094 0.00279 0.00089
Te23 -0.00106 0.00199 -0.00217
Te24 -0.00115 -0.00089 0.00258
Ta1 -0.00077 -0.00099 0.00030
Ta2 0.01997 -0.03815 0.02638
Ta3 0.00444 0.00140 0.00256
Ta4 0.00133 -0.01029 0.06988
Ta5 -0.02276 -0.04559 0.02850
Ta6 -0.00192 -0.00028 -0.00058

Te10 moved by 0.00100 0.00197 -0.01484
N1 0.00197 0.00071 -0.01011
N2 -0.00006 -0.00077 -0.00050
N3 -0.00211 -0.00088 -0.00739
N4 -0.00033 -0.00042 -0.00102
Al1 -0.00009 -0.00079 0.00068
Al2 -0.00016 -0.00105 -0.00048
Al3 -0.00116 0.00059 0.00067
Al4 0.00031 -0.00039 0.00009
Al5 0.00000 0.00005 -0.00185
Al6 0.00047 -0.00169 0.00061
Al7 0.00032 -0.00109 -0.00014
Al8 0.00017 0.00046 0.00080
Al9 -0.00027 -0.00057 -0.00009
Al10 0.00078 0.00058 -0.00107
Te1 0.00410 -0.00228 -0.00005
Te2 0.00106 -0.00222 0.00038
Te3 -0.00110 -0.00837 -0.01109
Te4 -0.00009 0.00139 0.00245
Te5 0.00007 -0.00192 -0.00010
Te6 0.00042 0.00137 -0.00082
Te7 0.00039 0.00094 -0.00109
Te8 0.00051 -0.00199 0.00312
Te9 -0.00018 -0.00065 0.00064
Te10 -0.00212 -0.07315 0.15721
Te11 -0.00095 0.00405 -0.00118
Te12 0.00015 -0.00064 0.00033
Te13 -0.00325 -0.00233 -0.00120
Te14 -0.00012 -0.00324 0.00059
Te15 -0.00125 -0.00025 -0.00140
Te16 -0.00008 -0.00073 0.00051
Te17 0.00016 -0.00139 0.00072
Te18 -0.00221 -0.00094 -0.00069
Te19 0.00006 0.00033 -0.00105
Te20 -0.00100 -0.00094 0.00207
Te21 -0.00054 0.00064 0.00064
Te22 0.00274 -0.00077 -0.00098
Te23 -0.00112 0.00214 -0.00209
Te24 -0.00063 -0.00021 0.00022
Ta1 -0.00076 0.00318 -0.00075
Ta2 -0.02152 0.03903 -0.02733
Ta3 -0.00468 0.00160 0.00056
Ta4 0.00360 0.00925 -0.07415
Ta5 0.02578 0.04354 -0.02730
Ta6 0.00270 -0.00020 0.00162

Te11 moved by 0.01500 -0.00002 0.00001
N1 0.00091 0.00083 -0.00060
N2 -0.00460 -0.00323 0.00092
N3 -0.00176 -0.00091 -0.00085
N4 -0.00083 -0.00057 0.00071
Al1 0.00025 0.00002 -0.00004
Al2 0.00034 -0.00177 0.00041
Al3 0.00642 0.00017 -0.00173
Al4 0.00024 -0.00068 -0.00028
Al5 0.00758 -0.00254 0.00021
Al6 -0.00003 -0.00100 -0.00047
Al7 0.00065 0.00022 -0.00025
Al8 -0.00007 0.00042 0.00037
Al9 -0.00118 -0.00060 -0.00028
Al10 0.00264 0.00346 -0.00078
Te1 0.00353 0.00072 0.00470
Te2 0.00171 -0.00363 0.00034
Te3 -0.00012 0.00196 -0.00104
Te4 0.00079 0.00032 0.00125
Te5 0.00061 -0.00125 -0.00020
Te6 -0.00004 0.00051 -0.00025
Te7 0.00149 0.00296 -0.00087
Te8 0.00104 -0.00147 0.00312
Te9 -0.00036 -0.00074 0.00084
Te10 0.00050 0.00112 -0.00241
Te11 -0.12043 0.01352 -0.01013
Te12 -0.00014 -0.00065 0.00005
Te13 0.00142 0.00154 -0.00363
Te14 0.00034 -0.00374 0.00077
Te15 -0.00117 0.00129 -0.00121
Te16 -0.00005 -0.00120 0.00088
Te17 0.00000 -0.00099 0.00025
Te18 -0.00150 0.00090 0.00115
Te19 0.00236 -0.00412 -0.00202
Te20 -0.00085 -0.00173 0.00192
Te21 -0.00037 0.00023 0.00038
Te22 0.00089 0.00113 0.00001
Te23 0.09770 0.00072 0.00553
Te24 -0.00104 -0.00048 0.00147
Ta1 -0.00080 0.00088 -0.00006
Ta2 -0.00032 -0.00034 -0.00093
Ta3 0.00003 0.00123 0.00135
Ta4 0.00254 -0.00092 0.00014
Ta5 0.00133 -0.00138 0.00093
Ta6 0.00034 -0.00019 0.00034

Te11 moved by -0.01500 0.00002 -0.00001
N1 0.00100 0.00036 -0.00117
N2 0.00422 0.00210 -0.00150
N3 -0.00187 -0.00073 -0.00114
N4 0.00025 0.00153 -0.00080
Al1 0.00009 0.00000 -0.00013
Al2 -0.00083 -0.00021 -0.00091
Al3 -0.00865 0.00131 0.00290
Al4 -0.00019 -0.00125 0.00005
Al5 -0.00711 0.00246 -0.00396
Al6 -0.00008 -0.00084 -0.00050
Al7 -0.00002 -0.00209 0.00046
Al8 0.00088 0.00103 0.00174
Al9 0.00113 -0.00136 0.00015
Al10 -0.00135 -0.00200 -0.00204
Te1 -0.00073 0.00111 -0.00259
Te2 0.00044 -0.00083 0.00000
Te3 -0.00010 0.00188 -0.00110
Te4 0.00080 0.00039 0.00122
Te5 0.00042 -0.00125 -0.00024
Te6 0.00014 0.00056 -0.00056
Te7 -0.00073 -0.00113 -0.00133
Te8 0.00065 -0.00154 0.00298
Te9 -0.00021 -0.00090 0.00110
Te10 0.00044 0.00114 -0.00235
Te11 0.11223 -0.00489 0.00670
Te12 0.00031 -0.00016 0.00023
Te13 -0.00246 -0.00001 0.00356
Te14 -0.00057 -0.00269 0.00000
Te15 -0.00144 0.00130 -0.00087
Te16 -0.00011 -0.00114 0.00091
Te17 -0.00020 -0.00103 0.00057
Te18 -0.00141 0.00086 0.00063
Te19 -0.00204 0.00538 0.00087
Te20 -0.00072 -0.00152 0.00137
Te21 -0.00042 0.00018 0.00051
Te22 0.00092 0.00086 -0.00008
Te23 -0.09388 0.00317 -0.00901
Te24 -0.00073 -0.00059 0.00127
Ta1 -0.00073 0.00131 -0.00038
Ta2 -0.00055 0.00040 0.00011
Ta3 -0.00021 0.00178 0.00180
Ta4 0.00231 -0.00068 0.00012
Ta5 0.00072 -0.00194 0.00072
Ta6 0.00040 -0.00029 0.00067

Te11 moved by -0.00111 0.01496 -0.00004
N1 0.00092 0.00063 -0.00090
N2 -0.00191 0.01819 -0.01095
N3 -0.00181 -0.00066 -0.00092
N4 -0.00076 -0.00072 -0.00027
Al1 0.00018 0.00006 -0.00006
Al2 0.00021 -0.00257 0.00065
Al3 -0.00132 0.01660 -0.01213
Al4 0.00002 -0.00061 0.00016
Al5 -0.00062 0.07320 -0.00044
Al6 -0.00006 -0.00089 -0.00041
Al7 0.00062 -0.00146 -0.00013
Al8 0.00064 0.00182 0.00138
Al9 -0.00109 -0.00264 0.00056
Al10 0.00445 0.00261 -0.00025
Te1 0.00139 0.00024 0.00041
Te2 0.00070 -0.00067 0.00017
Te3 -0.00006 0.00196 -0.00111
Te4 0.00078 0.00039 0.00123
Te5 0.00051 -0.00126 -0.00012
Te6 0.00006 0.00057 -0.00044
Te7 0.00286 0.00759 0.00014
Te8 0.00070 -0.00175 0.00301
Te9 -0.00028 -0.00073 0.00114
Te10 0.00049 0.00114 -0.00250
Te11 0.01705 -0.12303 0.02122
Te12 0.00046 -0.00047 0.00001
Te13 -0.00163 -0.00062 -0.00041
Te14 -0.00111 0.00045 -0.00202
Te15 -0.00130 0.00141 -0.00103
Te16 -0.00009 -0.00120 0.00085
Te17 -0.00011 -0.00099 0.00051
Te18 -0.00153 0.00090 0.00062
Te19 -0.00176 0.00406 0.00056
Te20 -0.00035 -0.00141 0.00097
Te21 -0.00032 0.00038 0.00058
Te22 0.00096 0.00074 -0.00025
Te23 -0.01799 0.00960 -0.00376
Te24 -0.00138 0.00006 0.00160
Ta1 -0.00078 0.00105 -0.00011
Ta2 -0.00040 0.00001 -0.00042
Ta3 -0.00031 0.00138 0.00144
Ta4 0.00239 -0.00074 0.00019
Ta5 0.00100 -0.00185 0.00082
Ta6 0.00058 -0.00075 0.00040

Te11 moved by 0.00111 -0.01496 0.00004
N1 0.00098 0.00056 -0.00086
N2 0.00146 -0.01895 0.01020
N3 -0.00180 -0.00098 -0.00108
N4 0.00022 0.00170 0.00019
Al1 0.00016 -0.00005 -0.00012
Al2 -0.00071 0.00059 -0.00114
Al3 -0.00103 -0.01486 0.01264
Al4 0.00002 -0.00133 -0.00040
Al5 0.00068 -0.06814 -0.00321
Al6 -0.00004 -0.00096 -0.00055
Al7 0.00002 -0.00037 0.00031
Al8 0.00018 -0.00038 0.00075
Al9 0.00105 0.00075 -0.00074
Al10 -0.00340 -0.00120 -0.00262
Te1 0.00144 0.00158 0.00174
Te2 0.00146 -0.00381 0.00016
Te3 -0.00016 0.00188 -0.00103
Te4 0.00081 0.00032 0.00124
Te5 0.00051 -0.00123 -0.00032
Te6 0.00004 0.00050 -0.00037
Te7 -0.00205 -0.00562 -0.00227
Te8 0.00098 -0.00125 0.00310
Te9 -0.00029 -0.00092 0.00080
Te10 0.00044 0.00113 -0.00226
Te11 -0.01829 0.12559 -0.02338
Te12 -0.00029 -0.00034 0.00027
Te13 0.00056 0.00216 0.00043
Te14 0.00091 -0.00700 0.00287
Te15 -0.00131 0.00118 -0.00106
Te16 -0.00008 -0.00115 0.00094
Te17 -0.00009 -0.00103 0.00029
Te18 -0.00138 0.00087 0.00117
Te19 0.00208 -0.00294 -0.00171
Te20 -0.00122 -0.00183 0.00232
Te21 -0.00047 0.00003 0.00031
Te22 0.00085 0.00126 0.00018
Te23 0.01562 -0.00539 -0.00047
Te24 -0.00040 -0.00114 0.00115
Ta1 -0.00075 0.00113 -0.00033
Ta2 -0.00047 0.00006 -0.00038
Ta3 0.00013 0.00163 0.00172
Ta4 0.00246 -0.00086 0.00008
Ta5 0.00104 -0.00149 0.00083
Ta6 0.00016 0.00028 0.00062

Te11 moved by -0.00100 -0.00197 0.01484
N1 0.00090 0.00048 -0.00061
N2 0.00117 -0.01495 0.00313
N3 -0.00161 -0.00033 -0.00086
N4 0.00031 0.00044 -0.00138
Al1 -0.00003 0.00021 -0.00038
Al2 0.00089 -0.00256 0.00065
Al3 -0.00494 -0.01197 0.02177
Al4 0.00005 -0.00101 0.00049
Al5 0.00195 -0.00855 0.00321
Al6 0.00002 -0.00096 -0.00071
Al7 -0.00065 -0.00206 0.00098
Al8 0.00106 0.00201 0.00258
Al9 0.00074 0.00018 -0.00029
Al10 -0.00162 0.00042 0.00074
Te1 0.00209 0.00084 0.00276
Te2 0.00179 -0.00198 0.00020
Te3 -0.00019 0.00181 -0.00125
Te4 0.00083 0.00035 0.00128
Te5 0.00039 -0.00140 0.00025
Te6 0.00004 0.00029 -0.00037
Te7 0.00078 0.00467 -0.00162
Te8 0.00070 -0.00172 0.00293
Te9 -0.00016 -0.00073 0.00097
Te10 0.00042 0.00100 -0.00245
Te11 -0.00243 0.04050 -0.04966
Te12 -0.00009 -0.00050 -0.00020
Te13 -0.00454 0.00082 0.01129
Te14 0.00065 -0.00564 0.00190
Te15 -0.00149 0.00122 -0.00176
Te16 -0.00004 -0.00119 0.00090
Te17 -0.00022 -0.00105 0.00013
Te18 -0.00150 0.00081 0.00071
Te19 -0.00018 0.00238 -0.00141
Te20 -0.00089 -0.00184 0.00179
Te21 -0.00061 0.00005 0.00073
Te22 0.00109 0.00133 0.00014
Te23 0.00399 0.00073 0.00146
Te24 -0.00030 -0.00092 0.00098
Ta1 -0.00071 0.00099 -0.00015
Ta2 -0.00005 0.00000 -0.00044
Ta3 -0.00014 0.00156 0.00100
Ta4 0.00246 -0.00041 0.00091
Ta5 -0.00014 -0.00328 -0.00061
Ta6 0.00018 -0.00006 0.00025

Te11 moved by 0.00100 0.00197 -0.01484
N1 0.00099 0.00072 -0.00114
N2 -0.00157 0.01393 -0.00378
N3 -0.00201 -0.00131 -0.00113
N4 -0.00086 0.00052 0.00126
Al1 0.00037 -0.00019 0.00020
Al2 -0.00137 0.00057 -0.00114
Al3 0.00252 0.01493 -0.02256
Al4 0.00000 -0.00092 -0.00072
Al5 -0.00160 0.00838 -0.00689
Al6 -0.00012 -0.00088 -0.00026
Al7 0.00128 0.00020 -0.00077
Al8 -0.00027 -0.00053 -0.00042
Al9 -0.00079 -0.00210 0.00015
Al10 0.00271 0.00099 -0.00354
Te1 0.00075 0.00098 -0.00056
Te2 0.00037 -0.00250 0.00014
Te3 -0.00004 0.00203 -0.00089
Te4 0.00077 0.00036 0.00119
Te5 0.00064 -0.00110 -0.00068
Te6 0.00006 0.00078 -0.00044
Te7 -0.00003 -0.00279 -0.00059
Te8 0.00099 -0.00129 0.00317
Te9 -0.00042 -0.00091 0.00097
Te10 0.00052 0.00126 -0.00231
Te11 0.00095 -0.03357 0.04926
Te12 0.00025 -0.00032 0.00048
Te13 0.00357 0.00071 -0.01156
Te14 -0.00087 -0.00084 -0.00112
Te15 -0.00111 0.00136 -0.00033
Te16 -0.00013 -0.00116 0.00090
Te17 0.00003 -0.00098 0.00068
Te18 -0.00142 0.00096 0.00108
Te19 0.00053 -0.00121 0.00023
Te20 -0.00068 -0.00141 0.00149
Te21 -0.00019 0.00035 0.00017
Te22 0.00072 0.00067 -0.00021
Te23 -0.00653 0.00345 -0.00591
Te24 -0.00147 -0.00016 0.00176
Ta1 -0.00082 0.00119 -0.00028
Ta2 -0.00082 0.00003 -0.00041
Ta3 -0.00003 0.00144 0.00214
Ta4 0.00239 -0.00119 -0.00064
Ta5 0.00219 -0.00005 0.00227
Ta6 0.00056 -0.00042 0.00075

Te12 moved by 0.01500 -0.00002 0.00001
N1 0.00083 0.00041 -0.00012
N2 0.00156 0.00467 0.00016
N3 -0.00197 -0.00084 -0.00184
N4 0.00093 -0.00493 -0.00118
Al1 0.00010 0.00001 -0.00003
Al2 0.00695 -0.00109 -0.00085
Al3 -0.00074 -0.00057 -0.00050
Al4 0.03728 -0.03983 -0.00870
Al5 -0.00004 -0.00041 -0.00013
Al6 0.00020 -0.00092 -0.00049
Al7 -0.00092 -0.00093 -0.00022
Al8 0.00074 0.00166 0.00293
Al9 0.02573 0.02841 0.00821
Al10 0.00086 0.00157 -0.00377
Te1 0.00166 0.00075 0.00105
Te2 0.00246 -0.00169 0.00720
Te3 -0.00009 0.00199 -0.00101
Te4 0.00082 0.00028 0.00120
Te5 0.00052 -0.00136 -0.00022
Te6 0.00010 0.00052 -0.00045
Te7 -0.00087 0.00121 -0.00141
Te8 0.00192 -0.00242 0.00067
Te9 -0.00024 -0.00081 0.00101
Te10 0.00044 0.00104 -0.00246
Te11 -0.00120 0.00429 -0.00138
Te12 -0.10626 0.00927 0.00144
Te13 -0.00058 0.00070 -0.00011
Te14 0.00141 -0.00384 -0.00679
Te15 -0.00129 0.00125 -0.00111
Te16 -0.00005 -0.00107 0.00094
Te17 -0.00013 -0.00103 0.00035
Te18 -0.00150 0.00083 0.00090
Te19 0.00056 0.00061 -0.00055
Te20 0.00037 -0.00076 0.00510
Te21 -0.00034 0.00017 0.00045
Te22 0.00096 0.00107 -0.00007
Te23 -0.00124 0.00216 -0.00183
Te24 0.02675 -0.00087 0.00101
Ta1 -0.00072 0.00110 -0.00024
Ta2 -0.00039 0.00021 -0.00039
Ta3 0.00068 0.00187 -0.00052
Ta4 0.00253 -0.00078 0.00005
Ta5 0.00107 -0.00176 0.00085
Ta6 0.00117 -0.00014 0.00281

Te12 moved by -0.01500 0.00002 -0.00001
N1 0.00108 0.00079 -0.00164
N2 -0.00195 -0.00572 -0.00080
N3 -0.00165 -0.00080 -0.00016
N4 -0.00149 0.00589 0.00108
Al1 0.00024 0.00000 -0.00014
Al2 -0.00746 -0.00085 -0.00005
Al3 -0.00149 0.00213 0.00153
Al4 -0.03586 0.03604 0.00782
Al5 0.00045 0.00068 -0.00365
Al6 -0.00031 -0.00093 -0.00047
Al7 0.00154 -0.00093 0.00041
Al8 0.00006 -0.00022 -0.00082
Al9 -0.02676 -0.03183 -0.00902
Al10 0.00023 -0.00008 0.00093
Te1 0.00116 0.00108 0.00112
Te2 -0.00028 -0.00278 -0.00683
Te3 -0.00013 0.00185 -0.00113
Te4 0.00078 0.00043 0.00127
Te5 0.00051 -0.00113 -0.00023
Te6 0.00000 0.00054 -0.00035
Te7 0.00164 0.00069 -0.00082
Te8 -0.00027 -0.00059 0.00541
Te9 -0.00033 -0.00084 0.00092
Te10 0.00049 0.00123 -0.00230
Te11 -0.00076 0.00358 -0.00110
Te12 0.10611 -0.00676 0.00062
Te13 -0.00047 0.00084 0.00006
Te14 -0.00165 -0.00257 0.00761
Te15 -0.00132 0.00134 -0.00098
Te16 -0.00011 -0.00128 0.00085
Te17 -0.00007 -0.00099 0.00046
Te18 -0.00141 0.00094 0.00088
Te19 -0.00023 0.00054 -0.00064
Te20 -0.00190 -0.00250 -0.00181
Te21 -0.00046 0.00024 0.00044
Te22 0.00085 0.00092 0.00000
Te23 -0.00094 0.00197 -0.00244
Te24 -0.02855 -0.00027 0.00169
Ta1 -0.00081 0.00108 -0.00020
Ta2 -0.00048 -0.00015 -0.00044
Ta3 -0.00086 0.00113 0.00367
Ta4 0.00232 -0.00082 0.00021
Ta5 0.00097 -0.00157 0.00081
Ta6 -0.00043 -0.00034 -0.00179

Te12 moved by -0.00111 0.01496 -0.00004
N1 0.00082 0.00076 0.00000
N2 0.00426 0.00596 0.00075
N3 -0.00168 -0.00070 -0.00016
N4 -0.00502 0.00861 0.00219
Al1 0.00030 -0.00020 -0.00016
Al2 -0.00095 0.01085 -0.02278
Al3 -0.00033 -0.00100 -0.00103
Al4 -0.03735 0.04504 0.00992
Al5 -0.00072 -0.00027 -0.00020
Al6 -0.00023 -0.00132 -0.00073
Al7 0.00050 0.00102 -0.00032
Al8 -0.00037 -0.00012 -0.00253
Al9 0.02459 0.03507 0.01015
Al10 0.00107 -0.00041 0.00136
Te1 0.00127 0.00161 0.00258
Te2 0.00204 -0.00297 0.00462
Te3 -0.00011 0.00188 -0.00108
Te4 0.00082 0.00039 0.00137
Te5 0.00050 -0.00122 -0.00017
Te6 0.00007 0.00080 -0.00037
Te7 0.00069 0.00365 -0.00549
Te8 0.00039 -0.00146 0.00496
Te9 -0.00029 -0.00085 0.00086
Te10 0.00058 0.00113 -0.00213
Te11 -0.00121 0.00382 -0.00135
Te12 0.01547 -0.10371 -0.00958
Te13 -0.00052 0.00098 0.00069
Te14 -0.00145 -0.00358 0.00581
Te15 -0.00130 0.00123 -0.00121
Te16 0.00000 -0.00092 0.00082
Te17 -0.00011 -0.00105 0.00041
Te18 -0.00142 0.00123 0.00103
Te19 0.00014 -0.00023 -0.00091
Te20 -0.00012 -0.00206 0.00415
Te21 -0.00044 0.00036 0.00069
Te22 0.00095 0.00106 0.00009
Te23 -0.00071 0.00329 -0.00191
Te24 -0.00252 -0.00581 0.00155
Ta1 -0.00078 0.00111 -0.00026
Ta2 -0.00036 -0.00024 -0.00136
Ta3 0.00054 0.00137 0.00004
Ta4 0.00240 -0.00074 0.00066
Ta5 0.00091 -0.00179 0.00033
Ta6 -0.00033 -0.00054 -0.00134

Te12 moved by 0.00111 -0.01496 0.00004
N1 0.00107 0.00043 -0.00176
N2 -0.00473 -0.00706 -0.00138
N3 -0.00194 -0.00093 -0.00184
N4 0.00456 -0.00776 -0.00230
Al1 0.00004 0.00021 -0.00001
Al2 0.00045 -0.01248 0.02206
Al3 -0.00191 0.00257 0.00207
Al4 0.03934 -0.04824 -0.01090
Al5 0.00112 0.00052 -0.00357
Al6 0.00012 -0.00052 -0.00023
Al7 0.00013 -0.00287 0.00055
Al8 0.00118 0.00154 0.00465
Al9 -0.02583 -0.03779 -0.01090
Al10 0.00002 0.00187 -0.00421
Te1 0.00155 0.00022 -0.00042
Te2 0.00012 -0.00154 -0.00432
Te3 -0.00011 0.00197 -0.00105
Te4 0.00078 0.00032 0.00110
Te5 0.00052 -0.00128 -0.00028
Te6 0.00003 0.00027 -0.00044
Te7 0.00006 -0.00181 0.00335
Te8 0.00129 -0.00154 0.00114
Te9 -0.00029 -0.00079 0.00108
Te10 0.00036 0.00114 -0.00263
Te11 -0.00075 0.00404 -0.00114
Te12 -0.01605 0.10487 0.01135
Te13 -0.00053 0.00056 -0.00074
Te14 0.00122 -0.00287 -0.00505
Te15 -0.00131 0.00137 -0.00088
Te16 -0.00016 -0.00143 0.00097
Te17 -0.00008 -0.00097 0.00039
Te18 -0.00149 0.00054 0.00075
Te19 0.00019 0.00139 -0.00028
Te20 -0.00144 -0.00118 -0.00087
Te21 -0.00036 0.00005 0.00019
Te22 0.00086 0.00093 -0.00015
Te23 -0.00147 0.00087 -0.00234
Te24 0.00077 0.00474 0.00124
Ta1 -0.00075 0.00108 -0.00018
Ta2 -0.00051 0.00030 0.00055
Ta3 -0.00071 0.00163 0.00311
Ta4 0.00245 -0.00085 -0.00039
Ta5 0.00113 -0.00155 0.00133
Ta6 0.00107 0.00005 0.00236

Te12 moved by -0.00100 -0.00197 0.01484
N1 0.00078 0.00057 -0.00025
N2 -0.00088 -0.00068 -0.00359
N3 -0.00154 -0.00096 -0.00029
N4 0.00021 0.00129 -0.00440
Al1 0.00003 -0.00002 -0.00051
Al2 -0.00203 -0.02302 0.08016
Al3 -0.00123 0.00046 0.00153
Al4 -0.00637 0.00472 0.00926
Al5 0.00194 0.00107 0.00020
Al6 0.00002 -0.00134 -0.00107
Al7 0.00025 -0.00109 0.00199
Al8 0.00075 -0.00156 0.00265
Al9 0.00343 0.00238 0.00848
Al10 -0.00102 0.00146 0.00120
Te1 0.00114 0.00126 0.00079
Te2 0.00272 -0.00162 0.00569
Te3 -0.00030 0.00150 -0.00104
Te4 0.00094 0.00048 0.00142
Te5 0.00059 -0.00089 -0.00011
Te6 0.00004 0.00089 -0.00068
Te7 0.00031 -0.00322 0.00306
Te8 -0.00041 0.00294 0.00870
Te9 -0.00027 -0.00089 0.00089
Te10 0.00038 0.00151 -0.00255
Te11 -0.00103 0.00379 -0.00159
Te12 0.00665 0.00254 -0.12509
Te13 -0.00031 0.00114 -0.00015
Te14 -0.00201 -0.00251 0.00644
Te15 -0.00129 0.00137 -0.00168
Te16 -0.00003 -0.00113 0.00127
Te17 -0.00025 -0.00120 0.00022
Te18 -0.00148 0.00100 0.00067
Te19 0.00004 0.00048 -0.00116
Te20 0.00075 0.00420 0.01238
Te21 -0.00039 0.00072 0.00109
Te22 0.00107 0.00142 0.00041
Te23 -0.00090 0.00222 -0.00234
Te24 -0.00263 0.00071 -0.00143
Ta1 -0.00084 0.00122 -0.00024
Ta2 -0.00039 -0.00051 -0.00042
Ta3 0.00010 0.00178 -0.00005
Ta4 0.00254 -0.00025 0.00077
Ta5 0.00102 -0.00204 0.00081
Ta6 -0.00008 -0.00016 -0.00147

Te12 moved by 0.00100 0.00197 -0.01484
N1 0.00112 0.00063 -0.00151
N2 0.00052 -0.00027 0.00294
N3 -0.00208 -0.00067 -0.00171
N4 -0.00079 -0.00022 0.00430
Al1 0.00031 0.00004 0.00034
Al2 0.00154 0.01999 -0.07562
Al3 -0.00100 0.00109 -0.00050
Al4 0.00633 -0.00657 -0.00933
Al5 -0.00151 -0.00080 -0.00392
Al6 -0.00013 -0.00050 0.00011
Al7 0.00037 -0.00076 -0.00176
Al8 0.00005 0.00299 -0.00057
Al9 -0.00344 -0.00429 -0.00849
Al10 0.00209 0.00002 -0.00398
Te1 0.00168 0.00058 0.00138
Te2 -0.00051 -0.00284 -0.00527
Te3 0.00008 0.00234 -0.00109
Te4 0.00066 0.00023 0.00105
Te5 0.00044 -0.00161 -0.00033
Te6 0.00006 0.00018 -0.00012
Te7 0.00045 0.00501 -0.00519
Te8 0.00217 -0.00606 -0.00271
Te9 -0.00030 -0.00076 0.00104
Te10 0.00056 0.00075 -0.00221
Te11 -0.00094 0.00408 -0.00091
Te12 -0.00643 -0.00240 0.12004
Te13 -0.00074 0.00040 0.00010
Te14 0.00174 -0.00389 -0.00558
Te15 -0.00133 0.00121 -0.00041
Te16 -0.00013 -0.00121 0.00053
Te17 0.00006 -0.00081 0.00059
Te18 -0.00144 0.00077 0.00111
Te19 0.00030 0.00067 -0.00003
Te20 -0.00238 -0.00754 -0.00926
Te21 -0.00040 -0.00031 -0.00021
Te22 0.00074 0.00059 -0.00049
Te23 -0.00127 0.00192 -0.00194
Te24 0.00086 -0.00176 0.00416
Ta1 -0.00069 0.00096 -0.00020
Ta2 -0.00048 0.00057 -0.00040
Ta3 -0.00027 0.00123 0.00320
Ta4 0.00232 -0.00135 -0.00050
Ta5 0.00103 -0.00129 0.00085
Ta6 0.00082 -0.00032 0.00250

Te13 moved by 0.01500 -0.00002 0.00001
N1 0.00092 0.00053 -0.00091
N2 -0.00023 -0.00215 -0.00213
N3 -0.00404 -0.00131 0.00564
N4 0.00008 0.00177 0.00205
Al1 0.00038 -0.00085 0.00027
Al2 -0.00029 -0.00076 -0.00033
Al3 0.04952 -0.02989 -0.03236
Al4 0.00005 -0.00188 -0.00092
Al5 0.00034 0.00076 -0.00117
Al6 0.00105 -0.00038 -0.00165
Al7 0.00038 -0.00068 -0.00006
Al8 0.04156 0.04310 0.01166
Al9 0.00011 0.00021 -0.00090
Al10 0.00059 0.00136 -0.00247
Te1 0.02962 0.00157 0.00269
Te2 0.00112 -0.00230 0.00015
Te3 -0.00018 0.00149 -0.00187
Te4 0.00123 0.00050 0.00181
Te5 0.00214 0.00124 -0.00607
Te6 -0.00034 0.00133 -0.00112
Te7 0.00027 0.00073 -0.00106
Te8 0.00274 0.00167 0.00255
Te9 -0.00073 -0.00105 0.00054
Te10 0.00259 0.00533 0.00105
Te11 0.00097 0.00298 -0.00533
Te12 0.00003 -0.00041 0.00035
Te13 -0.14104 -0.01374 0.02449
Te14 -0.00028 -0.00319 0.00052
Te15 0.00009 0.00066 0.00016
Te16 -0.00036 -0.00140 0.00091
Te17 0.00067 -0.00264 0.00523
Te18 -0.00174 0.00082 0.00107
Te19 0.00040 0.00033 -0.00056
Te20 -0.00073 -0.00246 0.00265
Te21 -0.00066 0.00051 0.00078
Te22 0.00170 -0.00653 -0.00405
Te23 -0.00109 0.00177 -0.00031
Te24 -0.00069 -0.00063 0.00165
Ta1 0.00001 0.00156 -0.00088
Ta2 0.00015 0.00044 0.00018
Ta3 0.00009 0.00160 0.00076
Ta4 0.00344 -0.00200 0.00018
Ta5 0.00834 0.00234 -0.00267
Ta6 0.00182 -0.00030 -0.00054

Te13 moved by -0.01500 0.00002 -0.00001
N1 0.00099 0.00066 -0.00087
N2 -0.00017 0.00109 0.00149
N3 0.00045 -0.00024 -0.00748
N4 -0.00060 -0.00077 -0.00213
Al1 -0.00004 0.00087 -0.00045
Al2 -0.00020 -0.00122 -0.00015
Al3 -0.05361 0.03304 0.03535
Al4 0.00000 -0.00006 0.00068
Al5 0.00008 -0.00048 -0.00257
Al6 -0.00116 -0.00146 0.00067
Al7 0.00024 -0.00116 0.00027
Al8 -0.03927 -0.03964 -0.00878
Al9 -0.00016 -0.00216 0.00075
Al10 0.00049 0.00013 -0.00037
Te1 -0.02676 0.00031 -0.00051
Te2 0.00105 -0.00219 0.00018
Te3 -0.00005 0.00237 -0.00026
Te4 0.00037 0.00021 0.00065
Te5 -0.00111 -0.00370 0.00557
Te6 0.00044 -0.00025 0.00031
Te7 0.00049 0.00115 -0.00114
Te8 -0.00106 -0.00468 0.00356
Te9 0.00016 -0.00060 0.00139
Te10 -0.00168 -0.00314 -0.00586
Te11 -0.00291 0.00490 0.00285
Te12 0.00014 -0.00041 -0.00008
Te13 0.14039 0.01174 -0.02707
Te14 0.00006 -0.00324 0.00024
Te15 -0.00269 0.00192 -0.00223
Te16 0.00019 -0.00096 0.00089
Te17 -0.00087 0.00064 -0.00446
Te18 -0.00118 0.00095 0.00072
Te19 -0.00006 0.00081 -0.00062
Te20 -0.00085 -0.00077 0.00063
Te21 -0.00015 -0.00010 0.00011
Te22 0.00009 0.00847 0.00399
Te23 -0.00110 0.00235 -0.00394
Te24 -0.00107 -0.00045 0.00109
Ta1 -0.00157 0.00063 0.00044
Ta2 -0.00105 -0.00037 -0.00099
Ta3 -0.00025 0.00141 0.00236
Ta4 0.00142 0.00039 0.00010
Ta5 -0.00633 -0.00575 0.00411
Ta6 -0.00108 -0.00019 0.00156

Te13 moved by -0.00111 0.01496 -0.00004
N1 0.00066 -0.00003 -0.00094
N2 -0.00321 0.00216 0.00516
N3 -0.00405 0.00244 0.00553
N4 0.00193 0.00304 0.00307
Al1 0.00001 0.00025 0.00011
Al2 -0.00028 -0.00133 -0.00084
Al3 -0.03108 0.02542 0.02512
Al4 0.00024 -0.00285 -0.00076
Al5 -0.00020 0.00141 -0.00434
Al6 -0.00049 -0.00152 0.00023
Al7 0.00036 -0.00145 -0.00061
Al8 0.03319 0.03595 0.01459
Al9 -0.00024 -0.00321 0.00056
Al10 0.00074 0.00164 -0.00340
Te1 -0.00202 -0.00310 -0.00054
Te2 0.00104 -0.00213 0.00070
Te3 -0.00024 0.00098 -0.00245
Te4 0.00087 0.00133 0.00149
Te5 0.00166 -0.00172 -0.00129
Te6 0.00036 -0.00005 0.00037
Te7 0.00046 0.00108 -0.00069
Te8 0.00253 0.00478 0.00162
Te9 0.00006 -0.00089 0.00111
Te10 0.00257 0.00486 0.00114
Te11 -0.00034 0.00267 -0.00105
Te12 0.00002 -0.00021 0.00052
Te13 -0.00324 -0.07983 -0.05278
Te14 -0.00020 -0.00300 0.00106
Te15 -0.00264 0.00232 -0.00110
Te16 0.00012 -0.00094 0.00090
Te17 -0.00152 0.00033 -0.00293
Te18 -0.00126 0.00086 0.00047
Te19 0.00008 0.00072 0.00022
Te20 0.00069 -0.00092 0.00124
Te21 -0.00027 0.00012 0.00012
Te22 -0.00250 0.00785 0.00479
Te23 -0.00200 0.00174 -0.00207
Te24 -0.00096 -0.00008 0.00181
Ta1 -0.00081 0.00017 -0.00011
Ta2 0.00056 0.00064 -0.00013
Ta3 -0.00072 0.00164 0.00137
Ta4 0.00331 -0.00014 0.00075
Ta5 0.00715 -0.00036 0.00137
Ta6 -0.00032 -0.00064 0.00062

Te13 moved by 0.00111 -0.01496 0.00004
N1 0.00123 0.00123 -0.00084
N2 0.00277 -0.00317 -0.00573
N3 0.00051 -0.00409 -0.00750
N4 -0.00243 -0.00203 -0.00314
Al1 0.00033 -0.00023 -0.00030
Al2 -0.00020 -0.00066 0.00035
Al3 0.02807 -0.02383 -0.02329
Al4 -0.00019 0.00092 0.00052
Al5 0.00062 -0.00112 0.00058
Al6 0.00040 -0.00030 -0.00123
Al7 0.00026 -0.00039 0.00082
Al8 -0.03095 -0.03379 -0.01184
Al9 0.00019 0.00125 -0.00070
Al10 0.00034 -0.00015 0.00055
Te1 0.00489 0.00492 0.00267
Te2 0.00112 -0.00236 -0.00037
Te3 0.00002 0.00290 0.00034
Te4 0.00073 -0.00065 0.00097
Te5 -0.00066 -0.00079 0.00090
Te6 -0.00027 0.00112 -0.00118
Te7 0.00030 0.00079 -0.00151
Te8 -0.00082 -0.00769 0.00446
Te9 -0.00064 -0.00075 0.00083
Te10 -0.00169 -0.00265 -0.00597
Te11 -0.00162 0.00519 -0.00147
Te12 0.00015 -0.00061 -0.00024
Te13 0.00152 0.08069 0.05159
Te14 -0.00002 -0.00343 -0.00029
Te15 0.00007 0.00023 -0.00100
Te16 -0.00029 -0.00142 0.00090
Te17 0.00130 -0.00238 0.00377
Te18 -0.00166 0.00091 0.00133
Te19 0.00026 0.00042 -0.00140
Te20 -0.00225 -0.00226 0.00201
Te21 -0.00054 0.00029 0.00078
Te22 0.00437 -0.00594 -0.00495
Te23 -0.00018 0.00239 -0.00221
Te24 -0.00081 -0.00100 0.00094
Ta1 -0.00074 0.00201 -0.00031
Ta2 -0.00141 -0.00059 -0.00068
Ta3 0.00059 0.00136 0.00176
Ta4 0.00152 -0.00148 -0.00047
Ta5 -0.00527 -0.00300 0.00013
Ta6 0.00108 0.00015 0.00040

Te13 moved by -0.00100 -0.00197 0.01484
N1 0.00097 0.00045 -0.00158
N2 -0.00284 0.00452 0.00195
N3 -0.00086 0.00405 0.00955
N4 0.00381 0.00765 0.00188
Al1 -0.00066 0.00050 -0.00059
Al2 -0.00012 -0.00202 -0.00042
Al3 -0.03177 0.02481 0.02608
Al4 0.00052 -0.00350 0.00282
Al5 -0.00002 -0.00136 -0.00413
Al6 0.00107 -0.00045 -0.00159
Al7 0.00013 -0.00212 -0.00007
Al8 -0.00084 0.00303 0.01114
Al9 -0.00050 -0.00353 0.00222
Al10 0.00060 0.00069 -0.00356
Te1 -0.00094 0.00006 -0.00308
Te2 0.00107 -0.00180 0.00062
Te3 0.00005 0.00234 -0.00119
Te4 0.00098 -0.00023 0.00164
Te5 -0.00339 -0.00438 0.00748
Te6 0.00014 -0.00013 0.00040
Te7 0.00047 0.00170 -0.00071
Te8 -0.00084 -0.00443 0.00259
Te9 0.00029 -0.00046 0.00136
Te10 0.00166 0.00313 -0.00146
Te11 -0.00484 0.00350 0.01026
Te12 0.00001 0.00026 0.00003
Te13 0.03691 -0.03773 -0.09376
Te14 0.00000 -0.00249 0.00113
Te15 -0.00263 0.00212 -0.00161
Te16 0.00004 -0.00108 0.00106
Te17 0.00317 -0.00340 0.00722
Te18 -0.00133 0.00082 0.00062
Te19 0.00017 0.00127 -0.00008
Te20 -0.00060 -0.00110 0.00112
Te21 -0.00023 0.00018 0.00079
Te22 -0.00176 0.00838 0.00306
Te23 -0.00176 0.00230 0.00141
Te24 -0.00075 0.00064 0.00114
Ta1 -0.00065 0.00047 -0.00019
Ta2 0.00064 -0.00023 0.00246
Ta3 -0.00032 0.00158 0.00105
Ta4 0.00212 -0.00123 0.00129
Ta5 0.00457 -0.00156 0.01217
Ta6 -0.00172 -0.00121 -0.00052

Te13 moved by 0.00100 0.00197 -0.01484
N1 0.00093 0.00077 -0.00016
N2 0.00244 -0.00557 -0.00264
N3 -0.00277 -0.00579 -0.01167
N4 -0.00437 -0.00669 -0.00202
Al1 0.00102 -0.00047 0.00040
Al2 -0.00038 0.00005 -0.00004
Al3 0.02838 -0.02248 -0.02467
Al4 -0.00047 0.00161 -0.00306
Al5 0.00044 0.00163 0.00040
Al6 -0.00120 -0.00140 0.00063
Al7 0.00050 0.00029 0.00030
Al8 0.00149 -0.00174 -0.00920
Al9 0.00045 0.00160 -0.00237
Al10 0.00048 0.00081 0.00078
Te1 0.00374 0.00176 0.00527
Te2 0.00109 -0.00270 -0.00030
Te3 -0.00027 0.00152 -0.00092
Te4 0.00062 0.00094 0.00081
Te5 0.00453 0.00195 -0.00812
Te6 -0.00006 0.00122 -0.00123
Te7 0.00029 0.00017 -0.00150
Te8 0.00253 0.00139 0.00354
Te9 -0.00090 -0.00119 0.00057
Te10 -0.00073 -0.00089 -0.00331
Te11 0.00277 0.00432 -0.01250
Te12 0.00016 -0.00109 0.00024
Te13 -0.03625 0.03943 0.09512
Te14 -0.00023 -0.00396 -0.00038
Te15 0.00006 0.00041 -0.00047
Te16 -0.00021 -0.00128 0.00074
Te17 -0.00351 0.00144 -0.00659
Te18 -0.00159 0.00094 0.00119
Te19 0.00017 -0.00013 -0.00111
Te20 -0.00099 -0.00216 0.00216
Te21 -0.00058 0.00023 0.00009
Te22 0.00359 -0.00650 -0.00317
Te23 -0.00039 0.00181 -0.00555
Te24 -0.00102 -0.00173 0.00159
Ta1 -0.00092 0.00170 -0.00021
Ta2 -0.00151 0.00027 -0.00338
Ta3 0.00019 0.00142 0.00210
Ta4 0.00271 -0.00038 -0.00107
Ta5 -0.00279 -0.00227 -0.01180
Ta6 0.00256 0.00074 0.00153

Te14 moved by 0.01500 -0.00002 0.00001
N1 0.00069 0.00030 -0.00115
N2 -0.00056 -0.00088 -0.00024
N3 -0.00316 -0.00344 -0.00425
N4 0.00033 0.00059 -0.00023
Al1 0.00047 -0.00028 -0.00008
Al2 0.06030 -0.04342 -0.02561
Al3 -0.00120 0.00075 0.00031
Al4 -0.00143 -0.00066 -0.00019
Al5 0.00189 0.00054 -0.00150
Al6 0.00078 -0.00030 -0.00015
Al7 0.04359 0.03309 0.02108
Al8 0.00042 0.00078 0.00116
Al9 0.00081 -0.00083 0.00016
Al10 -0.00202 0.00066 -0.00122
Te1 0.00146 0.00092 0.00103
Te2 0.02666 -0.00179 0.00019
Te3 -0.00001 0.00203 -0.00102
Te4 0.00071 -0.00006 0.00108
Te5 0.00027 -0.00126 -0.00002
Te6 0.00268 -0.00178 0.00498
Te7 0.00267 -0.00192 -0.00289
Te8 0.00097 -0.00162 0.00289
Te9 0.00223 0.00259 0.00442
Te10 0.00047 0.00099 -0.00239
Te11 -0.00052 0.00294 -0.00056
Te12 0.00162 -0.00164 -0.00183
Te13 -0.00070 0.00067 0.00006
Te14 -0.15298 0.00770 0.00779
Te15 -0.00089 0.00137 -0.00229
Te16 -0.00020 -0.00135 0.00081
Te17 0.00005 -0.00097 0.00009
Te18 0.00002 0.00172 -0.00296
Te19 0.00199 0.00264 0.00066
Te20 -0.00070 -0.00167 0.00154
Te21 0.00200 -0.00456 -0.00475
Te22 0.00080 0.00182 0.00040
Te23 -0.00030 0.00194 -0.00270
Te24 -0.00009 0.00001 0.00246
Ta1 0.00148 0.00027 0.00083
Ta2 -0.00106 -0.00001 -0.00001
Ta3 -0.00091 0.00167 0.00058
Ta4 0.00307 -0.00053 -0.00022
Ta5 0.00114 -0.00106 0.00173
Ta6 0.00717 0.00408 0.00201

Te14 moved by -0.01500 0.00002 -0.00001
N1 0.00122 0.00089 -0.00059
N2 0.00016 -0.00017 -0.00039
N3 -0.00045 0.00177 0.00206
N4 -0.00087 0.00039 0.00014
Al1 -0.00012 0.00030 -0.00009
Al2 -0.05827 0.03931 0.02363
Al3 -0.00104 0.00083 0.00072
Al4 0.00147 -0.00128 -0.00005
Al5 -0.00147 -0.00025 -0.00225
Al6 -0.00089 -0.00153 -0.00081
Al7 -0.04459 -0.03667 -0.02216
Al8 0.00038 0.00067 0.00096
Al9 -0.00084 -0.00113 -0.00029
Al10 0.00310 0.00082 -0.00163
Te1 0.00136 0.00091 0.00114
Te2 -0.02465 -0.00273 0.00013
Te3 -0.00021 0.00182 -0.00112
Te4 0.00088 0.00077 0.00139
Te5 0.00075 -0.00124 -0.00043
Te6 -0.00255 0.00281 -0.00573
Te7 -0.00191 0.00377 0.00069
Te8 0.00072 -0.00139 0.00321
Te9 -0.00276 -0.00419 -0.00241
Te10 0.00047 0.00128 -0.00237
Te11 -0.00143 0.00490 -0.00192
Te12 -0.00143 0.00081 0.00207
Te13 -0.00035 0.00087 -0.00012
Te14 0.15198 -0.01026 -0.00444
Te15 -0.00171 0.00122 0.00018
Te16 0.00004 -0.00100 0.00099
Te17 -0.00025 -0.00106 0.00072
Te18 -0.00294 0.00003 0.00478
Te19 -0.00167 -0.00151 -0.00185
Te20 -0.00087 -0.00158 0.00174
Te21 -0.00279 0.00503 0.00569
Te22 0.00101 0.00018 -0.00047
Te23 -0.00186 0.00221 -0.00156
Te24 -0.00168 -0.00107 0.00028
Ta1 -0.00299 0.00190 -0.00126
Ta2 0.00020 0.00009 -0.00080
Ta3 0.00067 0.00133 0.00256
Ta4 0.00178 -0.00110 0.00049
Ta5 0.00089 -0.00226 -0.00004
Ta6 -0.00646 -0.00447 -0.00082

Te14 moved by -0.00111 0.01496 -0.00004
N1 0.00112 0.00073 -0.00051
N2 -0.00039 0.00070 0.00062
N3 -0.00296 -0.00109 0.00158
N4 -0.00017 0.00035 0.00169
Al1 0.00082 -0.00034 -0.00028
Al2 -0.04240 0.03375 0.02042
Al3 -0.00083 0.00087 0.00024
Al4 -0.00003 -0.00069 -0.00061
Al5 0.00040 -0.00119 -0.00459
Al6 -0.00117 -0.00157 -0.00078
Al7 0.02876 0.02956 0.01843
Al8 0.00026 0.00035 0.00035
Al9 0.00008 -0.00069 -0.00087
Al10 0.00038 0.00138 -0.00574
Te1 0.00143 0.00107 0.00161
Te2 -0.00138 -0.00658 -0.00092
Te3 -0.00029 0.00172 -0.00134
Te4 0.00078 0.00060 0.00176
Te5 0.00029 -0.00142 -0.00003
Te6 -0.00184 0.00173 -0.00377
Te7 -0.00482 0.00580 0.00216
Te8 0.00089 -0.00156 0.00320
Te9 0.00189 0.00127 0.00374
Te10 0.00053 0.00137 -0.00232
Te11 -0.00155 0.00775 -0.00331
Te12 -0.00063 -0.00073 0.00086
Te13 -0.00048 0.00099 0.00073
Te14 0.01980 -0.08943 -0.03331
Te15 -0.00143 0.00135 -0.00067
Te16 -0.00006 -0.00092 0.00093
Te17 -0.00010 -0.00110 0.00072
Te18 0.00043 0.00215 -0.00345
Te19 0.00360 0.00339 0.00200
Te20 -0.00083 -0.00159 0.00169
Te21 -0.00397 0.00451 0.00602
Te22 0.00101 0.00051 -0.00024
Te23 -0.00109 0.00339 -0.00127
Te24 -0.00036 -0.00086 0.00198
Ta1 -0.00172 0.00121 0.00020
Ta2 -0.00009 0.00005 -0.00102
Ta3 -0.00041 0.00210 0.00174
Ta4 0.00312 -0.00037 0.00095
Ta5 0.00075 -0.00137 -0.00029
Ta6 0.00268 0.00282 -0.00831

Te14 moved by 0.00111 -0.01496 0.00004
N1 0.00078 0.00046 -0.00125
N2 -0.00001 -0.00172 -0.00126
N3 -0.00070 -0.00059 -0.00372
N4 -0.00038 0.00062 -0.00179
Al1 -0.00046 0.00035 0.00011
Al2 0.04326 -0.03597 -0.02166
Al3 -0.00140 0.00072 0.00081
Al4 0.00007 -0.00124 0.00036
Al5 0.00002 0.00147 0.00081
Al6 0.00105 -0.00027 -0.00018
Al7 -0.02900 -0.03152 -0.01880
Al8 0.00055 0.00110 0.00177
Al9 -0.00012 -0.00128 0.00073
Al10 0.00071 0.00010 0.00292
Te1 0.00139 0.00075 0.00055
Te2 0.00357 0.00205 0.00128
Te3 0.00007 0.00212 -0.00080
Te4 0.00081 0.00012 0.00072
Te5 0.00074 -0.00108 -0.00041
Te6 0.00195 -0.00066 0.00296
Te7 0.00568 -0.00404 -0.00440
Te8 0.00080 -0.00145 0.00291
Te9 -0.00244 -0.00291 -0.00177
Te10 0.00041 0.00090 -0.00244
Te11 -0.00044 0.00023 0.00073
Te12 0.00082 -0.00009 -0.00060
Te13 -0.00056 0.00054 -0.00079
Te14 -0.02057 0.08318 0.03549
Te15 -0.00118 0.00124 -0.00140
Te16 -0.00011 -0.00143 0.00087
Te17 -0.00009 -0.00093 0.00010
Te18 -0.00339 -0.00040 0.00525
Te19 -0.00332 -0.00230 -0.00320
Te20 -0.00074 -0.00165 0.00159
Te21 0.00310 -0.00405 -0.00504
Te22 0.00080 0.00148 0.00016
Te23 -0.00107 0.00074 -0.00301
Te24 -0.00141 -0.00022 0.00076
Ta1 0.00020 0.00097 -0.00063
Ta2 -0.00077 0.00002 0.00021
Ta3 0.00024 0.00092 0.00142
Ta4 0.00172 -0.00121 -0.00066
Ta5 0.00130 -0.00196 0.00196
Ta6 -0.00188 -0.00310 0.00931

Te14 moved by -0.00100 -0.00197 0.01484
N1 0.00076 0.00077 -0.00146
N2 -0.00012 0.00115 0.00030
N3 -0.00078 0.00241 0.01491
N4 -0.00023 0.00315 -0.00023
Al1 0.00042 -0.00027 -0.00017
Al2 -0.02062 0.01528 0.01634
Al3 -0.00107 -0.00043 -0.00050
Al4 -0.00006 -0.00599 0.00078
Al5 -0.00019 -0.00034 -0.00117
Al6 -0.00067 -0.00133 -0.00067
Al7 0.01308 0.01137 0.01622
Al8 0.00037 -0.00100 0.00068
Al9 0.00025 -0.00386 -0.00182
Al10 0.00092 -0.00036 -0.00105
Te1 0.00138 0.00151 0.00165
Te2 -0.00061 -0.00278 -0.00292
Te3 -0.00011 0.00187 -0.00093
Te4 0.00082 0.00046 0.00142
Te5 0.00059 -0.00079 -0.00014
Te6 0.00491 -0.00225 0.00620
Te7 0.00019 0.00094 -0.00192
Te8 0.00156 -0.00032 0.00473
Te9 0.00288 0.00198 0.00223
Te10 0.00037 0.00130 -0.00257
Te11 -0.00058 0.00115 0.00019
Te12 -0.00700 0.00456 0.00630
Te13 -0.00038 0.00143 0.00073
Te14 0.01502 -0.02627 -0.08304
Te15 -0.00094 0.00113 -0.00252
Te16 -0.00006 -0.00119 0.00081
Te17 -0.00012 -0.00083 0.00024
Te18 -0.00403 -0.00062 0.00747
Te19 -0.00017 0.00022 -0.00135
Te20 -0.00112 -0.00087 0.00207
Te21 -0.00321 0.00489 0.00461
Te22 0.00108 0.00233 0.00058
Te23 -0.00090 0.00244 -0.00176
Te24 0.00428 0.00367 0.00692
Ta1 -0.00009 0.00074 -0.00051
Ta2 -0.00117 -0.00125 -0.00084
Ta3 -0.00254 0.00065 0.00275
Ta4 0.00272 -0.00028 0.00027
Ta5 0.00094 -0.00187 0.00019
Ta6 -0.00576 -0.01250 0.00700

Te14 moved by 0.00100 0.00197 -0.01484
N1 0.00114 0.00042 -0.00031
N2 -0.00028 -0.00220 -0.00090
N3 -0.00278 -0.00403 -0.01663
N4 -0.00032 -0.00220 0.00018
Al1 -0.00007 0.00030 0.00001
Al2 0.02036 -0.01745 -0.01660
Al3 -0.00117 0.00202 0.00151
Al4 0.00011 0.00408 -0.00106
Al5 0.00060 0.00062 -0.00261
Al6 0.00055 -0.00052 -0.00028
Al7 -0.01257 -0.01334 -0.01577
Al8 0.00044 0.00245 0.00143
Al9 -0.00030 0.00190 0.00167
Al10 0.00018 0.00186 -0.00184
Te1 0.00144 0.00032 0.00052
Te2 0.00279 -0.00168 0.00323
Te3 -0.00010 0.00198 -0.00121
Te4 0.00078 0.00025 0.00105
Te5 0.00044 -0.00171 -0.00030
Te6 -0.00468 0.00325 -0.00688
Te7 0.00053 0.00097 -0.00024
Te8 0.00013 -0.00270 0.00137
Te9 -0.00341 -0.00359 -0.00028
Te10 0.00057 0.00096 -0.00219
Te11 -0.00140 0.00677 -0.00268
Te12 0.00729 -0.00545 -0.00615
Te13 -0.00067 0.00011 -0.00077
Te14 -0.01513 0.02014 0.08143
Te15 -0.00166 0.00146 0.00043
Te16 -0.00010 -0.00116 0.00098
Te17 -0.00008 -0.00119 0.00057
Te18 0.00104 0.00231 -0.00554
Te19 0.00052 0.00093 0.00019
Te20 -0.00046 -0.00237 0.00122
Te21 0.00237 -0.00438 -0.00366
Te22 0.00073 -0.00032 -0.00065
Te23 -0.00127 0.00170 -0.00250
Te24 -0.00613 -0.00480 -0.00428
Ta1 -0.00141 0.00143 0.00005
Ta2 0.00029 0.00130 0.00002
Ta3 0.00229 0.00236 0.00043
Ta4 0.00213 -0.00131 -0.00001
Ta5 0.00110 -0.00144 0.00150
Ta6 0.00619 0.01195 -0.00445

Te15 moved by 0.01500 -0.00002 0.00001
N1 0.00715 -0.00193 -0.00237
N2 0.00019 -0.00070 -0.00031
N3 -0.00025 -0.00874 0.00164
N4 -0.00048 0.00066 -0.00066
Al1 -0.00305 0.00021 -0.00098
Al2 0.00004 -0.00104 -0.00039
Al3 -0.00298 0.00092 0.00074
Al4 0.00010 -0.00067 0.00028
Al5 0.00029 0.00018 -0.00181
Al6 0.00254 -0.00018 -0.00103
Al7 -0.00001 -0.00100 0.00017
Al8 0.00141 0.00048 0.00109
Al9 0.00019 -0.00100 -0.00051
Al10 0.00048 0.00077 -0.00128
Te1 0.00280 0.00179 0.00214
Te2 0.00122 -0.00239 0.00001
Te3 0.01460 0.00330 -0.00086
Te4 0.00121 0.00055 0.00075
Te5 0.00088 -0.00100 0.00082
Te6 0.00084 -0.00147 -0.00069
Te7 0.00032 0.00089 -0.00111
Te8 0.00095 -0.00262 0.00406
Te9 0.00034 -0.00126 0.00094
Te10 0.00067 0.00055 -0.00249
Te11 -0.00084 0.00395 -0.00143
Te12 0.00010 -0.00040 0.00016
Te13 0.00087 -0.00050 -0.00147
Te14 0.00030 -0.00331 0.00076
Te15 -0.02827 -0.00376 -0.00775
Te16 0.00052 -0.00385 0.00258
Te17 -0.00069 -0.00150 0.00041
Te18 -0.00080 0.00066 0.00165
Te19 0.00018 0.00053 -0.00065
Te20 -0.00037 0.00004 0.00030
Te21 -0.00123 -0.00040 0.00085
Te22 0.00884 0.00714 0.00706
Te23 -0.00108 0.00209 -0.00215
Te24 -0.00084 -0.00057 0.00141
Ta1 0.00016 0.00529 -0.00058
Ta2 -0.00111 0.00248 0.00191
Ta3 0.00213 0.00461 0.00155
Ta4 -0.00631 0.00710 -0.00255
Ta5 -0.00040 -0.00450 -0.00046
Ta6 -0.00058 -0.00140 0.00027

Te15 moved by -0.01500 0.00002 -0.00001
N1 -0.00515 0.00323 0.00057
N2 -0.00059 -0.00033 -0.00033
N3 -0.00341 0.00725 -0.00374
N4 -0.00006 0.00031 0.00057
Al1 0.00340 -0.00020 0.00083
Al2 -0.00052 -0.00095 -0.00009
Al3 0.00073 0.00066 0.00031
Al4 -0.00006 -0.00126 -0.00052
Al5 0.00013 0.00009 -0.00196
Al6 -0.00264 -0.00168 0.00007
Al7 0.00062 -0.00085 0.00005
Al8 -0.00060 0.00095 0.00103
Al9 -0.00023 -0.00096 0.00039
Al10 0.00060 0.00072 -0.00156
Te1 0.00003 0.00005 0.00003
Te2 0.00096 -0.00210 0.00031
Te3 -0.01471 0.00036 -0.00122
Te4 0.00035 0.00015 0.00170
Te5 0.00013 -0.00150 -0.00129
Te6 -0.00061 0.00254 -0.00002
Te7 0.00044 0.00098 -0.00109
Te8 0.00073 -0.00037 0.00203
Te9 -0.00093 -0.00039 0.00104
Te10 0.00020 0.00174 -0.00224
Te11 -0.00112 0.00392 -0.00106
Te12 0.00007 -0.00042 0.00012
Te13 -0.00191 0.00203 0.00140
Te14 -0.00052 -0.00313 0.00001
Te15 0.02531 0.00701 0.00565
Te16 -0.00073 0.00158 -0.00078
Te17 0.00049 -0.00052 0.00040
Te18 -0.00214 0.00111 0.00012
Te19 0.00016 0.00062 -0.00053
Te20 -0.00119 -0.00330 0.00298
Te21 0.00042 0.00082 0.00003
Te22 -0.00705 -0.00531 -0.00727
Te23 -0.00110 0.00204 -0.00211
Te24 -0.00093 -0.00051 0.00133
Ta1 -0.00178 -0.00367 0.00020
Ta2 0.00018 -0.00240 -0.00272
Ta3 -0.00233 -0.00160 0.00156
Ta4 0.01156 -0.00881 0.00286
Ta5 0.00245 0.00113 0.00207
Ta6 0.00133 0.00095 0.00086

Te15 moved by -0.00111 0.01496 -0.00004
N1 0.00714 0.00151 -0.00073
N2 -0.00034 -0.00049 -0.00121
N3 -0.01391 0.00804 -0.00443
N4 -0.00026 0.00054 -0.00090
Al1 -0.00559 0.00344 -0.00109
Al2 -0.00019 -0.00112 -0.00028
Al3 -0.00009 0.00030 0.00097
Al4 0.00007 -0.00070 -0.00019
Al5 0.00014 0.00010 -0.00142
Al6 0.00599 0.00300 -0.00425
Al7 0.00030 -0.00113 0.00037
Al8 0.00020 0.00049 0.00138
Al9 0.00007 -0.00037 0.00011
Al10 0.00055 0.00073 -0.00110
Te1 0.00051 0.00061 0.00084
Te2 0.00071 -0.00236 0.00011
Te3 -0.00391 -0.00042 -0.00224
Te4 0.00246 0.00058 0.00196
Te5 0.00123 0.00092 0.00107
Te6 -0.00117 -0.00332 -0.00464
Te7 0.00034 0.00104 -0.00101
Te8 -0.00043 0.00034 0.00135
Te9 0.00175 0.00036 -0.00133
Te10 0.00050 0.00169 -0.00074
Te11 -0.00100 0.00404 -0.00128
Te12 0.00004 -0.00048 0.00021
Te13 -0.00126 0.00187 0.00103
Te14 -0.00007 -0.00315 0.00020
Te15 -0.00557 -0.16703 -0.00675
Te16 -0.00110 -0.00758 0.00512
Te17 -0.00014 -0.00312 0.00148
Te18 -0.00110 0.00002 0.00029
Te19 0.00018 0.00058 -0.00068
Te20 0.00066 -0.00073 -0.00003
Te21 -0.00127 -0.00220 0.00048
Te22 0.00257 0.03595 0.04763
Te23 -0.00115 0.00217 -0.00229
Te24 -0.00085 -0.00055 0.00127
Ta1 0.01216 0.10336 -0.02992
Ta2 0.00384 0.00283 -0.00430
Ta3 0.00199 0.00417 0.00352
Ta4 0.00256 0.00744 -0.00024
Ta5 -0.00257 0.00374 -0.00064
Ta6 -0.00401 0.00488 0.00230

Te15 moved by 0.00111 -0.01496 0.00004
N1 -0.00511 -0.00029 -0.00104
N2 -0.00006 -0.00055 0.00061
N3 0.01009 -0.00953 0.00241
N4 -0.00028 0.00043 0.00082
Al1 0.00611 -0.00358 0.00096
Al2 -0.00030 -0.00085 -0.00020
Al3 -0.00216 0.00129 0.00007
Al4 -0.00003 -0.00124 -0.00005
Al5 0.00028 0.00018 -0.00236
Al6 -0.00629 -0.00499 0.00338
Al7 0.00032 -0.00070 -0.00016
Al8 0.00061 0.00095 0.00074
Al9 -0.00011 -0.00163 -0.00025
Al10 0.00053 0.00075 -0.00175
Te1 0.00233 0.00125 0.00133
Te2 0.00147 -0.00212 0.00021
Te3 0.00371 0.00447 0.00010
Te4 -0.00086 0.00012 0.00046
Te5 -0.00023 -0.00333 -0.00154
Te6 0.00139 0.00445 0.00370
Te7 0.00042 0.00084 -0.00119
Te8 0.00213 -0.00338 0.00480
Te9 -0.00237 -0.00194 0.00316
Te10 0.00040 0.00055 -0.00400
Te11 -0.00097 0.00382 -0.00120
Te12 0.00013 -0.00033 0.00007
Te13 0.00020 -0.00032 -0.00108
Te14 -0.00017 -0.00329 0.00055
Te15 0.00155 0.16114 0.00495
Te16 0.00107 0.00561 -0.00334
Te17 -0.00004 0.00110 -0.00068
Te18 -0.00182 0.00174 0.00151
Te19 0.00016 0.00057 -0.00049
Te20 -0.00224 -0.00249 0.00337
Te21 0.00051 0.00270 0.00040
Te22 -0.00024 -0.03274 -0.04602
Te23 -0.00103 0.00196 -0.00197
Te24 -0.00092 -0.00053 0.00148
Ta1 -0.01251 -0.09477 0.02766
Ta2 -0.00470 -0.00274 0.00349
Ta3 -0.00225 -0.00118 -0.00039
Ta4 0.00195 -0.00897 0.00048
Ta5 0.00454 -0.00706 0.00229
Ta6 0.00480 -0.00539 -0.00130

Te15 moved by -0.00100 -0.00197 0.01484
N1 -0.00112 0.00379 0.00162
N2 -0.00043 -0.00171 -0.00225
N3 0.00155 -0.00237 -0.00075
N4 -0.00013 0.00020 -0.00137
Al1 -0.00007 0.00109 -0.00165
Al2 0.00014 -0.00055 0.00248
Al3 -0.00063 0.00095 0.00255
Al4 0.00019 -0.00075 0.00085
Al5 0.00060 0.00021 -0.00060
Al6 -0.00005 -0.00080 -0.00185
Al7 -0.00013 0.00096 0.00120
Al8 0.00037 0.00154 0.00258
Al9 -0.00039 -0.00040 0.00067
Al10 0.00019 0.00094 -0.00036
Te1 -0.00047 0.00047 0.00009
Te2 0.00316 -0.00140 -0.00253
Te3 -0.00045 0.00243 -0.00310
Te4 0.00062 0.00074 0.00216
Te5 0.00094 0.00199 -0.00248
Te6 0.00273 0.00705 0.01299
Te7 0.00028 0.00077 -0.00153
Te8 0.00193 -0.00324 0.00466
Te9 0.00007 -0.00107 0.00283
Te10 0.00051 0.00259 -0.00201
Te11 -0.00116 0.00392 -0.00194
Te12 0.00003 -0.00056 -0.00053
Te13 0.00060 0.00080 -0.00050
Te14 -0.00135 -0.00295 -0.00113
Te15 -0.00548 0.01559 -0.06322
Te16 0.00396 0.00847 0.00761
Te17 0.00007 -0.00290 0.00084
Te18 -0.00154 0.00131 0.00054
Te19 0.00021 0.00032 -0.00091
Te20 -0.00275 -0.00367 0.00370
Te21 -0.00070 0.00275 -0.00020
Te22 0.00212 0.02330 0.02791
Te23 -0.00107 0.00167 -0.00229
Te24 -0.00076 -0.00096 0.00051
Ta1 -0.00503 -0.04154 0.01371
Ta2 0.00930 -0.00040 -0.00481
Ta3 -0.01335 -0.00506 -0.00043
Ta4 0.00319 -0.00515 0.00769
Ta5 -0.00650 -0.00181 -0.00177
Ta6 0.01081 -0.00654 0.00099

Te15 moved by 0.00100 0.00197 -0.01484
N1 0.00302 -0.00257 -0.00344
N2 0.00003 0.00073 0.00172
N3 -0.00512 0.00067 -0.00127
N4 -0.00041 0.00079 0.00133
Al1 0.00032 -0.00101 0.00149
Al2 -0.00064 -0.00145 -0.00305
Al3 -0.00160 0.00063 -0.00161
Al4 -0.00015 -0.00122 -0.00109
Al5 -0.00020 0.00006 -0.00322
Al6 0.00006 -0.00098 0.00086
Al7 0.00077 -0.00287 -0.00101
Al8 0.00043 -0.00016 -0.00048
Al9 0.00035 -0.00162 -0.00079
Al10 0.00091 0.00054 -0.00251
Te1 0.00335 0.00142 0.00212
Te2 -0.00107 -0.00310 0.00294
Te3 0.00026 0.00146 0.00096
Te4 0.00100 -0.00003 0.00031
Te5 0.00010 -0.00451 0.00211
Te6 -0.00275 -0.00598 -0.01412
Te7 0.00048 0.00111 -0.00065
Te8 -0.00021 0.00017 0.00151
Te9 -0.00063 -0.00051 -0.00085
Te10 0.00042 -0.00035 -0.00272
Te11 -0.00080 0.00395 -0.00052
Te12 0.00014 -0.00024 0.00082
Te13 -0.00174 0.00082 0.00053
Te14 0.00116 -0.00348 0.00193
Te15 0.00264 -0.01545 0.05994
Te16 -0.00426 -0.01128 -0.00591
Te17 -0.00028 0.00093 -0.00003
Te18 -0.00138 0.00046 0.00125
Te19 0.00012 0.00084 -0.00026
Te20 0.00112 0.00036 -0.00032
Te21 -0.00012 -0.00244 0.00111
Te22 0.00003 -0.01955 -0.02683
Te23 -0.00111 0.00247 -0.00197
Te24 -0.00102 -0.00010 0.00225
Ta1 0.00364 0.04467 -0.01440
Ta2 -0.01042 0.00042 0.00410
Ta3 0.01360 0.00819 0.00368
Ta4 0.00148 0.00359 -0.00758
Ta5 0.00882 -0.00157 0.00355
Ta6 -0.01033 0.00616 0.00014

Te16 moved by 0.01500 -0.00002 0.00001
N1 0.00131 0.00071 -0.00058
N2 -0.00027 -0.00053 -0.00021
N3 -0.00200 -0.00094 -0.00121
N4 -0.00020 0.00043 0.00014
Al1 0.05808 -0.05062 0.01985
Al2 -0.00038 -0.00103 -0.00029
Al3 -0.00092 0.00076 0.00053
Al4 0.00000 -0.00096 -0.00027
Al5 0.00025 0.00018 -0.00210
Al6 0.05682 0.04676 -0.01769
Al7 0.00039 -0.00082 0.00000
Al8 0.00021 0.00091 0.00087
Al9 -0.00003 -0.00105 -0.00012
Al10 0.00050 0.00066 -0.00153
Te1 0.00188 0.00097 0.00070
Te2 0.00140 -0.00207 0.00025
Te3 0.00058 0.00049 -0.00147
Te4 0.02542 0.00028 0.00124
Te5 0.00282 -0.00305 -0.00014
Te6 0.00110 0.00431 -0.00228
Te7 0.00051 0.00134 -0.00146
Te8 0.00078 -0.00148 0.00298
Te9 0.00234 -0.00356 0.00147
Te10 0.00064 0.00132 -0.00235
Te11 -0.00095 0.00393 -0.00120
Te12 0.00011 -0.00033 0.00020
Te13 -0.00080 0.00095 0.00011
Te14 -0.00023 -0.00320 0.00039
Te15 -0.00066 0.00033 0.00300
Te16 -0.15273 -0.00325 -0.00148
Te17 0.00218 0.00280 -0.00098
Te18 -0.00086 -0.00001 0.00113
Te19 0.00010 0.00057 -0.00070
Te20 -0.00065 -0.00149 0.00198
Te21 0.00218 0.00530 0.00070
Te22 0.00051 0.00156 -0.00071
Te23 -0.00107 0.00211 -0.00212
Te24 -0.00089 -0.00057 0.00140
Ta1 -0.00008 0.00165 -0.00018
Ta2 -0.00253 -0.00068 -0.00077
Ta3 -0.00244 0.00109 0.00109
Ta4 0.00281 -0.00058 0.00020
Ta5 0.00250 -0.00245 0.00127
Ta6 0.00226 -0.00072 0.00032

Te16 moved by -0.01500 0.00002 -0.00001
N1 0.00058 0.00048 -0.00117
N2 -0.00014 -0.00051 -0.00042
N3 -0.00162 -0.00070 -0.00080
N4 -0.00034 0.00054 -0.00023
Al1 -0.05549 0.04808 -0.01908
Al2 -0.00012 -0.00094 -0.00019
Al3 -0.00131 0.00082 0.00052
Al4 0.00004 -0.00097 0.00003
Al5 0.00017 0.00010 -0.00167
Al6 -0.05932 -0.05122 0.01757
Al7 0.00023 -0.00103 0.00021
Al8 0.00059 0.00054 0.00124
Al9 -0.00001 -0.00091 -0.00002
Al10 0.00059 0.00083 -0.00131
Te1 0.00094 0.00086 0.00145
Te2 0.00076 -0.00243 0.00008
Te3 -0.00084 0.00336 -0.00067
Te4 -0.02378 0.00041 0.00128
Te5 -0.00179 0.00053 -0.00028
Te6 -0.00102 -0.00324 0.00149
Te7 0.00024 0.00054 -0.00073
Te8 0.00091 -0.00153 0.00314
Te9 -0.00290 0.00187 0.00048
Te10 0.00030 0.00095 -0.00242
Te11 -0.00101 0.00394 -0.00130
Te12 0.00006 -0.00049 0.00008
Te13 -0.00025 0.00059 -0.00015
Te14 0.00001 -0.00324 0.00037
Te15 -0.00191 0.00235 -0.00511
Te16 0.15275 0.00613 0.00142
Te17 -0.00237 -0.00485 0.00182
Te18 -0.00207 0.00182 0.00066
Te19 0.00023 0.00058 -0.00049
Te20 -0.00092 -0.00175 0.00130
Te21 -0.00299 -0.00494 0.00017
Te22 0.00127 0.00042 0.00065
Te23 -0.00111 0.00202 -0.00215
Te24 -0.00088 -0.00051 0.00135
Ta1 -0.00145 0.00051 -0.00027
Ta2 0.00166 0.00073 -0.00005
Ta3 0.00227 0.00191 0.00205
Ta4 0.00205 -0.00101 0.00007
Ta5 -0.00046 -0.00088 0.00040
Ta6 -0.00154 0.00025 0.00070

Te16 moved by -0.00111 0.01496 -0.00004
N1 0.00140 0.00154 -0.00128
N2 -0.00026 -0.00050 -0.00003
N3 -0.00202 0.00047 -0.00028
N4 -0.00018 0.00040 -0.00008
Al1 -0.04961 0.05318 -0.01811
Al2 -0.00053 -0.00150 -0.00048
Al3 -0.00098 0.00113 0.00036
Al4 -0.00003 -0.00117 -0.00016
Al5 0.00031 0.00035 -0.00195
Al6 0.04288 0.04450 -0.01424
Al7 0.00059 -0.00122 -0.00014
Al8 0.00020 0.00095 0.00115
Al9 0.00002 -0.00133 -0.00022
Al10 0.00039 0.00110 -0.00148
Te1 0.00189 0.00124 0.00056
Te2 0.00157 -0.00142 0.00059
Te3 -0.00053 0.00162 -0.00179
Te4 -0.00061 -0.00336 0.00271
Te5 -0.00276 0.00091 -0.00142
Te6 0.00382 0.00928 -0.00595
Te7 0.00071 0.00130 -0.00137
Te8 0.00080 -0.00136 0.00284
Te9 -0.00620 0.00436 -0.00032
Te10 0.00027 0.00142 -0.00281
Te11 -0.00102 0.00390 -0.00126
Te12 0.00019 -0.00015 0.00022
Te13 -0.00073 0.00099 0.00009
Te14 -0.00028 -0.00298 0.00038
Te15 -0.00414 -0.00557 0.00756
Te16 0.00607 -0.11545 0.03046
Te17 0.00294 0.00170 -0.00068
Te18 -0.00246 0.00147 0.00049
Te19 0.00021 0.00075 -0.00034
Te20 -0.00082 -0.00144 0.00175
Te21 0.00515 0.00761 0.00092
Te22 0.00278 0.00496 -0.00084
Te23 -0.00109 0.00205 -0.00217
Te24 -0.00095 -0.00042 0.00151
Ta1 -0.00107 -0.00023 0.00080
Ta2 -0.00069 -0.00137 -0.00032
Ta3 -0.00018 0.00093 0.00308
Ta4 0.00230 -0.00147 0.00058
Ta5 0.00099 -0.00293 0.00131
Ta6 0.00168 -0.00426 0.00037

Te16 moved by 0.00111 -0.01496 0.00004
N1 0.00050 -0.00034 -0.00049
N2 -0.00014 -0.00053 -0.00058
N3 -0.00163 -0.00208 -0.00171
N4 -0.00037 0.00057 0.00000
Al1 0.05244 -0.05449 0.01879
Al2 0.00004 -0.00048 -0.00001
Al3 -0.00126 0.00046 0.00067
Al4 0.00007 -0.00077 -0.00008
Al5 0.00011 -0.00007 -0.00184
Al6 -0.04473 -0.04706 0.01383
Al7 0.00004 -0.00062 0.00035
Al8 0.00061 0.00048 0.00097
Al9 -0.00006 -0.00065 0.00008
Al10 0.00069 0.00039 -0.00137
Te1 0.00095 0.00060 0.00161
Te2 0.00059 -0.00307 -0.00026
Te3 0.00032 0.00226 -0.00031
Te4 0.00220 0.00405 -0.00027
Te5 0.00379 -0.00342 0.00099
Te6 -0.00367 -0.00803 0.00502
Te7 0.00006 0.00057 -0.00083
Te8 0.00089 -0.00164 0.00327
Te9 0.00568 -0.00609 0.00221
Te10 0.00066 0.00083 -0.00196
Te11 -0.00095 0.00396 -0.00122
Te12 -0.00002 -0.00067 0.00006
Te13 -0.00033 0.00057 -0.00013
Te14 0.00005 -0.00345 0.00038
Te15 0.00141 0.00785 -0.00955
Te16 -0.00694 0.11522 -0.03000
Te17 -0.00314 -0.00370 0.00151
Te18 -0.00046 0.00032 0.00129
Te19 0.00012 0.00040 -0.00083
Te20 -0.00075 -0.00179 0.00155
Te21 -0.00602 -0.00727 -0.00009
Te22 -0.00089 -0.00280 0.00081
Te23 -0.00109 0.00208 -0.00209
Te24 -0.00082 -0.00066 0.00124
Ta1 -0.00046 0.00239 -0.00126
Ta2 -0.00023 0.00142 -0.00047
Ta3 0.00000 0.00207 0.00004
Ta4 0.00257 -0.00013 -0.00032
Ta5 0.00109 -0.00042 0.00035
Ta6 -0.00092 0.00375 0.00066

Te16 moved by -0.00100 -0.00197 0.01484
N1 0.00074 0.00021 -0.00120
N2 -0.00015 -0.00037 -0.00004
N3 -0.00168 -0.00133 -0.00046
N4 -0.00038 0.00065 0.00038
Al1 0.02108 -0.02107 0.01136
Al2 -0.00041 -0.00076 -0.00011
Al3 -0.00140 0.00063 -0.00003
Al4 0.00006 -0.00105 -0.00038
Al5 0.00016 0.00013 -0.00226
Al6 -0.02837 -0.02781 0.01146
Al7 0.00042 -0.00091 -0.00002
Al8 0.00062 0.00033 0.00077
Al9 -0.00003 -0.00107 -0.00027
Al10 0.00067 0.00052 -0.00162
Te1 0.00122 0.00089 0.00206
Te2 0.00113 -0.00218 0.00014
Te3 -0.00034 0.00228 -0.00034
Te4 -0.00057 0.00179 -0.00164
Te5 0.00462 -0.00444 -0.00007
Te6 -0.00153 -0.00337 0.00014
Te7 -0.00017 0.00012 0.00026
Te8 0.00063 -0.00151 0.00287
Te9 -0.00189 0.00014 -0.00005
Te10 0.00043 0.00069 -0.00199
Te11 -0.00100 0.00389 -0.00125
Te12 0.00011 -0.00052 0.00049
Te13 -0.00046 0.00073 0.00010
Te14 -0.00017 -0.00323 0.00029
Te15 0.00070 0.00670 0.00499
Te16 0.00944 0.04409 -0.03120
Te17 -0.00472 -0.00632 0.00267
Te18 -0.00109 0.00085 0.00078
Te19 0.00003 0.00061 -0.00069
Te20 -0.00066 -0.00176 0.00140
Te21 0.00098 0.00248 0.00020
Te22 0.00101 0.00137 -0.00056
Te23 -0.00105 0.00207 -0.00210
Te24 -0.00091 -0.00052 0.00152
Ta1 -0.00025 0.00386 0.00101
Ta2 -0.00092 0.00133 0.00116
Ta3 0.00053 0.00242 0.00242
Ta4 0.00214 -0.00044 -0.00108
Ta5 0.00123 0.00006 0.00017
Ta6 0.00020 -0.00019 0.00071

Te16 moved by 0.00100 0.00197 -0.01484
N1 0.00116 0.00098 -0.00056
N2 -0.00025 -0.00067 -0.00059
N3 -0.00194 -0.00031 -0.00154
N4 -0.00016 0.00032 -0.00047
Al1 -0.02076 0.02119 -0.01195
Al2 -0.00008 -0.00122 -0.00038
Al3 -0.00084 0.00095 0.00108
Al4 -0.00002 -0.00088 0.00013
Al5 0.00025 0.00014 -0.00151
Al6 0.02803 0.02583 -0.01288
Al7 0.00020 -0.00094 0.00023
Al8 0.00019 0.00111 0.00134
Al9 -0.00002 -0.00089 0.00013
Al10 0.00042 0.00097 -0.00123
Te1 0.00159 0.00094 0.00010
Te2 0.00103 -0.00231 0.00019
Te3 0.00013 0.00158 -0.00180
Te4 0.00217 -0.00107 0.00415
Te5 -0.00357 0.00190 -0.00035
Te6 0.00164 0.00449 -0.00092
Te7 0.00095 0.00179 -0.00251
Te8 0.00106 -0.00150 0.00325
Te9 0.00129 -0.00176 0.00199
Te10 0.00051 0.00157 -0.00277
Te11 -0.00097 0.00397 -0.00124
Te12 0.00006 -0.00030 -0.00021
Te13 -0.00058 0.00081 -0.00016
Te14 -0.00005 -0.00321 0.00047
Te15 -0.00325 -0.00390 -0.00703
Te16 -0.00942 -0.04655 0.03374
Te17 0.00448 0.00422 -0.00180
Te18 -0.00182 0.00092 0.00101
Te19 0.00030 0.00053 -0.00049
Te20 -0.00091 -0.00148 0.00188
Te21 -0.00175 -0.00203 0.00069
Te22 0.00079 0.00058 0.00048
Te23 -0.00113 0.00206 -0.00216
Te24 -0.00086 -0.00056 0.00123
Ta1 -0.00128 -0.00168 -0.00148
Ta2 0.00007 -0.00129 -0.00199
Ta3 -0.00070 0.00056 0.00073
Ta4 0.00271 -0.00116 0.00136
Ta5 0.00080 -0.00338 0.00149
Ta6 0.00055 -0.00031 0.00032

Te17 moved by 0.01500 -0.00002 0.00001
N1 0.00250 0.00425 0.00190
N2 -0.00017 -0.00032 -0.00049
N3 -0.00034 -0.00471 -0.00578
N4 -0.00037 0.00064 -0.00023
Al1 -0.00155 0.00007 -0.00022
Al2 -0.00009 -0.00106 -0.00015
Al3 -0.00150 0.00065 0.00061
Al4 -0.00008 -0.00103 0.00025
Al5 0.00027 0.00017 -0.00181
Al6 0.00375 -0.00016 -0.00194
Al7 0.00011 -0.00092 0.00024
Al8 0.00107 0.00052 0.00133
Al9 -0.00010 -0.00090 0.00050
Al10 0.00045 0.00079 -0.00135
Te1 0.00233 0.00265 -0.00244
Te2 0.00122 -0.00231 -0.00003
Te3 0.00006 0.00264 0.00011
Te4 0.00323 -0.00399 0.00484
Te5 0.01726 -0.00094 -0.00048
Te6 0.00088 0.00052 -0.00052
Te7 0.00037 0.00096 -0.00115
Te8 0.00078 -0.00173 0.00264
Te9 0.00037 -0.00095 0.00096
Te10 0.00044 0.00028 -0.00273
Te11 -0.00089 0.00393 -0.00137
Te12 0.00005 -0.00043 -0.00002
Te13 0.00026 -0.00059 0.00324
Te14 0.00003 -0.00321 0.00037
Te15 -0.00189 0.00122 -0.00093
Te16 0.00219 0.00205 -0.00317
Te17 -0.09700 -0.00359 0.00049
Te18 -0.00118 0.00094 0.00106
Te19 0.00019 0.00058 -0.00065
Te20 -0.00092 0.00153 0.00380
Te21 -0.00065 0.00003 0.00061
Te22 0.00781 0.00104 0.00015
Te23 -0.00102 0.00207 -0.00213
Te24 -0.00085 -0.00055 0.00116
Ta1 -0.00081 0.00082 0.00032
Ta2 0.03218 0.04336 -0.00331
Ta3 -0.00187 0.00182 0.00205
Ta4 0.00126 -0.00240 0.00015
Ta5 0.03267 -0.04424 0.00318
Ta6 -0.00047 0.00053 0.00092

Te17 moved by -0.01500 0.00002 -0.00001
N1 -0.00062 -0.00304 -0.00372
N2 -0.00023 -0.00073 -0.00014
N3 -0.00327 0.00302 0.00371
N4 -0.00017 0.00033 0.00013
Al1 0.00189 -0.00005 -0.00001
Al2 -0.00040 -0.00092 -0.00032
Al3 -0.00074 0.00094 0.00045
Al4 0.00012 -0.00090 -0.00049
Al5 0.00015 0.00011 -0.00196
Al6 -0.00387 -0.00185 0.00134
Al7 0.00051 -0.00092 -0.00002
Al8 -0.00026 0.00094 0.00079
Al9 0.00006 -0.00106 -0.00064
Al10 0.00063 0.00070 -0.00149
Te1 0.00048 -0.00084 0.00462
Te2 0.00095 -0.00218 0.00035
Te3 -0.00028 0.00118 -0.00224
Te4 -0.00163 0.00474 -0.00237
Te5 -0.01629 -0.00168 0.00007
Te6 -0.00081 0.00050 -0.00027
Te7 0.00039 0.00092 -0.00105
Te8 0.00091 -0.00128 0.00345
Te9 -0.00093 -0.00070 0.00098
Te10 0.00050 0.00197 -0.00196
Te11 -0.00108 0.00394 -0.00113
Te12 0.00012 -0.00039 0.00030
Te13 -0.00129 0.00211 -0.00328
Te14 -0.00026 -0.00322 0.00039
Te15 -0.00071 0.00140 -0.00118
Te16 -0.00236 -0.00436 0.00496
Te17 0.09681 0.00513 -0.00046
Te18 -0.00173 0.00081 0.00071
Te19 0.00014 0.00057 -0.00054
Te20 -0.00070 -0.00478 -0.00053
Te21 -0.00015 0.00038 0.00036
Te22 -0.00597 0.00097 -0.00024
Te23 -0.00116 0.00206 -0.00214
Te24 -0.00092 -0.00053 0.00158
Ta1 -0.00072 0.00133 -0.00080
Ta2 -0.03387 -0.04497 0.00268
Ta3 0.00171 0.00121 0.00114
Ta4 0.00358 0.00092 0.00015
Ta5 -0.02972 0.03923 -0.00132
Ta6 0.00120 -0.00099 0.00012

Te17 moved by -0.00111 0.01496 -0.00004
N1 0.00134 0.00298 0.00653
N2 -0.00020 -0.00035 -0.00104
N3 -0.00371 0.00228 0.00559
N4 -0.00024 0.00055 -0.00047
Al1 -0.00038 0.00241 -0.00068
Al2 -0.00018 -0.00123 -0.00010
Al3 -0.00105 0.00041 0.00103
Al4 -0.00007 -0.00096 0.00027
Al5 0.00033 0.00024 -0.00151
Al6 0.00024 0.00170 -0.01721
Al7 0.00030 -0.00097 0.00030
Al8 0.00042 0.00046 0.00137
Al9 -0.00006 -0.00047 0.00050
Al10 0.00041 0.00093 -0.00110
Te1 0.00270 0.00156 -0.00151
Te2 0.00098 -0.00236 0.00044
Te3 -0.00119 -0.00083 -0.00315
Te4 -0.00226 0.00521 -0.00228
Te5 0.00009 -0.00435 0.00080
Te6 -0.00001 0.00024 0.00005
Te7 0.00037 0.00089 -0.00114
Te8 0.00100 -0.00141 0.00245
Te9 -0.00006 -0.00107 0.00107
Te10 0.00068 0.00325 -0.00166
Te11 -0.00097 0.00395 -0.00127
Te12 0.00007 -0.00045 -0.00005
Te13 -0.00221 0.00210 -0.00266
Te14 -0.00008 -0.00330 0.00056
Te15 -0.00175 -0.00085 -0.00329
Te16 0.00360 0.00158 -0.00351
Te17 0.00227 -0.16507 0.03814
Te18 -0.00141 0.00073 0.00008
Te19 0.00019 0.00060 -0.00056
Te20 0.00253 0.00611 0.00737
Te21 -0.00012 -0.00009 -0.00068
Te22 0.00026 0.00181 0.00179
Te23 -0.00109 0.00201 -0.00219
Te24 -0.00087 -0.00056 0.00117
Ta1 -0.00140 0.00157 0.00049
Ta2 0.03237 0.06469 -0.01437
Ta3 0.00040 0.00268 -0.00071
Ta4 0.00284 0.00794 0.00388
Ta5 -0.03385 0.06480 -0.01094
Ta6 -0.00026 0.00066 -0.00181

Te17 moved by 0.00111 -0.01496 0.00004
N1 0.00054 -0.00183 -0.00848
N2 -0.00020 -0.00069 0.00040
N3 0.00012 -0.00395 -0.00779
N4 -0.00031 0.00043 0.00038
Al1 0.00072 -0.00238 0.00050
Al2 -0.00031 -0.00076 -0.00038
Al3 -0.00120 0.00116 0.00001
Al4 0.00011 -0.00098 -0.00051
Al5 0.00009 0.00004 -0.00226
Al6 -0.00034 -0.00352 0.01620
Al7 0.00032 -0.00088 -0.00008
Al8 0.00039 0.00096 0.00075
Al9 0.00000 -0.00149 -0.00061
Al10 0.00067 0.00056 -0.00174
Te1 0.00010 0.00029 0.00368
Te2 0.00119 -0.00213 -0.00011
Te3 0.00096 0.00474 0.00098
Te4 0.00379 -0.00443 0.00467
Te5 0.00095 0.00192 -0.00125
Te6 0.00011 0.00084 -0.00086
Te7 0.00040 0.00099 -0.00105
Te8 0.00069 -0.00159 0.00364
Te9 -0.00052 -0.00057 0.00086
Te10 0.00025 -0.00105 -0.00308
Te11 -0.00100 0.00391 -0.00122
Te12 0.00010 -0.00036 0.00033
Te13 0.00119 -0.00056 0.00263
Te14 -0.00015 -0.00313 0.00020
Te15 -0.00086 0.00345 0.00123
Te16 -0.00371 -0.00389 0.00522
Te17 -0.00297 0.16912 -0.03837
Te18 -0.00152 0.00103 0.00173
Te19 0.00014 0.00055 -0.00062
Te20 -0.00403 -0.00923 -0.00397
Te21 -0.00069 0.00052 0.00163
Te22 0.00158 0.00014 -0.00185
Te23 -0.00108 0.00212 -0.00207
Te24 -0.00090 -0.00052 0.00158
Ta1 -0.00012 0.00062 -0.00095
Ta2 -0.03518 -0.06741 0.01423
Ta3 -0.00060 0.00028 0.00391
Ta4 0.00200 -0.00976 -0.00370
Ta5 0.03821 -0.07137 0.01329
Ta6 0.00105 -0.00117 0.00289

Te17 moved by -0.00100 -0.00197 0.01484
N1 0.00087 0.00242 -0.00217
N2 -0.00014 -0.00027 -0.00040
N3 -0.00191 0.00273 0.00001
N4 -0.00031 0.00072 -0.00022
Al1 0.00065 -0.00124 0.00044
Al2 -0.00030 -0.00089 -0.00006
Al3 -0.00103 0.00044 0.00091
Al4 0.00011 -0.00107 0.00004
Al5 0.00009 0.00004 -0.00195
Al6 -0.00209 -0.02373 0.08077
Al7 0.00033 -0.00092 0.00019
Al8 0.00027 -0.00024 0.00133
Al9 -0.00023 -0.00102 0.00058
Al10 0.00067 0.00042 -0.00153
Te1 -0.00346 -0.00197 0.01044
Te2 0.00136 -0.00200 0.00000
Te3 0.00032 0.00191 -0.00006
Te4 0.00232 -0.00168 0.00314
Te5 -0.00040 -0.00043 -0.00144
Te6 -0.00048 0.00011 -0.00112
Te7 0.00039 0.00104 -0.00106
Te8 0.00123 -0.00115 0.00296
Te9 -0.00040 -0.00104 0.00097
Te10 0.00027 -0.00049 -0.00293
Te11 -0.00115 0.00403 -0.00151
Te12 0.00003 -0.00040 -0.00001
Te13 0.00448 -0.00228 0.00697
Te14 -0.00044 -0.00293 0.00021
Te15 -0.00119 0.00265 -0.00019
Te16 -0.00210 -0.00293 0.00375
Te17 0.00758 0.05790 -0.12290
Te18 -0.00144 0.00077 0.00052
Te19 0.00013 0.00060 -0.00066
Te20 0.00113 0.00280 0.00336
Te21 -0.00073 0.00267 0.00487
Te22 -0.00017 0.00256 -0.00135
Te23 -0.00102 0.00216 -0.00199
Te24 -0.00087 -0.00054 0.00125
Ta1 -0.00003 0.00036 -0.00338
Ta2 -0.00990 -0.02322 0.00788
Ta3 -0.00067 0.00067 0.00367
Ta4 0.00230 0.00089 -0.00108
Ta5 0.00388 -0.01516 0.00988
Ta6 0.00206 -0.00228 0.00186

Te17 moved by 0.00100 0.00197 -0.01484
N1 0.00099 -0.00126 0.00039
N2 -0.00026 -0.00080 -0.00024
N3 -0.00165 -0.00443 -0.00203
N4 -0.00023 0.00023 0.00011
Al1 -0.00031 0.00125 -0.00064
Al2 -0.00019 -0.00108 -0.00042
Al3 -0.00119 0.00115 0.00022
Al4 -0.00007 -0.00085 -0.00029
Al5 0.00033 0.00024 -0.00180
Al6 0.00206 0.02372 -0.08674
Al7 0.00029 -0.00092 0.00003
Al8 0.00052 0.00173 0.00080
Al9 0.00020 -0.00092 -0.00074
Al10 0.00041 0.00108 -0.00130
Te1 0.00616 0.00372 -0.00810
Te2 0.00080 -0.00250 0.00033
Te3 -0.00054 0.00193 -0.00209
Te4 -0.00075 0.00246 -0.00070
Te5 0.00144 -0.00205 0.00102
Te6 0.00057 0.00092 0.00032
Te7 0.00037 0.00083 -0.00114
Te8 0.00046 -0.00185 0.00317
Te9 -0.00017 -0.00061 0.00098
Te10 0.00067 0.00275 -0.00182
Te11 -0.00082 0.00384 -0.00100
Te12 0.00014 -0.00043 0.00029
Te13 -0.00541 0.00376 -0.00690
Te14 0.00022 -0.00352 0.00055
Te15 -0.00141 -0.00007 -0.00192
Te16 0.00198 0.00065 -0.00199
Te17 -0.00778 -0.06207 0.12905
Te18 -0.00148 0.00097 0.00126
Te19 0.00020 0.00054 -0.00053
Te20 -0.00268 -0.00599 -0.00007
Te21 -0.00006 -0.00236 -0.00409
Te22 0.00198 -0.00055 0.00130
Te23 -0.00115 0.00196 -0.00228
Te24 -0.00090 -0.00054 0.00150
Ta1 -0.00149 0.00181 0.00283
Ta2 0.00906 0.02333 -0.00895
Ta3 0.00049 0.00239 -0.00051
Ta4 0.00256 -0.00244 0.00138
Ta5 -0.00203 0.01211 -0.00840
Ta6 -0.00135 0.00185 -0.00083

Te18 moved by 0.01500 -0.00002 0.00001
N1 -0.00134 0.00218 -0.00172
N2 -0.00015 -0.00056 -0.00058
N3 -0.00399 -0.00277 -0.00053
N4 -0.00033 0.00050 -0.00020
Al1 0.00086 0.00027 -0.00067
Al2 0.00051 -0.00118 -0.00027
Al3 -0.00095 0.00085 0.00060
Al4 0.00004 -0.00102 0.00003
Al5 -0.00015 0.00033 -0.00171
Al6 -0.00075 -0.00070 -0.00093
Al7 -0.00080 -0.00141 0.00025
Al8 0.00024 0.00068 0.00113
Al9 -0.00006 -0.00107 0.00005
Al10 0.00087 0.00077 -0.00136
Te1 0.00125 0.00086 0.00101
Te2 0.00243 -0.00390 0.00215
Te3 -0.00217 0.00301 -0.00411
Te4 0.00276 0.00583 0.00034
Te5 0.00068 -0.00137 -0.00029
Te6 0.02132 -0.00042 0.00022
Te7 0.00006 0.00100 -0.00105
Te8 0.00078 -0.00148 0.00296
Te9 0.00626 -0.00109 0.00132
Te10 -0.00093 0.00184 -0.00164
Te11 -0.00102 0.00385 -0.00130
Te12 0.00004 -0.00038 0.00012
Te13 -0.00080 0.00096 0.00011
Te14 0.00136 -0.00119 -0.00180
Te15 -0.00063 0.00174 -0.00099
Te16 0.00053 -0.00214 0.00119
Te17 0.00018 -0.00094 0.00045
Te18 -0.10955 -0.01651 0.00678
Te19 -0.00024 0.00098 -0.00010
Te20 -0.00068 -0.00169 0.00157
Te21 0.00031 -0.00036 0.00025
Te22 0.00066 0.00150 0.00006
Te23 -0.00115 0.00208 -0.00212
Te24 -0.00070 -0.00044 0.00131
Ta1 0.00001 -0.00034 -0.00023
Ta2 -0.00255 0.00009 -0.00002
Ta3 0.03881 -0.04592 0.00306
Ta4 0.00899 -0.00114 -0.00493
Ta5 -0.00123 -0.00269 0.00226
Ta6 0.04121 0.06140 -0.00068

Te18 moved by -0.01500 0.00002 -0.00001
N1 0.00330 -0.00093 0.00002
N2 -0.00025 -0.00048 -0.00005
N3 0.00034 0.00123 -0.00142
N4 -0.00021 0.00047 0.00012
Al1 -0.00053 -0.00027 0.00051
Al2 -0.00099 -0.00082 -0.00022
Al3 -0.00129 0.00073 0.00043
Al4 0.00000 -0.00092 -0.00028
Al5 0.00055 -0.00006 -0.00207
Al6 0.00065 -0.00116 -0.00001
Al7 0.00141 -0.00047 -0.00004
Al8 0.00056 0.00076 0.00099
Al9 0.00002 -0.00091 -0.00019
Al10 0.00022 0.00072 -0.00148
Te1 0.00156 0.00097 0.00116
Te2 -0.00025 -0.00056 -0.00183
Te3 0.00198 0.00083 0.00195
Te4 -0.00114 -0.00517 0.00214
Te5 0.00036 -0.00114 -0.00017
Te6 -0.02119 0.00149 -0.00112
Te7 0.00071 0.00088 -0.00114
Te8 0.00091 -0.00153 0.00316
Te9 -0.00686 -0.00052 0.00064
Te10 0.00188 0.00043 -0.00316
Te11 -0.00094 0.00401 -0.00119
Te12 0.00013 -0.00043 0.00016
Te13 -0.00025 0.00059 -0.00016
Te14 -0.00160 -0.00522 0.00257
Te15 -0.00197 0.00091 -0.00103
Te16 -0.00067 -0.00023 0.00062
Te17 -0.00038 -0.00109 0.00036
Te18 0.10681 0.01413 -0.00541
Te19 0.00058 0.00018 -0.00106
Te20 -0.00090 -0.00155 0.00171
Te21 -0.00111 0.00076 0.00055
Te22 0.00115 0.00049 -0.00014
Te23 -0.00103 0.00205 -0.00215
Te24 -0.00107 -0.00063 0.00144
Ta1 -0.00154 0.00241 -0.00014
Ta2 0.00164 -0.00004 -0.00080
Ta3 -0.04042 0.05112 0.00045
Ta4 -0.00408 -0.00062 0.00486
Ta5 0.00328 -0.00069 -0.00059
Ta6 -0.03940 -0.05973 0.00199

Te18 moved by -0.00111 0.01496 -0.00004
N1 0.00113 0.00067 0.00437
N2 0.00009 -0.00045 -0.00077
N3 -0.00218 0.00024 0.00509
N4 -0.00058 0.00060 -0.00076
Al1 -0.00016 0.00067 -0.00127
Al2 0.00005 -0.00230 -0.00082
Al3 -0.00117 0.00101 0.00058
Al4 0.00005 -0.00150 0.00000
Al5 -0.00099 0.00047 -0.00153
Al6 -0.00024 -0.00066 -0.00056
Al7 -0.00007 -0.00303 -0.00210
Al8 0.00041 0.00080 0.00134
Al9 -0.00003 -0.00152 0.00000
Al10 0.00173 0.00109 -0.00096
Te1 0.00149 0.00092 0.00106
Te2 0.00021 -0.00079 -0.00127
Te3 0.00169 0.00404 -0.00738
Te4 0.00720 0.01111 -0.00307
Te5 0.00077 -0.00065 0.00010
Te6 0.00032 -0.00246 -0.00020
Te7 0.00042 0.00102 -0.00132
Te8 0.00069 -0.00146 0.00318
Te9 -0.00012 0.00026 0.00045
Te10 0.00072 -0.00019 -0.00079
Te11 -0.00096 0.00395 -0.00131
Te12 0.00003 -0.00006 0.00031
Te13 -0.00057 0.00073 -0.00010
Te14 0.00061 -0.00201 -0.00069
Te15 -0.00159 0.00038 -0.00074
Te16 -0.00102 -0.00061 0.00085
Te17 -0.00006 -0.00116 0.00028
Te18 -0.00881 -0.21515 -0.05279
Te19 0.00062 0.00170 0.00160
Te20 -0.00059 -0.00151 0.00181
Te21 -0.00072 0.00253 0.00072
Te22 0.00105 0.00072 0.00092
Te23 -0.00107 0.00223 -0.00224
Te24 -0.00085 -0.00009 0.00162
Ta1 -0.00165 0.00202 0.00208
Ta2 0.00034 -0.00031 -0.00256
Ta3 -0.04686 0.08353 0.01431
Ta4 0.00019 0.02011 0.02807
Ta5 0.00206 -0.00032 -0.00103
Ta6 0.04843 0.09545 0.01551

Te18 moved by 0.00111 -0.01496 0.00004
N1 0.00080 0.00051 -0.00605
N2 -0.00049 -0.00058 0.00015
N3 -0.00145 -0.00185 -0.00700
N4 0.00003 0.00038 0.00068
Al1 0.00052 -0.00069 0.00112
Al2 -0.00055 0.00027 0.00033
Al3 -0.00107 0.00057 0.00045
Al4 -0.00001 -0.00044 -0.00026
Al5 0.00141 -0.00020 -0.00225
Al6 0.00012 -0.00117 -0.00037
Al7 0.00071 0.00114 0.00234
Al8 0.00040 0.00064 0.00077
Al9 -0.00001 -0.00046 -0.00015
Al10 -0.00065 0.00039 -0.00189
Te1 0.00133 0.00091 0.00110
Te2 0.00199 -0.00370 0.00164
Te3 -0.00188 -0.00010 0.00523
Te4 -0.00583 -0.01072 0.00562
Te5 0.00025 -0.00187 -0.00053
Te6 -0.00023 0.00352 -0.00063
Te7 0.00034 0.00087 -0.00087
Te8 0.00100 -0.00155 0.00293
Te9 -0.00047 -0.00183 0.00145
Te10 0.00022 0.00240 -0.00393
Te11 -0.00101 0.00391 -0.00117
Te12 0.00014 -0.00074 -0.00002
Te13 -0.00048 0.00081 0.00005
Te14 -0.00088 -0.00441 0.00150
Te15 -0.00103 0.00220 -0.00133
Te16 0.00089 -0.00176 0.00094
Te17 -0.00014 -0.00086 0.00052
Te18 0.00611 0.21010 0.05202
Te19 -0.00029 -0.00055 -0.00277
Te20 -0.00099 -0.00173 0.00148
Te21 -0.00009 -0.00201 0.00015
Te22 0.00077 0.00126 -0.00098
Te23 -0.00110 0.00191 -0.00203
Te24 -0.00092 -0.00098 0.00113
Ta1 0.00010 0.00013 -0.00247
Ta2 -0.00118 0.00038 0.00170
Ta3 0.04368 -0.07725 -0.01032
Ta4 0.00463 -0.02147 -0.02736
Ta5 -0.00003 -0.00301 0.00266
Ta6 -0.04468 -0.09234 -0.01363

Te18 moved by -0.00100 -0.00197 0.01484
N1 0.00076 0.00281 0.00187
N2 -0.00005 -0.00090 -0.00108
N3 -0.00135 0.00213 0.00274
N4 -0.00032 0.00014 -0.00063
Al1 0.00024 0.00004 0.00115
Al2 -0.00055 -0.00183 0.00007
Al3 -0.00113 0.00098 0.00085
Al4 0.00026 -0.00091 0.00018
Al5 -0.00063 0.00079 -0.00079
Al6 0.00022 -0.00091 -0.00053
Al7 0.00073 -0.00257 0.00350
Al8 0.00042 0.00093 0.00125
Al9 -0.00027 -0.00094 0.00029
Al10 0.00103 0.00156 -0.00015
Te1 0.00130 0.00065 0.00094
Te2 0.00413 -0.00623 0.00469
Te3 -0.00278 -0.00115 0.01153
Te4 -0.00207 -0.00516 0.00070
Te5 0.00025 -0.00132 -0.00026
Te6 -0.00242 0.00072 0.00019
Te7 0.00053 0.00091 -0.00159
Te8 0.00087 -0.00154 0.00286
Te9 0.00003 -0.00268 0.00121
Te10 0.00011 0.00042 -0.00123
Te11 -0.00072 0.00368 -0.00143
Te12 0.00011 -0.00031 -0.00008
Te13 -0.00032 0.00035 -0.00035
Te14 -0.00412 -0.00807 0.00628
Te15 -0.00056 0.00083 -0.00146
Te16 0.00023 -0.00155 0.00073
Te17 0.00005 -0.00180 -0.00006
Te18 0.01401 -0.02213 -0.10807
Te19 0.00131 0.00476 0.00513
Te20 -0.00097 -0.00177 0.00149
Te21 -0.00045 -0.00134 0.00079
Te22 0.00100 0.00081 0.00003
Te23 -0.00123 0.00192 -0.00225
Te24 -0.00095 -0.00057 0.00088
Ta1 -0.00073 0.00413 -0.00440
Ta2 -0.00196 0.00256 0.00065
Ta3 -0.00398 0.00921 0.00550
Ta4 -0.00011 0.02327 0.06292
Ta5 0.00230 0.00131 0.00145
Ta6 -0.00220 -0.00118 0.00449

Te18 moved by 0.00100 0.00197 -0.01484
N1 0.00112 -0.00162 -0.00369
N2 -0.00035 -0.00014 0.00046
N3 -0.00220 -0.00376 -0.00476
N4 -0.00024 0.00084 0.00054
Al1 0.00007 -0.00006 -0.00131
Al2 0.00007 -0.00017 -0.00058
Al3 -0.00112 0.00060 0.00018
Al4 -0.00021 -0.00103 -0.00043
Al5 0.00104 -0.00052 -0.00300
Al6 -0.00030 -0.00095 -0.00042
Al7 -0.00012 0.00073 -0.00339
Al8 0.00039 0.00052 0.00086
Al9 0.00023 -0.00103 -0.00043
Al10 0.00007 -0.00008 -0.00271
Te1 0.00152 0.00118 0.00123
Te2 -0.00204 0.00179 -0.00442
Te3 0.00244 0.00487 -0.01317
Te4 0.00369 0.00593 0.00171
Te5 0.00078 -0.00117 -0.00018
Te6 0.00249 0.00036 -0.00101
Te7 0.00023 0.00097 -0.00060
Te8 0.00082 -0.00146 0.00325
Te9 -0.00059 0.00103 0.00071
Te10 0.00082 0.00184 -0.00348
Te11 -0.00124 0.00418 -0.00105
Te12 0.00006 -0.00050 0.00036
Te13 -0.00073 0.00119 0.00030
Te14 0.00398 0.00172 -0.00561
Te15 -0.00204 0.00175 -0.00062
Te16 -0.00040 -0.00079 0.00106
Te17 -0.00024 -0.00022 0.00085
Te18 -0.01661 0.02323 0.10697
Te19 -0.00102 -0.00378 -0.00652
Te20 -0.00061 -0.00147 0.00180
Te21 -0.00035 0.00173 0.00007
Te22 0.00082 0.00119 -0.00010
Te23 -0.00095 0.00221 -0.00201
Te24 -0.00082 -0.00051 0.00186
Ta1 -0.00080 -0.00192 0.00397
Ta2 0.00103 -0.00248 -0.00142
Ta3 0.00416 -0.00660 -0.00249
Ta4 0.00484 -0.02309 -0.05953
Ta5 -0.00025 -0.00464 0.00025
Ta6 0.00255 0.00014 -0.00349

Te19 moved by 0.01500 -0.00002 0.00001
N1 0.00108 0.00068 -0.00113
N2 0.00251 -0.00164 -0.00628
N3 -0.00183 -0.00083 -0.00076
N4 0.00274 0.00103 0.00813
Al1 0.00030 -0.00001 -0.00015
Al2 -0.00181 -0.00124 -0.00003
Al3 -0.00061 0.00311 0.00130
Al4 0.00024 0.00175 -0.00082
Al5 0.05067 -0.00981 -0.03980
Al6 -0.00016 -0.00091 -0.00046
Al7 0.00962 0.00187 0.00041
Al8 0.00086 -0.00094 -0.00068
Al9 -0.00030 -0.00334 0.00079
Al10 0.02595 0.00877 0.02195
Te1 0.00125 0.00093 0.00110
Te2 0.00274 -0.00631 -0.00052
Te3 -0.00009 0.00200 -0.00121
Te4 0.00088 0.00011 0.00109
Te5 0.00047 -0.00122 -0.00023
Te6 0.00003 0.00061 -0.00036
Te7 0.02807 0.00051 -0.00179
Te8 0.00069 -0.00190 0.00372
Te9 -0.00028 -0.00080 0.00106
Te10 0.00042 0.00107 -0.00229
Te11 0.00122 0.00215 -0.00169
Te12 0.00048 -0.00040 0.00003
Te13 -0.00029 0.00070 -0.00002
Te14 0.00173 0.00040 0.00064
Te15 -0.00130 0.00130 -0.00100
Te16 -0.00014 -0.00113 0.00076
Te17 -0.00008 -0.00098 0.00037
Te18 -0.00188 0.00131 0.00207
Te19 -0.12367 0.00197 0.01307
Te20 -0.00081 -0.00134 0.00124
Te21 -0.00034 0.00023 0.00046
Te22 0.00089 0.00096 -0.00003
Te23 0.00075 0.00173 -0.00239
Te24 -0.00234 -0.00040 0.00124
Ta1 -0.00068 0.00115 -0.00030
Ta2 -0.00041 -0.00007 -0.00043
Ta3 -0.00015 0.00158 0.00249
Ta4 0.00220 -0.00042 0.00031
Ta5 0.00109 -0.00165 0.00081
Ta6 0.00030 -0.00058 -0.00072

Te19 moved by -0.01500 0.00002 -0.00001
N1 0.00082 0.00051 -0.00064
N2 -0.00291 0.00057 0.00560
N3 -0.00178 -0.00081 -0.00124
N4 -0.00327 -0.00008 -0.00823
Al1 0.00005 0.00003 -0.00002
Al2 0.00131 -0.00076 -0.00046
Al3 -0.00163 -0.00154 -0.00026
Al4 -0.00021 -0.00368 0.00059
Al5 -0.04782 0.00938 0.03393
Al6 0.00006 -0.00093 -0.00051
Al7 -0.00900 -0.00398 -0.00017
Al8 -0.00004 0.00237 0.00278
Al9 0.00027 0.00137 -0.00093
Al10 -0.02633 -0.00796 -0.02618
Te1 0.00157 0.00090 0.00106
Te2 -0.00056 0.00183 0.00086
Te3 -0.00014 0.00183 -0.00094
Te4 0.00071 0.00060 0.00140
Te5 0.00056 -0.00128 -0.00021
Te6 0.00007 0.00045 -0.00045
Te7 -0.02737 0.00139 -0.00039
Te8 0.00100 -0.00110 0.00239
Te9 -0.00029 -0.00085 0.00088
Te10 0.00052 0.00120 -0.00248
Te11 -0.00318 0.00568 -0.00080
Te12 -0.00031 -0.00041 0.00024
Te13 -0.00075 0.00084 -0.00003
Te14 -0.00194 -0.00681 0.00014
Te15 -0.00131 0.00129 -0.00109
Te16 -0.00002 -0.00122 0.00103
Te17 -0.00012 -0.00104 0.00044
Te18 -0.00105 0.00045 -0.00034
Te19 0.12309 0.00094 -0.01074
Te20 -0.00076 -0.00190 0.00204
Te21 -0.00046 0.00018 0.00042
Te22 0.00092 0.00103 -0.00004
Te23 -0.00296 0.00238 -0.00188
Te24 0.00056 -0.00070 0.00153
Ta1 -0.00085 0.00103 -0.00014
Ta2 -0.00047 0.00014 -0.00039
Ta3 -0.00002 0.00143 0.00067
Ta4 0.00266 -0.00119 -0.00005
Ta5 0.00095 -0.00168 0.00085
Ta6 0.00045 0.00010 0.00174

Te19 moved by -0.00111 0.01496 -0.00004
N1 0.00099 0.00066 -0.00052
N2 -0.00095 -0.00473 0.00241
N3 -0.00189 -0.00076 -0.00078
N4 0.00067 -0.00407 0.00249
Al1 0.00021 -0.00034 -0.00027
Al2 -0.00018 0.00091 0.00062
Al3 -0.00106 0.00128 -0.00222
Al4 0.00202 0.00217 0.00017
Al5 -0.01106 0.01214 0.00934
Al6 -0.00010 -0.00111 -0.00048
Al7 0.00300 0.05306 -0.01687
Al8 0.00028 0.00055 -0.00049
Al9 -0.00172 0.00215 -0.00026
Al10 0.00205 0.01382 0.00272
Te1 0.00166 0.00116 0.00221
Te2 -0.00156 0.00259 0.00064
Te3 0.00003 0.00242 -0.00110
Te4 0.00092 0.00037 0.00079
Te5 0.00057 -0.00131 0.00002
Te6 0.00009 0.00068 -0.00038
Te7 -0.00134 -0.00192 -0.00136
Te8 0.00078 -0.00188 0.00345
Te9 -0.00024 -0.00059 0.00158
Te10 0.00049 0.00097 -0.00216
Te11 -0.00586 0.00719 0.00069
Te12 0.00009 -0.00122 -0.00005
Te13 -0.00078 0.00091 0.00069
Te14 0.00184 -0.00047 0.00055
Te15 -0.00135 0.00129 -0.00132
Te16 -0.00009 -0.00100 0.00097
Te17 -0.00010 -0.00099 0.00044
Te18 -0.00103 0.00201 0.00530
Te19 0.00953 -0.08888 -0.00664
Te20 -0.00076 -0.00187 0.00186
Te21 -0.00042 0.00008 0.00065
Te22 0.00098 0.00109 0.00001
Te23 0.00242 0.00212 0.00001
Te24 -0.00057 0.00179 -0.00269
Ta1 -0.00076 0.00120 -0.00031
Ta2 -0.00019 -0.00048 -0.00112
Ta3 -0.00004 0.00136 0.00043
Ta4 0.00256 0.00027 0.00104
Ta5 0.00077 -0.00201 0.00035
Ta6 0.00009 -0.00061 -0.00041

Te19 moved by 0.00111 -0.01496 0.00004
N1 0.00091 0.00053 -0.00123
N2 0.00050 0.00371 -0.00296
N3 -0.00174 -0.00087 -0.00122
N4 -0.00117 0.00504 -0.00246
Al1 0.00013 0.00035 0.00010
Al2 -0.00031 -0.00286 -0.00111
Al3 -0.00119 0.00026 0.00326
Al4 -0.00197 -0.00406 -0.00041
Al5 0.01154 -0.01165 -0.01316
Al6 -0.00001 -0.00073 -0.00048
Al7 -0.00204 -0.05131 0.01604
Al8 0.00054 0.00086 0.00258
Al9 0.00167 -0.00407 0.00011
Al10 -0.00108 -0.01227 -0.00561
Te1 0.00116 0.00068 -0.00004
Te2 0.00368 -0.00700 -0.00028
Te3 -0.00025 0.00143 -0.00104
Te4 0.00068 0.00034 0.00168
Te5 0.00046 -0.00119 -0.00047
Te6 0.00001 0.00039 -0.00042
Te7 0.00211 0.00373 -0.00085
Te8 0.00091 -0.00114 0.00267
Te9 -0.00034 -0.00105 0.00036
Te10 0.00045 0.00129 -0.00259
Te11 0.00393 0.00062 -0.00321
Te12 0.00008 0.00039 0.00033
Te13 -0.00027 0.00064 -0.00073
Te14 -0.00203 -0.00592 0.00023
Te15 -0.00126 0.00130 -0.00077
Te16 -0.00008 -0.00134 0.00083
Te17 -0.00010 -0.00104 0.00037
Te18 -0.00188 -0.00025 -0.00346
Te19 -0.00954 0.08610 0.00645
Te20 -0.00081 -0.00138 0.00143
Te21 -0.00038 0.00033 0.00024
Te22 0.00083 0.00091 -0.00008
Te23 -0.00459 0.00198 -0.00429
Te24 -0.00118 -0.00284 0.00537
Ta1 -0.00077 0.00098 -0.00013
Ta2 -0.00068 0.00054 0.00029
Ta3 -0.00013 0.00165 0.00270
Ta4 0.00230 -0.00183 -0.00076
Ta5 0.00127 -0.00133 0.00131
Ta6 0.00064 0.00011 0.00141

Te19 moved by -0.00100 -0.00197 0.01484
N1 0.00104 0.00051 -0.00068
N2 -0.00637 0.00197 0.00663
N3 -0.00187 -0.00081 -0.00089
N4 0.00554 0.00245 0.00764
Al1 0.00013 -0.00028 -0.00028
Al2 -0.00020 -0.00188 0.00142
Al3 -0.00208 -0.00310 0.00071
Al4 -0.00111 0.00038 -0.00040
Al5 -0.03457 0.00745 0.03277
Al6 0.00002 -0.00110 -0.00062
Al7 -0.00082 -0.02594 0.01540
Al8 0.00138 -0.00150 -0.00039
Al9 0.00129 0.00123 -0.00108
Al10 0.01993 0.00560 0.02431
Te1 0.00132 0.00129 0.00113
Te2 0.00008 0.00010 -0.00011
Te3 -0.00006 0.00215 -0.00070
Te4 0.00090 0.00094 0.00138
Te5 0.00053 -0.00120 -0.00021
Te6 0.00009 0.00053 -0.00059
Te7 -0.00141 0.00145 -0.00584
Te8 0.00091 -0.00172 0.00371
Te9 -0.00022 -0.00074 0.00121
Te10 0.00045 0.00140 -0.00192
Te11 -0.00196 0.00466 -0.00225
Te12 0.00010 -0.00061 -0.00043
Te13 -0.00048 0.00156 0.00051
Te14 0.00073 -0.00119 0.00001
Te15 -0.00136 0.00120 -0.00135
Te16 -0.00018 -0.00096 0.00082
Te17 -0.00016 -0.00099 0.00034
Te18 -0.00101 0.00295 0.00642
Te19 0.01983 0.00634 -0.09238
Te20 -0.00117 -0.00178 0.00191
Te21 -0.00043 0.00026 0.00033
Te22 0.00098 0.00122 0.00016
Te23 -0.00107 0.00276 -0.00260
Te24 -0.00110 -0.00484 0.00517
Ta1 -0.00083 0.00127 -0.00053
Ta2 -0.00020 -0.00023 -0.00055
Ta3 -0.00013 0.00138 0.00035
Ta4 0.00246 0.00020 0.00130
Ta5 0.00090 -0.00190 0.00063
Ta6 0.00016 -0.00047 -0.00047

Te19 moved by 0.00100 0.00197 -0.01484
N1 0.00086 0.00068 -0.00108
N2 0.00605 -0.00302 -0.00734
N3 -0.00176 -0.00083 -0.00111
N4 -0.00615 -0.00149 -0.00778
Al1 0.00021 0.00029 0.00011
Al2 -0.00029 -0.00011 -0.00192
Al3 -0.00015 0.00467 0.00031
Al4 0.00113 -0.00229 0.00011
Al5 0.03630 -0.00761 -0.03687
Al6 -0.00012 -0.00074 -0.00035
Al7 0.00146 0.02438 -0.01493
Al8 -0.00058 0.00294 0.00247
Al9 -0.00132 -0.00319 0.00092
Al10 -0.01951 -0.00444 -0.02723
Te1 0.00150 0.00055 0.00104
Te2 0.00209 -0.00462 0.00044
Te3 -0.00016 0.00170 -0.00142
Te4 0.00070 -0.00022 0.00111
Te5 0.00050 -0.00130 -0.00024
Te6 0.00002 0.00053 -0.00021
Te7 0.00219 0.00044 0.00355
Te8 0.00079 -0.00129 0.00241
Te9 -0.00035 -0.00091 0.00073
Te10 0.00048 0.00087 -0.00283
Te11 -0.00005 0.00322 -0.00024
Te12 0.00007 -0.00020 0.00071
Te13 -0.00057 -0.00002 -0.00056
Te14 -0.00096 -0.00526 0.00075
Te15 -0.00125 0.00140 -0.00073
Te16 0.00002 -0.00138 0.00098
Te17 -0.00004 -0.00103 0.00047
Te18 -0.00190 -0.00113 -0.00455
Te19 -0.02018 -0.00487 0.09160
Te20 -0.00041 -0.00145 0.00137
Te21 -0.00037 0.00015 0.00055
Te22 0.00084 0.00078 -0.00023
Te23 -0.00108 0.00138 -0.00166
Te24 -0.00067 0.00384 -0.00250
Ta1 -0.00070 0.00091 0.00009
Ta2 -0.00066 0.00028 -0.00027
Ta3 -0.00004 0.00162 0.00278
Ta4 0.00240 -0.00175 -0.00101
Ta5 0.00114 -0.00144 0.00104
Ta6 0.00058 -0.00003 0.00148

Te20 moved by 0.01500 -0.00002 0.00001
N1 0.00143 0.00066 -0.00058
N2 -0.00171 0.00182 -0.00501
N3 -0.00156 -0.00012 -0.00074
N4 -0.00035 0.00208 -0.00199
Al1 0.00036 0.00030 -0.00038
Al2 0.00023 -0.00093 -0.00023
Al3 -0.00118 -0.00153 0.00031
Al4 0.00191 -0.00011 0.00396
Al5 -0.00008 -0.00002 -0.00084
Al6 -0.00030 -0.00054 -0.00037
Al7 0.00105 -0.00138 0.00176
Al8 0.00150 -0.00327 0.00197
Al9 0.01177 -0.00115 -0.00996
Al10 0.00042 0.00060 -0.00102
Te1 0.00194 0.00120 0.00189
Te2 0.00130 -0.00231 -0.00025
Te3 0.00317 0.00297 -0.00060
Te4 0.00104 0.00077 0.00162
Te5 0.00059 -0.00109 -0.00003
Te6 0.00029 0.00044 -0.00024
Te7 0.00020 0.00077 -0.00138
Te8 0.09732 -0.01310 0.01138
Te9 -0.00035 -0.00090 0.00098
Te10 0.00168 -0.00122 -0.00240
Te11 -0.00105 0.00436 -0.00130
Te12 0.00120 0.00035 0.00185
Te13 -0.00046 0.00226 0.00037
Te14 -0.00003 -0.00326 0.00005
Te15 -0.00090 0.00277 -0.00278
Te16 0.00005 -0.00120 0.00103
Te17 -0.00019 0.00228 0.00276
Te18 -0.00135 0.00108 0.00075
Te19 0.00014 0.00059 -0.00097
Te20 -0.12068 0.00816 0.00371
Te21 -0.00031 0.00027 0.00038
Te22 0.00164 0.00151 0.00007
Te23 -0.00093 0.00210 -0.00209
Te24 0.00123 -0.00146 -0.00278
Ta1 -0.00062 0.00041 -0.00028
Ta2 -0.00126 -0.00130 -0.00053
Ta3 0.00018 0.00142 0.00160
Ta4 0.00129 -0.00149 -0.00066
Ta5 0.00125 -0.00233 0.00016
Ta6 0.00012 -0.00047 0.00083

Te20 moved by -0.01500 0.00002 -0.00001
N1 0.00047 0.00053 -0.00119
N2 0.00136 -0.00285 0.00435
N3 -0.00206 -0.00152 -0.00126
N4 -0.00024 -0.00113 0.00196
Al1 -0.00002 -0.00029 0.00021
Al2 -0.00072 -0.00107 -0.00023
Al3 -0.00109 0.00309 0.00072
Al4 -0.00171 -0.00186 -0.00427
Al5 0.00050 0.00030 -0.00292
Al6 0.00020 -0.00130 -0.00059
Al7 -0.00043 -0.00046 -0.00159
Al8 -0.00057 0.00479 0.00007
Al9 -0.01179 -0.00081 0.00982
Al10 0.00066 0.00090 -0.00184
Te1 0.00091 0.00057 0.00028
Te2 0.00086 -0.00218 0.00058
Te3 -0.00344 0.00083 -0.00154
Te4 0.00054 -0.00009 0.00083
Te5 0.00044 -0.00139 -0.00039
Te6 -0.00019 0.00063 -0.00056
Te7 0.00056 0.00111 -0.00082
Te8 -0.08959 0.00896 -0.00473
Te9 -0.00022 -0.00075 0.00095
Te10 -0.00075 0.00353 -0.00236
Te11 -0.00092 0.00350 -0.00119
Te12 -0.00106 -0.00116 -0.00166
Te13 -0.00060 -0.00070 -0.00043
Te14 -0.00020 -0.00318 0.00072
Te15 -0.00172 -0.00019 0.00068
Te16 -0.00022 -0.00115 0.00076
Te17 0.00004 -0.00429 -0.00194
Te18 -0.00157 0.00067 0.00104
Te19 0.00020 0.00055 -0.00021
Te20 0.11282 -0.01037 -0.00088
Te21 -0.00049 0.00014 0.00051
Te22 0.00019 0.00049 -0.00014
Te23 -0.00125 0.00203 -0.00217
Te24 -0.00302 0.00042 0.00565
Ta1 -0.00090 0.00179 -0.00017
Ta2 0.00037 0.00140 -0.00024
Ta3 -0.00036 0.00160 0.00156
Ta4 0.00359 -0.00009 0.00095
Ta5 0.00080 -0.00100 0.00151
Ta6 0.00063 -0.00001 0.00020

Te20 moved by -0.00111 0.01496 -0.00004
N1 0.00122 0.00057 -0.00005
N2 0.00180 0.00015 -0.00777
N3 -0.00198 -0.00099 -0.00010
N4 0.00011 -0.00096 0.00036
Al1 0.00007 0.00010 0.00007
Al2 0.00076 -0.00009 -0.00192
Al3 -0.00127 -0.00130 0.00192
Al4 0.00060 0.00028 -0.00196
Al5 0.00065 0.00035 -0.00130
Al6 0.00006 -0.00106 -0.00035
Al7 0.00015 -0.00014 -0.00107
Al8 -0.00285 0.00224 0.00098
Al9 -0.00268 0.00445 -0.00195
Al10 0.00064 0.00093 -0.00159
Te1 0.00066 0.00158 0.00062
Te2 0.00121 -0.00227 0.00170
Te3 -0.00141 0.00220 -0.00195
Te4 0.00080 0.00016 0.00064
Te5 0.00041 -0.00125 -0.00022
Te6 -0.00014 0.00066 -0.00038
Te7 0.00019 0.00060 -0.00107
Te8 -0.01668 0.00243 0.00182
Te9 -0.00026 -0.00076 0.00100
Te10 -0.00135 0.00317 -0.00292
Te11 -0.00108 0.00410 -0.00144
Te12 0.00085 -0.00084 0.00591
Te13 -0.00136 0.00123 0.00050
Te14 -0.00017 -0.00319 0.00116
Te15 0.00035 0.00217 -0.00273
Te16 0.00003 -0.00099 0.00078
Te17 0.00302 0.00660 0.00586
Te18 -0.00154 0.00097 0.00076
Te19 0.00045 0.00035 -0.00074
Te20 0.01716 -0.02493 0.00382
Te21 -0.00049 0.00045 0.00043
Te22 0.00188 0.00169 -0.00007
Te23 -0.00117 0.00193 -0.00216
Te24 -0.00089 -0.00055 0.00402
Ta1 -0.00116 0.00169 -0.00024
Ta2 -0.00239 0.00030 -0.00121
Ta3 0.00023 0.00166 0.00029
Ta4 0.00212 0.00053 0.00094
Ta5 0.00286 -0.00372 -0.00012
Ta6 0.00060 -0.00053 -0.00028

Te20 moved by 0.00111 -0.01496 0.00004
N1 0.00069 0.00063 -0.00170
N2 -0.00222 -0.00117 0.00710
N3 -0.00164 -0.00064 -0.00192
N4 -0.00066 0.00191 -0.00042
Al1 0.00029 -0.00007 -0.00026
Al2 -0.00125 -0.00190 0.00145
Al3 -0.00095 0.00286 -0.00088
Al4 -0.00056 -0.00224 0.00166
Al5 -0.00024 -0.00007 -0.00245
Al6 -0.00018 -0.00075 -0.00063
Al7 0.00047 -0.00170 0.00127
Al8 0.00366 -0.00076 0.00114
Al9 0.00265 -0.00631 0.00144
Al10 0.00044 0.00057 -0.00125
Te1 0.00217 0.00025 0.00154
Te2 0.00095 -0.00222 -0.00136
Te3 0.00120 0.00166 -0.00024
Te4 0.00077 0.00052 0.00178
Te5 0.00061 -0.00124 -0.00022
Te6 0.00024 0.00041 -0.00042
Te7 0.00057 0.00127 -0.00113
Te8 0.01828 -0.00517 0.00421
Te9 -0.00032 -0.00089 0.00094
Te10 0.00227 -0.00086 -0.00186
Te11 -0.00088 0.00376 -0.00105
Te12 -0.00069 0.00001 -0.00563
Te13 0.00034 0.00023 -0.00056
Te14 -0.00006 -0.00325 -0.00040
Te15 -0.00293 0.00039 0.00060
Te16 -0.00020 -0.00136 0.00102
Te17 -0.00329 -0.00871 -0.00516
Te18 -0.00138 0.00079 0.00102
Te19 -0.00011 0.00080 -0.00044
Te20 -0.01854 0.02143 0.00013
Te21 -0.00031 -0.00004 0.00046
Te22 -0.00005 0.00033 -0.00001
Te23 -0.00101 0.00219 -0.00210
Te24 -0.00090 -0.00053 -0.00124
Ta1 -0.00037 0.00051 -0.00020
Ta2 0.00146 -0.00023 0.00040
Ta3 -0.00041 0.00133 0.00285
Ta4 0.00268 -0.00215 -0.00064
Ta5 -0.00077 0.00036 0.00185
Ta6 0.00017 0.00004 0.00130

Te20 moved by -0.00100 -0.00197 0.01484
N1 0.00086 0.00076 -0.00025
N2 -0.00352 -0.00623 0.01105
N3 -0.00148 -0.00091 -0.00046
N4 -0.00074 0.00080 -0.00248
Al1 0.00039 0.00039 -0.00079
Al2 0.00115 0.00003 -0.00268
Al3 -0.00081 0.00483 0.00223
Al4 0.00200 -0.00019 0.00457
Al5 -0.00007 0.00022 -0.00373
Al6 -0.00035 -0.00072 -0.00075
Al7 0.00024 -0.00125 0.00049
Al8 0.00218 -0.00144 0.00362
Al9 -0.00967 -0.00740 0.07584
Al10 0.00004 0.00084 -0.00091
Te1 0.00102 0.00076 0.00036
Te2 0.00143 -0.00218 0.00174
Te3 0.00260 0.00053 -0.00093
Te4 0.00050 0.00077 0.00131
Te5 0.00054 -0.00172 -0.00058
Te6 0.00021 0.00085 -0.00097
Te7 0.00045 0.00091 -0.00066
Te8 -0.00704 -0.00042 0.00635
Te9 -0.00045 -0.00080 0.00099
Te10 0.00079 0.00103 -0.00272
Te11 -0.00069 0.00323 -0.00113
Te12 0.00335 0.00242 0.01074
Te13 0.00058 0.00027 -0.00061
Te14 -0.00021 -0.00318 0.00073
Te15 -0.00287 -0.00071 0.00095
Te16 0.00023 -0.00108 0.00070
Te17 0.00164 0.00351 0.00214
Te18 -0.00152 0.00101 0.00078
Te19 -0.00026 0.00079 -0.00027
Te20 0.00885 0.00242 -0.10704
Te21 -0.00040 0.00034 0.00031
Te22 0.00036 0.00119 0.00019
Te23 -0.00105 0.00208 -0.00227
Te24 -0.00077 0.00048 0.00087
Ta1 -0.00075 0.00114 0.00045
Ta2 -0.00040 -0.00076 0.00037
Ta3 0.00027 0.00129 0.00035
Ta4 0.00103 -0.00128 0.00076
Ta5 0.00169 -0.00199 0.00137
Ta6 0.00066 -0.00060 -0.00001

Te20 moved by 0.00100 0.00197 -0.01484
N1 0.00105 0.00043 -0.00151
N2 0.00305 0.00517 -0.01155
N3 -0.00215 -0.00074 -0.00155
N4 0.00020 0.00017 0.00242
Al1 -0.00007 -0.00038 0.00064
Al2 -0.00164 -0.00201 0.00220
Al3 -0.00143 -0.00327 -0.00118
Al4 -0.00196 -0.00179 -0.00488
Al5 0.00049 0.00004 -0.00001
Al6 0.00026 -0.00112 -0.00021
Al7 0.00040 -0.00061 -0.00024
Al8 -0.00138 0.00292 -0.00153
Al9 0.00842 0.00531 -0.07128
Al10 0.00104 0.00065 -0.00194
Te1 0.00179 0.00107 0.00181
Te2 0.00073 -0.00231 -0.00143
Te3 -0.00286 0.00328 -0.00107
Te4 0.00112 -0.00007 0.00116
Te5 0.00049 -0.00077 0.00014
Te6 -0.00011 0.00022 0.00019
Te7 0.00031 0.00097 -0.00154
Te8 0.00848 -0.00251 -0.00019
Te9 -0.00012 -0.00085 0.00095
Te10 0.00015 0.00124 -0.00203
Te11 -0.00127 0.00464 -0.00136
Te12 -0.00310 -0.00312 -0.01030
Te13 -0.00163 0.00125 0.00057
Te14 -0.00001 -0.00326 0.00003
Te15 0.00028 0.00331 -0.00312
Te16 -0.00040 -0.00128 0.00109
Te17 -0.00184 -0.00554 -0.00131
Te18 -0.00139 0.00075 0.00100
Te19 0.00060 0.00037 -0.00090
Te20 -0.00905 -0.00573 0.10524
Te21 -0.00039 0.00008 0.00058
Te22 0.00147 0.00084 -0.00025
Te23 -0.00113 0.00205 -0.00199
Te24 -0.00098 -0.00152 0.00183
Ta1 -0.00078 0.00106 -0.00091
Ta2 -0.00047 0.00082 -0.00119
Ta3 -0.00044 0.00173 0.00281
Ta4 0.00386 -0.00024 -0.00053
Ta5 0.00035 -0.00133 0.00029
Ta6 0.00007 0.00013 0.00104

Te21 moved by 0.01500 -0.00002 0.00001
N1 0.00177 0.00212 -0.00487
N2 -0.00022 -0.00050 -0.00020
N3 -0.00080 -0.00283 0.00329
N4 -0.00027 0.00049 -0.00002
Al1 -0.00070 -0.00023 -0.00015
Al2 0.00028 -0.00089 -0.00028
Al3 -0.00111 0.00079 0.00039
Al4 -0.00003 -0.00096 -0.00013
Al5 0.00022 0.00016 -0.00197
Al6 0.00284 -0.00071 0.00036
Al7 -0.00039 -0.00083 0.00016
Al8 0.00044 0.00067 0.00102
Al9 -0.00002 -0.00103 -0.00006
Al10 0.00051 0.00074 -0.00143
Te1 0.00147 0.00094 0.00114
Te2 0.00361 0.00130 0.00377
Te3 0.00103 0.00230 0.00025
Te4 0.00125 -0.00389 -0.00171
Te5 0.00076 -0.00113 -0.00013
Te6 0.00935 0.00013 0.00016
Te7 0.00049 0.00091 -0.00111
Te8 0.00081 -0.00146 0.00302
Te9 0.01698 0.00035 0.00133
Te10 0.00043 0.00056 -0.00233
Te11 -0.00096 0.00401 -0.00144
Te12 0.00014 -0.00044 0.00015
Te13 -0.00078 0.00089 0.00015
Te14 0.00229 -0.00661 -0.00273
Te15 -0.00213 0.00035 -0.00152
Te16 0.00250 0.00464 0.00321
Te17 -0.00035 -0.00075 0.00005
Te18 -0.00075 0.00062 0.00085
Te19 0.00022 0.00056 -0.00062
Te20 -0.00070 -0.00170 0.00163
Te21 -0.08679 0.00312 -0.00244
Te22 0.00113 0.00168 -0.00001
Te23 -0.00119 0.00200 -0.00215
Te24 -0.00072 -0.00053 0.00139
Ta1 -0.00041 0.00006 0.00007
Ta2 -0.00135 -0.00116 -0.00096
Ta3 0.02156 0.03110 -0.00930
Ta4 0.00005 -0.00208 -0.00002
Ta5 0.00147 -0.00148 0.00077
Ta6 0.02808 -0.03127 0.01240

Te21 moved by -0.01500 0.00002 -0.00001
N1 0.00015 -0.00089 0.00316
N2 -0.00018 -0.00053 -0.00042
N3 -0.00284 0.00122 -0.00522
N4 -0.00027 0.00048 -0.00006
Al1 0.00106 0.00025 0.00002
Al2 -0.00077 -0.00111 -0.00023
Al3 -0.00113 0.00079 0.00064
Al4 0.00007 -0.00098 -0.00012
Al5 0.00020 0.00011 -0.00181
Al6 -0.00296 -0.00143 -0.00155
Al7 0.00101 -0.00103 0.00004
Al8 0.00036 0.00078 0.00109
Al9 -0.00002 -0.00094 -0.00008
Al10 0.00058 0.00076 -0.00142
Te1 0.00135 0.00090 0.00103
Te2 -0.00144 -0.00582 -0.00346
Te3 -0.00125 0.00157 -0.00237
Te4 0.00035 0.00461 0.00416
Te5 0.00027 -0.00137 -0.00032
Te6 -0.00922 0.00093 -0.00095
Te7 0.00028 0.00096 -0.00109
Te8 0.00088 -0.00155 0.00309
Te9 -0.01765 -0.00206 0.00059
Te10 0.00051 0.00170 -0.00245
Te11 -0.00101 0.00386 -0.00105
Te12 0.00003 -0.00037 0.00014
Te13 -0.00027 0.00066 -0.00020
Te14 -0.00250 0.00014 0.00348
Te15 -0.00048 0.00226 -0.00056
Te16 -0.00267 -0.00694 -0.00143
Te17 0.00015 -0.00128 0.00070
Te18 -0.00218 0.00115 0.00093
Te19 0.00011 0.00059 -0.00056
Te20 -0.00087 -0.00154 0.00165
Te21 0.08584 0.00049 0.00266
Te22 0.00069 0.00033 -0.00005
Te23 -0.00099 0.00213 -0.00211
Te24 -0.00105 -0.00054 0.00137
Ta1 -0.00111 0.00209 -0.00046
Ta2 0.00045 0.00118 0.00013
Ta3 -0.02247 -0.02939 0.01282
Ta4 0.00481 0.00046 0.00025
Ta5 0.00058 -0.00189 0.00088
Ta6 -0.02639 0.02928 -0.01087

Te21 moved by -0.00111 0.01496 -0.00004
N1 0.00137 -0.00003 -0.00510
N2 -0.00016 -0.00037 -0.00010
N3 -0.00308 -0.00082 -0.00585
N4 -0.00031 0.00067 0.00016
Al1 -0.00044 0.00196 0.00009
Al2 -0.00002 -0.00012 0.00015
Al3 -0.00109 0.00064 0.00039
Al4 0.00019 -0.00120 -0.00025
Al5 -0.00010 -0.00012 -0.00207
Al6 -0.00139 0.03051 0.03825
Al7 0.00024 -0.00062 0.00015
Al8 0.00038 0.00047 0.00100
Al9 -0.00013 -0.00118 -0.00035
Al10 0.00084 0.00049 -0.00167
Te1 0.00105 0.00079 0.00118
Te2 0.00585 0.00167 0.00522
Te3 -0.00178 0.00078 -0.00295
Te4 0.00027 0.00611 0.00551
Te5 0.00061 -0.00162 -0.00034
Te6 0.00057 0.00128 -0.00181
Te7 0.00037 0.00132 -0.00056
Te8 0.00081 -0.00144 0.00297
Te9 -0.00184 -0.00377 0.00053
Te10 0.00068 0.00231 -0.00266
Te11 -0.00096 0.00411 -0.00135
Te12 0.00004 -0.00025 0.00067
Te13 -0.00021 0.00070 -0.00005
Te14 -0.00502 0.00094 0.00544
Te15 -0.00186 -0.00114 0.00122
Te16 0.00486 0.00629 0.00441
Te17 -0.00026 -0.00133 0.00287
Te18 -0.00207 0.00307 -0.00039
Te19 0.00019 0.00046 -0.00055
Te20 -0.00073 -0.00137 0.00181
Te21 0.00688 -0.16905 -0.01653
Te22 0.00087 0.00065 -0.00091
Te23 -0.00107 0.00226 -0.00193
Te24 -0.00091 -0.00058 0.00154
Ta1 -0.00238 0.00110 -0.00141
Ta2 0.00129 0.00256 0.00112
Ta3 0.02098 0.05531 -0.01291
Ta4 0.00250 0.00133 -0.00394
Ta5 0.00005 0.00048 0.00220
Ta6 -0.02509 0.05676 -0.01320

Te21 moved by 0.00111 -0.01496 0.00004
N1 0.00051 0.00124 0.00346
N2 -0.00025 -0.00067 -0.00052
N3 -0.00051 -0.00078 0.00397
N4 -0.00024 0.00031 -0.00025
Al1 0.00080 -0.00195 -0.00026
Al2 -0.00047 -0.00189 -0.00065
Al3 -0.00115 0.00094 0.00066
Al4 -0.00015 -0.00074 0.00001
Al5 0.00052 0.00040 -0.00170
Al6 0.00132 -0.03105 -0.03728
Al7 0.00038 -0.00124 0.00005
Al8 0.00042 0.00098 0.00112
Al9 0.00009 -0.00079 0.00021
Al10 0.00024 0.00100 -0.00118
Te1 0.00177 0.00105 0.00097
Te2 -0.00374 -0.00618 -0.00494
Te3 0.00153 0.00308 0.00080
Te4 0.00130 -0.00528 -0.00297
Te5 0.00041 -0.00087 -0.00011
Te6 -0.00045 -0.00027 0.00101
Te7 0.00039 0.00055 -0.00164
Te8 0.00088 -0.00157 0.00315
Te9 0.00127 0.00217 0.00139
Te10 0.00026 -0.00004 -0.00209
Te11 -0.00101 0.00376 -0.00114
Te12 0.00013 -0.00056 -0.00039
Te13 -0.00085 0.00084 0.00000
Te14 0.00488 -0.00741 -0.00475
Te15 -0.00075 0.00370 -0.00335
Te16 -0.00498 -0.00851 -0.00256
Te17 0.00007 -0.00067 -0.00212
Te18 -0.00084 -0.00142 0.00218
Te19 0.00015 0.00070 -0.00063
Te20 -0.00084 -0.00188 0.00147
Te21 -0.00820 0.17271 0.01362
Te22 0.00094 0.00137 0.00085
Te23 -0.00111 0.00187 -0.00233
Te24 -0.00086 -0.00050 0.00121
Ta1 0.00087 0.00109 0.00103
Ta2 -0.00219 -0.00255 -0.00198
Ta3 -0.02264 -0.05441 0.01681
Ta4 0.00234 -0.00293 0.00427
Ta5 0.00203 -0.00386 -0.00057
Ta6 0.02774 -0.05971 0.01512

Te21 moved by -0.00100 -0.00197 0.01484
N1 0.00079 -0.00029 0.00303
N2 -0.00010 -0.00029 -0.00027
N3 -0.00059 -0.00332 0.00514
N4 -0.00035 0.00072 0.00004
Al1 0.00033 -0.00023 -0.00028
Al2 -0.00026 -0.00009 0.00073
Al3 -0.00120 0.00068 0.00039
Al4 0.00029 -0.00132 -0.00024
Al5 -0.00008 -0.00006 -0.00211
Al6 0.00017 0.03942 0.04583
Al7 0.00032 -0.00080 0.00017
Al8 0.00045 0.00044 0.00099
Al9 -0.00031 -0.00131 -0.00012
Al10 0.00079 0.00055 -0.00167
Te1 0.00128 0.00081 0.00152
Te2 0.00611 0.00268 0.00435
Te3 0.00071 0.00251 -0.00080
Te4 0.00018 0.00029 0.00080
Te5 0.00055 -0.00117 -0.00010
Te6 -0.00127 -0.00081 -0.00052
Te7 0.00047 0.00169 -0.00068
Te8 0.00085 -0.00146 0.00307
Te9 -0.00188 0.00002 0.00115
Te10 0.00030 0.00070 -0.00260
Te11 -0.00105 0.00404 -0.00093
Te12 0.00009 -0.00018 0.00074
Te13 -0.00022 0.00047 0.00030
Te14 -0.00477 0.00155 0.00439
Te15 -0.00076 0.00175 -0.00193
Te16 -0.00067 -0.00208 0.00011
Te17 0.00006 -0.00212 0.00446
Te18 -0.00158 0.00088 0.00144
Te19 0.00018 0.00080 -0.00068
Te20 -0.00087 -0.00167 0.00147
Te21 0.00280 0.00667 -0.09371
Te22 0.00094 0.00082 -0.00065
Te23 -0.00119 0.00228 -0.00214
Te24 -0.00088 -0.00061 0.00131
Ta1 -0.00100 0.00059 -0.00292
Ta2 0.00140 0.00124 -0.00030
Ta3 -0.01578 -0.02676 0.01594
Ta4 0.00248 -0.00605 0.00346
Ta5 -0.00103 0.00037 -0.00037
Ta6 0.01430 -0.02134 0.01218

Te21 moved by 0.00100 0.00197 -0.01484
N1 0.00107 0.00144 -0.00467
N2 -0.00030 -0.00076 -0.00036
N3 -0.00298 0.00160 -0.00699
N4 -0.00019 0.00024 -0.00013
Al1 0.00001 0.00026 0.00011
Al2 -0.00023 -0.00191 -0.00125
Al3 -0.00104 0.00091 0.00066
Al4 -0.00025 -0.00061 0.00001
Al5 0.00050 0.00035 -0.00165
Al6 -0.00025 -0.03951 -0.04596
Al7 0.00030 -0.00105 0.00004
Al8 0.00036 0.00101 0.00113
Al9 0.00027 -0.00065 -0.00001
Al10 0.00028 0.00094 -0.00116
Te1 0.00155 0.00102 0.00065
Te2 -0.00402 -0.00725 -0.00406
Te3 -0.00093 0.00135 -0.00134
Te4 0.00144 0.00039 0.00168
Te5 0.00048 -0.00133 -0.00035
Te6 0.00134 0.00182 -0.00028
Te7 0.00029 0.00017 -0.00152
Te8 0.00084 -0.00155 0.00304
Te9 0.00131 -0.00165 0.00077
Te10 0.00063 0.00156 -0.00217
Te11 -0.00091 0.00383 -0.00158
Te12 0.00008 -0.00064 -0.00048
Te13 -0.00083 0.00107 -0.00035
Te14 0.00462 -0.00808 -0.00368
Te15 -0.00184 0.00083 -0.00017
Te16 0.00050 -0.00028 0.00170
Te17 -0.00026 0.00008 -0.00359
Te18 -0.00133 0.00089 0.00032
Te19 0.00016 0.00035 -0.00050
Te20 -0.00071 -0.00158 0.00181
Te21 -0.00349 -0.00730 0.09416
Te22 0.00087 0.00118 0.00057
Te23 -0.00099 0.00184 -0.00212
Te24 -0.00088 -0.00047 0.00144
Ta1 -0.00053 0.00157 0.00250
Ta2 -0.00227 -0.00120 -0.00052
Ta3 0.01538 0.02952 -0.01309
Ta4 0.00237 0.00435 -0.00311
Ta5 0.00308 -0.00369 0.00202
Ta6 -0.01348 0.02094 -0.01149

Te22 moved by 0.01500 -0.00002 0.00001
N1 0.00216 -0.00086 -0.00538
N2 -0.00045 -0.00029 -0.00009
N3 -0.00177 0.00018 0.00319
N4 0.00004 0.00048 0.00030
Al1 0.00117 -0.00025 0.00042
Al2 -0.00039 -0.00111 -0.00067
Al3 0.00103 0.00038 -0.00036
Al4 -0.00013 -0.00103 -0.00026
Al5 0.00016 0.00009 -0.00207
Al6 -0.00106 -0.00103 0.00001
Al7 0.00053 -0.00114 -0.00006
Al8 -0.00148 0.00044 0.00052
Al9 0.00022 -0.00082 -0.00005
Al10 0.00056 0.00072 -0.00158
Te1 0.00219 0.00279 0.00311
Te2 0.00069 -0.00258 0.00061
Te3 -0.00101 0.00347 0.00050
Te4 0.00063 -0.00012 0.00073
Te5 0.00065 -0.00122 -0.00046
Te6 -0.00437 0.00100 -0.00062
Te7 0.00040 0.00095 -0.00103
Te8 0.00097 -0.00208 0.00343
Te9 -0.00068 -0.00074 0.00083
Te10 0.01783 0.00112 -0.00308
Te11 -0.00099 0.00399 -0.00106
Te12 0.00014 -0.00036 0.00032
Te13 0.00032 -0.00264 -0.00316
Te14 -0.00022 -0.00312 0.00057
Te15 0.00664 0.00341 0.00079
Te16 -0.00047 0.00064 0.00122
Te17 0.00679 -0.00103 -0.00024
Te18 -0.00170 0.00100 0.00099
Te19 0.00015 0.00064 -0.00051
Te20 -0.00006 -0.00061 0.00127
Te21 -0.00018 0.00018 0.00049
Te22 -0.07519 -0.00111 -0.00179
Te23 -0.00111 0.00211 -0.00209
Te24 -0.00093 -0.00042 0.00140
Ta1 0.00040 0.00171 0.00029
Ta2 0.02100 0.00740 -0.01235
Ta3 0.00044 0.00287 0.00384
Ta4 0.00294 -0.00048 0.00032
Ta5 0.02364 -0.00987 0.01399
Ta6 0.00051 -0.00264 -0.00222

Te22 moved by -0.01500 0.00002 -0.00001
N1 -0.00026 0.00206 0.00353
N2 0.00005 -0.00078 -0.00056
N3 -0.00182 -0.00180 -0.00522
N4 -0.00058 0.00047 -0.00040
Al1 -0.00084 0.00025 -0.00055
Al2 -0.00010 -0.00088 0.00018
Al3 -0.00330 0.00120 0.00145
Al4 0.00017 -0.00089 0.00001
Al5 0.00026 0.00019 -0.00168
Al6 0.00096 -0.00083 -0.00094
Al7 0.00009 -0.00070 0.00027
Al8 0.00230 0.00103 0.00159
Al9 -0.00026 -0.00112 -0.00008
Al10 0.00053 0.00077 -0.00125
Te1 0.00060 -0.00097 -0.00097
Te2 0.00147 -0.00192 -0.00028
Te3 0.00075 0.00036 -0.00268
Te4 0.00099 0.00085 0.00176
Te5 0.00038 -0.00136 0.00000
Te6 0.00448 0.00002 -0.00012
Te7 0.00036 0.00092 -0.00117
Te8 0.00072 -0.00093 0.00268
Te9 0.00011 -0.00092 0.00111
Te10 -0.01695 0.00120 -0.00168
Te11 -0.00097 0.00388 -0.00144
Te12 0.00003 -0.00046 -0.00004
Te13 -0.00130 0.00415 0.00305
Te14 0.00000 -0.00332 0.00020
Te15 -0.00925 -0.00061 -0.00292
Te16 0.00029 -0.00298 0.00056
Te17 -0.00700 -0.00073 0.00105
Te18 -0.00121 0.00076 0.00081
Te19 0.00019 0.00050 -0.00067
Te20 -0.00151 -0.00265 0.00202
Te21 -0.00062 0.00022 0.00040
Te22 0.07717 0.00123 0.00291
Te23 -0.00107 0.00201 -0.00218
Te24 -0.00084 -0.00066 0.00134
Ta1 -0.00195 0.00035 -0.00021
Ta2 -0.02048 -0.00660 0.01081
Ta3 -0.00051 0.00019 -0.00069
Ta4 0.00190 -0.00112 -0.00011
Ta5 -0.02312 0.00743 -0.01316
Ta6 0.00013 0.00220 0.00325

Te22 moved by -0.00111 0.01496 -0.00004
N1 0.00334 -0.00113 -0.00525
N2 -0.00014 0.00039 0.00147
N3 -0.00398 -0.00200 -0.00727
N4 -0.00028 -0.00011 0.00081
Al1 0.00163 0.00030 0.00161
Al2 -0.00018 -0.00118 -0.00168
Al3 -0.00172 0.00229 0.00042
Al4 -0.00014 -0.00100 -0.00087
Al5 0.00004 0.00039 -0.00284
Al6 -0.00163 -0.00173 0.00055
Al7 0.00026 -0.00173 -0.00068
Al8 0.00055 0.00212 0.00040
Al9 0.00018 -0.00160 -0.00062
Al10 0.00069 0.00074 -0.00182
Te1 0.00718 0.00464 0.00598
Te2 0.00049 -0.00263 0.00122
Te3 0.00004 0.00121 -0.00081
Te4 0.00135 0.00044 0.00045
Te5 0.00074 0.01380 -0.01004
Te6 -0.00009 -0.00459 0.00775
Te7 0.00039 0.00095 -0.00086
Te8 0.00089 -0.00130 0.00327
Te9 -0.00005 0.00032 -0.00027
Te10 -0.00158 -0.00229 -0.00105
Te11 -0.00085 0.00367 -0.00095
Te12 0.00015 -0.00034 0.00055
Te13 -0.00813 0.00742 0.00811
Te14 0.00071 -0.00365 0.00170
Te15 0.00415 0.03532 0.02451
Te16 0.00049 0.00257 0.00181
Te17 -0.00057 -0.00020 0.00213
Te18 -0.00094 0.00064 0.00070
Te19 0.00013 0.00066 -0.00037
Te20 -0.00033 -0.00098 0.00196
Te21 0.00024 -0.00011 0.00027
Te22 0.00567 -0.09383 -0.00957
Te23 -0.00104 0.00217 -0.00212
Te24 -0.00091 -0.00040 0.00195
Ta1 -0.00052 0.00259 -0.00860
Ta2 -0.00494 0.01623 -0.00518
Ta3 0.00175 0.00300 0.00374
Ta4 0.00447 -0.00030 -0.00256
Ta5 -0.00224 0.01635 -0.00922
Ta6 -0.00527 0.00288 0.00123

Te22 moved by 0.00111 -0.01496 0.00004
N1 -0.00141 0.00232 0.00347
N2 -0.00025 -0.00143 -0.00211
N3 0.00033 0.00038 0.00520
N4 -0.00026 0.00107 -0.00092
Al1 -0.00133 -0.00021 -0.00184
Al2 -0.00031 -0.00080 0.00118
Al3 -0.00054 -0.00070 0.00067
Al4 0.00018 -0.00093 0.00064
Al5 0.00038 -0.00010 -0.00093
Al6 0.00156 -0.00008 -0.00157
Al7 0.00036 -0.00012 0.00089
Al8 0.00027 -0.00065 0.00173
Al9 -0.00022 -0.00035 0.00051
Al10 0.00039 0.00075 -0.00101
Te1 -0.00426 -0.00276 -0.00374
Te2 0.00166 -0.00187 -0.00088
Te3 -0.00028 0.00262 -0.00132
Te4 0.00025 0.00028 0.00202
Te5 0.00030 -0.01588 0.00933
Te6 0.00019 0.00565 -0.00850
Te7 0.00037 0.00093 -0.00134
Te8 0.00081 -0.00174 0.00284
Te9 -0.00053 -0.00197 0.00223
Te10 0.00252 0.00455 -0.00373
Te11 -0.00112 0.00419 -0.00154
Te12 0.00002 -0.00048 -0.00028
Te13 0.00693 -0.00578 -0.00802
Te14 -0.00093 -0.00280 -0.00093
Te15 -0.00709 -0.03388 -0.02832
Te16 -0.00071 -0.00502 -0.00005
Te17 0.00038 -0.00189 -0.00133
Te18 -0.00198 0.00113 0.00110
Te19 0.00020 0.00049 -0.00082
Te20 -0.00124 -0.00227 0.00129
Te21 -0.00106 0.00050 0.00063
Te22 -0.00311 0.09572 0.01181
Te23 -0.00114 0.00196 -0.00214
Te24 -0.00086 -0.00068 0.00079
Ta1 -0.00101 -0.00037 0.00822
Ta2 0.00426 -0.01588 0.00418
Ta3 -0.00189 0.00001 -0.00059
Ta4 0.00038 -0.00134 0.00282
Ta5 0.00375 -0.01919 0.01051
Ta6 0.00604 -0.00336 -0.00013

Te22 moved by -0.00100 -0.00197 0.01484
N1 0.00156 0.00163 0.00580
N2 -0.00024 -0.00003 0.00073
N3 -0.00324 0.00229 0.00305
N4 -0.00029 0.00019 0.00057
Al1 -0.00053 0.00031 0.00131
Al2 -0.00020 -0.00106 -0.00079
Al3 -0.00150 0.00241 0.00124
Al4 0.00004 -0.00101 -0.00081
Al5 0.00017 0.00031 -0.00224
Al6 0.00066 -0.00034 0.00049
Al7 0.00026 -0.00123 -0.00025
Al8 0.00050 0.00202 0.00072
Al9 0.00003 -0.00120 -0.00070
Al10 0.00060 0.00094 -0.00162
Te1 0.00371 0.00283 0.00249
Te2 0.00081 -0.00232 0.00052
Te3 -0.00114 0.00090 -0.00147
Te4 0.00118 0.00072 0.00151
Te5 0.00008 -0.00867 0.00040
Te6 0.00037 -0.00371 0.00509
Te7 0.00040 0.00094 -0.00097
Te8 0.00071 -0.00201 0.00348
Te9 -0.00026 -0.00263 0.00201
Te10 -0.00170 0.00119 -0.00173
Te11 -0.00096 0.00375 -0.00114
Te12 0.00003 -0.00030 0.00054
Te13 -0.00356 0.00471 0.00257
Te14 0.00021 -0.00333 0.00081
Te15 0.00434 0.04291 0.02912
Te16 -0.00081 -0.00270 0.00008
Te17 -0.00037 0.00070 -0.00082
Te18 -0.00141 0.00185 0.00111
Te19 0.00018 0.00060 -0.00043
Te20 -0.00080 -0.00181 0.00185
Te21 -0.00049 -0.00062 -0.00026
Te22 0.00395 0.00251 -0.13065
Te23 -0.00107 0.00196 -0.00215
Te24 -0.00099 -0.00036 0.00159
Ta1 -0.00217 -0.01378 0.06054
Ta2 -0.01260 -0.01206 0.00654
Ta3 -0.00119 0.00043 0.00288
Ta4 0.00479 -0.00043 -0.00010
Ta5 0.00983 -0.01595 0.00629
Ta6 0.00110 -0.00053 0.00279

Te22 moved by 0.00100 0.00197 -0.01484
N1 0.00037 -0.00042 -0.00762
N2 -0.00016 -0.00099 -0.00135
N3 -0.00042 -0.00388 -0.00508
N4 -0.00025 0.00079 -0.00067
Al1 0.00087 -0.00030 -0.00161
Al2 -0.00029 -0.00092 0.00032
Al3 -0.00077 -0.00080 -0.00017
Al4 0.00001 -0.00093 0.00057
Al5 0.00025 -0.00003 -0.00154
Al6 -0.00075 -0.00152 -0.00149
Al7 0.00037 -0.00061 0.00046
Al8 0.00033 -0.00057 0.00141
Al9 -0.00008 -0.00078 0.00056
Al10 0.00048 0.00055 -0.00122
Te1 -0.00086 -0.00099 -0.00034
Te2 0.00136 -0.00216 -0.00020
Te3 0.00092 0.00300 -0.00066
Te4 0.00040 -0.00004 0.00096
Te5 0.00096 0.00612 -0.00065
Te6 -0.00025 0.00484 -0.00596
Te7 0.00036 0.00093 -0.00122
Te8 0.00097 -0.00101 0.00263
Te9 -0.00032 0.00109 -0.00014
Te10 0.00266 0.00111 -0.00309
Te11 -0.00101 0.00411 -0.00135
Te12 0.00013 -0.00051 -0.00026
Te13 0.00252 -0.00316 -0.00268
Te14 -0.00044 -0.00310 -0.00006
Te15 -0.00719 -0.04178 -0.03180
Te16 0.00064 0.00032 0.00174
Te17 0.00017 -0.00273 0.00168
Te18 -0.00151 -0.00010 0.00068
Te19 0.00015 0.00055 -0.00076
Te20 -0.00077 -0.00144 0.00143
Te21 -0.00032 0.00104 0.00115
Te22 -0.00209 -0.00040 0.13509
Te23 -0.00111 0.00217 -0.00212
Te24 -0.00078 -0.00072 0.00115
Ta1 0.00069 0.01700 -0.06493
Ta2 0.01214 0.01227 -0.00719
Ta3 0.00100 0.00256 0.00022
Ta4 0.00005 -0.00123 0.00036
Ta5 -0.00808 0.01266 -0.00450
Ta6 -0.00031 0.00001 -0.00177

Te23 moved by 0.01500 -0.00002 0.00001
N1 0.00091 0.00061 -0.00112
N2 -0.00012 0.00050 -0.00145
N3 -0.00183 -0.00098 -0.00101
N4 -0.00184 0.00476 -0.00228
Al1 0.00028 0.00010 -0.00014
Al2 -0.00047 -0.00087 -0.00054
Al3 -0.00014 0.00132 0.00268
Al4 -0.00007 -0.00190 0.00007
Al5 0.00154 -0.00254 -0.00251
Al6 -0.00010 -0.00085 -0.00052
Al7 0.00151 -0.00249 0.00035
Al8 0.00033 0.00135 0.00329
Al9 -0.00036 -0.00113 -0.00003
Al10 0.01204 0.01075 -0.00310
Te1 0.00236 0.00045 0.00089
Te2 0.00211 -0.00321 0.00086
Te3 -0.00011 0.00192 -0.00109
Te4 0.00084 0.00036 0.00116
Te5 0.00056 -0.00134 -0.00008
Te6 0.00016 0.00056 -0.00046
Te7 0.00159 -0.00114 -0.00174
Te8 0.00081 -0.00137 0.00265
Te9 -0.00025 -0.00076 0.00105
Te10 0.00046 0.00115 -0.00235
Te11 0.09180 -0.00548 0.00879
Te12 -0.00006 -0.00003 0.00037
Te13 -0.00051 -0.00014 -0.00081
Te14 0.00067 -0.00317 0.00063
Te15 -0.00130 0.00123 -0.00102
Te16 -0.00006 -0.00117 0.00094
Te17 -0.00003 -0.00101 0.00047
Te18 -0.00152 0.00089 0.00075
Te19 0.00204 0.00427 0.00004
Te20 -0.00062 -0.00169 0.00168
Te21 -0.00050 0.00022 0.00033
Te22 0.00089 0.00104 -0.00002
Te23 -0.11267 -0.00020 -0.01073
Te24 -0.00102 -0.00021 0.00132
Ta1 -0.00070 0.00125 -0.00027
Ta2 -0.00022 -0.00014 -0.00041
Ta3 -0.00006 0.00163 0.00191
Ta4 0.00243 -0.00068 0.00008
Ta5 0.00110 -0.00142 0.00104
Ta6 0.00016 -0.00043 0.00034

Te23 moved by -0.01500 0.00002 -0.00001
N1 0.00099 0.00057 -0.00065
N2 -0.00024 -0.00152 0.00083
N3 -0.00179 -0.00064 -0.00098
N4 0.00126 -0.00382 0.00220
Al1 0.00007 -0.00008 -0.00003
Al2 -0.00002 -0.00108 0.00002
Al3 -0.00219 0.00020 -0.00158
Al4 0.00010 -0.00002 -0.00031
Al5 -0.00127 0.00278 -0.00129
Al6 0.00000 -0.00099 -0.00045
Al7 -0.00088 0.00062 -0.00013
Al8 0.00049 0.00009 -0.00119
Al9 0.00032 -0.00084 -0.00010
Al10 -0.01104 -0.00932 0.00024
Te1 0.00045 0.00138 0.00121
Te2 0.00006 -0.00129 -0.00050
Te3 -0.00011 0.00192 -0.00104
Te4 0.00076 0.00035 0.00131
Te5 0.00047 -0.00116 -0.00036
Te6 -0.00006 0.00052 -0.00034
Te7 -0.00080 0.00292 -0.00044
Te8 0.00088 -0.00164 0.00346
Te9 -0.00032 -0.00088 0.00088
Te10 0.00048 0.00111 -0.00241
Te11 -0.09975 0.01396 -0.01219
Te12 0.00024 -0.00078 -0.00008
Te13 -0.00052 0.00169 0.00081
Te14 -0.00090 -0.00327 0.00014
Te15 -0.00131 0.00136 -0.00106
Te16 -0.00011 -0.00117 0.00085
Te17 -0.00017 -0.00101 0.00034
Te18 -0.00140 0.00087 0.00103
Te19 -0.00168 -0.00304 -0.00119
Te20 -0.00095 -0.00155 0.00160
Te21 -0.00030 0.00020 0.00055
Te22 0.00093 0.00095 -0.00006
Te23 0.11673 0.00387 0.00733
Te24 -0.00075 -0.00087 0.00143
Ta1 -0.00083 0.00093 -0.00016
Ta2 -0.00066 0.00022 -0.00040
Ta3 -0.00011 0.00139 0.00123
Ta4 0.00242 -0.00092 0.00018
Ta5 0.00095 -0.00193 0.00062
Ta6 0.00058 -0.00006 0.00068

Te23 moved by -0.00111 0.01496 -0.00004
N1 0.00073 0.00080 -0.00064
N2 0.00040 -0.00230 -0.00013
N3 -0.00170 -0.00078 -0.00091
N4 0.00267 0.00891 -0.00502
Al1 0.00015 0.00012 -0.00009
Al2 -0.00111 -0.00312 0.00155
Al3 -0.00234 0.00321 -0.00145
Al4 0.00034 -0.00236 -0.00002
Al5 -0.00286 0.00416 -0.00114
Al6 -0.00008 -0.00089 -0.00053
Al7 -0.00030 -0.00038 0.00028
Al8 0.00017 0.00263 0.00379
Al9 0.00018 -0.00057 -0.00008
Al10 0.00957 0.07873 -0.01296
Te1 0.00187 0.00065 0.00168
Te2 -0.00012 -0.00115 -0.00026
Te3 -0.00009 0.00203 -0.00112
Te4 0.00078 0.00033 0.00123
Te5 0.00054 -0.00133 -0.00003
Te6 -0.00006 0.00039 -0.00032
Te7 -0.00271 0.01209 0.00072
Te8 0.00064 -0.00138 0.00242
Te9 -0.00028 -0.00029 0.00072
Te10 0.00046 0.00108 -0.00247
Te11 -0.00919 0.01201 -0.00251
Te12 0.00019 0.00076 0.00043
Te13 -0.00082 0.00049 0.00021
Te14 -0.00033 -0.00192 0.00091
Te15 -0.00128 0.00141 -0.00143
Te16 -0.00004 -0.00118 0.00090
Te17 -0.00010 -0.00107 0.00049
Te18 -0.00144 0.00105 0.00078
Te19 -0.00032 0.00032 0.00006
Te20 -0.00076 -0.00175 0.00163
Te21 -0.00045 0.00039 0.00070
Te22 0.00096 0.00111 -0.00013
Te23 0.00458 -0.10966 0.00990
Te24 -0.00046 -0.00050 0.00135
Ta1 -0.00086 0.00082 0.00013
Ta2 -0.00022 -0.00029 -0.00072
Ta3 0.00011 0.00079 0.00108
Ta4 0.00238 -0.00073 0.00025
Ta5 0.00087 -0.00188 0.00057
Ta6 0.00032 -0.00072 0.00017

Te23 moved by 0.00111 -0.01496 0.00004
N1 0.00117 0.00039 -0.00113
N2 -0.00081 0.00126 -0.00050
N3 -0.00192 -0.00085 -0.00108
N4 -0.00316 -0.00788 0.00490
Al1 0.00019 -0.00011 -0.00009
Al2 0.00059 0.00112 -0.00203
Al3 0.00008 -0.00163 0.00253
Al4 -0.00031 0.00045 -0.00023
Al5 0.00327 -0.00389 -0.00267
Al6 -0.00002 -0.00095 -0.00043
Al7 0.00094 -0.00145 -0.00009
Al8 0.00065 -0.00117 -0.00168
Al9 -0.00021 -0.00140 -0.00005
Al10 -0.00726 -0.07286 0.00944
Te1 0.00095 0.00118 0.00047
Te2 0.00231 -0.00333 0.00059
Te3 -0.00014 0.00182 -0.00102
Te4 0.00081 0.00038 0.00124
Te5 0.00049 -0.00117 -0.00042
Te6 0.00016 0.00067 -0.00050
Te7 0.00339 -0.00995 -0.00282
Te8 0.00104 -0.00163 0.00369
Te9 -0.00029 -0.00135 0.00122
Te10 0.00047 0.00119 -0.00230
Te11 0.00746 -0.00425 0.00001
Te12 -0.00002 -0.00162 -0.00018
Te13 -0.00023 0.00105 -0.00025
Te14 0.00006 -0.00453 -0.00013
Te15 -0.00133 0.00119 -0.00065
Te16 -0.00013 -0.00117 0.00089
Te17 -0.00010 -0.00095 0.00032
Te18 -0.00148 0.00073 0.00100
Te19 0.00061 0.00077 -0.00121
Te20 -0.00080 -0.00150 0.00164
Te21 -0.00034 0.00002 0.00019
Te22 0.00085 0.00089 0.00006
Te23 -0.00811 0.10929 -0.01354
Te24 -0.00131 -0.00057 0.00140
Ta1 -0.00067 0.00136 -0.00057
Ta2 -0.00065 0.00036 -0.00009
Ta3 -0.00030 0.00223 0.00208
Ta4 0.00247 -0.00087 0.00001
Ta5 0.00117 -0.00145 0.00109
Ta6 0.00043 0.00024 0.00084

Te23 moved by -0.00100 -0.00197 0.01484
N1 0.00103 0.00070 -0.00075
N2 -0.00077 -0.00091 -0.00113
N3 -0.00198 -0.00073 -0.00046
N4 -0.00279 -0.00987 0.00282
Al1 0.00015 0.00005 -0.00039
Al2 -0.00129 -0.00215 -0.00004
Al3 0.00195 0.00125 0.00065
Al4 -0.00057 0.00040 0.00017
Al5 -0.00010 -0.00107 -0.00021
Al6 0.00004 -0.00082 -0.00069
Al7 0.00070 -0.00170 0.00036
Al8 0.00061 0.00131 -0.00215
Al9 -0.00003 -0.00080 0.00027
Al10 -0.00058 -0.01716 0.00740
Te1 0.00191 0.00104 0.00258
Te2 0.00150 -0.00202 0.00101
Te3 -0.00015 0.00177 -0.00114
Te4 0.00085 0.00037 0.00122
Te5 0.00056 -0.00126 -0.00030
Te6 0.00005 0.00049 -0.00055
Te7 0.00031 0.00426 -0.00177
Te8 0.00102 -0.00170 0.00354
Te9 -0.00034 -0.00129 0.00157
Te10 0.00047 0.00119 -0.00241
Te11 0.00019 0.00246 0.00225
Te12 0.00039 -0.00035 -0.00006
Te13 0.00128 0.00108 0.00355
Te14 -0.00071 -0.00258 0.00074
Te15 -0.00133 0.00113 -0.00117
Te16 -0.00008 -0.00122 0.00092
Te17 -0.00010 -0.00107 0.00053
Te18 -0.00144 0.00076 0.00079
Te19 -0.00016 0.00245 -0.00093
Te20 -0.00076 -0.00163 0.00149
Te21 -0.00041 0.00038 0.00043
Te22 0.00095 0.00099 -0.00003
Te23 -0.00230 0.02759 -0.02008
Te24 -0.00120 -0.00087 0.00119
Ta1 -0.00073 0.00110 -0.00028
Ta2 -0.00037 -0.00038 -0.00092
Ta3 -0.00040 0.00173 0.00160
Ta4 0.00247 -0.00075 0.00052
Ta5 0.00147 -0.00219 -0.00026
Ta6 0.00065 0.00000 0.00011

Te23 moved by 0.00100 0.00197 -0.01484
N1 0.00086 0.00050 -0.00101
N2 0.00037 -0.00012 0.00048
N3 -0.00164 -0.00091 -0.00156
N4 0.00228 0.01089 -0.00291
Al1 0.00019 -0.00004 0.00022
Al2 0.00080 0.00020 -0.00044
Al3 -0.00417 0.00037 0.00040
Al4 0.00062 -0.00231 -0.00042
Al5 0.00052 0.00130 -0.00357
Al6 -0.00015 -0.00102 -0.00027
Al7 -0.00007 -0.00015 -0.00014
Al8 0.00017 0.00013 0.00426
Al9 -0.00002 -0.00116 -0.00042
Al10 0.00170 0.01859 -0.00994
Te1 0.00091 0.00079 -0.00039
Te2 0.00067 -0.00248 -0.00065
Te3 -0.00007 0.00208 -0.00100
Te4 0.00074 0.00035 0.00125
Te5 0.00047 -0.00124 -0.00015
Te6 0.00005 0.00057 -0.00025
Te7 0.00047 -0.00242 -0.00044
Te8 0.00066 -0.00131 0.00258
Te9 -0.00024 -0.00037 0.00039
Te10 0.00046 0.00107 -0.00235
Te11 -0.00173 0.00529 -0.00453
Te12 -0.00022 -0.00046 0.00034
Te13 -0.00238 0.00045 -0.00377
Te14 0.00048 -0.00387 0.00003
Te15 -0.00128 0.00146 -0.00092
Te16 -0.00009 -0.00113 0.00088
Te17 -0.00010 -0.00096 0.00028
Te18 -0.00147 0.00101 0.00100
Te19 0.00050 -0.00127 -0.00026
Te20 -0.00081 -0.00162 0.00179
Te21 -0.00039 0.00004 0.00045
Te22 0.00087 0.00100 -0.00003
Te23 -0.00035 -0.02334 0.01545
Te24 -0.00057 -0.00021 0.00155
Ta1 -0.00080 0.00107 -0.00015
Ta2 -0.00050 0.00042 0.00008
Ta3 0.00023 0.00127 0.00155
Ta4 0.00238 -0.00084 -0.00026
Ta5 0.00056 -0.00113 0.00194
Ta6 0.00009 -0.00049 0.00091

Te24 moved by 0.01500 -0.00002 0.00001
N1 0.00084 0.00081 -0.00134
N2 0.00247 -0.00819 -0.00027
N3 -0.00192 -0.00099 -0.00052
N4 0.00203 0.00561 0.00063
Al1 0.00034 0.00000 -0.00011
Al2 -0.00122 -0.00122 0.00005
Al3 -0.00056 0.00253 0.00201
Al4 0.04367 0.03369 0.00480
Al5 0.00041 0.00049 -0.00448
Al6 -0.00015 -0.00092 -0.00045
Al7 0.00928 -0.00145 -0.00185
Al8 0.00072 -0.00022 -0.00099
Al9 0.03059 -0.02898 -0.00668
Al10 0.00031 0.00004 0.00092
Te1 0.00130 0.00089 0.00104
Te2 0.00197 -0.00240 -0.00491
Te3 -0.00005 0.00195 -0.00112
Te4 0.00078 0.00040 0.00127
Te5 0.00043 -0.00112 -0.00024
Te6 0.00043 0.00051 -0.00046
Te7 0.00081 0.00103 -0.00112
Te8 0.00276 -0.00090 0.00468
Te9 0.00011 -0.00080 0.00095
Te10 0.00052 0.00125 -0.00262
Te11 -0.00114 0.00343 -0.00073
Te12 0.02773 0.00002 0.00030
Te13 -0.00033 0.00071 0.00011
Te14 0.00068 -0.00261 0.00578
Te15 -0.00126 0.00133 -0.00090
Te16 -0.00009 -0.00124 0.00086
Te17 -0.00007 -0.00099 0.00042
Te18 -0.00127 0.00093 0.00085
Te19 -0.00128 0.00078 -0.00089
Te20 0.00135 -0.00146 0.00191
Te21 -0.00023 0.00019 0.00045
Te22 0.00086 0.00097 -0.00015
Te23 -0.00122 0.00248 -0.00241
Te24 -0.12276 -0.00638 0.00288
Ta1 -0.00052 0.00109 -0.00030
Ta2 -0.00046 -0.00022 -0.00035
Ta3 0.00011 0.00125 0.00298
Ta4 0.00240 -0.00075 0.00010
Ta5 0.00100 -0.00152 0.00083
Ta6 0.00065 0.00001 -0.00093

Te24 moved by -0.01500 0.00002 -0.00001
N1 0.00106 0.00038 -0.00042
N2 -0.00288 0.00714 -0.00037
N3 -0.00170 -0.00064 -0.00148
N4 -0.00258 -0.00467 -0.00072
Al1 0.00000 0.00002 -0.00006
Al2 0.00074 -0.00078 -0.00056
Al3 -0.00169 -0.00097 -0.00099
Al4 -0.04582 -0.03768 -0.00552
Al5 0.00002 -0.00021 0.00072
Al6 0.00004 -0.00092 -0.00051
Al7 -0.00865 -0.00038 0.00177
Al8 0.00009 0.00166 0.00310
Al9 -0.02903 0.02543 0.00600
Al10 0.00076 0.00146 -0.00376
Te1 0.00152 0.00094 0.00113
Te2 0.00018 -0.00207 0.00527
Te3 -0.00017 0.00191 -0.00101
Te4 0.00082 0.00031 0.00120
Te5 0.00060 -0.00137 -0.00021
Te6 -0.00033 0.00056 -0.00035
Te7 -0.00005 0.00085 -0.00108
Te8 -0.00108 -0.00213 0.00140
Te9 -0.00068 -0.00084 0.00099
Te10 0.00041 0.00101 -0.00214
Te11 -0.00083 0.00443 -0.00176
Te12 -0.02757 -0.00081 0.00000
Te13 -0.00071 0.00083 -0.00016
Te14 -0.00091 -0.00381 -0.00501
Te15 -0.00135 0.00126 -0.00118
Te16 -0.00008 -0.00111 0.00094
Te17 -0.00013 -0.00103 0.00039
Te18 -0.00164 0.00084 0.00094
Te19 0.00162 0.00039 -0.00033
Te20 -0.00290 -0.00179 0.00137
Te21 -0.00056 0.00022 0.00044
Te22 0.00095 0.00102 0.00008
Te23 -0.00096 0.00165 -0.00186
Te24 0.12159 0.00894 0.00125
Ta1 -0.00101 0.00109 -0.00014
Ta2 -0.00041 0.00029 -0.00047
Ta3 -0.00029 0.00175 0.00017
Ta4 0.00245 -0.00084 0.00016
Ta5 0.00104 -0.00181 0.00083
Ta6 0.00009 -0.00049 0.00196

Te24 moved by -0.00111 0.01496 -0.00004
N1 0.00101 0.00048 -0.00032
N2 -0.00678 0.00935 -0.00040
N3 -0.00187 -0.00082 -0.00047
N4 0.00510 0.00629 0.00098
Al1 0.00015 -0.00030 -0.00023
Al2 -0.00009 0.00077 -0.00126
Al3 -0.00223 -0.00153 -0.00193
Al4 0.02940 0.03357 0.00498
Al5 0.00080 0.00009 0.00069
Al6 -0.00004 -0.00110 -0.00053
Al7 -0.00048 0.00990 -0.01711
Al8 0.00111 -0.00001 -0.00226
Al9 -0.02675 0.03328 0.00639
Al10 -0.00018 0.00004 0.00102
Te1 0.00159 0.00107 0.00190
Te2 0.00044 -0.00258 0.00468
Te3 -0.00010 0.00198 -0.00108
Te4 0.00078 0.00030 0.00134
Te5 0.00054 -0.00127 -0.00010
Te6 0.00001 0.00051 0.00000
Te7 0.00027 0.00024 -0.00144
Te8 0.00230 -0.00230 0.00433
Te9 -0.00030 -0.00049 0.00122
Te10 0.00059 0.00114 -0.00270
Te11 -0.00092 0.00457 -0.00158
Te12 -0.00228 -0.00578 0.00066
Te13 -0.00063 0.00123 0.00121
Te14 0.00036 -0.00354 0.00423
Te15 -0.00134 0.00128 -0.00149
Te16 -0.00012 -0.00106 0.00093
Te17 -0.00011 -0.00103 0.00040
Te18 -0.00138 0.00133 0.00093
Te19 0.00043 0.00287 -0.00461
Te20 -0.00188 -0.00171 0.00255
Te21 -0.00041 0.00017 0.00036
Te22 0.00103 0.00115 0.00018
Te23 -0.00075 0.00209 -0.00242
Te24 0.00027 -0.09019 0.00172
Ta1 -0.00073 0.00106 -0.00006
Ta2 -0.00043 -0.00003 -0.00087
Ta3 -0.00072 0.00168 0.00023
Ta4 0.00241 -0.00080 0.00046
Ta5 0.00099 -0.00170 0.00018
Ta6 0.00091 -0.00023 -0.00070

Te24 moved by 0.00111 -0.01496 0.00004
N1 0.00089 0.00071 -0.00144
N2 0.00648 -0.01049 -0.00022
N3 -0.00174 -0.00081 -0.00152
N4 -0.00572 -0.00538 -0.00106
Al1 0.00019 0.00031 0.00005
Al2 -0.00040 -0.00276 0.00079
Al3 0.00000 0.00308 0.00297
Al4 -0.03041 -0.03578 -0.00548
Al5 -0.00035 0.00015 -0.00444
Al6 -0.00007 -0.00075 -0.00043
Al7 0.00110 -0.01145 0.01708
Al8 -0.00031 0.00144 0.00437
Al9 0.02811 -0.03588 -0.00696
Al10 0.00124 0.00143 -0.00386
Te1 0.00123 0.00076 0.00027
Te2 0.00171 -0.00192 -0.00434
Te3 -0.00012 0.00187 -0.00105
Te4 0.00082 0.00041 0.00113
Te5 0.00048 -0.00123 -0.00035
Te6 0.00009 0.00055 -0.00080
Te7 0.00049 0.00164 -0.00076
Te8 -0.00059 -0.00071 0.00180
Te9 -0.00028 -0.00115 0.00071
Te10 0.00035 0.00112 -0.00206
Te11 -0.00105 0.00329 -0.00090
Te12 0.00242 0.00488 -0.00038
Te13 -0.00042 0.00031 -0.00127
Te14 -0.00059 -0.00291 -0.00348
Te15 -0.00127 0.00131 -0.00060
Te16 -0.00005 -0.00129 0.00086
Te17 -0.00008 -0.00099 0.00040
Te18 -0.00154 0.00043 0.00085
Te19 -0.00010 -0.00175 0.00347
Te20 0.00029 -0.00152 0.00072
Te21 -0.00039 0.00024 0.00052
Te22 0.00078 0.00085 -0.00025
Te23 -0.00143 0.00203 -0.00185
Te24 -0.00239 0.09009 0.00185
Ta1 -0.00080 0.00112 -0.00038
Ta2 -0.00044 0.00009 0.00005
Ta3 0.00054 0.00132 0.00292
Ta4 0.00244 -0.00079 -0.00020
Ta5 0.00105 -0.00163 0.00148
Ta6 -0.00017 -0.00025 0.00173

Te24 moved by -0.00100 -0.00197 0.01484
N1 0.00100 0.00040 -0.00029
N2 0.00015 0.00006 -0.00536
N3 -0.00180 -0.00119 -0.00058
N4 -0.00129 0.00037 -0.00466
Al1 0.00020 -0.00037 -0.00049
Al2 -0.00014 -0.00079 0.00137
Al3 -0.00084 -0.00027 0.00136
Al4 -0.00272 -0.00198 0.00857
Al5 -0.00188 0.00069 0.00096
Al6 -0.00009 -0.00117 -0.00100
Al7 -0.00216 -0.01708 0.06384
Al8 0.00019 -0.00128 0.00305
Al9 -0.00190 0.00206 0.01205
Al10 0.00236 0.00119 0.00075
Te1 0.00119 0.00149 0.00089
Te2 0.00019 -0.00193 0.00462
Te3 -0.00024 0.00109 -0.00068
Te4 0.00101 0.00049 0.00145
Te5 0.00050 -0.00108 -0.00012
Te6 -0.00005 0.00051 -0.00028
Te7 0.00034 0.00080 -0.00172
Te8 0.00533 0.00093 0.00611
Te9 -0.00024 -0.00037 0.00157
Te10 0.00008 0.00125 -0.00118
Te11 -0.00088 0.00412 -0.00160
Te12 -0.00206 0.00038 -0.00277
Te13 -0.00025 0.00117 -0.00034
Te14 0.00085 -0.00251 0.00525
Te15 -0.00126 0.00119 -0.00188
Te16 -0.00005 -0.00105 0.00106
Te17 -0.00031 -0.00123 0.00024
Te18 -0.00155 0.00106 0.00043
Te19 0.00009 -0.00379 0.00329
Te20 -0.00496 0.00066 0.00104
Te21 -0.00040 0.00037 0.00041
Te22 0.00092 0.00156 0.00024
Te23 -0.00118 0.00200 -0.00226
Te24 0.00912 0.01190 -0.09335
Ta1 -0.00084 0.00139 -0.00025
Ta2 -0.00046 -0.00025 -0.00059
Ta3 -0.00057 0.00178 -0.00017
Ta4 0.00256 -0.00039 0.00126
Ta5 0.00106 -0.00210 0.00105
Ta6 0.00096 -0.00007 -0.00128

Te24 moved by 0.00100 0.00197 -0.01484
N1 0.00090 0.00079 -0.00148
N2 -0.00061 -0.00099 0.00470
N3 -0.00182 -0.00045 -0.00143
N4 0.00078 0.00066 0.00456
Al1 0.00014 0.00038 0.00032
Al2 -0.00034 -0.00120 -0.00184
Al3 -0.00141 0.00182 -0.00034
Al4 0.00302 0.00028 -0.00871
Al5 0.00228 -0.00042 -0.00468
Al6 -0.00002 -0.00067 0.00004
Al7 0.00260 0.01444 -0.05937
Al8 0.00062 0.00272 -0.00097
Al9 0.00186 -0.00397 -0.01210
Al10 -0.00127 0.00029 -0.00355
Te1 0.00163 0.00034 0.00128
Te2 0.00194 -0.00254 -0.00420
Te3 0.00002 0.00276 -0.00146
Te4 0.00058 0.00022 0.00102
Te5 0.00052 -0.00141 -0.00032
Te6 0.00015 0.00056 -0.00053
Te7 0.00043 0.00108 -0.00049
Te8 -0.00366 -0.00398 -0.00002
Te9 -0.00033 -0.00127 0.00037
Te10 0.00087 0.00104 -0.00364
Te11 -0.00108 0.00375 -0.00090
Te12 0.00221 -0.00120 0.00300
Te13 -0.00080 0.00038 0.00030
Te14 -0.00105 -0.00390 -0.00444
Te15 -0.00135 0.00140 -0.00021
Te16 -0.00011 -0.00130 0.00074
Te17 0.00011 -0.00079 0.00057
Te18 -0.00137 0.00071 0.00136
Te19 0.00024 0.00484 -0.00441
Te20 0.00341 -0.00393 0.00224
Te21 -0.00040 0.00003 0.00048
Te22 0.00089 0.00043 -0.00031
Te23 -0.00100 0.00214 -0.00201
Te24 -0.01096 -0.01253 0.09161
Ta1 -0.00069 0.00080 -0.00019
Ta2 -0.00041 0.00031 -0.00023
Ta3 0.00040 0.00122 0.00333
Ta4 0.00229 -0.00120 -0.00100
Ta5 0.00099 -0.00123 0.00060
Ta6 -0.00022 -0.00041 0.00232

Ta1 moved by 0.01500 -0.00002 0.00001
N1 0.04716 -0.00075 -0.00042
N2 0.00006 -0.00062 -0.00023
N3 0.04964 -0.01773 -0.00304
N4 -0.00031 0.00035 0.00014
Al1 0.00069 0.00108 -0.00059
Al2 0.00080 -0.00093 -0.00043
Al3 -0.00125 0.00070 0.00036
Al4 0.00001 -0.00120 0.00001
Al5 0.00002 0.00018 -0.00185
Al6 0.00097 -0.00033 -0.00089
Al7 -0.00081 -0.00105 0.00012
Al8 0.00033 0.00073 0.00117
Al9 -0.00016 -0.00118 -0.00004
Al10 0.00077 0.00075 -0.00143
Te1 0.00240 0.00104 0.00113
Te2 0.00321 -0.00124 -0.00114
Te3 0.00280 0.00332 -0.00153
Te4 0.00072 -0.00032 0.00113
Te5 0.00222 -0.00366 -0.00195
Te6 0.01093 0.00058 0.00035
Te7 0.00018 0.00107 -0.00096
Te8 0.00091 -0.00159 0.00242
Te9 0.00442 -0.00077 0.00091
Te10 -0.00061 0.00048 -0.00254
Te11 -0.00102 0.00391 -0.00119
Te12 0.00013 -0.00042 0.00006
Te13 0.00027 0.00077 0.00014
Te14 0.00213 -0.00401 0.00114
Te15 -0.00043 0.01349 -0.00372
Te16 0.00062 -0.00143 0.00144
Te17 -0.00016 -0.00163 0.00096
Te18 -0.00066 -0.00003 0.00087
Te19 0.00025 0.00059 -0.00065
Te20 -0.00066 -0.00201 0.00160
Te21 -0.00006 -0.00133 0.00012
Te22 0.00212 0.00133 -0.00155
Te23 -0.00103 0.00197 -0.00210
Te24 -0.00064 -0.00049 0.00133
Ta1 -0.17232 0.00017 0.00026
Ta2 0.01239 0.01271 0.04010
Ta3 0.00346 -0.00632 -0.03834
Ta4 0.01330 -0.00076 0.00059
Ta5 0.01373 -0.00818 -0.03205
Ta6 0.00347 0.01278 0.04025

Ta1 moved by -0.01500 0.00002 -0.00001
N1 -0.03928 0.00198 -0.00146
N2 -0.00046 -0.00045 -0.00040
N3 -0.05906 0.01713 0.00064
N4 -0.00024 0.00060 -0.00020
Al1 -0.00038 -0.00094 0.00039
Al2 -0.00128 -0.00107 -0.00009
Al3 -0.00099 0.00090 0.00071
Al4 0.00003 -0.00075 -0.00027
Al5 0.00039 0.00009 -0.00191
Al6 -0.00107 -0.00147 -0.00014
Al7 0.00142 -0.00084 0.00009
Al8 0.00048 0.00077 0.00094
Al9 0.00012 -0.00078 -0.00013
Al10 0.00033 0.00075 -0.00142
Te1 0.00041 0.00076 0.00099
Te2 -0.00105 -0.00324 0.00153
Te3 -0.00302 0.00050 -0.00063
Te4 0.00088 0.00104 0.00140
Te5 -0.00123 0.00065 0.00125
Te6 -0.01081 0.00052 -0.00063
Te7 0.00058 0.00082 -0.00122
Te8 0.00079 -0.00143 0.00367
Te9 -0.00497 -0.00128 0.00156
Te10 0.00154 0.00167 -0.00224
Te11 -0.00095 0.00395 -0.00129
Te12 0.00004 -0.00039 0.00022
Te13 -0.00131 0.00072 -0.00024
Te14 -0.00234 -0.00242 -0.00029
Te15 -0.00239 -0.01108 0.00154
Te16 -0.00075 -0.00092 0.00039
Te17 -0.00007 -0.00034 -0.00033
Te18 -0.00221 0.00161 0.00093
Te19 0.00009 0.00057 -0.00053
Te20 -0.00093 -0.00124 0.00166
Te21 -0.00076 0.00188 0.00098
Te22 -0.00023 0.00069 0.00095
Te23 -0.00116 0.00215 -0.00216
Te24 -0.00113 -0.00059 0.00142
Ta1 0.17113 0.00118 -0.00024
Ta2 -0.01217 -0.01206 -0.03940
Ta3 -0.00255 0.00935 0.03995
Ta4 -0.00828 -0.00100 -0.00023
Ta5 -0.01293 0.00535 0.03514
Ta6 -0.00423 -0.01334 -0.04091

Ta1 moved by -0.00111 0.01496 -0.00004
N1 -0.00310 0.00408 0.00021
N2 -0.00028 -0.00080 0.00053
N3 -0.01259 0.00417 -0.00152
N4 -0.00031 0.00004 0.00080
Al1 -0.00008 0.00966 -0.00278
Al2 -0.00025 -0.00094 -0.00002
Al3 -0.00108 0.00197 0.00014
Al4 -0.00009 -0.00107 -0.00067
Al5 -0.00003 0.00026 -0.00227
Al6 0.00022 0.00001 -0.00083
Al7 0.00037 -0.00041 -0.00015
Al8 0.00047 0.00146 0.00141
Al9 0.00014 -0.00102 -0.00073
Al10 0.00077 0.00099 -0.00168
Te1 0.00070 0.00029 -0.00005
Te2 0.00156 -0.00233 -0.00021
Te3 -0.00055 0.00573 -0.00122
Te4 -0.00071 -0.00079 0.00157
Te5 0.00009 0.04173 0.01879
Te6 -0.00180 0.02526 0.03122
Te7 0.00049 0.00142 -0.00014
Te8 0.00162 -0.00094 0.00343
Te9 -0.00110 0.01180 -0.01037
Te10 -0.00031 -0.00101 -0.00482
Te11 -0.00119 0.00387 -0.00137
Te12 0.00009 -0.00039 0.00028
Te13 -0.00010 -0.00014 -0.00078
Te14 -0.00107 -0.00310 -0.00004
Te15 0.00260 0.09645 -0.02987
Te16 0.00045 -0.00235 0.00352
Te17 -0.00037 -0.00047 -0.00032
Te18 -0.00285 0.00177 0.00401
Te19 0.00023 0.00069 -0.00039
Te20 -0.00147 -0.00105 0.00172
Te21 -0.00143 0.00026 -0.00009
Te22 0.00152 0.00241 -0.01514
Te23 -0.00094 0.00181 -0.00215
Te24 -0.00090 -0.00057 0.00167
Ta1 0.01173 -0.19558 -0.00760
Ta2 0.01020 0.00267 0.01020
Ta3 0.00411 -0.00067 -0.00263
Ta4 0.00310 -0.00448 0.00136
Ta5 -0.00691 0.00327 0.01476
Ta6 -0.00094 -0.00394 -0.00780

Ta1 moved by 0.00111 -0.01496 0.00004
N1 0.00440 -0.00329 -0.00189
N2 -0.00012 -0.00027 -0.00119
N3 0.00989 -0.00681 -0.00027
N4 -0.00023 0.00092 -0.00091
Al1 0.00045 -0.00963 0.00254
Al2 -0.00024 -0.00106 -0.00050
Al3 -0.00118 -0.00038 0.00095
Al4 0.00012 -0.00085 0.00042
Al5 0.00046 0.00002 -0.00149
Al6 -0.00036 -0.00188 -0.00013
Al7 0.00025 -0.00147 0.00035
Al8 0.00035 0.00001 0.00071
Al9 -0.00017 -0.00093 0.00060
Al10 0.00029 0.00051 -0.00115
Te1 0.00210 0.00153 0.00219
Te2 0.00057 -0.00218 0.00059
Te3 0.00048 -0.00185 -0.00090
Te4 0.00230 0.00148 0.00090
Te5 0.00095 -0.04173 -0.01782
Te6 0.00193 -0.02523 -0.03312
Te7 0.00027 0.00044 -0.00208
Te8 0.00006 -0.00205 0.00270
Te9 0.00055 -0.01260 0.01145
Te10 0.00126 0.00320 0.00004
Te11 -0.00077 0.00399 -0.00113
Te12 0.00007 -0.00042 0.00001
Te13 -0.00090 0.00164 0.00066
Te14 0.00088 -0.00334 0.00086
Te15 -0.00651 -0.10053 0.02982
Te16 -0.00058 0.00013 -0.00172
Te17 0.00013 -0.00147 0.00114
Te18 0.00000 -0.00004 -0.00215
Te19 0.00011 0.00046 -0.00080
Te20 -0.00007 -0.00218 0.00158
Te21 0.00064 0.00016 0.00097
Te22 0.00031 -0.00057 0.01550
Te23 -0.00124 0.00232 -0.00213
Te24 -0.00087 -0.00050 0.00108
Ta1 -0.01222 0.20363 0.00482
Ta2 -0.01127 -0.00273 -0.01122
Ta3 -0.00433 0.00389 0.00599
Ta4 0.00137 0.00278 -0.00109
Ta5 0.00913 -0.00664 -0.01295
Ta6 0.00173 0.00354 0.00878

Ta1 moved by -0.00100 -0.00197 0.01484
N1 -0.00686 -0.00024 -0.00381
N2 -0.00008 -0.00005 -0.00018
N3 0.00006 -0.00261 -0.00546
N4 -0.00033 0.00090 -0.00018
Al1 0.00049 -0.00603 -0.00749
Al2 -0.00045 -0.00116 -0.00085
Al3 -0.00135 0.00044 0.00048
Al4 0.00006 -0.00129 0.00004
Al5 -0.00016 -0.00014 -0.00199
Al6 -0.00032 -0.00163 0.00086
Al7 0.00053 -0.00175 0.00025
Al8 0.00038 0.00016 0.00101
Al9 0.00003 -0.00140 -0.00018
Al10 0.00088 0.00029 -0.00160
Te1 0.00225 0.00111 0.00133
Te2 -0.00062 -0.00196 0.00086
Te3 -0.00039 0.00044 -0.00071
Te4 0.00116 0.00096 0.00223
Te5 0.00167 0.00742 0.02178
Te6 -0.00604 0.02275 0.04965
Te7 0.00045 0.00122 -0.00070
Te8 0.00055 -0.00170 0.00336
Te9 -0.00138 -0.00997 0.02940
Te10 0.00168 -0.00231 -0.00197
Te11 -0.00080 0.00406 -0.00114
Te12 0.00006 -0.00045 0.00011
Te13 -0.00126 0.00091 -0.00002
Te14 0.00088 -0.00268 0.00024
Te15 -0.00256 -0.04176 0.01361
Te16 -0.00014 0.00006 0.00189
Te17 0.00051 -0.00029 -0.00251
Te18 -0.00138 0.00306 -0.00335
Te19 0.00008 0.00046 -0.00094
Te20 -0.00075 -0.00170 0.00232
Te21 -0.00002 -0.00090 -0.00233
Te22 0.00093 -0.00805 0.06588
Te23 -0.00117 0.00245 -0.00216
Te24 -0.00098 -0.00039 0.00133
Ta1 0.01129 0.02148 -0.24936
Ta2 0.00099 0.00436 0.01417
Ta3 -0.00113 0.00673 0.02880
Ta4 0.00146 0.00432 -0.00002
Ta5 -0.00575 0.00440 0.01963
Ta6 0.00756 0.00050 0.02772

Ta1 moved by 0.00100 0.00197 -0.01484
N1 0.00758 0.00111 0.00238
N2 -0.00033 -0.00102 -0.00045
N3 -0.00236 0.00043 0.00369
N4 -0.00020 0.00006 0.00011
Al1 -0.00013 0.00593 0.00740
Al2 -0.00004 -0.00084 0.00039
Al3 -0.00089 0.00116 0.00059
Al4 -0.00003 -0.00064 -0.00030
Al5 0.00060 0.00042 -0.00177
Al6 0.00019 -0.00021 -0.00176
Al7 0.00010 -0.00009 -0.00005
Al8 0.00043 0.00132 0.00108
Al9 -0.00007 -0.00057 0.00004
Al10 0.00017 0.00121 -0.00124
Te1 0.00053 0.00069 0.00078
Te2 0.00280 -0.00251 -0.00050
Te3 0.00024 0.00349 -0.00140
Te4 0.00038 -0.00028 0.00019
Te5 -0.00063 -0.00901 -0.02163
Te6 0.00628 -0.02317 -0.05247
Te7 0.00031 0.00064 -0.00152
Te8 0.00112 -0.00130 0.00278
Te9 0.00082 0.00987 -0.02989
Te10 -0.00072 0.00452 -0.00283
Te11 -0.00117 0.00380 -0.00135
Te12 0.00011 -0.00036 0.00018
Te13 0.00027 0.00057 -0.00012
Te14 -0.00111 -0.00374 0.00053
Te15 -0.00035 0.04309 -0.01509
Te16 0.00001 -0.00236 -0.00011
Te17 -0.00068 -0.00174 0.00333
Te18 -0.00156 -0.00131 0.00523
Te19 0.00026 0.00069 -0.00024
Te20 -0.00081 -0.00156 0.00099
Te21 -0.00077 0.00126 0.00316
Te22 0.00090 0.00875 -0.06164
Te23 -0.00101 0.00168 -0.00211
Te24 -0.00079 -0.00069 0.00143
Ta1 -0.01269 -0.01758 0.24783
Ta2 -0.00129 -0.00389 -0.01458
Ta3 0.00120 -0.00366 -0.02652
Ta4 0.00333 -0.00612 0.00031
Ta5 0.00710 -0.00721 -0.01739
Ta6 -0.00709 -0.00082 -0.02747

Ta2 moved by 0.01500 -0.00002 0.00001
N1 0.02920 -0.00078 0.01403
N2 -0.00006 0.00020 0.00001
N3 0.00451 -0.00669 -0.00755
N4 0.00056 -0.00060 -0.00040
Al1 -0.00268 -0.00374 0.00621
Al2 -0.00069 -0.00103 -0.00011
Al3 -0.00175 0.00053 0.00147
Al4 -0.00017 -0.00029 -0.00113
Al5 0.00044 -0.00012 -0.00204
Al6 0.00090 0.00237 -0.00710
Al7 0.00069 -0.00088 0.00043
Al8 -0.00172 0.00172 -0.00166
Al9 -0.00005 -0.00157 0.00047
Al10 0.00027 0.00027 -0.00092
Te1 0.00899 -0.00330 -0.00182
Te2 0.00089 -0.00213 0.00040
Te3 -0.00071 -0.00121 -0.00237
Te4 0.00101 0.00131 0.00155
Te5 0.02187 -0.00867 -0.00219
Te6 -0.00081 0.00302 -0.00101
Te7 0.00049 0.00103 -0.00105
Te8 0.00040 -0.00116 0.00427
Te9 -0.00115 -0.00199 0.00022
Te10 0.04343 -0.03057 0.01802
Te11 -0.00087 0.00398 -0.00085
Te12 0.00013 -0.00033 0.00019
Te13 0.00011 0.00179 0.00122
Te14 -0.00074 -0.00294 -0.00035
Te15 -0.00196 0.00545 0.00936
Te16 -0.00217 -0.00154 0.00021
Te17 0.03343 0.03606 -0.00221
Te18 -0.00363 0.00146 -0.00070
Te19 0.00020 0.00083 -0.00032
Te20 -0.00161 -0.00362 0.00135
Te21 -0.00130 0.00189 0.00248
Te22 0.02089 -0.00245 -0.01134
Te23 -0.00087 0.00230 -0.00203
Te24 -0.00091 -0.00053 0.00134
Ta1 0.01144 0.01276 0.00330
Ta2 -0.20071 0.01775 -0.01515
Ta3 -0.00549 0.00079 -0.00141
Ta4 0.01410 -0.01813 -0.00750
Ta5 0.02260 -0.00149 0.00223
Ta6 0.01347 0.00027 0.00242

Ta2 moved by -0.01500 0.00002 -0.00001
N1 -0.02752 0.00210 -0.01498
N2 -0.00035 -0.00126 -0.00066
N3 -0.00790 0.00481 0.00538
N4 -0.00110 0.00157 0.00030
Al1 0.00299 0.00381 -0.00639
Al2 0.00020 -0.00096 -0.00038
Al3 -0.00050 0.00107 -0.00043
Al4 0.00021 -0.00165 0.00090
Al5 -0.00001 0.00041 -0.00171
Al6 -0.00098 -0.00422 0.00607
Al7 -0.00007 -0.00098 -0.00020
Al8 0.00252 -0.00026 0.00379
Al9 0.00001 -0.00039 -0.00061
Al10 0.00080 0.00122 -0.00191
Te1 -0.00612 0.00501 0.00383
Te2 0.00125 -0.00233 -0.00005
Te3 0.00046 0.00510 0.00035
Te4 0.00059 -0.00064 0.00091
Te5 -0.02216 0.00708 0.00147
Te6 0.00085 -0.00223 0.00017
Te7 0.00027 0.00085 -0.00116
Te8 0.00129 -0.00187 0.00181
Te9 0.00053 0.00033 0.00178
Te10 -0.04132 0.03076 -0.02165
Te11 -0.00110 0.00388 -0.00165
Te12 0.00004 -0.00049 0.00008
Te13 -0.00109 -0.00029 -0.00131
Te14 0.00053 -0.00351 0.00114
Te15 -0.00066 -0.00306 -0.01161
Te16 0.00202 -0.00077 0.00158
Te17 -0.03260 -0.03639 0.00285
Te18 0.00055 0.00026 0.00245
Te19 0.00014 0.00033 -0.00086
Te20 0.00002 0.00037 0.00192
Te21 0.00050 -0.00147 -0.00155
Te22 -0.02056 0.00379 0.01168
Te23 -0.00131 0.00183 -0.00225
Te24 -0.00086 -0.00054 0.00140
Ta1 -0.01317 -0.01064 -0.00378
Ta2 0.19895 -0.01683 0.01379
Ta3 0.00589 0.00225 0.00444
Ta4 -0.00853 0.01600 0.00715
Ta5 -0.01971 -0.00153 -0.00079
Ta6 -0.01297 -0.00050 -0.00131

Ta2 moved by -0.00111 0.01496 -0.00004
N1 -0.00677 0.02475 0.04679
N2 -0.00070 -0.00131 -0.00126
N3 -0.00271 0.00750 -0.00347
N4 -0.00004 -0.00016 -0.00056
Al1 0.00173 0.00260 -0.00344
Al2 -0.00113 -0.00067 0.00046
Al3 0.00401 0.00278 0.00219
Al4 0.00028 -0.00067 0.00044
Al5 0.00007 0.00068 -0.00092
Al6 -0.00163 0.00448 -0.00688
Al7 0.00126 -0.00087 0.00065
Al8 -0.00296 0.00341 0.00251
Al9 -0.00031 -0.00048 0.00068
Al10 0.00061 0.00154 -0.00056
Te1 -0.00179 0.00012 -0.00262
Te2 0.00025 -0.00207 0.00060
Te3 -0.00129 0.00960 0.00150
Te4 0.00064 -0.00258 0.00131
Te5 -0.01454 0.01902 -0.00340
Te6 -0.00180 0.00005 0.00081
Te7 0.00040 0.00068 -0.00143
Te8 0.00166 -0.00151 0.00222
Te9 -0.00186 0.00026 0.00199
Te10 -0.04681 0.06249 -0.03699
Te11 -0.00136 0.00388 -0.00133
Te12 0.00026 -0.00068 -0.00044
Te13 -0.00018 0.00134 -0.00029
Te14 -0.00012 -0.00323 -0.00087
Te15 0.00119 0.00397 -0.00163
Te16 -0.00064 -0.00258 0.00202
Te17 0.04270 0.06694 -0.01090
Te18 -0.00124 0.00047 0.00348
Te19 0.00006 0.00003 -0.00095
Te20 -0.00209 -0.00133 0.00076
Te21 -0.00148 0.00259 0.00176
Te22 0.00614 0.01762 -0.00875
Te23 -0.00128 0.00171 -0.00260
Te24 -0.00114 -0.00062 0.00106
Ta1 0.01075 0.00375 0.00494
Ta2 0.02916 -0.22798 -0.01326
Ta3 0.00451 -0.00080 0.00598
Ta4 -0.00637 0.02212 0.00616
Ta5 -0.00415 -0.00948 0.00565
Ta6 -0.00125 -0.00733 0.00858

Ta2 moved by 0.00111 -0.01496 0.00004
N1 0.00877 -0.02397 -0.04944
N2 0.00029 0.00025 0.00061
N3 -0.00104 -0.00885 0.00157
N4 -0.00049 0.00111 0.00044
Al1 -0.00147 -0.00251 0.00328
Al2 0.00063 -0.00131 -0.00092
Al3 -0.00619 -0.00116 -0.00108
Al4 -0.00023 -0.00125 -0.00067
Al5 0.00035 -0.00040 -0.00282
Al6 0.00152 -0.00619 0.00568
Al7 -0.00063 -0.00096 -0.00043
Al8 0.00369 -0.00188 -0.00035
Al9 0.00026 -0.00149 -0.00079
Al10 0.00047 -0.00005 -0.00225
Te1 0.00466 0.00154 0.00455
Te2 0.00194 -0.00242 -0.00029
Te3 0.00097 -0.00585 -0.00366
Te4 0.00104 0.00327 0.00121
Te5 0.01484 -0.02076 0.00261
Te6 0.00183 0.00097 -0.00163
Te7 0.00036 0.00119 -0.00078
Te8 0.00005 -0.00152 0.00387
Te9 0.00130 -0.00194 0.00002
Te10 0.05039 -0.06265 0.03406
Te11 -0.00061 0.00398 -0.00118
Te12 -0.00009 -0.00014 0.00069
Te13 -0.00090 0.00020 0.00019
Te14 -0.00012 -0.00321 0.00160
Te15 -0.00378 -0.00135 -0.00039
Te16 0.00045 0.00025 -0.00024
Te17 -0.04070 -0.06635 0.01140
Te18 -0.00166 0.00122 -0.00174
Te19 0.00028 0.00111 -0.00024
Te20 0.00049 -0.00196 0.00245
Te21 0.00072 -0.00210 -0.00090
Te22 -0.00485 -0.01597 0.00877
Te23 -0.00089 0.00241 -0.00167
Te24 -0.00063 -0.00046 0.00167
Ta1 -0.01191 -0.00172 -0.00538
Ta2 -0.03456 0.22805 0.01308
Ta3 -0.00470 0.00411 -0.00273
Ta4 0.01172 -0.02418 -0.00660
Ta5 0.00654 0.00603 -0.00410
Ta6 0.00188 0.00690 -0.00750

Ta2 moved by -0.00100 -0.00197 0.01484
N1 0.01290 0.01700 0.14189
N2 -0.00252 -0.00345 -0.00197
N3 -0.00642 0.00028 -0.00197
N4 0.00220 -0.00355 -0.00188
Al1 0.00215 -0.00189 0.00101
Al2 -0.00022 -0.00013 0.00000
Al3 0.00947 0.00210 0.00374
Al4 0.00009 0.00105 -0.00137
Al5 0.00017 0.00047 -0.00005
Al6 -0.00221 -0.00531 0.00083
Al7 0.00027 -0.00010 0.00047
Al8 -0.00936 0.00630 -0.00081
Al9 0.00034 0.00121 -0.00185
Al10 0.00028 0.00112 0.00071
Te1 0.00356 -0.00362 0.00033
Te2 0.00059 -0.00342 -0.00103
Te3 -0.00173 0.00090 -0.00190
Te4 0.00120 0.00172 0.00069
Te5 -0.00253 -0.00980 0.00619
Te6 -0.00326 -0.00180 0.00134
Te7 0.00028 0.00038 -0.00178
Te8 0.00164 -0.00252 0.00428
Te9 -0.00122 0.00032 0.00018
Te10 0.02872 -0.03790 0.02512
Te11 -0.00146 0.00387 -0.00132
Te12 0.00008 -0.00133 0.00007
Te13 -0.00003 0.00095 0.00288
Te14 0.00032 -0.00383 0.00010
Te15 0.00069 -0.00311 -0.00657
Te16 -0.00020 -0.00089 0.00234
Te17 -0.01104 -0.02676 0.00843
Te18 -0.00090 -0.00122 0.00147
Te19 0.00016 -0.00008 -0.00081
Te20 -0.00072 -0.00232 0.00242
Te21 -0.00072 0.00128 0.00038
Te22 -0.01293 -0.00654 0.00736
Te23 -0.00108 0.00177 -0.00263
Te24 -0.00079 -0.00098 0.00117
Ta1 0.03588 0.01332 0.01733
Ta2 -0.00352 0.01719 -0.26294
Ta3 0.00124 0.01420 0.03397
Ta4 -0.03369 0.02825 0.01887
Ta5 -0.00357 0.00634 0.00225
Ta6 -0.00211 0.00054 0.00304

Ta2 moved by 0.00100 0.00197 -0.01484
N1 -0.01203 -0.02121 -0.15601
N2 0.00210 0.00238 0.00127
N3 0.00280 -0.00187 -0.00008
N4 -0.00273 0.00449 0.00173
Al1 -0.00188 0.00197 -0.00117
Al2 -0.00028 -0.00184 -0.00046
Al3 -0.01157 -0.00049 -0.00248
Al4 -0.00005 -0.00296 0.00113
Al5 0.00024 -0.00018 -0.00367
Al6 0.00216 0.00345 -0.00177
Al7 0.00037 -0.00174 -0.00024
Al8 0.00999 -0.00473 0.00303
Al9 -0.00038 -0.00315 0.00171
Al10 0.00081 0.00039 -0.00351
Te1 -0.00069 0.00567 0.00247
Te2 0.00158 -0.00110 0.00140
Te3 0.00149 0.00285 -0.00021
Te4 0.00041 -0.00103 0.00180
Te5 0.00352 0.00739 -0.00672
Te6 0.00332 0.00279 -0.00208
Te7 0.00048 0.00148 -0.00043
Te8 0.00009 -0.00052 0.00181
Te9 0.00066 -0.00201 0.00183
Te10 -0.02689 0.03912 -0.02956
Te11 -0.00051 0.00398 -0.00116
Te12 0.00009 0.00051 0.00019
Te13 -0.00100 0.00061 -0.00299
Te14 -0.00055 -0.00262 0.00063
Te15 -0.00334 0.00565 0.00445
Te16 0.00005 -0.00142 -0.00058
Te17 0.01093 0.02507 -0.00751
Te18 -0.00193 0.00293 0.00035
Te19 0.00017 0.00121 -0.00039
Te20 -0.00089 -0.00092 0.00084
Te21 -0.00007 -0.00084 0.00048
Te22 0.01459 0.00837 -0.00743
Te23 -0.00110 0.00234 -0.00165
Te24 -0.00097 -0.00010 0.00156
Ta1 -0.03784 -0.01136 -0.01841
Ta2 0.00255 -0.01035 0.27563
Ta3 -0.00137 -0.01107 -0.03161
Ta4 0.03903 -0.03027 -0.01948
Ta5 0.00584 -0.00985 -0.00081
Ta6 0.00281 -0.00101 -0.00188

Ta3 moved by 0.01500 -0.00002 0.00001
N1 0.02555 -0.00884 -0.01337
N2 -0.00031 -0.00057 -0.00068
N3 0.00783 -0.00766 0.00992
N4 -0.00012 0.00024 -0.00043
Al1 -0.00302 -0.00555 -0.00518
Al2 -0.00311 -0.00304 0.00188
Al3 -0.00185 0.00109 0.00099
Al4 0.00048 -0.00087 -0.00024
Al5 0.00136 0.00041 -0.00180
Al6 0.00181 0.00356 0.00332
Al7 0.00108 0.00044 -0.00191
Al8 0.00090 0.00119 0.00103
Al9 -0.00064 -0.00119 -0.00003
Al10 -0.00062 0.00074 -0.00112
Te1 0.00258 0.00109 0.00182
Te2 0.00810 -0.00495 0.00664
Te3 -0.00101 -0.00221 -0.00166
Te4 0.00133 0.00188 0.00231
Te5 0.00125 -0.00281 0.00106
Te6 0.02391 0.01460 0.00882
Te7 0.00045 0.00069 -0.00198
Te8 0.00091 -0.00188 0.00303
Te9 0.02065 -0.01121 0.00692
Te10 -0.00241 0.00028 0.00188
Te11 -0.00086 0.00372 -0.00133
Te12 0.00085 0.00027 0.00048
Te13 -0.00028 0.00005 -0.00045
Te14 -0.00088 -0.00357 -0.00216
Te15 0.00087 0.00343 -0.01416
Te16 -0.00241 -0.00140 0.00132
Te17 -0.00193 -0.00062 -0.00030
Te18 0.03903 -0.04280 -0.00624
Te19 0.00010 0.00062 -0.00064
Te20 -0.00053 -0.00125 0.00208
Te21 0.02210 0.02427 -0.01086
Te22 0.00147 0.00271 -0.00091
Te23 -0.00107 0.00227 -0.00242
Te24 -0.00069 -0.00115 0.00083
Ta1 0.00191 0.00564 -0.00070
Ta2 -0.00552 0.00431 0.00125
Ta3 -0.19992 0.03083 0.00026
Ta4 0.01958 -0.00175 0.00967
Ta5 0.01362 0.00234 -0.00129
Ta6 0.02947 -0.00331 0.00432

Ta3 moved by -0.01500 0.00002 -0.00001
N1 -0.02431 0.00960 0.01074
N2 -0.00009 -0.00054 0.00002
N3 -0.01116 0.00589 -0.01146
N4 -0.00043 0.00071 0.00039
Al1 0.00337 0.00565 0.00499
Al2 0.00253 0.00099 -0.00246
Al3 -0.00045 0.00053 0.00012
Al4 -0.00045 -0.00108 -0.00006
Al5 -0.00093 -0.00013 -0.00194
Al6 -0.00199 -0.00541 -0.00423
Al7 -0.00035 -0.00242 0.00210
Al8 -0.00005 0.00033 0.00106
Al9 0.00062 -0.00075 -0.00019
Al10 0.00170 0.00077 -0.00173
Te1 0.00021 0.00071 0.00024
Te2 -0.00602 0.00041 -0.00582
Te3 0.00075 0.00612 -0.00034
Te4 0.00026 -0.00130 0.00013
Te5 -0.00028 0.00038 -0.00157
Te6 -0.02627 -0.01546 -0.00969
Te7 0.00032 0.00118 -0.00023
Te8 0.00081 -0.00113 0.00311
Te9 -0.02261 0.01085 -0.00524
Te10 0.00322 0.00200 -0.00674
Te11 -0.00110 0.00414 -0.00117
Te12 -0.00068 -0.00109 -0.00018
Te13 -0.00062 0.00134 0.00023
Te14 0.00070 -0.00279 0.00293
Te15 -0.00361 -0.00108 0.01219
Te16 0.00229 -0.00087 0.00046
Te17 0.00165 -0.00135 0.00101
Te18 -0.04023 0.04228 0.00793
Te19 0.00023 0.00054 -0.00054
Te20 -0.00107 -0.00194 0.00124
Te21 -0.02192 -0.02253 0.01139
Te22 0.00050 -0.00099 0.00074
Te23 -0.00112 0.00185 -0.00184
Te24 -0.00110 0.00009 0.00196
Ta1 -0.00406 -0.00327 0.00004
Ta2 0.00585 -0.00411 -0.00178
Ta3 0.20018 -0.02527 0.00266
Ta4 -0.01374 -0.00040 -0.00833
Ta5 -0.01219 -0.00555 0.00280
Ta6 -0.02836 0.00311 -0.00298

Ta3 moved by -0.00111 0.01496 -0.00004
N1 -0.01329 0.02140 0.01544
N2 -0.00032 -0.00087 -0.00069
N3 0.00240 -0.00007 -0.00147
N4 -0.00016 0.00017 -0.00019
Al1 0.00150 0.00339 0.00082
Al2 -0.00007 0.00029 0.00136
Al3 -0.00033 0.00126 0.00051
Al4 0.00001 -0.00100 -0.00030
Al5 0.00017 0.00034 -0.00178
Al6 -0.00068 0.00617 0.00141
Al7 0.00080 -0.00063 0.00183
Al8 -0.00023 0.00130 0.00076
Al9 0.00000 -0.00108 -0.00004
Al10 0.00056 0.00117 -0.00116
Te1 0.00106 0.00005 -0.00051
Te2 -0.00282 0.00186 -0.00922
Te3 -0.00114 0.00343 0.00000
Te4 0.00072 -0.00344 0.00083
Te5 0.00015 -0.00066 -0.00096
Te6 0.02040 0.03104 0.00487
Te7 0.00028 0.00093 -0.00158
Te8 0.00099 -0.00134 0.00303
Te9 -0.01727 0.02001 -0.00201
Te10 0.00074 0.00106 -0.00285
Te11 -0.00126 0.00380 -0.00121
Te12 0.00041 -0.00054 0.00042
Te13 -0.00044 0.00098 0.00011
Te14 0.00010 -0.00257 -0.00019
Te15 0.00160 0.00402 -0.00615
Te16 -0.00034 -0.00174 0.00169
Te17 0.00034 0.00024 -0.00024
Te18 -0.05117 0.07931 0.01611
Te19 0.00024 0.00044 -0.00071
Te20 -0.00089 -0.00147 0.00143
Te21 0.02918 0.05650 -0.01802
Te22 0.00222 0.00248 -0.00074
Te23 -0.00097 0.00134 -0.00196
Te24 -0.00115 -0.00032 0.00172
Ta1 -0.00854 -0.00213 0.00400
Ta2 -0.00074 -0.00276 0.01169
Ta3 0.04056 -0.21208 -0.00135
Ta4 0.00886 0.01153 -0.00848
Ta5 -0.00267 -0.00892 0.00001
Ta6 -0.00880 -0.01287 -0.00624

Ta3 moved by 0.00111 -0.01496 0.00004
N1 0.01504 -0.02122 -0.01795
N2 -0.00009 -0.00016 0.00011
N3 -0.00613 -0.00126 -0.00067
N4 -0.00038 0.00081 0.00016
Al1 -0.00121 -0.00331 -0.00104
Al2 -0.00049 -0.00235 -0.00187
Al3 -0.00190 0.00032 0.00048
Al4 0.00003 -0.00096 0.00002
Al5 0.00027 -0.00006 -0.00201
Al6 0.00053 -0.00791 -0.00221
Al7 -0.00010 -0.00127 -0.00168
Al8 0.00102 0.00013 0.00132
Al9 -0.00003 -0.00092 -0.00014
Al10 0.00051 0.00034 -0.00171
Te1 0.00178 0.00177 0.00265
Te2 0.00504 -0.00649 0.00995
Te3 0.00096 0.00057 -0.00210
Te4 0.00088 0.00403 0.00159
Te5 0.00087 -0.00186 0.00049
Te6 -0.02120 -0.03056 -0.00571
Te7 0.00047 0.00095 -0.00062
Te8 0.00069 -0.00166 0.00310
Te9 0.01573 -0.02070 0.00392
Te10 0.00029 0.00121 -0.00197
Te11 -0.00070 0.00406 -0.00127
Te12 -0.00022 -0.00025 -0.00012
Te13 -0.00060 0.00059 -0.00015
Te14 -0.00035 -0.00383 0.00098
Te15 -0.00427 -0.00142 0.00406
Te16 0.00013 -0.00057 0.00009
Te17 -0.00053 -0.00215 0.00105
Te18 0.05136 -0.08060 -0.01472
Te19 0.00009 0.00072 -0.00046
Te20 -0.00067 -0.00174 0.00189
Te21 -0.02811 -0.05422 0.01796
Te22 -0.00037 -0.00042 0.00070
Te23 -0.00121 0.00279 -0.00230
Te24 -0.00062 -0.00074 0.00105
Ta1 0.00734 0.00421 -0.00460
Ta2 -0.00011 0.00283 -0.01264
Ta3 -0.04459 0.21686 0.00597
Ta4 -0.00356 -0.01348 0.00929
Ta5 0.00457 0.00539 0.00161
Ta6 0.00988 0.01251 0.00750

Ta3 moved by -0.00100 -0.00197 0.01484
N1 -0.01141 0.03111 0.15363
N2 0.00001 -0.00125 -0.00137
N3 0.00152 -0.00468 -0.00100
N4 -0.00034 -0.00018 -0.00156
Al1 -0.00226 -0.00075 -0.00057
Al2 0.00825 0.00334 0.00102
Al3 -0.00154 0.00127 0.00221
Al4 0.00002 0.00053 0.00163
Al5 -0.00005 -0.00024 -0.00091
Al6 0.00287 -0.00213 -0.00411
Al7 -0.00781 0.00351 0.00285
Al8 0.00092 0.00127 0.00201
Al9 -0.00022 0.00101 0.00112
Al10 0.00073 0.00053 -0.00058
Te1 0.00201 0.00108 -0.00024
Te2 0.00002 -0.00960 0.00173
Te3 -0.00079 0.00064 -0.00042
Te4 0.00087 0.00156 0.00182
Te5 0.00200 -0.00307 0.00066
Te6 0.00396 -0.00263 0.00364
Te7 -0.00064 0.00022 -0.00191
Te8 0.00064 -0.00151 0.00217
Te9 0.01035 -0.00154 0.00671
Te10 -0.00065 0.00352 -0.00144
Te11 -0.00118 0.00380 -0.00184
Te12 -0.00209 -0.00212 -0.00191
Te13 -0.00133 0.00053 -0.00065
Te14 -0.00102 -0.00317 0.00179
Te15 -0.00186 0.00271 -0.00125
Te16 -0.00035 0.00040 0.00178
Te17 0.00042 -0.00344 0.00235
Te18 0.00353 0.00590 0.00510
Te19 0.00106 -0.00046 -0.00185
Te20 -0.00078 -0.00293 0.00024
Te21 -0.01667 -0.02418 0.01549
Te22 0.00297 0.00300 0.00190
Te23 -0.00077 0.00166 -0.00215
Te24 0.00054 -0.00176 -0.00045
Ta1 -0.03906 -0.00591 0.02376
Ta2 -0.00282 0.00454 0.03149
Ta3 0.00901 0.02208 -0.28680
Ta4 0.03915 -0.02746 0.04217
Ta5 0.00279 0.00494 0.00596
Ta6 0.00001 -0.00008 -0.00226

Ta3 moved by 0.00100 0.00197 -0.01484
N1 0.01228 -0.02824 -0.14010
N2 -0.00041 0.00019 0.00076
N3 -0.00506 0.00315 -0.00106
N4 -0.00020 0.00114 0.00150
Al1 0.00257 0.00082 0.00036
Al2 -0.00882 -0.00535 -0.00162
Al3 -0.00073 0.00033 -0.00118
Al4 0.00003 -0.00246 -0.00188
Al5 0.00046 0.00054 -0.00289
Al6 -0.00295 0.00041 0.00317
Al7 0.00848 -0.00540 -0.00275
Al8 -0.00009 0.00019 0.00010
Al9 0.00017 -0.00297 -0.00128
Al10 0.00035 0.00099 -0.00228
Te1 0.00084 0.00076 0.00243
Te2 0.00208 0.00497 -0.00264
Te3 0.00055 0.00319 -0.00169
Te4 0.00070 -0.00087 0.00065
Te5 -0.00094 0.00051 -0.00114
Te6 -0.00401 0.00359 -0.00435
Te7 0.00142 0.00168 -0.00026
Te8 0.00107 -0.00149 0.00394
Te9 -0.01100 -0.00004 -0.00463
Te10 0.00161 -0.00128 -0.00334
Te11 -0.00079 0.00405 -0.00064
Te12 0.00225 0.00130 0.00218
Te13 0.00030 0.00099 0.00056
Te14 0.00088 -0.00323 -0.00097
Te15 -0.00075 -0.00010 -0.00101
Te16 0.00018 -0.00274 0.00004
Te17 -0.00063 0.00144 -0.00156
Te18 -0.00650 -0.00419 -0.00335
Te19 -0.00073 0.00163 0.00070
Te20 -0.00081 -0.00031 0.00304
Te21 0.01615 0.02498 -0.01438
Te22 -0.00109 -0.00098 -0.00199
Te23 -0.00140 0.00245 -0.00212
Te24 -0.00229 0.00067 0.00319
Ta1 0.03676 0.00811 -0.02337
Ta2 0.00206 -0.00393 -0.03137
Ta3 -0.00849 -0.02115 0.27225
Ta4 -0.03326 0.02520 -0.03983
Ta5 -0.00089 -0.00834 -0.00427
Ta6 0.00065 -0.00021 0.00307

Ta4 moved by 0.01500 -0.00002 0.00001
N1 0.09744 -0.05742 0.00841
N2 -0.00037 -0.00058 -0.00020
N3 0.08204 0.06724 -0.01363
N4 0.00007 0.00048 -0.00002
Al1 0.00296 0.00049 0.00039
Al2 -0.00099 -0.00095 -0.00025
Al3 -0.00020 0.00073 0.00033
Al4 0.00014 -0.00093 -0.00031
Al5 0.00025 0.00012 -0.00192
Al6 -0.00222 -0.00094 0.00019
Al7 0.00101 -0.00075 -0.00010
Al8 -0.00114 0.00060 0.00097
Al9 -0.00020 -0.00079 -0.00015
Al10 0.00054 0.00083 -0.00150
Te1 0.00226 -0.00005 0.00188
Te2 0.00193 -0.00284 -0.00080
Te3 0.00474 0.00695 -0.00256
Te4 0.00222 0.00224 0.00255
Te5 0.00292 -0.00147 -0.00049
Te6 0.00100 0.00131 -0.00179
Te7 0.00044 0.00095 -0.00102
Te8 0.00194 -0.00122 0.00332
Te9 0.00293 -0.00173 0.00139
Te10 0.00637 -0.00237 -0.00370
Te11 -0.00087 0.00391 -0.00120
Te12 0.00019 -0.00042 0.00026
Te13 0.00047 0.00174 -0.00014
Te14 0.00051 -0.00247 0.00082
Te15 -0.01047 0.00099 -0.00090
Te16 0.00030 -0.00129 0.00063
Te17 -0.00128 -0.00065 0.00021
Te18 0.00506 -0.00090 -0.00117
Te19 -0.00006 0.00069 -0.00055
Te20 -0.00195 -0.00199 0.00008
Te21 -0.00278 0.00011 0.00034
Te22 0.00145 0.00317 0.00273
Te23 -0.00108 0.00202 -0.00209
Te24 -0.00091 -0.00056 0.00150
Ta1 0.00992 0.00279 -0.00025
Ta2 0.01049 -0.00792 -0.03715
Ta3 0.01608 0.00934 0.03982
Ta4 -0.25887 -0.02578 0.00762
Ta5 0.01614 0.01014 0.03177
Ta6 0.01159 -0.00281 -0.03334

Ta4 moved by -0.01500 0.00002 -0.00001
N1 -0.10161 0.06334 -0.01101
N2 -0.00003 -0.00045 -0.00042
N3 -0.08189 -0.06463 0.01072
N4 -0.00062 0.00049 -0.00006
Al1 -0.00263 -0.00046 -0.00057
Al2 0.00050 -0.00104 -0.00023
Al3 -0.00206 0.00086 0.00071
Al4 -0.00009 -0.00100 0.00006
Al5 0.00020 0.00016 -0.00186
Al6 0.00211 -0.00095 -0.00117
Al7 -0.00038 -0.00107 0.00030
Al8 0.00197 0.00085 0.00116
Al9 0.00016 -0.00117 0.00001
Al10 0.00051 0.00065 -0.00134
Te1 0.00059 0.00190 0.00028
Te2 0.00028 -0.00166 0.00115
Te3 -0.00521 -0.00374 0.00053
Te4 -0.00059 -0.00152 -0.00001
Te5 -0.00190 -0.00106 0.00005
Te6 -0.00093 -0.00029 0.00090
Te7 0.00032 0.00093 -0.00118
Te8 -0.00024 -0.00180 0.00277
Te9 -0.00351 0.00006 0.00054
Te10 -0.00551 0.00441 -0.00146
Te11 -0.00110 0.00396 -0.00128
Te12 -0.00002 -0.00039 0.00002
Te13 -0.00155 -0.00020 0.00007
Te14 -0.00078 -0.00397 -0.00005
Te15 0.00743 0.00172 -0.00135
Te16 -0.00047 -0.00108 0.00118
Te17 0.00104 -0.00131 0.00054
Te18 -0.00801 0.00259 0.00335
Te19 0.00040 0.00048 -0.00061
Te20 0.00035 -0.00125 0.00319
Te21 0.00198 0.00032 0.00055
Te22 0.00041 -0.00102 -0.00268
Te23 -0.00109 0.00211 -0.00217
Te24 -0.00086 -0.00053 0.00124
Ta1 -0.01166 -0.00056 -0.00023
Ta2 -0.01221 0.00876 0.03711
Ta3 -0.01719 -0.00575 -0.03776
Ta4 0.26740 0.01324 -0.00498
Ta5 -0.01339 -0.01278 -0.02958
Ta6 -0.01011 0.00287 0.03353

Ta4 moved by -0.00111 0.01496 -0.00004
N1 -0.05993 0.04892 -0.01284
N2 -0.00053 -0.00060 0.00086
N3 0.03699 0.04205 -0.01165
N4 -0.00002 0.00041 0.00155
Al1 -0.00197 -0.00080 0.00035
Al2 -0.00005 -0.00082 -0.00076
Al3 -0.00114 0.00068 0.00022
Al4 -0.00023 -0.00125 -0.00126
Al5 0.00111 -0.00019 -0.00252
Al6 0.00160 -0.00092 0.00020
Al7 0.00022 -0.00013 -0.00018
Al8 0.00084 0.00125 0.00031
Al9 0.00020 -0.00117 -0.00118
Al10 -0.00049 0.00057 -0.00219
Te1 0.00206 0.00144 0.00034
Te2 0.00117 -0.00197 0.00073
Te3 0.01588 0.05807 -0.02177
Te4 0.00305 0.00736 0.00824
Te5 0.00088 -0.00070 -0.00121
Te6 -0.00128 -0.00276 0.00096
Te7 0.00037 0.00095 -0.00094
Te8 0.00189 -0.00188 0.00396
Te9 -0.00055 -0.00141 0.00055
Te10 -0.00241 0.00354 -0.01223
Te11 -0.00111 0.00398 -0.00086
Te12 0.00009 -0.00035 0.00069
Te13 -0.00179 0.00128 -0.00045
Te14 0.00012 -0.00284 0.00096
Te15 0.00722 0.01002 -0.00381
Te16 0.00010 -0.00183 0.00121
Te17 -0.00166 0.00773 0.00319
Te18 -0.00221 0.02156 0.02663
Te19 0.00056 0.00164 0.00055
Te20 -0.00138 -0.00032 0.00136
Te21 -0.00148 0.00221 -0.00465
Te22 0.00118 0.00139 0.00025
Te23 -0.00097 0.00215 -0.00207
Te24 -0.00084 -0.00054 0.00177
Ta1 -0.00144 -0.00250 0.00458
Ta2 -0.01875 0.02303 0.03399
Ta3 -0.00205 0.01348 -0.02663
Ta4 0.00339 -0.26000 0.00571
Ta5 0.02263 0.02374 0.03467
Ta6 0.00071 0.00553 -0.02661

Ta4 moved by 0.00111 -0.01496 0.00004
N1 0.05833 -0.04641 0.01076
N2 0.00013 -0.00043 -0.00150
N3 -0.03789 -0.04216 0.00925
N4 -0.00053 0.00057 -0.00167
Al1 0.00239 0.00084 -0.00056
Al2 -0.00044 -0.00118 0.00028
Al3 -0.00110 0.00089 0.00083
Al4 0.00027 -0.00069 0.00104
Al5 -0.00070 0.00047 -0.00124
Al6 -0.00176 -0.00087 -0.00121
Al7 0.00040 -0.00175 0.00040
Al8 -0.00004 0.00017 0.00181
Al9 -0.00025 -0.00081 0.00107
Al10 0.00158 0.00092 -0.00064
Te1 0.00077 0.00039 0.00183
Te2 0.00101 -0.00253 -0.00038
Te3 -0.01731 -0.05775 0.02079
Te4 -0.00157 -0.00702 -0.00591
Te5 0.00014 -0.00176 0.00078
Te6 0.00137 0.00378 -0.00172
Te7 0.00039 0.00092 -0.00126
Te8 -0.00022 -0.00112 0.00213
Te9 -0.00006 -0.00033 0.00136
Te10 0.00343 -0.00128 0.00742
Te11 -0.00085 0.00387 -0.00163
Te12 0.00007 -0.00047 -0.00042
Te13 0.00074 0.00027 0.00040
Te14 -0.00035 -0.00360 -0.00017
Te15 -0.01001 -0.00761 0.00167
Te16 -0.00027 -0.00054 0.00058
Te17 0.00146 -0.00967 -0.00229
Te18 -0.00075 -0.02023 -0.02558
Te19 -0.00023 -0.00050 -0.00174
Te20 -0.00017 -0.00294 0.00193
Te21 0.00068 -0.00187 0.00546
Te22 0.00062 0.00060 -0.00034
Te23 -0.00121 0.00198 -0.00220
Te24 -0.00093 -0.00053 0.00096
Ta1 -0.00005 0.00497 -0.00501
Ta2 0.01693 -0.02209 -0.03395
Ta3 0.00172 -0.01022 0.02921
Ta4 0.00393 0.25788 -0.00567
Ta5 -0.01982 -0.02634 -0.03229
Ta6 0.00018 -0.00580 0.02741

Ta4 moved by -0.00100 -0.00197 0.01484
N1 0.01342 -0.00853 -0.01202
N2 -0.00035 -0.00007 0.00094
N3 -0.02236 -0.02169 -0.01124
N4 -0.00010 0.00132 0.00184
Al1 0.00041 0.00072 0.00266
Al2 -0.00003 -0.00226 -0.00115
Al3 -0.00057 -0.00049 -0.00157
Al4 0.00010 -0.00169 -0.00072
Al5 0.00055 -0.00012 -0.00274
Al6 -0.00034 -0.00067 0.00180
Al7 0.00004 -0.00194 -0.00153
Al8 -0.00028 -0.00101 -0.00030
Al9 -0.00009 -0.00152 -0.00065
Al10 0.00017 0.00067 -0.00264
Te1 0.00123 0.00099 0.00118
Te2 0.00130 -0.00120 0.00028
Te3 -0.00598 -0.02854 0.02721
Te4 -0.00044 -0.00029 -0.00475
Te5 0.00066 0.00156 -0.00377
Te6 0.00145 0.00641 -0.00250
Te7 0.00040 0.00120 -0.00077
Te8 0.00096 -0.00055 0.00323
Te9 0.00003 -0.00545 -0.00159
Te10 0.00108 -0.00023 0.07336
Te11 -0.00096 0.00398 -0.00051
Te12 0.00000 0.00010 0.00076
Te13 -0.00039 0.00123 0.00129
Te14 -0.00054 -0.00257 0.00048
Te15 -0.00441 -0.00040 0.00671
Te16 -0.00008 -0.00063 -0.00029
Te17 0.00022 0.00150 -0.00065
Te18 -0.00670 0.02460 0.06054
Te19 0.00031 0.00132 0.00053
Te20 -0.00147 -0.00104 0.00247
Te21 -0.00022 -0.00415 0.00384
Te22 0.00104 -0.00185 -0.00088
Te23 -0.00116 0.00217 -0.00174
Te24 -0.00092 -0.00021 0.00248
Ta1 -0.00102 0.00270 -0.00089
Ta2 -0.00644 0.00388 0.01772
Ta3 0.00718 -0.00826 0.04206
Ta4 0.02868 0.04079 -0.27261
Ta5 0.00957 0.00826 0.02346
Ta6 -0.01394 -0.00800 0.05069

Ta4 moved by 0.00100 0.00197 -0.01484
N1 -0.01100 0.00900 0.01045
N2 -0.00004 -0.00098 -0.00157
N3 0.01854 0.01947 0.00951
N4 -0.00046 -0.00036 -0.00192
Al1 -0.00005 -0.00070 -0.00284
Al2 -0.00046 0.00030 0.00065
Al3 -0.00169 0.00208 0.00262
Al4 -0.00005 -0.00025 0.00048
Al5 -0.00016 0.00040 -0.00103
Al6 0.00025 -0.00108 -0.00274
Al7 0.00058 0.00009 0.00173
Al8 0.00109 0.00249 0.00243
Al9 0.00003 -0.00044 0.00052
Al10 0.00094 0.00083 -0.00021
Te1 0.00161 0.00082 0.00099
Te2 0.00086 -0.00330 0.00001
Te3 0.00555 0.03117 -0.02892
Te4 0.00199 0.00107 0.00724
Te5 0.00036 -0.00407 0.00328
Te6 -0.00134 -0.00538 0.00172
Te7 0.00036 0.00068 -0.00142
Te8 0.00078 -0.00246 0.00286
Te9 -0.00063 0.00391 0.00356
Te10 -0.00008 0.00228 -0.07316
Te11 -0.00100 0.00387 -0.00198
Te12 0.00017 -0.00092 -0.00048
Te13 -0.00065 0.00029 -0.00137
Te14 0.00032 -0.00389 0.00026
Te15 0.00186 0.00294 -0.00873
Te16 -0.00010 -0.00171 0.00207
Te17 -0.00038 -0.00367 0.00152
Te18 0.00386 -0.02477 -0.06192
Te19 0.00002 -0.00020 -0.00174
Te20 -0.00021 -0.00221 0.00078
Te21 -0.00059 0.00452 -0.00298
Te22 0.00078 0.00387 0.00075
Te23 -0.00102 0.00195 -0.00252
Te24 -0.00085 -0.00087 0.00027
Ta1 -0.00038 -0.00051 0.00032
Ta2 0.00512 -0.00312 -0.01793
Ta3 -0.00848 0.01212 -0.04041
Ta4 -0.02452 -0.04114 0.27224
Ta5 -0.00710 -0.01064 -0.02079
Ta6 0.01618 0.00857 -0.05160

Ta5 moved by 0.01500 -0.00002 0.00001
N1 0.00548 0.00948 0.00351
N2 0.00005 -0.00133 -0.00067
N3 0.02984 0.00318 -0.02358
N4 0.00015 0.00147 0.00017
Al1 -0.00234 0.00246 -0.00584
Al2 -0.00025 -0.00086 -0.00043
Al3 -0.00194 0.00122 -0.00053
Al4 0.00030 -0.00144 0.00067
Al5 0.00010 0.00040 -0.00174
Al6 -0.00053 -0.00513 0.00668
Al7 0.00041 -0.00092 -0.00013
Al8 -0.00091 -0.00058 0.00358
Al9 0.00011 -0.00037 -0.00098
Al10 0.00067 0.00097 -0.00186
Te1 0.00201 -0.00036 -0.00021
Te2 0.00033 -0.00246 0.00110
Te3 0.00058 0.00183 -0.00013
Te4 -0.00033 0.00137 0.00180
Te5 0.02673 0.01028 0.00110
Te6 -0.00236 -0.00304 0.00103
Te7 0.00036 0.00083 -0.00127
Te8 0.00106 -0.00175 0.00200
Te9 -0.00001 0.00186 0.00103
Te10 0.03573 0.02966 -0.02001
Te11 -0.00067 0.00393 -0.00241
Te12 0.00014 -0.00051 0.00012
Te13 0.00679 0.00746 0.00499
Te14 0.00002 -0.00347 0.00027
Te15 -0.00275 -0.00249 -0.00943
Te16 0.00139 -0.00112 0.00124
Te17 0.03056 -0.03400 0.00093
Te18 -0.00363 0.00177 0.00216
Te19 0.00024 0.00033 -0.00074
Te20 -0.00058 0.00022 0.00255
Te21 0.00003 -0.00077 -0.00172
Te22 0.02513 -0.00065 0.01074
Te23 -0.00102 0.00192 -0.00169
Te24 -0.00091 -0.00057 0.00140
Ta1 0.01260 -0.00594 -0.00675
Ta2 0.02030 -0.00374 -0.00440
Ta3 0.01305 -0.00103 0.00398
Ta4 0.01677 0.02131 0.01219
Ta5 -0.20312 -0.02936 0.01607
Ta6 -0.00958 -0.00007 0.00523

Ta5 moved by -0.01500 0.00002 -0.00001
N1 -0.00373 -0.00844 -0.00553
N2 -0.00044 0.00027 0.00002
N3 -0.03326 -0.00464 0.02213
N4 -0.00070 -0.00050 -0.00027
Al1 0.00270 -0.00243 0.00566
Al2 -0.00026 -0.00113 -0.00005
Al3 -0.00031 0.00038 0.00157
Al4 -0.00025 -0.00050 -0.00091
Al5 0.00032 -0.00012 -0.00201
Al6 0.00040 0.00328 -0.00774
Al7 0.00023 -0.00094 0.00036
Al8 0.00174 0.00205 -0.00143
Al9 -0.00016 -0.00161 0.00086
Al10 0.00041 0.00053 -0.00097
Te1 0.00074 0.00218 0.00237
Te2 0.00179 -0.00206 -0.00072
Te3 -0.00094 0.00198 -0.00188
Te4 0.00199 -0.00064 0.00069
Te5 -0.02428 -0.01172 -0.00180
Te6 0.00231 0.00386 -0.00180
Te7 0.00040 0.00104 -0.00095
Te8 0.00065 -0.00128 0.00408
Te9 -0.00059 -0.00348 0.00096
Te10 -0.03574 -0.02939 0.01628
Te11 -0.00129 0.00393 -0.00010
Te12 0.00004 -0.00030 0.00014
Te13 -0.00787 -0.00611 -0.00526
Te14 -0.00023 -0.00293 0.00048
Te15 0.00009 0.00491 0.00723
Te16 -0.00157 -0.00125 0.00059
Te17 -0.03186 0.03378 -0.00032
Te18 0.00088 0.00002 -0.00035
Te19 0.00010 0.00082 -0.00044
Te20 -0.00104 -0.00347 0.00068
Te21 -0.00087 0.00116 0.00263
Te22 -0.02165 0.00189 -0.01025
Te23 -0.00116 0.00221 -0.00258
Te24 -0.00086 -0.00050 0.00134
Ta1 -0.01401 0.00819 0.00629
Ta2 -0.02201 0.00385 0.00329
Ta3 -0.01278 0.00428 -0.00076
Ta4 -0.01281 -0.02352 -0.01262
Ta5 0.20602 0.02674 -0.01474
Ta6 0.00988 -0.00038 -0.00420

Ta5 moved by -0.00111 0.01496 -0.00004
N1 0.00191 0.00583 -0.00382
N2 0.00009 -0.00116 -0.00073
N3 0.00586 0.02693 0.04403
N4 -0.00044 0.00045 -0.00037
Al1 -0.00022 0.00068 -0.00215
Al2 0.00014 -0.00048 0.00031
Al3 -0.00505 0.00336 0.00305
Al4 0.00005 -0.00099 0.00041
Al5 0.00002 0.00079 -0.00135
Al6 0.00173 0.00471 -0.00829
Al7 -0.00023 -0.00071 0.00090
Al8 0.00285 0.00381 0.00299
Al9 -0.00010 -0.00100 0.00035
Al10 0.00079 0.00122 -0.00101
Te1 0.00166 0.00183 0.00062
Te2 0.00085 -0.00216 -0.00075
Te3 0.00162 0.00279 -0.00166
Te4 0.00140 0.00006 0.00323
Te5 0.01292 0.01934 -0.00444
Te6 -0.00067 0.00073 -0.00007
Te7 0.00033 0.00072 -0.00129
Te8 0.00106 -0.00178 0.00254
Te9 -0.00012 0.00090 0.00142
Te10 0.04048 0.05839 -0.03441
Te11 -0.00073 0.00376 -0.00280
Te12 -0.00002 -0.00053 -0.00026
Te13 0.00297 0.00176 0.00026
Te14 0.00047 -0.00285 0.00026
Te15 -0.00401 0.00682 0.00001
Te16 -0.00098 -0.00250 0.00241
Te17 -0.04528 0.06799 -0.00779
Te18 -0.00226 0.00208 0.00390
Te19 0.00018 0.00025 -0.00086
Te20 -0.00150 -0.00384 0.00089
Te21 -0.00024 0.00249 0.00295
Te22 -0.00897 0.01794 -0.01337
Te23 -0.00084 0.00187 -0.00271
Te24 -0.00073 -0.00056 0.00094
Ta1 -0.00856 0.00607 0.00619
Ta2 -0.00212 -0.00750 0.00691
Ta3 0.00295 -0.00515 0.00752
Ta4 0.01225 0.02316 0.01244
Ta5 -0.00989 -0.22731 -0.02018
Ta6 0.00038 -0.00822 0.00376

Ta5 moved by 0.00111 -0.01496 0.00004
N1 0.00001 -0.00420 0.00214
N2 -0.00048 0.00009 0.00007
N3 -0.00938 -0.02885 -0.04638
N4 -0.00012 0.00049 0.00025
Al1 0.00058 -0.00066 0.00198
Al2 -0.00060 -0.00149 -0.00077
Al3 0.00273 -0.00175 -0.00193
Al4 0.00000 -0.00093 -0.00065
Al5 0.00040 -0.00051 -0.00239
Al6 -0.00180 -0.00641 0.00705
Al7 0.00083 -0.00112 -0.00068
Al8 -0.00196 -0.00228 -0.00085
Al9 0.00005 -0.00095 -0.00048
Al10 0.00030 0.00028 -0.00181
Te1 0.00118 0.00000 0.00150
Te2 0.00132 -0.00233 0.00105
Te3 -0.00198 0.00089 -0.00040
Te4 0.00029 0.00070 -0.00074
Te5 -0.01138 -0.02129 0.00380
Te6 0.00076 0.00025 -0.00078
Te7 0.00042 0.00115 -0.00092
Te8 0.00064 -0.00125 0.00356
Te9 -0.00046 -0.00258 0.00056
Te10 -0.04143 -0.05797 0.03102
Te11 -0.00124 0.00410 0.00028
Te12 0.00018 -0.00029 0.00053
Te13 -0.00402 -0.00047 -0.00060
Te14 -0.00071 -0.00358 0.00050
Te15 0.00136 -0.00412 -0.00199
Te16 0.00081 0.00012 -0.00056
Te17 0.04246 -0.06704 0.00822
Te18 -0.00059 -0.00037 -0.00211
Te19 0.00016 0.00089 -0.00033
Te20 -0.00014 0.00061 0.00235
Te21 -0.00059 -0.00203 -0.00208
Te22 0.01175 -0.01649 0.01368
Te23 -0.00133 0.00225 -0.00156
Te24 -0.00103 -0.00052 0.00180
Ta1 0.00674 -0.00385 -0.00666
Ta2 0.00103 0.00744 -0.00791
Ta3 -0.00297 0.00816 -0.00420
Ta4 -0.00830 -0.02519 -0.01304
Ta5 0.01624 0.22300 0.02208
Ta6 0.00026 0.00811 -0.00261

Ta5 moved by -0.00100 -0.00197 0.01484
N1 0.00643 0.00308 -0.00110
N2 0.00148 -0.00303 -0.00214
N3 -0.01529 0.00419 0.15025
N4 -0.00249 -0.00347 -0.00164
Al1 -0.00261 -0.00152 0.00152
Al2 0.00002 -0.00030 -0.00005
Al3 -0.01045 0.00234 0.00534
Al4 -0.00014 0.00085 -0.00143
Al5 0.00030 0.00053 -0.00041
Al6 0.00264 -0.00427 0.00073
Al7 -0.00001 -0.00041 0.00023
Al8 0.01007 0.00791 -0.00136
Al9 -0.00001 0.00072 -0.00103
Al10 0.00065 0.00120 0.00044
Te1 0.00099 0.00138 0.00397
Te2 0.00098 -0.00271 -0.00033
Te3 -0.00004 -0.00177 -0.00389
Te4 0.00131 0.00032 0.00261
Te5 -0.00248 -0.01273 0.00755
Te6 0.00338 -0.00182 0.00202
Te7 0.00028 0.00040 -0.00161
Te8 0.00126 -0.00316 0.00395
Te9 0.00140 -0.00097 0.00061
Te10 -0.02932 -0.03552 0.02668
Te11 -0.00094 0.00395 -0.00238
Te12 0.00011 -0.00088 0.00010
Te13 -0.00489 0.00074 0.01199
Te14 0.00068 -0.00432 -0.00030
Te15 -0.00210 -0.00069 -0.00355
Te16 0.00035 -0.00050 0.00012
Te17 0.00553 -0.01911 0.00917
Te18 0.00020 -0.00108 0.00091
Te19 0.00014 0.00015 -0.00083
Te20 -0.00140 -0.00250 0.00202
Te21 -0.00050 0.00135 -0.00074
Te22 0.01397 -0.00999 0.00610
Te23 -0.00092 0.00184 -0.00322
Te24 -0.00090 -0.00119 0.00156
Ta1 -0.03366 0.01223 0.01681
Ta2 -0.00040 0.00607 0.00103
Ta3 -0.00349 0.00163 0.00559
Ta4 0.03000 0.02957 0.02581
Ta5 0.03373 0.01269 -0.29200
Ta6 -0.00388 0.01879 0.03091

Ta5 moved by 0.00100 0.00197 -0.01484
N1 -0.00461 -0.00171 -0.00067
N2 -0.00186 0.00194 0.00144
N3 0.01295 -0.01056 -0.16562
N4 0.00192 0.00440 0.00150
Al1 0.00299 0.00160 -0.00171
Al2 -0.00048 -0.00168 -0.00042
Al3 0.00810 -0.00072 -0.00406
Al4 0.00019 -0.00276 0.00118
Al5 0.00011 -0.00025 -0.00332
Al6 -0.00279 0.00243 -0.00170
Al7 0.00061 -0.00143 0.00001
Al8 -0.00910 -0.00632 0.00358
Al9 -0.00003 -0.00264 0.00087
Al10 0.00044 0.00031 -0.00325
Te1 0.00177 0.00045 -0.00186
Te2 0.00119 -0.00178 0.00063
Te3 -0.00022 0.00560 0.00185
Te4 0.00031 0.00042 -0.00015
Te5 0.00371 0.01039 -0.00804
Te6 -0.00328 0.00279 -0.00279
Te7 0.00047 0.00146 -0.00060
Te8 0.00045 0.00010 0.00218
Te9 -0.00196 -0.00070 0.00141
Te10 0.02916 0.03639 -0.03074
Te11 -0.00103 0.00390 -0.00010
Te12 0.00006 0.00006 0.00017
Te13 0.00388 0.00128 -0.01073
Te14 -0.00090 -0.00216 0.00113
Te15 -0.00052 0.00330 0.00134
Te16 -0.00052 -0.00185 0.00169
Te17 -0.00565 0.01712 -0.00828
Te18 -0.00318 0.00282 0.00096
Te19 0.00019 0.00098 -0.00038
Te20 -0.00022 -0.00075 0.00126
Te21 -0.00028 -0.00094 0.00162
Te22 -0.01199 0.01188 -0.00612
Te23 -0.00127 0.00227 -0.00107
Te24 -0.00086 0.00010 0.00117
Ta1 0.03279 -0.01018 -0.01804
Ta2 -0.00059 -0.00637 -0.00218
Ta3 0.00333 0.00134 -0.00222
Ta4 -0.02573 -0.03171 -0.02668
Ta5 -0.03194 -0.00951 0.30774
Ta6 0.00441 -0.01928 -0.03103

Ta6 moved by 0.01500 -0.00002 0.00001
N1 0.00905 0.00648 -0.00470
N2 -0.00001 -0.00062 -0.00062
N3 0.02600 0.01367 0.00840
N4 -0.00055 0.00053 0.00008
Al1 -0.00199 0.00529 0.00484
Al2 -0.00263 0.00098 -0.00181
Al3 -0.00157 0.00086 0.00137
Al4 -0.00059 -0.00085 -0.00013
Al5 -0.00063 -0.00025 -0.00178
Al6 -0.00130 -0.00681 -0.00497
Al7 0.00059 -0.00217 0.00235
Al8 0.00071 0.00103 0.00124
Al9 0.00047 -0.00078 -0.00017
Al10 0.00161 0.00072 -0.00142
Te1 0.00107 0.00096 0.00068
Te2 0.00068 -0.00192 0.00241
Te3 0.00086 0.00605 0.00134
Te4 0.00062 0.00012 -0.00166
Te5 0.00058 0.00068 -0.00160
Te6 0.02106 -0.00525 -0.01014
Te7 0.00040 0.00099 -0.00056
Te8 0.00095 -0.00160 0.00301
Te9 0.02869 0.01451 -0.00658
Te10 -0.00123 0.00171 -0.00481
Te11 -0.00101 0.00414 -0.00141
Te12 0.00088 -0.00105 -0.00034
Te13 0.00093 0.00017 -0.00219
Te14 0.00677 -0.00044 -0.00453
Te15 -0.00229 -0.00321 0.00908
Te16 0.00184 0.00027 0.00101
Te17 -0.00092 -0.00171 0.00196
Te18 0.03813 0.04935 0.00769
Te19 0.00010 0.00029 -0.00084
Te20 -0.00105 -0.00141 0.00196
Te21 0.02624 -0.02356 0.01286
Te22 0.00111 -0.00471 -0.00005
Te23 -0.00130 0.00199 -0.00187
Te24 -0.00059 0.00004 0.00208
Ta1 0.00343 -0.00001 0.00724
Ta2 0.01293 -0.00064 -0.00215
Ta3 0.02850 -0.00557 0.00257
Ta4 0.01285 -0.00009 -0.01367
Ta5 -0.00917 -0.00232 -0.00397
Ta6 -0.20022 -0.04586 -0.00020

Ta6 moved by -0.01500 0.00002 -0.00001
N1 -0.00715 -0.00527 0.00295
N2 -0.00041 -0.00045 0.00002
N3 -0.02903 -0.01562 -0.01131
N4 0.00001 0.00045 -0.00012
Al1 0.00243 -0.00517 -0.00498
Al2 0.00224 -0.00304 0.00126
Al3 -0.00066 0.00073 -0.00036
Al4 0.00062 -0.00112 -0.00015
Al5 0.00105 0.00054 -0.00200
Al6 0.00110 0.00503 0.00411
Al7 -0.00009 0.00019 -0.00216
Al8 0.00011 0.00043 0.00085
Al9 -0.00049 -0.00119 -0.00002
Al10 -0.00054 0.00079 -0.00144
Te1 0.00168 0.00085 0.00147
Te2 0.00144 -0.00251 -0.00209
Te3 -0.00109 -0.00208 -0.00336
Te4 0.00099 0.00045 0.00406
Te5 0.00049 -0.00314 0.00112
Te6 -0.01902 0.00473 0.00919
Te7 0.00035 0.00089 -0.00165
Te8 0.00076 -0.00141 0.00315
Te9 -0.02769 -0.01466 0.00812
Te10 0.00233 0.00061 -0.00005
Te11 -0.00095 0.00372 -0.00108
Te12 -0.00073 0.00025 0.00063
Te13 -0.00198 0.00138 0.00209
Te14 -0.00687 -0.00598 0.00585
Te15 -0.00035 0.00573 -0.01100
Te16 -0.00197 -0.00263 0.00073
Te17 0.00076 -0.00028 -0.00120
Te18 -0.04244 -0.04984 -0.00607
Te19 0.00025 0.00087 -0.00033
Te20 -0.00054 -0.00181 0.00133
Te21 -0.02825 0.02545 -0.01248
Te22 0.00075 0.00661 -0.00001
Te23 -0.00088 0.00213 -0.00239
Te24 -0.00115 -0.00109 0.00071
Ta1 -0.00429 0.00207 -0.00788
Ta2 -0.01351 0.00051 0.00119
Ta3 -0.02937 0.00886 0.00125
Ta4 -0.00882 -0.00211 0.01494
Ta5 0.01025 -0.00098 0.00589
Ta6 0.20066 0.04713 0.00117

Ta6 moved by -0.00111 0.01496 -0.00004
N1 -0.00312 0.00162 -0.00220
N2 -0.00028 -0.00071 -0.00062
N3 0.00783 0.02685 0.01232
N4 -0.00028 0.00016 -0.00045
Al1 -0.00015 0.00271 0.00013
Al2 -0.00122 0.00073 0.00158
Al3 -0.00117 0.00145 0.00037
Al4 -0.00004 -0.00100 -0.00015
Al5 0.00041 0.00041 -0.00175
Al6 0.00066 0.00720 0.00236
Al7 0.00067 0.00001 0.00188
Al8 0.00051 0.00127 0.00110
Al9 -0.00006 -0.00089 0.00013
Al10 0.00051 0.00121 -0.00122
Te1 0.00115 0.00098 0.00082
Te2 0.00114 -0.00157 -0.00065
Te3 -0.00116 0.00203 0.00138
Te4 0.00190 0.00215 0.00160
Te5 0.00097 -0.00079 -0.00147
Te6 -0.01838 0.02532 0.00581
Te7 0.00050 0.00093 -0.00171
Te8 0.00104 -0.00119 0.00314
Te9 0.01665 0.01925 -0.00163
Te10 -0.00012 0.00178 -0.00222
Te11 -0.00093 0.00340 -0.00111
Te12 0.00011 -0.00063 0.00025
Te13 -0.00070 0.00042 -0.00090
Te14 0.00367 -0.00024 -0.01060
Te15 -0.00242 0.00670 -0.00761
Te16 -0.00073 -0.00534 0.00036
Te17 0.00071 0.00006 -0.00162
Te18 0.05451 0.09397 0.01659
Te19 -0.00015 0.00022 -0.00085
Te20 -0.00100 -0.00192 0.00121
Te21 -0.03371 0.05908 -0.01694
Te22 -0.00148 0.00439 -0.00006
Te23 -0.00125 0.00158 -0.00198
Te24 -0.00064 -0.00054 0.00154
Ta1 0.01175 -0.00162 0.00022
Ta2 -0.00106 -0.00718 -0.00049
Ta3 -0.00579 -0.01087 -0.00019
Ta4 -0.00133 0.00451 -0.00656
Ta5 0.00181 -0.00973 0.01924
Ta6 -0.02934 -0.22613 -0.00903

Ta6 moved by 0.00111 -0.01496 0.00004
N1 0.00519 -0.00018 0.00031
N2 -0.00012 -0.00034 0.00006
N3 -0.01106 -0.02949 -0.01521
N4 -0.00027 0.00082 0.00043
Al1 0.00055 -0.00265 -0.00031
Al2 0.00081 -0.00277 -0.00212
Al3 -0.00109 0.00013 0.00059
Al4 0.00008 -0.00096 -0.00014
Al5 0.00001 -0.00012 -0.00205
Al6 -0.00075 -0.00885 -0.00312
Al7 -0.00015 -0.00192 -0.00174
Al8 0.00032 0.00017 0.00098
Al9 0.00002 -0.00109 -0.00033
Al10 0.00056 0.00029 -0.00166
Te1 0.00165 0.00088 0.00137
Te2 0.00107 -0.00289 0.00099
Te3 0.00097 0.00190 -0.00346
Te4 -0.00028 -0.00147 0.00081
Te5 0.00009 -0.00173 0.00102
Te6 0.01981 -0.02515 -0.00665
Te7 0.00025 0.00097 -0.00048
Te8 0.00067 -0.00181 0.00301
Te9 -0.01656 -0.02029 0.00348
Te10 0.00106 0.00052 -0.00258
Te11 -0.00103 0.00446 -0.00136
Te12 0.00005 -0.00016 0.00006
Te13 -0.00039 0.00113 0.00085
Te14 -0.00386 -0.00637 0.01185
Te15 -0.00024 -0.00402 0.00551
Te16 0.00054 0.00296 0.00139
Te17 -0.00092 -0.00199 0.00243
Te18 -0.06052 -0.09546 -0.01526
Te19 0.00050 0.00094 -0.00031
Te20 -0.00058 -0.00129 0.00210
Te21 0.03063 -0.05653 0.01686
Te22 0.00336 -0.00232 0.00004
Te23 -0.00092 0.00255 -0.00228
Te24 -0.00111 -0.00052 0.00124
Ta1 -0.01350 0.00374 -0.00086
Ta2 0.00016 0.00695 -0.00046
Ta3 0.00498 0.01390 0.00362
Ta4 0.00575 -0.00636 0.00717
Ta5 0.00014 0.00640 -0.01757
Ta6 0.03415 0.22804 0.01177

Ta6 moved by -0.00100 -0.00197 0.01484
N1 -0.00506 -0.00432 0.00219
N2 -0.00039 -0.00079 -0.00188
N3 -0.00741 0.03760 0.16430
N4 -0.00011 -0.00048 -0.00184
Al1 0.00220 -0.00086 -0.00074
Al2 -0.00890 0.00317 0.00176
Al3 -0.00013 0.00122 0.00282
Al4 0.00017 0.00134 0.00074
Al5 0.00055 0.00006 -0.00114
Al6 -0.00212 -0.00199 -0.00293
Al7 0.00843 0.00363 0.00259
Al8 -0.00022 0.00154 0.00216
Al9 -0.00033 0.00045 0.00204
Al10 0.00033 0.00027 0.00017
Te1 0.00126 0.00012 -0.00028
Te2 0.00212 -0.00244 0.00091
Te3 -0.00099 0.00183 -0.00326
Te4 0.00084 0.00254 0.00270
Te5 -0.00142 -0.00279 0.00038
Te6 -0.00206 -0.00077 0.00152
Te7 0.00142 -0.00003 -0.00236
Te8 0.00030 -0.00191 0.00179
Te9 -0.01578 -0.00290 0.00629
Te10 0.00143 0.00210 -0.00314
Te11 -0.00115 0.00385 -0.00151
Te12 0.00230 -0.00201 -0.00189
Te13 -0.00167 0.00089 -0.00081
Te14 0.00033 -0.01252 0.00624
Te15 -0.00140 0.00273 -0.00038
Te16 -0.00034 -0.00091 0.00111
Te17 0.00026 -0.00338 0.00161
Te18 -0.01333 -0.00098 0.00400
Te19 -0.00099 -0.00034 -0.00170
Te20 -0.00044 -0.00235 0.00107
Te21 0.01318 -0.01864 0.01267
Te22 -0.00149 0.00151 0.00214
Te23 -0.00122 0.00178 -0.00262
Te24 -0.00237 -0.00190 -0.00077
Ta1 0.03775 -0.00354 0.02911
Ta2 0.00052 0.00908 0.00340
Ta3 0.00204 -0.00285 -0.00151
Ta4 -0.03167 -0.03104 0.04832
Ta5 0.00618 0.00329 0.03104
Ta6 0.01936 0.02073 -0.30430

Ta6 moved by 0.00100 0.00197 -0.01484
N1 0.00684 0.00553 -0.00414
N2 -0.00001 -0.00027 0.00129
N3 0.00414 -0.03678 -0.15060
N4 -0.00044 0.00143 0.00178
Al1 -0.00183 0.00096 0.00056
Al2 0.00850 -0.00517 -0.00237
Al3 -0.00210 0.00037 -0.00183
Al4 -0.00012 -0.00327 -0.00100
Al5 -0.00013 0.00024 -0.00264
Al6 0.00198 0.00025 0.00199
Al7 -0.00788 -0.00552 -0.00249
Al8 0.00102 -0.00010 -0.00005
Al9 0.00029 -0.00241 -0.00220
Al10 0.00075 0.00124 -0.00305
Te1 0.00155 0.00171 0.00244
Te2 -0.00002 -0.00202 -0.00053
Te3 0.00073 0.00199 0.00111
Te4 0.00077 -0.00184 -0.00022
Te5 0.00244 0.00023 -0.00086
Te6 0.00241 0.00166 -0.00236
Te7 -0.00069 0.00193 0.00020
Te8 0.00140 -0.00111 0.00433
Te9 0.01533 0.00130 -0.00422
Te10 -0.00049 0.00015 -0.00165
Te11 -0.00082 0.00399 -0.00095
Te12 -0.00212 0.00118 0.00217
Te13 0.00059 0.00065 0.00081
Te14 -0.00040 0.00595 -0.00686
Te15 -0.00124 -0.00008 -0.00186
Te16 0.00017 -0.00148 0.00067
Te17 -0.00043 0.00138 -0.00082
Te18 0.01056 0.00279 -0.00236
Te19 0.00134 0.00151 0.00056
Te20 -0.00115 -0.00088 0.00220
Te21 -0.01408 0.01913 -0.01156
Te22 0.00332 0.00056 -0.00220
Te23 -0.00096 0.00234 -0.00163
Te24 0.00059 0.00082 0.00352
Ta1 -0.03851 0.00590 -0.02879
Ta2 -0.00133 -0.00910 -0.00417
Ta3 -0.00219 0.00591 0.00466
Ta4 0.03533 0.02882 -0.04574
Ta5 -0.00436 -0.00611 -0.02837
Ta6 -0.01874 -0.02377 0.28724
```

### The modes' shifts

Each relaxed mode's eigenvector was applied to the two cells' dynamical matrices, which gives its frequency in each to first order and keeps the modes paired. The bulk modulus from the two cells is 0.4023/0.02400 = 16.8 GPa. For the highest mode the slope is (935.37 − 931.22)/0.4023 = 10.31 cm⁻¹ per GPa, and its Grüneisen parameter, the modulus times the slope over the frequency, is 16.8 × 10.31/933.4 = 0.19. An error bar is half the difference between the slopes from squeezing and from stretching, so it holds both the noise and the curvature.

| cm⁻¹ | Symmetry | Squeezed | Stretched | Slope (cm⁻¹ per GPa) | Grüneisen parameter | Kinetic energy and motion |
| --- | --- | --- | --- | --- | --- | --- |
| 26.15 | A | 26.27 | 26.08 | 0.47 ± 0.11 | 0.30 | Te 82% |
| 27.81 | A | 28.24 | 27.49 | 1.87 ± 0.25 | 1.13 | Te 76% |
| 31.70 | A | 31.66 | 31.87 | -0.53 ± 0.33 | -0.28 | Te 84% |
| 34.39 | A | 34.78 | 34.13 | 1.62 ± 0.29 | 0.79 | Te 88% |
| 37.47 | A | 37.80 | 37.26 | 1.33 ± 0.26 | 0.60 | Te 93% |
| 39.25 | A | 39.43 | 39.23 | 0.52 ± 0.37 | 0.22 | Te 92% |
| 40.46 | A | 41.04 | 39.96 | 2.70 ± 0.14 | 1.12 | Te 86% |
| 43.76 | A | 44.17 | 43.43 | 1.84 ± 0.15 | 0.70 | Te 88% |
| 46.40 | A | 47.08 | 45.82 | 3.13 ± 0.17 | 1.13 | Te 91% |
| 46.83 | A | 47.31 | 46.44 | 2.17 ± 0.18 | 0.78 | Te 91% |
| 48.20 | A | 48.59 | 47.92 | 1.68 ± 0.25 | 0.58 | Te 82% |
| 50.68 | A | 51.03 | 50.40 | 1.56 ± 0.14 | 0.52 | Te 86% |
| 53.00 | A | 53.18 | 52.86 | 0.80 ± 0.12 | 0.25 | Te 80% |
| 54.26 | A | 54.63 | 53.94 | 1.71 ± 0.11 | 0.53 | Te 82% |
| 55.01 | A | 55.42 | 54.64 | 1.94 ± 0.11 | 0.59 | Te 77%, Ta 16% |
| 57.15 | A | 57.55 | 56.81 | 1.84 ± 0.12 | 0.54 | Te 86% |
| 58.54 | A | 59.00 | 58.19 | 2.01 ± 0.22 | 0.58 | Te 86% |
| 59.81 | A | 60.18 | 59.55 | 1.58 ± 0.24 | 0.44 | Te 89% |
| 61.69 | A | 61.89 | 61.52 | 0.92 ± 0.09 | 0.25 | Te 81% |
| 62.91 | A | 63.22 | 62.63 | 1.45 ± 0.06 | 0.39 | Te 85% |
| 67.21 | A | 67.70 | 66.80 | 2.26 ± 0.15 | 0.56 | Te 78%, Ta 16% |
| 68.34 | A | 68.39 | 68.30 | 0.23 ± 0.04 | 0.06 | Te 82% |
| 70.24 | A | 70.77 | 69.76 | 2.51 ± 0.10 | 0.60 | Te 82% |
| 70.82 | A | 70.94 | 70.73 | 0.51 ± 0.05 | 0.12 | Te 85% |
| 71.67 | A | 72.10 | 71.32 | 1.92 ± 0.17 | 0.45 | Te 85% |
| 72.53 | A | 72.90 | 72.21 | 1.73 ± 0.09 | 0.40 | Te 84% |
| 74.68 | A | 75.46 | 74.00 | 3.64 ± 0.16 | 0.82 | Te 89% |
| 74.86 | A | 75.03 | 74.74 | 0.70 ± 0.09 | 0.16 | Te 82% |
| 76.24 | A | 76.91 | 75.68 | 3.05 ± 0.21 | 0.67 | Te 86% |
| 76.50 | A | 76.75 | 76.28 | 1.17 ± 0.04 | 0.26 | Te 75%, Ta 15% |
| 78.90 | A | 79.22 | 78.59 | 1.56 ± 0.01 | 0.33 | Te 79%, Ta 16% |
| 79.51 | A | 79.81 | 79.26 | 1.38 ± 0.10 | 0.29 | Te 78%, Ta 17% |
| 80.98 | A | 81.12 | 80.86 | 0.64 ± 0.03 | 0.13 | Te 85% |
| 82.68 | A | 83.04 | 82.35 | 1.71 ± 0.06 | 0.35 | Te 78% |
| 84.60 | A | 84.88 | 84.37 | 1.26 ± 0.13 | 0.25 | Te 86% |
| 85.30 | A | 85.67 | 84.94 | 1.81 ± 0.03 | 0.36 | Te 85% |
| 87.46 | A | 87.75 | 87.19 | 1.39 ± 0.02 | 0.27 | Te 87% |
| 90.17 | A | 90.67 | 89.69 | 2.44 ± 0.03 | 0.45 | Te 79% |
| 92.40 | A | 92.79 | 92.04 | 1.85 ± 0.04 | 0.34 | Te 66%, Ta 27% |
| 93.00 | A | 93.39 | 92.63 | 1.90 ± 0.05 | 0.34 | Te 85% |
| 94.30 | A | 94.71 | 93.90 | 2.00 ± 0.03 | 0.36 | Te 76%, Ta 18% |
| 96.37 | A | 96.92 | 95.86 | 2.63 ± 0.05 | 0.46 | Te 75%, Ta 21% |
| 99.06 | A | 99.34 | 98.77 | 1.40 ± 0.04 | 0.24 | Te 79%, Ta 16% |
| 99.46 | A | 99.83 | 99.11 | 1.77 ± 0.04 | 0.30 | Te 81%, Ta 15% |
| 101.56 | A | 102.04 | 101.10 | 2.36 ± 0.02 | 0.39 | Te 80%, Ta 16% |
| 103.41 | A | 103.94 | 102.88 | 2.65 ± 0.06 | 0.43 | Te 84% |
| 104.01 | A | 104.32 | 103.69 | 1.57 ± 0.05 | 0.25 | Te 83% |
| 105.21 | A | 105.65 | 104.77 | 2.19 ± 0.06 | 0.35 | Te 65%, Ta 32% |
| 108.29 | A | 108.36 | 108.21 | 0.37 ± 0.02 | 0.06 | Te 78%, Ta 20% |
| 109.54 | A | 109.47 | 109.62 | -0.37 ± 0.01 | -0.06 | Ta 58%, Te 38% |
| 110.10 | A | 110.57 | 109.65 | 2.28 ± 0.04 | 0.35 | Te 86% |
| 112.27 | A | 112.59 | 111.96 | 1.57 ± 0.03 | 0.23 | Te 88% |
| 113.10 | A | 113.38 | 112.82 | 1.40 ± 0.05 | 0.21 | Te 77%, Ta 21% |
| 115.89 | A | 116.09 | 115.70 | 0.96 ± 0.01 | 0.14 | Te 86% |
| 117.07 | A | 117.51 | 116.64 | 2.17 ± 0.03 | 0.31 | Te 93% |
| 118.33 | A | 118.73 | 117.92 | 2.00 ± 0.06 | 0.28 | Te 87% |
| 120.84 | A | 121.19 | 120.48 | 1.76 ± 0.04 | 0.24 | Te 83% |
| 121.76 | A | 122.26 | 121.24 | 2.55 ± 0.12 | 0.35 | Te 80%, Ta 19% |
| 122.64 | A | 123.28 | 122.00 | 3.20 ± 0.09 | 0.44 | Te 89% |
| 124.46 | A | 124.86 | 124.06 | 2.00 ± 0.08 | 0.27 | Te 92% |
| 127.99 | A | 128.37 | 127.59 | 1.94 ± 0.06 | 0.25 | Te 94% |
| 129.14 | A | 129.71 | 128.55 | 2.89 ± 0.12 | 0.37 | Te 83%, Ta 16% |
| 131.47 | A | 131.85 | 131.08 | 1.90 ± 0.06 | 0.24 | Te 85% |
| 133.40 | A | 133.91 | 132.89 | 2.54 ± 0.08 | 0.32 | Te 79%, Ta 20% |
| 135.33 | A | 135.81 | 134.86 | 2.35 ± 0.06 | 0.29 | Te 87% |
| 140.37 | A | 140.88 | 139.85 | 2.56 ± 0.09 | 0.31 | Te 89% |
| 142.18 | A | 142.85 | 141.49 | 3.37 ± 0.11 | 0.40 | Te 76%, Ta 23% |
| 143.52 | A | 143.73 | 143.29 | 1.08 ± 0.06 | 0.13 | Te 70%, Ta 29% |
| 146.82 | A | 147.16 | 146.47 | 1.73 ± 0.07 | 0.20 | Te 64%, Ta 35% |
| 149.34 | A | 149.35 | 149.28 | 0.16 ± 0.13 | 0.02 | Te 64%, Ta 35% |
| 150.52 | A | 151.09 | 149.95 | 2.83 ± 0.08 | 0.32 | Te 82%, Ta 17% |
| 155.42 | A | 155.81 | 155.01 | 1.99 ± 0.10 | 0.21 | Ta 58%, Te 41% |
| 157.51 | A | 157.99 | 157.02 | 2.41 ± 0.09 | 0.26 | Te 95% |
| 162.05 | A | 162.66 | 161.38 | 3.19 ± 0.23 | 0.33 | Ta 59%, Te 40% |
| 168.54 | A | 168.81 | 168.24 | 1.42 ± 0.13 | 0.14 | Ta 57%, Te 42% |
| 172.36 | A | 171.79 | 172.84 | -2.61 ± 0.13 | -0.25 | Te 96% |
| 173.91 | A | 173.75 | 174.01 | -0.63 ± 0.13 | -0.06 | Te 99% |
| 176.27 | A | 176.76 | 175.76 | 2.48 ± 0.09 | 0.24 | Ta 66%, Te 34% |
| 178.05 | A | 178.49 | 177.60 | 2.21 ± 0.08 | 0.21 | Ta 63%, Te 37% |
| 181.16 | A | 181.67 | 180.63 | 2.60 ± 0.11 | 0.24 | Ta 61%, Te 39% |
| 185.84 | A | 186.27 | 185.38 | 2.20 ± 0.13 | 0.20 | Ta 64%, Te 36% |
| 188.37 | A | 188.85 | 187.88 | 2.41 ± 0.06 | 0.21 | Ta 70%, Te 28% |
| 189.96 | A | 190.59 | 189.33 | 3.12 ± 0.10 | 0.28 | Ta 68%, Te 30% |
| 194.05 | A | 194.08 | 193.99 | 0.23 ± 0.06 | 0.02 | Ta 49%, Te 41% |
| 194.81 | A | 195.72 | 193.94 | 4.42 ± 0.03 | 0.38 | Al 69%, Te 19% |
| 200.19 | A | 199.95 | 200.37 | -1.04 ± 0.14 | -0.09 | Ta 59%, Te 39% |
| 203.90 | A | 203.66 | 204.14 | -1.19 ± 0.02 | -0.10 | N 64%, Al 21%, Te 15% |
| 210.56 | A | 211.55 | 209.60 | 4.84 ± 0.06 | 0.39 | Al 37%, Te 35%, Ta 21% |
| 213.42 | A | 214.39 | 212.47 | 4.76 ± 0.07 | 0.37 | Te 36%, Al 31%, Ta 28% |
| 224.91 | A | 225.72 | 224.08 | 4.07 ± 0.14 | 0.30 | Te 56%, Ta 43% |
| 228.84 | A | 229.37 | 228.28 | 2.70 ± 0.13 | 0.20 | Al 47%, N 35%, Te 18% |
| 238.04 | A | 238.57 | 237.49 | 2.70 ± 0.13 | 0.19 | Al 68%, Te 17%, N 15% |
| 243.01 | A | 243.77 | 242.22 | 3.85 ± 0.17 | 0.27 | Al 59%, N 22%, Te 18% |
| 254.64 | A | 255.47 | 253.77 | 4.23 ± 0.22 | 0.28 | Al 70%, Te 16% |
| 256.23 | A | 256.74 | 255.64 | 2.75 ± 0.29 | 0.18 | Al 72%, Te 17% |
| 260.47 | A | 261.39 | 259.49 | 4.73 ± 0.24 | 0.30 | Al 71%, Te 16% |
| 273.54 | A | 274.35 | 272.69 | 4.11 ± 0.22 | 0.25 | Al 81% |
| 277.00 | A | 278.01 | 275.90 | 5.24 ± 0.34 | 0.32 | Al 75% |
| 285.45 | A | 286.64 | 284.21 | 6.05 ± 0.26 | 0.36 | Al 82%, Te 17% |
| 293.91 | A | 294.45 | 293.31 | 2.83 ± 0.22 | 0.16 | Al 79% |
| 294.89 | A | 295.51 | 294.21 | 3.22 ± 0.20 | 0.18 | Al 74% |
| 296.86 | A | 297.47 | 296.22 | 3.12 ± 0.13 | 0.18 | Al 67%, N 19% |
| 298.09 | A | 298.98 | 297.14 | 4.57 ± 0.25 | 0.26 | Al 80% |
| 299.34 | A | 299.14 | 299.57 | -1.09 ± 0.08 | -0.06 | N 58%, Al 32% |
| 304.29 | A | 304.89 | 303.61 | 3.17 ± 0.29 | 0.17 | Al 88% |
| 309.22 | A | 310.21 | 308.20 | 4.99 ± 0.19 | 0.27 | Al 90% |
| 316.02 | A | 317.09 | 314.91 | 5.41 ± 0.25 | 0.29 | Al 87% |
| 322.58 | A | 323.34 | 321.73 | 4.01 ± 0.30 | 0.21 | Al 89% |
| 325.13 | A | 325.88 | 324.29 | 3.95 ± 0.32 | 0.20 | Al 90% |
| 327.41 | A | 328.34 | 326.43 | 4.73 ± 0.25 | 0.24 | Al 89% |
| 333.12 | A | 333.84 | 332.35 | 3.70 ± 0.23 | 0.19 | Al 90% |
| 337.94 | A | 338.81 | 337.02 | 4.44 ± 0.22 | 0.22 | Al 91% |
| 340.51 | A | 341.77 | 339.24 | 6.28 ± 0.20 | 0.31 | Al 86% |
| 341.28 | A | 341.57 | 340.91 | 1.65 ± 0.25 | 0.08 | Al 89% |
| 357.20 | A | 357.49 | 356.86 | 1.58 ± 0.14 | 0.07 | Al 77%, N 20% |
| 361.21 | A | 361.91 | 360.46 | 3.59 ± 0.24 | 0.17 | Al 84% |
| 365.00 | A | 367.60 | 362.40 | 12.92 ± 0.26 | 0.59 | N 55%, Al 38% |
| 368.54 | A | 369.46 | 367.53 | 4.78 ± 0.31 | 0.22 | Al 87% |
| 372.23 | A | 373.96 | 370.49 | 8.64 ± 0.20 | 0.39 | Al 62%, N 30% |
| 519.08 | A | 519.78 | 518.26 | 3.76 ± 0.37 | 0.12 | Al 99% |
| 538.27 | A | 539.04 | 537.38 | 4.14 ± 0.39 | 0.13 | Al 99% |
| 568.73 | A | 568.50 | 568.77 | -0.66 ± 0.45 | -0.02 | N 96% |
| 596.62 | A | 596.58 | 596.59 | -0.02 ± 0.19 | 0.00 | N 99% |
| 703.31 | A | 703.73 | 702.82 | 2.24 ± 0.22 | 0.05 | N 97% |
| 709.14 | A | 709.03 | 709.17 | -0.34 ± 0.18 | -0.01 | N 97% |
| 781.63 | A | 781.79 | 781.27 | 1.29 ± 0.56 | 0.03 | N 73%, Al 27%; stretches Al–N |
| 797.50 | A | 797.71 | 797.08 | 1.56 ± 0.59 | 0.03 | N 73%, Al 27%; stretches Al–N |
| 918.91 | A | 920.94 | 916.74 | 10.44 ± 0.60 | 0.19 | N 80%, Al 20%; stretches Al–N |
| 933.40 | A | 935.37 | 931.22 | 10.31 ± 0.76 | 0.19 | N 80%, Al 20%; stretches Al–N |

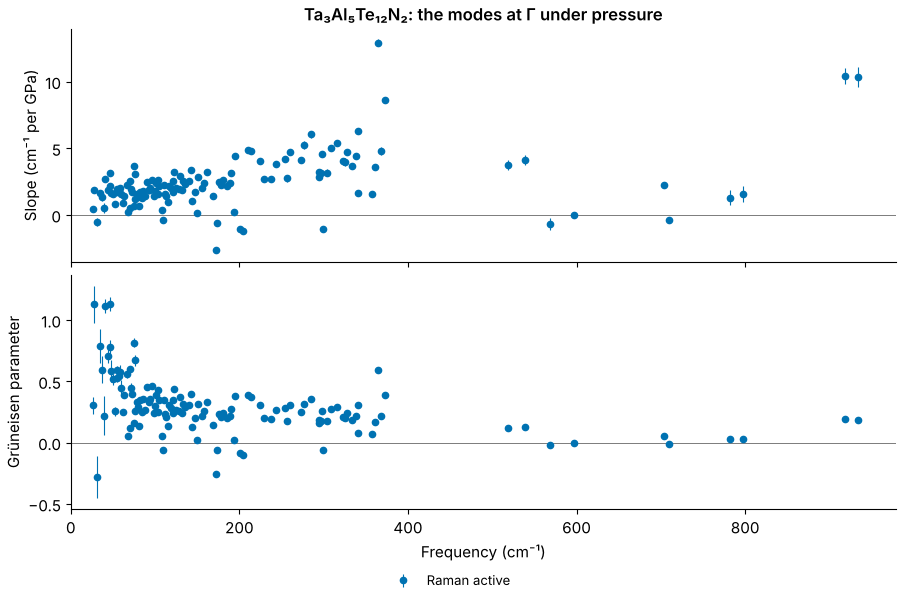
The slope with pressure (top) and the Grüneisen parameter (bottom) of each mode at Γ of polymorph S1 of Ta3Al5Te12N2. An error bar is half the difference between the slopes from squeezing and from stretching.

The error bars are numerical, and rounded up. They leave out the functional's own error, which is usually the larger, and all effects of temperature.

```
Our DFT code, r²SCAN+rVV10, the stress and forces of a strained cell: 44 atoms (P1 at rest), 5×4×3 k-points, 500 eV, 18 s (median of 12 runs) on one NVIDIA H100 GPU
Our DFT code, r²SCAN+rVV10, the forces in the squeezed cell: 44 atoms (P1 at rest), 5×4×3 k-points, 500 eV, 7 s (median of 265 runs) on one NVIDIA H100 GPU
Our DFT code, r²SCAN+rVV10, the forces in the stretched cell: 44 atoms (P1 at rest), 5×4×3 k-points, 500 eV, 7 s (median of 265 runs) on one NVIDIA H100 GPU
```

## Molecular dynamics of Ta3Al5Te12N2, polymorph S1

Classical molecular dynamics in a learned interatomic potential, by velocity Verlet with stochastic rescaling of the velocities and of the cell, which sample the constant-temperature, constant-pressure ensemble. It asks whether the structure survives heat, where it melts, and how its atoms move. The nuclei are classical, which overstates the heat capacity and the expansion of light or stiffly bound atoms near room temperature, and understates their motion. The potential has no explicit electrons. The runs last tens of picoseconds in small boxes, so surviving them shows that nothing happens quickly, and says nothing of slow decomposition.

### The box

Relaxed again in the learned potential, the cell has 44 atoms, with a = 7.841, b = 10.583 and c = 15.650 Å, α = 96.9°, β = 93.9° and γ = 94.2°. Its volume is 29.133 Å³ per atom, 2.4% less than in r²SCAN+rVV10. This is the smallest cell with its shortest edges, and all directions below refer to it.

| Atom | Element | x | y | z |
| --- | --- | --- | --- | --- |
| 1 | N | 0.0532 | 0.4607 | 0.7744 |
| 2 | N | 0.4000 | 0.9384 | 0.2185 |
| 3 | N | 0.4889 | 0.4750 | 0.7716 |
| 4 | N | 0.8770 | 0.9332 | 0.2167 |
| 5 | Al | 0.7821 | 0.7932 | 0.7261 |
| 6 | Al | 0.7026 | 0.2452 | 0.3925 |
| 7 | Al | 0.3701 | 0.7766 | 0.1659 |
| 8 | Al | 0.9016 | 0.0901 | 0.1844 |
| 9 | Al | 0.4085 | 0.9213 | 0.3313 |
| 10 | Al | 0.2958 | 0.7909 | 0.7234 |
| 11 | Al | 0.1962 | 0.2281 | 0.3802 |
| 12 | Al | 0.8483 | 0.8242 | 0.1178 |
| 13 | Al | 0.4314 | 0.0830 | 0.1720 |
| 14 | Al | 0.8694 | 0.8944 | 0.3241 |
| 15 | Te | 0.0848 | 0.6670 | 0.0860 |
| 16 | Te | 0.9836 | 0.3800 | 0.4478 |
| 17 | Te | 0.1589 | 0.1208 | 0.8401 |
| 18 | Te | 0.0479 | 0.9352 | 0.6919 |
| 19 | Te | 0.8064 | 0.6975 | 0.8720 |
| 20 | Te | 0.7375 | 0.2505 | 0.6319 |
| 21 | Te | 0.6745 | 0.0143 | 0.4355 |
| 22 | Te | 0.8358 | 0.0179 | 0.0159 |
| 23 | Te | 0.7708 | 0.5764 | 0.6235 |
| 24 | Te | 0.2878 | 0.3736 | 0.9732 |
| 25 | Te | 0.4134 | 0.6709 | 0.3207 |
| 26 | Te | 0.6857 | 0.2600 | 0.2266 |
| 27 | Te | 0.5881 | 0.6552 | 0.0812 |
| 28 | Te | 0.4615 | 0.3771 | 0.4479 |
| 29 | Te | 0.6930 | 0.2076 | 0.8276 |
| 30 | Te | 0.5489 | 0.9355 | 0.6882 |
| 31 | Te | 0.3066 | 0.7477 | 0.8820 |
| 32 | Te | 0.2432 | 0.2085 | 0.6247 |
| 33 | Te | 0.1565 | 0.9905 | 0.4224 |
| 34 | Te | 0.4902 | 0.0564 | 0.0079 |
| 35 | Te | 0.2596 | 0.6067 | 0.5978 |
| 36 | Te | 0.7851 | 0.4073 | 0.9596 |
| 37 | Te | 0.7657 | 0.6579 | 0.3414 |
| 38 | Te | 0.1872 | 0.2399 | 0.2110 |
| 39 | Ta | 0.7676 | 0.4419 | 0.7789 |
| 40 | Ta | 0.0888 | 0.5363 | 0.8980 |
| 41 | Ta | 0.0431 | 0.4087 | 0.6461 |
| 42 | Ta | 0.2681 | 0.3535 | 0.7897 |
| 43 | Ta | 0.4974 | 0.5399 | 0.8973 |
| 44 | Ta | 0.4647 | 0.4176 | 0.6447 |

It was repeated 2×2×2 times, which gives 352 atoms and a box 15.6 Å wide at its narrowest. The time step was 2 fs, set by the lightest atom.

### Heating until it flows

Three independent runs began at 100 K and were heated at 20 K/ps at zero pressure, with the cell free to change size and shape. The first run's table has every element. Each row is a mean over 2 ps. An element's order is the projection of its 20 strongest Bragg amplitudes on those of the crystal at rest, Re Σ F(hkl) F₀(hkl)* / Σ |F₀(hkl)|². Vibration lowers it gently, and melting takes it to 0. Its move is the mean squared shift, in Å², of its atoms' mean positions since two rows before. The order counts as lost from where its mean over the atoms stays under 0.25, which sliding layers or turning groups can bring about too. The box flows from where every element's move stays over 1.5 Å².

| T (K) | Enthalpy (meV/atom) | V (Å³/atom) | N order | Al order | Te order | Ta order | Mean order | N move | Al move | Te move | Ta move |
| --- | --- | --- | --- | --- | --- | --- | --- | --- | --- | --- | --- |
| 120 | 0.0 | 29.081 | 0.99 | 0.99 | 0.99 | 0.99 | 0.99 | 0.00 | 0.00 | 0.00 | 0.00 |
| 160 | 8.9 | 29.155 | 0.99 | 0.99 | 0.99 | 0.99 | 0.99 | 0.00 | 0.00 | 0.00 | 0.00 |
| 200 | 18.9 | 29.226 | 0.98 | 0.98 | 0.98 | 0.98 | 0.98 | 0.01 | 0.01 | 0.01 | 0.01 |
| 240 | 30.7 | 29.169 | 0.98 | 0.98 | 0.98 | 0.98 | 0.98 | 0.00 | 0.00 | 0.00 | 0.00 |
| 280 | 38.4 | 29.184 | 0.98 | 0.98 | 0.97 | 0.98 | 0.98 | 0.02 | 0.01 | 0.02 | 0.02 |
| 320 | 51.7 | 29.443 | 0.98 | 0.97 | 0.95 | 0.97 | 0.96 | 0.02 | 0.02 | 0.02 | 0.02 |
| 360 | 61.2 | 29.343 | 0.97 | 0.96 | 0.95 | 0.97 | 0.96 | 0.00 | 0.00 | 0.00 | 0.00 |
| 400 | 74.6 | 29.332 | 0.97 | 0.96 | 0.95 | 0.97 | 0.96 | 0.01 | 0.01 | 0.01 | 0.01 |
| 440 | 84.4 | 29.318 | 0.97 | 0.95 | 0.96 | 0.97 | 0.96 | 0.01 | 0.01 | 0.01 | 0.01 |
| 480 | 93.1 | 29.194 | 0.97 | 0.95 | 0.95 | 0.96 | 0.95 | 0.00 | 0.00 | 0.00 | 0.00 |
| 520 | 104.6 | 29.263 | 0.97 | 0.95 | 0.95 | 0.96 | 0.95 | 0.01 | 0.00 | 0.01 | 0.01 |
| 560 | 118.1 | 29.227 | 0.96 | 0.93 | 0.94 | 0.96 | 0.95 | 0.01 | 0.03 | 0.02 | 0.01 |
| 600 | 128.8 | 29.738 | 0.96 | 0.94 | 0.94 | 0.96 | 0.94 | 0.01 | 0.03 | 0.02 | 0.01 |
| 640 | 133.6 | 29.712 | 0.96 | 0.93 | 0.93 | 0.96 | 0.94 | 0.01 | 0.02 | 0.02 | 0.01 |
| 680 | 145.0 | 29.787 | 0.95 | 0.92 | 0.93 | 0.96 | 0.93 | 0.01 | 0.04 | 0.02 | 0.01 |
| 720 | 162.7 | 29.770 | 0.95 | 0.91 | 0.92 | 0.96 | 0.92 | 0.01 | 0.02 | 0.01 | 0.00 |
| 760 | 169.6 | 29.600 | 0.95 | 0.91 | 0.92 | 0.95 | 0.92 | 0.01 | 0.03 | 0.01 | 0.01 |
| 800 | 176.8 | 29.718 | 0.95 | 0.90 | 0.92 | 0.95 | 0.92 | 0.02 | 0.04 | 0.03 | 0.02 |
| 840 | 196.4 | 29.911 | 0.95 | 0.91 | 0.91 | 0.95 | 0.92 | 0.01 | 0.02 | 0.02 | 0.01 |
| 880 | 204.8 | 29.779 | 0.94 | 0.90 | 0.91 | 0.94 | 0.92 | 0.01 | 0.05 | 0.03 | 0.01 |
| 920 | 219.4 | 29.798 | 0.94 | 0.89 | 0.90 | 0.93 | 0.90 | 0.03 | 0.05 | 0.03 | 0.02 |
| 960 | 231.6 | 29.803 | 0.94 | 0.89 | 0.90 | 0.94 | 0.91 | 0.01 | 0.05 | 0.02 | 0.01 |
| 1000 | 245.9 | 30.135 | 0.94 | 0.89 | 0.89 | 0.94 | 0.90 | 0.04 | 0.09 | 0.07 | 0.03 |
| 1040 | 250.8 | 30.226 | 0.94 | 0.88 | 0.89 | 0.94 | 0.90 | 0.01 | 0.06 | 0.04 | 0.01 |
| 1080 | 260.4 | 30.236 | 0.93 | 0.88 | 0.88 | 0.92 | 0.89 | 0.01 | 0.03 | 0.03 | 0.01 |
| 1120 | 276.1 | 30.086 | 0.93 | 0.85 | 0.87 | 0.91 | 0.88 | 0.03 | 0.08 | 0.06 | 0.03 |
| 1160 | 285.9 | 30.416 | 0.92 | 0.85 | 0.88 | 0.93 | 0.88 | 0.03 | 0.09 | 0.05 | 0.02 |
| 1200 | 299.6 | 30.102 | 0.90 | 0.83 | 0.83 | 0.90 | 0.85 | 0.07 | 0.13 | 0.14 | 0.06 |
| 1240 | 313.0 | 29.914 | 0.88 | 0.80 | 0.81 | 0.91 | 0.83 | 0.04 | 0.14 | 0.11 | 0.02 |
| 1280 | 309.9 | 29.904 | 0.88 | 0.80 | 0.83 | 0.90 | 0.84 | 0.05 | 0.20 | 0.14 | 0.03 |
| 1320 | 344.8 | 29.933 | 0.88 | 0.74 | 0.81 | 0.89 | 0.81 | 0.08 | 0.26 | 0.18 | 0.03 |
| 1360 | 347.4 | 30.474 | 0.86 | 0.71 | 0.78 | 0.86 | 0.78 | 0.16 | 0.50 | 0.22 | 0.09 |
| 1400 | 364.6 | 30.899 | 0.86 | 0.72 | 0.77 | 0.88 | 0.78 | 0.13 | 0.54 | 0.22 | 0.05 |
| 1440 | 388.6 | 31.193 | 0.80 | 0.61 | 0.66 | 0.80 | 0.68 | 0.23 | 0.54 | 0.44 | 0.10 |
| 1480 | 392.9 | 30.902 | 0.79 | 0.57 | 0.62 | 0.78 | 0.65 | 0.15 | 0.45 | 0.66 | 0.11 |
| 1520 | 420.8 | 31.022 | 0.80 | 0.60 | 0.64 | 0.86 | 0.68 | 0.31 | 0.49 | 0.91 | 0.22 |
| 1560 | 426.5 | 30.955 | 0.80 | 0.57 | 0.66 | 0.87 | 0.68 | 0.38 | 0.57 | 0.76 | 0.28 |
| 1600 | 445.8 | 30.951 | 0.79 | 0.57 | 0.62 | 0.82 | 0.65 | 0.25 | 0.44 | 0.53 | 0.10 |
| 1640 | 473.7 | 30.899 | 0.78 | 0.54 | 0.59 | 0.85 | 0.63 | 0.24 | 1.01 | 0.90 | 0.13 |
| 1680 | 486.2 | 30.955 | 0.76 | 0.42 | 0.56 | 0.86 | 0.58 | 0.38 | 1.62 | 1.19 | 0.13 |
| 1720 | 503.0 | 30.291 | 0.62 | 0.32 | 0.40 | 0.68 | 0.44 | 0.63 | 1.69 | 1.25 | 0.53 |
| 1760 | 516.7 | 30.260 | 0.60 | 0.25 | 0.37 | 0.60 | 0.40 | 1.30 | 3.62 | 1.80 | 0.83 |
| 1800 | 541.9 | 30.722 | 0.56 | 0.18 | 0.33 | 0.61 | 0.36 | 0.77 | 3.52 | 1.77 | 0.22 |
| 1840 | 583.5 | 30.886 | 0.55 | 0.18 | 0.31 | 0.65 | 0.35 | 0.82 | 4.27 | 2.81 | 0.48 |
| 1880 | 590.8 | 30.741 | 0.42 | 0.17 | 0.17 | 0.28 | 0.21 | 1.05 | 5.15 | 3.43 | 1.22 |
| 1920 | 636.8 | 30.826 | 0.39 | 0.10 | 0.17 | 0.29 | 0.19 | 1.09 | 6.22 | 3.79 | 0.90 |
| 1960 | 670.8 | 31.243 | 0.33 | 0.06 | 0.08 | 0.23 | 0.12 | 1.59 | 7.51 | 5.71 | 2.28 |
| 2000 | 681.4 | 32.656 | 0.24 | 0.08 | 0.04 | 0.27 | 0.10 | 2.53 | 7.69 | 7.25 | 4.31 |
| 2040 | 692.1 | 33.673 | 0.24 | 0.07 | 0.04 | 0.27 | 0.10 | 2.07 | 8.22 | 7.30 | 2.35 |
| 2080 | 728.0 | 33.130 | 0.27 | 0.07 | 0.02 | 0.21 | 0.08 | 3.08 | 9.63 | 8.55 | 3.20 |
| 2120 | 752.1 | 33.649 | 0.19 | 0.06 | 0.02 | 0.24 | 0.08 | 4.36 | 15.41 | 11.27 | 4.91 |
| 2160 | 786.2 | 33.990 | 0.22 | 0.03 | 0.01 | 0.13 | 0.05 | 5.71 | 15.82 | 14.53 | 6.97 |
| 2200 | 813.6 | 33.502 | 0.14 | 0.05 | 0.00 | 0.14 | 0.04 | 5.76 | 18.92 | 15.82 | 7.49 |
| 2240 | 824.9 | 33.428 | 0.10 | 0.05 | -0.04 | 0.16 | 0.02 | 6.22 | 16.22 | 15.05 | 7.24 |
| 2280 | 851.9 | 33.126 | 0.09 | 0.03 | -0.01 | 0.12 | 0.03 | 4.64 | 15.82 | 12.64 | 6.11 |

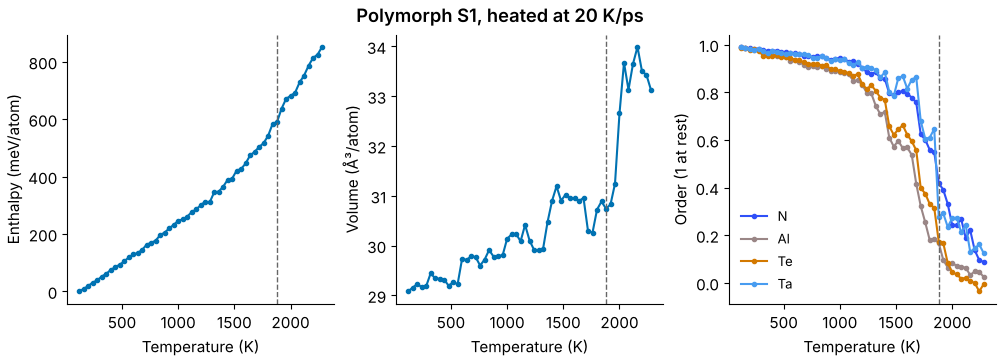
The enthalpy (from the first point), volume and each element's order as polymorph S1 is heated at 20 K/ps in the learned potential. The dashed line, at 1880 K, is where the order's mean over the atoms falls under 0.25 for good.

Heated at 20 K/ps, the crystal lost its order at about 1880 K, and all its atoms flowed from about 1960 K. A perfect crystal with no surface superheats at this rate, so it would melt below where it flowed.

Another run, with the order's mean over the atoms, and the least move among the elements:

| T (K) | Enthalpy (meV/atom) | V (Å³/atom) | Mean order | Move |
| --- | --- | --- | --- | --- |
| 120 | 0.0 | 29.073 | 0.98 | 0.00 |
| 160 | 10.6 | 29.071 | 0.98 | 0.01 |
| 200 | 20.2 | 29.080 | 0.98 | 0.01 |
| 240 | 31.5 | 29.246 | 0.98 | 0.00 |
| 280 | 39.4 | 29.264 | 0.97 | 0.00 |
| 320 | 50.0 | 29.107 | 0.97 | 0.00 |
| 360 | 62.2 | 29.453 | 0.96 | 0.00 |
| 400 | 71.3 | 29.405 | 0.96 | 0.00 |
| 440 | 85.0 | 29.476 | 0.95 | 0.00 |
| 480 | 95.8 | 29.376 | 0.95 | 0.01 |
| 520 | 107.2 | 29.559 | 0.94 | 0.00 |
| 560 | 118.0 | 29.701 | 0.94 | 0.01 |
| 600 | 127.2 | 29.719 | 0.94 | 0.01 |
| 640 | 142.0 | 29.766 | 0.94 | 0.01 |
| 680 | 145.8 | 29.690 | 0.94 | 0.01 |
| 720 | 158.4 | 29.805 | 0.93 | 0.01 |
| 760 | 174.2 | 29.513 | 0.93 | 0.01 |
| 800 | 183.8 | 29.535 | 0.92 | 0.01 |
| 840 | 190.0 | 29.914 | 0.92 | 0.01 |
| 880 | 201.6 | 29.853 | 0.92 | 0.01 |
| 920 | 211.3 | 29.837 | 0.91 | 0.01 |
| 960 | 220.1 | 29.611 | 0.90 | 0.01 |
| 1000 | 241.5 | 29.584 | 0.89 | 0.01 |
| 1040 | 247.1 | 29.540 | 0.90 | 0.02 |
| 1080 | 262.4 | 29.549 | 0.90 | 0.02 |
| 1120 | 276.0 | 29.546 | 0.89 | 0.01 |
| 1160 | 293.6 | 29.697 | 0.89 | 0.01 |
| 1200 | 288.8 | 30.254 | 0.87 | 0.05 |
| 1240 | 322.6 | 30.137 | 0.83 | 0.02 |
| 1280 | 328.1 | 30.212 | 0.79 | 0.06 |
| 1320 | 356.1 | 30.306 | 0.73 | 0.10 |
| 1360 | 365.7 | 30.515 | 0.73 | 0.07 |
| 1400 | 381.4 | 30.587 | 0.76 | 0.19 |
| 1440 | 393.9 | 30.793 | 0.74 | 0.14 |
| 1480 | 404.2 | 30.622 | 0.68 | 0.20 |
| 1520 | 430.1 | 30.385 | 0.70 | 0.11 |
| 1560 | 438.3 | 30.357 | 0.69 | 0.39 |
| 1600 | 435.6 | 30.777 | 0.63 | 0.25 |
| 1640 | 447.8 | 30.632 | 0.64 | 0.21 |
| 1680 | 485.2 | 31.131 | 0.60 | 0.23 |
| 1720 | 504.0 | 30.917 | 0.51 | 0.39 |
| 1760 | 532.2 | 31.193 | 0.45 | 0.60 |
| 1800 | 572.8 | 31.419 | 0.38 | 0.40 |
| 1840 | 581.3 | 31.187 | 0.31 | 0.73 |
| 1880 | 610.6 | 31.548 | 0.26 | 1.22 |
| 1920 | 633.8 | 31.787 | 0.21 | 1.28 |
| 1960 | 659.5 | 32.219 | 0.13 | 2.74 |
| 2000 | 690.9 | 32.897 | 0.08 | 2.46 |
| 2040 | 748.5 | 34.029 | 0.08 | 2.32 |
| 2080 | 763.1 | 34.450 | 0.04 | 3.24 |
| 2120 | 785.5 | 35.018 | 0.01 | 3.78 |
| 2160 | 794.6 | 34.296 | 0.02 | 4.43 |
| 2200 | 803.9 | 33.523 | 0.03 | 5.58 |
| 2240 | 804.5 | 32.853 | 0.03 | 5.05 |

Another run, with the order's mean over the atoms, and the least move among the elements:

| T (K) | Enthalpy (meV/atom) | V (Å³/atom) | Mean order | Move |
| --- | --- | --- | --- | --- |
| 120 | 0.0 | 29.215 | 0.99 | 0.00 |
| 160 | 10.6 | 29.267 | 0.97 | 0.01 |
| 200 | 21.4 | 29.281 | 0.97 | 0.00 |
| 240 | 30.5 | 29.331 | 0.96 | 0.05 |
| 280 | 40.6 | 29.391 | 0.96 | 0.01 |
| 320 | 49.8 | 29.532 | 0.96 | 0.02 |
| 360 | 62.2 | 29.644 | 0.93 | 0.05 |
| 400 | 73.1 | 29.494 | 0.95 | 0.01 |
| 440 | 81.0 | 29.566 | 0.95 | 0.03 |
| 480 | 96.5 | 29.476 | 0.95 | 0.02 |
| 520 | 105.8 | 29.822 | 0.94 | 0.01 |
| 560 | 120.6 | 29.757 | 0.93 | 0.01 |
| 600 | 129.4 | 29.810 | 0.93 | 0.01 |
| 640 | 133.1 | 29.607 | 0.93 | 0.02 |
| 680 | 149.8 | 29.793 | 0.93 | 0.01 |
| 720 | 163.4 | 30.104 | 0.92 | 0.01 |
| 760 | 170.2 | 29.875 | 0.92 | 0.01 |
| 800 | 176.4 | 29.726 | 0.92 | 0.01 |
| 840 | 190.7 | 29.644 | 0.92 | 0.01 |
| 880 | 203.2 | 29.796 | 0.91 | 0.01 |
| 920 | 216.1 | 29.978 | 0.90 | 0.01 |
| 960 | 227.4 | 30.120 | 0.90 | 0.01 |
| 1000 | 239.3 | 30.134 | 0.90 | 0.01 |
| 1040 | 246.7 | 29.927 | 0.89 | 0.01 |
| 1080 | 257.5 | 30.049 | 0.89 | 0.01 |
| 1120 | 280.3 | 30.164 | 0.88 | 0.02 |
| 1160 | 291.4 | 30.244 | 0.86 | 0.05 |
| 1200 | 300.4 | 30.194 | 0.86 | 0.02 |
| 1240 | 319.1 | 30.348 | 0.81 | 0.02 |
| 1280 | 328.2 | 30.203 | 0.78 | 0.11 |
| 1320 | 332.7 | 29.853 | 0.74 | 0.04 |
| 1360 | 352.5 | 30.015 | 0.76 | 0.04 |
| 1400 | 370.8 | 30.453 | 0.76 | 0.17 |
| 1440 | 387.7 | 30.546 | 0.72 | 0.16 |
| 1480 | 405.7 | 30.232 | 0.72 | 0.06 |
| 1520 | 423.0 | 30.416 | 0.70 | 0.13 |
| 1560 | 431.2 | 30.548 | 0.66 | 0.13 |
| 1600 | 454.9 | 30.523 | 0.62 | 0.35 |
| 1640 | 472.5 | 30.858 | 0.53 | 0.48 |
| 1680 | 486.9 | 31.346 | 0.51 | 0.17 |
| 1720 | 524.4 | 31.666 | 0.47 | 0.44 |
| 1760 | 548.5 | 31.291 | 0.40 | 0.96 |
| 1800 | 582.1 | 31.898 | 0.33 | 0.73 |
| 1840 | 602.5 | 31.386 | 0.23 | 0.73 |
| 1880 | 626.6 | 31.377 | 0.22 | 1.62 |
| 1920 | 656.6 | 32.087 | 0.16 | 2.04 |
| 1960 | 664.9 | 32.699 | 0.14 | 2.84 |
| 2000 | 697.6 | 32.621 | 0.10 | 2.82 |
| 2040 | 706.6 | 32.755 | 0.11 | 1.90 |
| 2080 | 754.2 | 32.690 | 0.05 | 3.87 |
| 2120 | 760.3 | 33.359 | 0.04 | 4.19 |
| 2160 | 793.5 | 33.339 | 0.08 | 5.44 |
| 2200 | 822.3 | 33.048 | 0.06 | 4.90 |
| 2240 | 831.2 | 33.591 | 0.06 | 3.53 |
| 2280 | 873.8 | 34.363 | 0.03 | 6.67 |
| 2320 | 910.9 | 34.356 | 0.00 | 8.56 |
| 2360 | 924.5 | 33.802 | 0.01 | 7.63 |

Read in the same way, the runs give:

| Run | Order lost (K) | Flows (K) |
| --- | --- | --- |
| 1 | 1880 | 1960 |
| 2 | 1920 | 1960 |
| 3 | 1840 | 1880 |

Over 3 independent heating runs the order was lost at 1880 ± 23 K. That error is the runs' scatter, and leaves out the potential's own. It is the standard error of the mean, or half the step between rows if that is larger.

### The crystal beside its own melt

A second copy of the box was melted, and cooled to 1480 K. That melt and the crystal were each followed there for 8 ps at zero pressure. The enthalpy is from the crystal at rest. Errors are from five blocks, and are doubled, since blocks so short are correlated.

|  | Enthalpy (meV/atom) | V (Å³/atom) |
| --- | --- | --- |
| Crystal | 436.0 ± 6.7 | 30.841 ± 0.237 |
| Melt | 557.3 ± 8.8 | 32.870 ± 0.257 |

So the heat of melting at that temperature is 557.3 − 436.0 = 121 ± 11 meV per atom, and the volume changes by 32.870/30.841 − 1 = 7%. A melt that is thick at that temperature may not have had time to settle, which those errors leave out.

A surface takes away the barrier to melting, so such a melt was stacked on a slab of the crystal 44.9 Å thick, cut across the b axis where that leaves the least dipole. That gave 1056 atoms, 69.9 Å long, with two interfaces of 485 Å². Copies settled for 4 ps at each temperature and then ran for 40 ps at zero pressure. Melting takes up heat and freezing gives it out, so the enthalpy shows which side grows. The table has it in meV per atom, from the mean of each run's first three values.

| Time (ps) | 1190 K | 1340 K | 1480 K | 1630 K | 1780 K | 1930 K |
| --- | --- | --- | --- | --- | --- | --- |
| 1 | -1.2 | 0.6 | -2.3 | 0.3 | -13.0 | -2.9 |
| 3 | 4.1 | -4.0 | -5.9 | -4.3 | 6.2 | -3.1 |
| 5 | -2.9 | 3.4 | 8.2 | 4.0 | 6.8 | 5.9 |
| 7 | -1.7 | -2.0 | 4.4 | 0.3 | 7.0 | 24.1 |
| 9 | -1.4 | -1.9 | -0.5 | -3.7 | 12.4 | 30.0 |
| 11 | -2.4 | 2.0 | 10.4 | 14.2 | 16.5 | 33.2 |
| 13 | -3.8 | 4.7 | 7.2 | -2.3 | 14.1 | 30.8 |
| 15 | -2.1 | 3.7 | 9.2 | -2.3 | 6.4 | 38.7 |
| 17 | -8.7 | -2.1 | 8.3 | -1.1 | -1.2 | 54.9 |
| 19 | -3.9 | 3.6 | 12.2 | -12.1 | 10.0 | 61.2 |
| 21 | -11.4 | -6.4 | 15.6 | -1.9 | 6.1 | 61.4 |
| 23 | -13.8 | 3.5 | 7.5 | -14.1 | 16.2 | 62.5 |
| 25 | -5.8 | -4.1 | 3.1 | -16.7 | 11.4 | 67.4 |
| 27 | -12.3 | -5.5 | -0.9 | -1.3 | 14.9 | 80.1 |
| 29 | -10.7 | -3.7 | 6.1 | 3.8 | 11.2 | 67.7 |
| 31 | -10.5 | 5.6 | 6.8 | -1.1 | 6.5 | 78.1 |
| 33 | -18.0 | -2.7 | 2.0 | -2.1 | 6.0 | 68.5 |
| 35 | -14.0 | 1.2 | -3.6 | -0.4 | 14.4 | 71.6 |
| 37 | -14.8 | -0.8 | 0.4 | 12.4 | 11.6 | 80.6 |
| 39 | -17.3 | -7.3 | -12.9 | 19.5 | 10.7 | 70.8 |

The mean of the last three values, over the heat of melting of 121 meV per atom, is the run's rise, which is about the share of the box that melted between those times. It misses what melted sooner, so it can be small in a hot run whose slab has gone. Its error is from the scatter between successive values, taken 1.6 times since they are correlated. The table also gives the share of each element's atoms in the slab that ended within 1.5 Å of where they began, and the share of the melt's atoms within 0.7 Å of the crystal's lattice, carried on beyond its faces, at the start and at the end. A run melts if its rise is over 6% and over twice its error. If instead no element kept 30% of its places, its slab counts as gone, by melting while it settled, provided that a colder run melted. Otherwise it has only left its places, as sliding would do too. It grows if half the melt ends on the lattice, or if the enthalpy fell by 6% and the share on the lattice rose by 10 points, since a cold melt also gives out heat by relaxing.

| T (K) | Rise (%) | N kept (%) | Al kept (%) | Te kept (%) | Ta kept (%) | Melt on the lattice (%) | Verdict |
| --- | --- | --- | --- | --- | --- | --- | --- |
| 1190 | -13 ± 3 | 50 | 51 | 53 | 52 | 1 to 1 | steady |
| 1340 | -2 ± 5 | 84 | 61 | 67 | 81 | 2 to 2 | steady |
| 1480 | -4 ± 5 | 55 | 29 | 45 | 72 | 1 to 3 | steady |
| 1630 | 9 ± 7 | 44 | 9 | 24 | 59 | 1 to 3 | steady |
| 1780 | 10 ± 5 | 3 | 2 | 3 | 1 | 3 to 2 | left its places |
| 1930 | 61 ± 6 | 3 | 1 | 1 | 6 | 3 to 3 | melts |

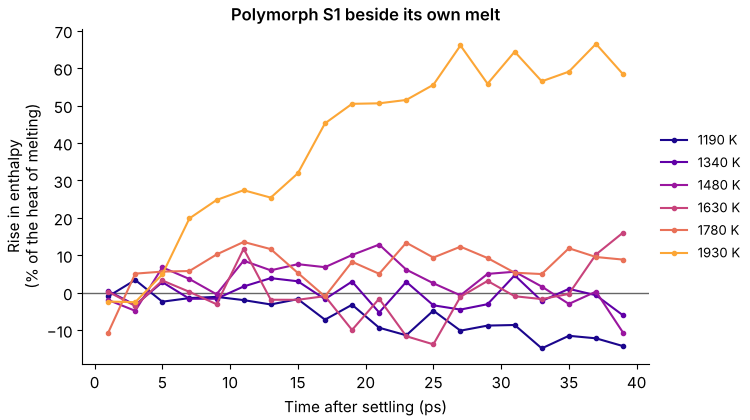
The enthalpy of a box of polymorph S1 and its melt against time, at 6 temperatures, from each run's start and as a share of the heat of melting. A rising line is melting, and a falling one is growth or a relaxing melt. A level line is a slab that neither melts nor grows, or one that has already gone.

Beside its own melt it melted from 1930 K, and at 1780 K did not clearly melt in 40 ps. It was never seen to grow, so the melting point may be well below 1930 K, and below runs in which the slab stood. A complex crystal grows far more slowly than it melts, and a slab this thin can melt a little below the bulk. This is melting to a liquid of the same composition, and a real sample may first split into other compounds, which takes longer than any of these runs.

### Runs at fixed temperatures

Independent runs began from the crystal at rest. Each settled for 10 ps and was measured for 20 ps at zero pressure, and then ran for 20 ps in its mean cell with a weak thermostat, so that the vibrations are undisturbed. The temperatures were chosen from the runs above. The enthalpy is measured from the crystal at rest, and errors are from five blocks.

| T set (K) | T found (K) | Enthalpy (meV/atom) | V (Å³/atom) | a (Å) | b (Å) | c (Å) | α (°) | β (°) | γ (°) |
| --- | --- | --- | --- | --- | --- | --- | --- | --- | --- |
| 300 | 301 | 78.4 ± 0.7 | 29.236 ± 0.030 | 7.835 ± 0.003 | 10.514 ± 0.014 | 15.822 ± 0.019 | 97.10 ± 0.12 | 94.43 ± 0.06 | 93.42 ± 0.08 |
| 600 | 600 | 159.4 ± 2.6 | 29.713 ± 0.057 | 7.856 ± 0.005 | 10.731 ± 0.028 | 15.731 ± 0.029 | 97.08 ± 0.18 | 93.49 ± 0.17 | 94.95 ± 0.25 |
| 900 | 913 | 247.2 ± 0.5 | 29.704 ± 0.063 | 7.849 ± 0.008 | 10.663 ± 0.005 | 15.815 ± 0.026 | 96.93 ± 0.09 | 94.72 ± 0.13 | 92.90 ± 0.13 |
| 1200 | 1196 | 337.4 ± 5.3 | 30.229 ± 0.074 | 7.879 ± 0.014 | 10.885 ± 0.079 | 15.694 ± 0.120 | 96.47 ± 0.33 | 94.99 ± 0.32 | 92.08 ± 0.34 |
| 1500 | 1492 | 444.8 ± 5.3 | 30.680 ± 0.115 | 7.855 ± 0.014 | 10.983 ± 0.047 | 15.786 ± 0.039 | 94.92 ± 0.33 | 95.19 ± 0.36 | 91.41 ± 0.42 |

A run that is still changing shows a drift. These are successive tenths of each measured stretch, as the enthalpy in meV per atom and V in Å³ per atom.

| Tenth | 300 K | 600 K | 900 K | 1200 K | 1500 K |
| --- | --- | --- | --- | --- | --- |
| 1 | 76.5, 29.247 | 153.6, 29.610 | 247.2, 29.546 | 351.6, 30.273 | 440.5, 30.551 |
| 2 | 79.8, 29.284 | 151.1, 29.887 | 244.7, 29.844 | 351.8, 30.295 | 416.0, 31.251 |
| 3 | 82.3, 29.338 | 153.8, 29.786 | 250.8, 29.808 | 333.0, 30.285 | 431.7, 30.507 |
| 4 | 78.9, 29.122 | 158.6, 29.900 | 245.6, 29.643 | 321.1, 30.574 | 442.2, 31.067 |
| 5 | 76.6, 29.167 | 156.7, 29.705 | 247.3, 29.898 | 332.9, 30.447 | 460.0, 30.668 |
| 6 | 77.8, 29.113 | 158.6, 29.659 | 249.5, 29.913 | 325.6, 29.976 | 452.1, 31.028 |
| 7 | 79.2, 29.136 | 166.0, 29.752 | 248.3, 29.720 | 329.7, 29.732 | 448.4, 30.845 |
| 8 | 79.6, 29.304 | 167.9, 29.809 | 245.8, 29.647 | 331.1, 30.208 | 450.1, 30.343 |
| 9 | 76.0, 29.287 | 165.3, 29.591 | 240.7, 29.556 | 346.7, 30.146 | 454.4, 30.387 |
| 10 | 77.4, 29.359 | 161.9, 29.434 | 251.7, 29.462 | 350.8, 30.352 | 452.0, 30.154 |

Straight lines were put through the runs at 300, 600 and 900 K. They take the two coldest runs, and further ones for as long as the framework stands, no element diffuses and the relaxed frame stays within 3 meV per atom of the coldest's (below). A line's slope is Σ (T − T̄) y / Σ (T − T̄)², where T is the temperature found and Σ (T − T̄)² = 187305 K². With y = ln V, the volume's expansion is 4.821/187305 = 26 ± 16 × 10⁻⁶/K. The same for a, b and c gives 3 ± 3, 23 ± 25 and -1 ± 10 × 10⁻⁶/K. With y the enthalpy in meV, the heat capacity is 51656/187305 = 0.2758 meV/K per atom, or 3.20 ± 0.03 k. The errors are from the blocks' errors, or from the points' scatter about the line where that is larger. These are means over that range with classical nuclei, and a classical harmonic crystal has exactly 3 k.

### Whether it survives

The last frame of each run was relaxed at 0 K, cell and all. A crystal that only vibrated returns to its starting energy, one that gathered defects ends above it, and an end below it is a lower structure or distortion that this box can hold. The framework counts as standing if the order's mean over the atoms is over 0.2 and some element's is over 0.3.

| T (K) | N order | Al order | Te order | Ta order | Mean order | Relaxed energy (meV/atom) | Relaxed V (Å³/atom) | Atoms off their sites |
| --- | --- | --- | --- | --- | --- | --- | --- | --- |
| 300 | 0.97 | 0.96 | 0.96 | 0.97 | 0.97 | -0.4 | 28.925 | 0 |
| 600 | 0.96 | 0.94 | 0.92 | 0.95 | 0.93 | 0.5 | 29.052 | 3 Al, 1 Te |
| 900 | 0.93 | 0.88 | 0.89 | 0.93 | 0.89 | 2.3 | 29.188 | 5 Al, 5 Te |
| 1200 | 0.82 | 0.60 | 0.66 | 0.77 | 0.67 | 11.1 | 29.002 | 5 N, 22 Al, 57 Te, 6 Ta |
| 1500 | 0.70 | 0.36 | 0.49 | 0.82 | 0.52 | 50.3 | 29.082 | 17 N, 59 Al, 116 Te, 14 Ta |

The framework stood for 50 ps at 300, 600, 900, 1200 and 1500 K. Relaxed at 0 K, the last frame from 300 K returned to the starting structure. That from 1500 K ended 50.3 meV per atom above the starting structure, with 206 atoms more than 0.7 Å from any starting site of their element, and 900 and 1200 K gave a higher state too. That from 600 K ended level with the starting structure, with 4 atoms more than 0.7 Å from any starting site of their element. Most N atoms were at some time over 1 Å from their first site at 1500 K, though no D was resolved. Wide swings, groups that turn or tilt, and a few hops can each do that. Al changed place at 1500 K without travelling far, whether by hops, by groups that turn or by a part that slid. Most Al atoms were at some time over 1 Å from their first site at 1200 K, though no D was resolved. Wide swings, groups that turn or tilt, and a few hops can each do that. Te diffused through the standing framework at 1500 K, with D = 2.0 × 10⁻⁶ cm²/s at 1500 K. Te changed place at 1200 K without travelling far, whether by hops, by groups that turn or by a part that slid. Most Ta atoms were at some time over 1 Å from their first site at 1500 K, though no D was resolved. Wide swings, groups that turn or tilt, and a few hops can each do that.

### Thermal motion

The atoms' paths were followed over the last 40 ps of each run.

The mean squared displacement of N, in Å²:

| Time (ps) | 300 K | 600 K | 900 K | 1200 K | 1500 K |
| --- | --- | --- | --- | --- | --- |
| 0.05 | 0.033 | 0.067 | 0.104 | 0.129 | 0.140 |
| 0.10 | 0.038 | 0.074 | 0.118 | 0.145 | 0.166 |
| 0.15 | 0.047 | 0.093 | 0.143 | 0.185 | 0.218 |
| 0.25 | 0.067 | 0.135 | 0.209 | 0.261 | 0.305 |
| 0.45 | 0.068 | 0.142 | 0.213 | 0.299 | 0.405 |
| 0.75 | 0.081 | 0.168 | 0.251 | 0.360 | 0.502 |
| 1.35 | 0.083 | 0.173 | 0.251 | 0.391 | 0.581 |
| 2.30 | 0.076 | 0.161 | 0.248 | 0.397 | 0.651 |
| 4.00 | 0.064 | 0.164 | 0.234 | 0.409 | 0.791 |
| 6.00 | 0.081 | 0.161 | 0.255 | 0.442 | 0.911 |
| 8.00 | 0.080 | 0.157 | 0.252 | 0.467 | 1.011 |
| 10.00 | 0.068 | 0.155 | 0.244 | 0.501 | 1.099 |
| 12.00 | 0.088 | 0.173 | 0.249 | 0.491 | 1.141 |
| 14.00 | 0.066 | 0.152 | 0.232 | 0.487 | 1.164 |
| 16.00 | 0.080 | 0.155 | 0.272 | 0.478 | 1.240 |

The mean squared displacement of Al, in Å²:

| Time (ps) | 300 K | 600 K | 900 K | 1200 K | 1500 K |
| --- | --- | --- | --- | --- | --- |
| 0.05 | 0.035 | 0.068 | 0.110 | 0.152 | 0.194 |
| 0.10 | 0.038 | 0.080 | 0.135 | 0.205 | 0.291 |
| 0.15 | 0.067 | 0.135 | 0.214 | 0.303 | 0.411 |
| 0.25 | 0.090 | 0.188 | 0.301 | 0.442 | 0.629 |
| 0.45 | 0.087 | 0.201 | 0.313 | 0.504 | 0.812 |
| 0.75 | 0.094 | 0.223 | 0.345 | 0.592 | 1.011 |
| 1.35 | 0.091 | 0.232 | 0.348 | 0.668 | 1.251 |
| 2.30 | 0.092 | 0.230 | 0.362 | 0.731 | 1.533 |
| 4.00 | 0.082 | 0.238 | 0.357 | 0.833 | 2.013 |
| 6.00 | 0.105 | 0.242 | 0.379 | 0.934 | 2.488 |
| 8.00 | 0.106 | 0.224 | 0.384 | 1.040 | 2.833 |
| 10.00 | 0.097 | 0.225 | 0.374 | 1.137 | 3.148 |
| 12.00 | 0.112 | 0.260 | 0.399 | 1.233 | 3.415 |
| 14.00 | 0.095 | 0.236 | 0.394 | 1.291 | 3.769 |
| 16.00 | 0.103 | 0.235 | 0.409 | 1.331 | 4.107 |

The mean squared displacement of Te, in Å²:

| Time (ps) | 300 K | 600 K | 900 K | 1200 K | 1500 K |
| --- | --- | --- | --- | --- | --- |
| 0.05 | 0.014 | 0.027 | 0.041 | 0.055 | 0.067 |
| 0.10 | 0.042 | 0.082 | 0.127 | 0.174 | 0.215 |
| 0.15 | 0.068 | 0.134 | 0.209 | 0.292 | 0.370 |
| 0.25 | 0.094 | 0.190 | 0.299 | 0.433 | 0.583 |
| 0.45 | 0.106 | 0.228 | 0.353 | 0.545 | 0.799 |
| 0.75 | 0.105 | 0.227 | 0.360 | 0.601 | 0.952 |
| 1.35 | 0.109 | 0.238 | 0.356 | 0.645 | 1.126 |
| 2.30 | 0.104 | 0.222 | 0.363 | 0.692 | 1.323 |
| 4.00 | 0.087 | 0.227 | 0.358 | 0.753 | 1.652 |
| 6.00 | 0.109 | 0.221 | 0.394 | 0.833 | 2.022 |
| 8.00 | 0.113 | 0.214 | 0.397 | 0.940 | 2.309 |
| 10.00 | 0.094 | 0.212 | 0.402 | 1.006 | 2.503 |
| 12.00 | 0.117 | 0.242 | 0.410 | 1.064 | 2.729 |
| 14.00 | 0.097 | 0.218 | 0.403 | 1.101 | 2.958 |
| 16.00 | 0.112 | 0.220 | 0.413 | 1.092 | 3.094 |

The mean squared displacement of Ta, in Å²:

| Time (ps) | 300 K | 600 K | 900 K | 1200 K | 1500 K |
| --- | --- | --- | --- | --- | --- |
| 0.05 | 0.009 | 0.018 | 0.027 | 0.037 | 0.045 |
| 0.10 | 0.024 | 0.048 | 0.072 | 0.100 | 0.125 |
| 0.15 | 0.032 | 0.064 | 0.098 | 0.139 | 0.177 |
| 0.25 | 0.044 | 0.086 | 0.130 | 0.180 | 0.238 |
| 0.45 | 0.053 | 0.106 | 0.153 | 0.215 | 0.300 |
| 0.75 | 0.064 | 0.126 | 0.171 | 0.251 | 0.367 |
| 1.35 | 0.080 | 0.157 | 0.195 | 0.291 | 0.438 |
| 2.30 | 0.069 | 0.133 | 0.184 | 0.301 | 0.482 |
| 4.00 | 0.050 | 0.138 | 0.165 | 0.284 | 0.529 |
| 6.00 | 0.066 | 0.133 | 0.191 | 0.318 | 0.582 |
| 8.00 | 0.076 | 0.126 | 0.178 | 0.342 | 0.667 |
| 10.00 | 0.053 | 0.114 | 0.179 | 0.343 | 0.688 |
| 12.00 | 0.085 | 0.160 | 0.171 | 0.357 | 0.719 |
| 14.00 | 0.052 | 0.123 | 0.157 | 0.337 | 0.704 |
| 16.00 | 0.075 | 0.127 | 0.197 | 0.335 | 0.698 |

U is the variance of an atom's position along one direction, for the atoms that kept to one site, with their mean position over each picosecond within 1 Å of it, and B = 8π²U is the thermal factor that diffraction would measure. Their errors are from the scatter among copies of one site, and from how far the run was off its temperature, and are doubled, since the copies don't move independently. The counts and the furthest move compare an atom's mean position in the last picosecond with that in the first, so they leave out vibration and fast turning. D is a sixth of the slope of the mean squared displacement, between a tenth and four tenths of the run. It is resolved if it's over three times its error, from resampling the atoms, and ten atoms went beyond 2 Å, or if it's over twice its error and five went beyond 6 Å. The element then diffuses if two went beyond 6 Å, and otherwise D is an upper limit. Short of that, it changes place if any atom went beyond 2 Å, and strays if over a quarter of its atoms didn't keep to one site. Otherwise it vibrates, off its site if half its atoms ended over 0.5 Å from any.

| T (K) | Element | Atoms | Kept one site | Median from a site (Å) | U (Å²) | B (Å²) | Over 2 Å | Over 6 Å | Furthest (Å) | D (cm²/s) | Verdict |
| --- | --- | --- | --- | --- | --- | --- | --- | --- | --- | --- | --- |
| 300 | N | 32 | 32 | 0.06 | 0.0126 ± 0.0002 | 1.00 ± 0.02 | 0 | 0 | 0.2 | not resolved | vibrates |
| 300 | Al | 80 | 77 | 0.07 | 0.0145 ± 0.0003 | 1.15 ± 0.02 | 0 | 0 | 0.2 | not resolved | vibrates |
| 300 | Te | 192 | 192 | 0.09 | 0.0172 ± 0.0003 | 1.36 ± 0.02 | 0 | 0 | 0.3 | not resolved | vibrates |
| 300 | Ta | 48 | 48 | 0.07 | 0.0106 ± 0.0001 | 0.84 ± 0.01 | 0 | 0 | 0.2 | not resolved | vibrates |
| 600 | N | 32 | 32 | 0.10 | 0.0264 ± 0.0005 | 2.08 ± 0.04 | 0 | 0 | 0.3 | not resolved | vibrates |
| 600 | Al | 80 | 71 | 0.10 | 0.0338 ± 0.0006 | 2.67 ± 0.05 | 0 | 0 | 1.0 | not resolved | vibrates |
| 600 | Te | 192 | 192 | 0.11 | 0.0371 ± 0.0005 | 2.93 ± 0.04 | 0 | 0 | 0.6 | not resolved | vibrates |
| 600 | Ta | 48 | 48 | 0.10 | 0.0216 ± 0.0003 | 1.70 ± 0.02 | 0 | 0 | 0.3 | not resolved | vibrates |
| 900 | N | 32 | 32 | 0.14 | 0.0417 ± 0.0021 | 3.29 ± 0.17 | 0 | 0 | 0.4 | not resolved | vibrates |
| 900 | Al | 80 | 71 | 0.17 | 0.0568 ± 0.0020 | 4.49 ± 0.16 | 0 | 0 | 0.7 | not resolved | vibrates |
| 900 | Te | 192 | 176 | 0.17 | 0.0562 ± 0.0021 | 4.43 ± 0.17 | 3 | 0 | 4.0 | not resolved | changes place |
| 900 | Ta | 48 | 48 | 0.14 | 0.0302 ± 0.0013 | 2.38 ± 0.10 | 0 | 0 | 0.5 | not resolved | vibrates |
| 1200 | N | 32 | 25 | 0.37 | 0.0701 ± 0.0032 | 5.54 ± 0.26 | 0 | 0 | 1.5 | not resolved | vibrates |
| 1200 | Al | 80 | 27 | 0.48 | 0.0944 ± 0.0044 | 7.46 ± 0.34 | 8 | 0 | 4.1 | not resolved | changes place |
| 1200 | Te | 192 | 100 | 0.47 | 0.0866 ± 0.0027 | 6.84 ± 0.21 | 10 | 0 | 4.4 | at most 4.99e-7 ± 1.18e-7 | changes place |
| 1200 | Ta | 48 | 46 | 0.32 | 0.0552 ± 0.0021 | 4.36 ± 0.17 | 0 | 0 | 1.0 | not resolved | vibrates |
| 1500 | N | 32 | 9 | 0.72 | 0.0843 ± 0.0048 | 6.65 ± 0.38 | 3 | 0 | 2.5 | not resolved | changes place |
| 1500 | Al | 80 | 2 | 1.10 | none | none | 33 | 0 | 5.7 | at most 2.81e-6 ± 4.18e-7 | changes place |
| 1500 | Te | 192 | 31 | 0.87 | 0.1094 ± 0.0048 | 8.64 ± 0.38 | 58 | 5 | 7.6 | 1.97e-6 ± 2.79e-7 | diffuses |
| 1500 | Ta | 48 | 22 | 0.39 | 0.0804 ± 0.0038 | 6.35 ± 0.30 | 0 | 0 | 1.5 | not resolved | strays |

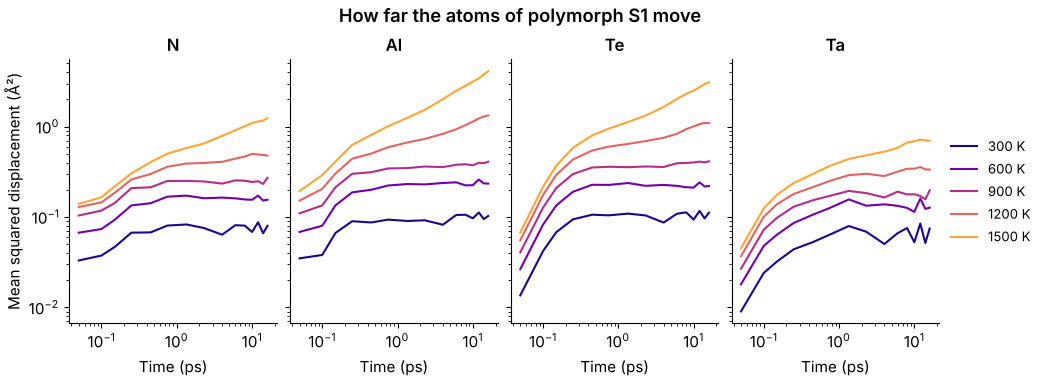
Each element's mean squared displacement against time in polymorph S1, with no defects put in. A level line is bounded motion, such as vibration or a group's turning, and one that keeps rising is hopping, diffusion or the sliding of layers or chains.

### Radial distributions

g(r) is the density of one element's atoms at a distance r from another's, over their mean density. It was gathered in the mean cell in steps of 0.05 Å, and is printed in steps of 0.1 Å from the first that isn't empty.

At 300 K:

| r (Å) | N–N | N–Al | N–Te | N–Ta | Al–Al | Al–Te | Al–Ta | Te–Te | Te–Ta | Ta–Ta |
| --- | --- | --- | --- | --- | --- | --- | --- | --- | --- | --- |
| 1.65 | 0 | 0.30 | 0 | 0 | 0 | 0 | 0 | 0 | 0 | 0 |
| 1.75 | 0 | 26.21 | 0 | 0 | 0 | 0 | 0 | 0 | 0 | 0 |
| 1.85 | 0 | 20.90 | 0 | 0.33 | 0 | 0 | 0 | 0 | 0 | 0 |
| 1.95 | 0 | 0.21 | 0 | 22.58 | 0 | 0 | 0 | 0 | 0 | 0 |
| 2.05 | 0 | 0 | 0 | 21.33 | 0 | 0 | 0 | 0 | 0 | 0 |
| 2.15 | 0 | 0 | 0 | 16.98 | 0 | 0 | 0 | 0 | 0 | 0 |
| 2.25 | 0 | 0 | 0 | 12.81 | 0 | 0 | 0 | 0 | 0 | 0 |
| 2.35 | 0 | 0 | 0 | 3.53 | 0 | 0 | 0 | 0 | 0 | 0 |
| 2.45 | 0 | 0 | 0 | 0.25 | 0 | 0.85 | 0 | 0 | 0 | 0 |
| 2.55 | 0 | 0 | 0 | 0 | 0 | 7.47 | 0 | 0 | 0.04 | 0 |
| 2.65 | 0 | 0 | 0 | 0 | 0.04 | 9.00 | 0 | 0.12 | 1.77 | 0.04 |
| 2.75 | 0 | 0 | 0 | 0 | 0.89 | 2.89 | 0 | 0.71 | 6.36 | 1.47 |
| 2.85 | 0 | 0 | 0 | 0 | 2.60 | 0.60 | 0 | 0.67 | 7.21 | 8.79 |
| 2.95 | 0 | 0 | 0 | 0 | 1.30 | 0.13 | 0 | 0.24 | 5.23 | 15.90 |
| 3.05 | 0 | 0 | 0 | 0 | 0.84 | 0.02 | 0 | 0.11 | 2.35 | 15.94 |
| 3.15 | 0.03 | 0 | 0.05 | 0 | 3.19 | 0.02 | 0 | 0.15 | 1.09 | 11.01 |
| 3.25 | 0.87 | 0 | 0.43 | 0 | 3.34 | 0.01 | 0 | 0.24 | 0.36 | 5.13 |
| 3.35 | 4.94 | 0 | 1.45 | 0 | 0.79 | 0 | 0 | 0.38 | 0.14 | 2.41 |
| 3.45 | 4.81 | 0.01 | 2.43 | 0 | 0.27 | 0.02 | 0 | 0.65 | 0.08 | 0.67 |
| 3.55 | 2.32 | 0.06 | 2.81 | 0.01 | 0.82 | 0.05 | 0.01 | 0.88 | 0.06 | 0.07 |
| 3.65 | 2.19 | 0.20 | 3.99 | 0.27 | 1.86 | 0.12 | 0.03 | 1.33 | 0.10 | 0.05 |
| 3.75 | 2.61 | 0.68 | 5.49 | 2.23 | 3.07 | 0.22 | 0.13 | 2.17 | 0.15 | 0.42 |
| 3.85 | 2.10 | 1.22 | 5.12 | 4.66 | 3.84 | 0.32 | 0.27 | 2.88 | 0.17 | 1.55 |
| 3.95 | 2.05 | 2.43 | 3.31 | 3.17 | 4.24 | 0.46 | 0.35 | 3.10 | 0.21 | 5.40 |
| 4.05 | 2.01 | 3.41 | 1.16 | 0.93 | 3.91 | 0.58 | 0.31 | 2.54 | 0.19 | 4.07 |
| 4.15 | 2.03 | 4.18 | 0.27 | 0.09 | 2.99 | 0.60 | 0.35 | 2.04 | 0.26 | 1.36 |
| 4.25 | 1.29 | 4.00 | 0.12 | 0.01 | 1.92 | 0.58 | 0.87 | 1.80 | 0.38 | 0.91 |
| 4.35 | 2.06 | 3.95 | 0.14 | 0 | 1.06 | 0.63 | 1.33 | 1.76 | 0.47 | 0.46 |
| 4.45 | 3.35 | 3.31 | 0.15 | 0 | 0.66 | 0.83 | 1.35 | 1.53 | 0.51 | 0.89 |
| 4.55 | 1.58 | 2.45 | 0.20 | 0.01 | 0.67 | 1.21 | 1.59 | 1.10 | 0.88 | 1.94 |
| 4.65 | 0.10 | 1.39 | 0.35 | 0.02 | 0.64 | 1.53 | 1.90 | 0.68 | 1.24 | 1.80 |
| 4.75 | 0 | 0.67 | 0.52 | 0.41 | 0.68 | 1.70 | 2.15 | 0.49 | 1.25 | 0.59 |
| 4.85 | 0 | 0.25 | 0.63 | 1.89 | 0.99 | 1.63 | 1.92 | 0.48 | 1.19 | 0.12 |
| 4.95 | 0 | 0.04 | 0.86 | 2.90 | 1.28 | 1.41 | 1.20 | 0.52 | 1.34 | 0.28 |
| 5.05 | 0 | 0 | 0.88 | 1.50 | 1.48 | 1.17 | 0.55 | 0.62 | 1.46 | 1.29 |
| 5.15 | 0 | 0 | 0.67 | 0.25 | 1.19 | 0.99 | 0.19 | 0.67 | 1.53 | 1.64 |
| 5.25 | 0 | 0 | 0.53 | 0.02 | 0.84 | 0.84 | 0.06 | 0.64 | 1.85 | 0.91 |
| 5.35 | 0 | 0 | 0.63 | 0.01 | 0.53 | 0.80 | 0.11 | 0.61 | 2.23 | 0.17 |
| 5.45 | 0 | 0 | 0.69 | 0.25 | 0.33 | 0.80 | 0.25 | 0.77 | 2.19 | 0.01 |
| 5.55 | 0 | 0 | 0.69 | 0.88 | 0.23 | 0.76 | 0.39 | 0.90 | 1.72 | 0.01 |
| 5.65 | 0 | 0 | 0.57 | 0.93 | 0.20 | 0.65 | 0.34 | 0.79 | 1.38 | 0.21 |
| 5.75 | 0 | 0 | 0.36 | 0.50 | 0.30 | 0.67 | 0.24 | 0.70 | 1.37 | 1.04 |
| 5.85 | 0 | 0 | 0.23 | 0.11 | 0.50 | 0.95 | 0.15 | 0.67 | 1.21 | 2.24 |
| 5.95 | 0 | 0 | 0.24 | 0.07 | 0.63 | 1.29 | 0.16 | 0.60 | 0.90 | 2.57 |

At 600 K:

| r (Å) | N–N | N–Al | N–Te | N–Ta | Al–Al | Al–Te | Al–Ta | Te–Te | Te–Ta | Ta–Ta |
| --- | --- | --- | --- | --- | --- | --- | --- | --- | --- | --- |
| 1.65 | 0 | 1.14 | 0 | 0 | 0 | 0 | 0 | 0 | 0 | 0 |
| 1.75 | 0 | 24.07 | 0 | 0 | 0 | 0 | 0 | 0 | 0 | 0 |
| 1.85 | 0 | 21.23 | 0 | 1.73 | 0 | 0 | 0 | 0 | 0 | 0 |
| 1.95 | 0 | 1.63 | 0 | 20.00 | 0 | 0 | 0 | 0 | 0 | 0 |
| 2.05 | 0 | 0.09 | 0 | 24.27 | 0 | 0 | 0 | 0 | 0 | 0 |
| 2.15 | 0 | 0 | 0 | 17.64 | 0 | 0 | 0 | 0 | 0 | 0 |
| 2.25 | 0 | 0 | 0 | 10.59 | 0 | 0 | 0 | 0 | 0 | 0 |
| 2.35 | 0 | 0 | 0 | 4.12 | 0 | 0.09 | 0 | 0 | 0 | 0 |
| 2.45 | 0 | 0 | 0 | 0.77 | 0 | 1.84 | 0 | 0 | 0 | 0 |
| 2.55 | 0 | 0 | 0 | 0.10 | 0.02 | 6.42 | 0 | 0.01 | 0.29 | 0 |
| 2.65 | 0 | 0 | 0 | 0 | 0.20 | 7.57 | 0 | 0.21 | 2.42 | 0.22 |
| 2.75 | 0 | 0 | 0 | 0 | 0.93 | 3.63 | 0 | 0.60 | 5.90 | 3.03 |
| 2.85 | 0 | 0 | 0 | 0 | 1.95 | 1.16 | 0 | 0.57 | 6.62 | 9.11 |
| 2.95 | 0 | 0 | 0 | 0 | 1.54 | 0.28 | 0 | 0.31 | 4.74 | 14.21 |
| 3.05 | 0.03 | 0.01 | 0.01 | 0 | 1.58 | 0.09 | 0 | 0.24 | 2.61 | 14.82 |
| 3.15 | 0.23 | 0 | 0.10 | 0 | 2.90 | 0.05 | 0 | 0.19 | 1.31 | 11.38 |
| 3.25 | 1.04 | 0.01 | 0.50 | 0 | 2.80 | 0.02 | 0 | 0.24 | 0.49 | 5.75 |
| 3.35 | 3.82 | 0.01 | 1.34 | 0 | 1.16 | 0.02 | 0 | 0.39 | 0.20 | 2.72 |
| 3.45 | 4.59 | 0.03 | 2.15 | 0 | 0.64 | 0.05 | 0.01 | 0.61 | 0.09 | 0.90 |
| 3.55 | 3.75 | 0.14 | 3.24 | 0.05 | 1.11 | 0.10 | 0.02 | 0.95 | 0.07 | 0.16 |
| 3.65 | 2.23 | 0.37 | 4.28 | 0.62 | 1.91 | 0.15 | 0.06 | 1.44 | 0.09 | 0.22 |
| 3.75 | 2.57 | 0.69 | 4.97 | 2.20 | 2.98 | 0.23 | 0.13 | 1.94 | 0.10 | 0.37 |
| 3.85 | 1.86 | 1.51 | 4.62 | 3.65 | 3.53 | 0.33 | 0.23 | 2.50 | 0.15 | 1.84 |
| 3.95 | 1.79 | 2.22 | 3.23 | 3.10 | 3.70 | 0.40 | 0.32 | 2.70 | 0.17 | 4.55 |
| 4.05 | 2.02 | 3.05 | 1.71 | 1.38 | 3.61 | 0.49 | 0.42 | 2.46 | 0.27 | 4.03 |
| 4.15 | 1.45 | 3.64 | 0.67 | 0.41 | 3.09 | 0.60 | 0.46 | 2.23 | 0.34 | 2.15 |
| 4.25 | 1.67 | 3.96 | 0.25 | 0.07 | 2.01 | 0.65 | 0.69 | 1.91 | 0.45 | 0.87 |
| 4.35 | 2.30 | 3.57 | 0.16 | 0.01 | 1.34 | 0.69 | 1.10 | 1.74 | 0.52 | 0.44 |
| 4.45 | 3.32 | 3.25 | 0.19 | 0 | 0.98 | 0.88 | 1.31 | 1.48 | 0.67 | 0.81 |
| 4.55 | 1.48 | 2.51 | 0.26 | 0.02 | 0.74 | 1.11 | 1.77 | 1.15 | 0.85 | 1.62 |
| 4.65 | 0.50 | 1.70 | 0.39 | 0.08 | 0.77 | 1.36 | 1.91 | 0.86 | 1.14 | 1.67 |
| 4.75 | 0.06 | 1.05 | 0.45 | 0.61 | 0.90 | 1.53 | 1.97 | 0.65 | 1.22 | 0.93 |
| 4.85 | 0.01 | 0.48 | 0.54 | 1.62 | 0.94 | 1.51 | 1.68 | 0.55 | 1.28 | 0.39 |
| 4.95 | 0 | 0.19 | 0.70 | 2.45 | 1.16 | 1.40 | 1.29 | 0.56 | 1.27 | 0.52 |
| 5.05 | 0 | 0.05 | 0.80 | 1.56 | 1.15 | 1.24 | 0.71 | 0.59 | 1.40 | 1.09 |
| 5.15 | 0 | 0.01 | 0.67 | 0.58 | 1.08 | 1.11 | 0.38 | 0.62 | 1.46 | 1.41 |
| 5.25 | 0 | 0 | 0.56 | 0.13 | 0.86 | 0.97 | 0.18 | 0.67 | 1.79 | 0.89 |
| 5.35 | 0 | 0 | 0.51 | 0.05 | 0.67 | 0.88 | 0.19 | 0.71 | 2.05 | 0.30 |
| 5.45 | 0 | 0 | 0.55 | 0.27 | 0.47 | 0.80 | 0.19 | 0.79 | 2.08 | 0.09 |
| 5.55 | 0 | 0 | 0.57 | 0.70 | 0.30 | 0.77 | 0.24 | 0.88 | 1.79 | 0.05 |
| 5.65 | 0 | 0 | 0.54 | 0.79 | 0.25 | 0.77 | 0.23 | 0.86 | 1.58 | 0.35 |
| 5.75 | 0 | 0 | 0.49 | 0.64 | 0.31 | 0.81 | 0.21 | 0.77 | 1.41 | 1.07 |
| 5.85 | 0 | 0 | 0.39 | 0.24 | 0.45 | 1.00 | 0.21 | 0.68 | 1.21 | 1.93 |
| 5.95 | 0 | 0 | 0.43 | 0.17 | 0.58 | 1.25 | 0.21 | 0.61 | 0.95 | 2.33 |

At 900 K:

| r (Å) | N–N | N–Al | N–Te | N–Ta | Al–Al | Al–Te | Al–Ta | Te–Te | Te–Ta | Ta–Ta |
| --- | --- | --- | --- | --- | --- | --- | --- | --- | --- | --- |
| 1.55 | 0 | 0.03 | 0 | 0 | 0 | 0 | 0 | 0 | 0 | 0 |
| 1.65 | 0 | 2.50 | 0 | 0 | 0 | 0 | 0 | 0 | 0 | 0 |
| 1.75 | 0 | 21.52 | 0 | 0.17 | 0 | 0 | 0 | 0 | 0 | 0 |
| 1.85 | 0 | 18.98 | 0 | 3.54 | 0 | 0 | 0 | 0 | 0 | 0 |
| 1.95 | 0 | 4.54 | 0 | 18.81 | 0 | 0 | 0 | 0 | 0 | 0 |
| 2.05 | 0 | 0.53 | 0 | 22.88 | 0 | 0 | 0 | 0 | 0 | 0 |
| 2.15 | 0 | 0.06 | 0 | 16.07 | 0 | 0 | 0 | 0 | 0 | 0 |
| 2.25 | 0 | 0.04 | 0 | 11.20 | 0 | 0 | 0 | 0 | 0 | 0 |
| 2.35 | 0 | 0 | 0 | 4.17 | 0 | 0.27 | 0 | 0 | 0 | 0 |
| 2.45 | 0 | 0.01 | 0 | 1.54 | 0 | 2.31 | 0 | 0 | 0.01 | 0 |
| 2.55 | 0 | 0.01 | 0 | 0.39 | 0.04 | 5.91 | 0 | 0.02 | 0.50 | 0.02 |
| 2.65 | 0 | 0 | 0 | 0.05 | 0.41 | 6.40 | 0 | 0.18 | 2.67 | 0.51 |
| 2.75 | 0 | 0 | 0 | 0.01 | 0.94 | 3.67 | 0 | 0.46 | 5.43 | 2.98 |
| 2.85 | 0.08 | 0 | 0 | 0.01 | 1.72 | 1.60 | 0 | 0.49 | 5.87 | 9.11 |
| 2.95 | 0.11 | 0.01 | 0.03 | 0 | 1.78 | 0.52 | 0 | 0.39 | 4.69 | 13.87 |
| 3.05 | 0.21 | 0 | 0.09 | 0 | 2.24 | 0.17 | 0 | 0.28 | 2.85 | 14.72 |
| 3.15 | 1.08 | 0.03 | 0.31 | 0 | 2.39 | 0.09 | 0 | 0.24 | 1.41 | 10.03 |
| 3.25 | 2.27 | 0.04 | 0.69 | 0 | 2.53 | 0.07 | 0 | 0.28 | 0.66 | 6.28 |
| 3.35 | 3.24 | 0.06 | 1.42 | 0 | 1.59 | 0.04 | 0.02 | 0.46 | 0.31 | 2.92 |
| 3.45 | 4.29 | 0.17 | 2.31 | 0.04 | 1.03 | 0.09 | 0.02 | 0.72 | 0.17 | 1.16 |
| 3.55 | 3.30 | 0.30 | 3.34 | 0.29 | 1.27 | 0.11 | 0.05 | 1.07 | 0.11 | 0.56 |
| 3.65 | 2.47 | 0.62 | 3.98 | 0.87 | 1.91 | 0.21 | 0.10 | 1.60 | 0.11 | 0.25 |
| 3.75 | 1.83 | 0.99 | 4.39 | 2.42 | 2.72 | 0.27 | 0.16 | 2.08 | 0.13 | 0.84 |
| 3.85 | 1.32 | 1.54 | 4.01 | 3.04 | 3.23 | 0.35 | 0.21 | 2.35 | 0.14 | 1.93 |
| 3.95 | 1.94 | 2.09 | 3.07 | 2.60 | 3.68 | 0.42 | 0.26 | 2.44 | 0.15 | 3.76 |
| 4.05 | 1.67 | 2.81 | 1.81 | 1.52 | 3.28 | 0.51 | 0.39 | 2.37 | 0.25 | 3.73 |
| 4.15 | 1.36 | 3.21 | 0.99 | 0.57 | 2.70 | 0.56 | 0.51 | 2.15 | 0.34 | 1.93 |
| 4.25 | 1.66 | 3.48 | 0.43 | 0.17 | 2.07 | 0.65 | 0.71 | 1.96 | 0.45 | 1.10 |
| 4.35 | 2.47 | 3.41 | 0.28 | 0.02 | 1.39 | 0.73 | 1.05 | 1.69 | 0.53 | 0.83 |
| 4.45 | 2.46 | 2.89 | 0.23 | 0.01 | 1.08 | 0.95 | 1.30 | 1.48 | 0.75 | 1.08 |
| 4.55 | 1.78 | 2.31 | 0.25 | 0.07 | 0.87 | 1.15 | 1.55 | 1.15 | 0.86 | 1.27 |
| 4.65 | 0.84 | 1.52 | 0.33 | 0.24 | 0.87 | 1.30 | 1.82 | 0.93 | 1.02 | 1.43 |
| 4.75 | 0.39 | 1.20 | 0.41 | 0.82 | 0.88 | 1.39 | 1.75 | 0.73 | 1.14 | 0.97 |
| 4.85 | 0.07 | 0.72 | 0.60 | 1.50 | 0.99 | 1.41 | 1.55 | 0.60 | 1.22 | 0.63 |
| 4.95 | 0.05 | 0.41 | 0.72 | 1.82 | 1.01 | 1.38 | 1.24 | 0.58 | 1.34 | 0.81 |
| 5.05 | 0.04 | 0.23 | 0.77 | 1.45 | 1.08 | 1.29 | 0.82 | 0.57 | 1.43 | 1.06 |
| 5.15 | 0.02 | 0.10 | 0.71 | 0.84 | 0.95 | 1.17 | 0.57 | 0.56 | 1.59 | 1.24 |
| 5.25 | 0 | 0.04 | 0.66 | 0.31 | 0.81 | 1.04 | 0.36 | 0.59 | 1.72 | 0.73 |
| 5.35 | 0 | 0.02 | 0.57 | 0.18 | 0.69 | 0.86 | 0.25 | 0.71 | 1.89 | 0.38 |
| 5.45 | 0 | 0.02 | 0.56 | 0.34 | 0.51 | 0.80 | 0.27 | 0.78 | 1.92 | 0.17 |
| 5.55 | 0 | 0.01 | 0.56 | 0.60 | 0.42 | 0.73 | 0.21 | 0.79 | 1.79 | 0.21 |
| 5.65 | 0 | 0.02 | 0.47 | 0.68 | 0.39 | 0.77 | 0.25 | 0.79 | 1.62 | 0.61 |
| 5.75 | 0 | 0.01 | 0.46 | 0.53 | 0.37 | 0.87 | 0.25 | 0.74 | 1.36 | 1.17 |
| 5.85 | 0 | 0.01 | 0.41 | 0.39 | 0.45 | 1.03 | 0.23 | 0.67 | 1.16 | 1.78 |
| 5.95 | 0 | 0.02 | 0.54 | 0.28 | 0.51 | 1.24 | 0.24 | 0.63 | 0.93 | 1.91 |

At 1200 K:

| r (Å) | N–N | N–Al | N–Te | N–Ta | Al–Al | Al–Te | Al–Ta | Te–Te | Te–Ta | Ta–Ta |
| --- | --- | --- | --- | --- | --- | --- | --- | --- | --- | --- |
| 1.65 | 0 | 1.61 | 0 | 0 | 0 | 0 | 0 | 0 | 0 | 0 |
| 1.75 | 0 | 14.65 | 0 | 0.11 | 0 | 0 | 0 | 0 | 0 | 0 |
| 1.85 | 0 | 19.10 | 0 | 4.58 | 0 | 0 | 0 | 0 | 0 | 0 |
| 1.95 | 0 | 10.12 | 0 | 19.37 | 0 | 0 | 0 | 0 | 0 | 0 |
| 2.05 | 0 | 4.25 | 0 | 23.70 | 0 | 0 | 0 | 0 | 0 | 0 |
| 2.15 | 0 | 1.11 | 0 | 16.10 | 0 | 0 | 0 | 0 | 0 | 0 |
| 2.25 | 0 | 0.34 | 0 | 9.63 | 0 | 0.04 | 0 | 0 | 0 | 0 |
| 2.35 | 0 | 0.08 | 0 | 4.56 | 0 | 0.52 | 0 | 0 | 0.01 | 0 |
| 2.45 | 0.06 | 0.02 | 0 | 1.64 | 0.02 | 2.67 | 0 | 0 | 0.10 | 0.02 |
| 2.55 | 0 | 0.03 | 0 | 0.61 | 0.17 | 5.01 | 0 | 0.05 | 0.95 | 0.07 |
| 2.65 | 0.05 | 0.01 | 0 | 0.19 | 0.61 | 5.40 | 0.01 | 0.20 | 2.91 | 0.89 |
| 2.75 | 0.04 | 0.01 | 0 | 0.01 | 1.34 | 3.69 | 0.01 | 0.39 | 4.99 | 3.99 |
| 2.85 | 0.20 | 0 | 0 | 0.01 | 2.17 | 1.92 | 0 | 0.37 | 5.38 | 8.55 |
| 2.95 | 0.19 | 0.02 | 0.07 | 0.01 | 2.66 | 0.86 | 0.01 | 0.33 | 4.28 | 13.17 |
| 3.05 | 0.53 | 0.02 | 0.13 | 0 | 2.53 | 0.43 | 0.02 | 0.28 | 2.75 | 12.81 |
| 3.15 | 1.30 | 0.05 | 0.52 | 0 | 2.92 | 0.24 | 0.02 | 0.29 | 1.59 | 10.26 |
| 3.25 | 2.31 | 0.08 | 1.02 | 0 | 2.62 | 0.20 | 0.03 | 0.41 | 0.83 | 6.78 |
| 3.35 | 3.98 | 0.10 | 1.79 | 0 | 2.42 | 0.18 | 0.06 | 0.57 | 0.46 | 3.39 |
| 3.45 | 4.19 | 0.23 | 2.85 | 0.06 | 1.62 | 0.18 | 0.06 | 0.92 | 0.25 | 1.80 |
| 3.55 | 3.87 | 0.30 | 3.57 | 0.32 | 1.49 | 0.22 | 0.07 | 1.25 | 0.16 | 0.74 |
| 3.65 | 2.56 | 0.50 | 3.98 | 0.93 | 1.78 | 0.31 | 0.09 | 1.52 | 0.11 | 0.53 |
| 3.75 | 1.86 | 0.75 | 3.99 | 1.83 | 2.04 | 0.35 | 0.16 | 1.88 | 0.16 | 1.17 |
| 3.85 | 1.45 | 1.08 | 3.37 | 2.53 | 2.22 | 0.43 | 0.15 | 2.16 | 0.15 | 2.30 |
| 3.95 | 0.89 | 1.58 | 2.44 | 2.39 | 2.69 | 0.52 | 0.24 | 2.23 | 0.23 | 3.70 |
| 4.05 | 0.91 | 1.75 | 1.84 | 1.78 | 2.50 | 0.59 | 0.32 | 2.22 | 0.30 | 2.95 |
| 4.15 | 1.19 | 2.27 | 1.18 | 0.97 | 2.39 | 0.65 | 0.41 | 2.14 | 0.42 | 2.04 |
| 4.25 | 1.76 | 2.17 | 0.65 | 0.44 | 1.93 | 0.72 | 0.53 | 1.94 | 0.51 | 1.35 |
| 4.35 | 2.12 | 2.58 | 0.43 | 0.28 | 1.51 | 0.91 | 0.74 | 1.69 | 0.66 | 1.10 |
| 4.45 | 2.19 | 2.10 | 0.30 | 0.10 | 1.19 | 0.92 | 1.13 | 1.46 | 0.74 | 1.03 |
| 4.55 | 1.49 | 2.10 | 0.25 | 0.19 | 0.94 | 1.06 | 1.25 | 1.20 | 0.94 | 1.14 |
| 4.65 | 0.86 | 1.69 | 0.27 | 0.45 | 0.89 | 1.17 | 1.43 | 0.97 | 1.05 | 1.20 |
| 4.75 | 0.62 | 1.58 | 0.40 | 0.92 | 0.84 | 1.19 | 1.41 | 0.80 | 1.18 | 0.96 |
| 4.85 | 0.31 | 1.11 | 0.54 | 1.32 | 0.83 | 1.27 | 1.44 | 0.68 | 1.23 | 0.92 |
| 4.95 | 0.18 | 1.03 | 0.69 | 1.63 | 0.92 | 1.25 | 1.13 | 0.58 | 1.28 | 1.00 |
| 5.05 | 0.17 | 0.74 | 0.70 | 1.28 | 0.95 | 1.17 | 0.92 | 0.57 | 1.42 | 1.15 |
| 5.15 | 0.08 | 0.52 | 0.64 | 0.83 | 0.87 | 1.13 | 0.67 | 0.55 | 1.49 | 1.01 |
| 5.25 | 0.13 | 0.44 | 0.55 | 0.38 | 0.78 | 1.06 | 0.54 | 0.59 | 1.57 | 0.65 |
| 5.35 | 0.01 | 0.32 | 0.55 | 0.25 | 0.75 | 0.99 | 0.43 | 0.67 | 1.77 | 0.41 |
| 5.45 | 0.06 | 0.28 | 0.51 | 0.32 | 0.70 | 0.92 | 0.37 | 0.75 | 1.75 | 0.33 |
| 5.55 | 0.02 | 0.21 | 0.50 | 0.50 | 0.71 | 0.88 | 0.30 | 0.78 | 1.64 | 0.38 |
| 5.65 | 0.04 | 0.22 | 0.53 | 0.58 | 0.64 | 0.90 | 0.32 | 0.78 | 1.54 | 0.68 |
| 5.75 | 0.03 | 0.23 | 0.53 | 0.55 | 0.67 | 0.94 | 0.30 | 0.76 | 1.35 | 1.09 |
| 5.85 | 0.02 | 0.20 | 0.64 | 0.49 | 0.67 | 1.02 | 0.32 | 0.73 | 1.14 | 1.61 |
| 5.95 | 0.05 | 0.24 | 0.66 | 0.52 | 0.72 | 1.15 | 0.34 | 0.68 | 0.98 | 1.64 |

At 1500 K:

| r (Å) | N–N | N–Al | N–Te | N–Ta | Al–Al | Al–Te | Al–Ta | Te–Te | Te–Ta | Ta–Ta |
| --- | --- | --- | --- | --- | --- | --- | --- | --- | --- | --- |
| 1.65 | 0 | 1.23 | 0 | 0 | 0 | 0 | 0 | 0 | 0 | 0 |
| 1.75 | 0 | 8.91 | 0 | 0.14 | 0 | 0 | 0 | 0 | 0 | 0 |
| 1.85 | 0 | 19.30 | 0 | 5.52 | 0 | 0 | 0 | 0 | 0 | 0 |
| 1.95 | 0 | 15.28 | 0 | 19.26 | 0 | 0 | 0 | 0 | 0 | 0 |
| 2.05 | 0 | 7.37 | 0 | 21.70 | 0 | 0 | 0 | 0 | 0 | 0 |
| 2.15 | 0 | 2.47 | 0 | 18.01 | 0 | 0 | 0 | 0 | 0 | 0 |
| 2.25 | 0 | 1.05 | 0 | 9.59 | 0 | 0.04 | 0 | 0 | 0 | 0 |
| 2.35 | 0 | 0.44 | 0 | 4.34 | 0.01 | 0.75 | 0 | 0 | 0.01 | 0 |
| 2.45 | 0.11 | 0.17 | 0 | 2.03 | 0.13 | 2.65 | 0 | 0 | 0.13 | 0 |
| 2.55 | 0.41 | 0.08 | 0 | 0.62 | 0.38 | 4.49 | 0 | 0.05 | 1.11 | 0.14 |
| 2.65 | 0.81 | 0.03 | 0 | 0.27 | 1.06 | 4.52 | 0 | 0.20 | 3.15 | 1.82 |
| 2.75 | 1.07 | 0.04 | 0.01 | 0.10 | 1.95 | 3.42 | 0.04 | 0.33 | 4.61 | 4.35 |
| 2.85 | 1.49 | 0.07 | 0.04 | 0 | 2.78 | 2.03 | 0.02 | 0.38 | 5.13 | 8.64 |
| 2.95 | 1.39 | 0.08 | 0.09 | 0 | 3.39 | 1.19 | 0.03 | 0.34 | 3.98 | 12.64 |
| 3.05 | 1.11 | 0.07 | 0.27 | 0 | 3.55 | 0.65 | 0.02 | 0.34 | 2.67 | 12.91 |
| 3.15 | 2.06 | 0.07 | 0.56 | 0 | 3.60 | 0.41 | 0.04 | 0.37 | 1.64 | 9.72 |
| 3.25 | 3.46 | 0.13 | 1.22 | 0 | 3.39 | 0.37 | 0.04 | 0.48 | 0.91 | 6.53 |
| 3.35 | 4.12 | 0.17 | 2.07 | 0.03 | 2.91 | 0.35 | 0.06 | 0.72 | 0.54 | 3.57 |
| 3.45 | 3.56 | 0.33 | 2.87 | 0.16 | 2.20 | 0.31 | 0.09 | 0.99 | 0.27 | 1.98 |
| 3.55 | 3.71 | 0.58 | 3.43 | 0.50 | 1.85 | 0.35 | 0.05 | 1.22 | 0.18 | 0.98 |
| 3.65 | 2.29 | 0.79 | 3.86 | 1.21 | 1.67 | 0.42 | 0.12 | 1.53 | 0.16 | 1.02 |
| 3.75 | 1.08 | 1.06 | 3.56 | 1.65 | 1.58 | 0.49 | 0.12 | 1.69 | 0.15 | 1.36 |
| 3.85 | 0.75 | 1.31 | 3.15 | 2.40 | 1.75 | 0.53 | 0.21 | 1.96 | 0.17 | 2.51 |
| 3.95 | 0.32 | 1.40 | 2.41 | 2.17 | 1.51 | 0.61 | 0.30 | 2.02 | 0.22 | 3.24 |
| 4.05 | 0.55 | 1.55 | 1.84 | 1.70 | 1.53 | 0.66 | 0.36 | 2.01 | 0.32 | 2.77 |
| 4.15 | 0.86 | 1.68 | 1.26 | 1.02 | 1.70 | 0.75 | 0.47 | 1.92 | 0.40 | 2.29 |
| 4.25 | 1.26 | 1.68 | 0.87 | 0.48 | 1.38 | 0.79 | 0.61 | 1.78 | 0.52 | 1.37 |
| 4.35 | 1.32 | 1.53 | 0.60 | 0.34 | 1.17 | 0.85 | 0.77 | 1.63 | 0.64 | 1.15 |
| 4.45 | 1.75 | 1.49 | 0.43 | 0.17 | 1.13 | 0.92 | 0.90 | 1.45 | 0.75 | 1.15 |
| 4.55 | 1.20 | 1.52 | 0.37 | 0.36 | 0.93 | 0.99 | 1.03 | 1.26 | 0.86 | 1.02 |
| 4.65 | 0.73 | 1.35 | 0.33 | 0.56 | 0.83 | 1.02 | 1.06 | 1.06 | 1.01 | 1.16 |
| 4.75 | 0.43 | 1.23 | 0.40 | 0.94 | 0.76 | 1.07 | 1.15 | 0.96 | 1.11 | 1.09 |
| 4.85 | 0.31 | 1.00 | 0.43 | 1.36 | 0.70 | 1.09 | 0.99 | 0.82 | 1.21 | 0.94 |
| 4.95 | 0.26 | 0.92 | 0.54 | 1.56 | 0.65 | 1.08 | 0.95 | 0.68 | 1.28 | 1.10 |
| 5.05 | 0.20 | 0.83 | 0.54 | 1.14 | 0.72 | 1.03 | 0.77 | 0.66 | 1.43 | 1.00 |
| 5.15 | 0.29 | 0.76 | 0.52 | 0.79 | 0.65 | 1.08 | 0.70 | 0.63 | 1.48 | 0.95 |
| 5.25 | 0.23 | 0.62 | 0.51 | 0.44 | 0.85 | 1.09 | 0.57 | 0.64 | 1.52 | 0.67 |
| 5.35 | 0.08 | 0.45 | 0.46 | 0.35 | 0.84 | 1.05 | 0.48 | 0.69 | 1.67 | 0.45 |
| 5.45 | 0.14 | 0.44 | 0.49 | 0.43 | 0.85 | 1.03 | 0.45 | 0.74 | 1.64 | 0.36 |
| 5.55 | 0.22 | 0.31 | 0.51 | 0.46 | 0.91 | 1.03 | 0.38 | 0.81 | 1.60 | 0.55 |
| 5.65 | 0.19 | 0.39 | 0.56 | 0.49 | 0.93 | 0.99 | 0.39 | 0.82 | 1.46 | 0.85 |
| 5.75 | 0.15 | 0.28 | 0.59 | 0.66 | 0.90 | 1.06 | 0.37 | 0.80 | 1.28 | 1.18 |
| 5.85 | 0.09 | 0.35 | 0.71 | 0.55 | 0.93 | 1.10 | 0.45 | 0.76 | 1.11 | 1.50 |
| 5.95 | 0.15 | 0.37 | 0.84 | 0.55 | 0.98 | 1.12 | 0.39 | 0.78 | 0.97 | 1.69 |

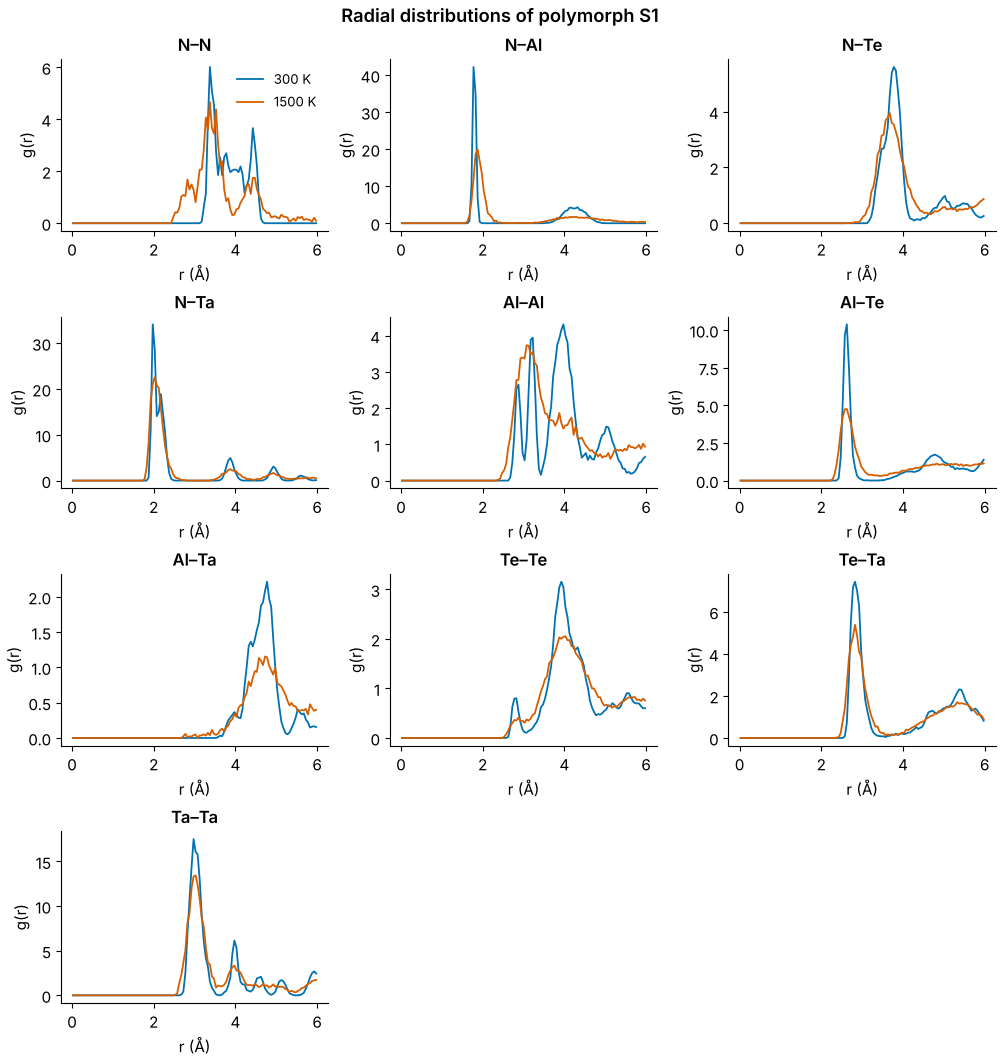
The radial distribution of each pair of elements in polymorph S1, at 300 and 1500 K.

The number of neighbours is the integral of 4πr²ρ g(r) out to the minimum after the first peak, on the finer steps. A peak under 0.8 doesn't count, and a pair is left out unless g(r), smoothed, then falls to under 1 and under 0.6 of the peak within the range gathered.

| T (K) | Pair | Peak (Å) | Height | Minimum (Å) | Of the second round the first | Of the first round the second |
| --- | --- | --- | --- | --- | --- | --- |
| 1200 | N–N | 3.48 | 4.7 | 4.05 | 1.10 | 1.10 |
| 1500 | N–N | 3.38 | 4.7 | 4.00 | 1.14 | 1.14 |
| 300 | N–Al | 1.78 | 42.2 | 2.15 | 1.50 | 0.60 |
| 600 | N–Al | 1.78 | 33.7 | 2.25 | 1.50 | 0.60 |
| 900 | N–Al | 1.78 | 28.2 | 2.70 | 1.52 | 0.61 |
| 1200 | N–Al | 1.83 | 21.5 | 2.85 | 1.69 | 0.67 |
| 1500 | N–Al | 1.88 | 20.0 | 2.75 | 1.92 | 0.77 |
| 300 | N–Te | 3.78 | 5.6 | 4.35 | 8.68 | 1.45 |
| 600 | N–Te | 3.78 | 5.2 | 4.40 | 8.78 | 1.46 |
| 900 | N–Te | 3.78 | 4.5 | 4.50 | 8.85 | 1.47 |
| 1200 | N–Te | 3.73 | 4.2 | 4.60 | 8.97 | 1.49 |
| 1500 | N–Te | 3.68 | 3.9 | 4.65 | 9.11 | 1.52 |
| 300 | N–Ta | 1.98 | 34.1 | 2.65 | 2.00 | 1.33 |
| 600 | N–Ta | 2.02 | 27.9 | 2.75 | 2.00 | 1.33 |
| 900 | N–Ta | 2.02 | 24.5 | 3.00 | 2.00 | 1.33 |
| 1200 | N–Ta | 2.02 | 23.8 | 3.10 | 2.00 | 1.33 |
| 1500 | N–Ta | 2.02 | 22.6 | 2.95 | 2.00 | 1.33 |
| 300 | Al–Al | 3.23 | 3.9 | 3.45 | 1.21 | 1.21 |
| 600 | Al–Al | 3.23 | 3.3 | 3.50 | 1.26 | 1.26 |
| 1500 | Al–Al | 3.08 | 3.7 | 4.95 | 5.22 | 5.22 |
| 300 | Al–Te | 2.62 | 10.4 | 3.30 | 3.40 | 1.42 |
| 600 | Al–Te | 2.62 | 8.3 | 3.35 | 3.40 | 1.42 |
| 900 | Al–Te | 2.62 | 7.0 | 3.35 | 3.40 | 1.42 |
| 1200 | Al–Te | 2.62 | 5.7 | 3.35 | 3.40 | 1.42 |
| 1500 | Al–Te | 2.62 | 4.8 | 3.45 | 3.43 | 1.43 |
| 300 | Al–Ta | 4.78 | 2.2 | 5.30 | 1.81 | 3.01 |
| 600 | Al–Ta | 4.73 | 2.0 | 5.35 | 1.82 | 3.03 |
| 1200 | Al–Ta | 4.78 | 1.5 | 5.65 | 1.78 | 2.97 |
| 1500 | Al–Ta | 4.73 | 1.2 | 5.70 | 1.65 | 2.74 |
| 300 | Te–Te | 3.93 | 3.2 | 4.85 | 9.57 | 9.57 |
| 600 | Te–Te | 3.93 | 2.7 | 4.95 | 9.72 | 9.72 |
| 900 | Te–Te | 3.98 | 2.5 | 5.10 | 10.31 | 10.31 |
| 1200 | Te–Te | 3.93 | 2.3 | 5.10 | 10.08 | 10.08 |
| 1500 | Te–Te | 4.03 | 2.1 | 5.20 | 10.28 | 10.28 |
| 300 | Te–Ta | 2.83 | 7.4 | 3.60 | 1.20 | 4.80 |
| 600 | Te–Ta | 2.83 | 6.9 | 3.60 | 1.18 | 4.73 |
| 900 | Te–Ta | 2.83 | 5.9 | 3.65 | 1.19 | 4.77 |
| 1200 | Te–Ta | 2.83 | 5.5 | 3.70 | 1.18 | 4.71 |
| 1500 | Te–Ta | 2.83 | 5.4 | 3.70 | 1.15 | 4.60 |
| 300 | Ta–Ta | 2.98 | 17.5 | 3.65 | 3.33 | 3.33 |
| 600 | Ta–Ta | 3.03 | 14.9 | 3.65 | 3.33 | 3.33 |
| 900 | Ta–Ta | 3.03 | 14.8 | 3.65 | 3.34 | 3.34 |
| 1200 | Ta–Ta | 2.98 | 13.8 | 3.65 | 3.32 | 3.32 |

### Vibrational spectra

Each element's spectrum is the power of the Fourier transform of its velocities, in overlapping windows of 4 ps, with the frequencies corrected for the time step. For comparison the 1056 harmonic modes of the same box were found at 0 K by finite displacements, up to 28.3 THz, and none is imaginary beyond 0.3i THz. The difference between the two is from expansion and anharmonic motion.

The spectrum of N in 1/THz, smoothed by a Gaussian of σ = 0.30 THz, up to 32.2 THz and without the empty rows:

| THz | Harmonic | 300 K | 600 K | 900 K | 1200 K | 1500 K |
| --- | --- | --- | --- | --- | --- | --- |
| 0.25 | 0.002 | 0.002 | 0.002 | 0.002 | 0.003 | 0.004 |
| 0.75 | 0.006 | 0.006 | 0.007 | 0.005 | 0.006 | 0.007 |
| 1.25 | 0.008 | 0.009 | 0.009 | 0.009 | 0.009 | 0.009 |
| 1.75 | 0.012 | 0.014 | 0.013 | 0.013 | 0.012 | 0.010 |
| 2.25 | 0.019 | 0.021 | 0.017 | 0.016 | 0.014 | 0.011 |
| 2.75 | 0.016 | 0.017 | 0.015 | 0.013 | 0.012 | 0.011 |
| 3.25 | 0.011 | 0.010 | 0.009 | 0.009 | 0.009 | 0.009 |
| 3.75 | 0.006 | 0.006 | 0.006 | 0.006 | 0.007 | 0.008 |
| 4.25 | 0.003 | 0.004 | 0.005 | 0.005 | 0.007 | 0.008 |
| 4.75 | 0.003 | 0.004 | 0.006 | 0.006 | 0.009 | 0.010 |
| 5.25 | 0.006 | 0.008 | 0.012 | 0.014 | 0.016 | 0.015 |
| 5.75 | 0.023 | 0.029 | 0.033 | 0.036 | 0.029 | 0.020 |
| 6.25 | 0.075 | 0.071 | 0.064 | 0.059 | 0.047 | 0.025 |
| 6.75 | 0.086 | 0.093 | 0.072 | 0.071 | 0.059 | 0.031 |
| 7.25 | 0.075 | 0.080 | 0.074 | 0.068 | 0.058 | 0.037 |
| 7.75 | 0.054 | 0.053 | 0.057 | 0.050 | 0.059 | 0.048 |
| 8.25 | 0.031 | 0.039 | 0.052 | 0.050 | 0.066 | 0.055 |
| 8.75 | 0.044 | 0.052 | 0.072 | 0.067 | 0.080 | 0.062 |
| 9.25 | 0.106 | 0.065 | 0.085 | 0.075 | 0.082 | 0.064 |
| 9.75 | 0.044 | 0.049 | 0.071 | 0.066 | 0.061 | 0.053 |
| 10.25 | 0.058 | 0.043 | 0.064 | 0.054 | 0.044 | 0.038 |
| 10.75 | 0.120 | 0.044 | 0.049 | 0.048 | 0.034 | 0.030 |
| 11.25 | 0.035 | 0.040 | 0.030 | 0.035 | 0.025 | 0.028 |
| 11.75 | 0.002 | 0.035 | 0.019 | 0.021 | 0.019 | 0.026 |
| 12.25 | 0.000 | 0.014 | 0.009 | 0.013 | 0.018 | 0.025 |
| 12.75 | 0.000 | 0.005 | 0.006 | 0.010 | 0.020 | 0.027 |
| 13.25 | 0.000 | 0.004 | 0.005 | 0.010 | 0.022 | 0.032 |
| 13.75 | 0.000 | 0.004 | 0.006 | 0.012 | 0.026 | 0.037 |
| 14.25 | 0.000 | 0.004 | 0.009 | 0.015 | 0.033 | 0.046 |
| 14.75 | 0.000 | 0.006 | 0.012 | 0.024 | 0.040 | 0.055 |
| 15.25 | 0.000 | 0.014 | 0.016 | 0.040 | 0.049 | 0.063 |
| 15.75 | 0.001 | 0.036 | 0.024 | 0.053 | 0.061 | 0.075 |
| 16.25 | 0.001 | 0.054 | 0.038 | 0.060 | 0.065 | 0.078 |
| 16.75 | 0.017 | 0.069 | 0.064 | 0.055 | 0.063 | 0.077 |
| 17.25 | 0.104 | 0.066 | 0.070 | 0.040 | 0.057 | 0.072 |
| 17.75 | 0.096 | 0.032 | 0.050 | 0.028 | 0.048 | 0.063 |
| 18.25 | 0.097 | 0.013 | 0.023 | 0.023 | 0.043 | 0.060 |
| 18.75 | 0.011 | 0.006 | 0.013 | 0.022 | 0.042 | 0.061 |
| 19.25 | 0.000 | 0.006 | 0.022 | 0.030 | 0.045 | 0.065 |
| 19.75 | 0.001 | 0.012 | 0.063 | 0.052 | 0.051 | 0.067 |
| 20.25 | 0.051 | 0.056 | 0.094 | 0.063 | 0.057 | 0.069 |
| 20.75 | 0.205 | 0.148 | 0.054 | 0.047 | 0.049 | 0.065 |
| 21.25 | 0.064 | 0.092 | 0.019 | 0.033 | 0.041 | 0.056 |
| 21.75 | 0.002 | 0.017 | 0.011 | 0.026 | 0.038 | 0.046 |
| 22.25 | 0.000 | 0.006 | 0.016 | 0.032 | 0.039 | 0.037 |
| 22.75 | 0.001 | 0.016 | 0.041 | 0.053 | 0.044 | 0.031 |
| 23.25 | 0.038 | 0.070 | 0.078 | 0.058 | 0.041 | 0.026 |
| 23.75 | 0.134 | 0.093 | 0.073 | 0.040 | 0.030 | 0.020 |
| 24.25 | 0.065 | 0.041 | 0.038 | 0.025 | 0.024 | 0.017 |
| 24.75 | 0.006 | 0.013 | 0.018 | 0.019 | 0.023 | 0.015 |
| 25.25 | 0.000 | 0.006 | 0.013 | 0.023 | 0.021 | 0.013 |
| 25.75 | 0.000 | 0.006 | 0.016 | 0.036 | 0.027 | 0.013 |
| 26.25 | 0.000 | 0.010 | 0.034 | 0.067 | 0.034 | 0.012 |
| 26.75 | 0.000 | 0.037 | 0.078 | 0.085 | 0.025 | 0.009 |
| 27.25 | 0.028 | 0.103 | 0.084 | 0.055 | 0.014 | 0.006 |
| 27.75 | 0.129 | 0.101 | 0.031 | 0.018 | 0.007 | 0.005 |
| 28.25 | 0.096 | 0.030 | 0.006 | 0.006 | 0.004 | 0.004 |
| 28.75 | 0.012 | 0.003 | 0.002 | 0.004 | 0.003 | 0.003 |
| 29.25 | 0.000 | 0.001 | 0.002 | 0.003 | 0.003 | 0.003 |
| 29.75 | 0.000 | 0.001 | 0.002 | 0.003 | 0.002 | 0.003 |
| 30.25 | 0.000 | 0.001 | 0.002 | 0.003 | 0.002 | 0.002 |
| 30.75 | 0.000 | 0.001 | 0.002 | 0.002 | 0.002 | 0.002 |
| 31.25 | 0.000 | 0.001 | 0.001 | 0.001 | 0.001 | 0.002 |
| 31.75 | 0.000 | 0.001 | 0.001 | 0.001 | 0.001 | 0.002 |
| 32.25 | 0.000 | 0.000 | 0.000 | 0.001 | 0.001 | 0.002 |

The spectrum of Al in 1/THz, smoothed by a Gaussian of σ = 0.30 THz, up to 32.2 THz and without the empty rows:

| THz | Harmonic | 300 K | 600 K | 900 K | 1200 K | 1500 K |
| --- | --- | --- | --- | --- | --- | --- |
| 0.25 | 0.004 | 0.005 | 0.006 | 0.006 | 0.009 | 0.016 |
| 0.75 | 0.014 | 0.015 | 0.019 | 0.017 | 0.023 | 0.032 |
| 1.25 | 0.027 | 0.030 | 0.032 | 0.034 | 0.039 | 0.045 |
| 1.75 | 0.041 | 0.045 | 0.044 | 0.049 | 0.052 | 0.054 |
| 2.25 | 0.052 | 0.057 | 0.051 | 0.055 | 0.056 | 0.056 |
| 2.75 | 0.043 | 0.046 | 0.044 | 0.046 | 0.047 | 0.049 |
| 3.25 | 0.028 | 0.030 | 0.028 | 0.031 | 0.034 | 0.040 |
| 3.75 | 0.012 | 0.015 | 0.015 | 0.018 | 0.026 | 0.037 |
| 4.25 | 0.004 | 0.008 | 0.011 | 0.015 | 0.026 | 0.041 |
| 4.75 | 0.002 | 0.010 | 0.014 | 0.019 | 0.033 | 0.049 |
| 5.25 | 0.007 | 0.020 | 0.024 | 0.026 | 0.044 | 0.063 |
| 5.75 | 0.035 | 0.036 | 0.034 | 0.040 | 0.061 | 0.079 |
| 6.25 | 0.051 | 0.048 | 0.042 | 0.060 | 0.084 | 0.095 |
| 6.75 | 0.050 | 0.061 | 0.064 | 0.090 | 0.108 | 0.107 |
| 7.25 | 0.077 | 0.090 | 0.105 | 0.115 | 0.122 | 0.117 |
| 7.75 | 0.116 | 0.104 | 0.122 | 0.127 | 0.131 | 0.127 |
| 8.25 | 0.118 | 0.116 | 0.146 | 0.159 | 0.145 | 0.128 |
| 8.75 | 0.170 | 0.181 | 0.194 | 0.196 | 0.156 | 0.127 |
| 9.25 | 0.226 | 0.218 | 0.211 | 0.197 | 0.162 | 0.125 |
| 9.75 | 0.226 | 0.225 | 0.208 | 0.174 | 0.139 | 0.110 |
| 10.25 | 0.201 | 0.206 | 0.176 | 0.132 | 0.104 | 0.086 |
| 10.75 | 0.185 | 0.147 | 0.115 | 0.079 | 0.069 | 0.066 |
| 11.25 | 0.103 | 0.057 | 0.046 | 0.038 | 0.045 | 0.049 |
| 11.75 | 0.013 | 0.013 | 0.015 | 0.019 | 0.030 | 0.038 |
| 12.25 | 0.000 | 0.005 | 0.008 | 0.012 | 0.025 | 0.032 |
| 12.75 | 0.000 | 0.004 | 0.006 | 0.010 | 0.023 | 0.029 |
| 13.25 | 0.000 | 0.003 | 0.006 | 0.010 | 0.020 | 0.026 |
| 13.75 | 0.000 | 0.003 | 0.006 | 0.012 | 0.018 | 0.024 |
| 14.25 | 0.000 | 0.003 | 0.010 | 0.018 | 0.020 | 0.021 |
| 14.75 | 0.000 | 0.010 | 0.022 | 0.025 | 0.020 | 0.016 |
| 15.25 | 0.014 | 0.034 | 0.036 | 0.028 | 0.018 | 0.013 |
| 15.75 | 0.063 | 0.049 | 0.033 | 0.022 | 0.015 | 0.011 |
| 16.25 | 0.048 | 0.029 | 0.019 | 0.015 | 0.011 | 0.010 |
| 16.75 | 0.006 | 0.008 | 0.008 | 0.010 | 0.008 | 0.009 |
| 17.25 | 0.000 | 0.003 | 0.005 | 0.007 | 0.007 | 0.008 |
| 17.75 | 0.000 | 0.002 | 0.003 | 0.005 | 0.006 | 0.007 |
| 18.25 | 0.000 | 0.002 | 0.003 | 0.004 | 0.005 | 0.006 |
| 18.75 | 0.000 | 0.001 | 0.002 | 0.003 | 0.004 | 0.006 |
| 19.25 | 0.000 | 0.001 | 0.002 | 0.003 | 0.003 | 0.005 |
| 19.75 | 0.000 | 0.001 | 0.001 | 0.002 | 0.003 | 0.005 |
| 20.25 | 0.000 | 0.001 | 0.001 | 0.002 | 0.003 | 0.004 |
| 20.75 | 0.000 | 0.000 | 0.001 | 0.002 | 0.003 | 0.004 |
| 21.25 | 0.000 | 0.000 | 0.001 | 0.002 | 0.003 | 0.004 |
| 21.75 | 0.000 | 0.000 | 0.001 | 0.003 | 0.003 | 0.003 |
| 22.25 | 0.000 | 0.000 | 0.002 | 0.004 | 0.004 | 0.003 |
| 22.75 | 0.000 | 0.002 | 0.005 | 0.007 | 0.005 | 0.002 |
| 23.25 | 0.006 | 0.009 | 0.010 | 0.008 | 0.004 | 0.002 |
| 23.75 | 0.020 | 0.012 | 0.010 | 0.005 | 0.003 | 0.002 |
| 24.25 | 0.010 | 0.005 | 0.005 | 0.003 | 0.003 | 0.001 |
| 24.75 | 0.001 | 0.002 | 0.002 | 0.002 | 0.002 | 0.001 |
| 25.25 | 0.000 | 0.001 | 0.001 | 0.002 | 0.002 | 0.001 |
| 25.75 | 0.000 | 0.000 | 0.001 | 0.004 | 0.003 | 0.001 |
| 26.25 | 0.000 | 0.001 | 0.003 | 0.007 | 0.003 | 0.001 |
| 26.75 | 0.000 | 0.003 | 0.008 | 0.009 | 0.002 | 0.001 |
| 27.25 | 0.003 | 0.010 | 0.008 | 0.006 | 0.001 | 0.001 |
| 27.75 | 0.013 | 0.010 | 0.003 | 0.002 | 0.001 | 0.000 |
| 28.25 | 0.010 | 0.003 | 0.001 | 0.001 | 0.000 | 0.000 |
| 28.75 | 0.001 | 0.000 | 0.000 | 0.000 | 0.000 | 0.000 |

The spectrum of Te in 1/THz, smoothed by a Gaussian of σ = 0.30 THz, up to 32.2 THz and without the empty rows:

| THz | Harmonic | 300 K | 600 K | 900 K | 1200 K | 1500 K |
| --- | --- | --- | --- | --- | --- | --- |
| 0.25 | 0.024 | 0.027 | 0.033 | 0.032 | 0.047 | 0.067 |
| 0.75 | 0.093 | 0.095 | 0.119 | 0.110 | 0.131 | 0.155 |
| 1.25 | 0.184 | 0.186 | 0.198 | 0.198 | 0.215 | 0.228 |
| 1.75 | 0.226 | 0.233 | 0.231 | 0.249 | 0.260 | 0.263 |
| 2.25 | 0.260 | 0.265 | 0.249 | 0.264 | 0.273 | 0.271 |
| 2.75 | 0.237 | 0.251 | 0.244 | 0.257 | 0.257 | 0.252 |
| 3.25 | 0.244 | 0.248 | 0.237 | 0.249 | 0.227 | 0.209 |
| 3.75 | 0.217 | 0.209 | 0.197 | 0.189 | 0.168 | 0.155 |
| 4.25 | 0.142 | 0.137 | 0.130 | 0.120 | 0.113 | 0.107 |
| 4.75 | 0.084 | 0.086 | 0.094 | 0.086 | 0.076 | 0.072 |
| 5.25 | 0.085 | 0.084 | 0.084 | 0.069 | 0.056 | 0.053 |
| 5.75 | 0.058 | 0.047 | 0.044 | 0.038 | 0.040 | 0.038 |
| 6.25 | 0.030 | 0.026 | 0.028 | 0.027 | 0.029 | 0.027 |
| 6.75 | 0.023 | 0.020 | 0.019 | 0.020 | 0.019 | 0.017 |
| 7.25 | 0.012 | 0.013 | 0.015 | 0.015 | 0.015 | 0.013 |
| 7.75 | 0.011 | 0.010 | 0.012 | 0.012 | 0.012 | 0.011 |
| 8.25 | 0.009 | 0.009 | 0.012 | 0.012 | 0.011 | 0.010 |
| 8.75 | 0.012 | 0.012 | 0.012 | 0.012 | 0.010 | 0.008 |
| 9.25 | 0.013 | 0.012 | 0.011 | 0.011 | 0.009 | 0.007 |
| 9.75 | 0.011 | 0.010 | 0.010 | 0.009 | 0.007 | 0.006 |
| 10.25 | 0.009 | 0.008 | 0.008 | 0.006 | 0.005 | 0.004 |
| 10.75 | 0.007 | 0.005 | 0.004 | 0.003 | 0.003 | 0.003 |
| 11.25 | 0.003 | 0.002 | 0.002 | 0.002 | 0.002 | 0.002 |
| 11.75 | 0.000 | 0.001 | 0.001 | 0.001 | 0.001 | 0.002 |
| 12.25 | 0.000 | 0.000 | 0.000 | 0.001 | 0.001 | 0.001 |
| 12.75 | 0.000 | 0.000 | 0.000 | 0.000 | 0.001 | 0.001 |
| 13.25 | 0.000 | 0.000 | 0.000 | 0.000 | 0.001 | 0.001 |
| 13.75 | 0.000 | 0.000 | 0.000 | 0.000 | 0.000 | 0.001 |

The spectrum of Ta in 1/THz, smoothed by a Gaussian of σ = 0.30 THz, up to 32.2 THz and without the empty rows:

| THz | Harmonic | 300 K | 600 K | 900 K | 1200 K | 1500 K |
| --- | --- | --- | --- | --- | --- | --- |
| 0.25 | 0.026 | 0.029 | 0.029 | 0.022 | 0.028 | 0.032 |
| 0.75 | 0.054 | 0.059 | 0.064 | 0.059 | 0.062 | 0.072 |
| 1.25 | 0.090 | 0.097 | 0.096 | 0.110 | 0.105 | 0.110 |
| 1.75 | 0.117 | 0.129 | 0.124 | 0.145 | 0.147 | 0.151 |
| 2.25 | 0.144 | 0.165 | 0.146 | 0.174 | 0.186 | 0.188 |
| 2.75 | 0.168 | 0.199 | 0.180 | 0.195 | 0.201 | 0.199 |
| 3.25 | 0.176 | 0.172 | 0.165 | 0.171 | 0.176 | 0.182 |
| 3.75 | 0.109 | 0.119 | 0.126 | 0.141 | 0.169 | 0.175 |
| 4.25 | 0.135 | 0.153 | 0.165 | 0.168 | 0.194 | 0.193 |
| 4.75 | 0.205 | 0.202 | 0.234 | 0.216 | 0.212 | 0.202 |
| 5.25 | 0.302 | 0.274 | 0.288 | 0.252 | 0.196 | 0.185 |
| 5.75 | 0.271 | 0.218 | 0.195 | 0.167 | 0.139 | 0.131 |
| 6.25 | 0.106 | 0.095 | 0.089 | 0.082 | 0.081 | 0.072 |
| 6.75 | 0.051 | 0.043 | 0.038 | 0.035 | 0.033 | 0.031 |
| 7.25 | 0.008 | 0.010 | 0.011 | 0.013 | 0.015 | 0.015 |
| 7.75 | 0.000 | 0.003 | 0.006 | 0.008 | 0.010 | 0.010 |
| 8.25 | 0.000 | 0.003 | 0.005 | 0.006 | 0.007 | 0.008 |
| 8.75 | 0.002 | 0.003 | 0.005 | 0.005 | 0.006 | 0.006 |
| 9.25 | 0.005 | 0.003 | 0.004 | 0.005 | 0.005 | 0.005 |
| 9.75 | 0.002 | 0.002 | 0.004 | 0.004 | 0.003 | 0.004 |
| 10.25 | 0.002 | 0.002 | 0.003 | 0.003 | 0.002 | 0.003 |
| 10.75 | 0.005 | 0.001 | 0.002 | 0.002 | 0.002 | 0.002 |
| 11.25 | 0.001 | 0.001 | 0.001 | 0.002 | 0.001 | 0.002 |
| 11.75 | 0.000 | 0.001 | 0.001 | 0.001 | 0.001 | 0.001 |
| 12.25 | 0.000 | 0.000 | 0.001 | 0.001 | 0.001 | 0.001 |
| 12.75 | 0.000 | 0.000 | 0.000 | 0.001 | 0.001 | 0.001 |
| 13.25 | 0.000 | 0.000 | 0.000 | 0.000 | 0.000 | 0.001 |
| 13.75 | 0.000 | 0.000 | 0.000 | 0.000 | 0.000 | 0.001 |
| 14.25 | 0.000 | 0.000 | 0.000 | 0.000 | 0.000 | 0.001 |
| 14.75 | 0.000 | 0.000 | 0.000 | 0.000 | 0.000 | 0.001 |
| 15.25 | 0.000 | 0.000 | 0.000 | 0.001 | 0.001 | 0.001 |
| 15.75 | 0.000 | 0.001 | 0.000 | 0.001 | 0.001 | 0.001 |
| 16.25 | 0.000 | 0.001 | 0.001 | 0.001 | 0.001 | 0.001 |
| 16.75 | 0.000 | 0.001 | 0.001 | 0.001 | 0.001 | 0.001 |
| 17.25 | 0.002 | 0.001 | 0.001 | 0.001 | 0.001 | 0.001 |
| 17.75 | 0.002 | 0.000 | 0.001 | 0.000 | 0.001 | 0.001 |
| 18.25 | 0.002 | 0.000 | 0.000 | 0.000 | 0.000 | 0.001 |
| 18.75 | 0.000 | 0.000 | 0.000 | 0.000 | 0.001 | 0.001 |
| 19.25 | 0.000 | 0.000 | 0.000 | 0.001 | 0.001 | 0.001 |
| 19.75 | 0.000 | 0.000 | 0.001 | 0.001 | 0.001 | 0.001 |
| 20.25 | 0.001 | 0.001 | 0.002 | 0.001 | 0.001 | 0.001 |
| 20.75 | 0.004 | 0.003 | 0.001 | 0.001 | 0.001 | 0.001 |
| 21.25 | 0.001 | 0.002 | 0.000 | 0.000 | 0.000 | 0.001 |

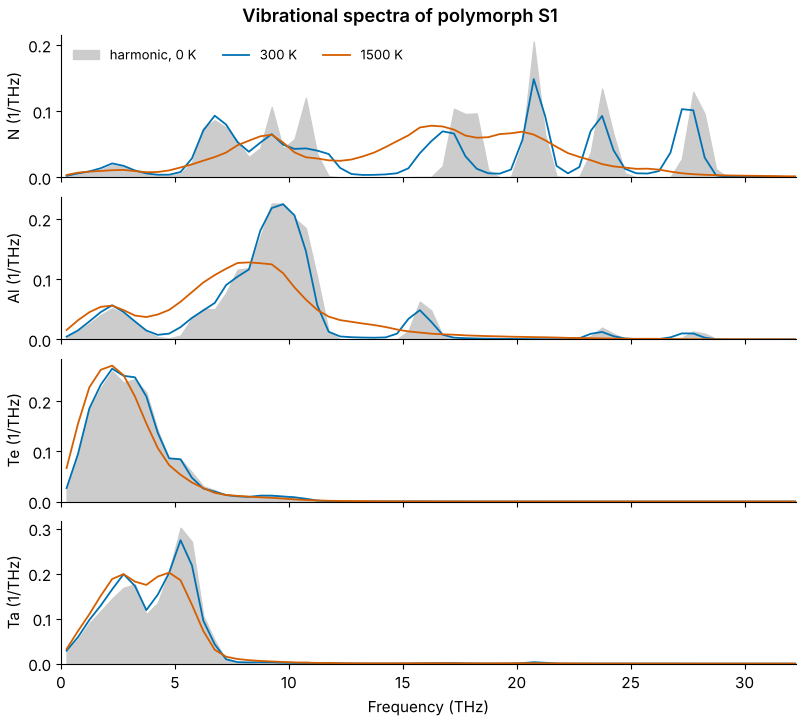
Each element's vibrational spectrum in polymorph S1, from its velocities at 300 and 1500 K, over the harmonic spectrum of the same box at 0 K (grey). Each curve has an area of 1.

Each element's mean frequency is the first moment of its spectrum before smoothing, from 0.2 THz to a quarter above the highest harmonic mode. Broad tails count in it, so it can rise while the peaks fall. The table has it in THz, with the error from the scatter between parts of the run, and its change from the harmonic one.

| Element | Harmonic | 300 K | 600 K | 900 K | 1200 K | 1500 K |
| --- | --- | --- | --- | --- | --- | --- |
| N | 16.21 | 16.21 ± 0.23 (−0.0%) | 15.73 ± 0.21 (−2.9%) | 15.83 ± 0.26 (−2.3%) | 15.04 ± 0.04 (−7.2%) | 15.32 ± 0.13 (−5.5%) |
| Al | 9.34 | 9.17 ± 0.04 (−1.8%) | 9.09 ± 0.03 (−2.7%) | 8.93 ± 0.08 (−4.5%) | 8.43 ± 0.03 (−9.8%) | 8.08 ± 0.06 (−13.5%) |
| Te | 3.23 | 3.18 ± 0.01 (−1.7%) | 3.15 ± 0.02 (−2.6%) | 3.09 ± 0.02 (−4.4%) | 2.98 ± 0.03 (−7.9%) | 2.86 ± 0.02 (−11.4%) |
| Ta | 4.15 | 4.00 ± 0.02 (−3.6%) | 4.05 ± 0.03 (−2.6%) | 3.95 ± 0.02 (−5.0%) | 3.86 ± 0.03 (−7.1%) | 3.81 ± 0.02 (−8.4%) |

